# Simulated properties of CsRbTlCoCl6, polymorph F1 (part 2 of 5)

The nominal charges in CsRbTlCoCl6 are Cs +1, Rb +1, Tl +1, Co +3 and Cl -1. A structure search gave the polymorphs and their orderings their names. Our DFT code, like VASP, is a plane-wave DFT code. These logs supplement a report on the compound, whose other calculations supply the inputs that aren't derived here.

F1-64, an ordering of polymorph F1, as partly relaxed in r²SCAN+rVV10 with no U, in fractional coordinates:
P1; a 10.659, b 11.424, c 12.063, α 115.9, β 103.5, γ 104.6
Cs 0.065 0.762 0.713
Cs 0.388 0.557 0.638
Cs 0.606 0.441 0.360
Cs 0.436 0.240 0.794
Rb 0.942 0.243 0.293
Rb 0.750 0.003 0.753
Rb 0.559 0.759 0.206
Rb 0.891 0.563 0.136
Tl 0.249 0.999 0.246
Tl 0.101 0.439 0.880
Tl 0.997 0.999 0.498
Tl 0.510 0.998 0.003
Co 0.720 0.262 0.588
Co 0.785 0.741 0.915
Co 0.217 0.262 0.085
Co 0.277 0.734 0.405
Cl 0.732 0.693 0.703
Cl 0.621 0.592 0.935
Cl 0.752 0.949 0.000
Cl 0.773 0.315 0.800
Cl 0.923 0.919 0.253
Cl 0.380 0.418 0.071
Cl 0.755 0.052 0.502
Cl 0.993 0.724 0.966
Cl 0.580 0.080 0.247
Cl 0.834 0.739 0.417
Cl 0.010 0.282 0.034
Cl 0.158 0.253 0.574
Cl 0.231 0.688 0.195
Cl 0.113 0.583 0.422
Cl 0.237 0.938 0.494
Cl 0.260 0.304 0.295
Cl 0.426 0.919 0.758
Cl 0.882 0.409 0.567
Cl 0.270 0.063 0.005
Cl 0.486 0.727 0.466
Cl 0.073 0.078 0.745
Cl 0.344 0.746 0.929
Cl 0.508 0.268 0.530
Cl 0.666 0.258 0.079
Cs has 9 Cl at 3.32–3.70 Å; Rb has 8 or 9 Cl at 3.26–3.63 Å; Tl has 6 to 9 Cl at 2.51–3.76 Å; Co has 4 Cl at 2.22–2.33 Å.
By those neighbours, the Cs polyhedra share corners, edges and faces with one another and form a three-dimensional network; the Rb polyhedra share corners, edges and faces with one another and form a three-dimensional network; the Tl polyhedra share corners and edges with one another and form chains; no two Co share an anion. All the bonds between cations and anions together form a three-dimensional network.

F1-1, one ordering of polymorph F1, as relaxed in r²SCAN+rVV10 with no U, in fractional coordinates:
P-1; a 10.430, b 11.644, c 12.156, α 116.0, β 101.6, γ 105.7
Cs 2i 0.560 0.769 0.211
Cs 2i 0.369 0.562 0.635
Rb 2i 0.255 0.995 0.249
Rb 2i 0.937 0.231 0.287
Tl 2i 0.871 0.584 0.111
Tl 1b 0.000 0.000 0.500
Tl 1d 0.500 0.000 0.000
Co 2i 0.754 0.286 0.613
Co 2i 0.764 0.732 0.893
Cl 2i 0.727 0.694 0.689
Cl 2i 0.600 0.581 0.915
Cl 2i 0.740 0.940 0.994
Cl 2i 0.806 0.337 0.824
Cl 2i 0.925 0.922 0.257
Cl 2i 0.766 0.072 0.513
Cl 2i 0.977 0.731 0.964
Cl 2i 0.585 0.088 0.244
Cl 2i 0.837 0.758 0.436
Cl 2i 0.084 0.572 0.418
Cl 2i 0.466 0.726 0.457
Cl 2i 0.332 0.759 0.944
Cs has 9 Cl at 3.37–4.01 Å; Rb has 9 Cl at 3.29–3.93 Å; Tl has 6 Cl at 2.53–3.66 Å (uncounted ones from 3.72); Co has 4 Cl at 2.23–2.30 Å.
By those neighbours, the Cs polyhedra share corners, edges and faces with one another and form sheets; the Rb polyhedra share corners, edges and faces with one another and form sheets; the Tl polyhedra share corners and edges with one another and form sheets; no two Co share an anion. All the bonds between cations and anions together form a three-dimensional network.

F1-258, an ordering of polymorph F1, as relaxed in r²SCAN+rVV10 with no U, in fractional coordinates:
P1; a 10.421, b 11.839, c 12.111, α 115.7, β 101.0, γ 107.8
Cs 0.948 0.229 0.291
Cs 0.550 0.776 0.213
Cs 0.443 0.224 0.786
Cs 0.161 0.430 0.867
Rb 0.243 0.993 0.240
Rb 0.051 0.770 0.714
Rb 0.751 0.005 0.756
Rb 0.839 0.566 0.122
Tl 0.357 0.580 0.604
Tl 0.648 0.425 0.396
Tl 0.999 0.992 0.495
Tl 0.498 0.002 0.999
Co 0.761 0.282 0.619
Co 0.733 0.716 0.879
Co 0.268 0.284 0.120
Co 0.239 0.720 0.384
Cl 0.690 0.673 0.670
Cl 0.563 0.570 0.904
Cl 0.724 0.926 0.987
Cl 0.803 0.326 0.826
Cl 0.915 0.907 0.251
Cl 0.445 0.432 0.102
Cl 0.773 0.073 0.514
Cl 0.953 0.729 0.951
Cl 0.579 0.093 0.246
Cl 0.824 0.751 0.435
Cl 0.048 0.269 0.045
Cl 0.174 0.233 0.552
Cl 0.185 0.669 0.175
Cl 0.077 0.579 0.420
Cl 0.234 0.932 0.484
Cl 0.318 0.330 0.329
Cl 0.411 0.906 0.751
Cl 0.929 0.435 0.598
Cl 0.268 0.071 0.006
Cl 0.457 0.727 0.458
Cl 0.077 0.072 0.738
Cl 0.317 0.767 0.946
Cl 0.544 0.273 0.541
Cl 0.679 0.236 0.052
Cs has 9 Cl at 3.39–3.86 Å; Rb has 9 Cl at 3.27–3.88 Å; Tl has 6 Cl at 2.53–3.66 Å; Co has 4 Cl at 2.22–2.30 Å.
By those neighbours, the Cs polyhedra share corners, edges and faces with one another and form a three-dimensional network; the Rb polyhedra share corners, edges and faces with one another and form a three-dimensional network; the Tl polyhedra share corners and edges with one another and form sheets; no two Co share an anion. All the bonds between cations and anions together form a three-dimensional network.

A calculation below may use another cell or other axes, or relax the structure again.

## Isotope shifts of the vibrations: polymorph F1 of CsRbTlCoCl6

### Ordering F1-64 (P1)

It stands for 39% of the polymorph at 300 K. Its modes are its own, so what follows isn't averaged with other orderings.

The modes are from r²SCAN+rVV10 with a Hubbard U of 4.25 eV on Co, in our DFT code. The log of the vibrations tells of the spins and the U.

Changing an isotope changes the masses and leaves the force constants alone, so the shifts show which atoms each line belongs to. The dynamical matrix was built again from the force constants that were calculated for the vibrations at Γ, with each of the elements below in turn given another mass, and modes were paired by the overlap of their eigenvectors. A star marks a pair whose squared overlap is under 0.7, where the new mass mixes neighbouring modes and the shift means little. The masses are physical constants.

| Element | Usual mass (amu) | Substituted mass (amu) |
| --- | --- | --- |
| Cl | 35.450 | 36.966 |
| Rb | 85.468 | 86.909 |

| cm⁻¹ | Symmetry | Cl's share (%), and shift with ³⁷Cl (cm⁻¹) | Rb's share (%), and shift with ⁸⁷Rb (cm⁻¹) |
| --- | --- | --- | --- |
| 23.7 | A | 10, -0.05 | 3, -0.01 |
| 25.2 | A | 11, -0.06 | 5, -0.01 |
| 29.6 | A | 8, -0.05 | 4, -0.01 |
| 31.1 | A | 32, -0.22 | 18, -0.05 |
| 32.7 | A | 11, -0.08 | 6, -0.02 |
| 34.0 | A | 12, -0.09 | 8, -0.02 |
| 35.1 | A | 22, -0.16 | 8, -0.02 |
| 35.9 | A | 19, -0.14 | 8, -0.03 |
| 38.8 | A | 21, -0.17 | 13, -0.04 |
| 39.5 | A | 24, -0.20 | 18, -0.06 |
| 40.4 | A | 20, -0.17 | 7, -0.02 |
| 40.8 | A | 17, -0.15 | 15, -0.05 |
| 42.8 | A | 22, -0.20 | 23, -0.08 |
| 44.2 | A | 18, -0.17 | 35, -0.13 |
| 45.0 | A | 25, -0.24 | 22, -0.08 |
| 45.6 | A | 18, -0.18 | 15, -0.06 |
| 46.6 | A | 23, -0.23 | 31, -0.12 |
| 47.5 | A | 24, -0.25 | 20, -0.08 |
| 49.3 | A | 19, -0.20 | 39, -0.16 |
| 50.9 | A | 27, -0.29 | 36, -0.15 |
| 53.3 | A | 33, -0.37 | 27, -0.13 |
| 53.7 | A | 26, -0.31 | 27, -0.12 |
| 55.8 | A | 23, -0.29 | 40, -0.19 |
| 56.3 | A | 31, -0.36 | 12, -0.05 |
| 57.9 | A | 39, -0.52 | 25, -0.12 |
| 58.3 | A | 20, -0.21 | 26, -0.12 |
| 60.7 | A | 36, -0.46 | 24, -0.12 |
| 61.5 | A | 35, -0.45 | 30, -0.16 |
| 61.9 | A | 25, -0.32 | 17, -0.08 |
| 63.6 | A | 30, -0.40 | 20, -0.11 |
| 65.0 | A | 51, -0.70 | 23, -0.12 |
| 67.2 | A | 54, -0.75 | 4, -0.02 |
| 67.7 | A | 33, -0.49 | 23, -0.13 |
| 68.8 | A | 35, -0.49 | 27, -0.16 |
| 69.8 | A | 53, -0.78 | 17, -0.10 |
| 71.9 | A | 25, -0.39 | 48, -0.29 |
| 72.1 | A | 46, -0.70 | 23, -0.14 |
| 73.5 | A | 67, -1.02 | 12, -0.07 |
| 74.1 | A | 39, -0.63 | 15, -0.09 |
| 75.4 | A | 56, -0.94 | 19, -0.12 |
| 76.3 | A | 52, -0.75 | 31, -0.19 |
| 76.7 | A | 47, -0.76 | 25, -0.16 |
| 77.6 | A | 53, -0.88 | 18, -0.12 |
| 79.7 | A | 57, -0.92 | 9, -0.06 |
| 81.9 | A | 70, -1.18 | 12, -0.08 |
| 82.5 | A | 70, -1.20 | 6, -0.04 |
| 85.1 | A | 59, -1.07 | 6, -0.04 |
| 86.7 | A | 72, -1.31 | 11, -0.08 |
| 88.5 | A | 54, -0.99 | 20, -0.15 |
| 89.6 | A | 67, -1.26 | 6, -0.05 |
| 90.0 | A | 56, -1.08 | 24, -0.18 |
| 91.0 | A | 69, -1.27 | 13, -0.09 |
| 91.8 | A | 67, -1.28 | 13, -0.10 |
| 93.3 | A | 61, -1.18 | 9, -0.07 |
| 94.7 | A | 74, -1.42 | 11, -0.09 |
| 96.4 | A | 75, -1.50 | 5, -0.04 |
| 97.8 | A | 78, -1.58 | 8, -0.06 |
| 98.8 | A | 66, -1.34 | 15, -0.12 |
| 101.2 | A | 74, -1.54 | 9, -0.07 |
| 102.8 | A | 79, -1.68 | 7, -0.06 |
| 103.8 | A | 82, -1.79 | 7, -0.06 |
| 104.4 | A | 78, -1.63 | 4, -0.03 |
| 106.1 | A | 89, -1.93 | 4, -0.04 |
| 107.6 | A | 77, -1.71 | 8, -0.07 |
| 110.6 | A | 79, -1.80 | 4, -0.03 |
| 111.7 | A | 83, -1.93 | 9, -0.08 |
| 112.6 | A | 83, -1.92 | 8, -0.07 |
| 115.1 | A | 85, -2.03 | 4, -0.04 |
| 118.8 | A | 85, -2.09 | 1, -0.01 |
| 119.2 | A | 85, -2.10 | 3, -0.03 |
| 121.3 | A | 85, -2.12 | 5, -0.05 |
| 123.4 | A | 82, -2.11 | 4, -0.04 |
| 124.3 | A | 85, -2.20 | 2, -0.02 |
| 127.4 | A | 78, -2.06 | 2, -0.03 |
| 131.3 | A | 90, -2.46 | 2, -0.02 |
| 132.1 | A | 88, -2.39 | 3, -0.03 |
| 133.3 | A | 86, -2.38 | 2, -0.02 |
| 134.6 | A | 82, -2.30 | 2, -0.02 |
| 135.3 | A | 84, -2.34 | 6, -0.07 |
| 136.9 | A | 86, -2.43 | 3, -0.03 |
| 141.2 | A | 90, -2.62 | 4, -0.04 |
| 141.6 | A | 91, -2.67 | 3, -0.03 |
| 142.9 | A | 90, -2.67 | 2, -0.03 |
| 144.5 | A | 85, -2.54 | 6, -0.07 |
| 148.0 | A | 88, -2.69 | 1, -0.01 |
| 149.2 | A | 93, -2.88 | 2, -0.02 |
| 150.2 | A | 88, -2.73 | 2, -0.02 |
| 152.9 | A | 88, -2.82 | 1, -0.01 |
| 154.2 | A | 84, -2.67 | 1, -0.01 |
| 154.9 | A | 84, -2.67 | 2, -0.03 |
| 157.0 | A | 91, -2.95 | 1, -0.02 |
| 158.3 | A | 89, -2.91 | 1, -0.01 |
| 159.5 | A | 91, -3.00 | 2, -0.03 |
| 183.9 | A | 98, -3.75 | 0, 0.00 |
| 195.4 | A | 99, -4.01 | 0, 0.00 |
| 234.1 | A | 83, -4.01 | 0, 0.00 |
| 242.3 | A | 89, -4.50 | 0, 0.00 |
| 245.5 | A | 87, -4.45 | 0, 0.00 |
| 256.2 | A | 81, -4.30 | 0, 0.00 |
| 263.6 | A | 79, -4.35 | 0, 0.00 |
| 264.3 | A | 80, -4.40 | 0, 0.00 |
| 268.0 | A | 82, -4.55 | 0, 0.00 |
| 271.2 | A | 80, -4.49 | 0, 0.00 |
| 275.0 | A | 92, -5.28 | 0, 0.00 |
| 278.4 | A | 92, -5.34 | 0, 0.00 |
| 284.1 | A | 87, -5.07 | 0, 0.00 |
| 285.4 | A | 86, -5.07 | 0, 0.00 |
| 286.3 | A | 84, -4.92 | 0, 0.00 |
| 289.4 | A | 83, -4.92 | 0, 0.00 |
| 307.5 | A | 58, -3.69 | 0, 0.00 |
| 308.8 | A | 59, -3.72 | 0, 0.00 |
| 315.6 | A | 56, -3.64 | 0, 0.00 |
| 322.4 | A | 59, -3.91 | 0, 0.00 |
| 323.8 | A | 58, -3.84 | 0, 0.00 |
| 327.4 | A | 56, -3.79 | 0, 0.00 |
| 328.0 | A | 57, -3.85 | 0, 0.00 |
| 331.8 | A | 56, -3.86 | 0, 0.00 |

For a small change of mass, or a mode that the element dominates, and unless the mode mixes with a near one of its own symmetry, a shift is close to ω[√(1 − s(1 − m/m′)) − 1], where m and m′ are the two masses and s is the element's share of the kinetic energy. That is exact for a diatomic molecule, and for any mode to first order in the change of mass. For the mode at 278 cm⁻¹ (A) with ³⁷Cl that is 278.4 × [√(1 − 0.924 × 0.0410) − 1] = -5.33 cm⁻¹, against -5.34 from the whole matrix. The shifts are harmonic, and leave out the change of volume and the disorder of a mixture of isotopes.

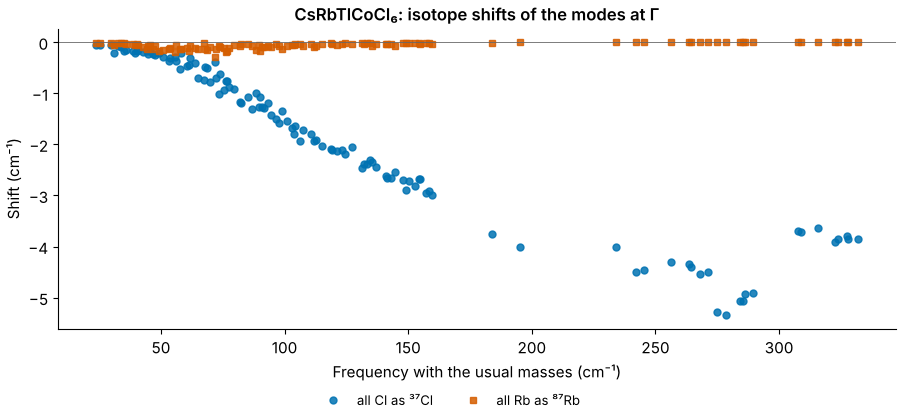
How far each real mode at Γ of ordering F1-64 (P1) moves when all atoms of one element are given another isotope's mass.

### Ordering F1-1 (P-1)

It stands for 28% of the polymorph at 300 K. Its modes are its own, so what follows isn't averaged with other orderings.

The modes are from r²SCAN+rVV10 with a Hubbard U of 4.25 eV on Co, in our DFT code. The log of the vibrations tells of the spins and the U.

Changing an isotope changes the masses and leaves the force constants alone, so the shifts show which atoms each line belongs to. The dynamical matrix was built again from the force constants that were calculated for the vibrations at Γ, with each of the elements below in turn given another mass, and modes were paired by the overlap of their eigenvectors. A star marks a pair whose squared overlap is under 0.7, where the new mass mixes neighbouring modes and the shift means little. The masses are physical constants.

| Element | Usual mass (amu) | Substituted mass (amu) |
| --- | --- | --- |
| Cl | 35.450 | 36.966 |
| Rb | 85.468 | 86.909 |

| cm⁻¹ | Symmetry | Cl's share (%), and shift with ³⁷Cl (cm⁻¹) | Rb's share (%), and shift with ⁸⁷Rb (cm⁻¹) |
| --- | --- | --- | --- |
| 25.1 | Ag | 12, -0.07 | 1, 0.00 |
| 27.4 | Ag | 27, -0.16 | 8, -0.02 |
| 27.6 | Au | 10, -0.06 | 5, -0.01 |
| 28.0 | Au | 18, -0.11 | 15, -0.04 |
| 32.8 | Ag | 11, -0.07 | 5, -0.01 |
| 33.5 | Au | 14, -0.10 | 2, -0.01 |
| 35.2 | Ag | 26, -0.20 | 29, -0.09 |
| 35.6 | Au | 30, -0.23 | 7, -0.02 |
| 37.2 | Ag | 22, -0.17 | 23, -0.07 |
| 37.3 | Au | 15, -0.12 | 10, -0.03 |
| 40.0 | Au | 25, -0.21 | 4, -0.01 |
| 40.4 | Ag | 19, -0.17 | 62, -0.21 |
| 42.1 | Au | 21, -0.19 | 27, -0.10 |
| 43.6 | Ag | 20, -0.19 | 22, -0.08 |
| 44.8 | Ag | 21, -0.20 | 6, -0.02 |
| 45.4 | Au | 15, -0.15* | 8, -0.03 |
| 45.5 | Au | 22, -0.21* | 37, -0.14 |
| 48.2 | Ag | 23, -0.24 | 43, -0.18 |
| 49.2 | Au | 23, -0.24 | 46, -0.19 |
| 51.7 | Ag | 31, -0.35 | 7, -0.03 |
| 52.7 | Au | 26, -0.30 | 27, -0.12 |
| 54.3 | Au | 21, -0.23 | 36, -0.16 |
| 54.3 | Ag | 29, -0.37 | 26, -0.12 |
| 55.4 | Ag | 41, -0.43 | 16, -0.08 |
| 56.8 | Au | 38, -0.46 | 14, -0.07 |
| 58.4 | Ag | 38, -0.46 | 30, -0.14 |
| 60.0 | Au | 18, -0.24 | 19, -0.09 |
| 61.4 | Au | 35, -0.44 | 9, -0.05 |
| 62.2 | Ag | 17, -0.23 | 13, -0.07 |
| 63.0 | Au | 23, -0.32 | 25, -0.13 |
| 64.7 | Au | 36, -0.49 | 21, -0.11 |
| 65.1 | Ag | 40, -0.55 | 26, -0.14 |
| 66.2 | Ag | 25, -0.35 | 36, -0.20 |
| 67.0 | Au | 55, -0.77 | 6, -0.03 |
| 70.2 | Au | 50, -0.73 | 11, -0.07 |
| 70.9 | Ag | 58, -0.86 | 7, -0.04 |
| 73.2 | Ag | 49, -0.79 | 23, -0.15 |
| 73.6 | Au | 34, -0.54 | 24, -0.16 |
| 74.8 | Au | 30, -0.47 | 20, -0.12 |
| 75.3 | Ag | 58, -1.01 | 33, -0.21 |
| 75.7 | Ag | 57, -0.78 | 9, -0.05 |
| 77.4 | Au | 30, -0.49 | 28, -0.18 |
| 77.5 | Ag | 84, -1.35 | 8, -0.05 |
| 83.2 | Ag | 70, -1.21 | 7, -0.05 |
| 84.6 | Ag | 74, -1.29 | 10, -0.07 |
| 85.9 | Au | 59, -1.11 | 8, -0.06 |
| 86.4 | Au | 48, -0.86 | 29, -0.21 |
| 88.1 | Ag | 70, -1.28 | 16, -0.12 |
| 88.6 | Au | 71, -1.30 | 3, -0.03 |
| 89.1 | Ag | 60, -1.10 | 10, -0.08 |
| 89.1 | Au | 56, -1.03 | 18, -0.13 |
| 90.9 | Ag | 62, -1.15 | 15, -0.11 |
| 94.0 | Ag | 53, -1.04 | 28, -0.21 |
| 94.6 | Au | 63, -1.22 | 8, -0.06 |
| 96.3 | Ag | 70, -1.39 | 12, -0.09 |
| 96.6 | Au | 74, -1.47 | 13, -0.11 |
| 98.2 | Ag | 66, -1.32 | 17, -0.14 |
| 99.2 | Au | 78, -1.64 | 7, -0.06 |
| 100.9 | Au | 81, -1.67 | 8, -0.07 |
| 104.4 | Ag | 88, -1.89 | 2, -0.02 |
| 104.7 | Au | 84, -1.81 | 3, -0.03 |
| 104.9 | Au | 75, -1.61 | 8, -0.07 |
| 107.2 | Ag | 95, -2.11 | 1, -0.01 |
| 108.7 | Au | 75, -1.67 | 6, -0.06 |
| 112.4 | Ag | 79, -1.84 | 11, -0.10 |
| 112.6 | Au | 83, -1.94 | 9, -0.08 |
| 115.1 | Au | 77, -1.81 | 10, -0.09 |
| 117.6 | Ag | 79, -1.93 | 13, -0.12 |
| 118.5 | Au | 85, -2.09 | 5, -0.05 |
| 118.7 | Ag | 86, -2.11 | 1, -0.01 |
| 120.6 | Au | 85, -2.13 | 1, -0.01 |
| 125.4 | Au | 86, -2.23 | 1, -0.01 |
| 126.0 | Ag | 84, -2.21 | 5, -0.05 |
| 129.6 | Ag | 94, -2.52 | 3, -0.04 |
| 129.7 | Au | 86, -2.31 | 5, -0.05 |
| 131.4 | Ag | 86, -2.34 | 4, -0.04 |
| 131.9 | Au | 86, -2.35 | 3, -0.03 |
| 134.9 | Au | 85, -2.39 | 3, -0.03 |
| 137.3 | Ag | 91, -2.57 | 3, -0.03 |
| 138.9 | Ag | 93, -2.69 | 2, -0.02 |
| 140.0 | Au | 84, -2.45 | 4, -0.04 |
| 140.8 | Au | 80, -2.32 | 3, -0.03 |
| 141.2 | Ag | 87, -2.55 | 2, -0.03 |
| 143.7 | Ag | 89, -2.65 | 3, -0.03 |
| 147.8 | Au | 86, -2.64 | 1, -0.01 |
| 150.1 | Au | 87, -2.70 | 2, -0.02 |
| 150.6 | Ag | 94, -2.95 | 1, -0.01 |
| 152.5 | Au | 81, -2.57 | 2, -0.02 |
| 153.4 | Ag | 84, -2.69 | 1, -0.01 |
| 154.6 | Au | 87, -2.78 | 1, -0.01 |
| 155.7 | Ag | 88, -2.84 | 1, -0.01 |
| 155.8 | Au | 91, -2.95 | 0, -0.01 |
| 157.0 | Ag | 93, -3.02 | 1, -0.01 |
| 183.8 | Ag | 99, -3.76 | 0, -0.01 |
| 196.9 | Ag | 99, -4.04 | 0, 0.00 |
| 239.9 | Au | 81, -4.01 | 0, 0.00 |
| 242.5 | Ag | 93, -4.67 | 0, 0.00 |
| 247.6 | Ag | 85, -4.39 | 0, 0.00 |
| 257.9 | Au | 83, -4.45 | 0, 0.00 |
| 261.0 | Au | 75, -4.06 | 0, 0.00 |
| 263.6 | Au | 82, -4.46 | 0, 0.00 |
| 269.5 | Au | 82, -4.56 | 0, 0.00 |
| 272.8 | Au | 82, -4.66 | 0, 0.00 |
| 276.6 | Ag | 96, -5.53 | 0, 0.00 |
| 278.7 | Au | 87, -4.99 | 0, 0.00 |
| 279.6 | Ag | 90, -5.32 | 0, 0.00 |
| 280.5 | Ag | 81, -4.58 | 0, 0.00 |
| 287.9 | Au | 83, -4.90 | 0, 0.00 |
| 291.8 | Ag | 79, -4.71 | 0, 0.00 |
| 307.6 | Au | 60, -3.78 | 0, 0.00 |
| 309.6 | Ag | 61, -3.90 | 0, 0.00 |
| 318.5 | Au | 56, -3.67 | 0, 0.00 |
| 325.0 | Ag | 58, -3.85 | 0, 0.00 |
| 325.3 | Au | 59, -3.94 | 0, 0.00 |
| 327.0 | Ag | 58, -3.93 | 0, 0.00 |
| 327.3 | Au | 55, -3.74 | 0, 0.00 |
| 335.9 | Ag | 58, -4.00 | 0, 0.00 |

For a small change of mass, or a mode that the element dominates, and unless the mode mixes with a near one of its own symmetry, a shift is close to ω[√(1 − s(1 − m/m′)) − 1], where m and m′ are the two masses and s is the element's share of the kinetic energy. That is exact for a diatomic molecule, and for any mode to first order in the change of mass. For the mode at 277 cm⁻¹ (Ag) with ³⁷Cl that is 276.6 × [√(1 − 0.961 × 0.0410) − 1] = -5.51 cm⁻¹, against -5.53 from the whole matrix. The shifts are harmonic, and leave out the change of volume and the disorder of a mixture of isotopes.

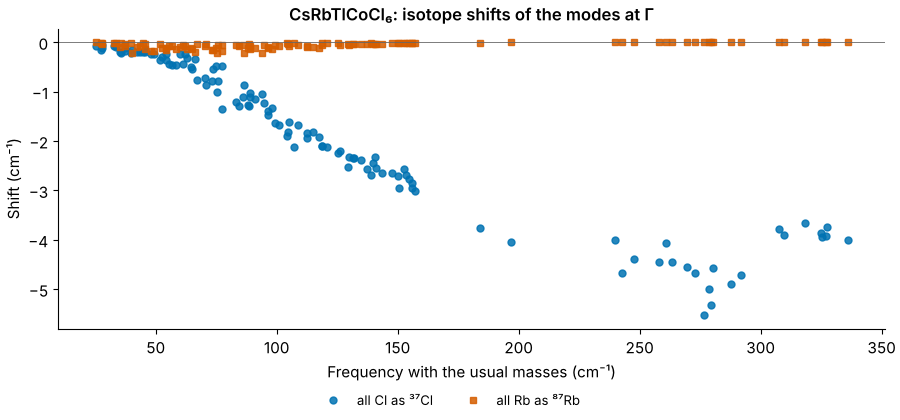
How far each real mode at Γ of ordering F1-1 (P-1) moves when all atoms of one element are given another isotope's mass.

### Ordering F1-258 (P1)

It stands for 26% of the polymorph at 300 K. Its modes are its own, so what follows isn't averaged with other orderings.

The modes are from r²SCAN+rVV10 with a Hubbard U of 4.25 eV on Co, in our DFT code. The log of the vibrations tells of the spins and the U.

Changing an isotope changes the masses and leaves the force constants alone, so the shifts show which atoms each line belongs to. The dynamical matrix was built again from the force constants that were calculated for the vibrations at Γ, with each of the elements below in turn given another mass, and modes were paired by the overlap of their eigenvectors. A star marks a pair whose squared overlap is under 0.7, where the new mass mixes neighbouring modes and the shift means little. The masses are physical constants.

| Element | Usual mass (amu) | Substituted mass (amu) |
| --- | --- | --- |
| Cl | 35.450 | 36.966 |
| Rb | 85.468 | 86.909 |

| cm⁻¹ | Symmetry | Cl's share (%), and shift with ³⁷Cl (cm⁻¹) | Rb's share (%), and shift with ⁸⁷Rb (cm⁻¹) |
| --- | --- | --- | --- |
| 24.2 | A | 27, -0.14 | 7, -0.01 |
| 26.7 | A | 15, -0.09 | 8, -0.02 |
| 28.6 | A | 18, -0.11 | 17, -0.04 |
| 29.8 | A | 18, -0.12 | 8, -0.02 |
| 31.2 | A | 13, -0.09 | 16, -0.04 |
| 32.1 | A | 24, -0.17 | 23, -0.06 |
| 34.4 | A | 19, -0.15 | 7, -0.02 |
| 34.8 | A | 25, -0.18 | 5, -0.01 |
| 35.8 | A | 13, -0.10 | 27, -0.08 |
| 37.2 | A | 27, -0.22 | 18, -0.06 |
| 38.7 | A | 27, -0.23 | 18, -0.06 |
| 40.5 | A | 18, -0.16 | 21, -0.08 |
| 41.0 | A | 26, -0.23 | 21, -0.07 |
| 42.7 | A | 27, -0.24 | 14, -0.05 |
| 43.6 | A | 25, -0.23 | 40, -0.15 |
| 44.0 | A | 18, -0.17 | 24, -0.09 |
| 45.7 | A | 28, -0.28 | 18, -0.07 |
| 46.4 | A | 20, -0.20 | 38, -0.15 |
| 47.4 | A | 31, -0.31 | 25, -0.10 |
| 48.9 | A | 33, -0.34 | 25, -0.10 |
| 51.5 | A | 48, -0.53 | 13, -0.06 |
| 52.0 | A | 32, -0.34 | 21, -0.09 |
| 53.3 | A | 23, -0.27 | 34, -0.15 |
| 54.0 | A | 23, -0.26 | 29, -0.13 |
| 54.7 | A | 23, -0.27 | 18, -0.08 |
| 56.1 | A | 42, -0.49 | 15, -0.07 |
| 56.7 | A | 32, -0.37 | 18, -0.09 |
| 59.6 | A | 29, -0.37 | 32, -0.16 |
| 60.7 | A | 20, -0.26 | 11, -0.06 |
| 63.0 | A | 39, -0.51 | 20, -0.11 |
| 63.6 | A | 24, -0.34 | 29, -0.15 |
| 64.4 | A | 30, -0.41 | 31, -0.17 |
| 65.2 | A | 24, -0.35 | 16, -0.09 |
| 66.6 | A | 45, -0.65 | 18, -0.10 |
| 67.1 | A | 37, -0.50 | 18, -0.10 |
| 69.0 | A | 49, -0.80 | 26, -0.16 |
| 69.5 | A | 38, -0.48 | 25, -0.14 |
| 72.0 | A | 45, -0.69 | 33, -0.20 |
| 72.7 | A | 35, -0.55 | 24, -0.15 |
| 73.8 | A | 68, -1.07 | 8, -0.05 |
| 74.4 | A | 47, -0.66 | 21, -0.13 |
| 76.4 | A | 47, -0.74 | 9, -0.06 |
| 77.5 | A | 58, -0.94 | 15, -0.10 |
| 81.4 | A | 66, -1.11 | 19, -0.13 |
| 82.4 | A | 45, -0.78 | 34, -0.24 |
| 83.5 | A | 65, -1.13 | 7, -0.05 |
| 84.3 | A | 71, -1.23 | 7, -0.05 |
| 85.7 | A | 59, -1.08 | 5, -0.03 |
| 86.9 | A | 71, -1.30 | 7, -0.05 |
| 86.9 | A | 64, -1.13 | 14, -0.10 |
| 88.4 | A | 65, -1.20 | 10, -0.07 |
| 90.5 | A | 53, -1.00 | 16, -0.12 |
| 92.4 | A | 69, -1.32 | 14, -0.11 |
| 94.1 | A | 79, -1.56 | 8, -0.06 |
| 94.4 | A | 56, -1.08 | 18, -0.14 |
| 96.0 | A | 69, -1.38 | 9, -0.07 |
| 96.7 | A | 72, -1.46 | 6, -0.05 |
| 97.0 | A | 72, -1.43 | 8, -0.06 |
| 99.3 | A | 71, -1.44 | 18, -0.15 |
| 101.2 | A | 77, -1.60 | 3, -0.02 |
| 102.0 | A | 75, -1.57 | 6, -0.05 |
| 104.0 | A | 80, -1.71 | 6, -0.05 |
| 105.6 | A | 78, -1.69 | 9, -0.08 |
| 108.1 | A | 90, -2.02 | 3, -0.03 |
| 111.0 | A | 84, -1.93 | 2, -0.02 |
| 112.2 | A | 80, -1.86 | 8, -0.08 |
| 115.8 | A | 86, -2.07 | 2, -0.02 |
| 118.2 | A | 85, -2.09 | 3, -0.03 |
| 119.3 | A | 86, -2.12 | 4, -0.04 |
| 120.0 | A | 83, -2.05 | 7, -0.07 |
| 121.9 | A | 82, -2.06 | 5, -0.05 |
| 125.7 | A | 86, -2.23 | 3, -0.03 |
| 127.4 | A | 90, -2.38 | 2, -0.02 |
| 128.0 | A | 92, -2.43 | 4, -0.04 |
| 129.8 | A | 86, -2.32 | 2, -0.02 |
| 130.5 | A | 92, -2.47 | 1, -0.01 |
| 132.6 | A | 86, -2.35 | 2, -0.02 |
| 135.7 | A | 86, -2.42 | 1, -0.01 |
| 137.4 | A | 77, -2.20 | 4, -0.04 |
| 138.3 | A | 86, -2.45 | 3, -0.03 |
| 139.5 | A | 89, -2.58 | 2, -0.02 |
| 141.3 | A | 85, -2.50 | 2, -0.03 |
| 141.5 | A | 86, -2.53 | 3, -0.03 |
| 146.2 | A | 83, -2.52 | 2, -0.02 |
| 147.3 | A | 88, -2.69 | 1, -0.02 |
| 148.5 | A | 86, -2.65 | 1, -0.01 |
| 150.0 | A | 86, -2.66 | 1, -0.01 |
| 150.5 | A | 88, -2.73 | 1, -0.01 |
| 152.8 | A | 94, -2.97 | 1, -0.01 |
| 154.6 | A | 90, -2.88 | 0, 0.00 |
| 156.1 | A | 90, -2.91 | 1, -0.01 |
| 159.4 | A | 90, -2.96 | 0, -0.01 |
| 162.2 | A | 87, -2.92 | 1, -0.01 |
| 187.9 | A | 99, -3.84 | 0, 0.00 |
| 193.5 | A | 99, -3.97 | 0, 0.00 |
| 243.0 | A | 89, -4.51 | 0, 0.00 |
| 245.4 | A | 88, -4.51 | 0, 0.00 |
| 247.8 | A | 84, -4.28 | 0, 0.00 |
| 254.4 | A | 83, -4.39 | 0, 0.00 |
| 261.8 | A | 79, -4.32 | 0, 0.00 |
| 263.5 | A | 83, -4.53 | 0, 0.00 |
| 267.0 | A | 82, -4.57 | 0, 0.00 |
| 270.9 | A | 79, -4.48 | 0, 0.00 |
| 279.1 | A | 96, -5.55 | 0, 0.00 |
| 280.3 | A | 88, -5.16 | 0, 0.00 |
| 281.5 | A | 90, -5.20 | 0, 0.00 |
| 284.4 | A | 75, -4.38 | 0, 0.00 |
| 288.3 | A | 83, -4.92 | 0, 0.00 |
| 293.7 | A | 79, -4.73 | 0, 0.00 |
| 308.4 | A | 59, -3.75 | 0, 0.00 |
| 313.1 | A | 61, -3.95 | 0, 0.00 |
| 319.3 | A | 56, -3.67 | 0, 0.00 |
| 322.4 | A | 58, -3.85 | 0, 0.00 |
| 326.6 | A | 58, -3.93 | 0, 0.00 |
| 330.6 | A | 58, -3.92 | 0, 0.00 |
| 333.5 | A | 57, -3.91 | 0, 0.00 |
| 337.3 | A | 57, -3.93 | 0, 0.00 |

For a small change of mass, or a mode that the element dominates, and unless the mode mixes with a near one of its own symmetry, a shift is close to ω[√(1 − s(1 − m/m′)) − 1], where m and m′ are the two masses and s is the element's share of the kinetic energy. That is exact for a diatomic molecule, and for any mode to first order in the change of mass. For the mode at 279 cm⁻¹ (A) with ³⁷Cl that is 279.1 × [√(1 − 0.957 × 0.0410) − 1] = -5.53 cm⁻¹, against -5.55 from the whole matrix. The shifts are harmonic, and leave out the change of volume and the disorder of a mixture of isotopes.

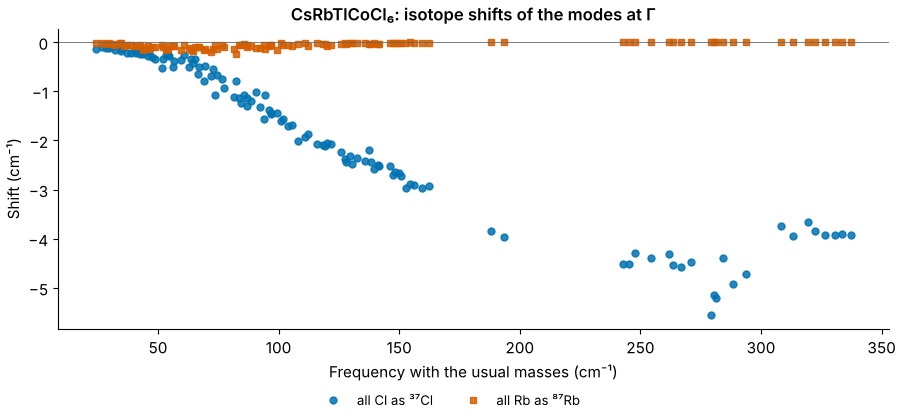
How far each real mode at Γ of ordering F1-258 (P1) moves when all atoms of one element are given another isotope's mass.

## The vibrations under pressure: polymorph F1 of CsRbTlCoCl6

### Ordering F1-64 (P1)

It stands for 39% of the polymorph at 300 K. Its modes are its own, so what follows isn't averaged with other orderings.

The modes are from r²SCAN+rVV10 with a Hubbard U of 4.25 eV on Co, in our DFT code. The log of the vibrations tells of the spins and the U.

Pressure shortens bonds and usually raises their frequencies, and a mode that falls instead may point to a coming distortion. The elastic constants and the atoms' shifts under strain, from strained cells, gave the cell and the atoms for a small pressure of each sign. Each of those cells then had its force constants calculated as the relaxed one had, by displacements of 0.015 Å in r²SCAN+rVV10 with a Hubbard U of 4.25 eV on Co, in our DFT code.

### The squeezed cell

Its vectors, as rows in Å, are:

```
10.4729  -0.0366   0.0970
-2.8729  11.0719   0.0064
-2.6495  -6.1414  10.1316
```

It returned this stress in GPa, positive in tension:

```
-0.2201   0.0016  -0.0001
 0.0016  -0.2215  -0.0008
-0.0001  -0.0008  -0.2203
```

So its pressure is +0.2184 GPa from the relaxed cell's 0.0022, at a volume -1.20% from it. The largest force left on an atom is 2.2 meV/Å. Its displaced cells returned these forces in eV/Å, with the shifts in Å:

```
at rest
Cl1 -0.00003 0.00018 0.00113
Cl2 0.00018 0.00115 -0.00018
Cl3 0.00097 -0.00016 -0.00039
Cl4 0.00164 -0.00011 -0.00041
Cl5 0.00018 -0.00035 0.00077
Cl6 0.00044 -0.00045 0.00054
Cl7 -0.00059 0.00034 0.00017
Cl8 -0.00104 0.00071 -0.00036
Cl9 0.00022 -0.00045 0.00013
Cl10 0.00013 0.00110 -0.00063
Cl11 0.00132 -0.00166 0.00056
Cl12 0.00049 -0.00094 -0.00016
Cl13 0.00008 -0.00063 0.00069
Cl14 -0.00013 0.00084 0.00027
Cl15 0.00076 -0.00021 -0.00117
Cl16 0.00046 -0.00042 -0.00113
Cl17 0.00023 -0.00018 0.00074
Cl18 0.00028 -0.00066 0.00126
Cl19 -0.00048 -0.00033 0.00061
Cl20 -0.00170 0.00046 -0.00049
Cl21 -0.00048 0.00046 -0.00035
Cl22 0.00028 0.00083 -0.00015
Cl23 0.00110 -0.00090 -0.00050
Cl24 -0.00091 -0.00164 -0.00050
Co1 -0.00053 -0.00043 -0.00007
Co2 -0.00112 -0.00048 -0.00010
Co3 -0.00053 0.00002 -0.00035
Co4 0.00036 0.00014 -0.00025
Tl1 -0.00017 0.00069 0.00005
Tl2 -0.00123 -0.00039 -0.00047
Tl3 -0.00022 0.00063 0.00126
Tl4 0.00006 0.00186 0.00005
Rb1 0.00022 0.00050 -0.00012
Rb2 0.00039 0.00047 -0.00020
Rb3 -0.00036 0.00013 0.00059
Rb4 0.00014 0.00040 -0.00062
Cs1 0.00010 0.00033 0.00042
Cs2 -0.00102 -0.00009 -0.00045
Cs3 0.00107 -0.00086 0.00002
Cs4 -0.00056 0.00010 -0.00024

Cl1 moved by 0.01500 -0.00005 0.00014
Cl1 -0.03827 -0.00312 0.00629
Cl2 0.00001 0.00358 -0.00247
Cl3 0.00141 -0.00256 -0.00577
Cl4 0.00153 -0.00041 -0.00027
Cl5 0.00018 -0.00013 0.00076
Cl6 0.00055 -0.00025 0.00055
Cl7 -0.00072 0.00019 0.00011
Cl8 0.00085 -0.00151 0.00550
Cl9 0.00046 -0.00050 -0.00007
Cl10 0.00041 0.00194 -0.00136
Cl11 0.00126 -0.00174 0.00064
Cl12 0.00097 0.00004 0.00009
Cl13 0.00036 -0.00084 0.00113
Cl14 0.00050 0.00070 0.00015
Cl15 0.00101 -0.00022 -0.00121
Cl16 0.00026 -0.00033 -0.00057
Cl17 0.00131 -0.00019 0.00074
Cl18 0.00195 -0.00272 0.00010
Cl19 -0.00024 -0.00012 0.00096
Cl20 -0.00010 -0.00102 0.00147
Cl21 -0.00047 0.00108 -0.00062
Cl22 0.00091 0.00069 -0.00030
Cl23 0.00047 -0.00045 -0.00028
Cl24 -0.00078 -0.00183 -0.00062
Co1 0.00044 0.00083 0.00001
Co2 0.00608 0.00224 -0.00585
Co3 -0.00034 -0.00016 -0.00074
Co4 -0.00061 0.00029 -0.00048
Tl1 -0.00042 0.00031 -0.00058
Tl2 -0.00159 -0.00025 -0.00062
Tl3 -0.00070 -0.00072 0.00148
Tl4 -0.00160 0.00230 0.00052
Rb1 0.00003 0.00059 0.00023
Rb2 0.00180 -0.00163 -0.00079
Rb3 -0.00039 0.00013 0.00085
Rb4 0.00041 0.00061 -0.00052
Cs1 0.01080 0.00235 0.00119
Cs2 0.01156 0.00408 0.00145
Cs3 0.00142 -0.00098 -0.00074
Cs4 -0.00067 -0.00028 -0.00033

Cl1 moved by -0.01500 0.00005 -0.00014
Cl1 0.03801 0.00342 -0.00344
Cl2 0.00040 -0.00127 0.00210
Cl3 0.00060 0.00221 0.00501
Cl4 0.00175 0.00019 -0.00053
Cl5 0.00018 -0.00056 0.00078
Cl6 0.00034 -0.00064 0.00053
Cl7 -0.00046 0.00050 0.00022
Cl8 -0.00295 0.00293 -0.00619
Cl9 -0.00002 -0.00040 0.00033
Cl10 -0.00016 0.00028 0.00009
Cl11 0.00137 -0.00158 0.00047
Cl12 0.00001 -0.00193 -0.00041
Cl13 -0.00019 -0.00043 0.00023
Cl14 -0.00075 0.00099 0.00037
Cl15 0.00050 -0.00020 -0.00114
Cl16 0.00066 -0.00051 -0.00169
Cl17 -0.00082 -0.00016 0.00076
Cl18 -0.00136 0.00136 0.00239
Cl19 -0.00072 -0.00054 0.00027
Cl20 -0.00331 0.00197 -0.00247
Cl21 -0.00049 -0.00017 -0.00007
Cl22 -0.00035 0.00097 0.00002
Cl23 0.00173 -0.00134 -0.00072
Cl24 -0.00103 -0.00145 -0.00037
Co1 -0.00147 -0.00170 -0.00016
Co2 -0.00819 -0.00305 0.00519
Co3 -0.00071 0.00019 0.00005
Co4 0.00132 -0.00001 0.00000
Tl1 0.00008 0.00108 0.00069
Tl2 -0.00087 -0.00054 -0.00032
Tl3 0.00026 0.00199 0.00105
Tl4 0.00168 0.00142 -0.00045
Rb1 0.00040 0.00041 -0.00045
Rb2 -0.00100 0.00258 0.00038
Rb3 -0.00032 0.00013 0.00035
Rb4 -0.00012 0.00019 -0.00070
Cs1 -0.00991 -0.00152 -0.00030
Cs2 -0.01433 -0.00454 -0.00251
Cs3 0.00070 -0.00073 0.00081
Cs4 -0.00046 0.00047 -0.00015

Cl1 moved by -0.00377 0.01452 0.00001
Cl1 0.00621 -0.03085 0.02590
Cl2 0.00280 0.00337 -0.00356
Cl3 -0.00102 -0.00047 0.00449
Cl4 0.00139 0.00101 -0.00047
Cl5 0.00031 -0.00014 0.00036
Cl6 0.00069 -0.00017 0.00042
Cl7 -0.00081 0.00108 0.00006
Cl8 -0.00447 0.00031 -0.00541
Cl9 -0.00001 -0.00055 0.00035
Cl10 0.00078 0.00202 -0.00162
Cl11 0.00159 -0.00137 0.00082
Cl12 0.00054 -0.00057 -0.00019
Cl13 -0.00017 -0.00028 0.00004
Cl14 -0.00029 0.00058 0.00026
Cl15 0.00076 0.00011 -0.00121
Cl16 0.00053 -0.00062 -0.00099
Cl17 -0.00024 -0.00035 0.00125
Cl18 -0.00181 0.00054 0.00243
Cl19 -0.00055 -0.00041 0.00077
Cl20 -0.00444 0.00180 -0.00300
Cl21 -0.00003 0.00097 -0.00057
Cl22 0.00015 0.00028 -0.00013
Cl23 0.00118 0.00103 0.00060
Cl24 -0.00098 -0.00135 -0.00026
Co1 0.00052 -0.00259 -0.00034
Co2 -0.00006 0.01515 -0.02468
Co3 -0.00089 -0.00006 -0.00061
Co4 0.00158 -0.00005 0.00021
Tl1 -0.00007 0.00086 0.00038
Tl2 -0.00106 -0.00099 -0.00038
Tl3 -0.00060 -0.00071 0.00194
Tl4 0.00097 0.00227 -0.00078
Rb1 0.00026 0.00047 -0.00050
Rb2 -0.00208 0.00860 0.00152
Rb3 -0.00057 0.00009 0.00122
Rb4 0.00034 -0.00014 -0.00004
Cs1 -0.00053 0.00085 0.00017
Cs2 0.00008 0.00089 -0.00060
Cs3 0.00074 0.00017 0.00249
Cs4 -0.00071 -0.00078 -0.00036

Cl1 moved by 0.00377 -0.01452 -0.00001
Cl1 -0.00596 0.03027 -0.02398
Cl2 -0.00244 -0.00107 0.00321
Cl3 0.00298 0.00009 -0.00525
Cl4 0.00191 -0.00122 -0.00034
Cl5 0.00006 -0.00055 0.00118
Cl6 0.00019 -0.00073 0.00066
Cl7 -0.00036 -0.00038 0.00026
Cl8 0.00239 0.00115 0.00470
Cl9 0.00045 -0.00034 -0.00008
Cl10 -0.00052 0.00020 0.00035
Cl11 0.00105 -0.00196 0.00030
Cl12 0.00045 -0.00130 -0.00013
Cl13 0.00033 -0.00099 0.00133
Cl14 0.00004 0.00110 0.00028
Cl15 0.00075 -0.00053 -0.00114
Cl16 0.00039 -0.00023 -0.00127
Cl17 0.00070 -0.00001 0.00024
Cl18 0.00241 -0.00187 0.00006
Cl19 -0.00040 -0.00025 0.00044
Cl20 0.00099 -0.00085 0.00197
Cl21 -0.00093 -0.00005 -0.00014
Cl22 0.00042 0.00138 -0.00018
Cl23 0.00100 -0.00288 -0.00163
Cl24 -0.00084 -0.00194 -0.00073
Co1 -0.00158 0.00173 0.00021
Co2 -0.00230 -0.01583 0.02478
Co3 -0.00017 0.00009 -0.00008
Co4 -0.00086 0.00033 -0.00070
Tl1 -0.00027 0.00052 -0.00027
Tl2 -0.00141 0.00020 -0.00056
Tl3 0.00015 0.00197 0.00058
Tl4 -0.00086 0.00146 0.00088
Rb1 0.00018 0.00052 0.00026
Rb2 0.00269 -0.00705 -0.00180
Rb3 -0.00015 0.00017 -0.00003
Rb4 -0.00006 0.00094 -0.00119
Cs1 0.00066 -0.00019 0.00067
Cs2 -0.00205 -0.00104 -0.00029
Cs3 0.00138 -0.00186 -0.00244
Cs4 -0.00041 0.00097 -0.00013

Cl1 moved by -0.00327 -0.00759 0.01252
Cl1 0.01541 0.04141 -0.11710
Cl2 -0.00360 -0.00515 0.00461
Cl3 -0.00567 0.00612 0.00800
Cl4 0.00193 -0.00068 -0.00117
Cl5 0.00002 -0.00110 0.00262
Cl6 0.00030 -0.00114 0.00119
Cl7 -0.00051 0.00001 0.00030
Cl8 0.00632 -0.00148 0.00641
Cl9 -0.00037 -0.00007 0.00122
Cl10 -0.00147 -0.00205 0.00092
Cl11 0.00144 -0.00166 0.00050
Cl12 0.00042 -0.00086 -0.00001
Cl13 0.00047 -0.00123 0.00201
Cl14 -0.00014 0.00101 0.00053
Cl15 0.00084 -0.00071 -0.00116
Cl16 0.00092 0.00005 -0.00076
Cl17 -0.00022 0.00008 -0.00049
Cl18 -0.00024 0.00066 0.00101
Cl19 -0.00054 -0.00011 0.00051
Cl20 0.00243 -0.00173 0.00228
Cl21 -0.00077 -0.00022 -0.00083
Cl22 -0.00015 0.00126 -0.00045
Cl23 0.00135 -0.00060 -0.00088
Cl24 -0.00155 -0.00085 0.00022
Co1 -0.00125 -0.00092 0.00096
Co2 -0.00977 -0.03422 0.08781
Co3 -0.00068 0.00012 -0.00087
Co4 -0.00137 0.00070 -0.00123
Tl1 -0.00060 0.00002 -0.00139
Tl2 -0.00150 0.00041 -0.00015
Tl3 0.00061 0.00336 0.00032
Tl4 0.00401 -0.00003 0.00038
Rb1 0.00025 -0.00006 -0.00108
Rb2 0.00044 -0.00092 0.00086
Rb3 0.00015 0.00062 -0.00090
Rb4 -0.00019 0.00144 -0.00193
Cs1 -0.00169 -0.00038 0.00165
Cs2 -0.00487 -0.00208 0.00003
Cs3 0.00017 -0.00012 0.00564
Cs4 -0.00033 0.00111 0.00043

Cl1 moved by 0.00327 0.00759 -0.01252
Cl1 -0.01506 -0.03888 0.11285
Cl2 0.00392 0.00738 -0.00489
Cl3 0.00759 -0.00639 -0.00872
Cl4 0.00134 0.00046 0.00036
Cl5 0.00035 0.00041 -0.00108
Cl6 0.00058 0.00023 -0.00013
Cl7 -0.00068 0.00067 0.00004
Cl8 -0.00834 0.00289 -0.00709
Cl9 0.00080 -0.00084 -0.00095
Cl10 0.00177 0.00433 -0.00223
Cl11 0.00119 -0.00165 0.00061
Cl12 0.00056 -0.00100 -0.00031
Cl13 -0.00031 -0.00004 -0.00065
Cl14 -0.00012 0.00067 0.00001
Cl15 0.00067 0.00030 -0.00118
Cl16 -0.00001 -0.00090 -0.00149
Cl17 0.00069 -0.00044 0.00195
Cl18 0.00079 -0.00197 0.00153
Cl19 -0.00042 -0.00056 0.00072
Cl20 -0.00591 0.00270 -0.00330
Cl21 -0.00019 0.00114 0.00014
Cl22 0.00071 0.00040 0.00014
Cl23 0.00084 -0.00118 -0.00012
Cl24 -0.00026 -0.00244 -0.00122
Co1 0.00021 0.00004 -0.00110
Co2 0.00717 0.03105 -0.08122
Co3 -0.00036 -0.00007 0.00017
Co4 0.00210 -0.00041 0.00073
Tl1 0.00026 0.00136 0.00149
Tl2 -0.00096 -0.00120 -0.00078
Tl3 -0.00106 -0.00213 0.00218
Tl4 -0.00389 0.00376 -0.00025
Rb1 0.00018 0.00106 0.00084
Rb2 0.00032 0.00189 -0.00125
Rb3 -0.00086 -0.00036 0.00209
Rb4 0.00046 -0.00063 0.00070
Cs1 0.00189 0.00104 -0.00079
Cs2 0.00284 0.00191 -0.00096
Cs3 0.00200 -0.00170 -0.00593
Cs4 -0.00080 -0.00091 -0.00090

Cl2 moved by 0.01500 -0.00005 0.00014
Cl1 -0.00024 0.00280 -0.00174
Cl2 -0.05973 -0.04885 0.01087
Cl3 -0.00196 0.00107 0.00008
Cl4 0.00412 -0.00187 -0.00172
Cl5 0.00020 -0.00018 0.00257
Cl6 0.00244 0.00212 -0.00023
Cl7 -0.00064 0.00011 -0.00025
Cl8 0.00763 0.00436 0.00140
Cl9 0.00016 -0.00077 -0.00010
Cl10 -0.00006 0.00106 -0.00074
Cl11 0.00196 -0.00160 0.00069
Cl12 0.00088 -0.00025 0.00040
Cl13 0.00075 -0.00066 0.00084
Cl14 0.00021 0.00073 0.00056
Cl15 0.00091 -0.00017 -0.00083
Cl16 0.00054 -0.00003 -0.00118
Cl17 -0.00009 -0.00013 0.00072
Cl18 0.00048 -0.00073 0.00102
Cl19 -0.00011 -0.00011 0.00065
Cl20 -0.00175 0.00051 -0.00070
Cl21 -0.00025 0.00066 -0.00033
Cl22 0.00405 -0.00288 -0.00046
Cl23 0.00068 -0.00099 -0.00053
Cl24 -0.00125 -0.00139 -0.00062
Co1 -0.00055 -0.00021 0.00107
Co2 0.03893 0.04442 -0.00895
Co3 -0.00158 -0.00112 -0.00042
Co4 0.00009 0.00014 -0.00045
Tl1 -0.00091 0.00010 -0.00091
Tl2 -0.00354 -0.00051 -0.00076
Tl3 -0.00040 0.00041 0.00010
Tl4 0.00192 0.00374 0.00067
Rb1 0.00017 0.00038 -0.00027
Rb2 0.00059 0.00015 -0.00011
Rb3 0.00221 -0.00002 -0.00218
Rb4 0.00409 -0.00068 0.00158
Cs1 -0.00089 -0.00013 0.00067
Cs2 -0.00010 0.00036 -0.00097
Cs3 0.00130 -0.00086 0.00066
Cs4 -0.00025 0.00102 -0.00011

Cl2 moved by -0.01500 0.00005 -0.00014
Cl1 0.00015 -0.00245 0.00403
Cl2 0.05907 0.04893 -0.01113
Cl3 0.00391 -0.00148 -0.00087
Cl4 -0.00079 0.00159 0.00088
Cl5 0.00016 -0.00051 -0.00103
Cl6 -0.00158 -0.00307 0.00133
Cl7 -0.00053 0.00058 0.00058
Cl8 -0.00959 -0.00285 -0.00211
Cl9 0.00028 -0.00013 0.00037
Cl10 0.00032 0.00115 -0.00052
Cl11 0.00066 -0.00173 0.00042
Cl12 0.00010 -0.00163 -0.00072
Cl13 -0.00058 -0.00061 0.00054
Cl14 -0.00047 0.00096 -0.00003
Cl15 0.00060 -0.00024 -0.00151
Cl16 0.00039 -0.00083 -0.00107
Cl17 0.00056 -0.00022 0.00076
Cl18 0.00007 -0.00058 0.00150
Cl19 -0.00084 -0.00055 0.00057
Cl20 -0.00166 0.00042 -0.00028
Cl21 -0.00071 0.00025 -0.00038
Cl22 -0.00359 0.00464 0.00017
Cl23 0.00152 -0.00081 -0.00047
Cl24 -0.00056 -0.00189 -0.00037
Co1 -0.00050 -0.00066 -0.00121
Co2 -0.04022 -0.04312 0.00833
Co3 0.00053 0.00116 -0.00027
Co4 0.00063 0.00014 -0.00005
Tl1 0.00057 0.00128 0.00100
Tl2 0.00110 -0.00026 -0.00017
Tl3 -0.00005 0.00086 0.00243
Tl4 -0.00184 -0.00004 -0.00058
Rb1 0.00026 0.00062 0.00004
Rb2 0.00019 0.00080 -0.00029
Rb3 -0.00299 0.00030 0.00350
Rb4 -0.00365 0.00137 -0.00265
Cs1 0.00109 0.00079 0.00018
Cs2 -0.00195 -0.00054 0.00005
Cs3 0.00083 -0.00087 -0.00063
Cs4 -0.00086 -0.00078 -0.00034

Cl2 moved by -0.00377 0.01452 0.00001
Cl1 0.00242 0.00235 -0.00304
Cl2 -0.03350 -0.07802 0.00351
Cl3 -0.00051 0.01092 0.00246
Cl4 -0.00126 0.00101 0.00140
Cl5 0.00037 -0.00069 0.00220
Cl6 0.00260 0.00214 -0.00041
Cl7 -0.00083 0.00055 0.00050
Cl8 0.00176 -0.00047 0.00027
Cl9 -0.00012 -0.00027 0.00057
Cl10 0.00017 0.00099 -0.00108
Cl11 0.00162 -0.00107 0.00060
Cl12 0.00076 -0.00088 0.00033
Cl13 -0.00019 -0.00099 0.00060
Cl14 -0.00031 0.00117 -0.00020
Cl15 0.00085 0.00002 -0.00060
Cl16 0.00063 -0.00010 -0.00156
Cl17 -0.00029 0.00093 0.00031
Cl18 0.00011 -0.00121 0.00139
Cl19 -0.00074 0.00036 0.00078
Cl20 -0.00198 0.00067 -0.00083
Cl21 -0.00006 0.00073 -0.00021
Cl22 -0.00286 0.00206 -0.00008
Cl23 0.00096 -0.00127 0.00030
Cl24 -0.00113 0.00024 -0.00035
Co1 0.00005 0.00033 -0.00158
Co2 0.03263 0.05039 -0.00963
Co3 -0.00132 -0.00166 -0.00024
Co4 0.00084 -0.00017 0.00006
Tl1 -0.00035 0.00059 -0.00072
Tl2 -0.00137 0.00034 -0.00039
Tl3 -0.00032 0.00088 0.00014
Tl4 0.00346 -0.00120 -0.00034
Rb1 0.00011 0.00006 -0.00079
Rb2 0.00046 -0.00103 0.00019
Rb3 -0.00207 0.00147 0.00331
Rb4 -0.00123 0.00223 -0.00169
Cs1 -0.00044 -0.00015 0.00076
Cs2 -0.00080 0.00127 -0.00039
Cs3 0.00106 -0.00097 0.00084
Cs4 0.00084 0.00845 0.00363

Cl2 moved by 0.00377 -0.01452 -0.00001
Cl1 -0.00247 -0.00199 0.00531
Cl2 0.03191 0.07904 -0.00323
Cl3 0.00247 -0.01104 -0.00317
Cl4 0.00461 -0.00125 -0.00224
Cl5 0.00000 0.00000 -0.00067
Cl6 -0.00176 -0.00308 0.00151
Cl7 -0.00034 0.00013 -0.00017
Cl8 -0.00389 0.00188 -0.00101
Cl9 0.00056 -0.00064 -0.00030
Cl10 0.00008 0.00122 -0.00018
Cl11 0.00101 -0.00225 0.00051
Cl12 0.00022 -0.00098 -0.00066
Cl13 0.00037 -0.00027 0.00077
Cl14 0.00006 0.00051 0.00074
Cl15 0.00065 -0.00044 -0.00176
Cl16 0.00029 -0.00075 -0.00069
Cl17 0.00076 -0.00130 0.00116
Cl18 0.00044 -0.00010 0.00113
Cl19 -0.00021 -0.00103 0.00044
Cl20 -0.00142 0.00026 -0.00015
Cl21 -0.00091 0.00018 -0.00049
Cl22 0.00335 -0.00041 -0.00022
Cl23 0.00124 -0.00053 -0.00131
Cl24 -0.00069 -0.00353 -0.00064
Co1 -0.00110 -0.00121 0.00146
Co2 -0.03281 -0.04971 0.00898
Co3 0.00027 0.00172 -0.00045
Co4 -0.00013 0.00045 -0.00056
Tl1 0.00001 0.00079 0.00083
Tl2 -0.00109 -0.00114 -0.00055
Tl3 -0.00012 0.00038 0.00240
Tl4 -0.00333 0.00494 0.00044
Rb1 0.00033 0.00093 0.00056
Rb2 0.00031 0.00198 -0.00059
Rb3 0.00135 -0.00124 -0.00211
Rb4 0.00161 -0.00148 0.00055
Cs1 0.00064 0.00082 0.00008
Cs2 -0.00126 -0.00144 -0.00055
Cs3 0.00108 -0.00075 -0.00081
Cs4 -0.00208 -0.00868 -0.00436

Cl2 moved by -0.00327 -0.00759 0.01252
Cl1 -0.00316 -0.00527 0.00648
Cl2 0.04664 0.06352 -0.02561
Cl3 0.00295 -0.00507 -0.00346
Cl4 0.00118 0.00064 -0.00101
Cl5 0.00092 0.00055 0.00227
Cl6 -0.00244 -0.00408 0.00135
Cl7 -0.00077 0.00075 0.00064
Cl8 -0.00503 0.00049 -0.00305
Cl9 0.00035 -0.00018 -0.00002
Cl10 0.00015 0.00090 0.00028
Cl11 0.00089 -0.00205 0.00034
Cl12 0.00060 -0.00027 0.00004
Cl13 -0.00003 -0.00040 0.00071
Cl14 0.00009 0.00039 0.00092
Cl15 0.00090 -0.00031 -0.00132
Cl16 0.00030 -0.00078 -0.00040
Cl17 0.00059 -0.00069 0.00062
Cl18 0.00010 -0.00029 0.00141
Cl19 -0.00040 -0.00092 0.00039
Cl20 -0.00158 -0.00013 0.00026
Cl21 -0.00066 0.00028 -0.00036
Cl22 0.00057 0.00156 -0.00080
Cl23 0.00075 -0.00014 0.00005
Cl24 -0.00085 -0.00310 -0.00079
Co1 0.00030 -0.00158 -0.00009
Co2 -0.03769 -0.04994 0.01551
Co3 0.00054 0.00200 -0.00059
Co4 0.00015 0.00054 -0.00082
Tl1 -0.00013 0.00057 0.00060
Tl2 -0.00023 -0.00080 0.00017
Tl3 -0.00030 0.00032 0.00026
Tl4 -0.00223 0.00286 0.00085
Rb1 0.00028 0.00054 0.00011
Rb2 0.00029 0.00169 -0.00038
Rb3 -0.00334 0.00013 0.00547
Rb4 0.00084 -0.00091 0.00119
Cs1 0.00098 0.00095 0.00016
Cs2 -0.00182 -0.00099 -0.00014
Cs3 0.00118 -0.00048 -0.00140
Cs4 -0.00087 -0.00028 0.00016

Cl2 moved by 0.00327 0.00759 -0.01252
Cl1 0.00315 0.00572 -0.00427
Cl2 -0.04804 -0.06372 0.02481
Cl3 -0.00100 0.00471 0.00271
Cl4 0.00208 -0.00084 0.00022
Cl5 -0.00055 -0.00123 -0.00072
Cl6 0.00326 0.00308 -0.00025
Cl7 -0.00041 -0.00006 -0.00029
Cl8 0.00290 0.00090 0.00235
Cl9 0.00009 -0.00071 0.00028
Cl10 0.00011 0.00131 -0.00153
Cl11 0.00174 -0.00126 0.00077
Cl12 0.00038 -0.00160 -0.00036
Cl13 0.00020 -0.00087 0.00065
Cl14 -0.00035 0.00130 -0.00038
Cl15 0.00061 -0.00010 -0.00102
Cl16 0.00061 -0.00007 -0.00185
Cl17 -0.00012 0.00034 0.00086
Cl18 0.00046 -0.00104 0.00111
Cl19 -0.00055 0.00024 0.00083
Cl20 -0.00183 0.00106 -0.00123
Cl21 -0.00029 0.00063 -0.00034
Cl22 0.00002 0.00008 0.00050
Cl23 0.00145 -0.00165 -0.00107
Cl24 -0.00096 -0.00019 -0.00021
Co1 -0.00134 0.00071 -0.00007
Co2 0.03744 0.05140 -0.01557
Co3 -0.00159 -0.00194 -0.00011
Co4 0.00057 -0.00026 0.00032
Tl1 -0.00021 0.00082 -0.00050
Tl2 -0.00222 0.00002 -0.00110
Tl3 -0.00015 0.00093 0.00226
Tl4 0.00233 0.00089 -0.00073
Rb1 0.00016 0.00046 -0.00034
Rb2 0.00049 -0.00075 -0.00003
Rb3 0.00241 0.00019 -0.00399
Rb4 -0.00046 0.00166 -0.00234
Cs1 -0.00079 -0.00029 0.00068
Cs2 -0.00027 0.00086 -0.00086
Cs3 0.00095 -0.00123 0.00143
Cs4 -0.00025 0.00052 -0.00061

Cl3 moved by 0.01500 -0.00005 0.00014
Cl1 0.00037 -0.00172 -0.00776
Cl2 -0.00275 -0.00111 0.00001
Cl3 -0.05666 0.03176 0.01321
Cl4 0.00170 -0.00037 -0.00046
Cl5 0.00051 -0.00191 0.00537
Cl6 0.00081 -0.00064 0.00058
Cl7 -0.00133 0.00082 -0.00018
Cl8 0.00600 -0.00394 0.00022
Cl9 0.00550 -0.00021 -0.00620
Cl10 -0.00012 0.00028 -0.00073
Cl11 0.00208 0.00040 0.00070
Cl12 0.00078 -0.00031 0.00030
Cl13 0.00042 -0.00061 0.00095
Cl14 -0.00005 0.00093 0.00037
Cl15 0.00173 -0.00079 -0.00055
Cl16 0.00073 -0.00036 -0.00115
Cl17 0.00460 -0.00279 0.00689
Cl18 0.00023 -0.00093 0.00093
Cl19 0.00226 -0.00111 0.00035
Cl20 -0.00223 0.00062 -0.00029
Cl21 -0.00030 0.00067 -0.00051
Cl22 0.00525 0.00517 0.00150
Cl23 0.00148 -0.00118 -0.00129
Cl24 0.00123 -0.00942 -0.00278
Co1 -0.00031 -0.00017 0.00085
Co2 0.01503 -0.01545 -0.00849
Co3 -0.00194 0.00009 -0.00022
Co4 0.00048 0.00017 -0.00090
Tl1 -0.00257 -0.00001 -0.00096
Tl2 -0.00218 -0.00077 -0.00033
Tl3 -0.00019 0.00081 -0.00075
Tl4 0.01793 0.00025 0.00069
Rb1 0.00124 0.00039 0.00073
Rb2 0.00188 0.00006 -0.00061
Rb3 0.00031 -0.00093 0.00089
Rb4 0.00041 0.00187 -0.00095
Cs1 -0.00217 -0.00020 0.00055
Cs2 0.00017 -0.00072 -0.00098
Cs3 0.00059 -0.00004 0.00153
Cs4 -0.00093 0.00140 -0.00051

Cl3 moved by -0.01500 0.00005 -0.00014
Cl1 -0.00051 0.00208 0.01007
Cl2 0.00314 0.00352 -0.00036
Cl3 0.06072 -0.03162 -0.01347
Cl4 0.00158 0.00015 -0.00035
Cl5 -0.00017 0.00123 -0.00385
Cl6 0.00007 -0.00026 0.00049
Cl7 0.00016 -0.00014 0.00051
Cl8 -0.00803 0.00529 -0.00095
Cl9 -0.00518 -0.00071 0.00667
Cl10 0.00037 0.00192 -0.00053
Cl11 0.00054 -0.00372 0.00042
Cl12 0.00020 -0.00156 -0.00063
Cl13 -0.00025 -0.00066 0.00042
Cl14 -0.00021 0.00075 0.00016
Cl15 -0.00023 0.00038 -0.00180
Cl16 0.00019 -0.00049 -0.00110
Cl17 -0.00421 0.00251 -0.00560
Cl18 0.00032 -0.00038 0.00159
Cl19 -0.00319 0.00044 0.00087
Cl20 -0.00117 0.00031 -0.00069
Cl21 -0.00067 0.00024 -0.00020
Cl22 -0.00481 -0.00363 -0.00185
Cl23 0.00072 -0.00061 0.00031
Cl24 -0.00306 0.00632 0.00184
Co1 -0.00074 -0.00070 -0.00100
Co2 -0.01683 0.01337 0.00772
Co3 0.00089 -0.00005 -0.00047
Co4 0.00023 0.00011 0.00041
Tl1 0.00224 0.00140 0.00106
Tl2 -0.00028 0.00001 -0.00061
Tl3 -0.00026 0.00045 0.00329
Tl4 -0.01997 0.00398 -0.00055
Rb1 -0.00084 0.00059 -0.00099
Rb2 -0.00113 0.00089 0.00021
Rb3 -0.00104 0.00119 0.00031
Rb4 -0.00012 -0.00108 -0.00028
Cs1 0.00238 0.00086 0.00031
Cs2 -0.00222 0.00054 0.00007
Cs3 0.00155 -0.00169 -0.00151
Cs4 -0.00020 -0.00122 0.00004

Cl3 moved by -0.00377 0.01452 0.00001
Cl1 -0.00253 -0.00021 0.00950
Cl2 0.00217 0.01292 0.00125
Cl3 0.04544 -0.07662 -0.02807
Cl4 0.00146 0.00057 -0.00037
Cl5 -0.00115 0.00162 -0.00541
Cl6 0.00055 0.00033 0.00040
Cl7 0.00007 0.00029 -0.00002
Cl8 -0.00694 0.00312 -0.00091
Cl9 -0.00239 -0.00194 0.00315
Cl10 0.00033 0.00174 -0.00064
Cl11 0.00280 0.00012 0.00065
Cl12 0.00041 -0.00151 -0.00050
Cl13 -0.00005 -0.00037 0.00037
Cl14 -0.00001 0.00117 0.00041
Cl15 -0.00005 0.00035 -0.00161
Cl16 0.00065 -0.00056 -0.00079
Cl17 -0.00330 0.00048 -0.00368
Cl18 0.00002 -0.00045 0.00184
Cl19 -0.00183 -0.00022 0.00068
Cl20 -0.00136 0.00030 -0.00075
Cl21 -0.00032 0.00048 -0.00050
Cl22 0.00008 -0.00120 -0.00067
Cl23 0.00071 -0.00065 0.00007
Cl24 -0.00623 0.00836 0.00240
Co1 -0.00030 -0.00078 -0.00062
Co2 -0.02504 0.04213 0.02074
Co3 -0.00111 -0.00014 -0.00080
Co4 0.00019 -0.00025 0.00028
Tl1 0.00120 0.00165 0.00089
Tl2 -0.00102 -0.00131 -0.00029
Tl3 -0.00071 0.00037 0.00373
Tl4 -0.00160 0.00589 0.00070
Rb1 -0.00002 0.00271 0.00384
Rb2 0.00026 0.00463 -0.00400
Rb3 -0.00142 0.00013 0.00155
Rb4 0.00040 -0.00156 -0.00005
Cs1 0.00159 0.00110 0.00020
Cs2 -0.00230 0.00031 -0.00139
Cs3 0.00157 -0.00143 -0.00152
Cs4 -0.00024 -0.00159 -0.00006

Cl3 moved by 0.00377 -0.01452 -0.00001
Cl1 0.00245 0.00062 -0.00722
Cl2 -0.00183 -0.01085 -0.00166
Cl3 -0.04540 0.07919 0.02933
Cl4 0.00183 -0.00079 -0.00045
Cl5 0.00153 -0.00233 0.00705
Cl6 0.00033 -0.00124 0.00067
Cl7 -0.00125 0.00039 0.00035
Cl8 0.00493 -0.00172 0.00018
Cl9 0.00285 0.00102 -0.00289
Cl10 -0.00008 0.00047 -0.00061
Cl11 -0.00014 -0.00341 0.00047
Cl12 0.00058 -0.00036 0.00018
Cl13 0.00022 -0.00090 0.00100
Cl14 -0.00025 0.00052 0.00013
Cl15 0.00156 -0.00077 -0.00073
Cl16 0.00027 -0.00029 -0.00146
Cl17 0.00374 -0.00085 0.00510
Cl18 0.00054 -0.00087 0.00069
Cl19 0.00089 -0.00046 0.00054
Cl20 -0.00205 0.00062 -0.00023
Cl21 -0.00064 0.00044 -0.00020
Cl22 0.00050 0.00287 0.00038
Cl23 0.00149 -0.00115 -0.00108
Cl24 0.00424 -0.01135 -0.00330
Co1 -0.00076 -0.00009 0.00049
Co2 0.02506 -0.04620 -0.02295
Co3 0.00006 0.00020 0.00011
Co4 0.00053 0.00053 -0.00078
Tl1 -0.00155 -0.00028 -0.00079
Tl2 -0.00145 0.00053 -0.00064
Tl3 0.00027 0.00090 -0.00121
Tl4 0.00136 -0.00215 -0.00059
Rb1 0.00047 -0.00172 -0.00399
Rb2 0.00056 -0.00358 0.00341
Rb3 0.00071 0.00012 -0.00036
Rb4 -0.00013 0.00236 -0.00119
Cs1 -0.00140 -0.00044 0.00064
Cs2 0.00026 -0.00050 0.00049
Cs3 0.00056 -0.00029 0.00154
Cs4 -0.00088 0.00179 -0.00041

Cl3 moved by -0.00327 -0.00759 0.01252
Cl1 -0.00344 0.00405 0.00885
Cl2 0.00059 -0.00170 -0.00246
Cl3 0.00911 0.00732 -0.03231
Cl4 0.00162 -0.00047 -0.00037
Cl5 0.00238 -0.00376 0.00770
Cl6 0.00032 -0.00061 0.00053
Cl7 -0.00095 -0.00003 0.00091
Cl8 -0.00125 0.00154 -0.00151
Cl9 -0.00396 0.00032 0.00316
Cl10 -0.00027 0.00014 -0.00040
Cl11 0.00057 -0.00282 0.00018
Cl12 0.00063 -0.00046 0.00036
Cl13 0.00002 -0.00080 0.00066
Cl14 0.00002 0.00106 0.00041
Cl15 0.00140 -0.00061 -0.00088
Cl16 0.00059 -0.00021 -0.00122
Cl17 0.00326 -0.00095 0.00187
Cl18 0.00004 -0.00046 0.00160
Cl19 -0.00084 -0.00015 0.00045
Cl20 -0.00136 0.00036 -0.00008
Cl21 -0.00079 0.00019 -0.00014
Cl22 -0.00112 0.00028 -0.00121
Cl23 0.00100 -0.00071 -0.00006
Cl24 -0.00027 -0.00174 -0.00139
Co1 -0.00056 -0.00046 -0.00064
Co2 -0.00371 -0.00141 0.00431
Co3 -0.00003 -0.00010 -0.00005
Co4 -0.00011 0.00038 -0.00040
Tl1 0.00011 0.00079 0.00026
Tl2 -0.00092 0.00001 -0.00054
Tl3 0.00047 0.00132 -0.00127
Tl4 -0.00221 0.00055 0.00251
Rb1 0.00082 0.00312 0.00617
Rb2 -0.00086 -0.00450 0.00669
Rb3 0.00024 0.00136 0.00001
Rb4 -0.00006 0.00059 -0.00046
Cs1 0.00065 0.00026 0.00036
Cs2 -0.00170 -0.00085 -0.00082
Cs3 0.00125 -0.00128 -0.00058
Cs4 -0.00068 0.00042 -0.00022

Cl3 moved by 0.00327 0.00759 -0.01252
Cl1 0.00343 -0.00375 -0.00668
Cl2 -0.00020 0.00402 0.00207
Cl3 -0.00737 -0.00849 0.03169
Cl4 0.00167 0.00024 -0.00044
Cl5 -0.00192 0.00296 -0.00598
Cl6 0.00056 -0.00029 0.00055
Cl7 -0.00022 0.00073 -0.00060
Cl8 -0.00084 -0.00010 0.00079
Cl9 0.00431 -0.00121 -0.00285
Cl10 0.00051 0.00206 -0.00086
Cl11 0.00207 -0.00049 0.00095
Cl12 0.00036 -0.00140 -0.00067
Cl13 0.00014 -0.00046 0.00071
Cl14 -0.00027 0.00063 0.00013
Cl15 0.00012 0.00019 -0.00146
Cl16 0.00034 -0.00065 -0.00104
Cl17 -0.00283 0.00060 -0.00040
Cl18 0.00051 -0.00084 0.00093
Cl19 -0.00010 -0.00051 0.00076
Cl20 -0.00205 0.00057 -0.00090
Cl21 -0.00016 0.00072 -0.00057
Cl22 0.00169 0.00138 0.00090
Cl23 0.00119 -0.00110 -0.00093
Cl24 -0.00155 -0.00154 0.00040
Co1 -0.00049 -0.00041 0.00050
Co2 0.00131 0.00080 -0.00434
Co3 -0.00104 0.00014 -0.00064
Co4 0.00083 -0.00010 -0.00009
Tl1 -0.00045 0.00059 -0.00016
Tl2 -0.00155 -0.00080 -0.00040
Tl3 -0.00091 -0.00006 0.00378
Tl4 0.00250 0.00321 -0.00243
Rb1 -0.00035 -0.00201 -0.00628
Rb2 0.00172 0.00586 -0.00758
Rb3 -0.00095 -0.00109 0.00119
Rb4 0.00034 0.00021 -0.00077
Cs1 -0.00046 0.00041 0.00048
Cs2 -0.00034 0.00066 -0.00008
Cs3 0.00088 -0.00045 0.00061
Cs4 -0.00044 -0.00023 -0.00027

Cl4 moved by 0.01500 -0.00005 0.00014
Cl1 -0.00015 -0.00013 0.00125
Cl2 0.00261 -0.00120 -0.00150
Cl3 0.00105 -0.00033 -0.00051
Cl4 -0.03010 -0.00052 0.00215
Cl5 0.00026 -0.00045 0.00054
Cl6 0.00232 -0.00209 0.00217
Cl7 -0.00157 -0.00108 -0.00336
Cl8 -0.00186 0.00116 -0.00025
Cl9 0.00033 -0.00019 0.00059
Cl10 0.00016 0.00098 -0.00080
Cl11 0.00328 -0.00445 0.00362
Cl12 0.00087 -0.00131 -0.00071
Cl13 -0.00063 -0.00046 0.00241
Cl14 -0.00020 0.00089 0.00031
Cl15 0.00088 0.00009 -0.00072
Cl16 0.00067 -0.00075 -0.00048
Cl17 0.00041 0.00062 0.00016
Cl18 -0.00035 0.00110 -0.00073
Cl19 -0.00022 -0.00050 0.00055
Cl20 -0.00160 0.00044 -0.00024
Cl21 0.00019 0.00018 -0.00082
Cl22 0.00111 0.00294 0.00036
Cl23 0.00380 -0.00307 0.00584
Cl24 -0.00034 -0.00040 -0.00132
Co1 0.00624 0.00232 -0.00682
Co2 -0.00031 0.00107 0.00020
Co3 -0.00093 0.00103 -0.00067
Co4 0.00053 0.00024 -0.00108
Tl1 -0.00038 0.00021 -0.00069
Tl2 0.01104 0.00328 -0.00076
Tl3 -0.00071 0.00098 0.00202
Tl4 -0.00102 -0.00028 -0.00013
Rb1 0.00034 0.00056 0.00003
Rb2 0.00164 -0.00164 -0.00065
Rb3 -0.00084 -0.00012 0.00053
Rb4 0.00076 0.00035 -0.00085
Cs1 0.00016 0.00013 0.00044
Cs2 -0.00170 -0.00003 -0.00039
Cs3 0.00112 -0.00044 -0.00023
Cs4 0.00315 0.00085 0.00056

Cl4 moved by -0.01500 0.00005 -0.00014
Cl1 0.00008 0.00050 0.00102
Cl2 -0.00230 0.00357 0.00117
Cl3 0.00092 0.00003 -0.00025
Cl4 0.03326 0.00030 -0.00365
Cl5 0.00010 -0.00024 0.00101
Cl6 -0.00139 0.00114 -0.00106
Cl7 0.00031 0.00180 0.00368
Cl8 -0.00022 0.00021 -0.00051
Cl9 0.00011 -0.00071 -0.00031
Cl10 0.00008 0.00123 -0.00045
Cl11 -0.00064 0.00111 -0.00243
Cl12 0.00010 -0.00057 0.00038
Cl13 0.00078 -0.00080 -0.00100
Cl14 -0.00008 0.00079 0.00022
Cl15 0.00064 -0.00050 -0.00161
Cl16 0.00027 -0.00011 -0.00177
Cl17 0.00006 -0.00097 0.00130
Cl18 0.00088 -0.00244 0.00327
Cl19 -0.00075 -0.00019 0.00066
Cl20 -0.00181 0.00047 -0.00074
Cl21 -0.00116 0.00072 0.00010
Cl22 -0.00054 -0.00124 -0.00065
Cl23 -0.00156 0.00130 -0.00683
Cl24 -0.00147 -0.00290 0.00033
Co1 -0.00743 -0.00330 0.00710
Co2 -0.00191 -0.00206 -0.00039
Co3 -0.00014 -0.00096 -0.00003
Co4 0.00020 0.00005 0.00056
Tl1 0.00004 0.00117 0.00078
Tl2 -0.01270 -0.00383 -0.00001
Tl3 0.00032 0.00029 0.00052
Tl4 0.00113 0.00398 0.00022
Rb1 0.00009 0.00043 -0.00027
Rb2 -0.00089 0.00256 0.00026
Rb3 0.00012 0.00037 0.00064
Rb4 -0.00047 0.00044 -0.00039
Cs1 0.00004 0.00054 0.00041
Cs2 -0.00034 -0.00017 -0.00049
Cs3 0.00100 -0.00127 0.00024
Cs4 -0.00472 -0.00076 -0.00107

Cl4 moved by -0.00377 0.01452 0.00001
Cl1 -0.00027 0.00130 0.00100
Cl2 -0.00214 0.00246 0.00100
Cl3 0.00070 0.00049 -0.00045
Cl4 0.00877 -0.02904 0.02365
Cl5 -0.00002 -0.00042 0.00101
Cl6 0.00032 -0.00080 0.00070
Cl7 -0.00220 0.00033 0.00454
Cl8 -0.00081 0.00363 0.00125
Cl9 0.00031 -0.00025 -0.00023
Cl10 0.00007 0.00134 -0.00043
Cl11 -0.00289 0.00069 -0.00323
Cl12 0.00038 -0.00144 -0.00017
Cl13 0.00017 -0.00082 0.00058
Cl14 0.00012 0.00111 0.00012
Cl15 0.00071 -0.00032 -0.00104
Cl16 0.00021 -0.00006 -0.00177
Cl17 0.00060 0.00016 0.00059
Cl18 0.00286 0.00143 -0.00221
Cl19 -0.00048 -0.00001 0.00060
Cl20 -0.00149 0.00065 -0.00021
Cl21 -0.00094 0.00024 -0.00001
Cl22 0.00025 0.00097 -0.00019
Cl23 -0.00184 -0.00160 -0.00470
Cl24 -0.00022 -0.00066 -0.00138
Co1 0.00014 0.01238 -0.02218
Co2 -0.00006 -0.00251 -0.00030
Co3 0.00089 -0.00012 -0.00003
Co4 0.00001 0.00007 -0.00040
Tl1 -0.00017 0.00073 0.00012
Tl2 -0.00111 0.00128 -0.00066
Tl3 0.00066 0.00098 0.00047
Tl4 -0.00018 0.00074 0.00056
Rb1 0.00002 0.00044 0.00046
Rb2 -0.00122 0.00678 0.00130
Rb3 -0.00028 0.00010 0.00024
Rb4 -0.00027 0.00127 0.00135
Cs1 -0.00007 -0.00047 0.00034
Cs2 -0.00088 -0.00050 -0.00040
Cs3 0.00126 -0.00135 0.00055
Cs4 -0.00087 0.00082 -0.00042

Cl4 moved by 0.00377 -0.01452 -0.00001
Cl1 0.00022 -0.00096 0.00126
Cl2 0.00244 -0.00013 -0.00132
Cl3 0.00125 -0.00081 -0.00032
Cl4 -0.00570 0.02969 -0.02435
Cl5 0.00039 -0.00027 0.00053
Cl6 0.00057 -0.00009 0.00036
Cl7 0.00101 0.00040 -0.00424
Cl8 -0.00124 -0.00214 -0.00192
Cl9 0.00012 -0.00065 0.00050
Cl10 0.00018 0.00087 -0.00082
Cl11 0.00562 -0.00405 0.00444
Cl12 0.00060 -0.00042 -0.00015
Cl13 0.00000 -0.00045 0.00079
Cl14 -0.00038 0.00058 0.00042
Cl15 0.00080 -0.00010 -0.00130
Cl16 0.00071 -0.00078 -0.00048
Cl17 -0.00013 -0.00052 0.00089
Cl18 -0.00229 -0.00274 0.00473
Cl19 -0.00048 -0.00066 0.00063
Cl20 -0.00192 0.00027 -0.00077
Cl21 -0.00001 0.00068 -0.00069
Cl22 0.00030 0.00068 -0.00011
Cl23 0.00405 -0.00022 0.00370
Cl24 -0.00161 -0.00264 0.00040
Co1 -0.00111 -0.01356 0.02194
Co2 -0.00216 0.00154 0.00009
Co3 -0.00197 0.00015 -0.00066
Co4 0.00072 0.00020 -0.00009
Tl1 -0.00017 0.00065 -0.00003
Tl2 -0.00142 -0.00209 -0.00028
Tl3 -0.00110 0.00028 0.00206
Tl4 0.00030 0.00299 -0.00046
Rb1 0.00042 0.00055 -0.00070
Rb2 0.00210 -0.00638 -0.00183
Rb3 -0.00043 0.00016 0.00095
Rb4 0.00056 -0.00049 -0.00260
Cs1 0.00026 0.00113 0.00051
Cs2 -0.00115 0.00032 -0.00049
Cs3 0.00087 -0.00037 -0.00052
Cs4 -0.00022 -0.00062 -0.00005

Cl4 moved by -0.00327 -0.00759 0.01252
Cl1 0.00026 -0.00033 0.00041
Cl2 -0.00054 0.00259 -0.00045
Cl3 0.00104 -0.00043 -0.00027
Cl4 0.01222 0.03630 -0.10875
Cl5 -0.00033 -0.00010 0.00179
Cl6 0.00040 -0.00004 0.00054
Cl7 -0.00591 0.00595 0.00760
Cl8 -0.00083 0.00108 -0.00075
Cl9 0.00008 -0.00117 0.00185
Cl10 -0.00038 0.00175 -0.00009
Cl11 0.00770 -0.00529 0.00471
Cl12 0.00022 -0.00055 -0.00062
Cl13 0.00055 -0.00032 0.00072
Cl14 -0.00036 0.00024 0.00089
Cl15 0.00070 -0.00002 -0.00126
Cl16 0.00086 -0.00103 0.00020
Cl17 -0.00002 -0.00063 0.00023
Cl18 -0.00363 -0.00703 0.00633
Cl19 -0.00031 -0.00081 0.00058
Cl20 -0.00153 0.00055 -0.00055
Cl21 -0.00078 0.00058 -0.00154
Cl22 0.00025 0.00099 -0.00002
Cl23 0.00796 -0.00260 0.00545
Cl24 -0.00268 -0.00512 0.00095
Co1 -0.00694 -0.02737 0.07883
Co2 -0.00175 -0.00109 0.00087
Co3 -0.00272 0.00043 -0.00123
Co4 0.00032 0.00017 -0.00076
Tl1 -0.00054 0.00021 -0.00121
Tl2 -0.00629 -0.00271 0.00087
Tl3 0.00331 -0.00094 0.00160
Tl4 0.00077 0.00438 -0.00064
Rb1 0.00073 0.00093 -0.00160
Rb2 0.00035 -0.00073 0.00090
Rb3 -0.00035 -0.00033 -0.00033
Rb4 -0.00087 0.00099 0.00367
Cs1 0.00030 0.00128 0.00112
Cs2 -0.00108 0.00043 0.00000
Cs3 0.00073 0.00013 -0.00127
Cs4 -0.00094 -0.00037 0.00122

Cl4 moved by 0.00327 0.00759 -0.01252
Cl1 -0.00032 0.00068 0.00185
Cl2 0.00092 -0.00030 0.00008
Cl3 0.00091 0.00010 -0.00051
Cl4 -0.00918 -0.03823 0.11413
Cl5 0.00069 -0.00059 -0.00024
Cl6 0.00049 -0.00085 0.00051
Cl7 0.00474 -0.00532 -0.00730
Cl8 -0.00123 0.00032 0.00003
Cl9 0.00035 0.00026 -0.00158
Cl10 0.00063 0.00045 -0.00115
Cl11 -0.00492 0.00190 -0.00353
Cl12 0.00076 -0.00132 0.00031
Cl13 -0.00037 -0.00094 0.00063
Cl14 0.00010 0.00145 -0.00035
Cl15 0.00081 -0.00039 -0.00108
Cl16 0.00006 0.00018 -0.00244
Cl17 0.00049 0.00027 0.00124
Cl18 0.00425 0.00578 -0.00389
Cl19 -0.00065 0.00013 0.00065
Cl20 -0.00187 0.00037 -0.00042
Cl21 -0.00018 0.00033 0.00085
Cl22 0.00030 0.00065 -0.00029
Cl23 -0.00580 0.00080 -0.00649
Cl24 0.00081 0.00175 -0.00190
Co1 0.00609 0.02831 -0.08546
Co2 -0.00050 0.00013 -0.00107
Co3 0.00164 -0.00041 0.00053
Co4 0.00040 0.00010 0.00026
Tl1 0.00019 0.00117 0.00131
Tl2 0.00380 0.00190 -0.00175
Tl3 -0.00376 0.00220 0.00090
Tl4 -0.00065 -0.00062 0.00076
Rb1 -0.00030 0.00006 0.00136
Rb2 0.00042 0.00165 -0.00131
Rb3 -0.00036 0.00059 0.00152
Rb4 0.00110 -0.00009 -0.00460
Cs1 -0.00010 -0.00062 -0.00028
Cs2 -0.00096 -0.00061 -0.00090
Cs3 0.00141 -0.00185 0.00130
Cs4 -0.00019 0.00057 -0.00170

Cl5 moved by 0.01500 -0.00005 0.00014
Cl1 -0.00003 0.00030 0.00102
Cl2 0.00021 0.00136 0.00086
Cl3 0.00135 -0.00151 0.00155
Cl4 0.00171 -0.00029 -0.00109
Cl5 -0.01963 -0.00232 0.00287
Cl6 0.00074 0.00001 0.00062
Cl7 0.00432 -0.00096 -0.00393
Cl8 -0.00027 0.00065 -0.00326
Cl9 0.00287 0.00002 0.00018
Cl10 -0.00073 0.00582 -0.00280
Cl11 0.00116 -0.00170 0.00044
Cl12 -0.00088 0.00009 0.00162
Cl13 0.00050 -0.00139 0.00033
Cl14 -0.00055 0.00030 0.00026
Cl15 0.00409 -0.00236 0.00159
Cl16 0.00020 0.00022 -0.00109
Cl17 0.00036 -0.00023 0.00095
Cl18 0.00022 -0.00103 0.00113
Cl19 -0.00030 0.00042 -0.00010
Cl20 -0.00094 0.00049 -0.00045
Cl21 -0.00101 0.00024 -0.00040
Cl22 0.00057 0.00063 -0.00025
Cl23 0.00218 -0.00077 0.00040
Cl24 -0.00080 -0.00154 -0.00041
Co1 -0.00191 0.00148 0.00059
Co2 -0.00038 -0.00036 -0.00019
Co3 -0.00046 -0.00064 -0.00005
Co4 -0.00057 0.00156 -0.00003
Tl1 0.00378 0.00048 0.00044
Tl2 -0.00115 -0.00016 -0.00011
Tl3 0.00377 0.00103 0.00079
Tl4 -0.00096 0.00193 0.00006
Rb1 0.00121 -0.00087 -0.00032
Rb2 0.00024 0.00021 0.00020
Rb3 0.00050 0.00063 0.00010
Rb4 0.00128 -0.00049 -0.00093
Cs1 0.00037 0.00037 0.00078
Cs2 -0.00111 -0.00014 -0.00060
Cs3 0.00073 -0.00134 -0.00015
Cs4 -0.00067 -0.00017 -0.00060

Cl5 moved by -0.01500 0.00005 -0.00014
Cl1 -0.00003 0.00006 0.00123
Cl2 0.00016 0.00094 -0.00121
Cl3 0.00061 0.00119 -0.00234
Cl4 0.00156 0.00008 0.00029
Cl5 0.01979 0.00153 -0.00097
Cl6 0.00015 -0.00092 0.00045
Cl7 -0.00556 0.00164 0.00435
Cl8 -0.00179 0.00076 0.00251
Cl9 -0.00240 -0.00089 0.00007
Cl10 0.00104 -0.00353 0.00153
Cl11 0.00147 -0.00161 0.00067
Cl12 0.00182 -0.00203 -0.00201
Cl13 -0.00035 0.00010 0.00103
Cl14 0.00028 0.00138 0.00028
Cl15 -0.00256 0.00192 -0.00387
Cl16 0.00071 -0.00106 -0.00115
Cl17 0.00011 -0.00013 0.00052
Cl18 0.00036 -0.00029 0.00139
Cl19 -0.00066 -0.00108 0.00132
Cl20 -0.00246 0.00043 -0.00052
Cl21 0.00004 0.00067 -0.00027
Cl22 0.00000 0.00102 -0.00006
Cl23 0.00003 -0.00102 -0.00140
Cl24 -0.00101 -0.00174 -0.00058
Co1 0.00085 -0.00235 -0.00073
Co2 -0.00185 -0.00060 0.00002
Co3 -0.00058 0.00066 -0.00065
Co4 0.00129 -0.00127 -0.00048
Tl1 -0.00376 0.00099 -0.00035
Tl2 -0.00131 -0.00062 -0.00082
Tl3 -0.00419 0.00034 0.00135
Tl4 0.00107 0.00177 0.00008
Rb1 -0.00077 0.00187 0.00007
Rb2 0.00053 0.00073 -0.00060
Rb3 -0.00145 -0.00046 0.00106
Rb4 -0.00100 0.00128 -0.00032
Cs1 -0.00017 0.00029 0.00008
Cs2 -0.00092 -0.00004 -0.00029
Cs3 0.00140 -0.00040 0.00018
Cs4 -0.00045 0.00036 0.00012

Cl5 moved by -0.00377 0.01452 0.00001
Cl1 0.00018 0.00041 0.00050
Cl2 0.00033 0.00079 0.00046
Cl3 -0.00061 0.00177 -0.00421
Cl4 0.00152 -0.00016 -0.00004
Cl5 0.00310 -0.03298 0.01992
Cl6 0.00068 -0.00020 0.00064
Cl7 -0.00155 -0.00069 0.00126
Cl8 -0.00107 0.00011 0.00008
Cl9 -0.00008 -0.00016 -0.00027
Cl10 0.00438 0.01229 -0.00626
Cl11 0.00130 -0.00133 0.00039
Cl12 0.00187 -0.00028 0.00452
Cl13 -0.00019 -0.00116 0.00110
Cl14 -0.00012 0.00195 0.00033
Cl15 -0.00288 0.00066 -0.00329
Cl16 0.00110 -0.00011 -0.00127
Cl17 0.00010 -0.00003 0.00030
Cl18 -0.00002 -0.00047 0.00160
Cl19 -0.00048 -0.00033 0.00051
Cl20 -0.00165 0.00063 -0.00053
Cl21 -0.00058 -0.00057 0.00049
Cl22 0.00020 0.00067 -0.00033
Cl23 0.00114 -0.00090 -0.00039
Cl24 -0.00097 -0.00095 -0.00053
Co1 -0.00019 -0.00036 -0.00039
Co2 -0.00116 0.00014 0.00110
Co3 -0.00083 -0.00049 0.00004
Co4 0.00092 -0.00081 -0.00076
Tl1 -0.00103 0.00197 -0.00016
Tl2 -0.00109 -0.00034 -0.00090
Tl3 -0.00018 0.00931 -0.01595
Tl4 0.00074 0.00131 0.00102
Rb1 -0.00187 0.00696 0.00056
Rb2 0.00023 0.00055 0.00024
Rb3 -0.00022 0.00146 0.00041
Rb4 -0.00036 0.00353 -0.00051
Cs1 0.00035 -0.00008 0.00115
Cs2 -0.00118 -0.00050 -0.00051
Cs3 0.00084 -0.00192 -0.00018
Cs4 -0.00066 0.00032 -0.00013

Cl5 moved by 0.00377 -0.01452 -0.00001
Cl1 -0.00024 -0.00005 0.00176
Cl2 0.00003 0.00151 -0.00081
Cl3 0.00252 -0.00205 0.00336
Cl4 0.00175 -0.00005 -0.00078
Cl5 -0.00251 0.03196 -0.01838
Cl6 0.00021 -0.00071 0.00043
Cl7 0.00040 0.00135 -0.00094
Cl8 -0.00100 0.00129 -0.00079
Cl9 0.00050 -0.00075 0.00054
Cl10 -0.00422 -0.01023 0.00515
Cl11 0.00134 -0.00198 0.00071
Cl12 -0.00089 -0.00166 -0.00484
Cl13 0.00037 -0.00011 0.00026
Cl14 -0.00013 -0.00025 0.00022
Cl15 0.00441 -0.00106 0.00098
Cl16 -0.00017 -0.00073 -0.00097
Cl17 0.00037 -0.00032 0.00117
Cl18 0.00058 -0.00086 0.00093
Cl19 -0.00048 -0.00034 0.00072
Cl20 -0.00175 0.00030 -0.00045
Cl21 -0.00038 0.00148 -0.00116
Cl22 0.00036 0.00099 0.00002
Cl23 0.00106 -0.00089 -0.00063
Cl24 -0.00085 -0.00234 -0.00046
Co1 -0.00086 -0.00049 0.00025
Co2 -0.00107 -0.00110 -0.00127
Co3 -0.00023 0.00053 -0.00073
Co4 -0.00021 0.00109 0.00026
Tl1 0.00063 -0.00058 0.00025
Tl2 -0.00138 -0.00044 -0.00003
Tl3 -0.00030 -0.00780 0.01839
Tl4 -0.00060 0.00241 -0.00092
Rb1 0.00215 -0.00543 -0.00076
Rb2 0.00055 0.00038 -0.00064
Rb3 -0.00049 -0.00119 0.00078
Rb4 0.00073 -0.00300 -0.00084
Cs1 -0.00016 0.00074 -0.00030
Cs2 -0.00085 0.00032 -0.00039
Cs3 0.00130 0.00020 0.00021
Cs4 -0.00046 -0.00012 -0.00034

Cl5 moved by -0.00327 -0.00759 0.01252
Cl1 -0.00017 -0.00034 0.00313
Cl2 0.00158 0.00287 0.00201
Cl3 0.00539 -0.00503 0.00601
Cl4 0.00147 0.00013 0.00070
Cl5 0.00821 0.03521 -0.10069
Cl6 0.00025 -0.00063 0.00040
Cl7 -0.00690 0.00253 0.00331
Cl8 -0.00561 0.00141 0.00614
Cl9 -0.00051 -0.00117 -0.00008
Cl10 -0.00516 -0.01797 0.00319
Cl11 0.00121 -0.00211 0.00079
Cl12 0.00388 0.00853 0.00659
Cl13 -0.00001 0.00041 -0.00002
Cl14 0.00002 0.00014 -0.00008
Cl15 0.00630 -0.00214 -0.00043
Cl16 0.00008 -0.00119 -0.00170
Cl17 0.00055 -0.00050 0.00194
Cl18 0.00022 -0.00028 0.00118
Cl19 -0.00056 -0.00078 0.00096
Cl20 -0.00195 0.00018 -0.00072
Cl21 -0.00015 0.00172 -0.00482
Cl22 0.00039 0.00098 0.00034
Cl23 0.00041 -0.00081 -0.00119
Cl24 -0.00066 -0.00234 -0.00056
Co1 0.00043 -0.00242 -0.00131
Co2 -0.00155 -0.00042 -0.00549
Co3 -0.00033 0.00078 -0.00030
Co4 0.00006 0.00089 0.00176
Tl1 0.00206 0.00113 0.00201
Tl2 -0.00074 -0.00078 -0.00161
Tl3 -0.00463 -0.01936 0.08060
Tl4 -0.00205 0.00300 -0.00102
Rb1 0.00054 0.00030 0.00144
Rb2 0.00074 0.00110 -0.00164
Rb3 -0.00205 -0.00169 0.00215
Rb4 0.00028 -0.00226 0.00020
Cs1 -0.00011 0.00098 -0.00132
Cs2 -0.00146 -0.00060 -0.00102
Cs3 0.00152 0.00049 0.00054
Cs4 -0.00099 0.00004 -0.00139

Cl5 moved by 0.00327 0.00759 -0.01252
Cl1 0.00011 0.00070 -0.00086
Cl2 -0.00123 -0.00060 -0.00236
Cl3 -0.00360 0.00486 -0.00697
Cl4 0.00181 -0.00036 -0.00151
Cl5 -0.00761 -0.03472 0.09720
Cl6 0.00064 -0.00027 0.00067
Cl7 0.00559 -0.00180 -0.00293
Cl8 0.00369 -0.00004 -0.00702
Cl9 0.00095 0.00026 0.00035
Cl10 0.00525 0.01961 -0.00439
Cl11 0.00143 -0.00121 0.00033
Cl12 -0.00282 -0.01021 -0.00685
Cl13 0.00018 -0.00168 0.00139
Cl14 -0.00027 0.00156 0.00061
Cl15 -0.00470 0.00169 -0.00190
Cl16 0.00084 0.00035 -0.00056
Cl17 -0.00009 0.00015 -0.00047
Cl18 0.00033 -0.00104 0.00135
Cl19 -0.00040 0.00011 0.00027
Cl20 -0.00146 0.00075 -0.00027
Cl21 -0.00079 -0.00076 0.00391
Cl22 0.00017 0.00068 -0.00063
Cl23 0.00179 -0.00099 0.00019
Cl24 -0.00115 -0.00094 -0.00043
Co1 -0.00149 0.00155 0.00117
Co2 -0.00067 -0.00053 0.00533
Co3 -0.00073 -0.00074 -0.00039
Co4 0.00067 -0.00062 -0.00225
Tl1 -0.00240 0.00027 -0.00193
Tl2 -0.00173 0.00001 0.00067
Tl3 0.00411 0.01963 -0.07267
Tl4 0.00219 0.00072 0.00110
Rb1 -0.00012 0.00074 -0.00167
Rb2 0.00003 -0.00017 0.00123
Rb3 0.00129 0.00193 -0.00097
Rb4 0.00001 0.00304 -0.00145
Cs1 0.00029 -0.00032 0.00216
Cs2 -0.00057 0.00041 0.00012
Cs3 0.00062 -0.00220 -0.00050
Cs4 -0.00014 0.00016 0.00091

Cl6 moved by 0.01500 -0.00005 0.00014
Cl1 0.00008 0.00047 0.00118
Cl2 0.00222 0.00394 -0.00139
Cl3 0.00134 0.00005 -0.00031
Cl4 0.00352 0.00025 0.00025
Cl5 0.00047 -0.00002 0.00081
Cl6 -0.05581 -0.04727 0.00879
Cl7 -0.00055 0.00056 0.00053
Cl8 -0.00009 0.00051 -0.00021
Cl9 -0.00011 -0.00054 0.00000
Cl10 0.00064 0.00204 0.00017
Cl11 0.00982 0.00127 0.00298
Cl12 0.00024 -0.00077 -0.00006
Cl13 0.00284 -0.00339 -0.00097
Cl14 0.00011 0.00071 -0.00001
Cl15 0.00082 -0.00044 -0.00171
Cl16 0.00035 0.00238 -0.00361
Cl17 0.00011 -0.00058 0.00067
Cl18 0.00075 -0.00091 0.00185
Cl19 -0.00343 0.00071 0.00099
Cl20 -0.00238 0.00034 -0.00083
Cl21 -0.00065 0.00055 0.00078
Cl22 -0.00012 0.00088 -0.00033
Cl23 0.00119 -0.00091 -0.00069
Cl24 0.00192 -0.00485 -0.00108
Co1 -0.00092 -0.00039 -0.00083
Co2 -0.00249 -0.00167 -0.00024
Co3 0.03731 0.04329 -0.00517
Co4 0.00035 0.00037 0.00114
Tl1 0.00001 0.00036 0.00017
Tl2 0.00030 -0.00034 -0.00002
Tl3 -0.00050 -0.00022 0.00012
Tl4 0.00181 0.00364 0.00060
Rb1 -0.00069 0.00009 0.00003
Rb2 -0.00007 0.00005 -0.00075
Rb3 0.00013 0.00005 0.00037
Rb4 -0.00212 0.00028 -0.00060
Cs1 0.00000 0.00036 0.00022
Cs2 -0.00067 -0.00001 0.00013
Cs3 0.00237 -0.00069 0.00039
Cs4 0.00193 -0.00012 -0.00336

Cl6 moved by -0.01500 0.00005 -0.00014
Cl1 -0.00014 -0.00011 0.00108
Cl2 -0.00182 -0.00158 0.00101
Cl3 0.00061 -0.00037 -0.00047
Cl4 -0.00024 -0.00048 -0.00106
Cl5 -0.00011 -0.00067 0.00073
Cl6 0.05770 0.04853 -0.00769
Cl7 -0.00063 0.00012 -0.00019
Cl8 -0.00198 0.00091 -0.00050
Cl9 0.00054 -0.00036 0.00027
Cl10 -0.00038 0.00018 -0.00141
Cl11 -0.00733 -0.00469 -0.00188
Cl12 0.00074 -0.00110 -0.00026
Cl13 -0.00273 0.00220 0.00237
Cl14 -0.00036 0.00097 0.00055
Cl15 0.00069 0.00002 -0.00064
Cl16 0.00063 -0.00323 0.00133
Cl17 0.00035 0.00022 0.00080
Cl18 -0.00019 -0.00041 0.00067
Cl19 0.00246 -0.00127 0.00025
Cl20 -0.00102 0.00058 -0.00016
Cl21 -0.00031 0.00036 -0.00147
Cl22 0.00068 0.00078 0.00003
Cl23 0.00101 -0.00088 -0.00033
Cl24 -0.00366 0.00148 0.00007
Co1 -0.00014 -0.00047 0.00069
Co2 0.00024 0.00069 0.00004
Co3 -0.03923 -0.04546 0.00469
Co4 0.00036 -0.00008 -0.00163
Tl1 -0.00036 0.00101 -0.00007
Tl2 -0.00287 -0.00037 -0.00103
Tl3 0.00006 0.00149 0.00239
Tl4 -0.00165 0.00010 -0.00049
Rb1 0.00112 0.00090 -0.00027
Rb2 0.00084 0.00089 0.00035
Rb3 -0.00084 0.00018 0.00080
Rb4 0.00238 0.00051 -0.00064
Cs1 0.00019 0.00030 0.00063
Cs2 -0.00136 -0.00018 -0.00102
Cs3 -0.00021 -0.00105 -0.00032
Cs4 -0.00302 0.00032 0.00277

Cl6 moved by -0.00377 0.01452 0.00001
Cl1 0.00014 0.00044 0.00057
Cl2 0.00223 0.00373 -0.00139
Cl3 0.00069 0.00053 -0.00019
Cl4 -0.00040 -0.00097 -0.00097
Cl5 0.00057 -0.00005 0.00090
Cl6 -0.03092 -0.08069 -0.00054
Cl7 -0.00042 0.00052 0.00045
Cl8 -0.00088 0.00154 -0.00020
Cl9 -0.00020 0.00051 -0.00020
Cl10 0.00039 0.00112 -0.00015
Cl11 0.00432 -0.00353 0.00158
Cl12 0.00072 -0.00089 -0.00056
Cl13 -0.00410 0.00204 0.00286
Cl14 -0.00033 0.00019 0.00032
Cl15 0.00053 0.00011 -0.00095
Cl16 0.00297 0.00265 -0.00484
Cl17 -0.00010 -0.00004 0.00121
Cl18 0.00002 -0.00016 0.00056
Cl19 -0.00253 0.01129 0.00397
Cl20 -0.00201 0.00009 0.00057
Cl21 -0.00034 0.00005 0.00050
Cl22 0.00006 0.00238 -0.00002
Cl23 0.00069 -0.00065 -0.00089
Cl24 -0.00307 -0.00073 -0.00027
Co1 0.00003 -0.00090 0.00084
Co2 -0.00178 -0.00218 0.00011
Co3 0.03077 0.05069 -0.00597
Co4 0.00126 0.00100 -0.00177
Tl1 -0.00018 -0.00196 0.00035
Tl2 0.00063 0.00209 -0.00023
Tl3 -0.00049 0.00066 0.00042
Tl4 0.00336 -0.00099 -0.00038
Rb1 -0.00031 0.00007 0.00017
Rb2 0.00029 0.00055 -0.00071
Rb3 0.00086 0.00820 0.00403
Rb4 -0.00018 0.00107 -0.00083
Cs1 -0.00004 -0.00016 -0.00018
Cs2 -0.00105 -0.00012 0.00034
Cs3 0.00071 0.00114 -0.00107
Cs4 -0.00191 0.00134 0.00260

Cl6 moved by 0.00377 -0.01452 -0.00001
Cl1 -0.00019 -0.00007 0.00169
Cl2 -0.00182 -0.00140 0.00101
Cl3 0.00124 -0.00085 -0.00058
Cl4 0.00366 0.00073 0.00016
Cl5 -0.00020 -0.00064 0.00065
Cl6 0.03385 0.08128 0.00107
Cl7 -0.00076 0.00017 -0.00011
Cl8 -0.00119 -0.00012 -0.00051
Cl9 0.00063 -0.00140 0.00047
Cl10 -0.00014 0.00108 -0.00110
Cl11 -0.00162 0.00022 -0.00041
Cl12 0.00027 -0.00098 0.00024
Cl13 0.00416 -0.00325 -0.00144
Cl14 0.00007 0.00149 0.00022
Cl15 0.00098 -0.00053 -0.00139
Cl16 -0.00203 -0.00350 0.00258
Cl17 0.00057 -0.00031 0.00026
Cl18 0.00054 -0.00115 0.00196
Cl19 0.00156 -0.01215 -0.00284
Cl20 -0.00139 0.00083 -0.00155
Cl21 -0.00061 0.00086 -0.00119
Cl22 0.00050 -0.00072 -0.00028
Cl23 0.00151 -0.00115 -0.00011
Cl24 0.00131 -0.00254 -0.00072
Co1 -0.00108 0.00004 -0.00097
Co2 -0.00045 0.00119 -0.00031
Co3 -0.03400 -0.05254 0.00556
Co4 -0.00055 -0.00071 0.00126
Tl1 -0.00016 0.00333 -0.00027
Tl2 -0.00312 -0.00281 -0.00075
Tl3 0.00003 0.00062 0.00208
Tl4 -0.00326 0.00469 0.00049
Rb1 0.00074 0.00091 -0.00040
Rb2 0.00048 0.00039 0.00030
Rb3 -0.00147 -0.00747 -0.00261
Rb4 0.00046 -0.00025 -0.00040
Cs1 0.00023 0.00081 0.00103
Cs2 -0.00099 -0.00006 -0.00122
Cs3 0.00147 -0.00290 0.00120
Cs4 0.00078 -0.00111 -0.00308

Cl6 moved by -0.00327 -0.00759 0.01252
Cl1 -0.00015 -0.00015 0.00201
Cl2 -0.00220 -0.00212 0.00088
Cl3 0.00102 -0.00070 -0.00057
Cl4 0.00339 0.00069 0.00032
Cl5 -0.00004 -0.00050 0.00065
Cl6 0.04498 0.06097 -0.02097
Cl7 -0.00065 0.00038 0.00024
Cl8 -0.00121 0.00002 -0.00067
Cl9 0.00056 -0.00092 -0.00002
Cl10 0.00020 0.00172 -0.00054
Cl11 -0.00220 -0.00093 -0.00254
Cl12 0.00039 -0.00126 0.00054
Cl13 0.00006 -0.00015 -0.00048
Cl14 -0.00034 0.00123 0.00041
Cl15 0.00062 0.00017 -0.00060
Cl16 -0.00254 -0.00637 0.00311
Cl17 0.00037 0.00012 0.00062
Cl18 0.00061 -0.00134 0.00220
Cl19 0.00160 -0.00482 -0.00256
Cl20 -0.00240 0.00152 0.00098
Cl21 -0.00024 0.00086 0.00032
Cl22 0.00032 -0.00033 -0.00039
Cl23 0.00123 -0.00168 0.00044
Cl24 -0.00069 -0.00100 -0.00104
Co1 -0.00070 0.00012 -0.00134
Co2 -0.00026 0.00135 -0.00054
Co3 -0.03453 -0.04808 0.01037
Co4 0.00138 -0.00118 -0.00015
Tl1 -0.00029 0.00261 0.00007
Tl2 -0.00365 -0.00235 0.00074
Tl3 -0.00017 0.00029 0.00057
Tl4 -0.00203 0.00295 0.00073
Rb1 0.00103 0.00099 -0.00026
Rb2 0.00049 0.00016 -0.00003
Rb3 -0.00078 -0.00083 0.00075
Rb4 0.00083 0.00001 0.00006
Cs1 0.00013 0.00050 0.00051
Cs2 -0.00088 0.00027 -0.00176
Cs3 0.00129 -0.00268 0.00215
Cs4 -0.00453 0.00047 0.00578

Cl6 moved by 0.00327 0.00759 -0.01252
Cl1 0.00010 0.00051 0.00025
Cl2 0.00264 0.00451 -0.00126
Cl3 0.00092 0.00039 -0.00020
Cl4 -0.00014 -0.00092 -0.00113
Cl5 0.00041 -0.00019 0.00089
Cl6 -0.04283 -0.05972 0.02262
Cl7 -0.00053 0.00029 0.00010
Cl8 -0.00086 0.00141 -0.00004
Cl9 -0.00013 0.00002 0.00029
Cl10 0.00004 0.00048 -0.00073
Cl11 0.00490 -0.00237 0.00364
Cl12 0.00060 -0.00061 -0.00086
Cl13 0.00014 -0.00114 0.00183
Cl14 0.00008 0.00046 0.00013
Cl15 0.00089 -0.00059 -0.00176
Cl16 0.00341 0.00545 -0.00532
Cl17 0.00010 -0.00047 0.00086
Cl18 -0.00004 0.00002 0.00032
Cl19 -0.00257 0.00422 0.00377
Cl20 -0.00101 -0.00058 -0.00193
Cl21 -0.00072 0.00004 -0.00103
Cl22 0.00024 0.00200 0.00009
Cl23 0.00097 -0.00011 -0.00146
Cl24 -0.00115 -0.00227 0.00005
Co1 -0.00036 -0.00098 0.00121
Co2 -0.00198 -0.00234 0.00034
Co3 0.03187 0.04606 -0.01144
Co4 -0.00067 0.00146 -0.00033
Tl1 -0.00006 -0.00122 0.00003
Tl2 0.00116 0.00162 -0.00174
Tl3 -0.00027 0.00099 0.00195
Tl4 0.00217 0.00075 -0.00064
Rb1 -0.00059 -0.00001 0.00003
Rb2 0.00028 0.00078 -0.00038
Rb3 0.00007 0.00107 0.00043
Rb4 -0.00055 0.00080 -0.00130
Cs1 0.00006 0.00016 0.00033
Cs2 -0.00116 -0.00046 0.00087
Cs3 0.00095 0.00084 -0.00193
Cs4 0.00362 -0.00034 -0.00658

Cl7 moved by 0.01500 -0.00005 0.00014
Cl1 -0.00016 -0.00009 0.00104
Cl2 0.00012 0.00088 -0.00056
Cl3 0.00023 0.00033 -0.00072
Cl4 0.00076 -0.00197 -0.00811
Cl5 0.00520 -0.00004 -0.00529
Cl6 0.00049 -0.00026 0.00058
Cl7 -0.05864 0.02976 0.01142
Cl8 -0.00061 0.00043 -0.00116
Cl9 0.00052 -0.00189 0.00444
Cl10 0.00223 -0.00647 -0.00308
Cl11 0.00072 -0.00142 0.00070
Cl12 0.00618 0.00392 0.00192
Cl13 0.00034 -0.00062 0.00076
Cl14 0.00029 0.00065 0.00032
Cl15 0.00346 -0.00099 -0.00143
Cl16 0.00072 -0.00033 -0.00098
Cl17 0.00041 0.00001 0.00055
Cl18 -0.00269 -0.00270 0.00144
Cl19 0.00051 -0.00091 0.00117
Cl20 -0.00078 0.00253 -0.00003
Cl21 0.00366 -0.00203 0.00626
Cl22 0.00055 0.00143 0.00027
Cl23 0.00856 -0.00589 -0.00025
Cl24 -0.00113 -0.00240 -0.00059
Co1 0.01429 -0.01366 -0.00758
Co2 -0.00091 -0.00031 0.00090
Co3 -0.00040 -0.00003 -0.00094
Co4 -0.00116 0.00034 -0.00020
Tl1 -0.00249 0.00001 -0.00080
Tl2 0.00060 -0.00102 -0.00087
Tl3 0.01920 -0.00157 0.00168
Tl4 0.00005 0.00198 -0.00181
Rb1 0.00091 -0.00053 0.00017
Rb2 0.00181 0.00021 -0.00074
Rb3 0.00074 0.00009 0.00148
Rb4 -0.00035 0.00116 0.00081
Cs1 -0.00023 0.00160 0.00017
Cs2 -0.00166 -0.00037 -0.00045
Cs3 0.00133 0.00056 -0.00040
Cs4 -0.00267 -0.00037 -0.00008

Cl7 moved by -0.01500 0.00005 -0.00014
Cl1 0.00010 0.00045 0.00123
Cl2 0.00024 0.00141 0.00021
Cl3 0.00171 -0.00065 -0.00006
Cl4 0.00257 0.00174 0.00725
Cl5 -0.00473 -0.00064 0.00666
Cl6 0.00040 -0.00064 0.00050
Cl7 0.05528 -0.02939 -0.01152
Cl8 -0.00146 0.00098 0.00044
Cl9 -0.00007 0.00098 -0.00415
Cl10 -0.00195 0.00850 0.00176
Cl11 0.00191 -0.00189 0.00041
Cl12 -0.00506 -0.00565 -0.00219
Cl13 -0.00017 -0.00065 0.00061
Cl14 -0.00054 0.00103 0.00022
Cl15 -0.00197 0.00058 -0.00091
Cl16 0.00019 -0.00052 -0.00127
Cl17 0.00006 -0.00036 0.00092
Cl18 0.00322 0.00128 0.00108
Cl19 -0.00145 0.00023 0.00006
Cl20 -0.00260 -0.00161 -0.00095
Cl21 -0.00456 0.00288 -0.00678
Cl22 0.00001 0.00023 -0.00057
Cl23 -0.00641 0.00417 -0.00075
Cl24 -0.00068 -0.00088 -0.00040
Co1 -0.01564 0.01374 0.00796
Co2 -0.00132 -0.00066 -0.00109
Co3 -0.00066 0.00007 0.00024
Co4 0.00187 -0.00005 -0.00030
Tl1 0.00213 0.00137 0.00090
Tl2 -0.00304 0.00024 -0.00006
Tl3 -0.01754 0.00231 0.00080
Tl4 0.00007 0.00174 0.00189
Rb1 -0.00046 0.00153 -0.00042
Rb2 -0.00102 0.00072 0.00034
Rb3 -0.00142 0.00018 -0.00027
Rb4 0.00062 -0.00035 -0.00203
Cs1 0.00042 -0.00092 0.00068
Cs2 -0.00038 0.00018 -0.00045
Cs3 0.00080 -0.00227 0.00043
Cs4 0.00153 0.00057 -0.00041

Cl7 moved by -0.00377 0.01452 0.00001
Cl1 -0.00015 0.00093 0.00115
Cl2 -0.00004 0.00137 0.00043
Cl3 0.00163 -0.00021 -0.00058
Cl4 0.00041 -0.00007 0.00744
Cl5 -0.00236 -0.00176 0.00364
Cl6 0.00065 -0.00027 0.00076
Cl7 0.04323 -0.08033 -0.03018
Cl8 -0.00143 0.00096 0.00020
Cl9 -0.00105 0.00149 -0.00590
Cl10 -0.00482 0.01027 0.00236
Cl11 0.00170 -0.00200 0.00040
Cl12 0.00013 -0.00321 -0.00077
Cl13 0.00023 -0.00072 0.00117
Cl14 -0.00004 0.00168 0.00014
Cl15 -0.00062 -0.00010 -0.00110
Cl16 0.00038 -0.00023 -0.00139
Cl17 0.00041 -0.00013 0.00058
Cl18 0.00264 0.01097 0.00292
Cl19 -0.00129 0.00019 0.00022
Cl20 0.00003 0.00230 -0.00013
Cl21 -0.00391 0.00104 -0.00495
Cl22 0.00019 0.00025 -0.00040
Cl23 -0.00543 0.00188 -0.00083
Cl24 -0.00071 -0.00107 -0.00053
Co1 -0.02544 0.04660 0.02422
Co2 -0.00091 -0.00082 -0.00068
Co3 -0.00071 -0.00030 0.00015
Co4 -0.00033 0.00006 -0.00081
Tl1 0.00116 0.00161 0.00074
Tl2 -0.00297 0.00024 -0.00148
Tl3 -0.00136 0.00471 0.00201
Tl4 -0.00042 0.00162 0.00241
Rb1 -0.00084 0.00050 0.00086
Rb2 0.00040 0.00458 -0.00403
Rb3 -0.00061 0.00219 0.00380
Rb4 0.00065 -0.00012 -0.00210
Cs1 0.00040 -0.00134 0.00058
Cs2 -0.00092 -0.00071 -0.00044
Cs3 0.00134 -0.00291 0.00063
Cs4 0.00081 0.00087 -0.00048

Cl7 moved by 0.00377 -0.01452 -0.00001
Cl1 0.00009 -0.00057 0.00112
Cl2 0.00040 0.00093 -0.00078
Cl3 0.00031 -0.00012 -0.00019
Cl4 0.00288 -0.00019 -0.00826
Cl5 0.00270 0.00109 -0.00209
Cl6 0.00024 -0.00064 0.00031
Cl7 -0.04264 0.07802 0.02834
Cl8 -0.00064 0.00046 -0.00091
Cl9 0.00146 -0.00237 0.00608
Cl10 0.00524 -0.00834 -0.00371
Cl11 0.00094 -0.00131 0.00072
Cl12 0.00083 0.00132 0.00044
Cl13 -0.00005 -0.00055 0.00021
Cl14 -0.00021 0.00001 0.00040
Cl15 0.00212 -0.00031 -0.00125
Cl16 0.00054 -0.00062 -0.00086
Cl17 0.00006 -0.00022 0.00090
Cl18 -0.00205 -0.01209 -0.00034
Cl19 0.00033 -0.00086 0.00101
Cl20 -0.00346 -0.00140 -0.00085
Cl21 0.00297 -0.00011 0.00431
Cl22 0.00037 0.00140 0.00010
Cl23 0.00757 -0.00365 -0.00017
Cl24 -0.00111 -0.00221 -0.00046
Co1 0.02228 -0.04427 -0.02221
Co2 -0.00132 -0.00014 0.00047
Co3 -0.00035 0.00034 -0.00085
Co4 0.00104 0.00021 0.00031
Tl1 -0.00151 -0.00022 -0.00064
Tl2 0.00051 -0.00101 0.00055
Tl3 0.00128 -0.00347 0.00051
Tl4 0.00054 0.00211 -0.00230
Rb1 0.00127 0.00051 -0.00109
Rb2 0.00033 -0.00374 0.00381
Rb3 -0.00012 -0.00194 -0.00270
Rb4 -0.00037 0.00092 0.00087
Cs1 -0.00021 0.00200 0.00026
Cs2 -0.00111 0.00052 -0.00045
Cs3 0.00080 0.00119 -0.00059
Cs4 -0.00193 -0.00067 0.00001

Cl7 moved by -0.00327 -0.00759 0.01252
Cl1 0.00002 -0.00021 0.00122
Cl2 -0.00005 0.00134 0.00012
Cl3 0.00060 -0.00054 0.00039
Cl4 -0.00043 0.00353 0.00671
Cl5 -0.00369 0.00034 0.00359
Cl6 0.00064 -0.00031 0.00074
Cl7 0.00687 0.00917 -0.03109
Cl8 -0.00117 0.00092 0.00010
Cl9 0.00221 -0.00374 0.00703
Cl10 0.00063 0.00125 -0.00150
Cl11 0.00170 -0.00172 0.00097
Cl12 -0.00110 -0.00155 -0.00132
Cl13 0.00015 -0.00040 0.00072
Cl14 -0.00029 0.00067 0.00026
Cl15 0.00034 0.00000 -0.00130
Cl16 0.00042 -0.00064 -0.00110
Cl17 -0.00009 -0.00042 0.00094
Cl18 0.00060 -0.00341 -0.00103
Cl19 0.00020 -0.00076 0.00088
Cl20 -0.00255 -0.00075 -0.00110
Cl21 0.00268 -0.00028 0.00090
Cl22 0.00043 0.00136 0.00036
Cl23 0.00086 0.00000 -0.00164
Cl24 -0.00131 -0.00265 -0.00026
Co1 -0.00315 -0.00131 0.00456
Co2 -0.00110 -0.00049 -0.00075
Co3 -0.00101 0.00035 -0.00054
Co4 0.00097 0.00000 -0.00001
Tl1 0.00015 0.00078 0.00020
Tl2 -0.00225 -0.00117 -0.00107
Tl3 -0.00215 -0.00083 0.00399
Tl4 0.00076 0.00251 -0.00252
Rb1 0.00082 0.00179 -0.00074
Rb2 -0.00117 -0.00523 0.00767
Rb3 0.00017 0.00222 0.00591
Rb4 0.00034 0.00002 -0.00119
Cs1 -0.00003 0.00064 0.00046
Cs2 -0.00078 0.00017 -0.00047
Cs3 0.00085 -0.00066 0.00020
Cs4 -0.00006 -0.00001 -0.00031

Cl7 moved by 0.00327 0.00759 -0.01252
Cl1 -0.00010 0.00057 0.00104
Cl2 0.00039 0.00097 -0.00048
Cl3 0.00136 0.00022 -0.00113
Cl4 0.00370 -0.00373 -0.00747
Cl5 0.00413 -0.00105 -0.00209
Cl6 0.00027 -0.00061 0.00032
Cl7 -0.00784 -0.00765 0.03124
Cl8 -0.00091 0.00047 -0.00084
Cl9 -0.00187 0.00295 -0.00694
Cl10 -0.00038 0.00097 0.00025
Cl11 0.00094 -0.00157 0.00017
Cl12 0.00207 -0.00033 0.00100
Cl13 0.00001 -0.00086 0.00066
Cl14 0.00002 0.00102 0.00027
Cl15 0.00117 -0.00041 -0.00104
Cl16 0.00052 -0.00022 -0.00115
Cl17 0.00056 0.00006 0.00053
Cl18 -0.00006 0.00209 0.00361
Cl19 -0.00118 0.00008 0.00033
Cl20 -0.00086 0.00164 0.00011
Cl21 -0.00361 0.00119 -0.00159
Cl22 0.00012 0.00029 -0.00066
Cl23 0.00137 -0.00180 0.00066
Cl24 -0.00050 -0.00063 -0.00073
Co1 0.00222 0.00010 -0.00487
Co2 -0.00109 -0.00049 0.00055
Co3 -0.00008 -0.00029 -0.00016
Co4 -0.00022 0.00027 -0.00051
Tl1 -0.00050 0.00060 -0.00011
Tl2 -0.00021 0.00039 0.00013
Tl3 0.00155 0.00206 -0.00146
Tl4 -0.00064 0.00121 0.00263
Rb1 -0.00040 -0.00080 0.00050
Rb2 0.00183 0.00572 -0.00755
Rb3 -0.00091 -0.00206 -0.00483
Rb4 -0.00007 0.00078 -0.00004
Cs1 0.00023 0.00002 0.00039
Cs2 -0.00125 -0.00036 -0.00042
Cs3 0.00128 -0.00106 -0.00018
Cs4 -0.00106 0.00020 -0.00016

Cl8 moved by 0.01500 -0.00005 0.00014
Cl1 0.00187 -0.00292 0.00862
Cl2 0.00876 0.00628 0.00041
Cl3 0.00798 -0.00447 -0.00143
Cl4 0.00082 -0.00008 -0.00037
Cl5 0.00096 -0.00017 -0.00440
Cl6 0.00139 -0.00005 0.00082
Cl7 -0.00017 0.00005 -0.00005
Cl8 -0.11882 0.01611 -0.03397
Cl9 0.00134 -0.00008 -0.00022
Cl10 -0.00007 0.00145 -0.00087
Cl11 0.00081 -0.00233 0.00066
Cl12 0.00029 -0.00143 -0.00076
Cl13 0.00255 -0.00411 0.00587
Cl14 -0.00031 0.00047 0.00018
Cl15 -0.00002 -0.00035 -0.00050
Cl16 0.00021 0.00052 -0.00094
Cl17 0.00099 -0.00001 0.00094
Cl18 -0.00009 -0.00087 0.00071
Cl19 0.00031 0.00115 0.00087
Cl20 -0.00074 0.00008 0.00035
Cl21 -0.00058 0.00014 -0.00076
Cl22 0.00563 0.00271 0.00004
Cl23 0.00167 -0.00024 0.00072
Cl24 -0.00042 -0.00213 -0.00066
Co1 -0.00032 -0.00010 -0.00010
Co2 0.09129 -0.01585 0.02826
Co3 -0.00022 -0.00051 -0.00045
Co4 0.00052 0.00079 -0.00211
Tl1 0.00022 -0.00068 -0.00170
Tl2 -0.00242 0.00257 0.00007
Tl3 0.00066 0.00012 0.00350
Tl4 -0.00546 0.00076 -0.00008
Rb1 0.00043 0.00097 0.00053
Rb2 0.00043 0.00158 -0.00048
Rb3 -0.00165 0.00007 0.00119
Rb4 0.00267 0.00165 -0.00106
Cs1 0.00181 0.00107 -0.00014
Cs2 -0.00238 -0.00015 -0.00128
Cs3 0.00101 -0.00125 -0.00062
Cs4 -0.00095 -0.00079 -0.00078

Cl8 moved by -0.01500 0.00005 -0.00014
Cl1 -0.00190 0.00329 -0.00634
Cl2 -0.00849 -0.00404 -0.00080
Cl3 -0.00608 0.00416 0.00065
Cl4 0.00247 -0.00012 -0.00043
Cl5 -0.00060 -0.00053 0.00598
Cl6 -0.00050 -0.00086 0.00026
Cl7 -0.00100 0.00064 0.00038
Cl8 0.12340 -0.01614 0.03574
Cl9 -0.00092 -0.00082 0.00050
Cl10 0.00032 0.00075 -0.00040
Cl11 0.00182 -0.00100 0.00046
Cl12 0.00069 -0.00045 0.00043
Cl13 -0.00237 0.00277 -0.00439
Cl14 0.00005 0.00121 0.00036
Cl15 0.00152 -0.00007 -0.00185
Cl16 0.00072 -0.00137 -0.00132
Cl17 -0.00052 -0.00033 0.00053
Cl18 0.00063 -0.00045 0.00181
Cl19 -0.00127 -0.00179 0.00035
Cl20 -0.00266 0.00085 -0.00132
Cl21 -0.00038 0.00077 0.00005
Cl22 -0.00489 -0.00100 -0.00034
Cl23 0.00053 -0.00157 -0.00172
Cl24 -0.00140 -0.00115 -0.00033
Co1 -0.00074 -0.00077 -0.00005
Co2 -0.10031 0.01637 -0.03107
Co3 -0.00084 0.00056 -0.00024
Co4 0.00021 -0.00051 0.00160
Tl1 -0.00053 0.00207 0.00182
Tl2 -0.00002 -0.00333 -0.00101
Tl3 -0.00110 0.00115 -0.00096
Tl4 0.00559 0.00292 0.00017
Rb1 0.00000 0.00002 -0.00076
Rb2 0.00034 -0.00064 0.00008
Rb3 0.00093 0.00019 -0.00001
Rb4 -0.00240 -0.00090 -0.00014
Cs1 -0.00159 -0.00038 0.00095
Cs2 0.00034 -0.00004 0.00039
Cs3 0.00112 -0.00047 0.00065
Cs4 -0.00018 0.00099 0.00031

Cl8 moved by -0.00377 0.01452 0.00001
Cl1 -0.00260 -0.00003 -0.00439
Cl2 0.00154 -0.00039 0.00016
Cl3 -0.00528 0.00217 0.00042
Cl4 0.00228 0.00284 0.00192
Cl5 -0.00007 -0.00100 0.00254
Cl6 0.00002 0.00023 0.00010
Cl7 -0.00095 0.00061 0.00053
Cl8 0.04504 -0.02350 0.01879
Cl9 0.00010 -0.00051 0.00034
Cl10 0.00014 0.00090 -0.00094
Cl11 0.00120 -0.00067 0.00026
Cl12 0.00045 -0.00068 0.00030
Cl13 -0.00318 0.00190 -0.00452
Cl14 0.00004 0.00117 -0.00032
Cl15 0.00098 -0.00061 -0.00128
Cl16 0.00042 -0.00040 -0.00115
Cl17 0.00004 -0.00007 0.00054
Cl18 0.00026 -0.00099 0.00198
Cl19 0.00094 0.00117 0.00105
Cl20 -0.00225 0.00080 -0.00114
Cl21 -0.00055 0.00114 -0.00019
Cl22 -0.00113 -0.00076 -0.00037
Cl23 0.00163 -0.00103 0.00008
Cl24 -0.00076 -0.00023 -0.00018
Co1 -0.00094 -0.00023 -0.00202
Co2 -0.04154 0.01291 -0.01249
Co3 -0.00008 -0.00124 -0.00044
Co4 -0.00005 -0.00031 0.00154
Tl1 0.00004 0.00288 0.00174
Tl2 0.00077 -0.00247 -0.00066
Tl3 -0.00020 0.00057 0.00053
Tl4 0.00237 0.00215 0.00012
Rb1 0.00027 0.00014 -0.00070
Rb2 0.00056 -0.00074 0.00011
Rb3 -0.00001 0.00048 0.00064
Rb4 0.00021 0.00206 -0.00109
Cs1 0.00057 0.00264 -0.00151
Cs2 -0.00049 0.00024 -0.00031
Cs3 0.00095 -0.00090 0.00034
Cs4 -0.00071 -0.00023 -0.00030

Cl8 moved by 0.00377 -0.01452 -0.00001
Cl1 0.00254 0.00036 0.00667
Cl2 -0.00111 0.00274 -0.00053
Cl3 0.00717 -0.00250 -0.00119
Cl4 0.00098 -0.00314 -0.00279
Cl5 0.00045 0.00030 -0.00103
Cl6 0.00087 -0.00114 0.00099
Cl7 -0.00022 0.00008 -0.00021
Cl8 -0.04637 0.02558 -0.01928
Cl9 0.00032 -0.00039 -0.00006
Cl10 0.00011 0.00131 -0.00031
Cl11 0.00143 -0.00266 0.00087
Cl12 0.00054 -0.00120 -0.00063
Cl13 0.00343 -0.00322 0.00602
Cl14 -0.00029 0.00052 0.00086
Cl15 0.00052 0.00020 -0.00107
Cl16 0.00051 -0.00046 -0.00110
Cl17 0.00043 -0.00029 0.00093
Cl18 0.00029 -0.00031 0.00054
Cl19 -0.00185 -0.00180 0.00017
Cl20 -0.00115 0.00012 0.00017
Cl21 -0.00041 -0.00023 -0.00052
Cl22 0.00169 0.00243 0.00007
Cl23 0.00056 -0.00077 -0.00108
Cl24 -0.00105 -0.00306 -0.00081
Co1 -0.00012 -0.00065 0.00191
Co2 0.03846 -0.01427 0.01197
Co3 -0.00099 0.00129 -0.00026
Co4 0.00078 0.00059 -0.00205
Tl1 -0.00036 -0.00151 -0.00161
Tl2 -0.00323 0.00169 -0.00028
Tl3 -0.00025 0.00069 0.00201
Tl4 -0.00225 0.00158 -0.00002
Rb1 0.00016 0.00086 0.00046
Rb2 0.00022 0.00169 -0.00051
Rb3 -0.00072 -0.00022 0.00055
Rb4 0.00000 -0.00142 -0.00004
Cs1 -0.00033 -0.00195 0.00230
Cs2 -0.00155 -0.00042 -0.00059
Cs3 0.00118 -0.00083 -0.00032
Cs4 -0.00041 0.00042 -0.00018

Cl8 moved by -0.00327 -0.00759 0.01252
Cl1 0.00543 -0.00174 0.00754
Cl2 -0.00201 0.00111 -0.00234
Cl3 0.00229 -0.00025 -0.00167
Cl4 0.00170 -0.00029 -0.00117
Cl5 -0.00247 -0.00032 0.00752
Cl6 0.00046 -0.00078 0.00049
Cl7 -0.00122 0.00063 0.00054
Cl8 -0.01174 0.01702 -0.03032
Cl9 0.00078 -0.00015 -0.00034
Cl10 -0.00011 -0.00004 -0.00007
Cl11 0.00147 -0.00191 0.00043
Cl12 0.00074 -0.00010 0.00055
Cl13 0.00360 -0.00346 0.00436
Cl14 -0.00042 0.00047 0.00114
Cl15 0.00077 -0.00065 -0.00067
Cl16 0.00041 0.00022 -0.00127
Cl17 0.00002 -0.00040 0.00056
Cl18 0.00035 0.00026 0.00199
Cl19 -0.00120 -0.00135 -0.00012
Cl20 -0.00112 0.00006 0.00014
Cl21 -0.00046 -0.00009 -0.00011
Cl22 -0.00065 0.00093 -0.00058
Cl23 0.00167 -0.00033 0.00024
Cl24 -0.00113 -0.00231 -0.00074
Co1 -0.00115 -0.00179 -0.00010
Co2 0.00944 -0.00590 0.00922
Co3 -0.00093 0.00057 0.00015
Co4 0.00047 0.00097 -0.00145
Tl1 -0.00024 0.00005 0.00211
Tl2 -0.00156 -0.00052 0.00039
Tl3 -0.00024 0.00191 -0.00168
Tl4 0.00009 0.00222 0.00097
Rb1 0.00042 0.00021 -0.00009
Rb2 0.00015 0.00136 -0.00031
Rb3 -0.00028 0.00011 0.00069
Rb4 -0.00111 -0.00186 0.00134
Cs1 -0.00134 -0.00267 0.00439
Cs2 -0.00139 -0.00061 -0.00073
Cs3 0.00101 -0.00095 -0.00072
Cs4 -0.00050 0.00039 -0.00030

Cl8 moved by 0.00327 0.00759 -0.01252
Cl1 -0.00559 0.00212 -0.00532
Cl2 0.00243 0.00121 0.00196
Cl3 -0.00031 -0.00012 0.00090
Cl4 0.00160 0.00008 0.00036
Cl5 0.00275 -0.00035 -0.00584
Cl6 0.00042 -0.00011 0.00059
Cl7 0.00003 0.00007 -0.00021
Cl8 0.00917 -0.01546 0.02936
Cl9 -0.00034 -0.00075 0.00060
Cl10 0.00035 0.00224 -0.00119
Cl11 0.00116 -0.00142 0.00069
Cl12 0.00025 -0.00176 -0.00087
Cl13 -0.00334 0.00213 -0.00292
Cl14 0.00018 0.00121 -0.00061
Cl15 0.00074 0.00024 -0.00167
Cl16 0.00052 -0.00108 -0.00099
Cl17 0.00045 0.00004 0.00092
Cl18 0.00018 -0.00157 0.00052
Cl19 0.00026 0.00071 0.00134
Cl20 -0.00228 0.00088 -0.00112
Cl21 -0.00050 0.00101 -0.00059
Cl22 0.00122 0.00073 0.00028
Cl23 0.00053 -0.00148 -0.00122
Cl24 -0.00069 -0.00099 -0.00026
Co1 0.00010 0.00092 -0.00005
Co2 -0.01128 0.00477 -0.00917
Co3 -0.00013 -0.00053 -0.00084
Co4 0.00025 -0.00069 0.00095
Tl1 -0.00007 0.00136 -0.00197
Tl2 -0.00090 -0.00026 -0.00133
Tl3 -0.00021 -0.00064 0.00419
Tl4 0.00000 0.00151 -0.00087
Rb1 0.00002 0.00078 -0.00013
Rb2 0.00063 -0.00041 -0.00010
Rb3 -0.00044 0.00015 0.00051
Rb4 0.00128 0.00240 -0.00242
Cs1 0.00172 0.00359 -0.00389
Cs2 -0.00066 0.00043 -0.00017
Cs3 0.00112 -0.00077 0.00075
Cs4 -0.00063 -0.00020 -0.00019

Cl9 moved by 0.01500 -0.00005 0.00014
Cl1 0.00021 0.00001 0.00040
Cl2 0.00012 0.00079 -0.00025
Cl3 0.00632 -0.00145 -0.00475
Cl4 0.00174 0.00002 -0.00043
Cl5 0.00280 0.00002 0.00082
Cl6 0.00012 -0.00098 0.00054
Cl7 -0.00028 -0.00095 0.00203
Cl8 0.00008 0.00088 0.00070
Cl9 -0.02057 -0.00186 0.00099
Cl10 0.00018 0.00112 -0.00058
Cl11 0.00199 -0.00160 0.00057
Cl12 0.00069 -0.00114 -0.00019
Cl13 -0.00015 -0.00009 0.00077
Cl14 0.00015 0.00134 0.00038
Cl15 0.00091 0.00049 -0.00184
Cl16 0.00096 -0.00110 -0.00139
Cl17 -0.00037 -0.00037 0.00066
Cl18 0.00030 -0.00049 0.00206
Cl19 0.00302 -0.00247 0.00314
Cl20 -0.00183 0.00042 -0.00057
Cl21 -0.00037 0.00040 -0.00012
Cl22 -0.00092 0.00229 0.00213
Cl23 0.00162 -0.00093 -0.00269
Cl24 -0.00173 0.00234 -0.00235
Co1 -0.00004 -0.00027 -0.00025
Co2 -0.00266 0.00150 0.00046
Co3 -0.00147 0.00139 -0.00001
Co4 0.00038 -0.00046 0.00001
Tl1 0.00286 0.00038 0.00018
Tl2 -0.00141 -0.00054 -0.00067
Tl3 -0.00105 0.00083 0.00122
Tl4 0.00382 0.00215 0.00039
Rb1 0.00308 0.00185 -0.00039
Rb2 0.00024 0.00018 0.00021
Rb3 0.00046 -0.00126 0.00043
Rb4 -0.00016 0.00000 -0.00077
Cs1 -0.00003 0.00009 0.00004
Cs2 -0.00095 0.00003 -0.00027
Cs3 0.00224 -0.00271 -0.00063
Cs4 -0.00029 0.00015 0.00005

Cl9 moved by -0.01500 0.00005 -0.00014
Cl1 -0.00027 0.00035 0.00185
Cl2 0.00023 0.00151 -0.00009
Cl3 -0.00431 0.00114 0.00388
Cl4 0.00152 -0.00022 -0.00036
Cl5 -0.00247 -0.00073 0.00073
Cl6 0.00078 0.00007 0.00052
Cl7 -0.00092 0.00161 -0.00166
Cl8 -0.00215 0.00053 -0.00144
Cl9 0.02105 0.00100 -0.00110
Cl10 0.00007 0.00108 -0.00068
Cl11 0.00064 -0.00169 0.00053
Cl12 0.00029 -0.00072 -0.00012
Cl13 0.00034 -0.00119 0.00058
Cl14 -0.00042 0.00034 0.00017
Cl15 0.00061 -0.00091 -0.00049
Cl16 -0.00004 0.00028 -0.00086
Cl17 0.00084 0.00003 0.00077
Cl18 0.00027 -0.00084 0.00046
Cl19 -0.00400 0.00182 -0.00196
Cl20 -0.00156 0.00050 -0.00040
Cl21 -0.00059 0.00051 -0.00058
Cl22 0.00152 -0.00056 -0.00236
Cl23 0.00057 -0.00085 0.00169
Cl24 -0.00013 -0.00571 0.00137
Co1 -0.00100 -0.00061 0.00009
Co2 0.00043 -0.00246 -0.00065
Co3 0.00042 -0.00137 -0.00068
Co4 0.00033 0.00075 -0.00050
Tl1 -0.00352 0.00092 -0.00007
Tl2 -0.00106 -0.00025 -0.00027
Tl3 0.00061 0.00045 0.00127
Tl4 -0.00372 0.00146 0.00014
Rb1 -0.00234 -0.00073 0.00020
Rb2 0.00054 0.00076 -0.00062
Rb3 -0.00119 0.00152 0.00078
Rb4 0.00045 0.00083 -0.00046
Cs1 0.00022 0.00058 0.00080
Cs2 -0.00108 -0.00022 -0.00064
Cs3 -0.00010 0.00099 0.00068
Cs4 -0.00084 0.00004 -0.00053

Cl9 moved by -0.00377 0.01452 0.00001
Cl1 -0.00014 0.00011 0.00169
Cl2 -0.00011 0.00135 0.00012
Cl3 -0.00017 -0.00124 0.00081
Cl4 0.00187 0.00013 -0.00099
Cl5 -0.00002 -0.00003 0.00029
Cl6 0.00044 0.00060 0.00053
Cl7 -0.00200 0.00221 -0.00351
Cl8 -0.00096 0.00070 -0.00017
Cl9 0.00370 -0.03529 0.01827
Cl10 0.00016 0.00195 -0.00061
Cl11 0.00143 -0.00139 0.00046
Cl12 0.00042 -0.00107 -0.00035
Cl13 0.00053 -0.00043 0.00061
Cl14 0.00011 0.00110 0.00038
Cl15 0.00075 -0.00016 -0.00127
Cl16 0.00028 -0.00108 -0.00085
Cl17 0.00014 -0.00134 0.00178
Cl18 0.00034 -0.00101 0.00163
Cl19 -0.00413 0.00052 -0.00143
Cl20 -0.00180 0.00091 -0.00068
Cl21 -0.00060 0.00061 -0.00073
Cl22 0.00190 0.00196 0.00483
Cl23 0.00123 -0.00135 -0.00041
Cl24 0.00277 0.00835 -0.00529
Co1 -0.00046 0.00007 0.00106
Co2 -0.00078 -0.00038 -0.00050
Co3 0.00004 -0.00091 -0.00083
Co4 0.00012 -0.00034 0.00007
Tl1 -0.00093 0.00179 -0.00021
Tl2 -0.00143 -0.00102 -0.00049
Tl3 0.00032 -0.00002 0.00223
Tl4 0.00009 0.01049 -0.01856
Rb1 0.00076 0.00188 -0.00023
Rb2 0.00024 0.00057 0.00020
Rb3 -0.00230 0.00661 0.00139
Rb4 -0.00011 -0.00065 -0.00082
Cs1 -0.00004 0.00057 0.00048
Cs2 -0.00085 -0.00002 -0.00083
Cs3 -0.00048 0.00556 0.00144
Cs4 -0.00032 -0.00031 0.00049

Cl9 moved by 0.00377 -0.01452 -0.00001
Cl1 0.00008 0.00026 0.00060
Cl2 0.00048 0.00096 -0.00049
Cl3 0.00206 0.00093 -0.00156
Cl4 0.00142 -0.00035 0.00019
Cl5 0.00040 -0.00066 0.00125
Cl6 0.00044 -0.00152 0.00054
Cl7 0.00085 -0.00157 0.00392
Cl8 -0.00111 0.00073 -0.00054
Cl9 -0.00341 0.03469 -0.01807
Cl10 0.00010 0.00026 -0.00064
Cl11 0.00121 -0.00193 0.00066
Cl12 0.00057 -0.00080 0.00003
Cl13 -0.00036 -0.00084 0.00075
Cl14 -0.00037 0.00058 0.00016
Cl15 0.00076 -0.00025 -0.00108
Cl16 0.00064 0.00023 -0.00141
Cl17 0.00033 0.00098 -0.00034
Cl18 0.00022 -0.00031 0.00089
Cl19 0.00315 -0.00119 0.00262
Cl20 -0.00161 0.00001 -0.00029
Cl21 -0.00036 0.00030 0.00004
Cl22 -0.00134 -0.00023 -0.00514
Cl23 0.00098 -0.00044 -0.00060
Cl24 -0.00451 -0.01152 0.00417
Co1 -0.00060 -0.00095 -0.00122
Co2 -0.00145 -0.00060 0.00029
Co3 -0.00110 0.00096 0.00014
Co4 0.00061 0.00062 -0.00056
Tl1 0.00062 -0.00041 0.00032
Tl2 -0.00103 0.00024 -0.00044
Tl3 -0.00078 0.00128 0.00028
Tl4 0.00006 -0.00704 0.01875
Rb1 -0.00034 -0.00090 0.00000
Rb2 0.00054 0.00038 -0.00060
Rb3 0.00172 -0.00691 -0.00024
Rb4 0.00038 0.00146 -0.00041
Cs1 0.00023 0.00009 0.00036
Cs2 -0.00118 -0.00016 -0.00007
Cs3 0.00250 -0.00690 -0.00124
Cs4 -0.00081 0.00051 -0.00097

Cl9 moved by -0.00327 -0.00759 0.01252
Cl1 -0.00023 0.00042 0.00223
Cl2 0.00016 0.00151 -0.00032
Cl3 -0.00564 0.00205 0.00282
Cl4 0.00184 -0.00050 0.00160
Cl5 -0.00058 -0.00098 0.00060
Cl6 0.00045 -0.00115 0.00016
Cl7 0.00366 -0.00455 0.00692
Cl8 -0.00176 0.00075 -0.00132
Cl9 0.00732 0.03408 -0.09858
Cl10 0.00037 0.00053 -0.00062
Cl11 0.00106 -0.00177 0.00027
Cl12 0.00066 -0.00077 0.00034
Cl13 -0.00015 -0.00124 -0.00003
Cl14 -0.00033 0.00066 0.00010
Cl15 0.00068 -0.00060 -0.00085
Cl16 0.00039 0.00064 -0.00201
Cl17 0.00063 0.00135 -0.00457
Cl18 0.00148 0.00085 0.00317
Cl19 0.00479 -0.00218 0.00129
Cl20 -0.00187 0.00009 -0.00031
Cl21 -0.00022 0.00025 0.00096
Cl22 0.00342 0.00963 0.00591
Cl23 -0.00281 -0.00027 0.00554
Cl24 -0.00533 -0.01815 0.00268
Co1 -0.00096 -0.00050 -0.00513
Co2 -0.00001 -0.00256 -0.00114
Co3 -0.00074 0.00075 0.00164
Co4 0.00062 0.00082 -0.00004
Tl1 0.00195 0.00118 0.00213
Tl2 -0.00188 -0.00090 -0.00076
Tl3 -0.00226 0.00165 0.00003
Tl4 -0.00365 -0.01866 0.07930
Rb1 -0.00221 -0.00155 0.00125
Rb2 0.00070 0.00103 -0.00166
Rb3 0.00013 -0.00035 0.00204
Rb4 0.00061 0.00186 0.00001
Cs1 -0.00026 0.00028 -0.00065
Cs2 -0.00061 -0.00049 -0.00153
Cs3 0.00140 -0.00386 0.00047
Cs4 -0.00081 0.00067 -0.00193

Cl9 moved by 0.00327 0.00759 -0.01252
Cl1 0.00017 -0.00006 0.00002
Cl2 0.00020 0.00080 -0.00003
Cl3 0.00774 -0.00241 -0.00365
Cl4 0.00143 0.00028 -0.00240
Cl5 0.00094 0.00029 0.00094
Cl6 0.00044 0.00024 0.00091
Cl7 -0.00469 0.00507 -0.00638
Cl8 -0.00031 0.00067 0.00060
Cl9 -0.00707 -0.03610 0.10409
Cl10 -0.00012 0.00167 -0.00064
Cl11 0.00158 -0.00154 0.00084
Cl12 0.00033 -0.00110 -0.00067
Cl13 0.00032 -0.00003 0.00140
Cl14 0.00007 0.00102 0.00045
Cl15 0.00083 0.00019 -0.00150
Cl16 0.00053 -0.00149 -0.00023
Cl17 -0.00017 -0.00177 0.00627
Cl18 -0.00089 -0.00215 -0.00065
Cl19 -0.00585 0.00155 -0.00007
Cl20 -0.00153 0.00083 -0.00066
Cl21 -0.00074 0.00066 -0.00165
Cl22 -0.00293 -0.00817 -0.00627
Cl23 0.00488 -0.00148 -0.00640
Cl24 0.00366 0.01537 -0.00372
Co1 -0.00010 -0.00038 0.00495
Co2 -0.00222 0.00160 0.00096
Co3 -0.00032 -0.00071 -0.00235
Co4 0.00010 -0.00053 -0.00047
Tl1 -0.00230 0.00019 -0.00202
Tl2 -0.00058 0.00012 -0.00017
Tl3 0.00178 -0.00038 0.00251
Tl4 0.00376 0.02342 -0.08484
Rb1 0.00269 0.00256 -0.00147
Rb2 0.00008 -0.00009 0.00126
Rb3 -0.00083 0.00056 -0.00087
Rb4 -0.00034 -0.00107 -0.00125
Cs1 0.00045 0.00038 0.00151
Cs2 -0.00142 0.00029 0.00065
Cs3 0.00073 0.00213 -0.00043
Cs4 -0.00031 -0.00046 0.00146

Cl10 moved by 0.01500 -0.00005 0.00014
Cl1 0.00027 0.00091 -0.00026
Cl2 -0.00001 0.00115 -0.00019
Cl3 0.00074 -0.00001 -0.00082
Cl4 0.00168 -0.00015 -0.00101
Cl5 -0.00071 0.00376 -0.00306
Cl6 0.00096 -0.00004 0.00101
Cl7 0.00150 -0.00429 -0.00150
Cl8 -0.00123 0.00067 -0.00069
Cl9 0.00027 -0.00041 0.00047
Cl10 -0.02497 -0.02113 -0.00676
Cl11 0.00130 -0.00162 0.00080
Cl12 -0.00013 -0.00208 -0.00049
Cl13 0.00067 -0.00062 0.00042
Cl14 0.00346 -0.00145 0.00014
Cl15 0.00699 0.00104 -0.00083
Cl16 0.00089 -0.00019 -0.00099
Cl17 0.00036 -0.00018 0.00090
Cl18 -0.00011 -0.00102 0.00105
Cl19 -0.00025 -0.00023 0.00078
Cl20 0.00314 0.00046 -0.00024
Cl21 -0.00156 0.00137 0.00313
Cl22 0.00050 0.00071 0.00014
Cl23 0.00162 -0.00057 -0.00056
Cl24 -0.00099 -0.00154 -0.00024
Co1 -0.00121 0.00051 0.00086
Co2 -0.00079 -0.00049 0.00113
Co3 -0.00104 -0.00040 -0.00076
Co4 -0.00291 0.00145 0.00003
Tl1 -0.00088 -0.00002 0.00035
Tl2 -0.00123 -0.00067 -0.00054
Tl3 0.00896 0.01954 0.00750
Tl4 0.00000 0.00184 -0.00054
Rb1 0.00053 0.00038 -0.00021
Rb2 0.00004 0.00085 0.00120
Rb3 0.00027 0.00021 0.00036
Rb4 0.00224 0.00071 -0.00250
Cs1 0.00189 -0.00020 0.00235
Cs2 -0.00146 -0.00022 -0.00044
Cs3 0.00205 0.00227 0.00078
Cs4 -0.00085 -0.00029 -0.00075

Cl10 moved by -0.01500 0.00005 -0.00014
Cl1 -0.00032 -0.00056 0.00253
Cl2 0.00038 0.00115 -0.00016
Cl3 0.00122 -0.00031 0.00005
Cl4 0.00160 -0.00007 0.00021
Cl5 0.00103 -0.00449 0.00463
Cl6 -0.00007 -0.00087 0.00006
Cl7 -0.00269 0.00503 0.00186
Cl8 -0.00085 0.00075 -0.00002
Cl9 0.00016 -0.00049 -0.00021
Cl10 0.02547 0.02327 0.00554
Cl11 0.00134 -0.00169 0.00031
Cl12 0.00111 0.00022 0.00017
Cl13 -0.00050 -0.00065 0.00094
Cl14 -0.00365 0.00305 0.00039
Cl15 -0.00536 -0.00140 -0.00150
Cl16 0.00002 -0.00065 -0.00126
Cl17 0.00010 -0.00017 0.00058
Cl18 0.00068 -0.00031 0.00147
Cl19 -0.00072 -0.00044 0.00045
Cl20 -0.00668 0.00045 -0.00073
Cl21 0.00058 -0.00048 -0.00388
Cl22 0.00006 0.00095 -0.00045
Cl23 0.00058 -0.00122 -0.00046
Cl24 -0.00082 -0.00174 -0.00076
Co1 0.00016 -0.00138 -0.00100
Co2 -0.00144 -0.00048 -0.00133
Co3 -0.00001 0.00044 0.00007
Co4 0.00363 -0.00116 -0.00051
Tl1 0.00054 0.00140 -0.00024
Tl2 -0.00123 -0.00011 -0.00039
Tl3 -0.00963 -0.01811 -0.00493
Tl4 0.00012 0.00188 0.00065
Rb1 -0.00010 0.00061 -0.00002
Rb2 0.00072 0.00009 -0.00161
Rb3 -0.00105 0.00009 0.00076
Rb4 -0.00194 0.00009 0.00118
Cs1 -0.00168 0.00083 -0.00144
Cs2 -0.00058 0.00003 -0.00045
Cs3 0.00009 -0.00405 -0.00076
Cs4 -0.00027 0.00049 0.00027

Cl10 moved by -0.00377 0.01452 0.00001
Cl1 0.00073 0.00112 -0.00131
Cl2 0.00018 0.00102 -0.00048
Cl3 0.00025 0.00024 -0.00134
Cl4 0.00149 0.00011 0.00061
Cl5 0.00513 0.01117 -0.01141
Cl6 0.00122 -0.00030 0.00152
Cl7 -0.00848 0.00904 0.00340
Cl8 -0.00063 0.00060 -0.00157
Cl9 0.00023 0.00038 -0.00009
Cl10 -0.01580 -0.08450 -0.01455
Cl11 0.00103 -0.00147 0.00150
Cl12 -0.00049 -0.00433 -0.00095
Cl13 -0.00014 -0.00125 0.00105
Cl14 -0.00493 0.00179 0.00037
Cl15 0.00403 -0.00188 -0.00144
Cl16 0.00116 0.00032 -0.00060
Cl17 0.00000 -0.00030 0.00069
Cl18 0.00062 0.00112 0.00089
Cl19 -0.00005 -0.00054 0.00081
Cl20 -0.00089 -0.00059 -0.00053
Cl21 0.00087 0.00130 0.00912
Cl22 0.00007 0.00087 -0.00059
Cl23 0.00044 0.00048 -0.00079
Cl24 -0.00084 -0.00052 0.00029
Co1 0.00030 -0.00418 -0.00157
Co2 -0.00098 -0.00065 0.00269
Co3 -0.00119 -0.00028 -0.00171
Co4 0.00077 0.00326 -0.00036
Tl1 -0.00180 -0.00011 0.00014
Tl2 -0.00123 -0.00125 -0.00123
Tl3 0.01659 0.05779 0.01835
Tl4 0.00027 0.00081 0.00028
Rb1 0.00063 -0.00147 -0.00059
Rb2 0.00085 0.00172 -0.00013
Rb3 -0.00144 0.00290 -0.00034
Rb4 0.00076 0.00202 -0.00195
Cs1 -0.00028 0.00155 0.00099
Cs2 -0.00110 -0.00060 -0.00001
Cs3 0.00375 0.00475 0.00162
Cs4 -0.00107 -0.00016 -0.00077

Cl10 moved by 0.00377 -0.01452 -0.00001
Cl1 -0.00079 -0.00076 0.00359
Cl2 0.00018 0.00127 0.00014
Cl3 0.00169 -0.00056 0.00056
Cl4 0.00178 -0.00032 -0.00140
Cl5 -0.00466 -0.01166 0.01264
Cl6 -0.00032 -0.00059 -0.00045
Cl7 0.00708 -0.00814 -0.00299
Cl8 -0.00143 0.00081 0.00085
Cl9 0.00021 -0.00129 0.00035
Cl10 0.01489 0.08369 0.01230
Cl11 0.00160 -0.00184 -0.00039
Cl12 0.00143 0.00231 0.00059
Cl13 0.00032 -0.00002 0.00032
Cl14 0.00478 -0.00010 0.00017
Cl15 -0.00253 0.00145 -0.00091
Cl16 -0.00025 -0.00117 -0.00165
Cl17 0.00047 -0.00005 0.00078
Cl18 -0.00005 -0.00245 0.00163
Cl19 -0.00091 -0.00013 0.00042
Cl20 -0.00247 0.00152 -0.00044
Cl21 -0.00182 -0.00042 -0.00969
Cl22 0.00050 0.00079 0.00029
Cl23 0.00175 -0.00228 -0.00022
Cl24 -0.00097 -0.00276 -0.00129
Co1 -0.00134 0.00330 0.00141
Co2 -0.00125 -0.00031 -0.00288
Co3 0.00014 0.00031 0.00102
Co4 -0.00006 -0.00299 -0.00015
Tl1 0.00145 0.00151 -0.00004
Tl2 -0.00124 0.00047 0.00029
Tl3 -0.01559 -0.05333 -0.01459
Tl4 -0.00015 0.00292 -0.00016
Rb1 -0.00021 0.00246 0.00035
Rb2 -0.00009 -0.00078 -0.00025
Rb3 0.00064 -0.00258 0.00144
Rb4 -0.00048 -0.00123 0.00070
Cs1 0.00051 -0.00093 -0.00007
Cs2 -0.00094 0.00041 -0.00089
Cs3 -0.00181 -0.00686 -0.00169
Cs4 -0.00005 0.00036 0.00029

Cl10 moved by -0.00327 -0.00759 0.01252
Cl1 -0.00117 -0.00161 0.00374
Cl2 0.00015 0.00080 0.00063
Cl3 0.00134 -0.00046 0.00045
Cl4 0.00155 -0.00008 -0.00014
Cl5 -0.00386 -0.01303 0.00840
Cl6 0.00052 -0.00009 0.00047
Cl7 0.00075 -0.00046 -0.00105
Cl8 -0.00138 0.00045 0.00071
Cl9 0.00024 -0.00088 0.00017
Cl10 0.01186 0.03990 -0.01182
Cl11 0.00116 -0.00158 0.00068
Cl12 0.00087 0.00023 -0.00065
Cl13 -0.00012 -0.00037 0.00056
Cl14 0.00040 0.00125 -0.00045
Cl15 -0.00124 0.00010 -0.00198
Cl16 0.00012 -0.00081 -0.00127
Cl17 0.00045 -0.00013 0.00106
Cl18 0.00016 -0.00134 0.00124
Cl19 -0.00048 -0.00031 0.00095
Cl20 -0.00355 0.00084 -0.00096
Cl21 0.00067 0.00364 0.00210
Cl22 0.00061 0.00063 0.00039
Cl23 0.00109 -0.00137 -0.00053
Cl24 -0.00073 -0.00155 -0.00054
Co1 -0.00041 0.00061 -0.00012
Co2 -0.00099 0.00014 -0.00270
Co3 -0.00036 -0.00010 -0.00039
Co4 0.00118 -0.00117 0.00028
Tl1 0.00118 0.00142 0.00001
Tl2 -0.00098 -0.00067 -0.00086
Tl3 -0.00718 -0.02112 -0.00106
Tl4 -0.00057 0.00208 -0.00063
Rb1 -0.00007 0.00155 0.00024
Rb2 0.00162 -0.00033 -0.00145
Rb3 -0.00037 -0.00108 0.00164
Rb4 -0.00139 -0.00056 0.00217
Cs1 0.00092 -0.00058 0.00224
Cs2 -0.00089 0.00023 -0.00054
Cs3 -0.00032 -0.00412 -0.00077
Cs4 -0.00077 -0.00009 -0.00022

Cl10 moved by 0.00327 0.00759 -0.01252
Cl1 0.00108 0.00191 -0.00141
Cl2 0.00021 0.00149 -0.00097
Cl3 0.00060 0.00014 -0.00123
Cl4 0.00172 -0.00014 -0.00067
Cl5 0.00432 0.01266 -0.00698
Cl6 0.00037 -0.00081 0.00060
Cl7 -0.00189 0.00108 0.00138
Cl8 -0.00069 0.00096 -0.00142
Cl9 0.00020 -0.00002 0.00010
Cl10 -0.01183 -0.03792 0.01053
Cl11 0.00148 -0.00174 0.00042
Cl12 0.00013 -0.00209 0.00034
Cl13 0.00029 -0.00091 0.00081
Cl14 -0.00068 0.00046 0.00099
Cl15 0.00272 -0.00052 -0.00036
Cl16 0.00079 -0.00004 -0.00098
Cl17 0.00002 -0.00022 0.00041
Cl18 0.00040 0.00000 0.00128
Cl19 -0.00049 -0.00035 0.00028
Cl20 0.00014 0.00010 -0.00002
Cl21 -0.00162 -0.00268 -0.00286
Cl22 -0.00004 0.00103 -0.00068
Cl23 0.00112 -0.00043 -0.00049
Cl24 -0.00109 -0.00174 -0.00045
Co1 -0.00064 -0.00145 -0.00001
Co2 -0.00124 -0.00110 0.00249
Co3 -0.00069 0.00013 -0.00030
Co4 -0.00045 0.00145 -0.00079
Tl1 -0.00153 -0.00004 0.00008
Tl2 -0.00148 -0.00010 -0.00007
Tl3 0.00674 0.02243 0.00389
Tl4 0.00069 0.00164 0.00073
Rb1 0.00050 -0.00056 -0.00048
Rb2 -0.00084 0.00126 0.00105
Rb3 -0.00041 0.00139 -0.00051
Rb4 0.00180 0.00134 -0.00361
Cs1 -0.00064 0.00116 -0.00125
Cs2 -0.00114 -0.00042 -0.00035
Cs3 0.00243 0.00235 0.00076
Cs4 -0.00035 0.00029 -0.00025

Cl11 moved by 0.01500 -0.00005 0.00014
Cl1 -0.00009 0.00045 0.00143
Cl2 0.00084 0.00163 -0.00023
Cl3 0.00174 0.00153 -0.00004
Cl4 0.00357 -0.00403 0.00528
Cl5 0.00003 -0.00041 0.00057
Cl6 0.00910 0.00490 0.00174
Cl7 -0.00118 0.00058 0.00061
Cl8 -0.00154 0.00045 -0.00046
Cl9 0.00089 -0.00017 0.00017
Cl10 0.00011 0.00081 -0.00100
Cl11 -0.11827 0.01847 -0.03743
Cl12 0.00040 -0.00081 -0.00036
Cl13 -0.00068 -0.00104 0.00056
Cl14 -0.00067 0.00028 -0.00126
Cl15 0.00103 -0.00062 -0.00128
Cl16 0.00154 -0.00394 0.00488
Cl17 0.00100 0.00011 0.00068
Cl18 0.00006 -0.00099 0.00118
Cl19 0.00571 -0.00435 -0.00004
Cl20 -0.00185 0.00077 -0.00006
Cl21 0.00018 0.00055 -0.00447
Cl22 0.00076 0.00068 -0.00018
Cl23 0.00201 -0.00117 0.00026
Cl24 0.00439 0.00074 -0.00021
Co1 -0.00024 0.00004 -0.00220
Co2 -0.00062 -0.00117 -0.00036
Co3 0.09377 -0.02124 0.03211
Co4 0.00126 0.00081 -0.00008
Tl1 -0.00020 0.00217 -0.00017
Tl2 0.00377 0.00363 -0.00233
Tl3 0.00036 0.00037 0.00272
Tl4 -0.00492 0.00038 -0.00034
Rb1 0.00095 -0.00033 0.00096
Rb2 0.00088 0.00017 -0.00044
Rb3 -0.00054 -0.00072 0.00019
Rb4 -0.00090 0.00193 -0.00008
Cs1 0.00024 0.00063 0.00100
Cs2 -0.00102 -0.00041 -0.00086
Cs3 -0.00014 -0.00069 -0.00069
Cs4 -0.00172 0.00003 0.00026

Cl11 moved by -0.01500 0.00005 -0.00014
Cl1 0.00003 -0.00008 0.00084
Cl2 -0.00047 0.00067 -0.00013
Cl3 0.00021 -0.00188 -0.00073
Cl4 -0.00029 0.00387 -0.00619
Cl5 0.00034 -0.00028 0.00098
Cl6 -0.00809 -0.00573 -0.00062
Cl7 0.00001 0.00010 -0.00028
Cl8 -0.00053 0.00097 -0.00026
Cl9 -0.00046 -0.00074 0.00010
Cl10 0.00014 0.00140 -0.00025
Cl11 0.11493 -0.02014 0.03605
Cl12 0.00058 -0.00106 0.00005
Cl13 0.00085 -0.00024 0.00080
Cl14 0.00043 0.00141 0.00179
Cl15 0.00047 0.00021 -0.00107
Cl16 -0.00063 0.00309 -0.00716
Cl17 -0.00053 -0.00047 0.00079
Cl18 0.00050 -0.00033 0.00134
Cl19 -0.00664 0.00367 0.00127
Cl20 -0.00156 0.00015 -0.00092
Cl21 -0.00114 0.00036 0.00374
Cl22 -0.00020 0.00096 -0.00013
Cl23 0.00019 -0.00062 -0.00126
Cl24 -0.00638 -0.00408 -0.00077
Co1 -0.00082 -0.00090 0.00208
Co2 -0.00161 0.00020 0.00016
Co3 -0.08873 0.01950 -0.03015
Co4 -0.00054 -0.00053 -0.00040
Tl1 -0.00014 -0.00079 0.00027
Tl2 -0.00624 -0.00431 0.00134
Tl3 -0.00081 0.00090 -0.00023
Tl4 0.00503 0.00339 0.00046
Rb1 -0.00054 0.00131 -0.00118
Rb2 -0.00013 0.00075 0.00000
Rb3 -0.00017 0.00099 0.00100
Rb4 0.00114 -0.00110 -0.00114
Cs1 -0.00004 0.00003 -0.00015
Cs2 -0.00101 0.00023 -0.00003
Cs3 0.00228 -0.00103 0.00071
Cs4 0.00060 0.00017 -0.00073

Cl11 moved by -0.00377 0.01452 0.00001
Cl1 -0.00009 0.00039 0.00121
Cl2 0.00008 0.00164 -0.00024
Cl3 0.00276 0.00167 0.00008
Cl4 -0.00152 0.00258 -0.00573
Cl5 0.00018 -0.00002 0.00048
Cl6 0.00112 -0.00294 0.00114
Cl7 -0.00022 -0.00001 -0.00016
Cl8 -0.00155 0.00160 -0.00029
Cl9 0.00009 -0.00024 0.00018
Cl10 0.00016 0.00137 -0.00031
Cl11 0.04841 -0.03060 0.02063
Cl12 0.00071 -0.00170 -0.00137
Cl13 0.00084 0.00277 0.00316
Cl14 -0.00019 0.00047 0.00137
Cl15 0.00035 0.00012 -0.00094
Cl16 -0.00274 0.00104 -0.00794
Cl17 0.00008 -0.00009 0.00085
Cl18 0.00016 -0.00021 0.00030
Cl19 -0.00703 0.00271 0.00146
Cl20 -0.00130 0.00018 -0.00020
Cl21 -0.00082 -0.00047 0.00182
Cl22 0.00092 0.00355 0.00055
Cl23 0.00034 -0.00057 -0.00121
Cl24 -0.00198 -0.00316 -0.00065
Co1 -0.00049 -0.00060 0.00191
Co2 -0.00048 -0.00173 -0.00022
Co3 -0.03906 0.01576 -0.01383
Co4 0.00005 0.00034 -0.00209
Tl1 0.00014 -0.00158 0.00026
Tl2 -0.00082 0.00248 -0.00165
Tl3 -0.00028 0.00122 0.00075
Tl4 0.00185 0.00083 -0.00015
Rb1 -0.00062 0.00132 0.00022
Rb2 0.00055 0.00200 0.00089
Rb3 -0.00069 0.00000 0.00052
Rb4 0.00080 0.00051 -0.00083
Cs1 0.00026 -0.00032 -0.00013
Cs2 -0.00142 -0.00029 0.00017
Cs3 0.00175 -0.00064 0.00036
Cs4 -0.00031 0.00060 -0.00036

Cl11 moved by 0.00377 -0.01452 -0.00001
Cl1 0.00003 -0.00003 0.00105
Cl2 0.00028 0.00066 -0.00011
Cl3 -0.00085 -0.00203 -0.00086
Cl4 0.00472 -0.00275 0.00480
Cl5 0.00018 -0.00067 0.00106
Cl6 -0.00031 0.00198 -0.00007
Cl7 -0.00096 0.00069 0.00050
Cl8 -0.00053 -0.00018 -0.00043
Cl9 0.00034 -0.00066 0.00010
Cl10 0.00009 0.00084 -0.00094
Cl11 -0.04685 0.02663 -0.01983
Cl12 0.00028 -0.00019 0.00103
Cl13 -0.00065 -0.00395 -0.00173
Cl14 -0.00007 0.00121 -0.00084
Cl15 0.00115 -0.00054 -0.00141
Cl16 0.00369 -0.00185 0.00570
Cl17 0.00040 -0.00026 0.00062
Cl18 0.00041 -0.00111 0.00222
Cl19 0.00612 -0.00336 -0.00024
Cl20 -0.00210 0.00074 -0.00078
Cl21 -0.00016 0.00138 -0.00248
Cl22 -0.00036 -0.00187 -0.00085
Cl23 0.00186 -0.00121 0.00019
Cl24 0.00019 -0.00013 -0.00034
Co1 -0.00056 -0.00027 -0.00204
Co2 -0.00175 0.00076 0.00003
Co3 0.03917 -0.01546 0.01362
Co4 0.00067 -0.00004 0.00158
Tl1 -0.00049 0.00294 -0.00017
Tl2 -0.00153 -0.00301 0.00057
Tl3 -0.00017 0.00007 0.00174
Tl4 -0.00174 0.00287 0.00025
Rb1 0.00102 -0.00037 -0.00041
Rb2 0.00021 -0.00105 -0.00132
Rb3 -0.00003 0.00027 0.00067
Rb4 -0.00059 0.00036 -0.00038
Cs1 -0.00007 0.00097 0.00098
Cs2 -0.00062 0.00010 -0.00105
Cs3 0.00039 -0.00109 -0.00032
Cs4 -0.00081 -0.00040 -0.00012

Cl11 moved by -0.00327 -0.00759 0.01252
Cl1 0.00008 0.00022 0.00109
Cl2 0.00012 0.00079 -0.00026
Cl3 -0.00012 -0.00162 -0.00104
Cl4 0.00506 -0.00277 0.00349
Cl5 0.00014 -0.00067 0.00110
Cl6 -0.00092 0.00037 -0.00191
Cl7 -0.00046 0.00034 0.00053
Cl8 -0.00050 0.00010 -0.00061
Cl9 0.00006 -0.00074 -0.00024
Cl10 0.00032 0.00194 0.00004
Cl11 -0.01325 0.01600 -0.02944
Cl12 -0.00003 -0.00150 0.00120
Cl13 0.00023 -0.00096 -0.00070
Cl14 -0.00034 0.00217 0.00242
Cl15 0.00004 0.00021 -0.00072
Cl16 0.00620 -0.00402 0.00630
Cl17 0.00028 -0.00032 0.00072
Cl18 0.00033 -0.00119 0.00246
Cl19 0.00143 -0.00095 -0.00068
Cl20 -0.00149 0.00086 -0.00031
Cl21 -0.00285 0.00078 0.00594
Cl22 -0.00050 -0.00154 -0.00085
Cl23 0.00185 -0.00127 0.00017
Cl24 -0.00217 -0.00174 -0.00096
Co1 -0.00079 -0.00002 -0.00147
Co2 -0.00175 0.00036 0.00010
Co3 0.01180 -0.00659 0.00968
Co4 -0.00020 -0.00174 -0.00023
Tl1 -0.00046 0.00236 0.00013
Tl2 -0.00353 -0.00392 0.00327
Tl3 -0.00026 0.00099 -0.00160
Tl4 0.00041 0.00367 0.00078
Rb1 0.00081 0.00038 0.00008
Rb2 0.00088 0.00069 0.00236
Rb3 -0.00027 0.00024 0.00070
Rb4 0.00019 -0.00020 0.00004
Cs1 0.00022 0.00042 0.00033
Cs2 -0.00074 0.00021 -0.00149
Cs3 0.00049 -0.00118 -0.00035
Cs4 -0.00032 -0.00017 -0.00006

Cl11 moved by 0.00327 0.00759 -0.01252
Cl1 -0.00014 0.00015 0.00117
Cl2 0.00025 0.00150 -0.00010
Cl3 0.00206 0.00129 0.00026
Cl4 -0.00187 0.00261 -0.00436
Cl5 0.00022 -0.00003 0.00044
Cl6 0.00173 -0.00129 0.00299
Cl7 -0.00072 0.00035 -0.00020
Cl8 -0.00157 0.00133 -0.00010
Cl9 0.00037 -0.00016 0.00051
Cl10 -0.00007 0.00026 -0.00131
Cl11 0.01598 -0.01978 0.03106
Cl12 0.00102 -0.00037 -0.00153
Cl13 -0.00006 -0.00033 0.00207
Cl14 0.00008 -0.00047 -0.00185
Cl15 0.00148 -0.00063 -0.00163
Cl16 -0.00514 0.00313 -0.00850
Cl17 0.00019 -0.00003 0.00075
Cl18 0.00021 -0.00013 0.00006
Cl19 -0.00244 0.00034 0.00188
Cl20 -0.00191 0.00006 -0.00067
Cl21 0.00197 0.00009 -0.00677
Cl22 0.00108 0.00324 0.00056
Cl23 0.00034 -0.00053 -0.00118
Cl24 0.00036 -0.00154 -0.00004
Co1 -0.00026 -0.00083 0.00134
Co2 -0.00049 -0.00133 -0.00030
Co3 -0.01303 0.00680 -0.01061
Co4 0.00091 0.00202 -0.00025
Tl1 0.00011 -0.00098 -0.00003
Tl2 0.00126 0.00359 -0.00445
Tl3 -0.00018 0.00028 0.00412
Tl4 -0.00027 0.00001 -0.00068
Rb1 -0.00047 0.00046 -0.00015
Rb2 -0.00015 0.00021 -0.00282
Rb3 -0.00044 0.00003 0.00049
Rb4 0.00008 0.00101 -0.00128
Cs1 -0.00003 0.00023 0.00052
Cs2 -0.00131 -0.00041 0.00060
Cs3 0.00165 -0.00055 0.00039
Cs4 -0.00081 0.00038 -0.00043

Cl12 moved by 0.01500 -0.00005 0.00014
Cl1 0.00045 0.00036 0.00128
Cl2 0.00057 0.00154 0.00029
Cl3 0.00127 -0.00018 -0.00015
Cl4 0.00203 -0.00012 -0.00064
Cl5 -0.00118 0.00077 0.00516
Cl6 0.00019 -0.00029 0.00046
Cl7 0.00498 0.00142 0.00039
Cl8 -0.00124 0.00061 -0.00018
Cl9 0.00042 -0.00047 0.00037
Cl10 -0.00049 -0.00005 -0.00106
Cl11 0.00123 -0.00146 0.00004
Cl12 -0.02379 -0.02648 -0.00943
Cl13 0.00024 -0.00084 -0.00025
Cl14 -0.00046 0.00057 0.00001
Cl15 0.00246 -0.00386 -0.00260
Cl16 0.00106 0.00065 -0.00301
Cl17 0.00024 -0.00021 0.00109
Cl18 0.00466 -0.00358 0.00119
Cl19 -0.00064 -0.00018 0.00019
Cl20 -0.00127 0.00085 -0.00059
Cl21 -0.00137 0.00443 -0.00464
Cl22 0.00021 0.00087 0.00011
Cl23 0.00543 -0.00104 -0.00028
Cl24 -0.00069 -0.00191 -0.00013
Co1 -0.00365 0.00081 0.00033
Co2 -0.00152 -0.00078 -0.00068
Co3 -0.00021 -0.00019 0.00089
Co4 -0.00034 0.00070 0.00066
Tl1 -0.00040 0.00137 0.00180
Tl2 -0.00046 -0.00002 -0.00011
Tl3 0.00953 0.02178 0.00814
Tl4 -0.00011 0.00202 -0.00063
Rb1 0.00157 0.00044 0.00111
Rb2 -0.00021 0.00001 0.00005
Rb3 -0.00064 -0.00023 0.00010
Rb4 0.00013 0.00012 -0.00064
Cs1 0.00046 0.00022 0.00037
Cs2 -0.00004 0.00377 0.00061
Cs3 0.00061 -0.00098 -0.00001
Cs4 0.00096 -0.00044 0.00039

Cl12 moved by -0.01500 0.00005 -0.00014
Cl1 -0.00050 0.00001 0.00099
Cl2 -0.00020 0.00077 -0.00064
Cl3 0.00068 -0.00015 -0.00061
Cl4 0.00126 -0.00010 -0.00017
Cl5 0.00157 -0.00144 -0.00356
Cl6 0.00069 -0.00062 0.00062
Cl7 -0.00626 -0.00078 -0.00007
Cl8 -0.00083 0.00081 -0.00054
Cl9 0.00002 -0.00042 -0.00011
Cl10 0.00075 0.00225 -0.00020
Cl11 0.00140 -0.00185 0.00107
Cl12 0.02451 0.02467 0.00910
Cl13 -0.00007 -0.00043 0.00162
Cl14 0.00020 0.00111 0.00052
Cl15 -0.00095 0.00340 0.00024
Cl16 -0.00013 -0.00149 0.00073
Cl17 0.00023 -0.00014 0.00040
Cl18 -0.00421 0.00237 0.00134
Cl19 -0.00032 -0.00048 0.00103
Cl20 -0.00214 0.00008 -0.00040
Cl21 0.00046 -0.00347 0.00391
Cl22 0.00035 0.00079 -0.00041
Cl23 -0.00311 -0.00075 -0.00072
Cl24 -0.00112 -0.00138 -0.00086
Co1 0.00258 -0.00168 -0.00049
Co2 -0.00071 -0.00019 0.00047
Co3 -0.00085 0.00023 -0.00158
Co4 0.00106 -0.00043 -0.00116
Tl1 0.00006 0.00002 -0.00169
Tl2 -0.00202 -0.00076 -0.00080
Tl3 -0.00972 -0.02069 -0.00568
Tl4 0.00022 0.00170 0.00073
Rb1 -0.00115 0.00058 -0.00139
Rb2 0.00097 0.00093 -0.00045
Rb3 -0.00008 0.00049 0.00109
Rb4 0.00015 0.00068 -0.00060
Cs1 -0.00027 0.00044 0.00048
Cs2 -0.00201 -0.00389 -0.00148
Cs3 0.00152 -0.00075 0.00004
Cs4 -0.00201 0.00059 -0.00079

Cl12 moved by -0.00377 0.01452 0.00001
Cl1 0.00080 0.00075 0.00179
Cl2 0.00075 0.00127 0.00078
Cl3 0.00150 -0.00058 0.00000
Cl4 0.00118 -0.00071 -0.00036
Cl5 0.00144 0.00033 0.01129
Cl6 0.00067 -0.00040 0.00028
Cl7 0.00263 -0.00099 -0.00004
Cl8 -0.00147 0.00087 0.00052
Cl9 -0.00004 -0.00064 0.00010
Cl10 -0.00081 -0.00214 -0.00163
Cl11 0.00146 -0.00243 -0.00037
Cl12 -0.01773 -0.08971 -0.01368
Cl13 -0.00018 -0.00044 0.00213
Cl14 0.00018 0.00252 0.00002
Cl15 -0.00627 0.00721 0.00175
Cl16 0.00178 0.00072 -0.00420
Cl17 0.00014 0.00058 0.00075
Cl18 -0.00548 0.00078 0.00139
Cl19 -0.00095 -0.00019 -0.00017
Cl20 -0.00227 0.00174 -0.00079
Cl21 0.00381 0.01107 -0.01290
Cl22 0.00023 0.00144 0.00048
Cl23 0.00172 -0.00191 -0.00065
Cl24 -0.00108 -0.00167 -0.00088
Co1 -0.00007 0.00264 -0.00023
Co2 -0.00161 -0.00058 -0.00182
Co3 -0.00056 -0.00030 0.00231
Co4 0.00144 -0.00312 -0.00198
Tl1 0.00076 0.00251 0.00013
Tl2 -0.00036 0.00180 -0.00228
Tl3 0.01750 0.06027 0.01793
Tl4 0.00004 0.00121 -0.00003
Rb1 0.00034 0.00156 0.00113
Rb2 -0.00076 -0.00007 -0.00008
Rb3 -0.00093 -0.00020 0.00017
Rb4 0.00029 -0.00037 -0.00100
Cs1 0.00054 -0.00169 -0.00009
Cs2 0.00238 0.00722 0.00161
Cs3 0.00096 -0.00132 0.00048
Cs4 -0.00200 0.00298 -0.00184

Cl12 moved by 0.00377 -0.01452 -0.00001
Cl1 -0.00085 -0.00039 0.00047
Cl2 -0.00038 0.00102 -0.00113
Cl3 0.00045 0.00026 -0.00077
Cl4 0.00209 0.00050 -0.00044
Cl5 -0.00109 -0.00098 -0.00989
Cl6 0.00023 -0.00050 0.00079
Cl7 -0.00381 0.00168 0.00038
Cl8 -0.00060 0.00054 -0.00123
Cl9 0.00047 -0.00026 0.00017
Cl10 0.00110 0.00449 0.00042
Cl11 0.00117 -0.00087 0.00148
Cl12 0.02006 0.09102 0.01435
Cl13 0.00035 -0.00082 -0.00078
Cl14 -0.00045 -0.00083 0.00051
Cl15 0.00797 -0.00781 -0.00416
Cl16 -0.00085 -0.00156 0.00193
Cl17 0.00032 -0.00092 0.00074
Cl18 0.00592 -0.00209 0.00113
Cl19 -0.00001 -0.00048 0.00140
Cl20 -0.00112 -0.00081 -0.00019
Cl21 -0.00487 -0.01035 0.01251
Cl22 0.00033 0.00023 -0.00077
Cl23 0.00044 0.00012 -0.00036
Cl24 -0.00074 -0.00162 -0.00011
Co1 -0.00097 -0.00349 0.00010
Co2 -0.00063 -0.00038 0.00162
Co3 -0.00050 0.00033 -0.00301
Co4 -0.00073 0.00342 0.00151
Tl1 -0.00110 -0.00113 -0.00006
Tl2 -0.00211 -0.00257 0.00136
Tl3 -0.01954 -0.06246 -0.01668
Tl4 0.00008 0.00251 0.00011
Rb1 0.00006 -0.00053 -0.00142
Rb2 0.00154 0.00100 -0.00031
Rb3 0.00021 0.00046 0.00101
Rb4 -0.00001 0.00118 -0.00023
Cs1 -0.00034 0.00235 0.00095
Cs2 -0.00420 -0.00699 -0.00238
Cs3 0.00117 -0.00041 -0.00044
Cs4 0.00095 -0.00283 0.00145

Cl12 moved by -0.00327 -0.00759 0.01252
Cl1 -0.00042 -0.00015 0.00095
Cl2 0.00022 0.00150 -0.00018
Cl3 0.00098 -0.00013 -0.00017
Cl4 0.00129 0.00009 -0.00100
Cl5 0.00143 0.00332 0.00353
Cl6 0.00050 -0.00086 0.00122
Cl7 -0.00250 0.00058 -0.00056
Cl8 -0.00124 0.00093 -0.00013
Cl9 0.00025 -0.00052 0.00046
Cl10 0.00057 0.00250 -0.00097
Cl11 0.00108 -0.00240 0.00188
Cl12 0.01124 0.04141 -0.00887
Cl13 -0.00006 -0.00016 0.00191
Cl14 -0.00029 0.00012 0.00034
Cl15 0.00206 -0.00108 -0.00226
Cl16 -0.00139 -0.00287 0.00251
Cl17 0.00034 -0.00061 0.00067
Cl18 0.00143 -0.00040 0.00044
Cl19 -0.00024 -0.00065 0.00144
Cl20 -0.00161 -0.00004 -0.00039
Cl21 -0.00421 -0.01176 0.00838
Cl22 0.00046 0.00095 -0.00020
Cl23 -0.00047 -0.00045 -0.00093
Cl24 -0.00068 -0.00194 -0.00002
Co1 0.00005 -0.00197 0.00067
Co2 -0.00091 -0.00054 -0.00009
Co3 -0.00073 0.00086 -0.00303
Co4 0.00042 0.00134 -0.00037
Tl1 0.00120 -0.00054 -0.00144
Tl2 -0.00089 -0.00124 -0.00103
Tl3 -0.00812 -0.02475 -0.00302
Tl4 -0.00037 0.00218 -0.00051
Rb1 0.00021 0.00026 0.00045
Rb2 0.00129 0.00101 -0.00019
Rb3 -0.00061 -0.00004 0.00066
Rb4 0.00039 0.00021 -0.00089
Cs1 -0.00017 0.00143 0.00080
Cs2 -0.00228 -0.00322 -0.00155
Cs3 0.00123 -0.00055 -0.00013
Cs4 0.00055 -0.00183 0.00163

Cl12 moved by 0.00327 0.00759 -0.01252
Cl1 0.00036 0.00051 0.00131
Cl2 0.00015 0.00080 -0.00017
Cl3 0.00097 -0.00020 -0.00060
Cl4 0.00199 -0.00030 0.00019
Cl5 -0.00109 -0.00406 -0.00193
Cl6 0.00040 -0.00004 -0.00016
Cl7 0.00134 0.00010 0.00089
Cl8 -0.00084 0.00049 -0.00058
Cl9 0.00019 -0.00039 -0.00019
Cl10 -0.00032 -0.00031 -0.00030
Cl11 0.00155 -0.00091 -0.00077
Cl12 -0.01017 -0.04295 0.00874
Cl13 0.00023 -0.00111 -0.00052
Cl14 0.00003 0.00157 0.00020
Cl15 -0.00059 0.00071 -0.00007
Cl16 0.00237 0.00211 -0.00485
Cl17 0.00012 0.00026 0.00080
Cl18 -0.00085 -0.00095 0.00209
Cl19 -0.00072 -0.00003 -0.00021
Cl20 -0.00179 0.00098 -0.00058
Cl21 0.00316 0.01235 -0.00893
Cl22 0.00010 0.00071 -0.00010
Cl23 0.00267 -0.00134 -0.00008
Cl24 -0.00113 -0.00135 -0.00097
Co1 -0.00111 0.00111 -0.00081
Co2 -0.00132 -0.00043 -0.00012
Co3 -0.00033 -0.00084 0.00235
Co4 0.00031 -0.00108 -0.00014
Tl1 -0.00154 0.00194 0.00154
Tl2 -0.00161 0.00046 0.00017
Tl3 0.00765 0.02590 0.00516
Tl4 0.00049 0.00154 0.00062
Rb1 0.00014 0.00080 -0.00081
Rb2 -0.00052 -0.00008 -0.00021
Rb3 -0.00011 0.00030 0.00053
Rb4 -0.00011 0.00058 -0.00034
Cs1 0.00036 -0.00077 0.00005
Cs2 0.00025 0.00307 0.00070
Cs3 0.00090 -0.00117 0.00016
Cs4 -0.00158 0.00198 -0.00204

Cl13 moved by 0.01500 -0.00005 0.00014
Cl1 0.00025 -0.00001 0.00157
Cl2 0.00086 0.00103 -0.00023
Cl3 0.00130 -0.00023 -0.00040
Cl4 0.00096 -0.00021 -0.00010
Cl5 0.00061 -0.00051 0.00066
Cl6 0.00326 -0.00402 -0.00095
Cl7 -0.00033 0.00056 0.00045
Cl8 0.00143 -0.00209 0.00276
Cl9 -0.00003 -0.00005 0.00003
Cl10 0.00071 0.00102 -0.00076
Cl11 0.00055 -0.00108 0.00088
Cl12 0.00065 -0.00115 -0.00041
Cl13 -0.03497 -0.00228 0.00799
Cl14 -0.00003 0.00377 -0.00217
Cl15 0.00144 -0.00238 -0.00613
Cl16 0.00042 -0.00115 -0.00102
Cl17 0.00026 0.00005 0.00062
Cl18 0.00038 -0.00041 0.00118
Cl19 -0.00071 -0.00069 0.00074
Cl20 -0.00039 -0.00197 0.00478
Cl21 -0.00023 0.00023 -0.00061
Cl22 0.00097 0.00246 -0.00140
Cl23 0.00091 -0.00098 -0.00064
Cl24 -0.00053 -0.00104 -0.00033
Co1 -0.00030 -0.00071 -0.00029
Co2 -0.00212 -0.00041 -0.00028
Co3 0.00066 0.00147 -0.00044
Co4 0.00750 0.00407 -0.00756
Tl1 0.00151 -0.00062 -0.00049
Tl2 0.00010 -0.00018 -0.00112
Tl3 -0.00177 0.00111 0.00177
Tl4 -0.00040 0.00062 0.00000
Rb1 0.00008 0.00017 -0.00022
Rb2 0.00023 0.00035 -0.00053
Rb3 0.00716 0.00148 0.00164
Rb4 0.01040 0.00380 0.00055
Cs1 0.00011 0.00031 0.00071
Cs2 -0.00082 0.00012 -0.00028
Cs3 0.00069 -0.00064 -0.00014
Cs4 -0.00073 0.00017 0.00016

Cl13 moved by -0.01500 0.00005 -0.00014
Cl1 -0.00030 0.00038 0.00070
Cl2 -0.00048 0.00127 -0.00015
Cl3 0.00063 -0.00011 -0.00037
Cl4 0.00234 -0.00002 -0.00072
Cl5 -0.00024 -0.00017 0.00090
Cl6 -0.00231 0.00303 0.00200
Cl7 -0.00084 0.00013 -0.00012
Cl8 -0.00353 0.00357 -0.00353
Cl9 0.00046 -0.00084 0.00024
Cl10 -0.00045 0.00118 -0.00048
Cl11 0.00208 -0.00224 0.00025
Cl12 0.00034 -0.00072 0.00010
Cl13 0.03497 0.00094 -0.00609
Cl14 -0.00019 -0.00208 0.00271
Cl15 0.00012 0.00195 0.00380
Cl16 0.00051 0.00029 -0.00124
Cl17 0.00021 -0.00041 0.00085
Cl18 0.00017 -0.00090 0.00134
Cl19 -0.00024 0.00004 0.00048
Cl20 -0.00305 0.00289 -0.00573
Cl21 -0.00072 0.00068 -0.00009
Cl22 -0.00040 -0.00078 0.00108
Cl23 0.00129 -0.00083 -0.00036
Cl24 -0.00128 -0.00226 -0.00067
Co1 -0.00076 -0.00016 0.00016
Co2 -0.00013 -0.00057 0.00008
Co3 -0.00170 -0.00143 -0.00026
Co4 -0.00661 -0.00360 0.00662
Tl1 -0.00183 0.00201 0.00058
Tl2 -0.00258 -0.00058 0.00023
Tl3 0.00130 0.00016 0.00073
Tl4 0.00052 0.00309 0.00011
Rb1 0.00035 0.00082 -0.00002
Rb2 0.00055 0.00059 0.00013
Rb3 -0.00731 -0.00108 -0.00039
Rb4 -0.01082 -0.00324 -0.00192
Cs1 0.00009 0.00035 0.00014
Cs2 -0.00121 -0.00032 -0.00061
Cs3 0.00145 -0.00108 0.00016
Cs4 -0.00039 0.00003 -0.00063

Cl13 moved by -0.00377 0.01452 0.00001
Cl1 -0.00029 0.00054 0.00047
Cl2 0.00000 0.00081 -0.00012
Cl3 0.00091 0.00012 -0.00040
Cl4 0.00200 -0.00024 -0.00017
Cl5 -0.00066 -0.00103 0.00139
Cl6 -0.00292 0.00236 0.00192
Cl7 -0.00064 0.00021 0.00031
Cl8 -0.00498 0.00314 -0.00426
Cl9 0.00082 -0.00020 -0.00020
Cl10 0.00000 0.00051 -0.00065
Cl11 0.00111 0.00142 0.00196
Cl12 0.00024 -0.00074 0.00049
Cl13 0.00708 -0.03771 0.02874
Cl14 0.00295 0.00387 -0.00317
Cl15 -0.00046 -0.00102 0.00235
Cl16 -0.00038 0.00399 -0.00111
Cl17 0.00035 0.00005 0.00032
Cl18 0.00068 -0.00034 0.00129
Cl19 -0.00024 0.00084 -0.00026
Cl20 -0.00497 0.00057 -0.00550
Cl21 -0.00066 0.00054 -0.00012
Cl22 0.00130 0.00200 -0.00165
Cl23 0.00196 -0.00070 0.00046
Cl24 -0.00078 -0.00108 -0.00044
Co1 -0.00139 -0.00043 -0.00047
Co2 0.00019 -0.00050 0.00022
Co3 0.00042 -0.00297 0.00062
Co4 0.00243 0.01711 -0.02568
Tl1 -0.00226 0.00512 0.00131
Tl2 -0.00179 0.00138 0.00184
Tl3 0.00031 0.00130 0.00019
Tl4 -0.00055 0.00075 0.00078
Rb1 0.00042 -0.00040 -0.00027
Rb2 0.00041 0.00048 -0.00004
Rb3 -0.00061 0.00087 0.00037
Rb4 0.00040 0.00124 -0.00092
Cs1 -0.00011 0.00033 0.00117
Cs2 -0.00077 -0.00068 -0.00014
Cs3 0.00095 -0.00161 0.00004
Cs4 -0.00044 0.00009 -0.00063

Cl13 moved by 0.00377 -0.01452 -0.00001
Cl1 0.00023 -0.00017 0.00179
Cl2 0.00038 0.00148 -0.00024
Cl3 0.00102 -0.00045 -0.00037
Cl4 0.00130 0.00001 -0.00064
Cl5 0.00101 0.00032 0.00016
Cl6 0.00391 -0.00330 -0.00089
Cl7 -0.00054 0.00047 0.00002
Cl8 0.00282 -0.00167 0.00345
Cl9 -0.00037 -0.00070 0.00046
Cl10 0.00026 0.00169 -0.00061
Cl11 0.00150 -0.00481 -0.00089
Cl12 0.00074 -0.00113 -0.00080
Cl13 -0.00660 0.03569 -0.02777
Cl14 -0.00322 -0.00217 0.00372
Cl15 0.00199 0.00055 -0.00470
Cl16 0.00129 -0.00475 -0.00114
Cl17 0.00012 -0.00041 0.00115
Cl18 -0.00013 -0.00096 0.00124
Cl19 -0.00070 -0.00149 0.00146
Cl20 0.00156 0.00040 0.00453
Cl21 -0.00030 0.00038 -0.00058
Cl22 -0.00071 -0.00033 0.00132
Cl23 0.00026 -0.00111 -0.00144
Cl24 -0.00103 -0.00220 -0.00055
Co1 0.00032 -0.00043 0.00032
Co2 -0.00242 -0.00046 -0.00042
Co3 -0.00148 0.00298 -0.00128
Co4 -0.00189 -0.01659 0.02569
Tl1 0.00178 -0.00329 -0.00109
Tl2 -0.00069 -0.00214 -0.00283
Tl3 -0.00077 -0.00002 0.00231
Tl4 0.00066 0.00296 -0.00066
Rb1 0.00003 0.00138 0.00003
Rb2 0.00037 0.00046 -0.00035
Rb3 -0.00014 -0.00060 0.00081
Rb4 -0.00009 -0.00042 -0.00031
Cs1 0.00030 0.00033 -0.00031
Cs2 -0.00126 0.00049 -0.00075
Cs3 0.00118 -0.00013 -0.00001
Cs4 -0.00068 0.00011 0.00016

Cl13 moved by -0.00327 -0.00759 0.01252
Cl1 0.00038 -0.00040 0.00247
Cl2 0.00018 0.00132 -0.00015
Cl3 0.00110 -0.00051 -0.00047
Cl4 0.00312 0.00026 -0.00005
Cl5 0.00019 0.00035 -0.00012
Cl6 -0.00014 0.00081 -0.00028
Cl7 -0.00059 0.00077 0.00029
Cl8 0.00434 -0.00298 0.00321
Cl9 0.00007 -0.00076 -0.00037
Cl10 -0.00022 0.00170 -0.00060
Cl11 0.00160 -0.00140 -0.00043
Cl12 -0.00022 0.00009 0.00123
Cl13 0.01592 0.04669 -0.11296
Cl14 -0.00471 -0.00649 0.00475
Cl15 -0.00648 0.00615 0.00735
Cl16 0.00093 -0.00208 -0.00174
Cl17 0.00007 -0.00093 0.00249
Cl18 0.00007 -0.00152 0.00211
Cl19 -0.00050 -0.00049 0.00077
Cl20 0.00542 -0.00249 0.00652
Cl21 -0.00138 0.00199 0.00161
Cl22 -0.00209 -0.00349 0.00215
Cl23 0.00106 -0.00092 -0.00074
Cl24 -0.00099 -0.00173 -0.00054
Co1 -0.00061 -0.00033 -0.00108
Co2 -0.00280 -0.00016 -0.00086
Co3 -0.00109 -0.00011 0.00042
Co4 -0.00987 -0.03562 0.08280
Tl1 -0.00042 0.00033 0.00180
Tl2 -0.00308 -0.00164 0.00234
Tl3 0.00366 -0.00205 0.00051
Tl4 0.00080 0.00447 -0.00045
Rb1 0.00026 0.00159 0.00043
Rb2 0.00000 -0.00008 -0.00116
Rb3 -0.00157 -0.00062 0.00186
Rb4 -0.00259 -0.00117 0.00061
Cs1 0.00061 0.00085 -0.00119
Cs2 -0.00109 0.00119 -0.00179
Cs3 0.00101 -0.00005 0.00039
Cs4 -0.00035 -0.00057 -0.00112

Cl13 moved by 0.00327 0.00759 -0.01252
Cl1 -0.00044 0.00076 -0.00021
Cl2 0.00019 0.00098 -0.00019
Cl3 0.00084 0.00019 -0.00030
Cl4 0.00013 -0.00048 -0.00075
Cl5 0.00018 -0.00105 0.00165
Cl6 0.00101 -0.00170 0.00138
Cl7 -0.00060 -0.00009 0.00004
Cl8 -0.00654 0.00447 -0.00399
Cl9 0.00035 -0.00015 0.00065
Cl10 0.00047 0.00050 -0.00067
Cl11 0.00103 -0.00190 0.00156
Cl12 0.00121 -0.00196 -0.00157
Cl13 -0.01509 -0.04554 0.10790
Cl14 0.00440 0.00809 -0.00414
Cl15 0.00795 -0.00652 -0.00962
Cl16 -0.00001 0.00122 -0.00052
Cl17 0.00040 0.00059 -0.00103
Cl18 0.00049 0.00020 0.00040
Cl19 -0.00046 -0.00019 0.00047
Cl20 -0.00877 0.00341 -0.00746
Cl21 0.00042 -0.00110 -0.00232
Cl22 0.00273 0.00528 -0.00254
Cl23 0.00114 -0.00088 -0.00029
Cl24 -0.00083 -0.00155 -0.00045
Co1 -0.00043 -0.00053 0.00095
Co2 0.00057 -0.00080 0.00066
Co3 0.00004 0.00014 -0.00113
Co4 0.00998 0.03336 -0.07664
Tl1 0.00007 0.00109 -0.00169
Tl2 0.00067 0.00079 -0.00351
Tl3 -0.00409 0.00333 0.00205
Tl4 -0.00068 -0.00078 0.00053
Rb1 0.00016 -0.00060 -0.00066
Rb2 0.00078 0.00102 0.00076
Rb3 0.00087 0.00089 -0.00067
Rb4 0.00285 0.00198 -0.00187
Cs1 -0.00041 -0.00019 0.00204
Cs2 -0.00095 -0.00138 0.00090
Cs3 0.00113 -0.00168 -0.00036
Cs4 -0.00078 0.00077 0.00064

Cl14 moved by 0.01500 -0.00005 0.00014
Cl1 0.00059 0.00017 0.00128
Cl2 0.00053 0.00104 0.00012
Cl3 0.00105 -0.00003 -0.00010
Cl4 0.00159 0.00012 -0.00055
Cl5 -0.00022 -0.00045 0.00077
Cl6 0.00067 -0.00059 0.00026
Cl7 -0.00017 0.00055 0.00021
Cl8 -0.00121 0.00083 -0.00068
Cl9 0.00050 -0.00013 0.00016
Cl10 0.00363 -0.00293 -0.00153
Cl11 0.00075 -0.00186 0.00006
Cl12 0.00016 -0.00071 -0.00029
Cl13 0.00016 0.00253 -0.00274
Cl14 -0.05941 -0.05118 0.00800
Cl15 -0.00240 0.00143 -0.00057
Cl16 0.00273 -0.00286 -0.00245
Cl17 0.00014 -0.00017 0.00184
Cl18 0.00218 0.00215 -0.00006
Cl19 -0.00036 -0.00054 0.00011
Cl20 0.00631 0.00364 0.00155
Cl21 -0.00061 0.00006 -0.00059
Cl22 0.00018 0.00097 -0.00019
Cl23 0.00179 -0.00085 -0.00035
Cl24 -0.00032 -0.00060 0.00035
Co1 -0.00169 -0.00160 -0.00008
Co2 -0.00122 -0.00053 -0.00029
Co3 -0.00071 0.00031 0.00094
Co4 0.04308 0.04711 -0.00360
Tl1 0.00000 0.00022 0.00020
Tl2 -0.00092 -0.00010 0.00056
Tl3 0.00187 0.00247 0.00196
Tl4 -0.00035 0.00104 -0.00106
Rb1 0.00077 0.00055 -0.00024
Rb2 -0.00006 0.00017 -0.00076
Rb3 -0.00133 -0.00033 0.00083
Rb4 0.00120 0.00103 -0.00099
Cs1 0.00216 0.00028 -0.00197
Cs2 0.00102 -0.00021 0.00043
Cs3 -0.00141 -0.00102 -0.00005
Cs4 -0.00067 0.00004 -0.00048

Cl14 moved by -0.01500 0.00005 -0.00014
Cl1 -0.00065 0.00019 0.00099
Cl2 -0.00015 0.00126 -0.00048
Cl3 0.00089 -0.00031 -0.00067
Cl4 0.00170 -0.00035 -0.00026
Cl5 0.00059 -0.00023 0.00077
Cl6 0.00021 -0.00031 0.00082
Cl7 -0.00101 0.00015 0.00012
Cl8 -0.00087 0.00060 -0.00003
Cl9 -0.00007 -0.00077 0.00011
Cl10 -0.00348 0.00525 0.00029
Cl11 0.00187 -0.00146 0.00106
Cl12 0.00083 -0.00116 -0.00003
Cl13 -0.00002 -0.00381 0.00413
Cl14 0.05801 0.05041 -0.00748
Cl15 0.00391 -0.00193 -0.00180
Cl16 -0.00176 0.00195 0.00017
Cl17 0.00033 -0.00019 -0.00037
Cl18 -0.00166 -0.00351 0.00261
Cl19 -0.00059 -0.00012 0.00111
Cl20 -0.00961 -0.00264 -0.00251
Cl21 -0.00035 0.00086 -0.00010
Cl22 0.00038 0.00069 -0.00011
Cl23 0.00040 -0.00096 -0.00065
Cl24 -0.00150 -0.00270 -0.00136
Co1 0.00065 0.00075 -0.00006
Co2 -0.00102 -0.00043 0.00008
Co3 -0.00034 -0.00027 -0.00164
Co4 -0.04125 -0.04435 0.00293
Tl1 -0.00035 0.00117 -0.00011
Tl2 -0.00154 -0.00068 -0.00150
Tl3 -0.00235 -0.00123 0.00054
Tl4 0.00047 0.00269 0.00118
Rb1 -0.00034 0.00049 0.00003
Rb2 0.00083 0.00077 0.00035
Rb3 0.00063 0.00060 0.00036
Rb4 -0.00094 -0.00021 -0.00027
Cs1 -0.00199 0.00038 0.00290
Cs2 -0.00298 -0.00003 -0.00122
Cs3 0.00356 -0.00069 0.00008
Cs4 -0.00045 0.00016 0.00001

Cl14 moved by -0.00377 0.01452 0.00001
Cl1 -0.00032 -0.00011 0.00108
Cl2 0.00000 0.00147 -0.00063
Cl3 0.00103 0.00014 0.00002
Cl4 0.00172 0.00010 -0.00088
Cl5 -0.00023 0.00064 0.00040
Cl6 0.00025 -0.00109 0.00061
Cl7 -0.00087 0.00108 0.00037
Cl8 -0.00134 0.00092 -0.00064
Cl9 0.00063 -0.00015 0.00027
Cl10 -0.00298 0.00251 -0.00028
Cl11 0.00090 -0.00212 0.00176
Cl12 0.00032 0.00061 -0.00006
Cl13 0.00296 0.00232 -0.00385
Cl14 -0.03579 -0.08026 -0.00169
Cl15 -0.00066 0.01109 0.00244
Cl16 -0.00309 0.00200 0.00082
Cl17 0.00025 -0.00046 0.00142
Cl18 0.00263 0.00227 -0.00021
Cl19 -0.00072 0.00000 0.00084
Cl20 0.00076 -0.00074 0.00006
Cl21 -0.00076 0.00054 0.00012
Cl22 0.00044 0.00098 -0.00048
Cl23 0.00147 -0.00032 -0.00040
Cl24 -0.00056 -0.00148 0.00007
Co1 -0.00144 -0.00218 0.00008
Co2 -0.00064 -0.00087 0.00022
Co3 0.00043 0.00087 -0.00189
Co4 0.03596 0.05164 -0.00420
Tl1 -0.00015 -0.00181 0.00042
Tl2 -0.00112 0.00006 0.00059
Tl3 0.00285 -0.00223 0.00078
Tl4 -0.00018 0.00161 -0.00083
Rb1 0.00119 0.00845 0.00282
Rb2 0.00031 0.00042 -0.00074
Rb3 -0.00082 -0.00030 0.00089
Rb4 0.00019 0.00215 -0.00100
Cs1 -0.00119 0.00157 0.00316
Cs2 -0.00122 0.00110 -0.00055
Cs3 0.00050 -0.00015 -0.00005
Cs4 -0.00070 -0.00028 -0.00086

Cl14 moved by 0.00377 -0.01452 -0.00001
Cl1 0.00027 0.00048 0.00118
Cl2 0.00037 0.00082 0.00027
Cl3 0.00091 -0.00047 -0.00080
Cl4 0.00157 -0.00033 0.00008
Cl5 0.00059 -0.00135 0.00115
Cl6 0.00064 0.00020 0.00047
Cl7 -0.00030 -0.00040 -0.00004
Cl8 -0.00072 0.00050 -0.00007
Cl9 -0.00020 -0.00075 -0.00001
Cl10 0.00316 -0.00030 -0.00097
Cl11 0.00173 -0.00119 -0.00065
Cl12 0.00066 -0.00248 -0.00026
Cl13 -0.00278 -0.00360 0.00522
Cl14 0.03356 0.08076 0.00263
Cl15 0.00220 -0.01131 -0.00470
Cl16 0.00411 -0.00290 -0.00312
Cl17 0.00021 0.00011 0.00004
Cl18 -0.00212 -0.00363 0.00276
Cl19 -0.00023 -0.00066 0.00037
Cl20 -0.00422 0.00166 -0.00107
Cl21 -0.00021 0.00036 -0.00082
Cl22 0.00012 0.00068 0.00017
Cl23 0.00072 -0.00148 -0.00061
Cl24 -0.00125 -0.00180 -0.00106
Co1 0.00039 0.00133 -0.00022
Co2 -0.00161 -0.00010 -0.00042
Co3 -0.00149 -0.00085 0.00121
Co4 -0.03314 -0.04973 0.00353
Tl1 -0.00020 0.00321 -0.00031
Tl2 -0.00134 -0.00084 -0.00153
Tl3 -0.00328 0.00352 0.00174
Tl4 0.00030 0.00210 0.00095
Rb1 -0.00086 -0.00797 -0.00329
Rb2 0.00046 0.00052 0.00034
Rb3 0.00011 0.00057 0.00029
Rb4 0.00006 -0.00131 -0.00032
Cs1 0.00139 -0.00094 -0.00231
Cs2 -0.00077 -0.00132 -0.00030
Cs3 0.00162 -0.00159 0.00008
Cs4 -0.00043 0.00048 0.00038

Cl14 moved by -0.00327 -0.00759 0.01252
Cl1 -0.00018 0.00031 0.00133
Cl2 0.00041 0.00067 0.00045
Cl3 0.00099 -0.00023 -0.00045
Cl4 0.00165 -0.00043 0.00045
Cl5 0.00054 -0.00078 0.00065
Cl6 0.00023 -0.00009 0.00067
Cl7 -0.00054 -0.00022 -0.00002
Cl8 -0.00090 0.00003 0.00045
Cl9 -0.00001 -0.00060 -0.00003
Cl10 0.00040 0.00184 -0.00120
Cl11 0.00044 -0.00074 0.00226
Cl12 0.00049 -0.00209 -0.00032
Cl13 -0.00349 -0.00677 0.00603
Cl14 0.04459 0.05973 -0.01952
Cl15 0.00249 -0.00416 -0.00433
Cl16 0.00064 -0.00008 -0.00202
Cl17 0.00050 0.00015 0.00140
Cl18 -0.00264 -0.00457 0.00271
Cl19 -0.00059 0.00004 0.00118
Cl20 -0.00459 0.00059 -0.00300
Cl21 -0.00044 0.00085 -0.00032
Cl22 0.00019 0.00038 0.00058
Cl23 0.00069 -0.00135 -0.00071
Cl24 -0.00083 -0.00107 -0.00047
Co1 0.00059 0.00151 -0.00052
Co2 -0.00127 -0.00004 -0.00082
Co3 0.00049 -0.00127 -0.00019
Co4 -0.03411 -0.04523 0.00930
Tl1 -0.00032 0.00249 0.00001
Tl2 -0.00112 -0.00032 -0.00239
Tl3 -0.00211 0.00155 0.00181
Tl4 0.00004 0.00168 -0.00051
Rb1 -0.00017 -0.00058 0.00007
Rb2 0.00046 0.00028 -0.00002
Rb3 0.00044 0.00063 0.00046
Rb4 -0.00050 -0.00068 0.00020
Cs1 -0.00291 0.00053 0.00583
Cs2 -0.00104 -0.00091 0.00055
Cs3 0.00203 -0.00125 0.00060
Cs4 -0.00052 0.00019 -0.00015

Cl14 moved by 0.00327 0.00759 -0.01252
Cl1 0.00012 0.00006 0.00094
Cl2 -0.00004 0.00162 -0.00081
Cl3 0.00095 -0.00009 -0.00032
Cl4 0.00164 0.00020 -0.00126
Cl5 -0.00017 0.00009 0.00090
Cl6 0.00066 -0.00082 0.00041
Cl7 -0.00063 0.00090 0.00035
Cl8 -0.00118 0.00139 -0.00116
Cl9 0.00044 -0.00030 0.00029
Cl10 -0.00013 0.00034 -0.00006
Cl11 0.00220 -0.00260 -0.00118
Cl12 0.00050 0.00022 -0.00001
Cl13 0.00373 0.00560 -0.00471
Cl14 -0.04614 -0.05991 0.01938
Cl15 -0.00096 0.00368 0.00200
Cl16 0.00026 -0.00075 -0.00022
Cl17 -0.00003 -0.00050 0.00008
Cl18 0.00311 0.00315 -0.00015
Cl19 -0.00036 -0.00070 0.00005
Cl20 0.00113 0.00032 0.00203
Cl21 -0.00052 0.00006 -0.00039
Cl22 0.00037 0.00129 -0.00087
Cl23 0.00150 -0.00045 -0.00029
Cl24 -0.00098 -0.00221 -0.00051
Co1 -0.00164 -0.00235 0.00039
Co2 -0.00096 -0.00093 0.00061
Co3 -0.00154 0.00131 -0.00052
Co4 0.03637 0.04732 -0.00933
Tl1 -0.00002 -0.00112 0.00008
Tl2 -0.00135 -0.00045 0.00145
Tl3 0.00165 -0.00026 0.00072
Tl4 0.00007 0.00203 0.00061
Rb1 0.00060 0.00160 -0.00030
Rb2 0.00031 0.00066 -0.00037
Rb3 -0.00116 -0.00037 0.00072
Rb4 0.00069 0.00158 -0.00159
Cs1 0.00292 0.00018 -0.00468
Cs2 -0.00092 0.00068 -0.00137
Cs3 0.00011 -0.00049 -0.00056
Cs4 -0.00061 0.00001 -0.00033

Cl15 moved by 0.01500 -0.00005 0.00014
Cl1 0.00023 0.00025 0.00135
Cl2 0.00034 0.00130 0.00013
Cl3 0.00194 -0.00075 0.00028
Cl4 0.00177 -0.00012 -0.00044
Cl5 0.00345 -0.00325 0.00637
Cl6 0.00050 -0.00067 0.00026
Cl7 0.00213 -0.00037 -0.00006
Cl8 -0.00179 0.00076 -0.00050
Cl9 0.00035 -0.00042 0.00010
Cl10 0.00622 0.00602 0.00160
Cl11 0.00161 -0.00199 -0.00042
Cl12 0.00219 -0.00776 -0.00230
Cl13 0.00075 -0.00168 -0.00832
Cl14 -0.00328 -0.00140 0.00011
Cl15 -0.05406 0.03082 0.01265
Cl16 0.00022 -0.00023 -0.00103
Cl17 0.00042 -0.00125 0.00431
Cl18 0.00065 -0.00085 0.00131
Cl19 -0.00093 0.00031 0.00009
Cl20 0.00551 -0.00439 -0.00032
Cl21 0.00392 -0.00002 -0.00644
Cl22 0.00013 0.00025 -0.00025
Cl23 0.00186 0.00069 -0.00016
Cl24 -0.00069 -0.00114 -0.00016
Co1 -0.00179 -0.00016 0.00009
Co2 -0.00079 -0.00048 -0.00085
Co3 -0.00025 0.00013 0.00056
Co4 0.01759 -0.01573 -0.00947
Tl1 0.00186 -0.00068 0.00036
Tl2 -0.00166 0.00097 0.00191
Tl3 0.01333 -0.00119 0.00184
Tl4 -0.00025 0.00206 -0.00178
Rb1 -0.00004 0.00178 -0.00036
Rb2 -0.00129 0.00009 -0.00074
Rb3 -0.00242 -0.00033 0.00068
Rb4 0.00135 -0.00027 -0.00115
Cs1 0.00088 -0.00068 0.00077
Cs2 -0.00070 0.00130 -0.00086
Cs3 0.00037 -0.00113 0.00001
Cs4 0.00036 0.00019 0.00085

Cl15 moved by -0.01500 0.00005 -0.00014
Cl1 -0.00029 0.00012 0.00093
Cl2 0.00003 0.00099 -0.00049
Cl3 -0.00001 0.00042 -0.00106
Cl4 0.00152 -0.00011 -0.00037
Cl5 -0.00314 0.00263 -0.00499
Cl6 0.00038 -0.00023 0.00081
Cl7 -0.00329 0.00106 0.00038
Cl8 -0.00027 0.00067 -0.00021
Cl9 0.00007 -0.00048 0.00016
Cl10 -0.00612 -0.00397 -0.00292
Cl11 0.00102 -0.00132 0.00155
Cl12 -0.00122 0.00606 0.00202
Cl13 -0.00065 0.00040 0.00973
Cl14 0.00305 0.00321 0.00045
Cl15 0.05726 -0.03076 -0.01435
Cl16 0.00071 -0.00063 -0.00123
Cl17 0.00003 0.00090 -0.00284
Cl18 -0.00011 -0.00046 0.00122
Cl19 -0.00002 -0.00098 0.00114
Cl20 -0.00888 0.00525 -0.00068
Cl21 -0.00497 0.00093 0.00593
Cl22 0.00043 0.00141 -0.00005
Cl23 0.00033 -0.00248 -0.00083
Cl24 -0.00113 -0.00215 -0.00083
Co1 0.00074 -0.00071 -0.00023
Co2 -0.00144 -0.00048 0.00065
Co3 -0.00082 -0.00009 -0.00127
Co4 -0.01637 0.01488 0.00829
Tl1 -0.00222 0.00208 -0.00028
Tl2 -0.00080 -0.00176 -0.00287
Tl3 -0.01558 0.00302 0.00071
Tl4 0.00037 0.00165 0.00190
Rb1 0.00047 -0.00081 0.00012
Rb2 0.00207 0.00086 0.00033
Rb3 0.00172 0.00059 0.00052
Rb4 -0.00109 0.00107 -0.00009
Cs1 -0.00071 0.00133 0.00009
Cs2 -0.00133 -0.00150 -0.00003
Cs3 0.00176 -0.00058 0.00002
Cs4 -0.00152 0.00000 -0.00135

Cl15 moved by -0.00377 0.01452 0.00001
Cl1 -0.00009 0.00048 0.00068
Cl2 0.00018 0.00135 -0.00023
Cl3 0.00016 0.00039 -0.00091
Cl4 0.00190 -0.00014 -0.00013
Cl5 -0.00269 0.00072 -0.00324
Cl6 0.00020 -0.00014 0.00115
Cl7 -0.00202 0.00043 0.00020
Cl8 -0.00097 0.00027 -0.00113
Cl9 0.00086 -0.00024 -0.00001
Cl10 -0.00024 -0.00150 -0.00135
Cl11 0.00084 -0.00135 0.00133
Cl12 -0.00351 0.00753 0.00247
Cl13 -0.00227 -0.00170 0.00896
Cl14 0.00229 0.01294 0.00318
Cl15 0.04372 -0.06925 -0.03309
Cl16 0.00018 0.00062 -0.00092
Cl17 -0.00058 0.00112 -0.00397
Cl18 0.00038 0.00018 0.00108
Cl19 0.00027 0.00025 -0.00014
Cl20 -0.00806 0.00321 -0.00071
Cl21 -0.00291 -0.00042 0.00285
Cl22 0.00047 0.00117 -0.00033
Cl23 0.00242 0.00039 -0.00024
Cl24 -0.00085 -0.00199 -0.00059
Co1 -0.00113 -0.00061 -0.00046
Co2 -0.00115 -0.00087 0.00071
Co3 -0.00017 -0.00067 -0.00092
Co4 -0.02319 0.03941 0.02048
Tl1 -0.00095 0.00304 -0.00080
Tl2 -0.00085 -0.00128 -0.00271
Tl3 -0.00189 0.00455 0.00194
Tl4 -0.00058 0.00145 0.00260
Rb1 0.00049 -0.00129 -0.00007
Rb2 0.00131 0.00103 0.00033
Rb3 0.00104 0.00093 0.00028
Rb4 -0.00119 0.00100 -0.00174
Cs1 -0.00113 0.00018 0.00172
Cs2 -0.00084 -0.00205 0.00018
Cs3 0.00117 -0.00157 -0.00007
Cs4 -0.00061 0.00243 0.00362

Cl15 moved by 0.00377 -0.01452 -0.00001
Cl1 0.00004 -0.00012 0.00158
Cl2 0.00018 0.00095 -0.00013
Cl3 0.00178 -0.00072 0.00014
Cl4 0.00138 -0.00008 -0.00068
Cl5 0.00304 -0.00141 0.00472
Cl6 0.00070 -0.00076 -0.00007
Cl7 0.00086 0.00025 0.00014
Cl8 -0.00110 0.00115 0.00041
Cl9 -0.00042 -0.00066 0.00027
Cl10 0.00052 0.00372 0.00010
Cl11 0.00179 -0.00196 -0.00022
Cl12 0.00436 -0.00915 -0.00271
Cl13 0.00242 0.00047 -0.00756
Cl14 -0.00258 -0.01147 -0.00273
Cl15 -0.04399 0.07142 0.03280
Cl16 0.00075 -0.00147 -0.00134
Cl17 0.00107 -0.00149 0.00550
Cl18 0.00017 -0.00150 0.00145
Cl19 -0.00122 -0.00091 0.00136
Cl20 0.00472 -0.00229 -0.00028
Cl21 0.00197 0.00130 -0.00354
Cl22 0.00009 0.00049 0.00003
Cl23 -0.00020 -0.00217 -0.00076
Cl24 -0.00097 -0.00129 -0.00040
Co1 0.00009 -0.00024 0.00032
Co2 -0.00108 -0.00010 -0.00090
Co3 -0.00090 0.00070 0.00023
Co4 0.02609 -0.04189 -0.02304
Tl1 0.00062 -0.00157 0.00079
Tl2 -0.00160 0.00050 0.00176
Tl3 0.00103 -0.00322 0.00059
Tl4 0.00070 0.00226 -0.00250
Rb1 -0.00005 0.00229 -0.00015
Rb2 -0.00054 -0.00010 -0.00073
Rb3 -0.00176 -0.00067 0.00091
Rb4 0.00147 -0.00020 0.00050
Cs1 0.00132 0.00046 -0.00087
Cs2 -0.00120 0.00186 -0.00108
Cs3 0.00096 -0.00016 0.00010
Cs4 -0.00049 -0.00222 -0.00400

Cl15 moved by -0.00327 -0.00759 0.01252
Cl1 -0.00011 -0.00003 0.00127
Cl2 0.00042 0.00156 0.00001
Cl3 0.00157 -0.00050 -0.00006
Cl4 0.00185 0.00011 -0.00041
Cl5 0.00280 -0.00113 0.00145
Cl6 0.00009 -0.00046 0.00082
Cl7 -0.00099 0.00056 0.00003
Cl8 -0.00025 0.00098 0.00078
Cl9 -0.00073 -0.00080 0.00026
Cl10 -0.00154 0.00057 -0.00188
Cl11 0.00137 -0.00153 0.00104
Cl12 0.00078 -0.00064 -0.00080
Cl13 -0.00314 0.00221 0.00806
Cl14 0.00024 -0.00149 -0.00231
Cl15 0.00876 0.00011 -0.02721
Cl16 0.00084 -0.00179 -0.00141
Cl17 0.00168 -0.00240 0.00612
Cl18 0.00013 -0.00085 0.00124
Cl19 -0.00120 -0.00162 0.00225
Cl20 -0.00167 0.00121 -0.00152
Cl21 -0.00411 0.00155 0.00260
Cl22 -0.00015 0.00008 0.00027
Cl23 0.00046 -0.00169 -0.00109
Cl24 -0.00087 -0.00145 -0.00006
Co1 -0.00005 -0.00060 0.00008
Co2 -0.00186 -0.00024 -0.00040
Co3 -0.00076 0.00056 -0.00102
Co4 -0.00463 0.00291 0.00648
Tl1 -0.00093 -0.00015 0.00275
Tl2 -0.00104 -0.00128 -0.00175
Tl3 0.00055 -0.00115 0.00372
Tl4 0.00123 0.00270 -0.00265
Rb1 0.00005 0.00082 0.00000
Rb2 0.00055 0.00054 -0.00019
Rb3 0.00015 -0.00005 0.00068
Rb4 -0.00052 -0.00030 -0.00092
Cs1 0.00088 0.00187 -0.00053
Cs2 -0.00123 0.00009 -0.00025
Cs3 0.00139 -0.00045 0.00011
Cs4 -0.00001 0.00216 0.00444

Cl15 moved by 0.00327 0.00759 -0.01252
Cl1 0.00006 0.00041 0.00099
Cl2 -0.00004 0.00073 -0.00038
Cl3 0.00037 0.00016 -0.00070
Cl4 0.00145 -0.00034 -0.00041
Cl5 -0.00246 0.00044 0.00010
Cl6 0.00079 -0.00043 0.00026
Cl7 -0.00017 0.00013 0.00029
Cl8 -0.00184 0.00043 -0.00150
Cl9 0.00118 -0.00010 0.00001
Cl10 0.00181 0.00164 0.00062
Cl11 0.00126 -0.00179 0.00008
Cl12 0.00021 -0.00124 0.00048
Cl13 0.00336 -0.00354 -0.00678
Cl14 -0.00047 0.00322 0.00283
Cl15 -0.00740 -0.00108 0.02480
Cl16 0.00009 0.00096 -0.00084
Cl17 -0.00115 0.00198 -0.00453
Cl18 0.00042 -0.00045 0.00128
Cl19 0.00026 0.00099 -0.00106
Cl20 -0.00177 -0.00026 0.00054
Cl21 0.00309 -0.00062 -0.00327
Cl22 0.00072 0.00157 -0.00058
Cl23 0.00174 -0.00012 0.00011
Cl24 -0.00094 -0.00182 -0.00093
Co1 -0.00100 -0.00026 -0.00021
Co2 -0.00037 -0.00072 0.00020
Co3 -0.00030 -0.00054 0.00032
Co4 0.00521 -0.00238 -0.00676
Tl1 0.00066 0.00175 -0.00293
Tl2 -0.00142 0.00050 0.00081
Tl3 -0.00088 0.00244 -0.00119
Tl4 -0.00113 0.00101 0.00276
Rb1 0.00038 0.00017 -0.00024
Rb2 0.00022 0.00040 -0.00020
Rb3 -0.00087 0.00031 0.00050
Rb4 0.00080 0.00110 -0.00033
Cs1 -0.00069 -0.00122 0.00140
Cs2 -0.00080 -0.00029 -0.00064
Cs3 0.00074 -0.00128 -0.00008
Cs4 -0.00109 -0.00187 -0.00482

Cl16 moved by 0.01500 -0.00005 0.00014
Cl1 -0.00023 0.00020 0.00165
Cl2 0.00025 0.00134 -0.00020
Cl3 0.00125 0.00011 -0.00001
Cl4 0.00185 -0.00033 0.00002
Cl5 -0.00007 0.00024 0.00060
Cl6 0.00028 0.00205 -0.00148
Cl7 -0.00033 0.00033 0.00016
Cl8 -0.00128 0.00060 -0.00057
Cl9 0.00071 -0.00051 0.00012
Cl10 0.00056 0.00196 -0.00041
Cl11 0.00241 -0.00477 0.00585
Cl12 0.00108 0.00053 -0.00130
Cl13 0.00004 -0.00152 0.00069
Cl14 0.00209 -0.00225 -0.00081
Cl15 0.00052 -0.00057 -0.00100
Cl16 -0.03838 -0.00455 0.01002
Cl17 0.00048 -0.00027 0.00058
Cl18 0.00101 -0.00089 0.00119
Cl19 0.00086 -0.00275 -0.00543
Cl20 -0.00232 0.00077 -0.00036
Cl21 -0.00047 0.00072 -0.00044
Cl22 0.00042 0.00058 -0.00032
Cl23 0.00275 -0.00243 0.00139
Cl24 -0.00027 -0.00174 -0.00064
Co1 -0.00135 -0.00036 -0.00026
Co2 -0.00082 -0.00076 -0.00051
Co3 0.00726 0.00538 -0.01058
Co4 0.00151 0.00159 -0.00033
Tl1 0.00194 -0.00131 -0.00062
Tl2 -0.00074 0.00020 -0.00035
Tl3 -0.00069 -0.00084 0.00128
Tl4 -0.00168 0.00236 0.00029
Rb1 0.01033 0.00228 0.00095
Rb2 0.00023 0.00030 -0.00052
Rb3 -0.00049 -0.00018 0.00050
Rb4 -0.00020 0.00058 -0.00074
Cs1 -0.00010 0.00043 0.00080
Cs2 -0.00070 -0.00006 -0.00097
Cs3 0.01284 0.00352 0.00174
Cs4 -0.00056 0.00002 0.00005

Cl16 moved by -0.01500 0.00005 -0.00014
Cl1 0.00017 0.00017 0.00062
Cl2 0.00011 0.00095 -0.00015
Cl3 0.00070 -0.00043 -0.00076
Cl4 0.00143 0.00010 -0.00082
Cl5 0.00043 -0.00093 0.00094
Cl6 0.00057 -0.00296 0.00256
Cl7 -0.00086 0.00036 0.00018
Cl8 -0.00078 0.00082 -0.00015
Cl9 -0.00029 -0.00040 0.00013
Cl10 -0.00031 0.00026 -0.00084
Cl11 0.00024 0.00145 -0.00473
Cl12 -0.00010 -0.00242 0.00099
Cl13 0.00013 0.00027 0.00068
Cl14 -0.00239 0.00401 0.00137
Cl15 0.00100 0.00015 -0.00134
Cl16 0.03977 0.00378 -0.01272
Cl17 -0.00002 -0.00008 0.00090
Cl18 -0.00046 -0.00044 0.00134
Cl19 -0.00187 0.00210 0.00659
Cl20 -0.00108 0.00015 -0.00062
Cl21 -0.00049 0.00019 -0.00025
Cl22 0.00014 0.00108 0.00002
Cl23 -0.00053 0.00061 -0.00236
Cl24 -0.00155 -0.00155 -0.00036
Co1 0.00031 -0.00049 0.00011
Co2 -0.00141 -0.00021 0.00031
Co3 -0.00856 -0.00551 0.01028
Co4 -0.00081 -0.00131 -0.00015
Tl1 -0.00231 0.00267 0.00072
Tl2 -0.00173 -0.00097 -0.00060
Tl3 0.00024 0.00211 0.00122
Tl4 0.00183 0.00135 -0.00017
Rb1 -0.01065 -0.00147 -0.00125
Rb2 0.00054 0.00063 0.00012
Rb3 -0.00022 0.00044 0.00069
Rb4 0.00047 0.00022 -0.00049
Cs1 0.00029 0.00023 0.00004
Cs2 -0.00132 -0.00014 0.00003
Cs3 -0.01006 -0.00498 -0.00157
Cs4 -0.00056 0.00017 -0.00053

Cl16 moved by -0.00377 0.01452 0.00001
Cl1 0.00011 0.00000 0.00147
Cl2 0.00056 0.00152 -0.00023
Cl3 0.00095 -0.00035 -0.00028
Cl4 0.00128 0.00022 -0.00111
Cl5 0.00086 -0.00002 0.00038
Cl6 0.00324 0.00270 -0.00277
Cl7 -0.00056 0.00056 0.00009
Cl8 -0.00008 0.00100 0.00084
Cl9 -0.00057 -0.00126 0.00068
Cl10 0.00023 0.00169 -0.00058
Cl11 -0.00229 -0.00034 -0.00543
Cl12 0.00138 0.00010 -0.00161
Cl13 -0.00058 0.00373 0.00112
Cl14 -0.00306 0.00350 0.00146
Cl15 0.00101 0.00098 -0.00208
Cl16 0.00568 -0.03574 0.02916
Cl17 0.00010 -0.00026 0.00083
Cl18 0.00014 -0.00096 0.00135
Cl19 -0.00177 -0.00151 0.00420
Cl20 -0.00183 0.00247 0.00031
Cl21 -0.00033 0.00069 -0.00087
Cl22 0.00007 0.00097 0.00035
Cl23 -0.00145 0.00019 -0.00282
Cl24 -0.00107 -0.00230 -0.00058
Co1 0.00053 -0.00041 0.00037
Co2 -0.00197 -0.00042 -0.00047
Co3 0.00263 0.01871 -0.02801
Co4 0.00120 -0.00296 0.00050
Tl1 -0.00296 0.00512 0.00082
Tl2 -0.00093 -0.00166 0.00004
Tl3 -0.00092 -0.00053 0.00218
Tl4 0.00046 0.00277 -0.00076
Rb1 -0.00027 0.00112 -0.00034
Rb2 0.00046 0.00060 0.00004
Rb3 -0.00014 -0.00081 0.00044
Rb4 0.00007 -0.00037 -0.00060
Cs1 0.00018 0.00033 0.00002
Cs2 -0.00125 0.00080 0.00175
Cs3 0.00166 0.00004 -0.00037
Cs4 -0.00075 0.00010 0.00051

Cl16 moved by 0.00377 -0.01452 -0.00001
Cl1 -0.00017 0.00036 0.00079
Cl2 -0.00019 0.00077 -0.00014
Cl3 0.00099 0.00002 -0.00049
Cl4 0.00201 -0.00046 0.00030
Cl5 -0.00051 -0.00067 0.00118
Cl6 -0.00235 -0.00361 0.00385
Cl7 -0.00061 0.00014 0.00024
Cl8 -0.00201 0.00042 -0.00158
Cl9 0.00102 0.00038 -0.00043
Cl10 0.00001 0.00051 -0.00067
Cl11 0.00492 -0.00303 0.00654
Cl12 -0.00042 -0.00198 0.00131
Cl13 0.00076 -0.00509 0.00024
Cl14 0.00272 -0.00177 -0.00089
Cl15 0.00048 -0.00141 -0.00024
Cl16 -0.00510 0.03561 -0.03073
Cl17 0.00037 -0.00009 0.00065
Cl18 0.00041 -0.00034 0.00117
Cl19 0.00078 0.00091 -0.00298
Cl20 -0.00156 -0.00151 -0.00126
Cl21 -0.00063 0.00022 0.00018
Cl22 0.00049 0.00070 -0.00066
Cl23 0.00371 -0.00202 0.00188
Cl24 -0.00075 -0.00098 -0.00041
Co1 -0.00160 -0.00045 -0.00050
Co2 -0.00024 -0.00055 0.00027
Co3 -0.00348 -0.01882 0.02665
Co4 -0.00047 0.00326 -0.00102
Tl1 0.00279 -0.00423 -0.00084
Tl2 -0.00154 0.00090 -0.00097
Tl3 0.00049 0.00180 0.00033
Tl4 -0.00032 0.00093 0.00087
Rb1 0.00074 -0.00014 0.00012
Rb2 0.00031 0.00034 -0.00045
Rb3 -0.00058 0.00108 0.00075
Rb4 0.00021 0.00119 -0.00062
Cs1 0.00001 0.00033 0.00083
Cs2 -0.00077 -0.00102 -0.00264
Cs3 0.00044 -0.00179 0.00040
Cs4 -0.00038 0.00010 -0.00100

Cl16 moved by -0.00327 -0.00759 0.01252
Cl1 0.00044 0.00051 0.00140
Cl2 -0.00009 0.00050 0.00033
Cl3 0.00086 0.00013 -0.00050
Cl4 0.00227 -0.00063 0.00104
Cl5 -0.00006 -0.00084 0.00040
Cl6 -0.00304 -0.00671 0.00436
Cl7 -0.00059 0.00003 0.00016
Cl8 -0.00129 0.00062 -0.00100
Cl9 0.00025 0.00018 -0.00098
Cl10 0.00003 0.00097 -0.00055
Cl11 0.00778 -0.00587 0.00773
Cl12 -0.00182 -0.00512 0.00247
Cl13 0.00055 -0.00259 -0.00011
Cl14 -0.00049 0.00197 -0.00029
Cl15 0.00079 -0.00049 -0.00090
Cl16 0.02137 0.04699 -0.11412
Cl17 -0.00039 0.00023 0.00188
Cl18 0.00017 -0.00046 0.00146
Cl19 -0.00838 0.00596 0.00933
Cl20 -0.00145 0.00054 -0.00093
Cl21 -0.00069 -0.00032 0.00150
Cl22 -0.00020 0.00154 0.00038
Cl23 0.00512 -0.00305 0.00205
Cl24 -0.00127 -0.00123 -0.00073
Co1 -0.00206 -0.00010 -0.00104
Co2 -0.00093 -0.00048 -0.00054
Co3 -0.01342 -0.03883 0.08129
Co4 -0.00035 0.00013 0.00028
Tl1 -0.00051 0.00138 0.00225
Tl2 -0.00162 0.00142 -0.00213
Tl3 0.00064 0.00346 0.00048
Tl4 0.00393 -0.00036 0.00047
Rb1 -0.00128 -0.00022 0.00089
Rb2 0.00016 0.00010 -0.00106
Rb3 -0.00031 0.00111 0.00119
Rb4 0.00008 0.00112 -0.00019
Cs1 0.00011 -0.00024 -0.00044
Cs2 -0.00196 0.00082 0.00519
Cs3 -0.00221 -0.00283 0.00078
Cs4 -0.00016 0.00067 -0.00180

Cl16 moved by 0.00327 0.00759 -0.01252
Cl1 -0.00049 -0.00015 0.00086
Cl2 0.00046 0.00181 -0.00068
Cl3 0.00108 -0.00045 -0.00027
Cl4 0.00101 0.00041 -0.00183
Cl5 0.00043 0.00014 0.00113
Cl6 0.00397 0.00587 -0.00334
Cl7 -0.00060 0.00065 0.00018
Cl8 -0.00078 0.00081 0.00029
Cl9 0.00019 -0.00108 0.00126
Cl10 0.00023 0.00123 -0.00071
Cl11 -0.00520 0.00258 -0.00668
Cl12 0.00272 0.00313 -0.00270
Cl13 -0.00039 0.00133 0.00149
Cl14 0.00024 -0.00030 0.00082
Cl15 0.00073 0.00008 -0.00146
Cl16 -0.02136 -0.05079 0.11851
Cl17 0.00086 -0.00057 -0.00041
Cl18 0.00039 -0.00086 0.00105
Cl19 0.00749 -0.00669 -0.00819
Cl20 -0.00195 0.00037 -0.00005
Cl21 -0.00027 0.00122 -0.00219
Cl22 0.00075 0.00012 -0.00067
Cl23 -0.00284 0.00121 -0.00302
Cl24 -0.00054 -0.00205 -0.00026
Co1 0.00100 -0.00077 0.00091
Co2 -0.00131 -0.00050 0.00034
Co3 0.01325 0.04185 -0.08889
Co4 0.00107 0.00017 -0.00078
Tl1 0.00015 0.00000 -0.00215
Tl2 -0.00084 -0.00220 0.00119
Tl3 -0.00108 -0.00215 0.00206
Tl4 -0.00383 0.00408 -0.00038
Rb1 0.00170 0.00121 -0.00114
Rb2 0.00061 0.00084 0.00066
Rb3 -0.00040 -0.00085 -0.00001
Rb4 0.00020 -0.00032 -0.00105
Cs1 0.00009 0.00090 0.00129
Cs2 -0.00011 -0.00091 -0.00578
Cs3 0.00434 0.00109 -0.00072
Cs4 -0.00097 -0.00046 0.00132

Cl17 moved by 0.01500 -0.00005 0.00014
Cl1 0.00103 -0.00003 0.00072
Cl2 -0.00015 0.00052 -0.00022
Cl3 0.00543 -0.00271 0.00294
Cl4 0.00180 0.00031 -0.00041
Cl5 0.00031 -0.00046 0.00113
Cl6 0.00033 -0.00082 0.00044
Cl7 -0.00042 0.00056 -0.00003
Cl8 -0.00028 0.00070 -0.00042
Cl9 -0.00039 -0.00070 0.00026
Cl10 0.00025 0.00089 -0.00047
Cl11 0.00208 -0.00162 0.00082
Cl12 0.00050 -0.00103 -0.00008
Cl13 0.00011 -0.00051 0.00059
Cl14 -0.00022 0.00085 0.00057
Cl15 0.00098 -0.00105 0.00012
Cl16 0.00071 -0.00049 -0.00183
Cl17 -0.03114 -0.00481 0.00296
Cl18 0.00051 -0.00015 0.00141
Cl19 0.00423 -0.00170 -0.00347
Cl20 -0.00130 0.00040 -0.00263
Cl21 0.00027 0.00042 -0.00012
Cl22 -0.00060 0.00439 -0.00193
Cl23 0.00096 -0.00093 -0.00053
Cl24 -0.00188 -0.00007 0.00180
Co1 -0.00061 -0.00089 0.00018
Co2 -0.00229 0.00122 0.00047
Co3 -0.00168 0.00172 0.00023
Co4 0.00088 0.00022 -0.00018
Tl1 -0.00032 0.00029 0.00046
Tl2 -0.00164 -0.00069 -0.00055
Tl3 -0.00064 0.00097 0.00071
Tl4 0.00434 0.00293 -0.00216
Rb1 0.00006 0.00026 -0.00063
Rb2 0.01101 0.00331 0.00006
Rb3 -0.00015 0.00020 0.00080
Rb4 0.00000 0.00028 -0.00074
Cs1 0.00633 0.00295 0.00098
Cs2 -0.00016 -0.00134 -0.00090
Cs3 0.00113 -0.00079 0.00008
Cs4 0.00065 -0.00261 -0.00041

Cl17 moved by -0.01500 0.00005 -0.00014
Cl1 -0.00110 0.00038 0.00154
Cl2 0.00051 0.00178 -0.00013
Cl3 -0.00344 0.00236 -0.00364
Cl4 0.00148 -0.00053 -0.00039
Cl5 0.00006 -0.00023 0.00041
Cl6 0.00057 -0.00008 0.00064
Cl7 -0.00077 0.00012 0.00037
Cl8 -0.00179 0.00072 -0.00029
Cl9 0.00082 -0.00021 0.00005
Cl10 0.00000 0.00132 -0.00080
Cl11 0.00056 -0.00169 0.00029
Cl12 0.00049 -0.00084 -0.00024
Cl13 0.00006 -0.00076 0.00077
Cl14 -0.00004 0.00084 -0.00003
Cl15 0.00054 0.00064 -0.00248
Cl16 0.00021 -0.00035 -0.00042
Cl17 0.03128 0.00430 -0.00106
Cl18 0.00005 -0.00118 0.00111
Cl19 -0.00525 0.00104 0.00479
Cl20 -0.00209 0.00052 0.00163
Cl21 -0.00122 0.00050 -0.00058
Cl22 0.00121 -0.00266 0.00161
Cl23 0.00124 -0.00086 -0.00049
Cl24 0.00003 -0.00327 -0.00285
Co1 -0.00043 0.00002 -0.00032
Co2 0.00006 -0.00218 -0.00068
Co3 0.00062 -0.00169 -0.00093
Co4 -0.00016 0.00007 -0.00030
Tl1 -0.00003 0.00109 -0.00036
Tl2 -0.00083 -0.00010 -0.00039
Tl3 0.00019 0.00029 0.00182
Tl4 -0.00417 0.00090 0.00182
Rb1 0.00037 0.00073 0.00040
Rb2 -0.00957 -0.00214 -0.00049
Rb3 -0.00056 0.00006 0.00040
Rb4 0.00028 0.00053 -0.00049
Cs1 -0.00653 -0.00248 -0.00021
Cs2 -0.00189 0.00117 0.00000
Cs3 0.00100 -0.00093 -0.00004
Cs4 -0.00175 0.00281 -0.00008

Cl17 moved by -0.00377 0.01452 0.00001
Cl1 -0.00031 0.00006 0.00141
Cl2 0.00031 0.00245 -0.00006
Cl3 -0.00266 0.00048 -0.00276
Cl4 0.00236 0.00033 -0.00039
Cl5 0.00011 -0.00018 0.00037
Cl6 0.00009 -0.00033 0.00082
Cl7 -0.00046 0.00037 0.00005
Cl8 -0.00107 0.00086 -0.00046
Cl9 0.00016 -0.00160 0.00113
Cl10 0.00009 0.00103 -0.00070
Cl11 0.00140 -0.00151 0.00048
Cl12 0.00045 -0.00018 -0.00025
Cl13 0.00031 -0.00038 0.00006
Cl14 -0.00010 0.00056 0.00041
Cl15 -0.00032 0.00105 -0.00369
Cl16 0.00029 -0.00051 -0.00057
Cl17 0.00349 -0.03659 0.01730
Cl18 0.00047 -0.00044 0.00131
Cl19 -0.00194 -0.00118 0.00202
Cl20 -0.00159 -0.00002 -0.00046
Cl21 -0.00070 0.00061 -0.00063
Cl22 0.00403 0.01051 -0.00486
Cl23 0.00110 -0.00043 -0.00083
Cl24 0.00036 -0.00078 0.00390
Co1 -0.00079 -0.00089 0.00022
Co2 -0.00063 -0.00163 -0.00024
Co3 -0.00002 0.00003 -0.00067
Co4 0.00042 0.00055 0.00080
Tl1 -0.00030 0.00086 0.00056
Tl2 -0.00168 -0.00163 -0.00064
Tl3 0.00023 0.00014 0.00202
Tl4 -0.00003 0.01064 -0.01764
Rb1 0.00004 0.00076 0.00001
Rb2 0.00040 0.00095 -0.00041
Rb3 -0.00011 -0.00026 0.00129
Rb4 -0.00003 0.00000 -0.00065
Cs1 0.00140 0.00161 0.00041
Cs2 -0.00232 0.00621 0.00100
Cs3 0.00123 -0.00081 -0.00042
Cs4 -0.00366 0.00929 0.00074

Cl17 moved by 0.00377 -0.01452 -0.00001
Cl1 0.00026 0.00031 0.00085
Cl2 0.00006 -0.00013 -0.00028
Cl3 0.00462 -0.00078 0.00202
Cl4 0.00092 -0.00055 -0.00041
Cl5 0.00026 -0.00051 0.00116
Cl6 0.00080 -0.00059 0.00025
Cl7 -0.00073 0.00031 0.00029
Cl8 -0.00100 0.00056 -0.00025
Cl9 0.00027 0.00070 -0.00082
Cl10 0.00016 0.00118 -0.00056
Cl11 0.00123 -0.00181 0.00063
Cl12 0.00052 -0.00170 -0.00008
Cl13 -0.00014 -0.00089 0.00130
Cl14 -0.00016 0.00112 0.00013
Cl15 0.00181 -0.00144 0.00129
Cl16 0.00063 -0.00033 -0.00169
Cl17 -0.00281 0.03593 -0.01578
Cl18 0.00010 -0.00088 0.00121
Cl19 0.00102 0.00048 -0.00081
Cl20 -0.00182 0.00093 -0.00051
Cl21 -0.00026 0.00030 -0.00007
Cl22 -0.00354 -0.00895 0.00468
Cl23 0.00112 -0.00135 -0.00019
Cl24 -0.00218 -0.00258 -0.00489
Co1 -0.00027 0.00001 -0.00037
Co2 -0.00160 0.00064 0.00004
Co3 -0.00104 0.00003 -0.00002
Co4 0.00030 -0.00025 -0.00127
Tl1 -0.00005 0.00051 -0.00045
Tl2 -0.00078 0.00085 -0.00030
Tl3 -0.00066 0.00114 0.00050
Tl4 0.00010 -0.00667 0.01768
Rb1 0.00039 0.00023 -0.00024
Rb2 0.00031 -0.00003 -0.00001
Rb3 -0.00060 0.00052 -0.00010
Rb4 0.00031 0.00081 -0.00058
Cs1 -0.00118 -0.00092 0.00043
Cs2 0.00038 -0.00680 -0.00207
Cs3 0.00090 -0.00092 0.00046
Cs4 0.00235 -0.00848 -0.00118

Cl17 moved by -0.00327 -0.00759 0.01252
Cl1 -0.00025 0.00075 0.00016
Cl2 0.00021 0.00033 -0.00057
Cl3 0.00661 -0.00206 0.00074
Cl4 0.00072 -0.00073 -0.00118
Cl5 0.00035 -0.00072 0.00189
Cl6 0.00063 0.00000 0.00052
Cl7 -0.00088 0.00006 0.00037
Cl8 -0.00111 0.00051 -0.00049
Cl9 0.00047 0.00119 -0.00541
Cl10 0.00023 0.00121 -0.00029
Cl11 0.00096 -0.00166 0.00052
Cl12 0.00080 -0.00122 -0.00008
Cl13 -0.00015 -0.00121 0.00253
Cl14 0.00079 0.00181 0.00150
Cl15 0.00413 -0.00384 0.00370
Cl16 0.00030 -0.00031 -0.00002
Cl17 0.01206 0.03600 -0.09662
Cl18 0.00019 -0.00076 0.00123
Cl19 -0.00677 0.00199 0.00374
Cl20 -0.00486 0.00118 0.00568
Cl21 -0.00039 0.00001 -0.00087
Cl22 -0.00450 -0.01601 0.00344
Cl23 0.00096 -0.00122 -0.00022
Cl24 0.00186 0.00671 0.00478
Co1 -0.00025 0.00016 0.00028
Co2 -0.00143 0.00050 0.00169
Co3 0.00004 -0.00184 -0.00161
Co4 -0.00048 0.00016 -0.00484
Tl1 0.00023 0.00155 -0.00174
Tl2 -0.00038 0.00107 -0.00004
Tl3 -0.00195 0.00140 0.00058
Tl4 -0.00331 -0.01872 0.08196
Rb1 -0.00005 0.00053 -0.00117
Rb2 -0.00140 -0.00009 0.00095
Rb3 -0.00059 0.00074 -0.00103
Rb4 -0.00020 -0.00025 -0.00108
Cs1 -0.00343 -0.00190 0.00117
Cs2 -0.00081 -0.00326 -0.00021
Cs3 0.00152 -0.00122 -0.00099
Cs4 0.00018 -0.00085 0.00102

Cl17 moved by 0.00327 0.00759 -0.01252
Cl1 0.00019 -0.00039 0.00210
Cl2 0.00015 0.00198 0.00021
Cl3 -0.00455 0.00171 -0.00151
Cl4 0.00255 0.00052 0.00037
Cl5 0.00001 0.00004 -0.00036
Cl6 0.00027 -0.00092 0.00055
Cl7 -0.00030 0.00062 -0.00003
Cl8 -0.00096 0.00091 -0.00023
Cl9 -0.00002 -0.00203 0.00546
Cl10 0.00002 0.00099 -0.00096
Cl11 0.00168 -0.00166 0.00060
Cl12 0.00019 -0.00064 -0.00024
Cl13 0.00032 -0.00007 -0.00117
Cl14 -0.00106 -0.00014 -0.00096
Cl15 -0.00273 0.00354 -0.00618
Cl16 0.00061 -0.00054 -0.00222
Cl17 -0.01152 -0.03526 0.09297
Cl18 0.00038 -0.00055 0.00129
Cl19 0.00567 -0.00261 -0.00247
Cl20 0.00157 -0.00030 -0.00681
Cl21 -0.00057 0.00090 0.00017
Cl22 0.00491 0.01716 -0.00369
Cl23 0.00124 -0.00057 -0.00080
Cl24 -0.00362 -0.00983 -0.00572
Co1 -0.00080 -0.00104 -0.00040
Co2 -0.00080 -0.00148 -0.00187
Co3 -0.00110 0.00187 0.00090
Co4 0.00121 0.00013 0.00437
Tl1 -0.00058 -0.00018 0.00183
Tl2 -0.00207 -0.00182 -0.00089
Tl3 0.00153 -0.00013 0.00193
Tl4 0.00343 0.02148 -0.07641
Rb1 0.00049 0.00046 0.00093
Rb2 0.00224 0.00105 -0.00133
Rb3 -0.00013 -0.00048 0.00221
Rb4 0.00048 0.00105 -0.00015
Cs1 0.00360 0.00255 -0.00035
Cs2 -0.00122 0.00308 -0.00069
Cs3 0.00061 -0.00050 0.00101
Cs4 -0.00131 0.00108 -0.00148

Cl18 moved by 0.01500 -0.00005 0.00014
Cl1 0.00160 -0.00153 -0.00009
Cl2 0.00037 0.00105 -0.00043
Cl3 0.00093 -0.00042 -0.00082
Cl4 0.00107 0.00234 -0.00372
Cl5 0.00011 -0.00067 0.00049
Cl6 0.00094 -0.00062 0.00098
Cl7 -0.00354 0.00201 0.00074
Cl8 -0.00141 0.00058 -0.00043
Cl9 0.00023 -0.00038 0.00162
Cl10 -0.00027 0.00133 -0.00073
Cl11 0.00110 -0.00184 0.00049
Cl12 0.00499 -0.00574 -0.00053
Cl13 0.00019 -0.00018 0.00076
Cl14 0.00179 0.00381 -0.00088
Cl15 0.00114 0.00000 -0.00111
Cl16 0.00122 -0.00038 -0.00104
Cl17 0.00046 0.00006 0.00082
Cl18 -0.06083 -0.05097 0.01438
Cl19 -0.00030 -0.00028 0.00092
Cl20 -0.00096 0.00045 -0.00034
Cl21 -0.00088 0.00047 -0.00030
Cl22 0.00061 0.00139 0.00042
Cl23 0.00924 0.00244 0.00101
Cl24 -0.00110 -0.00159 -0.00054
Co1 0.04135 0.04540 -0.00917
Co2 -0.00120 -0.00024 0.00102
Co3 -0.00090 -0.00001 -0.00051
Co4 -0.00089 -0.00103 -0.00043
Tl1 -0.00085 0.00016 -0.00073
Tl2 -0.00016 0.00081 -0.00179
Tl3 0.00202 0.00266 0.00195
Tl4 -0.00013 0.00158 -0.00112
Rb1 0.00284 0.00041 -0.00344
Rb2 0.00054 0.00013 -0.00007
Rb3 -0.00042 0.00003 0.00041
Rb4 0.00039 0.00040 0.00004
Cs1 0.00040 0.00118 0.00042
Cs2 -0.00343 -0.00033 -0.00071
Cs3 0.00529 -0.00210 0.00247
Cs4 -0.00151 -0.00038 -0.00001

Cl18 moved by -0.01500 0.00005 -0.00014
Cl1 -0.00171 0.00194 0.00238
Cl2 -0.00003 0.00127 0.00007
Cl3 0.00102 0.00011 0.00006
Cl4 0.00226 -0.00259 0.00287
Cl5 0.00026 -0.00003 0.00105
Cl6 -0.00003 -0.00030 0.00009
Cl7 0.00235 -0.00124 -0.00042
Cl8 -0.00067 0.00080 -0.00032
Cl9 0.00021 -0.00052 -0.00135
Cl10 0.00052 0.00088 -0.00053
Cl11 0.00153 -0.00146 0.00065
Cl12 -0.00388 0.00373 0.00020
Cl13 -0.00002 -0.00108 0.00062
Cl14 -0.00204 -0.00206 0.00139
Cl15 0.00038 -0.00041 -0.00122
Cl16 -0.00027 -0.00047 -0.00121
Cl17 0.00001 -0.00042 0.00066
Cl18 0.06251 0.05206 -0.01195
Cl19 -0.00066 -0.00040 0.00029
Cl20 -0.00244 0.00046 -0.00064
Cl21 -0.00009 0.00043 -0.00039
Cl22 -0.00005 0.00028 -0.00071
Cl23 -0.00714 -0.00429 -0.00201
Cl24 -0.00071 -0.00169 -0.00046
Co1 -0.04347 -0.04870 0.00953
Co2 -0.00101 -0.00074 -0.00122
Co3 -0.00019 0.00007 -0.00018
Co4 0.00162 0.00130 -0.00008
Tl1 0.00050 0.00122 0.00084
Tl2 -0.00229 -0.00158 0.00085
Tl3 -0.00242 -0.00137 0.00058
Tl4 0.00025 0.00213 0.00121
Rb1 -0.00237 0.00057 0.00307
Rb2 0.00024 0.00081 -0.00033
Rb3 -0.00029 0.00023 0.00077
Rb4 -0.00011 0.00040 -0.00127
Cs1 -0.00021 -0.00057 0.00040
Cs2 0.00137 0.00013 -0.00019
Cs3 -0.00332 0.00050 -0.00260
Cs4 0.00037 0.00058 -0.00047

Cl18 moved by -0.00377 0.01452 0.00001
Cl1 -0.00247 0.00132 0.00288
Cl2 0.00004 0.00060 -0.00005
Cl3 0.00072 0.00006 -0.00003
Cl4 0.00356 0.00179 -0.00499
Cl5 -0.00016 -0.00017 0.00125
Cl6 0.00009 0.00001 -0.00017
Cl7 -0.00178 0.01087 0.00297
Cl8 -0.00116 0.00033 0.00042
Cl9 0.00037 -0.00078 0.00136
Cl10 -0.00011 0.00275 -0.00044
Cl11 0.00105 -0.00124 0.00011
Cl12 -0.00344 0.00093 -0.00009
Cl13 0.00030 -0.00037 -0.00004
Cl14 0.00217 0.00378 -0.00099
Cl15 0.00047 0.00053 -0.00099
Cl16 0.00006 -0.00080 -0.00119
Cl17 0.00068 0.00011 0.00095
Cl18 -0.03340 -0.08183 0.00415
Cl19 -0.00039 -0.00010 0.00121
Cl20 -0.00139 0.00112 -0.00040
Cl21 -0.00099 0.00158 -0.00082
Cl22 0.00055 0.00087 0.00037
Cl23 0.00392 -0.00197 0.00000
Cl24 -0.00080 -0.00167 -0.00089
Co1 0.03397 0.05078 -0.00922
Co2 -0.00050 0.00032 -0.00162
Co3 0.00007 -0.00036 0.00003
Co4 -0.00055 -0.00159 -0.00019
Tl1 -0.00032 0.00064 -0.00071
Tl2 -0.00017 0.00005 0.00111
Tl3 0.00306 -0.00252 0.00087
Tl4 -0.00011 0.00206 -0.00111
Rb1 -0.00141 0.00181 0.00294
Rb2 0.00043 -0.00100 0.00020
Rb3 -0.00047 -0.00029 -0.00006
Rb4 0.00013 0.00032 0.00016
Cs1 0.00167 0.01049 0.00515
Cs2 -0.00151 0.00066 -0.00056
Cs3 -0.00115 0.00128 -0.00171
Cs4 -0.00102 -0.00041 0.00013

Cl18 moved by 0.00377 -0.01452 -0.00001
Cl1 0.00236 -0.00093 -0.00058
Cl2 0.00032 0.00170 -0.00031
Cl3 0.00122 -0.00037 -0.00073
Cl4 -0.00028 -0.00202 0.00418
Cl5 0.00053 -0.00052 0.00030
Cl6 0.00080 -0.00092 0.00124
Cl7 0.00057 -0.01037 -0.00271
Cl8 -0.00092 0.00108 -0.00113
Cl9 0.00007 -0.00012 -0.00108
Cl10 0.00036 -0.00054 -0.00082
Cl11 0.00158 -0.00207 0.00100
Cl12 0.00453 -0.00281 -0.00023
Cl13 -0.00013 -0.00090 0.00140
Cl14 -0.00238 -0.00205 0.00150
Cl15 0.00104 -0.00094 -0.00135
Cl16 0.00085 -0.00005 -0.00106
Cl17 -0.00021 -0.00047 0.00054
Cl18 0.03596 0.08169 -0.00226
Cl19 -0.00057 -0.00057 0.00002
Cl20 -0.00202 -0.00019 -0.00058
Cl21 0.00003 -0.00065 0.00011
Cl22 0.00002 0.00079 -0.00067
Cl23 -0.00165 0.00018 -0.00098
Cl24 -0.00101 -0.00161 -0.00010
Co1 -0.03715 -0.05328 0.00955
Co2 -0.00172 -0.00129 0.00141
Co3 -0.00112 0.00040 -0.00073
Co4 0.00127 0.00185 -0.00031
Tl1 -0.00003 0.00074 0.00080
Tl2 -0.00228 -0.00085 -0.00203
Tl3 -0.00352 0.00375 0.00165
Tl4 0.00022 0.00166 0.00120
Rb1 0.00184 -0.00079 -0.00319
Rb2 0.00035 0.00194 -0.00060
Rb3 -0.00024 0.00055 0.00125
Rb4 0.00015 0.00048 -0.00138
Cs1 -0.00136 -0.00934 -0.00403
Cs2 -0.00052 -0.00084 -0.00034
Cs3 0.00318 -0.00295 0.00165
Cs4 -0.00011 0.00060 -0.00060

Cl18 moved by -0.00327 -0.00759 0.01252
Cl1 -0.00030 0.00098 0.00062
Cl2 -0.00002 0.00154 -0.00003
Cl3 0.00084 0.00024 0.00011
Cl4 -0.00088 -0.00548 0.00578
Cl5 0.00028 -0.00007 0.00067
Cl6 0.00095 -0.00113 0.00153
Cl7 0.00122 -0.00431 -0.00296
Cl8 -0.00132 0.00145 0.00017
Cl9 0.00078 0.00018 0.00136
Cl10 0.00021 -0.00020 -0.00098
Cl11 0.00146 -0.00266 0.00150
Cl12 0.00096 -0.00015 -0.00085
Cl13 -0.00015 -0.00092 0.00188
Cl14 -0.00308 -0.00323 0.00148
Cl15 0.00081 -0.00081 -0.00138
Cl16 0.00036 -0.00019 -0.00090
Cl17 0.00005 -0.00034 0.00065
Cl18 0.05223 0.06718 -0.02420
Cl19 -0.00035 -0.00046 0.00045
Cl20 -0.00208 -0.00005 -0.00069
Cl21 -0.00012 -0.00004 -0.00053
Cl22 0.00035 0.00142 -0.00004
Cl23 -0.00278 -0.00117 -0.00297
Cl24 -0.00093 -0.00195 0.00033
Co1 -0.04264 -0.05532 0.01540
Co2 -0.00035 -0.00164 -0.00016
Co3 -0.00091 0.00062 -0.00113
Co4 0.00159 0.00222 -0.00052
Tl1 -0.00010 0.00047 0.00045
Tl2 -0.00324 0.00014 -0.00274
Tl3 -0.00250 0.00151 0.00201
Tl4 -0.00002 0.00161 -0.00076
Rb1 -0.00302 0.00062 0.00554
Rb2 0.00035 0.00166 -0.00034
Rb3 -0.00031 0.00018 0.00079
Rb4 0.00025 0.00068 -0.00195
Cs1 -0.00031 -0.00032 0.00051
Cs2 -0.00004 -0.00050 0.00017
Cs3 0.00254 -0.00246 0.00222
Cs4 0.00023 0.00071 -0.00047

Cl18 moved by 0.00327 0.00759 -0.01252
Cl1 0.00026 -0.00062 0.00163
Cl2 0.00039 0.00077 -0.00033
Cl3 0.00110 -0.00057 -0.00089
Cl4 0.00411 0.00516 -0.00651
Cl5 0.00008 -0.00063 0.00088
Cl6 -0.00005 0.00022 -0.00046
Cl7 -0.00241 0.00504 0.00327
Cl8 -0.00076 -0.00002 -0.00088
Cl9 -0.00035 -0.00109 -0.00109
Cl10 0.00004 0.00241 -0.00027
Cl11 0.00118 -0.00065 -0.00038
Cl12 0.00000 -0.00169 0.00053
Cl13 0.00032 -0.00034 -0.00051
Cl14 0.00290 0.00503 -0.00098
Cl15 0.00070 0.00041 -0.00095
Cl16 0.00057 -0.00066 -0.00135
Cl17 0.00041 -0.00002 0.00082
Cl18 -0.04972 -0.06594 0.02730
Cl19 -0.00061 -0.00022 0.00077
Cl20 -0.00132 0.00098 -0.00028
Cl21 -0.00084 0.00095 -0.00017
Cl22 0.00020 0.00024 -0.00026
Cl23 0.00504 -0.00060 0.00196
Cl24 -0.00089 -0.00134 -0.00133
Co1 0.03947 0.05194 -0.01569
Co2 -0.00188 0.00067 -0.00003
Co3 -0.00016 -0.00058 0.00044
Co4 -0.00088 -0.00196 0.00001
Tl1 -0.00025 0.00091 -0.00036
Tl2 0.00078 -0.00093 0.00182
Tl3 0.00207 -0.00027 0.00049
Tl4 0.00015 0.00213 0.00087
Rb1 0.00368 0.00030 -0.00612
Rb2 0.00042 -0.00072 -0.00006
Rb3 -0.00040 0.00007 0.00040
Rb4 0.00004 0.00012 0.00072
Cs1 0.00050 0.00092 0.00032
Cs2 -0.00200 0.00032 -0.00107
Cs3 -0.00051 0.00079 -0.00227
Cs4 -0.00135 -0.00052 0.00000

Cl19 moved by 0.01500 -0.00005 0.00014
Cl1 0.00021 0.00017 0.00110
Cl2 0.00054 0.00096 -0.00010
Cl3 0.00369 -0.00086 -0.00055
Cl4 0.00190 -0.00004 -0.00009
Cl5 0.00036 -0.00030 0.00076
Cl6 -0.00252 -0.00340 0.00048
Cl7 0.00039 -0.00025 0.00092
Cl8 -0.00024 0.00234 -0.00004
Cl9 0.00373 -0.00337 0.00577
Cl10 0.00036 0.00161 -0.00025
Cl11 0.00745 -0.00683 0.00133
Cl12 0.00033 -0.00147 -0.00023
Cl13 -0.00015 -0.00047 0.00070
Cl14 -0.00002 0.00061 0.00003
Cl15 0.00030 0.00044 -0.00176
Cl16 0.00190 -0.00132 -0.01074
Cl17 0.00505 -0.00044 -0.00570
Cl18 0.00047 -0.00051 0.00155
Cl19 -0.05955 0.03252 0.01603
Cl20 -0.00148 0.00018 -0.00155
Cl21 -0.00019 -0.00076 0.00345
Cl22 0.00197 -0.00623 -0.00209
Cl23 0.00045 -0.00082 -0.00058
Cl24 0.00486 0.00336 0.00151
Co1 -0.00027 -0.00050 -0.00083
Co2 -0.00253 -0.00022 -0.00001
Co3 0.01745 -0.01572 -0.00984
Co4 0.00071 0.00026 0.00075
Tl1 0.00183 -0.00098 0.00033
Tl2 -0.00086 0.00172 -0.00140
Tl3 -0.00053 0.00076 -0.00066
Tl4 0.01644 -0.00084 0.00058
Rb1 -0.00197 0.00004 -0.00021
Rb2 -0.00135 0.00006 -0.00066
Rb3 -0.00058 0.00146 0.00035
Rb4 -0.00057 -0.00002 -0.00066
Cs1 0.00105 0.00047 0.00159
Cs2 -0.00136 0.00084 0.00111
Cs3 0.00244 -0.00150 -0.00049
Cs4 0.00029 -0.00097 0.00012

Cl19 moved by -0.01500 0.00005 -0.00014
Cl1 -0.00026 0.00019 0.00115
Cl2 -0.00019 0.00134 -0.00025
Cl3 -0.00176 0.00055 -0.00022
Cl4 0.00137 -0.00016 -0.00070
Cl5 0.00002 -0.00039 0.00078
Cl6 0.00341 0.00236 0.00057
Cl7 -0.00157 0.00092 -0.00056
Cl8 -0.00181 -0.00094 -0.00068
Cl9 -0.00323 0.00240 -0.00533
Cl10 -0.00011 0.00060 -0.00100
Cl11 -0.00486 0.00358 -0.00020
Cl12 0.00066 -0.00040 -0.00009
Cl13 0.00032 -0.00079 0.00067
Cl14 -0.00025 0.00107 0.00051
Cl15 0.00121 -0.00084 -0.00060
Cl16 -0.00091 0.00050 0.00849
Cl17 -0.00448 0.00010 0.00697
Cl18 0.00011 -0.00081 0.00098
Cl19 0.05694 -0.03377 -0.01552
Cl20 -0.00191 0.00073 0.00056
Cl21 -0.00075 0.00167 -0.00413
Cl22 -0.00139 0.00773 0.00175
Cl23 0.00174 -0.00096 -0.00045
Cl24 -0.00654 -0.00650 -0.00246
Co1 -0.00077 -0.00037 0.00068
Co2 0.00029 -0.00074 -0.00018
Co3 -0.01911 0.01702 0.00988
Co4 0.00001 0.00002 -0.00124
Tl1 -0.00217 0.00234 -0.00022
Tl2 -0.00161 -0.00249 0.00046
Tl3 0.00008 0.00051 0.00317
Tl4 -0.01447 0.00398 -0.00050
Rb1 0.00239 0.00095 -0.00003
Rb2 0.00211 0.00088 0.00027
Rb3 -0.00013 -0.00118 0.00084
Rb4 0.00085 0.00081 -0.00057
Cs1 -0.00083 0.00020 -0.00072
Cs2 -0.00068 -0.00101 -0.00199
Cs3 -0.00029 -0.00023 0.00053
Cs4 -0.00139 0.00117 -0.00061

Cl19 moved by -0.00377 0.01452 0.00001
Cl1 0.00011 0.00015 0.00143
Cl2 0.00030 0.00195 -0.00035
Cl3 -0.00048 -0.00006 -0.00038
Cl4 0.00142 0.00016 -0.00089
Cl5 0.00087 -0.00017 0.00057
Cl6 0.00218 0.01236 0.00284
Cl7 -0.00138 0.00088 -0.00040
Cl8 0.00018 0.00214 -0.00014
Cl9 -0.00269 0.00059 -0.00373
Cl10 0.00017 0.00080 -0.00078
Cl11 -0.00413 0.00169 -0.00016
Cl12 0.00068 -0.00062 -0.00035
Cl13 -0.00021 0.00039 0.00106
Cl14 -0.00038 0.00117 0.00087
Cl15 0.00150 0.00037 -0.00192
Cl16 -0.00229 -0.00205 0.00689
Cl17 -0.00233 -0.00126 0.00394
Cl18 0.00031 -0.00044 0.00122
Cl19 0.04726 -0.07273 -0.03370
Cl20 -0.00212 0.00079 0.00031
Cl21 -0.00144 0.00185 -0.00527
Cl22 -0.00353 0.00926 0.00214
Cl23 0.00120 -0.00123 -0.00116
Cl24 -0.00124 -0.00428 -0.00118
Co1 -0.00056 -0.00072 0.00073
Co2 -0.00162 -0.00067 -0.00042
Co3 -0.02829 0.04229 0.02268
Co4 0.00069 -0.00052 -0.00091
Tl1 -0.00122 0.00303 -0.00078
Tl2 -0.00078 -0.00311 0.00071
Tl3 -0.00086 0.00033 0.00390
Tl4 -0.00177 0.00556 0.00077
Rb1 0.00168 0.00125 -0.00028
Rb2 0.00135 0.00106 0.00028
Rb3 -0.00011 -0.00163 0.00064
Rb4 0.00030 -0.00013 -0.00067
Cs1 -0.00002 0.00266 0.00455
Cs2 -0.00062 -0.00075 -0.00190
Cs3 -0.00036 -0.00034 -0.00119
Cs4 -0.00179 -0.00001 0.00103

Cl19 moved by 0.00377 -0.01452 -0.00001
Cl1 -0.00017 0.00021 0.00084
Cl2 0.00007 0.00035 -0.00001
Cl3 0.00240 -0.00026 -0.00039
Cl4 0.00186 -0.00038 0.00009
Cl5 -0.00051 -0.00053 0.00098
Cl6 -0.00127 -0.01303 -0.00169
Cl7 0.00020 -0.00019 0.00074
Cl8 -0.00227 -0.00073 -0.00058
Cl9 0.00315 -0.00149 0.00406
Cl10 0.00008 0.00140 -0.00048
Cl11 0.00670 -0.00499 0.00128
Cl12 0.00031 -0.00125 0.00003
Cl13 0.00038 -0.00166 0.00031
Cl14 0.00012 0.00051 -0.00033
Cl15 0.00000 -0.00079 -0.00042
Cl16 0.00325 0.00115 -0.00919
Cl17 0.00277 0.00094 -0.00247
Cl18 0.00026 -0.00087 0.00130
Cl19 -0.04630 0.06947 0.03291
Cl20 -0.00129 0.00013 -0.00128
Cl21 0.00046 -0.00093 0.00451
Cl22 0.00422 -0.00786 -0.00251
Cl23 0.00100 -0.00056 0.00015
Cl24 -0.00060 0.00098 0.00018
Co1 -0.00050 -0.00015 -0.00087
Co2 -0.00062 -0.00031 0.00022
Co3 0.02489 -0.03947 -0.02135
Co4 0.00003 0.00081 0.00041
Tl1 0.00085 -0.00173 0.00099
Tl2 -0.00167 0.00234 -0.00164
Tl3 0.00042 0.00094 -0.00138
Tl4 0.00233 -0.00191 -0.00067
Rb1 -0.00125 -0.00026 0.00005
Rb2 -0.00058 -0.00011 -0.00069
Rb3 -0.00060 0.00189 0.00054
Rb4 -0.00002 0.00094 -0.00057
Cs1 0.00019 -0.00202 -0.00379
Cs2 -0.00142 0.00056 0.00101
Cs3 0.00249 -0.00138 0.00123
Cs4 0.00067 0.00023 -0.00152

Cl19 moved by -0.00327 -0.00759 0.01252
Cl1 0.00011 0.00042 0.00110
Cl2 0.00003 0.00095 -0.00024
Cl3 0.00055 0.00004 -0.00054
Cl4 0.00161 -0.00030 -0.00031
Cl5 -0.00085 -0.00070 0.00092
Cl6 0.00089 -0.00308 -0.00187
Cl7 -0.00007 0.00004 0.00047
Cl8 -0.00174 -0.00018 -0.00099
Cl9 0.00267 -0.00119 0.00075
Cl10 0.00015 0.00128 -0.00018
Cl11 0.00148 -0.00101 -0.00038
Cl12 0.00009 -0.00168 0.00023
Cl13 0.00043 -0.00196 0.00022
Cl14 -0.00046 0.00085 0.00055
Cl15 0.00006 -0.00152 0.00051
Cl16 -0.00372 0.00254 0.00661
Cl17 -0.00355 0.00080 0.00365
Cl18 0.00047 -0.00024 0.00145
Cl19 0.00898 0.00032 -0.02633
Cl20 -0.00163 0.00055 -0.00001
Cl21 0.00108 -0.00179 0.00487
Cl22 0.00066 0.00095 -0.00086
Cl23 0.00175 -0.00075 0.00044
Cl24 -0.00250 -0.00218 -0.00164
Co1 -0.00118 -0.00024 -0.00031
Co2 -0.00058 -0.00068 0.00015
Co3 -0.00548 0.00250 0.00592
Co4 0.00009 0.00065 -0.00084
Tl1 -0.00071 -0.00018 0.00321
Tl2 -0.00158 -0.00010 -0.00013
Tl3 0.00092 0.00145 -0.00142
Tl4 0.00041 0.00030 0.00223
Rb1 0.00077 0.00034 0.00000
Rb2 0.00058 0.00055 -0.00021
Rb3 -0.00051 0.00047 0.00073
Rb4 0.00043 0.00081 -0.00052
Cs1 0.00063 0.00251 0.00540
Cs2 -0.00083 -0.00059 -0.00111
Cs3 0.00038 -0.00160 -0.00029
Cs4 0.00017 0.00163 -0.00122

Cl19 moved by 0.00327 0.00759 -0.01252
Cl1 -0.00017 -0.00005 0.00118
Cl2 0.00034 0.00134 -0.00012
Cl3 0.00138 -0.00037 -0.00023
Cl4 0.00169 0.00007 -0.00050
Cl5 0.00119 0.00001 0.00062
Cl6 -0.00003 0.00214 0.00297
Cl7 -0.00112 0.00065 -0.00015
Cl8 -0.00034 0.00160 0.00027
Cl9 -0.00221 0.00028 -0.00049
Cl10 0.00010 0.00092 -0.00108
Cl11 0.00117 -0.00234 0.00151
Cl12 0.00089 -0.00018 -0.00054
Cl13 -0.00026 0.00067 0.00114
Cl14 0.00021 0.00083 -0.00002
Cl15 0.00144 0.00107 -0.00283
Cl16 0.00458 -0.00332 -0.00876
Cl17 0.00409 -0.00118 -0.00221
Cl18 0.00007 -0.00107 0.00107
Cl19 -0.00976 -0.00040 0.02759
Cl20 -0.00177 0.00038 -0.00096
Cl21 -0.00210 0.00276 -0.00567
Cl22 -0.00010 0.00070 0.00056
Cl23 0.00047 -0.00105 -0.00143
Cl24 0.00067 -0.00111 0.00065
Co1 0.00011 -0.00062 0.00017
Co2 -0.00165 -0.00029 -0.00035
Co3 0.00457 -0.00273 -0.00683
Co4 0.00062 -0.00035 0.00035
Tl1 0.00030 0.00134 -0.00284
Tl2 -0.00089 -0.00068 -0.00082
Tl3 -0.00135 -0.00018 0.00393
Tl4 -0.00044 0.00340 -0.00214
Rb1 -0.00034 0.00065 -0.00022
Rb2 0.00019 0.00038 -0.00020
Rb3 -0.00021 -0.00020 0.00047
Rb4 -0.00015 0.00000 -0.00071
Cs1 -0.00046 -0.00194 -0.00465
Cs2 -0.00120 0.00040 0.00022
Cs3 0.00175 -0.00012 0.00034
Cs4 -0.00129 -0.00142 0.00072

Cl20 moved by 0.01500 -0.00005 0.00014
Cl1 0.00156 -0.00226 0.00515
Cl2 0.00013 0.00085 -0.00022
Cl3 0.00044 0.00005 0.00002
Cl4 0.00174 0.00014 -0.00002
Cl5 0.00094 -0.00009 0.00082
Cl6 -0.00023 -0.00094 -0.00075
Cl7 0.00031 0.00239 0.00063
Cl8 -0.00007 0.00038 0.00040
Cl9 0.00008 -0.00059 -0.00018
Cl10 0.00512 0.00322 -0.00029
Cl11 0.00117 -0.00128 0.00099
Cl12 0.00092 -0.00142 -0.00023
Cl13 0.00141 -0.00372 0.00776
Cl14 0.00780 0.00546 0.00170
Cl15 0.00794 -0.00493 -0.00212
Cl16 -0.00016 -0.00072 -0.00118
Cl17 0.00064 0.00005 -0.00280
Cl18 0.00102 -0.00014 0.00132
Cl19 -0.00027 -0.00070 0.00053
Cl20 -0.11717 0.01642 -0.03662
Cl21 0.00030 0.00078 -0.00033
Cl22 0.00007 0.00098 -0.00028
Cl23 0.00068 -0.00129 -0.00055
Cl24 -0.00088 -0.00191 -0.00094
Co1 -0.00007 -0.00118 -0.00056
Co2 -0.00109 -0.00003 -0.00204
Co3 0.00040 0.00057 -0.00031
Co4 0.09208 -0.01471 0.03066
Tl1 -0.00017 0.00223 -0.00028
Tl2 -0.00110 -0.00099 -0.00152
Tl3 -0.00576 -0.00057 0.00076
Tl4 0.00065 0.00150 0.00161
Rb1 -0.00008 -0.00043 -0.00049
Rb2 0.00087 0.00007 -0.00072
Rb3 0.00081 -0.00020 0.00118
Rb4 -0.00113 0.00059 -0.00131
Cs1 -0.00111 0.00019 0.00096
Cs2 0.00152 0.00194 -0.00139
Cs3 0.00109 -0.00018 0.00026
Cs4 -0.00039 0.00046 0.00037

Cl20 moved by -0.01500 0.00005 -0.00014
Cl1 -0.00161 0.00259 -0.00281
Cl2 0.00023 0.00144 -0.00015
Cl3 0.00150 -0.00038 -0.00080
Cl4 0.00155 -0.00037 -0.00079
Cl5 -0.00057 -0.00059 0.00071
Cl6 0.00111 0.00004 0.00183
Cl7 -0.00150 -0.00168 -0.00029
Cl8 -0.00200 0.00104 -0.00111
Cl9 0.00035 -0.00032 0.00044
Cl10 -0.00472 -0.00097 -0.00097
Cl11 0.00147 -0.00204 0.00013
Cl12 0.00007 -0.00044 -0.00008
Cl13 -0.00121 0.00245 -0.00637
Cl14 -0.00814 -0.00383 -0.00120
Cl15 -0.00647 0.00455 -0.00023
Cl16 0.00109 -0.00012 -0.00107
Cl17 -0.00017 -0.00040 0.00429
Cl18 -0.00047 -0.00117 0.00121
Cl19 -0.00068 0.00004 0.00069
Cl20 0.12014 -0.01688 0.03841
Cl21 -0.00126 0.00013 -0.00036
Cl22 0.00049 0.00068 -0.00002
Cl23 0.00152 -0.00052 -0.00045
Cl24 -0.00094 -0.00138 -0.00006
Co1 -0.00098 0.00032 0.00042
Co2 -0.00114 -0.00093 0.00183
Co3 -0.00146 -0.00054 -0.00040
Co4 -0.09790 0.01644 -0.03399
Tl1 -0.00018 -0.00085 0.00038
Tl2 -0.00136 0.00020 0.00058
Tl3 0.00532 0.00179 0.00174
Tl4 -0.00053 0.00222 -0.00148
Rb1 0.00051 0.00143 0.00025
Rb2 -0.00007 0.00089 0.00036
Rb3 -0.00150 0.00048 -0.00002
Rb4 0.00140 0.00021 0.00009
Cs1 0.00130 0.00047 -0.00013
Cs2 -0.00355 -0.00217 0.00052
Cs3 0.00111 -0.00160 -0.00025
Cs4 -0.00074 -0.00026 -0.00085

Cl20 moved by -0.00377 0.01452 0.00001
Cl1 -0.00182 0.00172 -0.00219
Cl2 0.00024 0.00143 -0.00071
Cl3 0.00126 -0.00034 -0.00065
Cl4 0.00159 0.00001 -0.00029
Cl5 0.00003 -0.00024 0.00054
Cl6 0.00049 -0.00072 0.00180
Cl7 0.00121 0.00222 0.00065
Cl8 -0.00164 0.00103 -0.00096
Cl9 0.00022 0.00002 0.00004
Cl10 -0.00111 -0.00047 -0.00093
Cl11 0.00164 -0.00195 0.00086
Cl12 0.00076 0.00056 0.00020
Cl13 -0.00255 -0.00041 -0.00541
Cl14 0.00093 -0.00072 0.00059
Cl15 -0.00574 0.00252 -0.00037
Cl16 0.00090 0.00170 0.00031
Cl17 0.00007 -0.00073 0.00218
Cl18 0.00011 -0.00013 0.00105
Cl19 -0.00080 0.00002 0.00083
Cl20 0.04422 -0.02424 0.01847
Cl21 -0.00069 0.00029 -0.00006
Cl22 0.00035 0.00061 -0.00058
Cl23 0.00083 -0.00012 -0.00058
Cl24 -0.00094 -0.00138 -0.00010
Co1 -0.00005 -0.00157 -0.00023
Co2 -0.00117 -0.00088 0.00151
Co3 -0.00089 -0.00010 -0.00207
Co4 -0.03877 0.01311 -0.01375
Tl1 0.00008 -0.00117 0.00041
Tl2 -0.00152 -0.00008 0.00014
Tl3 0.00180 0.00070 0.00134
Tl4 -0.00007 0.00175 -0.00037
Rb1 0.00003 0.00024 -0.00011
Rb2 0.00066 0.00205 0.00112
Rb3 -0.00048 0.00196 -0.00030
Rb4 0.00068 0.00067 -0.00047
Cs1 0.00040 0.00069 0.00042
Cs2 -0.00061 0.00236 -0.00163
Cs3 0.00081 -0.00010 0.00019
Cs4 -0.00046 -0.00031 -0.00086

Cl20 moved by 0.00377 -0.01452 -0.00001
Cl1 0.00181 -0.00139 0.00452
Cl2 0.00012 0.00086 0.00036
Cl3 0.00069 0.00002 -0.00012
Cl4 0.00169 -0.00023 -0.00051
Cl5 0.00034 -0.00045 0.00100
Cl6 0.00041 -0.00018 -0.00073
Cl7 -0.00235 -0.00151 -0.00030
Cl8 -0.00042 0.00038 0.00025
Cl9 0.00022 -0.00093 0.00023
Cl10 0.00135 0.00268 -0.00033
Cl11 0.00098 -0.00136 0.00025
Cl12 0.00023 -0.00243 -0.00052
Cl13 0.00272 -0.00090 0.00677
Cl14 -0.00113 0.00245 -0.00005
Cl15 0.00720 -0.00293 -0.00197
Cl16 0.00000 -0.00259 -0.00258
Cl17 0.00041 0.00037 -0.00073
Cl18 0.00046 -0.00119 0.00148
Cl19 -0.00015 -0.00069 0.00039
Cl20 -0.04699 0.02583 -0.01917
Cl21 -0.00027 0.00062 -0.00064
Cl22 0.00021 0.00106 0.00029
Cl23 0.00137 -0.00168 -0.00044
Cl24 -0.00087 -0.00191 -0.00091
Co1 -0.00100 0.00071 0.00009
Co2 -0.00107 -0.00008 -0.00172
Co3 -0.00017 0.00013 0.00138
Co4 0.03868 -0.01321 0.01291
Tl1 -0.00043 0.00257 -0.00030
Tl2 -0.00095 -0.00071 -0.00109
Tl3 -0.00224 0.00058 0.00118
Tl4 0.00019 0.00196 0.00049
Rb1 0.00040 0.00074 -0.00012
Rb2 0.00013 -0.00112 -0.00150
Rb3 -0.00020 -0.00167 0.00143
Rb4 -0.00041 0.00013 -0.00077
Cs1 -0.00022 -0.00003 0.00043
Cs2 -0.00149 -0.00272 0.00085
Cs3 0.00143 -0.00173 -0.00019
Cs4 -0.00067 0.00051 0.00038

Cl20 moved by -0.00327 -0.00759 0.01252
Cl1 0.00202 -0.00153 0.00370
Cl2 0.00000 0.00075 0.00060
Cl3 0.00116 -0.00034 -0.00004
Cl4 0.00185 0.00003 -0.00043
Cl5 0.00004 -0.00052 0.00065
Cl6 0.00036 0.00070 0.00221
Cl7 -0.00144 -0.00092 -0.00049
Cl8 -0.00036 0.00027 0.00028
Cl9 0.00019 -0.00084 0.00034
Cl10 -0.00074 0.00121 -0.00100
Cl11 0.00155 -0.00129 0.00074
Cl12 0.00012 -0.00183 -0.00042
Cl13 0.00528 -0.00289 0.00758
Cl14 -0.00171 0.00100 -0.00192
Cl15 0.00181 -0.00014 -0.00234
Cl16 0.00055 -0.00073 -0.00185
Cl17 -0.00169 -0.00042 0.00679
Cl18 0.00023 -0.00100 0.00125
Cl19 -0.00127 0.00008 0.00105
Cl20 -0.01536 0.01612 -0.02909
Cl21 -0.00039 0.00061 -0.00049
Cl22 -0.00003 -0.00024 0.00046
Cl23 0.00135 -0.00127 -0.00061
Cl24 -0.00067 -0.00079 0.00012
Co1 -0.00096 0.00021 0.00013
Co2 -0.00126 0.00023 -0.00132
Co3 -0.00100 -0.00156 -0.00030
Co4 0.01395 -0.00600 0.01069
Tl1 -0.00044 0.00201 0.00003
Tl2 -0.00128 -0.00059 -0.00171
Tl3 0.00008 0.00122 0.00173
Tl4 0.00010 0.00289 -0.00286
Rb1 0.00024 0.00070 -0.00012
Rb2 0.00048 0.00037 0.00165
Rb3 -0.00075 -0.00134 0.00259
Rb4 -0.00032 0.00003 -0.00078
Cs1 0.00032 0.00024 0.00048
Cs2 -0.00254 -0.00322 0.00230
Cs3 0.00089 -0.00112 0.00072
Cs4 -0.00035 -0.00009 -0.00033

Cl20 moved by 0.00327 0.00759 -0.01252
Cl1 -0.00203 0.00187 -0.00139
Cl2 0.00039 0.00153 -0.00097
Cl3 0.00077 0.00000 -0.00072
Cl4 0.00146 -0.00027 -0.00039
Cl5 0.00034 -0.00018 0.00090
Cl6 0.00052 -0.00161 -0.00115
Cl7 0.00028 0.00163 0.00082
Cl8 -0.00171 0.00116 -0.00098
Cl9 0.00024 -0.00006 -0.00007
Cl10 0.00099 0.00099 -0.00026
Cl11 0.00108 -0.00204 0.00039
Cl12 0.00086 -0.00005 0.00009
Cl13 -0.00522 0.00164 -0.00627
Cl14 0.00151 0.00072 0.00245
Cl15 -0.00025 -0.00032 -0.00001
Cl16 0.00038 -0.00012 -0.00041
Cl17 0.00210 0.00008 -0.00519
Cl18 0.00030 -0.00030 0.00127
Cl19 0.00031 -0.00072 0.00017
Cl20 0.01162 -0.01498 0.02779
Cl21 -0.00057 0.00030 -0.00022
Cl22 0.00059 0.00189 -0.00076
Cl23 0.00085 -0.00055 -0.00038
Cl24 -0.00114 -0.00248 -0.00110
Co1 -0.00010 -0.00107 -0.00027
Co2 -0.00098 -0.00119 0.00111
Co3 -0.00005 0.00160 -0.00041
Co4 -0.01292 0.00612 -0.01091
Tl1 0.00009 -0.00063 0.00006
Tl2 -0.00118 -0.00018 0.00077
Tl3 -0.00055 0.00007 0.00079
Tl4 0.00001 0.00083 0.00295
Rb1 0.00019 0.00028 -0.00012
Rb2 0.00033 0.00060 -0.00201
Rb3 0.00018 0.00182 -0.00165
Rb4 0.00059 0.00077 -0.00046
Cs1 -0.00012 0.00042 0.00038
Cs2 0.00039 0.00275 -0.00303
Cs3 0.00124 -0.00060 -0.00068
Cs4 -0.00077 0.00030 -0.00014

Cl21 moved by 0.01500 -0.00005 0.00014
Cl1 -0.00002 0.00064 0.00106
Cl2 0.00041 0.00165 -0.00004
Cl3 0.00116 0.00004 -0.00058
Cl4 0.00232 -0.00041 -0.00078
Cl5 -0.00034 -0.00057 0.00081
Cl6 0.00029 -0.00035 0.00086
Cl7 0.00353 -0.00217 0.00346
Cl8 -0.00114 0.00061 -0.00041
Cl9 0.00032 -0.00055 0.00043
Cl10 -0.00091 0.00234 0.00124
Cl11 0.00195 -0.00180 -0.00217
Cl12 -0.00047 0.00311 -0.00219
Cl13 0.00034 -0.00076 -0.00039
Cl14 -0.00026 0.00053 0.00009
Cl15 0.00520 -0.00155 -0.00515
Cl16 0.00047 -0.00027 -0.00126
Cl17 0.00097 -0.00022 0.00101
Cl18 -0.00012 -0.00130 0.00120
Cl19 -0.00018 -0.00129 0.00209
Cl20 -0.00093 0.00045 -0.00019
Cl21 -0.03005 -0.00440 0.00214
Cl22 0.00026 0.00061 -0.00008
Cl23 0.00188 -0.00089 -0.00061
Cl24 -0.00074 -0.00185 -0.00032
Co1 -0.00158 0.00126 0.00040
Co2 -0.00122 -0.00094 0.00021
Co3 0.00014 0.00000 -0.00029
Co4 -0.00077 0.00171 0.00051
Tl1 -0.00030 0.00039 0.00049
Tl2 -0.00021 -0.00027 0.00011
Tl3 0.00409 0.00152 -0.00058
Tl4 -0.00041 0.00226 -0.00049
Rb1 0.00041 0.00054 0.00012
Rb2 0.01025 0.00286 0.00007
Rb3 -0.00046 -0.00009 0.00014
Rb4 0.00015 0.00047 -0.00053
Cs1 0.00142 -0.00228 0.00022
Cs2 -0.00127 -0.00038 -0.00054
Cs3 0.00096 -0.00098 -0.00012
Cs4 0.00484 0.00230 0.00007

Cl21 moved by -0.01500 0.00005 -0.00014
Cl1 -0.00004 -0.00028 0.00120
Cl2 -0.00004 0.00066 -0.00032
Cl3 0.00079 -0.00037 -0.00018
Cl4 0.00097 0.00020 -0.00003
Cl5 0.00071 -0.00012 0.00070
Cl6 0.00060 -0.00056 0.00022
Cl7 -0.00475 0.00288 -0.00321
Cl8 -0.00093 0.00081 -0.00030
Cl9 0.00011 -0.00035 -0.00016
Cl10 0.00119 -0.00007 -0.00244
Cl11 0.00067 -0.00151 0.00332
Cl12 0.00140 -0.00506 0.00188
Cl13 -0.00017 -0.00051 0.00176
Cl14 0.00000 0.00116 0.00045
Cl15 -0.00364 0.00113 0.00273
Cl16 0.00045 -0.00058 -0.00099
Cl17 -0.00051 -0.00014 0.00047
Cl18 0.00068 -0.00002 0.00132
Cl19 -0.00078 0.00062 -0.00085
Cl20 -0.00248 0.00047 -0.00079
Cl21 0.02950 0.00548 -0.00325
Cl22 0.00030 0.00105 -0.00022
Cl23 0.00032 -0.00090 -0.00040
Cl24 -0.00107 -0.00144 -0.00066
Co1 0.00052 -0.00214 -0.00052
Co2 -0.00101 -0.00003 -0.00040
Co3 -0.00120 0.00004 -0.00043
Co4 0.00149 -0.00142 -0.00101
Tl1 -0.00004 0.00099 -0.00039
Tl2 -0.00226 -0.00052 -0.00104
Tl3 -0.00459 -0.00034 0.00351
Tl4 0.00054 0.00147 0.00058
Rb1 0.00002 0.00045 -0.00036
Rb2 -0.01015 -0.00214 -0.00045
Rb3 -0.00026 0.00035 0.00104
Rb4 0.00013 0.00033 -0.00071
Cs1 -0.00125 0.00293 0.00064
Cs2 -0.00076 0.00020 -0.00035
Cs3 0.00117 -0.00075 0.00015
Cs4 -0.00562 -0.00194 -0.00049

Cl21 moved by -0.00377 0.01452 0.00001
Cl1 0.00058 0.00073 0.00092
Cl2 0.00033 0.00135 -0.00016
Cl3 0.00113 -0.00014 -0.00054
Cl4 0.00120 -0.00032 -0.00042
Cl5 0.00010 -0.00137 0.00145
Cl6 0.00058 -0.00086 0.00073
Cl7 -0.00397 0.00092 -0.00217
Cl8 -0.00132 0.00134 -0.00069
Cl9 0.00014 -0.00028 -0.00010
Cl10 0.00126 0.00195 0.00348
Cl11 0.00123 -0.00252 0.00114
Cl12 0.00467 0.00978 -0.00556
Cl13 -0.00022 -0.00059 0.00272
Cl14 -0.00049 0.00091 0.00066
Cl15 -0.00086 -0.00084 0.00038
Cl16 0.00072 -0.00016 -0.00173
Cl17 0.00002 -0.00002 0.00023
Cl18 0.00039 0.00061 0.00138
Cl19 -0.00168 0.00098 -0.00199
Cl20 -0.00159 0.00038 -0.00035
Cl21 0.00179 -0.03141 0.01817
Cl22 0.00037 0.00198 -0.00018
Cl23 0.00106 -0.00074 -0.00058
Cl24 -0.00098 -0.00177 -0.00058
Co1 -0.00013 -0.00152 -0.00006
Co2 -0.00126 -0.00100 0.00048
Co3 -0.00067 0.00051 0.00074
Co4 0.00088 0.00034 -0.00105
Tl1 -0.00026 0.00068 0.00043
Tl2 -0.00126 0.00219 -0.00187
Tl3 -0.00013 0.00861 -0.01578
Tl4 0.00051 0.00110 0.00082
Rb1 0.00048 0.00016 0.00048
Rb2 0.00016 0.00095 -0.00031
Rb3 -0.00063 0.00036 0.00063
Rb4 0.00046 0.00049 -0.00110
Cs1 -0.00286 0.00824 0.00138
Cs2 -0.00122 -0.00109 -0.00066
Cs3 0.00086 -0.00132 -0.00010
Cs4 0.00060 0.00139 -0.00025

Cl21 moved by 0.00377 -0.01452 -0.00001
Cl1 -0.00064 -0.00037 0.00134
Cl2 0.00004 0.00094 -0.00019
Cl3 0.00081 -0.00018 -0.00023
Cl4 0.00207 0.00010 -0.00040
Cl5 0.00027 0.00068 0.00006
Cl6 0.00031 -0.00005 0.00034
Cl7 0.00279 -0.00026 0.00248
Cl8 -0.00077 0.00008 -0.00002
Cl9 0.00030 -0.00062 0.00037
Cl10 -0.00100 0.00033 -0.00473
Cl11 0.00141 -0.00079 -0.00003
Cl12 -0.00360 -0.01153 0.00509
Cl13 0.00038 -0.00068 -0.00130
Cl14 0.00023 0.00078 -0.00013
Cl15 0.00233 0.00045 -0.00270
Cl16 0.00020 -0.00069 -0.00052
Cl17 0.00046 -0.00033 0.00124
Cl18 0.00015 -0.00195 0.00113
Cl19 0.00075 -0.00167 0.00326
Cl20 -0.00182 0.00055 -0.00062
Cl21 -0.00304 0.03276 -0.01881
Cl22 0.00020 -0.00030 -0.00011
Cl23 0.00114 -0.00107 -0.00042
Cl24 -0.00084 -0.00152 -0.00041
Co1 -0.00092 0.00068 -0.00007
Co2 -0.00096 0.00004 -0.00068
Co3 -0.00039 -0.00048 -0.00146
Co4 -0.00016 -0.00007 0.00053
Tl1 -0.00009 0.00070 -0.00035
Tl2 -0.00126 -0.00277 0.00101
Tl3 -0.00028 -0.00756 0.01835
Tl4 -0.00040 0.00260 -0.00072
Rb1 -0.00004 0.00083 -0.00072
Rb2 0.00067 0.00000 -0.00008
Rb3 -0.00009 -0.00009 0.00055
Rb4 -0.00018 0.00032 -0.00014
Cs1 0.00325 -0.00817 -0.00058
Cs2 -0.00082 0.00091 -0.00023
Cs3 0.00128 -0.00041 0.00013
Cs4 -0.00173 -0.00121 -0.00022

Cl21 moved by -0.00327 -0.00759 0.01252
Cl1 -0.00057 -0.00051 0.00058
Cl2 0.00005 0.00100 -0.00016
Cl3 0.00069 -0.00042 -0.00015
Cl4 0.00126 0.00030 -0.00144
Cl5 0.00039 0.00095 -0.00346
Cl6 0.00137 0.00070 0.00183
Cl7 0.00513 -0.00167 0.00131
Cl8 -0.00120 0.00047 0.00002
Cl9 0.00040 -0.00079 0.00134
Cl10 0.00276 0.00906 0.00518
Cl11 -0.00242 -0.00017 0.00734
Cl12 -0.00490 -0.01960 0.00381
Cl13 -0.00008 -0.00048 0.00200
Cl14 -0.00010 0.00128 0.00033
Cl15 -0.00510 0.00199 0.00183
Cl16 0.00023 -0.00110 0.00077
Cl17 0.00028 -0.00044 0.00032
Cl18 0.00039 -0.00150 0.00081
Cl19 0.00324 -0.00417 0.00557
Cl20 -0.00202 0.00076 -0.00065
Cl21 0.01169 0.03531 -0.09049
Cl22 0.00062 0.00065 -0.00005
Cl23 0.00103 -0.00110 -0.00071
Cl24 -0.00085 -0.00152 -0.00015
Co1 -0.00082 0.00061 0.00186
Co2 -0.00080 0.00020 -0.00007
Co3 -0.00132 0.00012 -0.00514
Co4 0.00103 -0.00162 -0.00167
Tl1 0.00028 0.00155 -0.00175
Tl2 -0.00076 -0.00441 -0.00034
Tl3 -0.00398 -0.01649 0.07261
Tl4 -0.00177 0.00259 -0.00070
Rb1 -0.00002 0.00114 -0.00173
Rb2 -0.00144 -0.00011 0.00095
Rb3 -0.00078 0.00012 -0.00051
Rb4 0.00069 0.00005 -0.00163
Cs1 0.00080 -0.00052 0.00170
Cs2 -0.00062 0.00110 0.00020
Cs3 0.00074 -0.00136 -0.00041
Cs4 -0.00356 -0.00198 0.00084

Cl21 moved by 0.00327 0.00759 -0.01252
Cl1 0.00052 0.00087 0.00168
Cl2 0.00031 0.00130 -0.00019
Cl3 0.00126 0.00009 -0.00062
Cl4 0.00202 -0.00052 0.00064
Cl5 -0.00004 -0.00170 0.00521
Cl6 -0.00046 -0.00159 -0.00076
Cl7 -0.00641 0.00237 -0.00098
Cl8 -0.00087 0.00094 -0.00074
Cl9 0.00003 -0.00011 -0.00107
Cl10 -0.00257 -0.00702 -0.00651
Cl11 0.00493 -0.00308 -0.00606
Cl12 0.00605 0.01830 -0.00420
Cl13 0.00025 -0.00079 -0.00066
Cl14 -0.00016 0.00042 0.00021
Cl15 0.00673 -0.00245 -0.00422
Cl16 0.00069 0.00025 -0.00302
Cl17 0.00018 0.00009 0.00115
Cl18 0.00017 0.00017 0.00172
Cl19 -0.00408 0.00339 -0.00421
Cl20 -0.00138 0.00016 -0.00033
Cl21 -0.01276 -0.03548 0.09468
Cl22 -0.00006 0.00100 -0.00026
Cl23 0.00117 -0.00070 -0.00030
Cl24 -0.00097 -0.00176 -0.00085
Co1 -0.00023 -0.00146 -0.00202
Co2 -0.00144 -0.00116 -0.00014
Co3 0.00025 -0.00010 0.00441
Co4 -0.00032 0.00191 0.00119
Tl1 -0.00062 -0.00015 0.00185
Tl2 -0.00172 0.00364 -0.00055
Tl3 0.00359 0.01860 -0.07528
Tl4 0.00186 0.00114 0.00082
Rb1 0.00046 -0.00014 0.00150
Rb2 0.00214 0.00103 -0.00137
Rb3 0.00006 0.00014 0.00170
Rb4 -0.00041 0.00075 0.00041
Cs1 -0.00060 0.00116 -0.00087
Cs2 -0.00141 -0.00130 -0.00110
Cs3 0.00139 -0.00036 0.00044
Cs4 0.00246 0.00219 -0.00130

Cl22 moved by 0.01500 -0.00005 0.00014
Cl1 0.00060 0.00021 0.00079
Cl2 0.00405 -0.00112 -0.00021
Cl3 0.00605 0.00095 -0.00009
Cl4 0.00246 0.00007 -0.00011
Cl5 0.00047 -0.00035 0.00098
Cl6 0.00004 -0.00079 0.00028
Cl7 -0.00032 0.00033 0.00041
Cl8 0.00413 0.00062 -0.00016
Cl9 -0.00104 0.00093 0.00446
Cl10 0.00034 0.00093 -0.00028
Cl11 0.00180 -0.00088 0.00022
Cl12 0.00042 -0.00100 -0.00001
Cl13 0.00077 0.00056 -0.00123
Cl14 -0.00023 0.00098 0.00023
Cl15 0.00061 -0.00005 -0.00162
Cl16 0.00061 -0.00060 -0.00176
Cl17 -0.00067 0.00340 -0.00283
Cl18 0.00061 -0.00030 0.00166
Cl19 0.00121 -0.00389 -0.00067
Cl20 -0.00191 0.00047 -0.00090
Cl21 -0.00050 0.00053 0.00010
Cl22 -0.02536 -0.01835 -0.00451
Cl23 0.00095 -0.00099 -0.00032
Cl24 -0.00139 -0.00248 -0.00077
Co1 -0.00088 -0.00068 -0.00070
Co2 -0.00432 0.00068 0.00016
Co3 -0.00110 0.00057 0.00047
Co4 0.00073 0.00002 0.00096
Tl1 -0.00054 0.00129 0.00181
Tl2 -0.00172 -0.00142 -0.00032
Tl3 -0.00041 0.00085 0.00059
Tl4 0.01026 0.02054 0.00538
Rb1 -0.00013 0.00009 -0.00058
Rb2 -0.00019 -0.00003 0.00001
Rb3 0.00131 -0.00022 0.00234
Rb4 -0.00033 0.00035 -0.00066
Cs1 0.00134 -0.00017 0.00092
Cs2 0.00144 0.00005 -0.00376
Cs3 0.00109 -0.00113 0.00003
Cs4 -0.00024 0.00004 -0.00029

Cl22 moved by -0.01500 0.00005 -0.00014
Cl1 -0.00066 0.00015 0.00147
Cl2 -0.00360 0.00333 -0.00015
Cl3 -0.00401 -0.00122 -0.00067
Cl4 0.00080 -0.00029 -0.00070
Cl5 -0.00010 -0.00034 0.00056
Cl6 0.00086 -0.00012 0.00079
Cl7 -0.00087 0.00036 -0.00008
Cl8 -0.00637 0.00079 -0.00055
Cl9 0.00144 -0.00185 -0.00424
Cl10 -0.00009 0.00128 -0.00098
Cl11 0.00083 -0.00244 0.00090
Cl12 0.00057 -0.00086 -0.00031
Cl13 -0.00061 -0.00185 0.00263
Cl14 -0.00003 0.00071 0.00031
Cl15 0.00091 -0.00037 -0.00072
Cl16 0.00031 -0.00024 -0.00049
Cl17 0.00110 -0.00380 0.00433
Cl18 -0.00004 -0.00103 0.00086
Cl19 -0.00216 0.00325 0.00190
Cl20 -0.00149 0.00045 -0.00007
Cl21 -0.00046 0.00038 -0.00080
Cl22 0.02620 0.01985 0.00423
Cl23 0.00125 -0.00080 -0.00070
Cl24 -0.00042 -0.00081 -0.00022
Co1 -0.00016 -0.00018 0.00057
Co2 0.00210 -0.00165 -0.00034
Co3 0.00004 -0.00053 -0.00117
Co4 -0.00001 0.00027 -0.00147
Tl1 0.00018 0.00009 -0.00172
Tl2 -0.00074 0.00065 -0.00062
Tl3 -0.00004 0.00042 0.00193
Tl4 -0.01033 -0.01657 -0.00521
Rb1 0.00057 0.00090 0.00034
Rb2 0.00097 0.00097 -0.00041
Rb3 -0.00202 0.00045 -0.00109
Rb4 0.00061 0.00046 -0.00057
Cs1 -0.00121 0.00087 -0.00014
Cs2 -0.00346 -0.00024 0.00276
Cs3 0.00104 -0.00059 0.00001
Cs4 -0.00088 0.00016 -0.00019

Cl22 moved by -0.00377 0.01452 0.00001
Cl1 -0.00032 -0.00042 0.00133
Cl2 -0.00437 0.00200 -0.00009
Cl3 0.00397 -0.00136 -0.00055
Cl4 0.00342 0.00051 0.00066
Cl5 -0.00007 -0.00055 0.00071
Cl6 0.00061 0.00119 0.00021
Cl7 -0.00009 -0.00008 0.00063
Cl8 -0.00054 -0.00040 -0.00051
Cl9 0.00182 0.00061 0.01065
Cl10 -0.00004 0.00115 -0.00097
Cl11 0.00107 0.00082 -0.00053
Cl12 0.00055 -0.00030 0.00032
Cl13 0.00150 0.00064 -0.00252
Cl14 0.00003 0.00099 -0.00009
Cl15 0.00024 -0.00004 -0.00194
Cl16 0.00017 -0.00031 -0.00015
Cl17 0.00405 0.00963 -0.01034
Cl18 0.00073 -0.00058 0.00209
Cl19 -0.00775 0.00746 0.00347
Cl20 -0.00149 0.00027 -0.00169
Cl21 -0.00068 0.00151 -0.00007
Cl22 -0.01260 -0.07252 -0.00985
Cl23 0.00076 -0.00075 0.00039
Cl24 -0.00160 -0.00405 -0.00111
Co1 -0.00089 -0.00045 -0.00195
Co2 -0.00077 0.00246 -0.00031
Co3 0.00114 -0.00353 -0.00181
Co4 0.00049 -0.00013 0.00241
Tl1 0.00065 0.00259 0.00024
Tl2 -0.00343 -0.00358 -0.00024
Tl3 -0.00023 0.00004 0.00107
Tl4 0.01656 0.05500 0.01301
Rb1 -0.00045 0.00010 -0.00048
Rb2 -0.00079 -0.00017 -0.00018
Rb3 -0.00061 0.00138 0.00133
Rb4 0.00003 0.00006 -0.00015
Cs1 -0.00113 0.00313 -0.00109
Cs2 -0.00101 0.00121 -0.00079
Cs3 0.00124 -0.00168 -0.00039
Cs4 -0.00018 -0.00187 -0.00073

Cl22 moved by 0.00377 -0.01452 -0.00001
Cl1 0.00026 0.00077 0.00094
Cl2 0.00483 0.00030 -0.00027
Cl3 -0.00203 0.00103 -0.00023
Cl4 -0.00019 -0.00073 -0.00147
Cl5 0.00044 -0.00014 0.00082
Cl6 0.00029 -0.00210 0.00086
Cl7 -0.00110 0.00076 -0.00029
Cl8 -0.00149 0.00182 -0.00021
Cl9 -0.00137 -0.00156 -0.01025
Cl10 0.00029 0.00105 -0.00029
Cl11 0.00155 -0.00415 0.00166
Cl12 0.00043 -0.00157 -0.00065
Cl13 -0.00135 -0.00191 0.00392
Cl14 -0.00029 0.00069 0.00064
Cl15 0.00127 -0.00037 -0.00041
Cl16 0.00075 -0.00054 -0.00208
Cl17 -0.00350 -0.00983 0.01154
Cl18 -0.00017 -0.00074 0.00043
Cl19 0.00661 -0.00794 -0.00219
Cl20 -0.00191 0.00065 0.00071
Cl21 -0.00027 -0.00061 -0.00064
Cl22 0.01179 0.07096 0.00861
Cl23 0.00144 -0.00103 -0.00141
Cl24 -0.00026 0.00063 0.00009
Co1 -0.00016 -0.00043 0.00182
Co2 -0.00147 -0.00345 0.00011
Co3 -0.00219 0.00356 0.00109
Co4 0.00023 0.00042 -0.00291
Tl1 -0.00102 -0.00120 -0.00011
Tl2 0.00099 0.00278 -0.00071
Tl3 -0.00022 0.00123 0.00147
Tl4 -0.01498 -0.04815 -0.01188
Rb1 0.00089 0.00089 0.00025
Rb2 0.00156 0.00112 -0.00022
Rb3 -0.00007 -0.00117 -0.00007
Rb4 0.00025 0.00075 -0.00109
Cs1 0.00125 -0.00242 0.00185
Cs2 -0.00102 -0.00140 -0.00010
Cs3 0.00089 -0.00004 0.00042
Cs4 -0.00095 0.00207 0.00025

Cl22 moved by -0.00327 -0.00759 0.01252
Cl1 -0.00023 0.00047 0.00082
Cl2 0.00099 0.00149 -0.00094
Cl3 -0.00096 0.00000 -0.00114
Cl4 0.00082 -0.00043 -0.00078
Cl5 0.00013 -0.00041 0.00109
Cl6 0.00035 -0.00114 0.00056
Cl7 -0.00061 0.00044 0.00036
Cl8 -0.00296 0.00118 -0.00083
Cl9 0.00163 0.00329 0.00259
Cl10 0.00038 0.00082 -0.00016
Cl11 0.00126 -0.00264 0.00090
Cl12 0.00071 -0.00064 -0.00010
Cl13 -0.00200 -0.00333 0.00423
Cl14 -0.00022 0.00042 0.00102
Cl15 0.00099 -0.00053 -0.00031
Cl16 0.00042 -0.00003 -0.00069
Cl17 -0.00290 -0.01093 0.00810
Cl18 0.00040 -0.00026 0.00127
Cl19 0.00111 -0.00155 -0.00059
Cl20 -0.00185 0.00015 0.00062
Cl21 -0.00031 -0.00015 -0.00055
Cl22 0.01208 0.03605 -0.01804
Cl23 0.00093 -0.00071 -0.00034
Cl24 -0.00057 -0.00058 -0.00091
Co1 -0.00039 -0.00064 0.00014
Co2 -0.00032 -0.00198 0.00061
Co3 -0.00075 0.00128 -0.00026
Co4 0.00027 0.00080 -0.00278
Tl1 0.00125 -0.00053 -0.00137
Tl2 -0.00046 0.00066 0.00002
Tl3 -0.00067 0.00080 0.00070
Tl4 -0.00768 -0.02084 -0.00119
Rb1 0.00006 0.00038 -0.00006
Rb2 0.00131 0.00109 -0.00022
Rb3 0.00029 -0.00066 0.00221
Rb4 0.00034 0.00065 -0.00074
Cs1 0.00073 -0.00144 0.00211
Cs2 -0.00400 -0.00077 0.00483
Cs3 0.00123 -0.00096 -0.00029
Cs4 -0.00081 0.00113 0.00012

Cl22 moved by 0.00327 0.00759 -0.01252
Cl1 0.00017 -0.00011 0.00145
Cl2 -0.00064 0.00084 0.00058
Cl3 0.00288 -0.00032 0.00037
Cl4 0.00244 0.00021 -0.00003
Cl5 0.00023 -0.00028 0.00045
Cl6 0.00054 0.00021 0.00051
Cl7 -0.00058 0.00024 -0.00002
Cl8 0.00088 0.00025 0.00010
Cl9 -0.00118 -0.00415 -0.00239
Cl10 -0.00013 0.00139 -0.00109
Cl11 0.00138 -0.00069 0.00021
Cl12 0.00028 -0.00122 -0.00022
Cl13 0.00209 0.00197 -0.00276
Cl14 -0.00004 0.00125 -0.00047
Cl15 0.00052 0.00012 -0.00203
Cl16 0.00050 -0.00081 -0.00157
Cl17 0.00344 0.01083 -0.00675
Cl18 0.00017 -0.00106 0.00125
Cl19 -0.00203 0.00083 0.00181
Cl20 -0.00155 0.00077 -0.00159
Cl21 -0.00065 0.00105 -0.00015
Cl22 -0.01178 -0.03471 0.01768
Cl23 0.00128 -0.00108 -0.00068
Cl24 -0.00124 -0.00271 -0.00007
Co1 -0.00065 -0.00024 -0.00027
Co2 -0.00190 0.00100 -0.00081
Co3 -0.00032 -0.00122 -0.00042
Co4 0.00044 -0.00051 0.00227
Tl1 -0.00160 0.00189 0.00147
Tl2 -0.00198 -0.00143 -0.00096
Tl3 0.00023 0.00046 0.00182
Tl4 0.00786 0.02479 0.00166
Rb1 0.00038 0.00062 -0.00017
Rb2 -0.00054 -0.00015 -0.00019
Rb3 -0.00091 0.00082 -0.00085
Rb4 -0.00005 0.00015 -0.00049
Cs1 -0.00063 0.00216 -0.00134
Cs2 0.00213 0.00053 -0.00600
Cs3 0.00090 -0.00075 0.00032
Cs4 -0.00032 -0.00094 -0.00060

Cl23 moved by 0.01500 -0.00005 0.00014
Cl1 -0.00066 0.00011 0.00122
Cl2 -0.00023 0.00090 -0.00086
Cl3 0.00134 -0.00047 -0.00058
Cl4 0.00430 -0.00251 0.00717
Cl5 0.00127 -0.00002 0.00041
Cl6 0.00053 -0.00085 0.00049
Cl7 0.00694 -0.00445 -0.00109
Cl8 -0.00047 0.00142 0.00090
Cl9 0.00076 -0.00017 -0.00411
Cl10 0.00064 0.00054 -0.00085
Cl11 0.00223 -0.00221 0.00137
Cl12 0.00470 0.00082 0.00015
Cl13 -0.00011 0.00020 0.00109
Cl14 0.00057 0.00141 0.00031
Cl15 0.00152 0.00133 -0.00081
Cl16 0.00207 -0.00268 0.00269
Cl17 0.00010 -0.00022 0.00051
Cl18 0.00852 0.00438 0.00175
Cl19 -0.00112 -0.00040 0.00117
Cl20 -0.00212 0.00008 -0.00053
Cl21 0.00030 0.00061 -0.00013
Cl22 0.00014 0.00045 -0.00062
Cl23 -0.11933 0.01193 -0.03244
Cl24 -0.00115 -0.00134 -0.00074
Co1 0.09539 -0.01376 0.02940
Co2 -0.00082 -0.00003 -0.00014
Co3 -0.00048 0.00078 -0.00201
Co4 0.00074 -0.00055 -0.00047
Tl1 -0.00031 -0.00093 -0.00245
Tl2 -0.00301 -0.00046 -0.00161
Tl3 -0.00584 -0.00036 0.00108
Tl4 0.00081 0.00140 0.00192
Rb1 -0.00097 0.00046 0.00051
Rb2 0.00049 0.00154 -0.00053
Rb3 -0.00017 0.00052 0.00126
Rb4 0.00019 0.00005 -0.00116
Cs1 -0.00024 -0.00056 -0.00012
Cs2 -0.00133 0.00081 -0.00006
Cs3 0.00364 0.00121 -0.00093
Cs4 0.00116 0.00104 -0.00114

Cl23 moved by -0.01500 0.00005 -0.00014
Cl1 0.00060 0.00024 0.00103
Cl2 0.00060 0.00140 0.00050
Cl3 0.00060 0.00015 -0.00019
Cl4 -0.00105 0.00228 -0.00797
Cl5 -0.00090 -0.00067 0.00112
Cl6 0.00037 -0.00005 0.00059
Cl7 -0.00807 0.00510 0.00144
Cl8 -0.00160 0.00000 -0.00162
Cl9 -0.00032 -0.00073 0.00435
Cl10 -0.00039 0.00165 -0.00042
Cl11 0.00040 -0.00109 -0.00027
Cl12 -0.00385 -0.00273 -0.00046
Cl13 0.00028 -0.00148 0.00027
Cl14 -0.00084 0.00028 0.00023
Cl15 0.00000 -0.00176 -0.00154
Cl16 -0.00118 0.00188 -0.00501
Cl17 0.00037 -0.00013 0.00097
Cl18 -0.00787 -0.00565 0.00079
Cl19 0.00017 -0.00027 0.00006
Cl20 -0.00128 0.00085 -0.00044
Cl21 -0.00126 0.00029 -0.00056
Cl22 0.00043 0.00121 0.00033
Cl23 0.11498 -0.01255 0.02893
Cl24 -0.00067 -0.00194 -0.00025
Co1 -0.08976 0.01167 -0.02700
Co2 -0.00141 -0.00093 -0.00004
Co3 -0.00059 -0.00075 0.00132
Co4 -0.00003 0.00083 -0.00002
Tl1 -0.00006 0.00232 0.00254
Tl2 0.00056 -0.00031 0.00067
Tl3 0.00538 0.00167 0.00145
Tl4 -0.00069 0.00231 -0.00184
Rb1 0.00140 0.00053 -0.00074
Rb2 0.00028 -0.00060 0.00013
Rb3 -0.00054 -0.00026 -0.00007
Rb4 0.00009 0.00075 -0.00007
Cs1 0.00044 0.00122 0.00096
Cs2 -0.00077 -0.00096 -0.00082
Cs3 -0.00152 -0.00289 0.00094
Cs4 -0.00230 -0.00088 0.00071

Cl23 moved by -0.00377 0.01452 0.00001
Cl1 0.00057 0.00228 0.00283
Cl2 0.00020 0.00083 0.00061
Cl3 0.00059 0.00010 -0.00007
Cl4 -0.00110 -0.00072 -0.00554
Cl5 0.00003 -0.00040 0.00101
Cl6 0.00042 -0.00011 -0.00020
Cl7 -0.00731 0.00303 0.00115
Cl8 -0.00054 0.00057 0.00019
Cl9 0.00002 -0.00099 0.00164
Cl10 0.00030 0.00270 -0.00015
Cl11 0.00083 -0.00127 0.00000
Cl12 -0.00072 -0.00243 -0.00040
Cl13 0.00006 -0.00066 0.00066
Cl14 -0.00025 0.00130 0.00011
Cl15 0.00208 0.00107 -0.00076
Cl16 -0.00141 0.00089 -0.00453
Cl17 0.00023 0.00028 0.00068
Cl18 0.00144 -0.00217 0.00152
Cl19 -0.00024 -0.00064 0.00047
Cl20 -0.00198 0.00124 -0.00058
Cl21 -0.00067 0.00058 -0.00053
Cl22 0.00023 0.00104 0.00024
Cl23 0.04181 -0.02548 0.01770
Cl24 -0.00086 -0.00190 -0.00097
Co1 -0.03608 0.01159 -0.01087
Co2 -0.00153 -0.00041 -0.00195
Co3 -0.00073 -0.00047 0.00115
Co4 0.00074 -0.00086 -0.00039
Tl1 -0.00020 0.00249 0.00102
Tl2 -0.00033 -0.00014 -0.00008
Tl3 0.00217 0.00070 0.00125
Tl4 0.00010 0.00186 -0.00041
Rb1 0.00049 0.00080 -0.00010
Rb2 0.00060 -0.00071 0.00018
Rb3 -0.00026 -0.00023 0.00001
Rb4 -0.00006 0.00037 -0.00032
Cs1 -0.00013 0.00001 0.00037
Cs2 -0.00084 0.00031 -0.00051
Cs3 0.00197 0.00274 -0.00174
Cs4 0.00034 0.00277 -0.00267

Cl23 moved by 0.00377 -0.01452 -0.00001
Cl1 -0.00061 -0.00188 -0.00053
Cl2 0.00017 0.00147 -0.00096
Cl3 0.00135 -0.00041 -0.00070
Cl4 0.00437 0.00053 0.00472
Cl5 0.00034 -0.00029 0.00053
Cl6 0.00048 -0.00080 0.00127
Cl7 0.00619 -0.00235 -0.00082
Cl8 -0.00153 0.00084 -0.00090
Cl9 0.00040 0.00009 -0.00134
Cl10 -0.00005 -0.00049 -0.00111
Cl11 0.00180 -0.00204 0.00110
Cl12 0.00171 0.00055 0.00008
Cl13 0.00010 -0.00061 0.00071
Cl14 -0.00001 0.00038 0.00042
Cl15 -0.00060 -0.00151 -0.00159
Cl16 0.00229 -0.00170 0.00221
Cl17 0.00024 -0.00063 0.00080
Cl18 -0.00093 0.00082 0.00101
Cl19 -0.00071 -0.00003 0.00076
Cl20 -0.00143 -0.00032 -0.00039
Cl21 -0.00029 0.00033 -0.00017
Cl22 0.00033 0.00062 -0.00054
Cl23 -0.04013 0.02298 -0.01888
Cl24 -0.00095 -0.00139 -0.00003
Co1 0.03568 -0.01208 0.01098
Co2 -0.00071 -0.00055 0.00173
Co3 -0.00033 0.00050 -0.00183
Co4 -0.00001 0.00114 -0.00010
Tl1 -0.00017 -0.00110 -0.00094
Tl2 -0.00213 -0.00064 -0.00085
Tl3 -0.00262 0.00056 0.00127
Tl4 0.00002 0.00187 0.00050
Rb1 -0.00005 0.00019 -0.00014
Rb2 0.00017 0.00164 -0.00058
Rb3 -0.00045 0.00049 0.00118
Rb4 0.00034 0.00043 -0.00090
Cs1 0.00032 0.00066 0.00048
Cs2 -0.00127 -0.00042 -0.00035
Cs3 0.00024 -0.00427 0.00163
Cs4 -0.00152 -0.00259 0.00226

Cl23 moved by -0.00327 -0.00759 0.01252
Cl1 0.00006 0.00012 0.00049
Cl2 0.00028 0.00210 0.00063
Cl3 0.00038 0.00013 -0.00003
Cl4 0.00746 -0.00124 0.00562
Cl5 0.00064 -0.00014 0.00045
Cl6 0.00027 -0.00087 0.00161
Cl7 0.00052 0.00040 -0.00116
Cl8 -0.00048 0.00129 0.00037
Cl9 -0.00173 -0.00068 0.00601
Cl10 -0.00018 0.00022 -0.00099
Cl11 0.00188 -0.00212 0.00113
Cl12 -0.00018 -0.00086 -0.00056
Cl13 0.00004 -0.00012 0.00077
Cl14 -0.00019 0.00052 0.00023
Cl15 0.00007 -0.00113 -0.00187
Cl16 0.00239 -0.00192 0.00124
Cl17 0.00027 -0.00068 0.00098
Cl18 -0.00196 -0.00088 -0.00072
Cl19 -0.00044 -0.00073 0.00107
Cl20 -0.00145 0.00012 -0.00059
Cl21 -0.00074 0.00024 -0.00062
Cl22 0.00050 0.00167 0.00051
Cl23 -0.00454 0.01671 -0.02929
Cl24 -0.00110 -0.00267 0.00020
Co1 0.00798 -0.00527 0.00871
Co2 -0.00175 -0.00184 -0.00006
Co3 -0.00054 0.00087 -0.00144
Co4 0.00000 0.00070 0.00009
Tl1 -0.00071 -0.00030 0.00092
Tl2 -0.00220 -0.00090 -0.00104
Tl3 -0.00001 0.00120 0.00218
Tl4 -0.00004 0.00294 -0.00279
Rb1 0.00039 0.00047 -0.00009
Rb2 0.00012 0.00129 -0.00029
Rb3 -0.00020 -0.00013 0.00052
Rb4 0.00015 0.00039 -0.00131
Cs1 0.00021 0.00064 0.00045
Cs2 -0.00114 -0.00047 0.00021
Cs3 -0.00086 -0.00494 0.00307
Cs4 -0.00316 -0.00414 0.00538

Cl23 moved by 0.00327 0.00759 -0.01252
Cl1 -0.00012 0.00023 0.00177
Cl2 0.00008 0.00021 -0.00098
Cl3 0.00158 -0.00046 -0.00074
Cl4 -0.00405 0.00100 -0.00641
Cl5 -0.00028 -0.00055 0.00110
Cl6 0.00062 -0.00004 -0.00054
Cl7 -0.00176 0.00032 0.00146
Cl8 -0.00159 0.00012 -0.00109
Cl9 0.00223 -0.00023 -0.00587
Cl10 0.00044 0.00200 -0.00026
Cl11 0.00076 -0.00120 -0.00001
Cl12 0.00116 -0.00101 0.00024
Cl13 0.00012 -0.00115 0.00060
Cl14 -0.00007 0.00117 0.00031
Cl15 0.00143 0.00072 -0.00048
Cl16 -0.00152 0.00110 -0.00353
Cl17 0.00020 0.00032 0.00050
Cl18 0.00246 -0.00046 0.00325
Cl19 -0.00052 0.00006 0.00016
Cl20 -0.00195 0.00080 -0.00039
Cl21 -0.00023 0.00067 -0.00009
Cl22 0.00005 -0.00002 -0.00082
Cl23 0.00723 -0.01866 0.02850
Cl24 -0.00071 -0.00061 -0.00120
Co1 -0.00945 0.00455 -0.00908
Co2 -0.00048 0.00087 -0.00013
Co3 -0.00052 -0.00082 0.00075
Co4 0.00073 -0.00043 -0.00060
Tl1 0.00034 0.00166 -0.00086
Tl2 -0.00025 0.00012 0.00012
Tl3 -0.00040 0.00005 0.00034
Tl4 0.00017 0.00078 0.00291
Rb1 0.00004 0.00052 -0.00016
Rb2 0.00065 -0.00035 -0.00011
Rb3 -0.00052 0.00038 0.00066
Rb4 0.00012 0.00041 0.00008
Cs1 -0.00001 0.00002 0.00040
Cs2 -0.00090 0.00028 -0.00111
Cs3 0.00311 0.00357 -0.00323
Cs4 0.00181 0.00403 -0.00546

Cl24 moved by 0.01500 -0.00005 0.00014
Cl1 0.00010 0.00014 0.00038
Cl2 -0.00016 0.00083 -0.00040
Cl3 0.00312 -0.00504 -0.00202
Cl4 0.00221 0.00075 -0.00181
Cl5 0.00028 -0.00038 0.00107
Cl6 0.00321 -0.00197 0.00060
Cl7 -0.00081 0.00049 -0.00029
Cl8 -0.00055 0.00099 -0.00033
Cl9 -0.00055 0.00305 -0.00325
Cl10 0.00004 0.00115 -0.00041
Cl11 0.00677 -0.00137 0.00061
Cl12 0.00071 -0.00106 0.00010
Cl13 0.00046 -0.00041 0.00083
Cl14 0.00047 0.00136 0.00082
Cl15 0.00098 -0.00009 -0.00099
Cl16 0.00110 -0.00042 -0.00140
Cl17 -0.00072 0.00093 0.00447
Cl18 0.00008 -0.00061 0.00123
Cl19 0.00517 0.00079 0.00088
Cl20 -0.00168 0.00044 -0.00021
Cl21 -0.00031 0.00043 -0.00025
Cl22 -0.00020 0.00002 -0.00038
Cl23 0.00086 -0.00092 -0.00080
Cl24 -0.02633 -0.01923 -0.00468
Co1 -0.00015 -0.00043 0.00114
Co2 -0.00198 0.00040 0.00080
Co3 -0.00370 0.00147 -0.00013
Co4 -0.00021 -0.00038 -0.00068
Tl1 -0.00083 0.00002 0.00029
Tl2 -0.00198 -0.00076 -0.00046
Tl3 -0.00030 0.00064 0.00076
Tl4 0.00947 0.01818 0.00491
Rb1 0.00087 0.00060 -0.00030
Rb2 0.00006 0.00089 0.00131
Rb3 -0.00010 0.00000 0.00049
Rb4 0.00049 0.00122 -0.00031
Cs1 -0.00021 -0.00006 -0.00008
Cs2 -0.00106 -0.00030 -0.00045
Cs3 0.00388 -0.00068 -0.00325
Cs4 0.00151 -0.00067 0.00216

Cl24 moved by -0.01500 0.00005 -0.00014
Cl1 -0.00016 0.00022 0.00189
Cl2 0.00053 0.00147 0.00004
Cl3 -0.00118 0.00466 0.00123
Cl4 0.00107 -0.00096 0.00098
Cl5 0.00008 -0.00031 0.00048
Cl6 -0.00238 0.00112 0.00048
Cl7 -0.00037 0.00020 0.00061
Cl8 -0.00153 0.00044 -0.00039
Cl9 0.00102 -0.00391 0.00350
Cl10 0.00021 0.00105 -0.00085
Cl11 -0.00398 -0.00192 0.00050
Cl12 0.00027 -0.00082 -0.00042
Cl13 -0.00029 -0.00086 0.00055
Cl14 -0.00071 0.00033 -0.00028
Cl15 0.00054 -0.00033 -0.00135
Cl16 -0.00017 -0.00043 -0.00085
Cl17 0.00122 -0.00126 -0.00296
Cl18 0.00047 -0.00071 0.00129
Cl19 -0.00624 -0.00151 0.00032
Cl20 -0.00173 0.00049 -0.00076
Cl21 -0.00065 0.00048 -0.00046
Cl22 0.00077 0.00164 0.00008
Cl23 0.00134 -0.00088 -0.00021
Cl24 0.02428 0.01608 0.00366
Co1 -0.00090 -0.00043 -0.00127
Co2 -0.00025 -0.00138 -0.00100
Co3 0.00263 -0.00143 -0.00059
Co4 0.00093 0.00065 0.00017
Tl1 0.00047 0.00137 -0.00020
Tl2 -0.00048 -0.00002 -0.00047
Tl3 -0.00015 0.00062 0.00176
Tl4 -0.00918 -0.01466 -0.00486
Rb1 -0.00038 0.00035 0.00012
Rb2 0.00073 0.00006 -0.00171
Rb3 -0.00062 0.00025 0.00070
Rb4 -0.00021 -0.00039 -0.00091
Cs1 0.00040 0.00072 0.00093
Cs2 -0.00098 0.00011 -0.00044
Cs3 -0.00178 -0.00103 0.00339
Cs4 -0.00265 0.00091 -0.00271

Cl24 moved by -0.00377 0.01452 0.00001
Cl1 -0.00026 0.00043 0.00234
Cl2 0.00052 0.00318 -0.00057
Cl3 -0.00707 0.00881 0.00265
Cl4 0.00274 0.00098 -0.00293
Cl5 0.00026 0.00039 0.00035
Cl6 -0.00336 0.00004 0.00052
Cl7 -0.00125 0.00069 -0.00084
Cl8 -0.00162 0.00193 -0.00048
Cl9 0.00440 0.00956 -0.01059
Cl10 0.00024 0.00224 0.00014
Cl11 0.00227 -0.00264 0.00049
Cl12 0.00019 -0.00099 -0.00068
Cl13 0.00058 0.00002 0.00113
Cl14 0.00073 0.00113 0.00131
Cl15 0.00119 -0.00046 -0.00101
Cl16 0.00020 -0.00111 -0.00103
Cl17 0.00193 0.00085 0.01050
Cl18 0.00038 -0.00068 0.00092
Cl19 0.00287 -0.00200 0.00032
Cl20 -0.00198 0.00066 0.00047
Cl21 -0.00072 0.00029 -0.00040
Cl22 -0.00039 -0.00145 -0.00060
Cl23 0.00146 -0.00107 -0.00164
Cl24 -0.01128 -0.07094 -0.00980
Co1 -0.00045 -0.00049 0.00263
Co2 -0.00016 -0.00435 -0.00165
Co3 -0.00040 0.00305 -0.00041
Co4 -0.00035 -0.00030 -0.00148
Tl1 -0.00159 -0.00001 0.00019
Tl2 -0.00135 -0.00104 -0.00005
Tl3 -0.00005 -0.00034 0.00166
Tl4 0.01289 0.04723 0.01138
Rb1 -0.00063 0.00330 -0.00091
Rb2 0.00084 0.00187 -0.00009
Rb3 0.00006 -0.00180 0.00015
Rb4 0.00053 0.00164 -0.00009
Cs1 -0.00048 0.00004 -0.00017
Cs2 -0.00095 -0.00095 -0.00092
Cs3 0.00125 0.00063 -0.00075
Cs4 -0.00117 0.00168 -0.00007

Cl24 moved by 0.00377 -0.01452 -0.00001
Cl1 0.00020 -0.00007 -0.00009
Cl2 -0.00016 -0.00087 0.00021
Cl3 0.00924 -0.00937 -0.00350
Cl4 0.00054 -0.00119 0.00211
Cl5 0.00011 -0.00107 0.00120
Cl6 0.00418 -0.00095 0.00055
Cl7 0.00007 -0.00001 0.00119
Cl8 -0.00044 -0.00051 -0.00024
Cl9 -0.00406 -0.01063 0.01113
Cl10 0.00001 -0.00003 -0.00139
Cl11 0.00032 -0.00068 0.00062
Cl12 0.00079 -0.00087 0.00036
Cl13 -0.00040 -0.00129 0.00024
Cl14 -0.00099 0.00055 -0.00077
Cl15 0.00032 0.00005 -0.00134
Cl16 0.00071 0.00027 -0.00123
Cl17 -0.00148 -0.00117 -0.00915
Cl18 0.00019 -0.00063 0.00160
Cl19 -0.00381 0.00135 0.00091
Cl20 -0.00142 0.00026 -0.00145
Cl21 -0.00024 0.00063 -0.00030
Cl22 0.00099 0.00324 0.00033
Cl23 0.00074 -0.00072 0.00063
Cl24 0.01053 0.07052 0.00965
Co1 -0.00060 -0.00038 -0.00277
Co2 -0.00208 0.00339 0.00148
Co3 -0.00065 -0.00300 -0.00028
Co4 0.00107 0.00060 0.00098
Tl1 0.00125 0.00138 -0.00009
Tl2 -0.00112 0.00026 -0.00089
Tl3 -0.00040 0.00160 0.00084
Tl4 -0.01408 -0.04640 -0.01226
Rb1 0.00114 -0.00236 0.00076
Rb2 -0.00005 -0.00094 -0.00034
Rb3 -0.00076 0.00206 0.00104
Rb4 -0.00015 -0.00060 -0.00108
Cs1 0.00067 0.00062 0.00102
Cs2 -0.00108 0.00076 0.00003
Cs3 0.00089 -0.00235 0.00078
Cs4 0.00000 -0.00144 -0.00049

Cl24 moved by -0.00327 -0.00759 0.01252
Cl1 -0.00007 0.00024 0.00156
Cl2 0.00002 0.00031 -0.00015
Cl3 0.00255 -0.00123 -0.00163
Cl4 0.00018 -0.00190 0.00205
Cl5 0.00018 -0.00073 0.00083
Cl6 0.00098 -0.00011 -0.00010
Cl7 -0.00025 0.00005 0.00105
Cl8 -0.00103 0.00021 -0.00044
Cl9 -0.00334 -0.01159 0.00714
Cl10 0.00031 0.00123 -0.00065
Cl11 -0.00083 -0.00131 0.00013
Cl12 0.00087 -0.00112 0.00042
Cl13 -0.00016 -0.00097 0.00044
Cl14 -0.00008 0.00118 0.00015
Cl15 0.00073 -0.00013 -0.00081
Cl16 0.00025 -0.00016 -0.00141
Cl17 0.00156 0.00319 0.00268
Cl18 0.00027 -0.00102 0.00205
Cl19 -0.00254 -0.00001 -0.00013
Cl20 -0.00194 0.00062 -0.00041
Cl21 -0.00028 0.00051 0.00000
Cl22 0.00059 0.00177 -0.00066
Cl23 0.00079 -0.00125 0.00056
Cl24 0.01048 0.03245 -0.01611
Co1 -0.00045 0.00010 -0.00255
Co2 -0.00098 0.00076 -0.00017
Co3 0.00033 -0.00150 0.00029
Co4 0.00058 0.00000 -0.00019
Tl1 0.00101 0.00143 0.00006
Tl2 -0.00084 0.00004 -0.00043
Tl3 -0.00083 0.00076 0.00046
Tl4 -0.00663 -0.01846 -0.00087
Rb1 0.00028 -0.00088 0.00104
Rb2 0.00168 -0.00045 -0.00154
Rb3 -0.00061 0.00117 0.00097
Rb4 -0.00016 -0.00053 -0.00054
Cs1 -0.00012 0.00014 0.00045
Cs2 -0.00084 -0.00012 -0.00075
Cs3 -0.00221 -0.00156 0.00526
Cs4 0.00055 -0.00114 0.00195

Cl24 moved by 0.00327 0.00759 -0.01252
Cl1 0.00001 0.00012 0.00071
Cl2 0.00034 0.00201 -0.00020
Cl3 -0.00064 0.00096 0.00087
Cl4 0.00314 0.00174 -0.00291
Cl5 0.00019 0.00004 0.00071
Cl6 -0.00007 -0.00081 0.00118
Cl7 -0.00094 0.00063 -0.00071
Cl8 -0.00104 0.00121 -0.00028
Cl9 0.00369 0.01043 -0.00675
Cl10 -0.00006 0.00097 -0.00061
Cl11 0.00348 -0.00201 0.00099
Cl12 0.00011 -0.00076 -0.00075
Cl13 0.00033 -0.00030 0.00093
Cl14 -0.00019 0.00050 0.00039
Cl15 0.00079 -0.00030 -0.00153
Cl16 0.00066 -0.00068 -0.00085
Cl17 -0.00111 -0.00358 -0.00115
Cl18 0.00030 -0.00030 0.00046
Cl19 0.00161 -0.00065 0.00135
Cl20 -0.00147 0.00031 -0.00056
Cl21 -0.00069 0.00040 -0.00070
Cl22 -0.00003 -0.00011 0.00034
Cl23 0.00142 -0.00054 -0.00158
Cl24 -0.01199 -0.03546 0.01514
Co1 -0.00060 -0.00097 0.00242
Co2 -0.00125 -0.00176 -0.00003
Co3 -0.00140 0.00154 -0.00098
Co4 0.00014 0.00029 -0.00031
Tl1 -0.00135 -0.00005 0.00005
Tl2 -0.00163 -0.00082 -0.00051
Tl3 0.00038 0.00051 0.00207
Tl4 0.00671 0.02201 0.00066
Rb1 0.00022 0.00182 -0.00121
Rb2 -0.00090 0.00140 0.00114
Rb3 -0.00011 -0.00091 0.00022
Rb4 0.00045 0.00136 -0.00068
Cs1 0.00030 0.00051 0.00039
Cs2 -0.00120 -0.00008 -0.00015
Cs3 0.00417 -0.00013 -0.00497
Cs4 -0.00179 0.00143 -0.00259

Co1 moved by 0.01500 -0.00005 0.00014
Cl1 0.00092 0.00153 0.00134
Cl2 0.00015 0.00172 0.00113
Cl3 0.00119 0.00013 -0.00019
Cl4 0.00850 0.00213 -0.00444
Cl5 -0.00120 -0.00036 0.00155
Cl6 0.00005 0.00003 0.00051
Cl7 0.01448 -0.02069 -0.01182
Cl8 -0.00083 0.00032 -0.00129
Cl9 0.00069 -0.00024 -0.00019
Cl10 -0.00055 0.00176 -0.00027
Cl11 0.00160 -0.00153 0.00039
Cl12 -0.00263 -0.00128 -0.00048
Cl13 0.00031 -0.00145 0.00014
Cl14 -0.00130 -0.00039 0.00053
Cl15 -0.00051 -0.00116 -0.00150
Cl16 -0.00034 0.00046 -0.00265
Cl17 0.00014 -0.00047 0.00087
Cl18 0.04320 0.04798 -0.00788
Cl19 -0.00023 -0.00029 -0.00009
Cl20 -0.00125 0.00107 -0.00052
Cl21 -0.00152 0.00060 -0.00087
Cl22 -0.00008 0.00033 -0.00038
Cl23 0.09034 -0.01353 0.02503
Cl24 -0.00053 -0.00144 -0.00022
Co1 -0.16108 -0.01672 -0.00190
Co2 -0.00171 -0.00167 -0.00105
Co3 -0.00066 -0.00062 0.00090
Co4 0.00037 0.00149 -0.00008
Tl1 0.00199 0.00312 0.00457
Tl2 -0.00048 -0.00132 0.00347
Tl3 0.00736 -0.00139 0.00050
Tl4 0.00015 0.00199 0.00032
Rb1 0.00202 0.00088 -0.00268
Rb2 -0.00056 -0.00038 0.00098
Rb3 -0.00078 -0.00029 -0.00100
Rb4 0.00015 0.00045 -0.00121
Cs1 0.00037 0.00220 0.00180
Cs2 0.00161 -0.00184 -0.00088
Cs3 -0.00161 -0.00361 0.00081
Cs4 0.00227 0.00249 -0.00326

Co1 moved by -0.01500 0.00005 -0.00014
Cl1 -0.00099 -0.00117 0.00093
Cl2 0.00021 0.00057 -0.00151
Cl3 0.00075 -0.00046 -0.00058
Cl4 -0.00510 -0.00216 0.00296
Cl5 0.00158 -0.00033 -0.00001
Cl6 0.00084 -0.00093 0.00056
Cl7 -0.01548 0.02066 0.01175
Cl8 -0.00125 0.00110 0.00057
Cl9 -0.00027 -0.00065 0.00045
Cl10 0.00081 0.00042 -0.00099
Cl11 0.00105 -0.00179 0.00074
Cl12 0.00360 -0.00057 0.00016
Cl13 -0.00015 0.00019 0.00124
Cl14 0.00105 0.00208 0.00000
Cl15 0.00202 0.00076 -0.00083
Cl16 0.00127 -0.00131 0.00040
Cl17 0.00032 0.00012 0.00061
Cl18 -0.04164 -0.04697 0.00995
Cl19 -0.00073 -0.00037 0.00131
Cl20 -0.00216 -0.00014 -0.00045
Cl21 0.00057 0.00032 0.00018
Cl22 0.00064 0.00132 0.00008
Cl23 -0.09485 0.01294 -0.02855
Cl24 -0.00129 -0.00184 -0.00077
Co1 0.16552 0.01287 0.00580
Co2 -0.00049 0.00071 0.00085
Co3 -0.00043 0.00066 -0.00161
Co4 0.00036 -0.00121 -0.00043
Tl1 -0.00234 -0.00174 -0.00448
Tl2 -0.00199 0.00054 -0.00438
Tl3 -0.00787 0.00261 0.00200
Tl4 -0.00003 0.00173 -0.00021
Rb1 -0.00159 0.00012 0.00244
Rb2 0.00133 0.00133 -0.00138
Rb3 0.00007 0.00056 0.00219
Rb4 0.00013 0.00034 -0.00003
Cs1 -0.00017 -0.00154 -0.00096
Cs2 -0.00366 0.00166 -0.00002
Cs3 0.00376 0.00189 -0.00078
Cs4 -0.00341 -0.00231 0.00282

Co1 moved by -0.00377 0.01452 0.00001
Cl1 0.00096 -0.00199 -0.00027
Cl2 0.00042 0.00184 -0.00129
Cl3 0.00118 -0.00051 -0.00055
Cl4 0.00286 0.01315 -0.02237
Cl5 0.00240 0.00021 -0.00091
Cl6 0.00058 -0.00103 0.00091
Cl7 -0.01663 0.04591 0.02321
Cl8 -0.00076 0.00108 -0.00145
Cl9 0.00026 0.00006 0.00050
Cl10 0.00121 -0.00258 -0.00141
Cl11 0.00168 -0.00173 0.00118
Cl12 0.00249 0.00253 0.00051
Cl13 -0.00025 -0.00049 0.00083
Cl14 -0.00098 -0.00089 0.00089
Cl15 0.00134 -0.00008 -0.00128
Cl16 0.00075 -0.00062 -0.00033
Cl17 -0.00018 -0.00067 0.00095
Cl18 0.03645 0.05206 -0.00813
Cl19 -0.00061 -0.00064 0.00079
Cl20 -0.00254 -0.00102 -0.00073
Cl21 0.00141 -0.00026 0.00101
Cl22 0.00013 0.00088 -0.00043
Cl23 -0.03454 0.01089 -0.01089
Cl24 -0.00100 -0.00174 0.00002
Co1 0.02370 -0.12911 0.02388
Co2 -0.00206 -0.00042 0.00266
Co3 -0.00089 0.00065 -0.00154
Co4 0.00179 0.00129 -0.00004
Tl1 -0.00114 -0.00083 -0.00160
Tl2 -0.00285 -0.00262 -0.00091
Tl3 -0.01580 0.00233 0.00126
Tl4 0.00001 0.00238 -0.00025
Rb1 0.00110 -0.00091 -0.00194
Rb2 0.00055 0.00465 -0.00273
Rb3 0.00028 0.00108 0.00328
Rb4 0.00001 0.00047 -0.00114
Cs1 0.00057 0.00370 0.00149
Cs2 -0.00128 0.00070 -0.00011
Cs3 -0.00058 0.00309 -0.00344
Cs4 -0.00006 -0.00079 0.00038

Co1 moved by 0.00377 -0.01452 -0.00001
Cl1 -0.00101 0.00234 0.00252
Cl2 -0.00005 0.00047 0.00092
Cl3 0.00077 0.00019 -0.00022
Cl4 0.00035 -0.01309 0.02157
Cl5 -0.00204 -0.00090 0.00244
Cl6 0.00032 0.00013 0.00018
Cl7 0.01757 -0.04847 -0.02504
Cl8 -0.00133 0.00032 0.00071
Cl9 0.00017 -0.00095 -0.00024
Cl10 -0.00096 0.00476 0.00015
Cl11 0.00095 -0.00158 -0.00004
Cl12 -0.00151 -0.00440 -0.00083
Cl13 0.00041 -0.00077 0.00055
Cl14 0.00073 0.00259 -0.00036
Cl15 0.00016 -0.00033 -0.00106
Cl16 0.00020 -0.00024 -0.00193
Cl17 0.00066 0.00031 0.00053
Cl18 -0.03385 -0.05179 0.01021
Cl19 -0.00035 -0.00003 0.00041
Cl20 -0.00086 0.00195 -0.00024
Cl21 -0.00238 0.00117 -0.00169
Cl22 0.00043 0.00078 0.00013
Cl23 0.03621 -0.01306 0.00972
Cl24 -0.00081 -0.00154 -0.00101
Co1 -0.02833 0.13004 -0.02120
Co2 -0.00016 -0.00055 -0.00283
Co3 -0.00020 -0.00060 0.00085
Co4 -0.00107 -0.00101 -0.00047
Tl1 0.00080 0.00222 0.00171
Tl2 0.00037 0.00184 -0.00004
Tl3 0.01536 -0.00108 0.00125
Tl4 0.00010 0.00134 0.00037
Rb1 -0.00067 0.00190 0.00171
Rb2 0.00023 -0.00374 0.00235
Rb3 -0.00099 -0.00082 -0.00210
Rb4 0.00027 0.00032 -0.00010
Cs1 -0.00036 -0.00303 -0.00065
Cs2 -0.00077 -0.00090 -0.00078
Cs3 0.00270 -0.00478 0.00343
Cs4 -0.00106 0.00100 -0.00086

Co1 moved by -0.00327 -0.00759 0.01252
Cl1 -0.00082 0.00063 0.00271
Cl2 0.00102 -0.00048 -0.00047
Cl3 0.00156 -0.00036 -0.00090
Cl4 -0.00803 -0.02952 0.08381
Cl5 0.00007 -0.00076 0.00020
Cl6 -0.00011 0.00031 -0.00071
Cl7 -0.00356 0.00142 0.00593
Cl8 -0.00128 -0.00106 -0.00054
Cl9 -0.00007 0.00018 -0.00441
Cl10 0.00058 0.00169 -0.00087
Cl11 -0.00075 -0.00042 -0.00081
Cl12 0.00087 -0.00268 0.00040
Cl13 -0.00001 -0.00081 -0.00049
Cl14 0.00073 0.00232 -0.00053
Cl15 0.00102 -0.00024 -0.00100
Cl16 0.00046 -0.00029 -0.00183
Cl17 0.00070 0.00049 0.00117
Cl18 -0.03988 -0.05343 0.01659
Cl19 -0.00112 0.00034 0.00066
Cl20 -0.00183 0.00078 -0.00040
Cl21 -0.00074 0.00088 0.00124
Cl22 -0.00004 -0.00079 -0.00092
Cl23 0.01103 -0.00602 0.00872
Cl24 0.00003 0.00094 -0.00151
Co1 0.03969 0.09126 -0.11896
Co2 -0.00121 0.00205 -0.00109
Co3 0.00094 -0.00122 0.00062
Co4 -0.00024 -0.00097 0.00049
Tl1 0.00055 0.00130 0.00085
Tl2 0.00607 0.00224 0.00119
Tl3 -0.00102 0.00186 0.00090
Tl4 -0.00052 -0.00024 0.00394
Rb1 -0.00189 0.00015 0.00286
Rb2 0.00139 -0.00389 -0.00093
Rb3 -0.00050 0.00084 0.00132
Rb4 -0.00039 0.00097 0.00308
Cs1 -0.00009 -0.00206 -0.00117
Cs2 -0.00173 -0.00043 -0.00106
Cs3 0.00349 -0.00401 0.00269
Cs4 -0.00439 -0.00097 -0.00078

Co1 moved by 0.00327 0.00759 -0.01252
Cl1 0.00075 -0.00025 -0.00043
Cl2 -0.00066 0.00277 0.00011
Cl3 0.00037 0.00004 0.00015
Cl4 0.01111 0.02743 -0.07811
Cl5 0.00030 0.00007 0.00134
Cl6 0.00100 -0.00121 0.00178
Cl7 0.00218 -0.00036 -0.00536
Cl8 -0.00080 0.00246 -0.00019
Cl9 0.00051 -0.00108 0.00476
Cl10 -0.00033 0.00049 -0.00040
Cl11 0.00338 -0.00290 0.00194
Cl12 0.00011 0.00081 -0.00072
Cl13 0.00017 -0.00045 0.00187
Cl14 -0.00098 -0.00063 0.00106
Cl15 0.00048 -0.00018 -0.00134
Cl16 0.00048 -0.00056 -0.00044
Cl17 -0.00023 -0.00085 0.00031
Cl18 0.04252 0.05460 -0.01394
Cl19 0.00018 -0.00101 0.00054
Cl20 -0.00158 0.00013 -0.00058
Cl21 -0.00022 0.00003 -0.00193
Cl22 0.00061 0.00246 0.00063
Cl23 -0.00825 0.00403 -0.00940
Cl24 -0.00185 -0.00423 0.00052
Co1 -0.04296 -0.09296 0.11158
Co2 -0.00098 -0.00303 0.00087
Co3 -0.00203 0.00127 -0.00131
Co4 0.00097 0.00124 -0.00100
Tl1 -0.00090 0.00008 -0.00073
Tl2 -0.00853 -0.00301 -0.00214
Tl3 0.00052 -0.00058 0.00162
Tl4 0.00064 0.00397 -0.00388
Rb1 0.00234 0.00085 -0.00309
Rb2 -0.00060 0.00481 0.00052
Rb3 -0.00021 -0.00058 -0.00012
Rb4 0.00067 -0.00017 -0.00430
Cs1 0.00028 0.00271 0.00200
Cs2 -0.00030 0.00023 0.00016
Cs3 -0.00138 0.00233 -0.00266
Cs4 0.00323 0.00117 0.00030

Co2 moved by 0.01500 -0.00005 0.00014
Cl1 0.00704 0.00278 -0.00409
Cl2 0.03929 0.04388 -0.00769
Cl3 0.01675 -0.02139 -0.01207
Cl4 0.00246 0.00120 -0.00013
Cl5 0.00092 -0.00019 0.00048
Cl6 -0.00092 -0.00149 0.00057
Cl7 -0.00038 0.00060 0.00036
Cl8 0.09818 -0.01670 0.02845
Cl9 -0.00135 -0.00052 0.00101
Cl10 0.00046 0.00136 -0.00027
Cl11 0.00182 -0.00087 0.00041
Cl12 0.00009 -0.00155 -0.00040
Cl13 -0.00090 0.00046 -0.00094
Cl14 -0.00023 0.00132 0.00034
Cl15 0.00108 -0.00015 -0.00195
Cl16 0.00075 -0.00125 -0.00132
Cl17 -0.00094 0.00002 0.00018
Cl18 0.00017 -0.00008 0.00251
Cl19 -0.00189 -0.00122 0.00035
Cl20 -0.00170 0.00043 -0.00069
Cl21 -0.00058 0.00028 -0.00010
Cl22 -0.00293 0.00034 -0.00033
Cl23 0.00140 -0.00127 -0.00141
Cl24 -0.00178 -0.00086 -0.00010
Co1 -0.00115 -0.00156 -0.00106
Co2 -0.17049 -0.00734 -0.00727
Co3 -0.00059 0.00130 -0.00031
Co4 0.00020 -0.00046 0.00118
Tl1 0.00216 0.00340 0.00519
Tl2 0.00127 -0.00290 -0.00076
Tl3 -0.00019 0.00084 0.00142
Tl4 0.00872 0.00012 -0.00059
Rb1 -0.00028 -0.00003 -0.00183
Rb2 -0.00056 -0.00043 0.00113
Rb3 0.00160 0.00058 -0.00186
Rb4 -0.00283 -0.00211 -0.00006
Cs1 0.00301 0.00268 -0.00259
Cs2 0.00128 -0.00031 0.00377
Cs3 0.00116 -0.00086 -0.00068
Cs4 -0.00016 0.00191 0.00117

Co2 moved by -0.01500 0.00005 -0.00014
Cl1 -0.00724 -0.00265 0.00703
Cl2 -0.03984 -0.04374 0.00774
Cl3 -0.01513 0.02194 0.01176
Cl4 0.00084 -0.00142 -0.00068
Cl5 -0.00055 -0.00050 0.00107
Cl6 0.00180 0.00058 0.00051
Cl7 -0.00080 0.00009 -0.00003
Cl8 -0.09346 0.01665 -0.02658
Cl9 0.00177 -0.00039 -0.00073
Cl10 -0.00021 0.00084 -0.00099
Cl11 0.00082 -0.00246 0.00071
Cl12 0.00090 -0.00030 0.00008
Cl13 0.00106 -0.00173 0.00231
Cl14 -0.00003 0.00036 0.00020
Cl15 0.00042 -0.00027 -0.00040
Cl16 0.00018 0.00039 -0.00094
Cl17 0.00140 -0.00038 0.00128
Cl18 0.00038 -0.00123 0.00002
Cl19 0.00094 0.00056 0.00087
Cl20 -0.00172 0.00050 -0.00029
Cl21 -0.00038 0.00063 -0.00060
Cl22 0.00350 0.00130 0.00002
Cl23 0.00080 -0.00055 0.00040
Cl24 -0.00005 -0.00239 -0.00088
Co1 0.00008 0.00069 0.00092
Co2 0.16277 0.00932 0.00298
Co3 -0.00049 -0.00125 -0.00038
Co4 0.00053 0.00074 -0.00168
Tl1 -0.00249 -0.00201 -0.00509
Tl2 -0.00372 0.00212 -0.00017
Tl3 -0.00026 0.00043 0.00109
Tl4 -0.00853 0.00364 0.00072
Rb1 0.00070 0.00102 0.00159
Rb2 0.00133 0.00135 -0.00153
Rb3 -0.00231 -0.00033 0.00306
Rb4 0.00309 0.00290 -0.00116
Cs1 -0.00280 -0.00200 0.00340
Cs2 -0.00333 0.00011 -0.00471
Cs3 0.00097 -0.00086 0.00072
Cs4 -0.00097 -0.00171 -0.00164

Co2 moved by -0.00377 0.01452 0.00001
Cl1 0.00109 0.01551 -0.02451
Cl2 0.03187 0.05039 -0.00854
Cl3 -0.01818 0.04741 0.02326
Cl4 0.00293 -0.00205 -0.00176
Cl5 0.00011 0.00027 0.00132
Cl6 -0.00037 -0.00218 0.00116
Cl7 -0.00048 -0.00002 -0.00001
Cl8 -0.04013 0.01463 -0.01151
Cl9 0.00254 0.00018 -0.00161
Cl10 0.00004 0.00088 -0.00011
Cl11 0.00052 -0.00327 0.00054
Cl12 0.00031 -0.00095 -0.00034
Cl13 0.00040 -0.00091 0.00148
Cl14 -0.00016 0.00032 0.00051
Cl15 0.00067 -0.00060 -0.00093
Cl16 0.00012 -0.00022 -0.00114
Cl17 0.00217 -0.00094 0.00201
Cl18 0.00057 0.00006 0.00021
Cl19 0.00013 -0.00023 0.00045
Cl20 -0.00128 0.00018 0.00032
Cl21 -0.00090 -0.00013 -0.00012
Cl22 0.00222 0.00419 0.00043
Cl23 0.00147 -0.00062 -0.00162
Cl24 0.00016 -0.00547 -0.00112
Co1 -0.00155 -0.00038 0.00265
Co2 0.03365 -0.13103 0.02656
Co3 0.00071 0.00128 -0.00014
Co4 -0.00001 0.00077 -0.00148
Tl1 -0.00124 -0.00109 -0.00206
Tl2 -0.00191 0.00073 -0.00054
Tl3 -0.00018 0.00134 0.00076
Tl4 -0.01578 0.00327 0.00007
Rb1 0.00087 0.00143 0.00260
Rb2 0.00049 0.00465 -0.00263
Rb3 0.00062 -0.00117 -0.00124
Rb4 -0.00142 0.00431 -0.00395
Cs1 0.00088 -0.00054 0.00104
Cs2 -0.00166 -0.00254 -0.00027
Cs3 0.00085 -0.00082 -0.00052
Cs4 -0.00014 0.00338 0.00080

Co2 moved by 0.00377 -0.01452 -0.00001
Cl1 -0.00102 -0.01544 0.02661
Cl2 -0.03347 -0.04969 0.00862
Cl3 0.01786 -0.04456 -0.02205
Cl4 0.00032 0.00187 0.00098
Cl5 0.00025 -0.00096 0.00022
Cl6 0.00125 0.00127 -0.00008
Cl7 -0.00071 0.00070 0.00036
Cl8 0.03878 -0.01282 0.01106
Cl9 -0.00211 -0.00108 0.00190
Cl10 0.00022 0.00133 -0.00115
Cl11 0.00210 -0.00005 0.00056
Cl12 0.00068 -0.00091 0.00003
Cl13 -0.00023 -0.00036 -0.00011
Cl14 -0.00010 0.00136 0.00003
Cl15 0.00084 0.00019 -0.00142
Cl16 0.00079 -0.00062 -0.00111
Cl17 -0.00169 0.00059 -0.00056
Cl18 -0.00001 -0.00139 0.00231
Cl19 -0.00108 -0.00044 0.00078
Cl20 -0.00212 0.00075 -0.00129
Cl21 -0.00006 0.00104 -0.00057
Cl22 -0.00166 -0.00254 -0.00073
Cl23 0.00074 -0.00117 0.00061
Cl24 -0.00198 0.00222 0.00014
Co1 0.00050 -0.00048 -0.00282
Co2 -0.03247 0.12835 -0.02931
Co3 -0.00176 -0.00124 -0.00055
Co4 0.00073 -0.00049 0.00098
Tl1 0.00089 0.00247 0.00214
Tl2 -0.00054 -0.00150 -0.00038
Tl3 -0.00026 -0.00007 0.00174
Tl4 0.01590 0.00046 0.00004
Rb1 -0.00044 -0.00044 -0.00283
Rb2 0.00028 -0.00368 0.00220
Rb3 -0.00133 0.00143 0.00243
Rb4 0.00171 -0.00353 0.00276
Cs1 -0.00070 0.00119 -0.00019
Cs2 -0.00036 0.00235 -0.00061
Cs3 0.00128 -0.00090 0.00055
Cs4 -0.00099 -0.00319 -0.00128

Co2 moved by -0.00327 -0.00759 0.01252
Cl1 -0.00823 -0.03060 0.08270
Cl2 -0.03909 -0.05156 0.01459
Cl3 -0.00194 0.00026 0.00473
Cl4 0.00092 0.00034 0.00118
Cl5 -0.00009 0.00029 -0.00429
Cl6 0.00123 0.00096 -0.00017
Cl7 0.00012 0.00016 -0.00041
Cl8 0.01056 -0.00472 0.00894
Cl9 0.00001 -0.00098 -0.00031
Cl10 0.00110 0.00382 -0.00173
Cl11 0.00134 -0.00126 0.00066
Cl12 0.00025 -0.00232 -0.00108
Cl13 0.00012 -0.00063 0.00019
Cl14 -0.00023 0.00118 -0.00049
Cl15 0.00004 0.00052 -0.00117
Cl16 0.00021 -0.00066 -0.00184
Cl17 0.00009 0.00014 0.00215
Cl18 0.00110 -0.00230 0.00091
Cl19 -0.00022 -0.00034 0.00089
Cl20 -0.00353 0.00161 -0.00188
Cl21 0.00003 0.00139 -0.00010
Cl22 0.00060 -0.00090 0.00029
Cl23 0.00077 -0.00252 -0.00054
Cl24 -0.00042 -0.00104 -0.00088
Co1 -0.00057 0.00211 -0.00102
Co2 0.03757 0.09398 -0.11400
Co3 -0.00100 -0.00101 0.00013
Co4 0.00184 -0.00086 0.00059
Tl1 0.00076 0.00131 0.00081
Tl2 -0.00161 -0.00098 -0.00079
Tl3 -0.00106 -0.00197 0.00573
Tl4 -0.00045 0.00311 -0.00021
Rb1 -0.00008 0.00124 0.00047
Rb2 0.00160 -0.00408 -0.00094
Rb3 -0.00245 -0.00025 0.00339
Rb4 0.00250 -0.00277 0.00193
Cs1 -0.00453 -0.00086 0.00007
Cs2 0.00279 0.00252 -0.00077
Cs3 0.00071 -0.00014 0.00399
Cs4 -0.00077 -0.00221 -0.00174

Co2 moved by 0.00327 0.00759 -0.01252
Cl1 0.00857 0.03323 -0.08724
Cl2 0.03752 0.05146 -0.01506
Cl3 0.00407 -0.00097 -0.00574
Cl4 0.00238 -0.00057 -0.00200
Cl5 0.00044 -0.00099 0.00573
Cl6 -0.00036 -0.00187 0.00126
Cl7 -0.00128 0.00052 0.00073
Cl8 -0.01318 0.00638 -0.00998
Cl9 0.00042 0.00007 0.00059
Cl10 -0.00085 -0.00160 0.00047
Cl11 0.00129 -0.00207 0.00045
Cl12 0.00073 0.00044 0.00074
Cl13 0.00005 -0.00064 0.00119
Cl14 -0.00003 0.00050 0.00103
Cl15 0.00144 -0.00093 -0.00118
Cl16 0.00072 -0.00020 -0.00042
Cl17 0.00037 -0.00050 -0.00069
Cl18 -0.00056 0.00100 0.00161
Cl19 -0.00072 -0.00032 0.00033
Cl20 0.00013 -0.00067 0.00091
Cl21 -0.00099 -0.00048 -0.00060
Cl22 -0.00004 0.00255 -0.00060
Cl23 0.00144 0.00072 -0.00045
Cl24 -0.00140 -0.00222 -0.00011
Co1 -0.00050 -0.00297 0.00090
Co2 -0.03794 -0.09465 0.12134
Co3 -0.00006 0.00106 -0.00083
Co4 -0.00111 0.00114 -0.00110
Tl1 -0.00110 0.00007 -0.00074
Tl2 -0.00085 0.00021 -0.00014
Tl3 0.00061 0.00321 -0.00315
Tl4 0.00063 0.00060 0.00032
Rb1 0.00050 -0.00024 -0.00072
Rb2 -0.00084 0.00504 0.00054
Rb3 0.00172 0.00050 -0.00220
Rb4 -0.00220 0.00353 -0.00316
Cs1 0.00475 0.00152 0.00078
Cs2 -0.00483 -0.00272 -0.00011
Cs3 0.00142 -0.00158 -0.00397
Cs4 -0.00035 0.00241 0.00128

Co3 moved by 0.01500 -0.00005 0.00014
Cl1 0.00015 -0.00013 0.00080
Cl2 -0.00088 0.00007 0.00014
Cl3 -0.00045 -0.00113 -0.00071
Cl4 0.00126 0.00125 -0.00230
Cl5 0.00024 -0.00063 0.00085
Cl6 0.03910 0.04374 -0.00287
Cl7 -0.00046 0.00020 -0.00046
Cl8 -0.00073 0.00126 -0.00042
Cl9 -0.00073 -0.00011 -0.00013
Cl10 -0.00039 0.00026 -0.00107
Cl11 0.08954 -0.01773 0.02791
Cl12 0.00082 -0.00085 -0.00030
Cl13 0.00125 0.00067 0.00113
Cl14 -0.00032 0.00177 0.00199
Cl15 0.00104 0.00025 -0.00109
Cl16 0.00851 0.00456 -0.01124
Cl17 -0.00092 0.00005 0.00124
Cl18 -0.00006 -0.00011 0.00105
Cl19 0.01806 -0.02349 -0.01460
Cl20 -0.00078 0.00031 -0.00090
Cl21 0.00019 0.00050 -0.00113
Cl22 -0.00028 0.00238 0.00039
Cl23 0.00114 -0.00108 -0.00061
Cl24 -0.00408 -0.00233 -0.00069
Co1 -0.00065 -0.00081 0.00147
Co2 -0.00114 0.00076 0.00009
Co3 -0.16010 -0.00632 -0.00257
Co4 -0.00082 -0.00148 -0.00144
Tl1 -0.00139 -0.00038 0.00211
Tl2 -0.00642 -0.00635 0.00136
Tl3 -0.00003 0.00113 0.00206
Tl4 0.00863 -0.00036 -0.00030
Rb1 0.00309 0.00278 -0.00261
Rb2 0.00184 0.00190 0.00253
Rb3 -0.00017 0.00191 0.00173
Rb4 0.00252 -0.00128 -0.00103
Cs1 -0.00032 -0.00028 -0.00121
Cs2 -0.00113 -0.00036 -0.00128
Cs3 0.00379 -0.00137 0.00494
Cs4 0.00106 0.00083 -0.00282

Co3 moved by -0.01500 0.00005 -0.00014
Cl1 -0.00021 0.00051 0.00147
Cl2 0.00124 0.00224 -0.00050
Cl3 0.00239 0.00082 -0.00004
Cl4 0.00204 -0.00149 0.00148
Cl5 0.00012 -0.00006 0.00069
Cl6 -0.03741 -0.04255 0.00373
Cl7 -0.00072 0.00049 0.00077
Cl8 -0.00135 0.00015 -0.00031
Cl9 0.00116 -0.00079 0.00041
Cl10 0.00064 0.00193 -0.00020
Cl11 -0.09305 0.01619 -0.02941
Cl12 0.00016 -0.00102 -0.00002
Cl13 -0.00109 -0.00194 0.00025
Cl14 0.00006 -0.00009 -0.00148
Cl15 0.00046 -0.00066 -0.00124
Cl16 -0.00733 -0.00519 0.00842
Cl17 0.00139 -0.00040 0.00023
Cl18 0.00062 -0.00119 0.00147
Cl19 -0.01854 0.02176 0.01519
Cl20 -0.00263 0.00062 -0.00008
Cl21 -0.00116 0.00041 0.00044
Cl22 0.00084 -0.00075 -0.00070
Cl23 0.00107 -0.00072 -0.00038
Cl24 0.00225 -0.00093 -0.00029
Co1 -0.00043 -0.00005 -0.00159
Co2 -0.00106 -0.00175 -0.00030
Co3 0.16368 0.00336 0.00587
Co4 0.00158 0.00175 0.00093
Tl1 0.00104 0.00179 -0.00201
Tl2 0.00399 0.00558 -0.00229
Tl3 -0.00041 0.00014 0.00047
Tl4 -0.00858 0.00404 0.00039
Rb1 -0.00268 -0.00181 0.00240
Rb2 -0.00108 -0.00096 -0.00295
Rb3 -0.00054 -0.00165 -0.00054
Rb4 -0.00225 0.00209 -0.00021
Cs1 0.00052 0.00094 0.00206
Cs2 -0.00091 0.00017 0.00038
Cs3 -0.00164 -0.00035 -0.00485
Cs4 -0.00218 -0.00063 0.00233

Co3 moved by -0.00377 0.01452 0.00001
Cl1 -0.00024 0.00014 0.00121
Cl2 -0.00066 -0.00055 0.00053
Cl3 0.00140 -0.00007 -0.00051
Cl4 0.00270 -0.00034 0.00087
Cl5 -0.00046 -0.00095 0.00106
Cl6 0.03505 0.05239 -0.00394
Cl7 -0.00067 0.00005 0.00047
Cl8 -0.00162 -0.00082 -0.00069
Cl9 0.00178 -0.00113 0.00105
Cl10 -0.00014 0.00091 -0.00100
Cl11 -0.04162 0.01295 -0.01328
Cl12 0.00020 -0.00132 0.00058
Cl13 0.00120 -0.00358 -0.00079
Cl14 0.00023 0.00155 -0.00102
Cl15 0.00079 -0.00098 -0.00094
Cl16 0.00398 0.01859 -0.03115
Cl17 0.00219 0.00020 -0.00085
Cl18 0.00031 -0.00119 0.00175
Cl19 -0.01984 0.04070 0.02453
Cl20 -0.00139 0.00053 -0.00206
Cl21 -0.00067 0.00093 0.00024
Cl22 0.00094 -0.00299 -0.00077
Cl23 0.00182 -0.00115 0.00052
Cl24 0.00130 0.00192 0.00022
Co1 -0.00110 0.00012 -0.00177
Co2 0.00012 0.00078 -0.00007
Co3 0.03307 -0.13583 0.03131
Co4 -0.00097 0.00083 0.00241
Tl1 0.00002 0.00736 -0.00257
Tl2 -0.00390 0.00540 -0.00577
Tl3 0.00004 0.00156 0.00052
Tl4 -0.01460 0.00427 -0.00016
Rb1 0.00118 -0.00043 0.00045
Rb2 -0.00017 -0.00067 -0.00123
Rb3 -0.00009 0.00335 0.00152
Rb4 -0.00022 0.00128 -0.00026
Cs1 0.00074 0.00137 0.00286
Cs2 -0.00112 -0.00013 -0.00119
Cs3 0.00027 -0.00369 0.00001
Cs4 0.00016 -0.00137 -0.00207

Co3 moved by 0.00377 -0.01452 -0.00001
Cl1 0.00019 0.00022 0.00106
Cl2 0.00103 0.00286 -0.00089
Cl3 0.00054 -0.00025 -0.00026
Cl4 0.00058 0.00013 -0.00168
Cl5 0.00083 0.00026 0.00048
Cl6 -0.03207 -0.05146 0.00475
Cl7 -0.00051 0.00063 -0.00013
Cl8 -0.00044 0.00225 -0.00002
Cl9 -0.00135 0.00023 -0.00076
Cl10 0.00040 0.00129 -0.00026
Cl11 0.04321 -0.01656 0.01399
Cl12 0.00078 -0.00055 -0.00090
Cl13 -0.00102 0.00229 0.00215
Cl14 -0.00048 0.00015 0.00156
Cl15 0.00072 0.00057 -0.00142
Cl16 -0.00327 -0.01924 0.02939
Cl17 -0.00173 -0.00055 0.00231
Cl18 0.00026 -0.00013 0.00078
Cl19 0.02124 -0.04420 -0.02532
Cl20 -0.00202 0.00040 0.00107
Cl21 -0.00029 -0.00002 -0.00094
Cl22 -0.00038 0.00461 0.00047
Cl23 0.00039 -0.00065 -0.00154
Cl24 -0.00311 -0.00520 -0.00121
Co1 0.00005 -0.00099 0.00163
Co2 -0.00237 -0.00175 -0.00013
Co3 -0.03732 0.13699 -0.02977
Co4 0.00168 -0.00056 -0.00288
Tl1 -0.00036 -0.00601 0.00270
Tl2 0.00142 -0.00615 0.00478
Tl3 -0.00050 -0.00030 0.00201
Tl4 0.01471 -0.00056 0.00026
Rb1 -0.00074 0.00143 -0.00069
Rb2 0.00094 0.00162 0.00083
Rb3 -0.00062 -0.00308 -0.00033
Rb4 0.00049 -0.00048 -0.00098
Cs1 -0.00054 -0.00072 -0.00202
Cs2 -0.00091 -0.00007 0.00029
Cs3 0.00184 0.00198 0.00001
Cs4 -0.00128 0.00157 0.00160

Co3 moved by -0.00327 -0.00759 0.01252
Cl1 -0.00031 0.00000 0.00041
Cl2 0.00095 0.00250 -0.00088
Cl3 0.00134 -0.00024 -0.00010
Cl4 0.00097 -0.00026 -0.00125
Cl5 0.00075 0.00047 0.00095
Cl6 -0.03395 -0.04784 0.01029
Cl7 -0.00107 0.00085 0.00009
Cl8 -0.00093 0.00122 0.00025
Cl9 -0.00001 -0.00057 0.00162
Cl10 0.00011 0.00023 -0.00118
Cl11 0.01771 -0.00875 0.01170
Cl12 0.00158 0.00181 -0.00136
Cl13 -0.00099 0.00125 0.00255
Cl14 0.00084 -0.00092 0.00014
Cl15 0.00140 -0.00026 -0.00198
Cl16 -0.01412 -0.03975 0.08877
Cl17 0.00011 -0.00060 0.00017
Cl18 0.00025 -0.00027 0.00043
Cl19 -0.00457 0.00238 0.00736
Cl20 -0.00215 -0.00100 -0.00035
Cl21 -0.00051 0.00117 -0.00452
Cl22 0.00081 0.00118 -0.00042
Cl23 -0.00067 0.00022 -0.00189
Cl24 -0.00077 -0.00327 -0.00011
Co1 0.00085 -0.00135 0.00107
Co2 -0.00173 -0.00140 0.00041
Co3 0.03484 0.09957 -0.12237
Co4 0.00065 0.00240 -0.00104
Tl1 0.00172 -0.00685 -0.00191
Tl2 0.00248 -0.00448 0.00292
Tl3 -0.00124 -0.00192 0.00503
Tl4 -0.00151 0.00311 -0.00005
Rb1 -0.00428 -0.00036 -0.00064
Rb2 0.00095 0.00099 0.00054
Rb3 -0.00038 -0.00212 -0.00067
Rb4 -0.00031 -0.00017 -0.00125
Cs1 -0.00011 0.00099 0.00121
Cs2 -0.00137 0.00071 0.00344
Cs3 0.00512 0.00170 -0.00011
Cs4 -0.00244 -0.00039 0.00272

Co3 moved by 0.00327 0.00759 -0.01252
Cl1 0.00023 0.00038 0.00186
Cl2 -0.00059 -0.00019 0.00051
Cl3 0.00060 -0.00008 -0.00065
Cl4 0.00233 0.00003 0.00041
Cl5 -0.00038 -0.00116 0.00060
Cl6 0.03641 0.04892 -0.00889
Cl7 -0.00009 -0.00017 0.00022
Cl8 -0.00115 0.00018 -0.00098
Cl9 0.00044 -0.00033 -0.00134
Cl10 0.00015 0.00199 -0.00006
Cl11 -0.01474 0.00520 -0.01021
Cl12 -0.00060 -0.00369 0.00104
Cl13 0.00115 -0.00250 -0.00116
Cl14 -0.00109 0.00259 0.00039
Cl15 0.00010 -0.00015 -0.00036
Cl16 0.01416 0.03584 -0.08407
Cl17 0.00036 0.00025 0.00130
Cl18 0.00031 -0.00104 0.00210
Cl19 0.00340 -0.00275 -0.00588
Cl20 -0.00126 0.00191 -0.00063
Cl21 -0.00044 -0.00026 0.00389
Cl22 -0.00025 0.00046 0.00011
Cl23 0.00287 -0.00201 0.00090
Cl24 -0.00105 -0.00001 -0.00088
Co1 -0.00192 0.00049 -0.00119
Co2 -0.00048 0.00042 -0.00062
Co3 -0.03667 -0.09856 0.11375
Co4 0.00009 -0.00213 0.00052
Tl1 -0.00206 0.00821 0.00200
Tl2 -0.00497 0.00373 -0.00386
Tl3 0.00080 0.00320 -0.00256
Tl4 0.00157 0.00062 0.00014
Rb1 0.00469 0.00135 0.00040
Rb2 -0.00018 -0.00005 -0.00093
Rb3 -0.00033 0.00237 0.00185
Rb4 0.00059 0.00096 0.00001
Cs1 0.00031 -0.00033 -0.00035
Cs2 -0.00067 -0.00090 -0.00432
Cs3 -0.00298 -0.00341 0.00013
Cs4 0.00134 0.00060 -0.00319

Co4 moved by 0.01500 -0.00005 0.00014
Cl1 -0.00099 0.00121 -0.00059
Cl2 -0.00010 0.00158 -0.00025
Cl3 0.00110 -0.00030 -0.00099
Cl4 0.00182 -0.00045 -0.00062
Cl5 -0.00075 -0.00001 0.00038
Cl6 0.00044 0.00047 0.00233
Cl7 -0.00211 -0.00077 -0.00021
Cl8 -0.00091 0.00031 -0.00046
Cl9 0.00024 -0.00069 0.00031
Cl10 -0.00314 0.00066 -0.00076
Cl11 0.00222 -0.00175 0.00010
Cl12 -0.00020 0.00002 0.00029
Cl13 0.00705 0.00301 -0.00574
Cl14 0.04150 0.04609 -0.00241
Cl15 0.01759 -0.02069 -0.01497
Cl16 0.00164 0.00075 -0.00095
Cl17 0.00077 0.00003 -0.00006
Cl18 -0.00099 -0.00192 0.00164
Cl19 -0.00013 0.00010 0.00063
Cl20 0.09659 -0.01585 0.03258
Cl21 -0.00162 0.00069 0.00029
Cl22 0.00066 0.00109 -0.00003
Cl23 0.00149 -0.00040 -0.00053
Cl24 -0.00148 -0.00253 -0.00092
Co1 -0.00054 0.00105 0.00013
Co2 -0.00125 -0.00093 0.00137
Co3 -0.00177 -0.00163 -0.00135
Co4 -0.17147 -0.01060 -0.01242
Tl1 -0.00131 -0.00043 0.00202
Tl2 -0.00129 -0.00081 -0.00161
Tl3 0.00802 -0.00133 0.00080
Tl4 0.00018 0.00220 0.00079
Rb1 0.00047 0.00253 0.00108
Rb2 0.00189 0.00196 0.00280
Rb3 0.00266 0.00271 -0.00237
Rb4 0.00268 -0.00025 0.00407
Cs1 0.00183 0.00098 -0.00227
Cs2 -0.00363 -0.00281 0.00018
Cs3 0.00384 -0.00285 -0.00049
Cs4 -0.00098 -0.00042 -0.00182

Co4 moved by -0.01500 0.00005 -0.00014
Cl1 0.00092 -0.00083 0.00286
Cl2 0.00045 0.00072 -0.00011
Cl3 0.00084 -0.00003 0.00023
Cl4 0.00148 0.00021 -0.00020
Cl5 0.00111 -0.00069 0.00115
Cl6 0.00045 -0.00136 -0.00124
Cl7 0.00093 0.00144 0.00052
Cl8 -0.00117 0.00109 -0.00028
Cl9 0.00019 -0.00021 -0.00004
Cl10 0.00340 0.00152 -0.00051
Cl11 0.00042 -0.00156 0.00104
Cl12 0.00118 -0.00186 -0.00061
Cl13 -0.00706 -0.00451 0.00772
Cl14 -0.04283 -0.04675 0.00312
Cl15 -0.01643 0.02121 0.01318
Cl16 -0.00069 -0.00160 -0.00130
Cl17 -0.00029 -0.00039 0.00153
Cl18 0.00154 0.00061 0.00090
Cl19 -0.00083 -0.00076 0.00058
Cl20 -0.09342 0.01533 -0.03076
Cl21 0.00065 0.00022 -0.00099
Cl22 -0.00010 0.00057 -0.00027
Cl23 0.00071 -0.00140 -0.00046
Cl24 -0.00034 -0.00074 -0.00007
Co1 -0.00053 -0.00190 -0.00025
Co2 -0.00095 -0.00004 -0.00157
Co3 0.00067 0.00167 0.00065
Co4 0.16718 0.01396 0.00781
Tl1 0.00096 0.00179 -0.00192
Tl2 -0.00117 0.00004 0.00069
Tl3 -0.00839 0.00264 0.00174
Tl4 -0.00006 0.00152 -0.00069
Rb1 -0.00005 -0.00153 -0.00131
Rb2 -0.00111 -0.00102 -0.00319
Rb3 -0.00335 -0.00242 0.00353
Rb4 -0.00243 0.00105 -0.00536
Cs1 -0.00163 -0.00032 0.00312
Cs2 0.00158 0.00262 -0.00107
Cs3 -0.00169 0.00112 0.00053
Cs4 -0.00015 0.00062 0.00134

Co4 moved by -0.00377 0.01452 0.00001
Cl1 0.00035 -0.00023 0.00215
Cl2 0.00023 0.00073 0.00011
Cl3 0.00096 -0.00050 -0.00019
Cl4 0.00168 -0.00007 -0.00031
Cl5 0.00178 -0.00103 0.00174
Cl6 0.00069 0.00022 -0.00083
Cl7 -0.00002 0.00058 0.00014
Cl8 -0.00046 0.00052 0.00061
Cl9 -0.00038 -0.00102 0.00034
Cl10 0.00222 0.00466 0.00031
Cl11 0.00176 -0.00126 -0.00110
Cl12 0.00121 -0.00428 -0.00063
Cl13 0.00240 0.01611 -0.02561
Cl14 0.03274 0.05057 -0.00323
Cl15 -0.01953 0.04326 0.02490
Cl16 0.00157 -0.00345 -0.00248
Cl17 0.00017 0.00019 0.00121
Cl18 -0.00054 -0.00236 0.00208
Cl19 -0.00046 -0.00109 0.00083
Cl20 -0.04008 0.01381 -0.01356
Cl21 0.00134 0.00099 -0.00178
Cl22 0.00007 0.00047 0.00035
Cl23 0.00034 -0.00219 -0.00074
Cl24 -0.00126 -0.00200 -0.00104
Co1 0.00079 0.00069 -0.00015
Co2 -0.00163 0.00011 -0.00147
Co3 -0.00180 0.00073 0.00226
Co4 0.03200 -0.12868 0.02280
Tl1 0.00001 0.00689 -0.00286
Tl2 -0.00148 -0.00157 -0.00203
Tl3 -0.01457 0.00252 0.00084
Tl4 0.00032 0.00292 -0.00045
Rb1 0.00046 0.00382 0.00078
Rb2 -0.00018 -0.00056 -0.00127
Rb3 0.00034 -0.00089 0.00132
Rb4 -0.00054 -0.00230 -0.00044
Cs1 0.00082 -0.00108 -0.00145
Cs2 -0.00216 0.00355 -0.00367
Cs3 0.00079 0.00023 0.00033
Cs4 0.00007 0.00101 0.00219

Co4 moved by 0.00377 -0.01452 -0.00001
Cl1 -0.00042 0.00060 0.00012
Cl2 0.00011 0.00157 -0.00047
Cl3 0.00099 0.00019 -0.00057
Cl4 0.00161 -0.00017 -0.00050
Cl5 -0.00140 0.00034 -0.00021
Cl6 0.00020 -0.00113 0.00190
Cl7 -0.00116 0.00010 0.00017
Cl8 -0.00161 0.00088 -0.00134
Cl9 0.00081 0.00012 -0.00007
Cl10 -0.00196 -0.00246 -0.00157
Cl11 0.00087 -0.00204 0.00225
Cl12 -0.00022 0.00244 0.00031
Cl13 -0.00208 -0.01762 0.02663
Cl14 -0.03504 -0.05046 0.00392
Cl15 0.01886 -0.04087 -0.02518
Cl16 -0.00064 0.00261 0.00024
Cl17 0.00030 -0.00055 0.00027
Cl18 0.00110 0.00104 0.00046
Cl19 -0.00052 0.00042 0.00039
Cl20 0.03737 -0.01252 0.01285
Cl21 -0.00230 -0.00009 0.00110
Cl22 0.00050 0.00120 -0.00066
Cl23 0.00186 0.00040 -0.00027
Cl24 -0.00056 -0.00129 0.00005
Co1 -0.00185 -0.00155 0.00002
Co2 -0.00057 -0.00108 0.00127
Co3 0.00073 -0.00067 -0.00299
Co4 -0.02790 0.12756 -0.02549
Tl1 -0.00036 -0.00546 0.00292
Tl2 -0.00098 0.00081 0.00110
Tl3 0.01413 -0.00124 0.00169
Tl4 -0.00019 0.00079 0.00054
Rb1 -0.00004 -0.00283 -0.00101
Rb2 0.00095 0.00149 0.00086
Rb3 -0.00107 0.00114 -0.00013
Rb4 0.00084 0.00309 -0.00078
Cs1 -0.00063 0.00174 0.00229
Cs2 0.00013 -0.00376 0.00282
Cs3 0.00135 -0.00195 -0.00029
Cs4 -0.00120 -0.00081 -0.00266

Co4 moved by -0.00327 -0.00759 0.01252
Cl1 -0.00008 0.00038 0.00038
Cl2 0.00009 0.00144 -0.00078
Cl3 0.00037 0.00038 -0.00038
Cl4 0.00088 -0.00033 -0.00126
Cl5 -0.00016 -0.00051 0.00220
Cl6 0.00147 -0.00213 0.00041
Cl7 -0.00031 0.00013 0.00028
Cl8 -0.00293 0.00211 -0.00173
Cl9 0.00073 0.00026 0.00044
Cl10 0.00040 -0.00065 -0.00050
Cl11 0.00091 -0.00338 0.00070
Cl12 0.00112 -0.00080 -0.00078
Cl13 -0.00986 -0.03352 0.07717
Cl14 -0.03617 -0.04681 0.00905
Cl15 -0.00258 0.00181 0.00541
Cl16 -0.00061 0.00138 0.00042
Cl17 0.00017 0.00048 -0.00331
Cl18 0.00100 0.00070 0.00042
Cl19 0.00023 -0.00044 -0.00010
Cl20 0.01205 -0.00544 0.01031
Cl21 -0.00039 -0.00042 -0.00139
Cl22 0.00130 0.00351 -0.00116
Cl23 0.00117 -0.00058 -0.00018
Cl24 -0.00088 -0.00230 -0.00080
Co1 -0.00107 -0.00131 0.00083
Co2 0.00040 -0.00140 0.00080
Co3 -0.00042 0.00227 -0.00118
Co4 0.03704 0.09026 -0.10841
Tl1 0.00151 -0.00615 -0.00167
Tl2 -0.00151 0.00229 0.00616
Tl3 -0.00196 0.00233 0.00164
Tl4 -0.00091 -0.00080 0.00336
Rb1 0.00022 -0.00186 -0.00130
Rb2 0.00099 0.00097 0.00054
Rb3 -0.00449 -0.00069 -0.00005
Rb4 0.00391 0.00282 -0.00107
Cs1 -0.00192 -0.00023 0.00345
Cs2 0.00075 -0.00309 0.00204
Cs3 0.00041 -0.00150 -0.00051
Cs4 -0.00084 0.00081 0.00057

Co4 moved by 0.00327 0.00759 -0.01252
Cl1 0.00003 -0.00003 0.00190
Cl2 0.00028 0.00085 0.00042
Cl3 0.00155 -0.00071 -0.00039
Cl4 0.00241 0.00011 0.00045
Cl5 0.00052 -0.00018 -0.00067
Cl6 -0.00060 0.00124 0.00067
Cl7 -0.00086 0.00056 0.00005
Cl8 0.00085 -0.00067 0.00104
Cl9 -0.00030 -0.00116 -0.00017
Cl10 -0.00015 0.00284 -0.00076
Cl11 0.00173 0.00006 0.00041
Cl12 -0.00014 -0.00104 0.00046
Cl13 0.01065 0.03482 -0.08248
Cl14 0.03443 0.04675 -0.00893
Cl15 0.00427 -0.00251 -0.00802
Cl16 0.00153 -0.00225 -0.00268
Cl17 0.00029 -0.00083 0.00471
Cl18 -0.00047 -0.00201 0.00210
Cl19 -0.00117 -0.00022 0.00133
Cl20 -0.01592 0.00659 -0.01163
Cl21 -0.00058 0.00133 0.00070
Cl22 -0.00073 -0.00184 0.00086
Cl23 0.00103 -0.00124 -0.00083
Cl24 -0.00094 -0.00099 -0.00020
Co1 0.00002 0.00045 -0.00096
Co2 -0.00263 0.00043 -0.00102
Co3 -0.00065 -0.00222 0.00050
Co4 -0.03518 -0.09072 0.11562
Tl1 -0.00186 0.00756 0.00177
Tl2 -0.00095 -0.00307 -0.00710
Tl3 0.00158 -0.00108 0.00089
Tl4 0.00103 0.00450 -0.00321
Rb1 0.00021 0.00285 0.00107
Rb2 -0.00022 -0.00003 -0.00096
Rb3 0.00381 0.00096 0.00125
Rb4 -0.00364 -0.00203 -0.00015
Cs1 0.00210 0.00088 -0.00260
Cs2 -0.00277 0.00287 -0.00293
Cs3 0.00172 -0.00022 0.00055
Cs4 -0.00029 -0.00061 -0.00106

Tl1 moved by 0.01500 -0.00005 0.00014
Cl1 -0.00028 0.00022 0.00056
Cl2 -0.00056 0.00077 -0.00055
Cl3 -0.00145 0.00064 -0.00018
Cl4 0.00143 -0.00017 -0.00094
Cl5 0.00371 -0.00030 0.00447
Cl6 0.00064 -0.00040 0.00047
Cl7 -0.00290 0.00112 0.00042
Cl8 -0.00070 0.00101 -0.00018
Cl9 0.00355 -0.00039 0.00356
Cl10 -0.00059 -0.00075 -0.00033
Cl11 0.00128 -0.00133 0.00040
Cl12 0.00025 -0.00005 0.00194
Cl13 0.00175 -0.00230 -0.00015
Cl14 0.00005 0.00093 0.00018
Cl15 0.00280 -0.00050 -0.00172
Cl16 0.00260 -0.00282 -0.00241
Cl17 0.00009 -0.00034 0.00106
Cl18 -0.00040 -0.00100 0.00098
Cl19 0.00155 -0.00089 0.00022
Cl20 -0.00170 0.00074 -0.00064
Cl21 -0.00061 0.00034 0.00006
Cl22 -0.00007 0.00160 0.00193
Cl23 0.00098 -0.00094 -0.00117
Cl24 -0.00156 -0.00329 -0.00025
Co1 0.00165 -0.00087 0.00112
Co2 0.00125 -0.00100 0.00132
Co3 -0.00174 -0.00016 0.00152
Co4 -0.00077 0.00000 0.00138
Tl1 -0.01810 0.00148 0.00071
Tl2 -0.00146 -0.00067 -0.00118
Tl3 0.00242 0.00333 -0.00569
Tl4 0.00298 0.00464 -0.00645
Rb1 0.00266 -0.00076 -0.00003
Rb2 0.00072 0.00040 -0.00028
Rb3 0.00219 -0.00118 0.00071
Rb4 0.00002 0.00206 -0.00011
Cs1 -0.00043 0.00030 0.00019
Cs2 -0.00116 -0.00036 -0.00098
Cs3 0.00095 0.00075 0.00051
Cs4 -0.00103 0.00012 -0.00045

Tl1 moved by -0.01500 0.00005 -0.00014
Cl1 0.00022 0.00014 0.00171
Cl2 0.00093 0.00154 0.00020
Cl3 0.00338 -0.00096 -0.00057
Cl4 0.00185 -0.00006 0.00013
Cl5 -0.00376 -0.00050 -0.00299
Cl6 0.00026 -0.00050 0.00060
Cl7 0.00173 -0.00044 -0.00010
Cl8 -0.00142 0.00039 -0.00059
Cl9 -0.00277 -0.00041 -0.00324
Cl10 0.00084 0.00297 -0.00094
Cl11 0.00135 -0.00198 0.00071
Cl12 0.00072 -0.00183 -0.00228
Cl13 -0.00159 0.00100 0.00152
Cl14 -0.00031 0.00075 0.00036
Cl15 -0.00131 0.00008 -0.00061
Cl16 -0.00166 0.00203 0.00016
Cl17 0.00038 -0.00002 0.00042
Cl18 0.00096 -0.00032 0.00154
Cl19 -0.00248 0.00023 0.00099
Cl20 -0.00170 0.00019 -0.00033
Cl21 -0.00035 0.00057 -0.00076
Cl22 0.00065 0.00008 -0.00221
Cl23 0.00126 -0.00085 0.00019
Cl24 -0.00025 -0.00002 -0.00074
Co1 -0.00272 0.00002 -0.00124
Co2 -0.00345 0.00001 -0.00154
Co3 0.00068 0.00017 -0.00219
Co4 0.00148 0.00031 -0.00190
Tl1 0.01781 -0.00009 -0.00059
Tl2 -0.00100 -0.00011 0.00026
Tl3 -0.00284 -0.00211 0.00832
Tl4 -0.00288 -0.00088 0.00645
Rb1 -0.00223 0.00178 -0.00020
Rb2 0.00005 0.00054 -0.00012
Rb3 -0.00291 0.00140 0.00047
Rb4 0.00028 -0.00126 -0.00113
Cs1 0.00062 0.00037 0.00066
Cs2 -0.00088 0.00018 0.00008
Cs3 0.00117 -0.00247 -0.00047
Cs4 -0.00010 0.00007 -0.00003

Tl1 moved by -0.00377 0.01452 0.00001
Cl1 -0.00033 0.00025 0.00043
Cl2 -0.00021 0.00099 -0.00052
Cl3 0.00090 0.00043 -0.00002
Cl4 0.00123 -0.00017 -0.00098
Cl5 -0.00102 0.00083 0.00103
Cl6 0.00007 -0.00320 0.00104
Cl7 -0.00068 0.00088 0.00049
Cl8 -0.00247 0.00247 -0.00041
Cl9 -0.00084 0.00059 0.00040
Cl10 -0.00039 0.00057 -0.00064
Cl11 0.00274 -0.00363 0.00176
Cl12 0.00121 0.00084 -0.00075
Cl13 -0.00155 0.00339 0.00240
Cl14 -0.00064 -0.00181 0.00066
Cl15 -0.00108 0.00177 -0.00124
Cl16 -0.00210 0.00465 0.00211
Cl17 -0.00012 -0.00006 0.00159
Cl18 -0.00005 -0.00076 0.00083
Cl19 -0.00259 0.00182 0.00058
Cl20 -0.00024 -0.00109 0.00056
Cl21 -0.00074 0.00040 0.00040
Cl22 0.00097 0.00268 -0.00068
Cl23 -0.00042 0.00052 -0.00103
Cl24 -0.00140 -0.00208 -0.00040
Co1 0.00127 -0.00123 0.00040
Co2 0.00093 -0.00147 0.00029
Co3 -0.00119 0.00651 -0.00596
Co4 -0.00037 0.00606 -0.00525
Tl1 0.00502 -0.02417 0.00171
Tl2 -0.00156 0.00134 0.00192
Tl3 0.00326 -0.00171 -0.00029
Tl4 0.00372 -0.00074 -0.00164
Rb1 -0.00202 0.00059 0.00009
Rb2 0.00031 0.00040 -0.00070
Rb3 -0.00249 0.00029 0.00079
Rb4 0.00184 0.00212 0.00014
Cs1 0.00007 0.00008 -0.00019
Cs2 -0.00132 0.00074 0.00111
Cs3 0.00284 0.00098 0.00089
Cs4 -0.00057 -0.00007 -0.00088

Tl1 moved by 0.00377 -0.01452 -0.00001
Cl1 0.00027 0.00011 0.00182
Cl2 0.00056 0.00130 0.00017
Cl3 0.00106 -0.00075 -0.00075
Cl4 0.00205 -0.00005 0.00019
Cl5 0.00137 -0.00154 0.00055
Cl6 0.00081 0.00228 0.00004
Cl7 -0.00051 -0.00020 -0.00015
Cl8 0.00037 -0.00107 -0.00034
Cl9 0.00129 -0.00146 -0.00016
Cl10 0.00064 0.00161 -0.00062
Cl11 -0.00010 0.00031 -0.00063
Cl12 -0.00023 -0.00269 0.00044
Cl13 0.00184 -0.00518 -0.00117
Cl14 0.00040 0.00350 -0.00014
Cl15 0.00260 -0.00230 -0.00102
Cl16 0.00285 -0.00492 -0.00421
Cl17 0.00059 -0.00029 -0.00012
Cl18 0.00062 -0.00056 0.00169
Cl19 0.00162 -0.00237 0.00058
Cl20 -0.00318 0.00202 -0.00155
Cl21 -0.00022 0.00051 -0.00110
Cl22 -0.00040 -0.00104 0.00037
Cl23 0.00264 -0.00229 0.00005
Cl24 -0.00041 -0.00118 -0.00059
Co1 -0.00235 0.00037 -0.00055
Co2 -0.00313 0.00049 -0.00046
Co3 0.00015 -0.00642 0.00517
Co4 0.00107 -0.00582 0.00485
Tl1 -0.00532 0.02551 -0.00160
Tl2 -0.00091 -0.00212 -0.00290
Tl3 -0.00371 0.00302 0.00274
Tl4 -0.00359 0.00442 0.00181
Rb1 0.00242 0.00038 -0.00033
Rb2 0.00047 0.00054 0.00030
Rb3 0.00181 -0.00001 0.00040
Rb4 -0.00159 -0.00131 -0.00138
Cs1 0.00012 0.00057 0.00105
Cs2 -0.00071 -0.00093 -0.00198
Cs3 -0.00068 -0.00271 -0.00084
Cs4 -0.00055 0.00028 0.00040

Tl1 moved by -0.00327 -0.00759 0.01252
Cl1 -0.00030 0.00027 0.00019
Cl2 -0.00016 0.00048 -0.00005
Cl3 0.00102 -0.00024 -0.00036
Cl4 0.00131 -0.00014 -0.00137
Cl5 -0.00022 -0.00112 0.00135
Cl6 0.00068 0.00125 0.00051
Cl7 -0.00046 0.00019 0.00014
Cl8 -0.00194 0.00071 0.00184
Cl9 -0.00022 -0.00118 0.00077
Cl10 0.00089 0.00217 -0.00061
Cl11 0.00040 -0.00060 0.00008
Cl12 0.00167 -0.00171 -0.00141
Cl13 -0.00008 -0.00140 0.00223
Cl14 0.00020 0.00256 0.00031
Cl15 0.00122 -0.00191 0.00176
Cl16 0.00042 -0.00149 0.00006
Cl17 0.00082 0.00036 -0.00120
Cl18 0.00005 -0.00132 0.00132
Cl19 0.00014 -0.00184 0.00327
Cl20 -0.00275 0.00142 -0.00092
Cl21 0.00009 0.00096 -0.00233
Cl22 0.00154 0.00014 -0.00131
Cl23 -0.00013 -0.00129 0.00057
Cl24 -0.00022 -0.00066 -0.00048
Co1 0.00154 -0.00031 0.00077
Co2 0.00130 -0.00050 0.00068
Co3 0.00197 -0.00512 -0.00067
Co4 0.00282 -0.00501 -0.00075
Tl1 0.00406 0.01504 -0.01195
Tl2 -0.00125 -0.00009 -0.00047
Tl3 -0.00678 -0.00031 0.00448
Tl4 -0.00637 0.00085 0.00289
Rb1 0.00022 0.00092 -0.00103
Rb2 0.00033 0.00006 0.00054
Rb3 -0.00037 0.00054 -0.00041
Rb4 -0.00033 -0.00027 -0.00186
Cs1 -0.00001 -0.00004 0.00267
Cs2 -0.00107 0.00046 -0.00007
Cs3 0.00058 -0.00160 -0.00115
Cs4 -0.00063 -0.00022 0.00197

Tl1 moved by 0.00327 0.00759 -0.01252
Cl1 0.00024 0.00009 0.00207
Cl2 0.00052 0.00181 -0.00030
Cl3 0.00093 -0.00008 -0.00042
Cl4 0.00196 -0.00008 0.00057
Cl5 0.00053 0.00040 0.00022
Cl6 0.00022 -0.00217 0.00055
Cl7 -0.00073 0.00049 0.00021
Cl8 -0.00019 0.00066 -0.00266
Cl9 0.00070 0.00031 -0.00053
Cl10 -0.00063 0.00004 -0.00064
Cl11 0.00224 -0.00272 0.00102
Cl12 -0.00068 -0.00017 0.00110
Cl13 0.00024 0.00010 -0.00085
Cl14 -0.00047 -0.00085 0.00024
Cl15 0.00024 0.00126 -0.00382
Cl16 0.00050 0.00069 -0.00233
Cl17 -0.00036 -0.00071 0.00267
Cl18 0.00052 -0.00001 0.00120
Cl19 -0.00105 0.00141 -0.00233
Cl20 -0.00066 -0.00049 -0.00005
Cl21 -0.00104 -0.00005 0.00163
Cl22 -0.00098 0.00154 0.00100
Cl23 0.00236 -0.00048 -0.00151
Cl24 -0.00160 -0.00262 -0.00053
Co1 -0.00260 -0.00056 -0.00091
Co2 -0.00351 -0.00047 -0.00088
Co3 -0.00307 0.00520 0.00003
Co4 -0.00206 0.00524 0.00020
Tl1 -0.00438 -0.01365 0.01208
Tl2 -0.00122 -0.00068 -0.00045
Tl3 0.00623 0.00160 -0.00199
Tl4 0.00659 0.00285 -0.00275
Rb1 0.00022 0.00006 0.00080
Rb2 0.00044 0.00088 -0.00094
Rb3 -0.00036 -0.00027 0.00160
Rb4 0.00061 0.00109 0.00062
Cs1 0.00020 0.00069 -0.00184
Cs2 -0.00096 -0.00065 -0.00083
Cs3 0.00155 -0.00014 0.00119
Cs4 -0.00049 0.00043 -0.00244

Tl2 moved by 0.01500 -0.00005 0.00014
Cl1 -0.00039 0.00028 0.00078
Cl2 -0.00215 0.00039 -0.00004
Cl3 0.00003 -0.00018 -0.00027
Cl4 0.01309 0.00300 -0.00145
Cl5 0.00026 -0.00018 0.00147
Cl6 0.00212 0.00187 -0.00043
Cl7 0.00122 -0.00099 -0.00139
Cl8 -0.00226 0.00247 0.00000
Cl9 0.00005 -0.00070 -0.00084
Cl10 0.00012 0.00110 -0.00034
Cl11 0.00630 -0.00005 0.00006
Cl12 0.00127 0.00014 0.00111
Cl13 0.00144 -0.00084 -0.00127
Cl14 0.00018 0.00104 0.00059
Cl15 0.00033 0.00006 -0.00090
Cl16 0.00096 0.00003 -0.00122
Cl17 -0.00017 -0.00074 0.00130
Cl18 0.00132 0.00071 -0.00007
Cl19 -0.00012 0.00025 0.00065
Cl20 -0.00158 0.00020 -0.00068
Cl21 0.00054 0.00070 0.00065
Cl22 -0.00020 -0.00154 -0.00081
Cl23 -0.00067 -0.00043 -0.00184
Cl24 -0.00166 -0.00194 -0.00041
Co1 0.00020 -0.00189 0.00792
Co2 0.00139 -0.00053 0.00006
Co3 -0.00574 -0.00414 0.00028
Co4 0.00029 -0.00013 -0.00074
Tl1 -0.00040 0.00030 -0.00026
Tl2 -0.02331 -0.00549 0.00061
Tl3 -0.00214 -0.00045 -0.00106
Tl4 0.00188 0.00456 0.00106
Rb1 0.00005 0.00083 -0.00031
Rb2 0.00033 0.00240 0.00039
Rb3 0.00031 0.00135 0.00225
Rb4 0.00273 0.00022 -0.00366
Cs1 -0.00047 -0.00043 0.00031
Cs2 -0.00022 0.00063 -0.00118
Cs3 0.00162 -0.00150 0.00101
Cs4 0.00345 -0.00035 -0.00136

Tl2 moved by -0.01500 0.00005 -0.00014
Cl1 0.00033 0.00008 0.00148
Cl2 0.00250 0.00189 -0.00031
Cl3 0.00193 -0.00014 -0.00051
Cl4 -0.01067 -0.00346 0.00047
Cl5 0.00011 -0.00051 0.00007
Cl6 -0.00109 -0.00282 0.00159
Cl7 -0.00243 0.00168 0.00174
Cl8 0.00015 -0.00105 -0.00072
Cl9 0.00038 -0.00020 0.00111
Cl10 0.00013 0.00110 -0.00093
Cl11 -0.00367 -0.00333 0.00108
Cl12 -0.00027 -0.00201 -0.00146
Cl13 -0.00126 -0.00044 0.00268
Cl14 -0.00045 0.00063 -0.00005
Cl15 0.00117 -0.00046 -0.00143
Cl16 -0.00004 -0.00087 -0.00103
Cl17 0.00064 0.00040 0.00017
Cl18 -0.00079 -0.00205 0.00258
Cl19 -0.00084 -0.00091 0.00058
Cl20 -0.00181 0.00072 -0.00028
Cl21 -0.00150 0.00021 -0.00137
Cl22 0.00078 0.00325 0.00053
Cl23 0.00289 -0.00136 0.00085
Cl24 -0.00015 -0.00133 -0.00058
Co1 -0.00123 0.00106 -0.00817
Co2 -0.00362 -0.00040 -0.00025
Co3 0.00464 0.00418 -0.00100
Co4 0.00043 0.00044 0.00020
Tl1 0.00006 0.00106 0.00035
Tl2 0.02166 0.00505 -0.00144
Tl3 0.00171 0.00171 0.00360
Tl4 -0.00177 -0.00087 -0.00096
Rb1 0.00039 0.00017 0.00007
Rb2 0.00045 -0.00148 -0.00079
Rb3 -0.00104 -0.00108 -0.00105
Rb4 -0.00246 0.00058 0.00248
Cs1 0.00067 0.00109 0.00054
Cs2 -0.00182 -0.00081 0.00028
Cs3 0.00051 -0.00023 -0.00098
Cs4 -0.00456 0.00052 0.00086

Tl2 moved by -0.00377 0.01452 0.00001
Cl1 0.00019 -0.00040 0.00186
Cl2 0.00065 0.00206 -0.00029
Cl3 0.00084 -0.00117 -0.00066
Cl4 0.00210 0.00165 -0.00038
Cl5 0.00039 -0.00028 0.00025
Cl6 0.00010 0.00138 0.00004
Cl7 -0.00164 0.00114 -0.00023
Cl8 0.00213 -0.00106 -0.00066
Cl9 0.00013 -0.00105 -0.00065
Cl10 -0.00014 0.00018 -0.00167
Cl11 0.00385 0.00151 -0.00028
Cl12 0.00066 0.00104 -0.00002
Cl13 -0.00005 0.00123 0.00098
Cl14 0.00007 0.00131 0.00065
Cl15 0.00219 -0.00082 -0.00225
Cl16 0.00088 -0.00167 0.00044
Cl17 0.00004 -0.00135 0.00140
Cl18 0.00115 -0.00024 0.00295
Cl19 0.00146 -0.00266 0.00014
Cl20 -0.00231 0.00069 -0.00073
Cl21 -0.00055 0.00279 -0.00372
Cl22 -0.00058 -0.00196 -0.00111
Cl23 0.00147 -0.00078 -0.00064
Cl24 -0.00108 -0.00231 -0.00057
Co1 -0.00161 -0.00254 -0.00074
Co2 -0.00418 0.00002 -0.00118
Co3 -0.00492 0.00532 -0.00413
Co4 -0.00006 -0.00109 0.00208
Tl1 -0.00039 0.00245 0.00141
Tl2 -0.00078 -0.01335 0.00022
Tl3 -0.00087 -0.00086 0.00739
Tl4 0.00039 0.00766 0.00124
Rb1 0.00106 0.00117 -0.00103
Rb2 0.00199 0.00188 0.00080
Rb3 0.00047 -0.00073 0.00127
Rb4 -0.00067 -0.00127 0.00009
Cs1 -0.00023 0.00269 -0.00029
Cs2 -0.00040 -0.00006 -0.00156
Cs3 0.00057 -0.00034 -0.00084
Cs4 -0.00233 -0.00019 0.00041

Tl2 moved by 0.00377 -0.01452 -0.00001
Cl1 -0.00025 0.00076 0.00041
Cl2 -0.00028 0.00026 -0.00006
Cl3 0.00112 0.00085 -0.00012
Cl4 0.00116 -0.00187 -0.00045
Cl5 -0.00002 -0.00041 0.00127
Cl6 0.00086 -0.00236 0.00112
Cl7 0.00047 -0.00047 0.00056
Cl8 -0.00418 0.00250 -0.00005
Cl9 0.00030 0.00015 0.00092
Cl10 0.00039 0.00204 0.00042
Cl11 -0.00135 -0.00514 0.00157
Cl12 0.00033 -0.00296 -0.00034
Cl13 0.00022 -0.00251 0.00047
Cl14 -0.00034 0.00037 -0.00011
Cl15 -0.00069 0.00041 -0.00009
Cl16 0.00003 0.00084 -0.00269
Cl17 0.00043 0.00099 0.00007
Cl18 -0.00058 -0.00105 -0.00044
Cl19 -0.00243 0.00200 0.00108
Cl20 -0.00109 0.00023 -0.00024
Cl21 -0.00036 -0.00211 0.00298
Cl22 0.00118 0.00371 0.00082
Cl23 0.00072 -0.00100 -0.00039
Cl24 -0.00074 -0.00098 -0.00043
Co1 0.00057 0.00165 0.00067
Co2 0.00191 -0.00099 0.00097
Co3 0.00391 -0.00532 0.00349
Co4 0.00078 0.00139 -0.00260
Tl1 0.00005 -0.00107 -0.00129
Tl2 -0.00176 0.01306 -0.00142
Tl3 0.00043 0.00219 -0.00492
Tl4 -0.00026 -0.00390 -0.00112
Rb1 -0.00063 -0.00019 0.00080
Rb2 -0.00124 -0.00094 -0.00122
Rb3 -0.00119 0.00098 -0.00008
Rb4 0.00096 0.00207 -0.00134
Cs1 0.00042 -0.00202 0.00113
Cs2 -0.00164 -0.00014 0.00067
Cs3 0.00156 -0.00139 0.00087
Cs4 0.00123 0.00040 -0.00090

Tl2 moved by -0.00327 -0.00759 0.01252
Cl1 -0.00015 0.00049 0.00118
Cl2 0.00049 0.00095 0.00041
Cl3 0.00150 0.00056 -0.00022
Cl4 -0.00311 -0.00241 0.00097
Cl5 0.00036 -0.00073 -0.00045
Cl6 0.00053 -0.00196 0.00277
Cl7 -0.00101 -0.00058 -0.00035
Cl8 -0.00183 0.00098 0.00062
Cl9 0.00016 -0.00011 0.00051
Cl10 0.00021 0.00092 -0.00101
Cl11 -0.00347 -0.00559 0.00399
Cl12 0.00045 -0.00384 -0.00215
Cl13 -0.00093 0.00037 0.00533
Cl14 0.00053 0.00166 -0.00105
Cl15 0.00216 -0.00138 -0.00231
Cl16 0.00017 0.00055 -0.00327
Cl17 0.00040 0.00047 0.00049
Cl18 -0.00161 -0.00027 -0.00109
Cl19 -0.00242 0.00151 0.00149
Cl20 -0.00229 0.00073 -0.00158
Cl21 -0.00030 -0.00203 0.00059
Cl22 0.00103 0.00340 0.00126
Cl23 0.00057 -0.00103 -0.00076
Cl24 -0.00055 -0.00082 -0.00023
Co1 0.00305 0.00162 0.00033
Co2 -0.00063 -0.00086 -0.00005
Co3 0.00515 -0.00552 0.00270
Co4 -0.00042 -0.00072 0.00410
Tl1 -0.00058 0.00183 0.00044
Tl2 0.00747 0.00957 -0.01715
Tl3 -0.00056 0.00559 0.00322
Tl4 -0.00026 -0.00229 -0.00086
Rb1 -0.00064 -0.00073 0.00174
Rb2 0.00004 0.00016 -0.00148
Rb3 0.00068 0.00142 0.00073
Rb4 -0.00273 0.00139 -0.00003
Cs1 0.00026 -0.00111 0.00055
Cs2 -0.00229 -0.00159 0.00074
Cs3 0.00184 -0.00150 0.00109
Cs4 -0.00126 0.00090 -0.00123

Tl2 moved by 0.00327 0.00759 -0.01252
Cl1 0.00009 -0.00013 0.00107
Cl2 -0.00013 0.00136 -0.00076
Cl3 0.00045 -0.00088 -0.00055
Cl4 0.00635 0.00219 -0.00183
Cl5 0.00001 0.00004 0.00200
Cl6 0.00044 0.00098 -0.00161
Cl7 -0.00017 0.00126 0.00068
Cl8 -0.00026 0.00046 -0.00134
Cl9 0.00028 -0.00079 -0.00024
Cl10 0.00004 0.00128 -0.00026
Cl11 0.00588 0.00178 -0.00261
Cl12 0.00057 0.00201 0.00179
Cl13 0.00105 -0.00154 -0.00361
Cl14 -0.00079 0.00002 0.00158
Cl15 -0.00065 0.00097 -0.00003
Cl16 0.00074 -0.00139 0.00102
Cl17 0.00006 -0.00082 0.00098
Cl18 0.00221 -0.00104 0.00361
Cl19 0.00144 -0.00216 -0.00025
Cl20 -0.00111 0.00018 0.00060
Cl21 -0.00065 0.00294 -0.00133
Cl22 -0.00047 -0.00172 -0.00155
Cl23 0.00162 -0.00075 -0.00027
Cl24 -0.00126 -0.00246 -0.00076
Co1 -0.00413 -0.00254 -0.00040
Co2 -0.00158 -0.00011 -0.00013
Co3 -0.00612 0.00550 -0.00337
Co4 0.00113 0.00103 -0.00459
Tl1 0.00024 -0.00045 -0.00035
Tl2 -0.00977 -0.00992 0.01555
Tl3 0.00010 -0.00438 -0.00068
Tl4 0.00038 0.00600 0.00095
Rb1 0.00107 0.00171 -0.00198
Rb2 0.00073 0.00080 0.00107
Rb3 -0.00140 -0.00116 0.00045
Rb4 0.00299 -0.00057 -0.00121
Cs1 -0.00008 0.00178 0.00030
Cs2 0.00028 0.00142 -0.00163
Cs3 0.00029 -0.00022 -0.00106
Cs4 0.00013 -0.00070 0.00076

Tl3 moved by 0.01500 -0.00005 0.00014
Cl1 -0.00051 -0.00032 0.00168
Cl2 0.00000 0.00099 -0.00042
Cl3 0.00097 -0.00063 0.00011
Cl4 0.00109 0.00064 0.00413
Cl5 0.00417 0.00050 -0.00171
Cl6 0.00016 -0.00080 0.00031
Cl7 0.01669 0.00395 0.00482
Cl8 -0.00012 0.00096 -0.00003
Cl9 -0.00059 -0.00009 -0.00227
Cl10 0.00954 0.01999 0.00500
Cl11 0.00191 -0.00157 0.00070
Cl12 0.01000 0.02071 0.00607
Cl13 -0.00149 -0.00050 0.00504
Cl14 0.00200 0.00459 0.00083
Cl15 0.01609 0.00176 0.00485
Cl16 0.00000 -0.00126 -0.00075
Cl17 -0.00017 0.00020 -0.00127
Cl18 0.00250 0.00330 0.00153
Cl19 -0.00080 -0.00106 0.00142
Cl20 -0.00725 0.00114 -0.00116
Cl21 0.00388 0.00152 -0.00245
Cl22 0.00010 0.00078 -0.00077
Cl23 -0.00448 0.00010 -0.00110
Cl24 -0.00098 -0.00147 -0.00115
Co1 0.00706 -0.01447 -0.00752
Co2 -0.00107 -0.00044 -0.00098
Co3 -0.00033 0.00034 -0.00128
Co4 0.00864 -0.01263 -0.00796
Tl1 0.00242 0.00499 -0.00446
Tl2 -0.00314 -0.00151 -0.00205
Tl3 -0.07079 -0.03679 -0.00829
Tl4 0.00012 0.00145 0.00407
Rb1 -0.00165 -0.00063 -0.00003
Rb2 0.00278 0.00357 -0.00405
Rb3 0.00229 0.00185 0.00539
Rb4 -0.00152 -0.00042 -0.00169
Cs1 -0.00183 -0.00093 0.00055
Cs2 0.00009 0.00057 0.00009
Cs3 0.00222 -0.00024 0.00052
Cs4 0.00202 0.00183 0.00428

Tl3 moved by -0.01500 0.00005 -0.00014
Cl1 0.00045 0.00068 0.00058
Cl2 0.00036 0.00131 0.00006
Cl3 0.00095 0.00033 -0.00090
Cl4 0.00218 -0.00086 -0.00499
Cl5 -0.00385 -0.00130 0.00371
Cl6 0.00074 -0.00010 0.00077
Cl7 -0.02001 -0.00281 -0.00449
Cl8 -0.00193 0.00046 -0.00070
Cl9 0.00103 -0.00083 0.00259
Cl10 -0.00907 -0.01795 -0.00631
Cl11 0.00071 -0.00174 0.00043
Cl12 -0.00927 -0.02241 -0.00633
Cl13 0.00165 -0.00077 -0.00360
Cl14 -0.00224 -0.00285 -0.00028
Cl15 -0.01274 -0.00266 -0.00716
Cl16 0.00092 0.00042 -0.00150
Cl17 0.00064 -0.00053 0.00270
Cl18 -0.00195 -0.00468 0.00099
Cl19 -0.00014 0.00037 -0.00018
Cl20 0.00382 -0.00017 0.00018
Cl21 -0.00480 -0.00050 0.00133
Cl22 0.00047 0.00089 0.00048
Cl23 0.00672 -0.00193 0.00009
Cl24 -0.00084 -0.00182 0.00015
Co1 -0.00819 0.01376 0.00747
Co2 -0.00116 -0.00053 0.00082
Co3 -0.00074 -0.00031 0.00056
Co4 -0.00783 0.01276 0.00736
Tl1 -0.00280 -0.00356 0.00449
Tl2 0.00072 0.00070 0.00108
Tl3 0.07068 0.03808 0.01076
Tl4 0.00000 0.00226 -0.00397
Rb1 0.00211 0.00159 -0.00020
Rb2 -0.00199 -0.00267 0.00371
Rb3 -0.00298 -0.00161 -0.00426
Rb4 0.00177 0.00124 0.00047
Cs1 0.00200 0.00161 0.00030
Cs2 -0.00214 -0.00078 -0.00098
Cs3 -0.00008 -0.00146 -0.00050
Cs4 -0.00317 -0.00161 -0.00471

Tl3 moved by -0.00377 0.01452 0.00001
Cl1 -0.00124 -0.00138 0.00279
Cl2 0.00000 0.00137 -0.00042
Cl3 0.00113 -0.00025 0.00018
Cl4 0.00212 0.00015 -0.00301
Cl5 -0.00028 0.00793 -0.01544
Cl6 -0.00030 -0.00056 -0.00015
Cl7 -0.00720 0.00308 -0.00096
Cl8 -0.00176 0.00045 0.00077
Cl9 0.00059 -0.00114 0.00160
Cl10 0.01540 0.05511 0.01344
Cl11 0.00091 -0.00117 0.00117
Cl12 0.01950 0.06202 0.01536
Cl13 0.00097 0.00011 -0.00292
Cl14 0.00111 -0.00250 0.00019
Cl15 -0.00469 0.00259 -0.00325
Cl16 -0.00088 -0.00174 0.00073
Cl17 0.00065 -0.00068 0.00194
Cl18 0.00169 -0.00430 0.00114
Cl19 -0.00028 -0.00043 0.00122
Cl20 -0.00145 0.00005 -0.00010
Cl21 -0.00053 0.00864 -0.01470
Cl22 0.00053 0.00030 -0.00008
Cl23 0.00151 -0.00133 -0.00007
Cl24 -0.00088 -0.00265 -0.00077
Co1 -0.00441 0.00429 0.00344
Co2 -0.00090 0.00027 -0.00231
Co3 -0.00008 0.00099 -0.00232
Co4 -0.00363 0.00472 0.00398
Tl1 0.00177 -0.00208 -0.00026
Tl2 -0.00184 -0.00192 0.00434
Tl3 -0.01936 -0.14469 -0.00022
Tl4 -0.00034 0.00352 -0.00257
Rb1 -0.00095 0.00528 -0.00407
Rb2 0.00216 -0.00142 -0.00083
Rb3 0.00043 -0.00333 0.00107
Rb4 -0.00110 -0.00009 0.00408
Cs1 -0.00119 0.00526 -0.00355
Cs2 0.00049 0.00472 -0.00001
Cs3 0.00243 0.00402 0.00012
Cs4 -0.00008 -0.00323 0.00044

Tl3 moved by 0.00377 -0.01452 -0.00001
Cl1 0.00119 0.00174 -0.00055
Cl2 0.00036 0.00092 0.00006
Cl3 0.00080 -0.00006 -0.00097
Cl4 0.00115 -0.00036 0.00220
Cl5 0.00069 -0.00889 0.01709
Cl6 0.00120 -0.00034 0.00123
Cl7 0.00572 -0.00242 0.00131
Cl8 -0.00030 0.00096 -0.00150
Cl9 -0.00015 0.00025 -0.00132
Cl10 -0.01653 -0.05596 -0.01589
Cl11 0.00172 -0.00214 -0.00004
Cl12 -0.01697 -0.06056 -0.01446
Cl13 -0.00080 -0.00139 0.00429
Cl14 -0.00139 0.00420 0.00035
Cl15 0.00656 -0.00302 0.00088
Cl16 0.00179 0.00090 -0.00296
Cl17 -0.00019 0.00033 -0.00048
Cl18 -0.00109 0.00297 0.00138
Cl19 -0.00066 -0.00025 0.00002
Cl20 -0.00194 0.00087 -0.00088
Cl21 -0.00047 -0.00747 0.01386
Cl22 0.00003 0.00136 -0.00023
Cl23 0.00068 -0.00045 -0.00095
Cl24 -0.00093 -0.00063 -0.00021
Co1 0.00332 -0.00519 -0.00358
Co2 -0.00133 -0.00124 0.00216
Co3 -0.00098 -0.00096 0.00159
Co4 0.00438 -0.00441 -0.00448
Tl1 -0.00216 0.00344 0.00035
Tl2 -0.00061 0.00111 -0.00527
Tl3 0.01869 0.14574 0.00277
Tl4 0.00046 0.00019 0.00268
Rb1 0.00139 -0.00427 0.00378
Rb2 -0.00136 0.00237 0.00043
Rb3 -0.00112 0.00361 0.00011
Rb4 0.00138 0.00091 -0.00533
Cs1 0.00138 -0.00462 0.00445
Cs2 -0.00251 -0.00489 -0.00087
Cs3 -0.00030 -0.00576 -0.00010
Cs4 -0.00107 0.00341 -0.00092

Tl3 moved by -0.00327 -0.00759 0.01252
Cl1 0.00096 0.00182 -0.00042
Cl2 -0.00062 -0.00014 -0.00196
Cl3 -0.00078 0.00176 -0.00279
Cl4 0.00220 -0.00104 -0.00042
Cl5 -0.00185 -0.01974 0.07514
Cl6 -0.00001 -0.00124 -0.00055
Cl7 -0.00320 -0.00154 0.00240
Cl8 0.00092 0.00061 -0.00361
Cl9 0.00029 0.00063 -0.00052
Cl10 -0.00629 -0.01901 -0.00212
Cl11 0.00258 -0.00205 -0.00241
Cl12 -0.00664 -0.02408 -0.00255
Cl13 0.00061 -0.00187 -0.00009
Cl14 -0.00093 0.00103 0.00066
Cl15 -0.00096 -0.00175 0.00081
Cl16 0.00135 0.00136 -0.00253
Cl17 -0.00030 0.00050 0.00033
Cl18 -0.00066 -0.00033 0.00203
Cl19 -0.00205 0.00184 -0.00195
Cl20 -0.00030 0.00040 -0.00012
Cl21 -0.00437 -0.01997 0.07462
Cl22 -0.00034 0.00081 -0.00087
Cl23 0.00267 -0.00107 0.00032
Cl24 -0.00130 -0.00092 -0.00089
Co1 -0.00179 0.00185 0.00008
Co2 -0.00115 -0.00130 0.00562
Co3 -0.00021 -0.00108 0.00469
Co4 -0.00082 0.00174 0.00023
Tl1 -0.00797 -0.00219 0.00176
Tl2 -0.00221 0.00562 0.00192
Tl3 0.02791 0.08683 -0.15224
Tl4 0.00361 -0.00031 0.00223
Rb1 0.00170 -0.00557 0.00091
Rb2 -0.00552 -0.00178 0.00162
Rb3 0.00257 0.00277 0.00008
Rb4 -0.00040 0.00473 0.00028
Cs1 0.00168 -0.00564 0.00151
Cs2 -0.00146 -0.00182 -0.00060
Cs3 0.00056 -0.00264 -0.00003
Cs4 0.00251 0.00280 -0.00054

Tl3 moved by 0.00327 0.00759 -0.01252
Cl1 -0.00101 -0.00145 0.00270
Cl2 0.00099 0.00245 0.00163
Cl3 0.00274 -0.00208 0.00203
Cl4 0.00107 0.00081 -0.00035
Cl5 0.00227 0.02001 -0.07889
Cl6 0.00090 0.00033 0.00161
Cl7 0.00217 0.00223 -0.00207
Cl8 -0.00299 0.00081 0.00290
Cl9 0.00014 -0.00153 0.00078
Cl10 0.00656 0.02124 0.00055
Cl11 0.00005 -0.00127 0.00351
Cl12 0.00762 0.02225 0.00261
Cl13 -0.00044 0.00061 0.00143
Cl14 0.00067 0.00064 -0.00012
Cl15 0.00232 0.00134 -0.00316
Cl16 -0.00044 -0.00222 0.00027
Cl17 0.00077 -0.00085 0.00115
Cl18 0.00123 -0.00098 0.00050
Cl19 0.00108 -0.00251 0.00317
Cl20 -0.00309 0.00051 -0.00086
Cl21 0.00336 0.02004 -0.07025
Cl22 0.00090 0.00085 0.00057
Cl23 -0.00048 -0.00071 -0.00134
Cl24 -0.00051 -0.00237 -0.00011
Co1 0.00075 -0.00275 -0.00026
Co2 -0.00109 0.00033 -0.00583
Co3 -0.00085 0.00112 -0.00537
Co4 0.00152 -0.00142 -0.00068
Tl1 0.00768 0.00359 -0.00166
Tl2 -0.00025 -0.00638 -0.00287
Tl3 -0.02838 -0.08576 0.15492
Tl4 -0.00349 0.00403 -0.00213
Rb1 -0.00128 0.00661 -0.00113
Rb2 0.00624 0.00271 -0.00202
Rb3 -0.00330 -0.00253 0.00113
Rb4 0.00068 -0.00395 -0.00150
Cs1 -0.00147 0.00626 -0.00068
Cs2 -0.00059 0.00162 -0.00031
Cs3 0.00158 0.00093 0.00007
Cs4 -0.00363 -0.00259 0.00004

Tl4 moved by 0.01500 -0.00005 0.00014
Cl1 -0.00171 0.00068 0.00577
Cl2 0.00208 0.00518 0.00001
Cl3 0.02101 0.00298 0.00382
Cl4 0.00057 -0.00063 -0.00016
Cl5 -0.00081 0.00011 -0.00180
Cl6 0.00218 0.00339 0.00083
Cl7 -0.00061 -0.00015 0.00068
Cl8 -0.00657 0.00168 -0.00117
Cl9 0.00402 0.00040 -0.00208
Cl10 0.00007 0.00131 -0.00127
Cl11 -0.00363 -0.00111 0.00002
Cl12 0.00032 -0.00100 -0.00077
Cl13 -0.00038 -0.00137 0.00099
Cl14 -0.00054 0.00048 -0.00008
Cl15 0.00041 -0.00092 -0.00033
Cl16 -0.00133 -0.00050 0.00299
Cl17 0.00446 0.00060 -0.00050
Cl18 0.00008 -0.00088 0.00097
Cl19 0.01399 0.00178 0.00629
Cl20 -0.00109 0.00048 -0.00031
Cl21 -0.00094 0.00081 -0.00242
Cl22 0.01067 0.01960 0.00472
Cl23 0.00186 -0.00066 -0.00031
Cl24 0.00833 0.01473 0.00393
Co1 -0.00043 -0.00046 -0.00072
Co2 0.00757 -0.01468 -0.00709
Co3 0.00805 -0.01281 -0.00772
Co4 0.00050 0.00043 -0.00114
Tl1 0.00276 0.00520 -0.00414
Tl2 0.00060 0.00042 0.00011
Tl3 -0.00017 0.00020 0.00530
Tl4 -0.07304 -0.02963 -0.00775
Rb1 0.00290 0.00230 0.00501
Rb2 0.00269 0.00375 -0.00411
Rb3 -0.00227 -0.00090 0.00058
Rb4 0.00141 0.00100 -0.00012
Cs1 0.00289 0.00211 0.00494
Cs2 -0.00278 -0.00101 -0.00149
Cs3 -0.00064 -0.00177 -0.00124
Cs4 -0.00247 -0.00115 -0.00021

Tl4 moved by -0.01500 0.00005 -0.00014
Cl1 0.00164 -0.00031 -0.00344
Cl2 -0.00169 -0.00282 -0.00037
Cl3 -0.01687 -0.00375 -0.00458
Cl4 0.00272 0.00041 -0.00064
Cl5 0.00117 -0.00078 0.00329
Cl6 -0.00131 -0.00436 0.00024
Cl7 -0.00054 0.00082 -0.00033
Cl8 0.00446 -0.00022 0.00045
Cl9 -0.00356 -0.00118 0.00186
Cl10 0.00018 0.00090 0.00002
Cl11 0.00629 -0.00226 0.00111
Cl12 0.00066 -0.00087 0.00044
Cl13 0.00054 0.00010 0.00038
Cl14 0.00029 0.00120 0.00062
Cl15 0.00108 0.00052 -0.00204
Cl16 0.00227 -0.00035 -0.00531
Cl17 -0.00403 -0.00107 0.00242
Cl18 0.00047 -0.00042 0.00157
Cl19 -0.01685 -0.00194 -0.00511
Cl20 -0.00230 0.00044 -0.00068
Cl21 -0.00002 0.00009 0.00176
Cl22 -0.00992 -0.01815 -0.00509
Cl23 0.00032 -0.00114 -0.00067
Cl24 -0.01032 -0.01782 -0.00486
Co1 -0.00063 -0.00041 0.00055
Co2 -0.00971 0.01356 0.00681
Co3 -0.00921 0.01300 0.00712
Co4 0.00023 -0.00015 0.00067
Tl1 -0.00307 -0.00386 0.00430
Tl2 -0.00305 -0.00117 -0.00105
Tl3 -0.00028 0.00107 -0.00278
Tl4 0.07283 0.03330 0.00791
Rb1 -0.00249 -0.00129 -0.00519
Rb2 -0.00194 -0.00277 0.00366
Rb3 0.00153 0.00119 0.00062
Rb4 -0.00114 -0.00022 -0.00111
Cs1 -0.00267 -0.00146 -0.00414
Cs2 0.00072 0.00085 0.00062
Cs3 0.00280 0.00003 0.00125
Cs4 0.00137 0.00132 -0.00026

Tl4 moved by -0.00377 0.01452 0.00001
Cl1 0.00083 0.00057 -0.00178
Cl2 0.00151 -0.00245 -0.00018
Cl3 -0.00543 0.00255 -0.00129
Cl4 -0.00017 -0.00165 0.00088
Cl5 0.00050 -0.00099 0.00242
Cl6 0.00172 -0.00383 0.00073
Cl7 -0.00047 0.00025 0.00069
Cl8 -0.00069 0.00048 0.00000
Cl9 -0.00023 0.00834 -0.01800
Cl10 0.00012 -0.00001 -0.00086
Cl11 0.00109 -0.00320 0.00159
Cl12 0.00069 -0.00153 0.00003
Cl13 -0.00101 -0.00186 0.00247
Cl14 -0.00082 0.00048 -0.00033
Cl15 0.00102 -0.00037 -0.00058
Cl16 0.00143 0.00065 -0.00397
Cl17 0.00036 0.00839 -0.01615
Cl18 0.00006 -0.00047 0.00105
Cl19 -0.00683 0.00234 -0.00130
Cl20 -0.00220 0.00025 0.00042
Cl21 0.00001 -0.00029 0.00072
Cl22 0.01506 0.05084 0.01049
Cl23 0.00046 -0.00108 0.00051
Cl24 0.01335 0.04659 0.01047
Co1 -0.00040 0.00013 -0.00197
Co2 -0.00498 0.00404 0.00323
Co3 -0.00485 0.00511 0.00353
Co4 0.00069 0.00123 -0.00227
Tl1 0.00177 -0.00233 -0.00049
Tl2 0.00096 0.00588 -0.00081
Tl3 -0.00060 0.00231 -0.00141
Tl4 -0.01257 -0.12668 0.01082
Rb1 0.00093 -0.00304 0.00025
Rb2 0.00234 -0.00137 -0.00090
Rb3 -0.00144 0.00490 -0.00346
Rb4 0.00145 0.00517 -0.00047
Cs1 0.00046 -0.00298 0.00101
Cs2 -0.00204 -0.00026 0.00431
Cs3 -0.00014 -0.00118 0.00496
Cs4 -0.00194 0.00505 -0.00435

Tl4 moved by 0.00377 -0.01452 -0.00001
Cl1 -0.00090 -0.00022 0.00405
Cl2 -0.00118 0.00476 -0.00017
Cl3 0.00765 -0.00286 0.00049
Cl4 0.00343 0.00143 -0.00166
Cl5 -0.00014 0.00030 -0.00089
Cl6 -0.00080 0.00291 0.00033
Cl7 -0.00070 0.00042 -0.00033
Cl8 -0.00137 0.00093 -0.00072
Cl9 0.00060 -0.00896 0.01817
Cl10 0.00013 0.00221 -0.00040
Cl11 0.00153 -0.00011 -0.00048
Cl12 0.00030 -0.00034 -0.00035
Cl13 0.00119 0.00060 -0.00112
Cl14 0.00056 0.00120 0.00086
Cl15 0.00048 -0.00003 -0.00177
Cl16 -0.00051 -0.00148 0.00172
Cl17 0.00015 -0.00901 0.01773
Cl18 0.00051 -0.00085 0.00149
Cl19 0.00551 -0.00300 0.00255
Cl20 -0.00119 0.00067 -0.00142
Cl21 -0.00097 0.00120 -0.00141
Cl22 -0.01589 -0.05216 -0.01177
Cl23 0.00173 -0.00071 -0.00151
Cl24 -0.01392 -0.04713 -0.01052
Co1 -0.00065 -0.00100 0.00180
Co2 0.00278 -0.00497 -0.00343
Co3 0.00377 -0.00509 -0.00422
Co4 0.00003 -0.00094 0.00181
Tl1 -0.00209 0.00373 0.00059
Tl2 -0.00343 -0.00665 -0.00013
Tl3 0.00015 -0.00104 0.00392
Tl4 0.01292 0.13055 -0.01069
Rb1 -0.00052 0.00401 -0.00049
Rb2 -0.00159 0.00230 0.00049
Rb3 0.00072 -0.00466 0.00470
Rb4 -0.00117 -0.00435 -0.00075
Cs1 -0.00024 0.00366 -0.00016
Cs2 0.00000 0.00009 -0.00522
Cs3 0.00228 -0.00056 -0.00491
Cs4 0.00081 -0.00484 0.00382

Tl4 moved by -0.00327 -0.00759 0.01252
Cl1 0.00051 -0.00081 0.00108
Cl2 -0.00067 0.00143 0.00057
Cl3 -0.00180 -0.00208 0.00164
Cl4 0.00281 0.00128 -0.00165
Cl5 0.00037 0.00068 0.00024
Cl6 -0.00037 -0.00030 0.00098
Cl7 -0.00217 0.00219 -0.00227
Cl8 0.00061 0.00052 0.00066
Cl9 -0.00151 -0.02212 0.08542
Cl10 -0.00034 0.00168 -0.00105
Cl11 0.00283 -0.00130 0.00068
Cl12 -0.00011 -0.00081 -0.00089
Cl13 0.00079 0.00088 -0.00049
Cl14 -0.00055 0.00015 -0.00071
Cl15 -0.00078 0.00195 -0.00379
Cl16 0.00077 -0.00161 -0.00099
Cl17 -0.00367 -0.02051 0.07668
Cl18 -0.00049 -0.00193 -0.00035
Cl19 -0.00213 -0.00166 0.00238
Cl20 -0.00033 0.00053 -0.00362
Cl21 -0.00102 0.00127 -0.00072
Cl22 -0.00702 -0.02090 -0.00093
Cl23 0.00276 -0.00086 -0.00354
Cl24 -0.00723 -0.02054 -0.00024
Co1 -0.00043 -0.00094 0.00499
Co2 -0.00266 0.00199 0.00012
Co3 -0.00156 0.00158 -0.00013
Co4 0.00073 -0.00081 0.00441
Tl1 -0.00764 -0.00221 0.00146
Tl2 -0.00216 -0.00270 -0.00042
Tl3 0.00330 -0.00150 0.00346
Tl4 0.02720 0.08843 -0.16779
Rb1 0.00330 0.00327 -0.00066
Rb2 -0.00559 -0.00191 0.00170
Rb3 0.00097 -0.00602 0.00175
Rb4 -0.00043 -0.00147 -0.00066
Cs1 0.00337 0.00308 0.00023
Cs2 -0.00126 0.00440 0.00058
Cs3 0.00055 0.00355 0.00089
Cs4 0.00110 -0.00588 0.00099

Tl4 moved by 0.00327 0.00759 -0.01252
Cl1 -0.00057 0.00118 0.00116
Cl2 0.00103 0.00086 -0.00092
Cl3 0.00360 0.00174 -0.00240
Cl4 0.00045 -0.00151 0.00083
Cl5 0.00000 -0.00136 0.00131
Cl6 0.00127 -0.00060 0.00009
Cl7 0.00098 -0.00151 0.00260
Cl8 -0.00267 0.00089 -0.00137
Cl9 0.00196 0.02022 -0.07960
Cl10 0.00059 0.00053 -0.00021
Cl11 -0.00020 -0.00200 0.00043
Cl12 0.00110 -0.00106 0.00057
Cl13 -0.00061 -0.00214 0.00187
Cl14 0.00030 0.00154 0.00126
Cl15 0.00230 -0.00236 0.00145
Cl16 0.00015 0.00076 -0.00124
Cl17 0.00413 0.02110 -0.08055
Cl18 0.00105 0.00060 0.00286
Cl19 0.00132 0.00099 -0.00115
Cl20 -0.00307 0.00039 0.00266
Cl21 0.00006 -0.00036 0.00001
Cl22 0.00755 0.02242 0.00027
Cl23 -0.00056 -0.00093 0.00252
Cl24 0.00544 0.01736 -0.00044
Co1 -0.00061 0.00008 -0.00511
Co2 0.00041 -0.00291 -0.00028
Co3 0.00053 -0.00159 -0.00061
Co4 -0.00002 0.00109 -0.00492
Tl1 0.00725 0.00358 -0.00137
Tl2 -0.00029 0.00194 -0.00051
Tl3 -0.00374 0.00276 -0.00093
Tl4 -0.02710 -0.08460 0.16773
Rb1 -0.00286 -0.00226 0.00040
Rb2 0.00642 0.00287 -0.00210
Rb3 -0.00168 0.00623 -0.00058
Rb4 0.00071 0.00225 -0.00058
Cs1 -0.00318 -0.00244 0.00065
Cs2 -0.00078 -0.00460 -0.00146
Cs3 0.00158 -0.00526 -0.00087
Cs4 -0.00223 0.00612 -0.00145

Rb1 moved by 0.01500 -0.00005 0.00014
Cl1 -0.00021 0.00017 0.00110
Cl2 0.00013 0.00102 -0.00019
Cl3 0.00202 -0.00011 0.00069
Cl4 0.00175 -0.00028 0.00013
Cl5 0.00117 -0.00219 0.00034
Cl6 -0.00046 -0.00123 0.00080
Cl7 0.00008 -0.00056 0.00053
Cl8 -0.00081 0.00082 0.00001
Cl9 0.00279 0.00075 -0.00132
Cl10 0.00044 0.00162 -0.00058
Cl11 0.00208 -0.00230 0.00111
Cl12 0.00187 -0.00044 0.00058
Cl13 -0.00004 -0.00046 0.00081
Cl14 0.00042 0.00202 0.00068
Cl15 0.00050 0.00002 -0.00131
Cl16 0.01132 0.00187 0.00121
Cl17 0.00008 -0.00040 0.00022
Cl18 0.00287 -0.00164 -0.00252
Cl19 -0.00266 0.00061 0.00129
Cl20 -0.00199 0.00019 -0.00069
Cl21 -0.00028 0.00078 -0.00040
Cl22 -0.00007 0.00005 -0.00090
Cl23 -0.00008 -0.00091 -0.00063
Cl24 -0.00032 -0.00240 -0.00078
Co1 0.00128 0.00094 -0.00126
Co2 -0.00162 0.00009 -0.00022
Co3 0.00238 0.00178 -0.00393
Co4 0.00061 0.00046 0.00001
Tl1 0.00228 -0.00098 -0.00033
Tl2 -0.00140 0.00043 -0.00101
Tl3 -0.00210 -0.00111 0.00152
Tl4 0.00276 0.00331 0.00529
Rb1 -0.02767 -0.00153 -0.00114
Rb2 0.00001 0.00040 -0.00027
Rb3 -0.00033 0.00100 0.00069
Rb4 -0.00030 -0.00016 -0.00073
Cs1 0.00001 -0.00018 0.00027
Cs2 -0.00049 0.00062 0.00116
Cs3 0.00406 -0.00197 -0.00037
Cs4 -0.00007 -0.00011 0.00014

Rb1 moved by -0.01500 0.00005 -0.00014
Cl1 0.00015 0.00019 0.00115
Cl2 0.00023 0.00128 -0.00016
Cl3 -0.00006 -0.00020 -0.00142
Cl4 0.00152 0.00006 -0.00094
Cl5 -0.00081 0.00148 0.00121
Cl6 0.00135 0.00031 0.00028
Cl7 -0.00128 0.00125 -0.00019
Cl8 -0.00125 0.00060 -0.00072
Cl9 -0.00265 -0.00179 0.00155
Cl10 -0.00019 0.00058 -0.00068
Cl11 0.00058 -0.00100 -0.00002
Cl12 -0.00087 -0.00145 -0.00085
Cl13 0.00022 -0.00080 0.00056
Cl14 -0.00068 -0.00038 -0.00016
Cl15 0.00102 -0.00043 -0.00104
Cl16 -0.00963 -0.00252 -0.00338
Cl17 0.00039 0.00005 0.00125
Cl18 -0.00236 0.00032 0.00519
Cl19 0.00170 -0.00128 -0.00005
Cl20 -0.00141 0.00073 -0.00029
Cl21 -0.00068 0.00013 -0.00030
Cl22 0.00063 0.00162 0.00061
Cl23 0.00228 -0.00087 -0.00039
Cl24 -0.00157 -0.00085 -0.00028
Co1 -0.00232 -0.00180 0.00114
Co2 -0.00062 -0.00105 0.00003
Co3 -0.00341 -0.00171 0.00319
Co4 0.00009 -0.00019 -0.00051
Tl1 -0.00262 0.00233 0.00042
Tl2 -0.00107 -0.00121 0.00008
Tl3 0.00166 0.00239 0.00098
Tl4 -0.00263 0.00039 -0.00524
Rb1 0.02771 0.00244 0.00077
Rb2 0.00076 0.00054 -0.00013
Rb3 -0.00038 -0.00074 0.00050
Rb4 0.00058 0.00097 -0.00049
Cs1 0.00019 0.00084 0.00058
Cs2 -0.00155 -0.00080 -0.00205
Cs3 -0.00195 0.00027 0.00042
Cs4 -0.00105 0.00031 -0.00062

Rb1 moved by -0.00377 0.01452 0.00001
Cl1 0.00011 0.00018 0.00050
Cl2 0.00008 0.00071 -0.00044
Cl3 0.00058 0.00201 0.00361
Cl4 0.00167 -0.00011 -0.00004
Cl5 -0.00133 0.00568 0.00378
Cl6 0.00028 -0.00078 0.00063
Cl7 -0.00176 0.00031 0.00115
Cl8 -0.00063 0.00044 -0.00081
Cl9 0.00079 0.00095 -0.00052
Cl10 -0.00007 -0.00102 -0.00066
Cl11 0.00035 -0.00083 0.00054
Cl12 0.00010 -0.00005 -0.00002
Cl13 -0.00021 -0.00165 0.00125
Cl14 -0.00018 0.00903 0.00401
Cl15 0.00207 -0.00173 -0.00132
Cl16 -0.00038 0.00013 -0.00139
Cl17 0.00005 0.00008 0.00097
Cl18 -0.00046 0.00086 0.00319
Cl19 -0.00037 0.00007 0.00054
Cl20 -0.00253 0.00005 -0.00072
Cl21 -0.00049 0.00005 0.00021
Cl22 -0.00002 0.00053 -0.00051
Cl23 0.00136 -0.00060 -0.00033
Cl24 -0.00097 0.00144 -0.00026
Co1 -0.00061 -0.00208 -0.00087
Co2 -0.00152 0.00019 0.00115
Co3 0.00096 -0.00078 -0.00007
Co4 0.00227 0.00391 -0.00020
Tl1 -0.00200 0.00090 0.00019
Tl2 -0.00086 0.00017 -0.00119
Tl3 -0.00076 0.00556 -0.00337
Tl4 0.00112 -0.00158 0.00054
Rb1 0.00515 -0.02554 -0.00993
Rb2 0.00052 0.00031 -0.00049
Rb3 0.00049 0.00110 0.00080
Rb4 -0.00051 0.00255 -0.00118
Cs1 -0.00035 0.00064 0.00129
Cs2 -0.00046 -0.00080 0.00026
Cs3 -0.00058 -0.00070 0.00047
Cs4 -0.00086 0.00041 -0.00073

Rb1 moved by 0.00377 -0.01452 -0.00001
Cl1 -0.00017 0.00019 0.00176
Cl2 0.00029 0.00158 0.00008
Cl3 0.00135 -0.00235 -0.00445
Cl4 0.00161 -0.00012 -0.00076
Cl5 0.00184 -0.00693 -0.00232
Cl6 0.00061 -0.00012 0.00044
Cl7 0.00059 0.00037 -0.00082
Cl8 -0.00144 0.00098 0.00010
Cl9 -0.00036 -0.00185 0.00078
Cl10 0.00033 0.00323 -0.00060
Cl11 0.00230 -0.00244 0.00054
Cl12 0.00092 -0.00186 -0.00025
Cl13 0.00037 0.00038 0.00013
Cl14 0.00004 -0.00679 -0.00323
Cl15 -0.00056 0.00131 -0.00103
Cl16 0.00125 -0.00098 -0.00087
Cl17 0.00042 -0.00044 0.00051
Cl18 0.00102 -0.00220 -0.00067
Cl19 -0.00059 -0.00074 0.00068
Cl20 -0.00088 0.00088 -0.00026
Cl21 -0.00047 0.00086 -0.00092
Cl22 0.00058 0.00113 0.00020
Cl23 0.00084 -0.00120 -0.00067
Cl24 -0.00091 -0.00467 -0.00079
Co1 -0.00043 0.00124 0.00073
Co2 -0.00073 -0.00114 -0.00135
Co3 -0.00203 0.00080 -0.00061
Co4 -0.00155 -0.00360 -0.00029
Tl1 0.00168 0.00049 -0.00009
Tl2 -0.00160 -0.00095 0.00025
Tl3 0.00032 -0.00432 0.00595
Tl4 -0.00098 0.00529 -0.00041
Rb1 -0.00491 0.02651 0.00959
Rb2 0.00025 0.00063 0.00010
Rb3 -0.00122 -0.00084 0.00039
Rb4 0.00079 -0.00173 -0.00007
Cs1 0.00055 0.00002 -0.00043
Cs2 -0.00157 0.00061 -0.00115
Cs3 0.00271 -0.00103 -0.00043
Cs4 -0.00026 -0.00022 0.00026

Rb1 moved by -0.00327 -0.00759 0.01252
Cl1 0.00026 -0.00006 0.00043
Cl2 0.00012 0.00080 -0.00022
Cl3 0.00145 0.00217 0.00563
Cl4 0.00172 0.00048 -0.00190
Cl5 0.00050 -0.00250 0.00116
Cl6 0.00097 0.00027 0.00045
Cl7 0.00004 0.00159 -0.00048
Cl8 -0.00079 0.00045 -0.00031
Cl9 -0.00130 -0.00179 0.00217
Cl10 0.00004 0.00161 -0.00055
Cl11 0.00249 -0.00129 0.00093
Cl12 0.00131 -0.00025 0.00134
Cl13 0.00019 -0.00032 0.00077
Cl14 -0.00038 -0.00112 -0.00004
Cl15 -0.00005 0.00050 -0.00099
Cl16 -0.00187 -0.00144 -0.00052
Cl17 -0.00004 -0.00024 -0.00036
Cl18 -0.00314 0.00085 0.00808
Cl19 0.00015 -0.00104 0.00040
Cl20 -0.00148 0.00070 -0.00043
Cl21 -0.00033 0.00114 -0.00184
Cl22 0.00017 0.00085 0.00000
Cl23 0.00190 -0.00090 -0.00029
Cl24 -0.00132 -0.00372 0.00003
Co1 -0.00328 -0.00218 0.00191
Co2 -0.00218 0.00095 0.00071
Co3 -0.00439 -0.00023 -0.00032
Co4 0.00027 -0.00090 -0.00065
Tl1 0.00001 0.00137 -0.00067
Tl2 -0.00154 -0.00180 0.00142
Tl3 0.00080 -0.00474 0.00259
Tl4 0.00284 0.00457 -0.00058
Rb1 0.00673 0.00624 -0.01896
Rb2 0.00024 0.00013 0.00120
Rb3 -0.00073 -0.00045 -0.00002
Rb4 0.00055 -0.00102 -0.00066
Cs1 0.00027 0.00103 0.00096
Cs2 -0.00026 0.00092 -0.00008
Cs3 0.00032 -0.00030 -0.00096
Cs4 -0.00027 -0.00033 0.00064

Rb1 moved by 0.00327 0.00759 -0.01252
Cl1 -0.00031 0.00043 0.00184
Cl2 0.00024 0.00149 -0.00014
Cl3 0.00046 -0.00262 -0.00656
Cl4 0.00156 -0.00071 0.00109
Cl5 -0.00011 0.00177 0.00038
Cl6 -0.00009 -0.00118 0.00062
Cl7 -0.00122 -0.00089 0.00081
Cl8 -0.00128 0.00097 -0.00041
Cl9 0.00172 0.00089 -0.00192
Cl10 0.00021 0.00060 -0.00070
Cl11 0.00022 -0.00190 0.00002
Cl12 -0.00024 -0.00169 -0.00151
Cl13 -0.00002 -0.00095 0.00059
Cl14 0.00013 0.00279 0.00058
Cl15 0.00155 -0.00091 -0.00135
Cl16 0.00279 0.00059 -0.00174
Cl17 0.00050 -0.00012 0.00184
Cl18 0.00347 -0.00209 -0.00519
Cl19 -0.00111 0.00038 0.00082
Cl20 -0.00193 0.00023 -0.00055
Cl21 -0.00063 -0.00022 0.00114
Cl22 0.00038 0.00081 -0.00030
Cl23 0.00031 -0.00090 -0.00071
Cl24 -0.00055 0.00049 -0.00109
Co1 0.00221 0.00132 -0.00203
Co2 -0.00006 -0.00191 -0.00091
Co3 0.00338 0.00026 -0.00034
Co4 0.00044 0.00117 0.00016
Tl1 -0.00036 0.00002 0.00077
Tl2 -0.00092 0.00103 -0.00235
Tl3 -0.00122 0.00596 -0.00009
Tl4 -0.00271 -0.00086 0.00070
Rb1 -0.00616 -0.00523 0.01859
Rb2 0.00053 0.00080 -0.00161
Rb3 0.00001 0.00071 0.00120
Rb4 -0.00028 0.00183 -0.00057
Cs1 -0.00008 -0.00037 -0.00012
Cs2 -0.00178 -0.00111 -0.00082
Cs3 0.00182 -0.00142 0.00099
Cs4 -0.00085 0.00052 -0.00112

Rb2 moved by 0.01500 -0.00005 0.00014
Cl1 0.00136 -0.00194 0.00031
Cl2 0.00038 0.00129 -0.00017
Cl3 0.00248 0.00003 -0.00133
Cl4 0.00292 -0.00151 -0.00095
Cl5 0.00004 -0.00055 0.00102
Cl6 -0.00002 -0.00068 0.00041
Cl7 0.00083 0.00068 -0.00092
Cl8 -0.00099 0.00091 -0.00052
Cl9 0.00007 -0.00064 0.00033
Cl10 -0.00021 0.00150 0.00099
Cl11 0.00183 -0.00134 0.00153
Cl12 -0.00010 -0.00228 -0.00005
Cl13 -0.00007 -0.00065 0.00016
Cl14 -0.00058 0.00065 0.00012
Cl15 -0.00093 0.00031 -0.00110
Cl16 0.00031 -0.00039 -0.00142
Cl17 0.01016 0.00240 0.00290
Cl18 0.00043 -0.00056 0.00130
Cl19 -0.00221 0.00022 0.00072
Cl20 -0.00125 0.00086 -0.00003
Cl21 0.01005 0.00295 0.00162
Cl22 -0.00030 -0.00052 -0.00002
Cl23 0.00120 -0.00065 -0.00064
Cl24 -0.00125 -0.00128 0.00117
Co1 -0.00146 -0.00056 0.00082
Co2 -0.00206 -0.00065 0.00102
Co3 0.00093 -0.00018 0.00061
Co4 0.00188 -0.00006 0.00075
Tl1 0.00016 0.00069 0.00008
Tl2 -0.00130 0.00127 0.00009
Tl3 0.00216 0.00309 -0.00367
Tl4 0.00238 0.00448 -0.00488
Rb1 -0.00016 0.00054 -0.00035
Rb2 -0.02990 -0.00580 0.00087
Rb3 -0.00072 0.00015 0.00041
Rb4 0.00002 0.00013 -0.00097
Cs1 0.00226 -0.00082 0.00044
Cs2 -0.00089 0.00115 -0.00002
Cs3 0.00095 -0.00112 -0.00040
Cs4 0.00160 -0.00113 -0.00023

Rb2 moved by -0.01500 0.00005 -0.00014
Cl1 -0.00144 0.00229 0.00196
Cl2 -0.00002 0.00100 -0.00019
Cl3 -0.00054 -0.00034 0.00054
Cl4 0.00039 0.00128 0.00013
Cl5 0.00033 -0.00015 0.00052
Cl6 0.00091 -0.00023 0.00066
Cl7 -0.00201 -0.00002 0.00128
Cl8 -0.00108 0.00052 -0.00020
Cl9 0.00036 -0.00026 -0.00007
Cl10 0.00047 0.00071 -0.00224
Cl11 0.00083 -0.00196 -0.00038
Cl12 0.00109 0.00040 -0.00027
Cl13 0.00024 -0.00061 0.00122
Cl14 0.00032 0.00104 0.00041
Cl15 0.00244 -0.00073 -0.00124
Cl16 0.00062 -0.00046 -0.00083
Cl17 -0.01038 -0.00301 -0.00142
Cl18 0.00013 -0.00075 0.00122
Cl19 0.00126 -0.00088 0.00050
Cl20 -0.00218 0.00005 -0.00098
Cl21 -0.01032 -0.00180 -0.00232
Cl22 0.00086 0.00219 -0.00028
Cl23 0.00100 -0.00115 -0.00036
Cl24 -0.00058 -0.00201 -0.00217
Co1 0.00042 -0.00032 -0.00095
Co2 -0.00018 -0.00030 -0.00123
Co3 -0.00201 0.00022 -0.00129
Co4 -0.00114 0.00033 -0.00126
Tl1 -0.00050 0.00069 0.00002
Tl2 -0.00117 -0.00205 -0.00103
Tl3 -0.00262 -0.00179 0.00615
Tl4 -0.00226 -0.00079 0.00503
Rb1 0.00059 0.00045 0.00011
Rb2 0.03068 0.00677 -0.00128
Rb3 0.00001 0.00011 0.00078
Rb4 0.00026 0.00067 -0.00027
Cs1 -0.00206 0.00146 0.00041
Cs2 -0.00114 -0.00134 -0.00087
Cs3 0.00118 -0.00060 0.00044
Cs4 -0.00273 0.00135 -0.00025

Rb2 moved by -0.00377 0.01452 0.00001
Cl1 -0.00234 0.00768 0.00354
Cl2 -0.00018 -0.00047 0.00018
Cl3 0.00022 0.00373 -0.00372
Cl4 -0.00076 0.00657 0.00156
Cl5 -0.00004 -0.00028 0.00138
Cl6 0.00015 -0.00042 0.00009
Cl7 -0.00113 0.00440 -0.00352
Cl8 0.00002 -0.00027 0.00042
Cl9 -0.00003 -0.00038 0.00066
Cl10 0.00059 0.00235 -0.00104
Cl11 0.00091 -0.00028 0.00141
Cl12 0.00020 -0.00124 -0.00007
Cl13 0.00001 -0.00064 0.00014
Cl14 -0.00031 0.00077 -0.00006
Cl15 0.00081 0.00013 -0.00093
Cl16 0.00034 -0.00035 -0.00147
Cl17 0.00031 0.00032 0.00095
Cl18 -0.00010 -0.00224 0.00160
Cl19 -0.00044 0.00001 0.00087
Cl20 -0.00223 0.00184 0.00005
Cl21 -0.00065 0.00096 -0.00021
Cl22 -0.00006 0.00039 -0.00006
Cl23 0.00210 -0.00187 0.00020
Cl24 -0.00041 -0.00022 -0.00096
Co1 -0.00107 0.00360 -0.00315
Co2 -0.00170 0.00349 -0.00347
Co3 0.00048 -0.00072 -0.00010
Co4 0.00143 -0.00047 0.00007
Tl1 -0.00032 0.00060 -0.00050
Tl2 0.00067 0.00109 0.00066
Tl3 0.00220 -0.00110 0.00003
Tl4 0.00264 0.00019 -0.00127
Rb1 0.00025 0.00031 -0.00057
Rb2 0.00173 -0.03059 0.00510
Rb3 -0.00030 -0.00003 0.00020
Rb4 -0.00010 0.00093 0.00020
Cs1 -0.00167 0.00063 0.00066
Cs2 0.00017 0.00137 0.00017
Cs3 0.00087 -0.00025 0.00095
Cs4 -0.00226 0.00043 0.00000

Rb2 moved by 0.00377 -0.01452 -0.00001
Cl1 0.00244 -0.00797 -0.00141
Cl2 0.00055 0.00277 -0.00054
Cl3 0.00170 -0.00417 0.00309
Cl4 0.00392 -0.00623 -0.00224
Cl5 0.00041 -0.00041 0.00016
Cl6 0.00074 -0.00049 0.00098
Cl7 -0.00002 -0.00361 0.00371
Cl8 -0.00209 0.00169 -0.00114
Cl9 0.00047 -0.00052 -0.00040
Cl10 -0.00033 -0.00015 -0.00022
Cl11 0.00173 -0.00303 -0.00030
Cl12 0.00079 -0.00062 -0.00025
Cl13 0.00016 -0.00063 0.00122
Cl14 0.00004 0.00091 0.00061
Cl15 0.00071 -0.00054 -0.00142
Cl16 0.00057 -0.00050 -0.00077
Cl17 0.00021 -0.00066 0.00054
Cl18 0.00066 0.00091 0.00093
Cl19 -0.00052 -0.00068 0.00036
Cl20 -0.00119 -0.00092 -0.00104
Cl21 -0.00036 -0.00006 -0.00051
Cl22 0.00062 0.00126 -0.00024
Cl23 0.00011 0.00008 -0.00121
Cl24 -0.00141 -0.00306 -0.00002
Co1 0.00003 -0.00443 0.00297
Co2 -0.00054 -0.00449 0.00331
Co3 -0.00154 0.00075 -0.00060
Co4 -0.00070 0.00075 -0.00056
Tl1 -0.00003 0.00078 0.00060
Tl2 -0.00311 -0.00187 -0.00158
Tl3 -0.00265 0.00235 0.00251
Tl4 -0.00252 0.00354 0.00134
Rb1 0.00018 0.00068 0.00033
Rb2 -0.00102 0.03162 -0.00550
Rb3 -0.00041 0.00029 0.00100
Rb4 0.00038 -0.00013 -0.00143
Cs1 0.00188 0.00004 0.00019
Cs2 -0.00222 -0.00156 -0.00107
Cs3 0.00126 -0.00148 -0.00093
Cs4 0.00112 -0.00024 -0.00048

Rb2 moved by -0.00327 -0.00759 0.01252
Cl1 0.00023 -0.00187 0.00185
Cl2 0.00038 0.00231 -0.00031
Cl3 0.00038 -0.00584 0.00703
Cl4 0.00203 -0.00172 0.00055
Cl5 0.00070 0.00016 -0.00070
Cl6 0.00030 -0.00095 0.00053
Cl7 -0.00126 -0.00519 0.00754
Cl8 -0.00184 0.00137 -0.00075
Cl9 0.00076 0.00002 -0.00132
Cl10 0.00118 0.00068 -0.00171
Cl11 0.00117 -0.00157 0.00289
Cl12 0.00106 -0.00015 -0.00009
Cl13 -0.00009 -0.00055 0.00016
Cl14 -0.00034 0.00036 0.00019
Cl15 0.00087 -0.00022 -0.00123
Cl16 0.00032 -0.00033 -0.00169
Cl17 -0.00320 -0.00150 0.00100
Cl18 0.00053 0.00050 0.00118
Cl19 -0.00028 -0.00039 0.00053
Cl20 -0.00208 0.00060 0.00136
Cl21 -0.00373 -0.00068 0.00008
Cl22 0.00084 0.00159 -0.00017
Cl23 0.00027 -0.00022 -0.00083
Cl24 0.00023 -0.00208 -0.00158
Co1 0.00108 -0.00442 -0.00041
Co2 0.00065 -0.00433 -0.00027
Co3 0.00070 0.00018 0.00034
Co4 0.00177 0.00025 0.00048
Tl1 -0.00029 0.00028 0.00078
Tl2 -0.00170 -0.00074 -0.00179
Tl3 -0.00556 -0.00070 0.00376
Tl4 -0.00540 0.00036 0.00264
Rb1 0.00026 0.00030 0.00143
Rb2 0.01133 0.02384 -0.02083
Rb3 -0.00034 -0.00010 0.00215
Rb4 0.00012 0.00082 -0.00028
Cs1 0.00004 0.00068 -0.00039
Cs2 -0.00142 -0.00081 -0.00137
Cs3 0.00099 -0.00040 0.00036
Cs4 -0.00065 0.00046 -0.00112

Rb2 moved by 0.00327 0.00759 -0.01252
Cl1 -0.00029 0.00223 0.00042
Cl2 -0.00002 0.00000 -0.00005
Cl3 0.00148 0.00507 -0.00730
Cl4 0.00125 0.00150 -0.00136
Cl5 -0.00033 -0.00085 0.00225
Cl6 0.00059 0.00004 0.00054
Cl7 0.00018 0.00633 -0.00774
Cl8 -0.00024 0.00005 0.00003
Cl9 -0.00032 -0.00092 0.00158
Cl10 -0.00094 0.00153 0.00045
Cl11 0.00151 -0.00171 -0.00172
Cl12 -0.00008 -0.00172 -0.00023
Cl13 0.00026 -0.00071 0.00121
Cl14 0.00009 0.00133 0.00034
Cl15 0.00064 -0.00019 -0.00112
Cl16 0.00061 -0.00052 -0.00057
Cl17 0.00360 0.00114 0.00047
Cl18 0.00002 -0.00183 0.00134
Cl19 -0.00068 -0.00028 0.00070
Cl20 -0.00136 0.00030 -0.00239
Cl21 0.00282 0.00160 -0.00077
Cl22 -0.00027 0.00007 -0.00012
Cl23 0.00194 -0.00158 -0.00018
Cl24 -0.00204 -0.00121 0.00059
Co1 -0.00215 0.00358 0.00029
Co2 -0.00286 0.00333 0.00004
Co3 -0.00177 -0.00013 -0.00103
Co4 -0.00105 0.00003 -0.00097
Tl1 -0.00006 0.00110 -0.00068
Tl2 -0.00077 -0.00004 0.00086
Tl3 0.00517 0.00198 -0.00124
Tl4 0.00546 0.00335 -0.00254
Rb1 0.00017 0.00069 -0.00166
Rb2 -0.01057 -0.02291 0.02046
Rb3 -0.00038 0.00036 -0.00096
Rb4 0.00016 -0.00001 -0.00096
Cs1 0.00015 -0.00002 0.00124
Cs2 -0.00061 0.00063 0.00047
Cs3 0.00114 -0.00132 -0.00033
Cs4 -0.00046 -0.00027 0.00064

Rb3 moved by 0.01500 -0.00005 0.00014
Cl1 -0.00007 -0.00004 0.00157
Cl2 0.00282 0.00008 -0.00361
Cl3 0.00165 -0.00108 -0.00006
Cl4 0.00117 -0.00016 -0.00056
Cl5 0.00128 0.00009 -0.00071
Cl6 0.00093 0.00090 0.00098
Cl7 0.00049 0.00038 0.00115
Cl8 -0.00232 0.00074 -0.00057
Cl9 0.00105 -0.00232 -0.00020
Cl10 0.00083 0.00016 -0.00094
Cl11 0.00113 -0.00205 0.00037
Cl12 0.00021 -0.00160 -0.00093
Cl13 0.00702 0.00091 0.00208
Cl14 -0.00111 0.00012 0.00052
Cl15 -0.00132 0.00069 -0.00056
Cl16 0.00033 -0.00023 -0.00098
Cl17 0.00044 0.00014 0.00069
Cl18 0.00021 -0.00080 0.00121
Cl19 -0.00071 -0.00013 0.00049
Cl20 -0.00056 0.00059 -0.00062
Cl21 -0.00058 0.00015 -0.00107
Cl22 0.00194 0.00100 0.00109
Cl23 0.00129 -0.00075 -0.00017
Cl24 -0.00065 -0.00114 -0.00043
Co1 -0.00096 0.00013 -0.00001
Co2 0.00083 0.00102 -0.00116
Co3 -0.00034 0.00035 -0.00014
Co4 0.00336 0.00165 -0.00350
Tl1 0.00237 -0.00085 -0.00024
Tl2 -0.00056 0.00065 0.00157
Tl3 0.00240 0.00214 0.00638
Tl4 -0.00185 0.00019 0.00018
Rb1 0.00023 0.00138 -0.00002
Rb2 0.00002 0.00043 -0.00028
Rb3 -0.02329 -0.00067 -0.00008
Rb4 0.00305 -0.00064 -0.00099
Cs1 0.00058 0.00014 0.00080
Cs2 -0.00126 0.00040 -0.00077
Cs3 0.00058 -0.00150 -0.00006
Cs4 -0.00066 -0.00044 -0.00042

Rb3 moved by -0.01500 0.00005 -0.00014
Cl1 0.00001 0.00041 0.00070
Cl2 -0.00238 0.00222 0.00310
Cl3 0.00030 0.00075 -0.00070
Cl4 0.00212 -0.00006 -0.00024
Cl5 -0.00069 -0.00069 0.00226
Cl6 -0.00004 -0.00177 0.00012
Cl7 -0.00167 0.00029 -0.00085
Cl8 0.00025 0.00068 -0.00014
Cl9 -0.00060 0.00143 0.00045
Cl10 -0.00049 0.00200 -0.00024
Cl11 0.00150 -0.00126 0.00075
Cl12 0.00077 -0.00028 0.00061
Cl13 -0.00744 -0.00234 -0.00078
Cl14 0.00085 0.00158 0.00001
Cl15 0.00283 -0.00111 -0.00179
Cl16 0.00060 -0.00062 -0.00127
Cl17 0.00003 -0.00049 0.00079
Cl18 0.00035 -0.00051 0.00131
Cl19 -0.00025 -0.00053 0.00073
Cl20 -0.00288 0.00031 -0.00034
Cl21 -0.00038 0.00076 0.00037
Cl22 -0.00140 0.00068 -0.00145
Cl23 0.00091 -0.00104 -0.00083
Cl24 -0.00117 -0.00213 -0.00057
Co1 -0.00009 -0.00100 -0.00014
Co2 -0.00307 -0.00198 0.00094
Co3 -0.00071 -0.00030 -0.00056
Co4 -0.00265 -0.00140 0.00304
Tl1 -0.00273 0.00226 0.00034
Tl2 -0.00190 -0.00144 -0.00253
Tl3 -0.00286 -0.00086 -0.00381
Tl4 0.00196 0.00352 -0.00005
Rb1 0.00019 -0.00039 -0.00021
Rb2 0.00075 0.00051 -0.00012
Rb3 0.02283 0.00104 0.00141
Rb4 -0.00275 0.00142 -0.00026
Cs1 -0.00039 0.00052 0.00005
Cs2 -0.00078 -0.00059 -0.00012
Cs3 0.00155 -0.00022 0.00009
Cs4 -0.00047 0.00064 -0.00005

Rb3 moved by -0.00377 0.01452 0.00001
Cl1 -0.00002 0.00020 0.00156
Cl2 -0.00063 0.00275 0.00140
Cl3 -0.00024 -0.00019 0.00053
Cl4 0.00153 -0.00019 -0.00102
Cl5 0.00048 0.00102 0.00008
Cl6 0.00020 0.00678 0.00393
Cl7 -0.00093 0.00239 0.00367
Cl8 -0.00077 0.00104 -0.00013
Cl9 -0.00141 0.00672 0.00326
Cl10 0.00006 0.00406 -0.00025
Cl11 0.00054 -0.00191 0.00030
Cl12 0.00022 -0.00119 -0.00051
Cl13 -0.00047 0.00001 0.00042
Cl14 -0.00033 0.00047 0.00033
Cl15 0.00084 0.00025 -0.00123
Cl16 0.00019 -0.00150 -0.00073
Cl17 0.00025 -0.00063 0.00124
Cl18 0.00020 -0.00107 0.00104
Cl19 0.00086 -0.00182 0.00049
Cl20 -0.00233 0.00214 -0.00128
Cl21 -0.00067 0.00070 -0.00013
Cl22 -0.00047 0.00201 -0.00072
Cl23 0.00143 -0.00119 -0.00094
Cl24 -0.00110 -0.00373 -0.00053
Co1 -0.00084 0.00027 0.00115
Co2 -0.00117 -0.00207 -0.00087
Co3 0.00116 0.00360 -0.00034
Co4 0.00209 -0.00061 0.00003
Tl1 -0.00207 0.00090 0.00015
Tl2 -0.00024 -0.00120 0.00049
Tl3 0.00077 -0.00277 0.00163
Tl4 -0.00042 0.00681 -0.00461
Rb1 0.00106 0.00146 0.00013
Rb2 0.00050 0.00033 -0.00053
Rb3 0.00468 -0.02708 -0.00684
Rb4 -0.00136 0.00055 -0.00019
Cs1 -0.00022 0.00063 -0.00009
Cs2 -0.00073 0.00008 -0.00092
Cs3 0.00040 0.00154 -0.00058
Cs4 -0.00099 0.00040 0.00059

Rb3 moved by 0.00377 -0.01452 -0.00001
Cl1 -0.00004 0.00016 0.00070
Cl2 0.00100 -0.00043 -0.00176
Cl3 0.00217 -0.00013 -0.00130
Cl4 0.00174 -0.00002 0.00022
Cl5 -0.00010 -0.00171 0.00147
Cl6 0.00058 -0.00819 -0.00310
Cl7 -0.00025 -0.00170 -0.00326
Cl8 -0.00130 0.00038 -0.00058
Cl9 0.00171 -0.00704 -0.00291
Cl10 0.00026 -0.00190 -0.00094
Cl11 0.00210 -0.00140 0.00081
Cl12 0.00077 -0.00068 0.00019
Cl13 0.00068 -0.00128 0.00095
Cl14 0.00007 0.00121 0.00021
Cl15 0.00068 -0.00067 -0.00111
Cl16 0.00073 0.00066 -0.00152
Cl17 0.00022 0.00028 0.00024
Cl18 0.00037 -0.00025 0.00148
Cl19 -0.00181 0.00114 0.00074
Cl20 -0.00111 -0.00126 0.00036
Cl21 -0.00029 0.00021 -0.00056
Cl22 0.00100 -0.00030 0.00035
Cl23 0.00077 -0.00059 -0.00008
Cl24 -0.00072 0.00044 -0.00046
Co1 -0.00020 -0.00115 -0.00128
Co2 -0.00107 0.00108 0.00068
Co3 -0.00221 -0.00358 -0.00037
Co4 -0.00136 0.00091 -0.00054
Tl1 0.00170 0.00047 -0.00006
Tl2 -0.00223 0.00042 -0.00142
Tl3 -0.00123 0.00405 0.00086
Tl4 0.00053 -0.00307 0.00465
Rb1 -0.00062 -0.00047 -0.00036
Rb2 0.00027 0.00061 0.00012
Rb3 -0.00519 0.02727 0.00815
Rb4 0.00165 0.00026 -0.00105
Cs1 0.00041 0.00003 0.00094
Cs2 -0.00130 -0.00027 0.00003
Cs3 0.00174 -0.00329 0.00062
Cs4 -0.00013 -0.00020 -0.00107

Rb3 moved by -0.00327 -0.00759 0.01252
Cl1 0.00020 0.00085 -0.00032
Cl2 -0.00261 0.00238 0.00516
Cl3 0.00161 0.00105 -0.00096
Cl4 0.00183 -0.00037 -0.00116
Cl5 -0.00072 -0.00147 0.00296
Cl6 0.00019 -0.00200 0.00037
Cl7 -0.00010 0.00230 0.00544
Cl8 -0.00023 0.00069 -0.00009
Cl9 0.00057 -0.00271 0.00045
Cl10 -0.00020 -0.00098 -0.00012
Cl11 0.00145 -0.00155 0.00068
Cl12 0.00032 -0.00104 -0.00003
Cl13 -0.00131 -0.00152 0.00183
Cl14 0.00052 0.00160 0.00026
Cl15 0.00151 -0.00103 -0.00141
Cl16 0.00057 -0.00008 -0.00090
Cl17 0.00033 0.00060 -0.00070
Cl18 0.00019 -0.00100 0.00119
Cl19 -0.00130 0.00036 0.00078
Cl20 -0.00137 -0.00121 0.00199
Cl21 -0.00071 0.00037 -0.00146
Cl22 0.00145 0.00118 0.00209
Cl23 0.00142 -0.00116 -0.00053
Cl24 -0.00098 -0.00113 -0.00039
Co1 -0.00155 0.00098 0.00084
Co2 -0.00383 -0.00231 0.00164
Co3 -0.00051 -0.00091 -0.00081
Co4 -0.00408 0.00000 -0.00057
Tl1 0.00003 0.00131 -0.00077
Tl2 -0.00061 0.00061 -0.00061
Tl3 0.00236 0.00336 0.00068
Tl4 0.00094 -0.00366 0.00147
Rb1 -0.00015 -0.00012 -0.00075
Rb2 0.00029 0.00017 0.00128
Rb3 0.00467 0.00809 -0.01866
Rb4 -0.00063 0.00094 -0.00157
Cs1 0.00038 -0.00009 0.00132
Cs2 -0.00113 -0.00074 0.00104
Cs3 0.00158 -0.00257 -0.00004
Cs4 -0.00038 0.00080 0.00036

Rb3 moved by 0.00327 0.00759 -0.01252
Cl1 -0.00026 -0.00049 0.00258
Cl2 0.00319 -0.00013 -0.00583
Cl3 0.00034 -0.00139 0.00019
Cl4 0.00144 0.00016 0.00036
Cl5 0.00110 0.00078 -0.00140
Cl6 0.00071 0.00112 0.00070
Cl7 -0.00105 -0.00151 -0.00497
Cl8 -0.00185 0.00073 -0.00063
Cl9 -0.00016 0.00186 -0.00018
Cl10 0.00051 0.00314 -0.00108
Cl11 0.00118 -0.00177 0.00042
Cl12 0.00066 -0.00083 -0.00029
Cl13 0.00148 0.00025 -0.00046
Cl14 -0.00078 0.00009 0.00029
Cl15 0.00002 0.00061 -0.00094
Cl16 0.00035 -0.00076 -0.00134
Cl17 0.00014 -0.00096 0.00217
Cl18 0.00037 -0.00032 0.00134
Cl19 0.00034 -0.00104 0.00044
Cl20 -0.00216 0.00192 -0.00271
Cl21 -0.00025 0.00054 0.00075
Cl22 -0.00099 0.00056 -0.00257
Cl23 0.00079 -0.00063 -0.00049
Cl24 -0.00083 -0.00216 -0.00060
Co1 0.00051 -0.00185 -0.00098
Co2 0.00162 0.00134 -0.00185
Co3 -0.00053 0.00096 0.00011
Co4 0.00475 0.00029 0.00005
Tl1 -0.00037 0.00006 0.00086
Tl2 -0.00185 -0.00139 -0.00032
Tl3 -0.00282 -0.00209 0.00182
Tl4 -0.00085 0.00743 -0.00134
Rb1 0.00058 0.00111 0.00051
Rb2 0.00049 0.00078 -0.00168
Rb3 -0.00543 -0.00781 0.01989
Rb4 0.00090 -0.00013 0.00034
Cs1 -0.00019 0.00075 -0.00047
Cs2 -0.00090 0.00055 -0.00193
Cs3 0.00056 0.00084 0.00006
Cs4 -0.00075 -0.00061 -0.00083

Rb4 moved by 0.01500 -0.00005 0.00014
Cl1 0.00024 0.00046 0.00097
Cl2 0.00398 0.00073 0.00127
Cl3 0.00123 0.00019 -0.00034
Cl4 0.00226 -0.00036 -0.00152
Cl5 0.00132 -0.00062 0.00109
Cl6 -0.00180 -0.00136 0.00022
Cl7 -0.00106 0.00074 0.00052
Cl8 0.00150 0.00148 -0.00064
Cl9 -0.00009 -0.00079 0.00042
Cl10 0.00219 0.00227 -0.00121
Cl11 0.00032 -0.00122 0.00064
Cl12 0.00048 -0.00079 0.00023
Cl13 0.01104 0.00249 0.00211
Cl14 0.00095 0.00118 0.00007
Cl15 0.00198 -0.00128 -0.00229
Cl16 0.00013 -0.00058 -0.00138
Cl17 0.00010 -0.00039 0.00017
Cl18 0.00053 -0.00059 0.00148
Cl19 -0.00119 -0.00034 0.00076
Cl20 -0.00297 0.00070 -0.00123
Cl21 -0.00048 0.00078 0.00050
Cl22 -0.00019 0.00060 -0.00019
Cl23 0.00115 -0.00109 -0.00060
Cl24 -0.00056 -0.00123 -0.00051
Co1 -0.00052 -0.00057 -0.00073
Co2 -0.00407 -0.00292 0.00052
Co3 0.00186 0.00026 -0.00011
Co4 0.00292 0.00009 0.00493
Tl1 -0.00030 0.00244 0.00050
Tl2 0.00137 -0.00055 -0.00333
Tl3 -0.00187 -0.00103 -0.00084
Tl4 0.00134 0.00354 0.00073
Rb1 -0.00022 -0.00030 -0.00021
Rb2 0.00026 0.00020 -0.00042
Rb3 0.00254 -0.00066 -0.00006
Rb4 -0.02557 -0.00272 -0.00257
Cs1 -0.00016 0.00054 0.00038
Cs2 -0.00056 -0.00036 0.00019
Cs3 0.00185 0.00015 -0.00079
Cs4 0.00008 0.00092 0.00129

Rb4 moved by -0.01500 0.00005 -0.00014
Cl1 -0.00030 -0.00010 0.00130
Cl2 -0.00377 0.00169 -0.00179
Cl3 0.00072 -0.00052 -0.00043
Cl4 0.00102 0.00014 0.00072
Cl5 -0.00096 -0.00006 0.00047
Cl6 0.00270 0.00048 0.00086
Cl7 -0.00012 -0.00005 -0.00019
Cl8 -0.00356 -0.00003 -0.00008
Cl9 0.00053 -0.00012 -0.00015
Cl10 -0.00198 -0.00005 0.00004
Cl11 0.00236 -0.00213 0.00047
Cl12 0.00051 -0.00108 -0.00054
Cl13 -0.01017 -0.00351 -0.00059
Cl14 -0.00118 0.00051 0.00050
Cl15 -0.00046 0.00086 -0.00005
Cl16 0.00080 -0.00027 -0.00088
Cl17 0.00037 0.00004 0.00131
Cl18 0.00003 -0.00072 0.00105
Cl19 0.00023 -0.00031 0.00046
Cl20 -0.00044 0.00023 0.00024
Cl21 -0.00048 0.00013 -0.00120
Cl22 0.00075 0.00106 -0.00012
Cl23 0.00105 -0.00071 -0.00041
Cl24 -0.00126 -0.00212 -0.00050
Co1 -0.00053 -0.00030 0.00061
Co2 0.00185 0.00194 -0.00071
Co3 -0.00292 -0.00025 -0.00059
Co4 -0.00219 0.00018 -0.00536
Tl1 -0.00005 -0.00105 -0.00040
Tl2 -0.00382 -0.00023 0.00235
Tl3 0.00142 0.00229 0.00334
Tl4 -0.00121 0.00020 -0.00061
Rb1 0.00065 0.00129 -0.00002
Rb2 0.00051 0.00074 0.00002
Rb3 -0.00327 0.00094 0.00126
Rb4 0.02522 0.00320 0.00123
Cs1 0.00035 0.00012 0.00046
Cs2 -0.00147 0.00017 -0.00108
Cs3 0.00029 -0.00188 0.00083
Cs4 -0.00120 -0.00072 -0.00178

Rb4 moved by -0.00377 0.01452 0.00001
Cl1 0.00010 -0.00038 0.00213
Cl2 -0.00181 0.00290 -0.00138
Cl3 0.00233 -0.00184 -0.00077
Cl4 0.00143 0.00083 0.00102
Cl5 -0.00098 0.00291 -0.00070
Cl6 0.00090 0.00040 0.00052
Cl7 0.00027 -0.00009 -0.00037
Cl8 -0.00040 0.00266 -0.00122
Cl9 -0.00012 -0.00153 0.00095
Cl10 -0.00009 0.00252 -0.00045
Cl11 0.00307 -0.00135 0.00049
Cl12 0.00023 -0.00182 -0.00106
Cl13 0.00081 0.00032 0.00045
Cl14 0.00023 0.00262 0.00036
Cl15 -0.00020 0.00050 -0.00161
Cl16 0.00071 -0.00112 -0.00063
Cl17 0.00015 -0.00056 -0.00016
Cl18 0.00022 -0.00075 0.00148
Cl19 -0.00071 -0.00097 0.00055
Cl20 -0.00120 0.00072 -0.00049
Cl21 -0.00041 0.00048 -0.00088
Cl22 0.00034 0.00053 -0.00009
Cl23 0.00075 -0.00097 -0.00065
Cl24 -0.00027 -0.00056 -0.00062
Co1 -0.00048 -0.00032 0.00085
Co2 -0.00277 0.00343 -0.00255
Co3 -0.00274 0.00041 -0.00121
Co4 -0.00092 -0.00270 -0.00065
Tl1 0.00147 0.00239 0.00086
Tl2 -0.00208 -0.00206 0.00030
Tl3 -0.00066 0.00033 0.00618
Tl4 0.00033 0.00634 0.00086
Rb1 -0.00021 0.00268 -0.00067
Rb2 0.00015 0.00100 0.00054
Rb3 -0.00209 0.00021 0.00105
Rb4 0.00370 -0.01659 -0.00057
Cs1 0.00069 0.00056 -0.00012
Cs2 -0.00145 0.00031 -0.00107
Cs3 0.00181 -0.00080 -0.00095
Cs4 -0.00011 -0.00067 0.00031

Rb4 moved by 0.00377 -0.01452 -0.00001
Cl1 -0.00015 0.00074 0.00015
Cl2 0.00208 -0.00053 0.00092
Cl3 -0.00038 0.00151 0.00000
Cl4 0.00185 -0.00103 -0.00184
Cl5 0.00126 -0.00333 0.00233
Cl6 -0.00002 -0.00132 0.00056
Cl7 -0.00144 0.00077 0.00070
Cl8 -0.00162 -0.00108 0.00041
Cl9 0.00055 0.00063 -0.00068
Cl10 0.00035 -0.00029 -0.00080
Cl11 -0.00038 -0.00204 0.00061
Cl12 0.00075 -0.00006 0.00073
Cl13 -0.00068 -0.00160 0.00092
Cl14 -0.00045 -0.00098 0.00025
Cl15 0.00170 -0.00091 -0.00073
Cl16 0.00021 0.00027 -0.00163
Cl17 0.00032 0.00020 0.00164
Cl18 0.00034 -0.00056 0.00104
Cl19 -0.00025 0.00031 0.00068
Cl20 -0.00221 0.00020 -0.00048
Cl21 -0.00055 0.00044 0.00019
Cl22 0.00022 0.00113 -0.00021
Cl23 0.00145 -0.00083 -0.00035
Cl24 -0.00166 -0.00298 -0.00044
Co1 -0.00057 -0.00056 -0.00097
Co2 0.00052 -0.00437 0.00231
Co3 0.00170 -0.00038 0.00052
Co4 0.00162 0.00300 0.00012
Tl1 -0.00181 -0.00100 -0.00076
Tl2 -0.00040 0.00129 -0.00123
Tl3 0.00021 0.00091 -0.00363
Tl4 -0.00022 -0.00263 -0.00076
Rb1 0.00064 -0.00171 0.00045
Rb2 0.00062 -0.00006 -0.00095
Rb3 0.00136 0.00004 0.00015
Rb4 -0.00320 0.01724 -0.00053
Cs1 -0.00049 0.00010 0.00096
Cs2 -0.00058 -0.00049 0.00018
Cs3 0.00032 -0.00091 0.00098
Cs4 -0.00101 0.00087 -0.00079

Rb4 moved by -0.00327 -0.00759 0.01252
Cl1 -0.00010 0.00089 -0.00031
Cl2 0.00156 -0.00007 0.00177
Cl3 -0.00011 0.00101 0.00014
Cl4 0.00132 0.00109 0.00416
Cl5 0.00011 -0.00182 0.00227
Cl6 0.00100 -0.00077 0.00123
Cl7 0.00032 -0.00055 -0.00054
Cl8 -0.00259 -0.00096 0.00154
Cl9 0.00036 0.00002 0.00008
Cl10 -0.00211 -0.00159 0.00115
Cl11 0.00121 -0.00208 0.00129
Cl12 0.00062 -0.00086 -0.00031
Cl13 -0.00300 -0.00219 0.00186
Cl14 -0.00095 -0.00064 0.00098
Cl15 0.00039 -0.00129 -0.00161
Cl16 0.00034 -0.00002 -0.00091
Cl17 0.00023 0.00004 0.00088
Cl18 0.00078 0.00019 0.00037
Cl19 -0.00015 -0.00005 0.00065
Cl20 -0.00211 0.00022 -0.00056
Cl21 -0.00044 -0.00006 -0.00161
Cl22 0.00038 0.00147 -0.00007
Cl23 0.00082 -0.00066 -0.00113
Cl24 -0.00115 -0.00197 -0.00002
Co1 -0.00107 -0.00104 0.00290
Co2 0.00120 -0.00445 0.00193
Co3 -0.00055 -0.00005 -0.00056
Co4 0.00409 0.00284 -0.00058
Tl1 -0.00055 -0.00004 -0.00119
Tl2 -0.00426 0.00049 0.00002
Tl3 -0.00034 0.00521 0.00239
Tl4 -0.00012 -0.00084 -0.00039
Rb1 0.00049 -0.00089 -0.00017
Rb2 0.00025 0.00092 0.00013
Rb3 -0.00076 0.00066 -0.00027
Rb4 0.00581 0.00987 -0.01890
Cs1 -0.00037 -0.00035 0.00186
Cs2 -0.00050 -0.00060 0.00041
Cs3 -0.00030 -0.00232 0.00095
Cs4 0.00025 0.00123 0.00018

Rb4 moved by 0.00327 0.00759 -0.01252
Cl1 0.00005 -0.00053 0.00259
Cl2 -0.00128 0.00243 -0.00220
Cl3 0.00206 -0.00134 -0.00091
Cl4 0.00201 -0.00140 -0.00530
Cl5 0.00026 0.00111 -0.00071
Cl6 -0.00012 -0.00014 -0.00016
Cl7 -0.00150 0.00123 0.00087
Cl8 0.00062 0.00264 -0.00241
Cl9 0.00007 -0.00092 0.00019
Cl10 0.00224 0.00380 -0.00221
Cl11 0.00144 -0.00124 -0.00017
Cl12 0.00037 -0.00101 -0.00001
Cl13 0.00316 0.00092 -0.00046
Cl14 0.00076 0.00223 -0.00030
Cl15 0.00112 0.00086 -0.00073
Cl16 0.00059 -0.00082 -0.00134
Cl17 0.00024 -0.00039 0.00060
Cl18 -0.00023 -0.00150 0.00215
Cl19 -0.00081 -0.00062 0.00057
Cl20 -0.00130 0.00070 -0.00042
Cl21 -0.00052 0.00097 0.00090
Cl22 0.00018 0.00019 -0.00023
Cl23 0.00139 -0.00114 0.00012
Cl24 -0.00068 -0.00137 -0.00100
Co1 0.00002 0.00016 -0.00304
Co2 -0.00347 0.00351 -0.00215
Co3 -0.00052 0.00009 -0.00014
Co4 -0.00335 -0.00253 0.00006
Tl1 0.00021 0.00141 0.00129
Tl2 0.00182 -0.00128 -0.00095
Tl3 -0.00010 -0.00392 0.00011
Tl4 0.00024 0.00458 0.00050
Rb1 -0.00006 0.00187 -0.00007
Rb2 0.00052 0.00002 -0.00053
Rb3 0.00005 -0.00040 0.00145
Rb4 -0.00552 -0.00918 0.01790
Cs1 0.00056 0.00102 -0.00100
Cs2 -0.00153 0.00042 -0.00130
Cs3 0.00242 0.00058 -0.00092
Cs4 -0.00137 -0.00103 -0.00065

Cs1 moved by 0.01500 -0.00005 0.00014
Cl1 0.00996 0.00215 0.00293
Cl2 -0.00080 0.00035 0.00012
Cl3 -0.00130 0.00079 0.00026
Cl4 0.00170 -0.00027 -0.00024
Cl5 0.00046 0.00000 0.00079
Cl6 0.00035 -0.00062 0.00045
Cl7 -0.00092 0.00058 0.00006
Cl8 0.00065 0.00158 -0.00114
Cl9 0.00010 -0.00062 -0.00044
Cl10 0.00191 0.00118 0.00080
Cl11 0.00146 -0.00145 0.00087
Cl12 0.00086 -0.00038 -0.00005
Cl13 0.00009 -0.00084 0.00116
Cl14 0.00197 0.00008 -0.00314
Cl15 0.00155 -0.00125 -0.00067
Cl16 0.00028 -0.00039 -0.00115
Cl17 0.00689 0.00292 0.00008
Cl18 0.00058 0.00101 0.00187
Cl19 0.00046 -0.00017 0.00164
Cl20 -0.00290 0.00047 -0.00053
Cl21 0.00087 -0.00236 -0.00086
Cl22 0.00159 -0.00011 0.00050
Cl23 0.00076 -0.00121 -0.00065
Cl24 -0.00122 -0.00232 -0.00124
Co1 -0.00024 0.00013 0.00011
Co2 0.00179 0.00108 -0.00391
Co3 -0.00096 0.00059 -0.00037
Co4 0.00207 0.00132 -0.00146
Tl1 -0.00070 0.00052 -0.00029
Tl2 -0.00180 -0.00089 -0.00071
Tl3 -0.00214 -0.00125 0.00155
Tl4 0.00283 0.00296 0.00538
Rb1 0.00013 0.00002 -0.00021
Rb2 0.00254 -0.00079 -0.00048
Rb3 0.00013 -0.00008 0.00095
Rb4 -0.00011 0.00094 -0.00089
Cs1 -0.03240 -0.00312 -0.00178
Cs2 0.00235 -0.00143 -0.00095
Cs3 0.00171 -0.00015 0.00176
Cs4 -0.00053 0.00107 -0.00012

Cs1 moved by -0.01500 0.00005 -0.00014
Cl1 -0.01073 -0.00198 -0.00072
Cl2 0.00117 0.00197 -0.00048
Cl3 0.00325 -0.00111 -0.00105
Cl4 0.00157 0.00005 -0.00056
Cl5 -0.00009 -0.00069 0.00075
Cl6 0.00055 -0.00028 0.00062
Cl7 -0.00027 0.00010 0.00028
Cl8 -0.00275 -0.00018 0.00046
Cl9 0.00034 -0.00028 0.00070
Cl10 -0.00168 0.00106 -0.00212
Cl11 0.00117 -0.00186 0.00024
Cl12 0.00013 -0.00149 -0.00027
Cl13 0.00008 -0.00043 0.00021
Cl14 -0.00220 0.00161 0.00357
Cl15 -0.00003 0.00084 -0.00167
Cl16 0.00064 -0.00045 -0.00109
Cl17 -0.00600 -0.00308 0.00146
Cl18 -0.00001 -0.00230 0.00067
Cl19 -0.00143 -0.00052 -0.00045
Cl20 -0.00050 0.00045 -0.00044
Cl21 -0.00181 0.00331 0.00015
Cl22 -0.00095 0.00173 -0.00072
Cl23 0.00144 -0.00057 -0.00037
Cl24 -0.00060 -0.00097 0.00024
Co1 -0.00079 -0.00098 -0.00026
Co2 -0.00404 -0.00209 0.00376
Co3 -0.00009 -0.00056 -0.00034
Co4 -0.00137 -0.00104 0.00095
Tl1 0.00035 0.00086 0.00039
Tl2 -0.00067 0.00011 -0.00023
Tl3 0.00170 0.00251 0.00099
Tl4 -0.00272 0.00077 -0.00522
Rb1 0.00030 0.00098 -0.00001
Rb2 -0.00178 0.00175 0.00008
Rb3 -0.00084 0.00034 0.00024
Rb4 0.00039 -0.00013 -0.00034
Cs1 0.03280 0.00380 0.00262
Cs2 -0.00436 0.00122 0.00004
Cs3 0.00042 -0.00158 -0.00174
Cs4 -0.00060 -0.00087 -0.00036

Cs1 moved by -0.00377 0.01452 0.00001
Cl1 -0.00072 0.00067 0.00096
Cl2 -0.00002 0.00075 -0.00002
Cl3 0.00103 0.00023 -0.00038
Cl4 0.00143 -0.00092 0.00009
Cl5 0.00014 -0.00083 0.00128
Cl6 0.00050 -0.00089 0.00047
Cl7 0.00071 -0.00108 0.00005
Cl8 -0.00076 0.00295 -0.00205
Cl9 0.00001 -0.00023 0.00026
Cl10 -0.00083 0.00223 -0.00148
Cl11 0.00158 -0.00228 0.00032
Cl12 0.00029 -0.00312 -0.00018
Cl13 0.00006 -0.00058 0.00116
Cl14 -0.00071 0.00230 0.00207
Cl15 -0.00043 -0.00033 0.00000
Cl16 0.00061 -0.00040 -0.00174
Cl17 0.00125 0.00101 0.00021
Cl18 0.00096 0.00879 0.00660
Cl19 -0.00060 0.00201 0.00445
Cl20 -0.00153 0.00079 -0.00042
Cl21 -0.00343 0.00902 0.00277
Cl22 -0.00049 0.00368 -0.00087
Cl23 0.00033 -0.00137 -0.00066
Cl24 -0.00120 -0.00186 -0.00086
Co1 0.00123 0.00326 -0.00009
Co2 0.00042 -0.00116 -0.00010
Co3 -0.00102 0.00076 0.00081
Co4 0.00055 -0.00142 -0.00117
Tl1 -0.00007 0.00048 -0.00045
Tl2 -0.00181 0.00189 -0.00095
Tl3 -0.00092 0.00574 -0.00324
Tl4 0.00107 -0.00129 0.00061
Rb1 -0.00026 0.00080 0.00069
Rb2 -0.00127 0.00079 -0.00001
Rb3 -0.00066 0.00044 0.00013
Rb4 0.00041 0.00055 -0.00111
Cs1 0.00504 -0.03121 -0.00806
Cs2 -0.00292 0.00012 0.00004
Cs3 0.00171 -0.00161 0.00082
Cs4 0.00034 0.00132 0.00005

Cs1 moved by 0.00377 -0.01452 -0.00001
Cl1 0.00072 -0.00031 0.00130
Cl2 0.00038 0.00155 -0.00033
Cl3 0.00092 -0.00055 -0.00039
Cl4 0.00185 0.00071 -0.00090
Cl5 0.00022 0.00014 0.00027
Cl6 0.00039 -0.00002 0.00060
Cl7 -0.00189 0.00175 0.00030
Cl8 -0.00135 -0.00156 0.00140
Cl9 0.00043 -0.00067 0.00000
Cl10 0.00104 0.00002 0.00016
Cl11 0.00106 -0.00103 0.00078
Cl12 0.00069 0.00124 -0.00014
Cl13 0.00011 -0.00069 0.00021
Cl14 0.00045 -0.00059 -0.00154
Cl15 0.00193 -0.00007 -0.00234
Cl16 0.00030 -0.00044 -0.00050
Cl17 -0.00079 -0.00138 0.00127
Cl18 -0.00053 -0.01065 -0.00438
Cl19 -0.00035 -0.00266 -0.00314
Cl20 -0.00187 0.00014 -0.00056
Cl21 0.00228 -0.00749 -0.00337
Cl22 0.00112 -0.00206 0.00065
Cl23 0.00188 -0.00042 -0.00035
Cl24 -0.00061 -0.00142 -0.00013
Co1 -0.00228 -0.00414 -0.00007
Co2 -0.00265 0.00020 -0.00011
Co3 -0.00002 -0.00074 -0.00151
Co4 0.00016 0.00168 0.00068
Tl1 -0.00027 0.00091 0.00054
Tl2 -0.00065 -0.00268 0.00003
Tl3 0.00046 -0.00444 0.00569
Tl4 -0.00096 0.00500 -0.00054
Rb1 0.00069 0.00019 -0.00094
Rb2 0.00202 0.00014 -0.00039
Rb3 -0.00006 -0.00017 0.00106
Rb4 -0.00013 0.00025 -0.00012
Cs1 -0.00457 0.03178 0.00904
Cs2 0.00090 -0.00029 -0.00093
Cs3 0.00043 -0.00011 -0.00079
Cs4 -0.00146 -0.00112 -0.00052

Cs1 moved by -0.00327 -0.00759 0.01252
Cl1 -0.00266 -0.00086 0.00194
Cl2 0.00085 0.00199 -0.00036
Cl3 0.00184 -0.00087 -0.00074
Cl4 0.00174 0.00029 -0.00007
Cl5 0.00041 0.00050 -0.00074
Cl6 0.00028 -0.00073 0.00030
Cl7 -0.00137 0.00108 0.00029
Cl8 -0.00237 -0.00269 0.00395
Cl9 0.00006 -0.00053 -0.00092
Cl10 0.00150 0.00141 0.00189
Cl11 0.00161 -0.00176 0.00039
Cl12 0.00042 -0.00045 -0.00011
Cl13 0.00035 0.00011 -0.00085
Cl14 -0.00255 0.00215 0.00617
Cl15 0.00139 0.00142 -0.00213
Cl16 0.00077 -0.00071 -0.00174
Cl17 -0.00206 -0.00174 0.00224
Cl18 -0.00022 -0.00233 0.00069
Cl19 0.00019 0.00228 0.00593
Cl20 -0.00092 0.00040 -0.00027
Cl21 0.00035 -0.00206 -0.00006
Cl22 0.00072 -0.00154 0.00122
Cl23 0.00117 -0.00071 -0.00056
Cl24 -0.00106 -0.00191 -0.00050
Co1 -0.00037 -0.00132 -0.00067
Co2 -0.00547 -0.00080 0.00015
Co3 -0.00149 0.00118 0.00054
Co4 -0.00260 -0.00167 0.00175
Tl1 -0.00025 0.00027 0.00228
Tl2 -0.00082 -0.00206 -0.00042
Tl3 0.00090 -0.00479 0.00255
Tl4 0.00234 0.00462 -0.00043
Rb1 0.00036 0.00122 0.00043
Rb2 0.00052 0.00095 -0.00089
Rb3 -0.00007 -0.00032 0.00147
Rb4 0.00004 -0.00035 0.00087
Cs1 0.00739 0.01028 -0.02139
Cs2 -0.00180 0.00049 -0.00152
Cs3 0.00185 0.00016 0.00027
Cs4 -0.00095 -0.00060 -0.00094

Cs1 moved by 0.00327 0.00759 -0.01252
Cl1 0.00259 0.00121 0.00032
Cl2 -0.00048 0.00031 0.00001
Cl3 0.00012 0.00054 -0.00003
Cl4 0.00153 -0.00051 -0.00073
Cl5 -0.00004 -0.00119 0.00228
Cl6 0.00062 -0.00017 0.00077
Cl7 0.00018 -0.00041 0.00005
Cl8 0.00012 0.00384 -0.00431
Cl9 0.00037 -0.00037 0.00118
Cl10 -0.00135 0.00088 -0.00331
Cl11 0.00102 -0.00155 0.00072
Cl12 0.00057 -0.00142 -0.00022
Cl13 -0.00018 -0.00139 0.00223
Cl14 0.00246 -0.00053 -0.00596
Cl15 0.00013 -0.00184 -0.00022
Cl16 0.00014 -0.00013 -0.00051
Cl17 0.00253 0.00138 -0.00073
Cl18 0.00079 0.00105 0.00184
Cl19 -0.00112 -0.00285 -0.00458
Cl20 -0.00249 0.00052 -0.00071
Cl21 -0.00132 0.00301 -0.00064
Cl22 -0.00009 0.00314 -0.00144
Cl23 0.00103 -0.00108 -0.00046
Cl24 -0.00075 -0.00137 -0.00049
Co1 -0.00067 0.00047 0.00052
Co2 0.00318 -0.00016 -0.00037
Co3 0.00045 -0.00115 -0.00124
Co4 0.00335 0.00196 -0.00226
Tl1 -0.00009 0.00112 -0.00217
Tl2 -0.00163 0.00127 -0.00052
Tl3 -0.00137 0.00610 -0.00001
Tl4 -0.00224 -0.00089 0.00051
Rb1 0.00007 -0.00023 -0.00066
Rb2 0.00026 -0.00001 0.00049
Rb3 -0.00065 0.00059 -0.00028
Rb4 0.00024 0.00115 -0.00211
Cs1 -0.00715 -0.00953 0.02217
Cs2 -0.00024 -0.00067 0.00063
Cs3 0.00028 -0.00189 -0.00023
Cs4 -0.00018 0.00079 0.00046

Cs2 moved by 0.01500 -0.00005 0.00014
Cl1 0.01330 0.00478 0.00269
Cl2 0.00112 0.00163 -0.00055
Cl3 0.00218 -0.00118 -0.00152
Cl4 0.00095 -0.00014 -0.00067
Cl5 0.00009 -0.00054 0.00008
Cl6 0.00080 -0.00038 0.00082
Cl7 -0.00124 0.00027 0.00025
Cl8 -0.00240 0.00091 -0.00104
Cl9 0.00028 -0.00027 0.00074
Cl10 -0.00031 0.00091 -0.00071
Cl11 0.00131 -0.00206 0.00062
Cl12 0.00148 0.00266 0.00078
Cl13 0.00028 -0.00033 0.00082
Cl14 0.00183 0.00115 0.00086
Cl15 0.00106 0.00007 -0.00118
Cl16 0.00076 -0.00056 -0.00217
Cl17 0.00110 -0.00135 0.00052
Cl18 -0.00211 -0.00180 0.00112
Cl19 -0.00081 -0.00002 0.00094
Cl20 0.00083 0.00156 -0.00089
Cl21 -0.00074 0.00018 -0.00010
Cl22 0.00272 0.00147 -0.00269
Cl23 0.00086 -0.00077 -0.00064
Cl24 -0.00095 -0.00159 -0.00026
Co1 0.00211 -0.00003 0.00002
Co2 0.00119 -0.00055 0.00506
Co3 -0.00064 -0.00013 -0.00083
Co4 -0.00224 -0.00176 0.00007
Tl1 -0.00032 0.00036 -0.00026
Tl2 -0.00043 0.00044 -0.00127
Tl3 0.00090 0.00247 0.00215
Tl4 -0.00169 0.00040 -0.00160
Rb1 0.00075 0.00121 0.00136
Rb2 0.00051 0.00174 0.00011
Rb3 -0.00060 0.00035 0.00055
Rb4 0.00059 0.00006 -0.00007
Cs1 0.00344 -0.00075 -0.00030
Cs2 -0.02797 -0.00688 -0.00037
Cs3 0.00308 -0.00077 -0.00217
Cs4 -0.00110 -0.00076 -0.00025

Cs2 moved by -0.01500 0.00005 -0.00014
Cl1 -0.01261 -0.00413 -0.00027
Cl2 -0.00073 0.00068 0.00022
Cl3 -0.00022 0.00085 0.00073
Cl4 0.00232 -0.00007 -0.00014
Cl5 0.00027 -0.00015 0.00145
Cl6 0.00010 -0.00052 0.00025
Cl7 0.00005 0.00041 0.00009
Cl8 0.00032 0.00051 0.00031
Cl9 0.00015 -0.00063 -0.00046
Cl10 0.00056 0.00129 -0.00054
Cl11 0.00132 -0.00124 0.00048
Cl12 -0.00049 -0.00463 -0.00113
Cl13 -0.00011 -0.00094 0.00055
Cl14 -0.00217 0.00059 -0.00041
Cl15 0.00045 -0.00049 -0.00117
Cl16 0.00014 -0.00027 -0.00005
Cl17 -0.00062 0.00100 0.00098
Cl18 0.00269 0.00049 0.00140
Cl19 -0.00015 -0.00065 0.00028
Cl20 -0.00423 -0.00061 -0.00010
Cl21 -0.00023 0.00072 -0.00059
Cl22 -0.00218 0.00020 0.00248
Cl23 0.00141 -0.00108 -0.00039
Cl24 -0.00087 -0.00170 -0.00073
Co1 -0.00316 -0.00087 -0.00016
Co2 -0.00341 -0.00042 -0.00517
Co3 -0.00042 0.00016 0.00015
Co4 0.00297 0.00204 -0.00056
Tl1 -0.00003 0.00103 0.00036
Tl2 -0.00203 -0.00123 0.00034
Tl3 -0.00133 -0.00118 0.00038
Tl4 0.00180 0.00332 0.00168
Rb1 -0.00031 -0.00022 -0.00160
Rb2 0.00026 -0.00079 -0.00051
Rb3 -0.00011 -0.00009 0.00064
Rb4 -0.00032 0.00074 -0.00116
Cs1 -0.00327 0.00144 0.00116
Cs2 0.02514 0.00643 -0.00074
Cs3 -0.00094 -0.00095 0.00217
Cs4 -0.00003 0.00096 -0.00023

Cs2 moved by -0.00377 0.01452 0.00001
Cl1 0.00088 0.00110 0.00079
Cl2 0.00040 0.00248 -0.00012
Cl3 0.00007 0.00034 -0.00099
Cl4 0.00187 -0.00049 0.00005
Cl5 0.00016 -0.00072 0.00009
Cl6 0.00044 -0.00048 0.00090
Cl7 -0.00070 -0.00032 -0.00003
Cl8 -0.00074 0.00098 -0.00061
Cl9 0.00032 -0.00039 -0.00037
Cl10 0.00011 0.00062 -0.00058
Cl11 0.00101 -0.00183 0.00064
Cl12 0.00385 0.00600 0.00175
Cl13 0.00024 -0.00124 0.00187
Cl14 -0.00073 0.00199 -0.00014
Cl15 0.00203 -0.00188 -0.00157
Cl16 0.00041 0.00055 0.00072
Cl17 -0.00122 0.00652 0.00064
Cl18 0.00066 0.00032 0.00119
Cl19 0.00051 -0.00084 -0.00007
Cl20 -0.00030 0.00333 -0.00152
Cl21 -0.00070 -0.00055 0.00026
Cl22 -0.00019 0.00202 0.00061
Cl23 0.00207 -0.00040 -0.00034
Cl24 -0.00109 -0.00257 -0.00119
Co1 -0.00287 -0.00017 -0.00070
Co2 -0.00192 -0.00296 0.00006
Co3 -0.00077 -0.00005 0.00059
Co4 -0.00159 0.00360 -0.00267
Tl1 -0.00041 0.00154 0.00116
Tl2 -0.00072 -0.00037 -0.00168
Tl3 0.00016 0.00515 0.00223
Tl4 -0.00045 0.00181 0.00521
Rb1 0.00076 -0.00021 0.00055
Rb2 0.00157 0.00193 0.00028
Rb3 0.00019 0.00038 0.00017
Rb4 -0.00022 0.00082 -0.00120
Cs1 -0.00204 0.00048 0.00087
Cs2 -0.00069 -0.02713 -0.00611
Cs3 0.00070 -0.00206 0.00041
Cs4 -0.00104 0.00271 -0.00114

Cs2 moved by 0.00377 -0.01452 -0.00001
Cl1 -0.00098 -0.00076 0.00147
Cl2 -0.00001 -0.00021 -0.00019
Cl3 0.00187 -0.00066 0.00022
Cl4 0.00141 0.00027 -0.00086
Cl5 0.00021 0.00003 0.00145
Cl6 0.00045 -0.00043 0.00018
Cl7 -0.00049 0.00101 0.00036
Cl8 -0.00133 0.00044 -0.00010
Cl9 0.00011 -0.00051 0.00065
Cl10 0.00014 0.00159 -0.00067
Cl11 0.00163 -0.00148 0.00047
Cl12 -0.00309 -0.00830 -0.00220
Cl13 -0.00007 -0.00003 -0.00050
Cl14 0.00043 -0.00025 0.00062
Cl15 -0.00051 0.00146 -0.00077
Cl16 0.00051 -0.00137 -0.00298
Cl17 0.00159 -0.00646 0.00098
Cl18 -0.00011 -0.00164 0.00133
Cl19 -0.00146 0.00017 0.00128
Cl20 -0.00304 -0.00223 0.00043
Cl21 -0.00026 0.00146 -0.00095
Cl22 0.00077 -0.00034 -0.00091
Cl23 0.00022 -0.00149 -0.00070
Cl24 -0.00073 -0.00073 0.00018
Co1 0.00183 -0.00069 0.00056
Co2 -0.00033 0.00200 -0.00029
Co3 -0.00029 0.00008 -0.00128
Co4 0.00229 -0.00330 0.00213
Tl1 0.00006 -0.00016 -0.00108
Tl2 -0.00174 -0.00040 0.00075
Tl3 -0.00061 -0.00388 0.00029
Tl4 0.00057 0.00188 -0.00507
Rb1 -0.00033 0.00120 -0.00078
Rb2 -0.00078 -0.00099 -0.00068
Rb3 -0.00090 -0.00011 0.00102
Rb4 0.00050 -0.00002 -0.00003
Cs1 0.00221 0.00017 -0.00002
Cs2 -0.00106 0.02685 0.00538
Cs3 0.00142 0.00034 -0.00036
Cs4 -0.00008 -0.00253 0.00068

Cs2 moved by -0.00327 -0.00759 0.01252
Cl1 -0.00341 -0.00158 0.00192
Cl2 -0.00066 0.00021 0.00022
Cl3 0.00059 -0.00100 -0.00072
Cl4 0.00180 0.00015 -0.00005
Cl5 0.00010 -0.00017 0.00071
Cl6 0.00082 0.00034 -0.00045
Cl7 -0.00031 0.00072 0.00022
Cl8 -0.00141 0.00044 -0.00048
Cl9 0.00030 -0.00083 -0.00104
Cl10 0.00029 0.00181 -0.00049
Cl11 0.00115 -0.00097 -0.00038
Cl12 -0.00080 -0.00403 -0.00127
Cl13 0.00009 -0.00012 -0.00111
Cl14 0.00013 0.00025 0.00139
Cl15 -0.00036 0.00101 -0.00059
Cl16 -0.00008 0.00085 0.00457
Cl17 0.00028 -0.00195 0.00180
Cl18 0.00069 -0.00093 0.00182
Cl19 0.00043 -0.00110 -0.00003
Cl20 -0.00407 -0.00251 0.00175
Cl21 -0.00036 0.00087 -0.00024
Cl22 -0.00318 -0.00101 0.00459
Cl23 0.00103 -0.00123 0.00020
Cl24 -0.00080 -0.00159 -0.00077
Co1 -0.00058 -0.00051 -0.00036
Co2 0.00205 0.00192 -0.00076
Co3 -0.00110 -0.00073 0.00253
Co4 0.00277 -0.00366 0.00189
Tl1 -0.00045 0.00158 0.00058
Tl2 -0.00240 -0.00182 0.00079
Tl3 -0.00036 -0.00187 0.00071
Tl4 0.00004 0.00629 0.00108
Rb1 0.00108 0.00157 0.00032
Rb2 0.00009 -0.00011 -0.00101
Rb3 -0.00084 -0.00055 0.00196
Rb4 0.00069 -0.00011 0.00025
Cs1 -0.00037 0.00095 -0.00055
Cs2 0.00854 0.01141 -0.01985
Cs3 -0.00122 -0.00037 0.00109
Cs4 -0.00021 -0.00162 -0.00022

Cs2 moved by 0.00327 0.00759 -0.01252
Cl1 0.00333 0.00193 0.00038
Cl2 0.00107 0.00204 -0.00047
Cl3 0.00135 0.00067 -0.00004
Cl4 0.00149 -0.00037 -0.00075
Cl5 0.00027 -0.00053 0.00083
Cl6 0.00007 -0.00124 0.00153
Cl7 -0.00087 -0.00004 0.00011
Cl8 -0.00066 0.00098 -0.00023
Cl9 0.00013 -0.00007 0.00129
Cl10 -0.00004 0.00040 -0.00077
Cl11 0.00149 -0.00233 0.00150
Cl12 0.00176 0.00211 0.00090
Cl13 0.00008 -0.00115 0.00249
Cl14 -0.00044 0.00149 -0.00093
Cl15 0.00189 -0.00144 -0.00176
Cl16 0.00103 -0.00180 -0.00716
Cl17 0.00018 0.00157 -0.00031
Cl18 -0.00014 -0.00039 0.00070
Cl19 -0.00138 0.00044 0.00126
Cl20 0.00077 0.00375 -0.00290
Cl21 -0.00060 0.00004 -0.00045
Cl22 0.00358 0.00271 -0.00461
Cl23 0.00118 -0.00058 -0.00120
Cl24 -0.00102 -0.00169 -0.00022
Co1 -0.00049 -0.00035 0.00021
Co2 -0.00427 -0.00286 0.00053
Co3 0.00004 0.00075 -0.00324
Co4 -0.00209 0.00398 -0.00241
Tl1 0.00010 -0.00020 -0.00048
Tl2 -0.00007 0.00103 -0.00173
Tl3 -0.00008 0.00316 0.00181
Tl4 0.00008 -0.00255 -0.00099
Rb1 -0.00065 -0.00058 -0.00055
Rb2 0.00069 0.00105 0.00061
Rb3 0.00012 0.00082 -0.00077
Rb4 -0.00042 0.00091 -0.00148
Cs1 0.00057 -0.00029 0.00139
Cs2 -0.01053 -0.01178 0.01921
Cs3 0.00337 -0.00137 -0.00105
Cs4 -0.00091 0.00181 -0.00027

Cs3 moved by 0.01500 -0.00005 0.00014
Cl1 0.00034 -0.00004 0.00005
Cl2 0.00042 0.00121 0.00004
Cl3 0.00050 0.00022 -0.00006
Cl4 0.00170 0.00011 -0.00067
Cl5 -0.00015 -0.00067 0.00102
Cl6 0.00172 -0.00052 0.00104
Cl7 -0.00033 0.00070 0.00019
Cl8 -0.00109 0.00058 -0.00052
Cl9 0.00137 -0.00170 0.00009
Cl10 0.00111 0.00427 -0.00011
Cl11 0.00011 -0.00127 -0.00022
Cl12 0.00004 -0.00115 -0.00021
Cl13 -0.00029 -0.00085 0.00039
Cl14 -0.00262 -0.00039 0.00003
Cl15 0.00006 -0.00029 -0.00102
Cl16 0.01158 0.00304 0.00007
Cl17 0.00029 0.00000 0.00139
Cl18 0.00467 -0.00186 0.00364
Cl19 0.00088 -0.00146 -0.00054
Cl20 -0.00175 0.00017 -0.00088
Cl21 -0.00058 0.00021 -0.00091
Cl22 0.00030 0.00101 0.00016
Cl23 0.00368 0.00062 -0.00122
Cl24 0.00193 -0.00074 -0.00303
Co1 -0.00322 -0.00287 0.00071
Co2 -0.00103 -0.00068 -0.00060
Co3 0.00217 -0.00008 0.00510
Co4 0.00313 0.00058 -0.00005
Tl1 -0.00028 0.00248 0.00051
Tl2 -0.00067 -0.00076 0.00039
Tl3 0.00092 0.00231 0.00198
Tl4 -0.00165 0.00021 -0.00201
Rb1 0.00323 -0.00043 -0.00080
Rb2 0.00027 0.00024 -0.00046
Rb3 -0.00084 -0.00070 0.00058
Rb4 0.00092 0.00137 -0.00145
Cs1 0.00074 0.00117 0.00205
Cs2 0.00099 0.00006 -0.00255
Cs3 -0.02776 -0.00443 -0.00182
Cs4 -0.00080 0.00032 -0.00029

Cs3 moved by -0.01500 0.00005 -0.00014
Cl1 -0.00038 0.00039 0.00219
Cl2 -0.00006 0.00109 -0.00039
Cl3 0.00145 -0.00054 -0.00071
Cl4 0.00157 -0.00033 -0.00013
Cl5 0.00052 -0.00002 0.00051
Cl6 -0.00085 -0.00037 -0.00001
Cl7 -0.00086 -0.00002 0.00015
Cl8 -0.00097 0.00084 -0.00019
Cl9 -0.00095 0.00079 0.00016
Cl10 -0.00086 -0.00197 -0.00112
Cl11 0.00252 -0.00204 0.00134
Cl12 0.00095 -0.00072 -0.00011
Cl13 0.00046 -0.00042 0.00098
Cl14 0.00235 0.00206 0.00051
Cl15 0.00146 -0.00013 -0.00134
Cl16 -0.01133 -0.00414 -0.00246
Cl17 0.00018 -0.00036 0.00008
Cl18 -0.00394 0.00042 -0.00095
Cl19 -0.00186 0.00080 0.00177
Cl20 -0.00173 0.00082 -0.00008
Cl21 -0.00038 0.00070 0.00022
Cl22 0.00026 0.00064 -0.00047
Cl23 -0.00147 -0.00243 0.00021
Cl24 -0.00371 -0.00256 0.00192
Co1 0.00215 0.00200 -0.00085
Co2 -0.00121 -0.00028 0.00038
Co3 -0.00325 0.00012 -0.00588
Co4 -0.00241 -0.00027 -0.00044
Tl1 -0.00006 -0.00111 -0.00042
Tl2 -0.00179 -0.00001 -0.00133
Tl3 -0.00138 -0.00107 0.00053
Tl4 0.00178 0.00351 0.00214
Rb1 -0.00278 0.00140 0.00055
Rb2 0.00051 0.00069 0.00005
Rb3 0.00013 0.00097 0.00061
Rb4 -0.00064 -0.00056 0.00021
Cs1 -0.00056 -0.00050 -0.00119
Cs2 -0.00303 -0.00025 0.00169
Cs3 0.03052 0.00299 0.00203
Cs4 -0.00032 -0.00012 -0.00018

Cs3 moved by -0.00377 0.01452 0.00001
Cl1 -0.00025 0.00121 0.00290
Cl2 0.00012 0.00103 0.00014
Cl3 0.00190 -0.00062 -0.00097
Cl4 0.00201 -0.00055 0.00068
Cl5 -0.00020 -0.00145 0.00143
Cl6 0.00029 0.00166 -0.00037
Cl7 0.00070 -0.00144 -0.00027
Cl8 -0.00139 0.00061 -0.00060
Cl9 -0.00178 0.00543 -0.00036
Cl10 0.00305 0.00712 0.00035
Cl11 0.00178 -0.00148 0.00058
Cl12 0.00049 -0.00137 -0.00011
Cl13 0.00039 -0.00127 0.00134
Cl14 0.00034 0.00183 0.00026
Cl15 0.00067 -0.00096 -0.00127
Cl16 0.00171 0.00067 -0.00142
Cl17 0.00029 -0.00015 0.00021
Cl18 -0.00198 0.00138 -0.00038
Cl19 -0.00143 0.00030 0.00010
Cl20 -0.00107 0.00159 0.00012
Cl21 -0.00056 0.00004 -0.00110
Cl22 0.00002 -0.00010 -0.00096
Cl23 0.00243 0.00264 -0.00222
Cl24 -0.00146 -0.00036 0.00028
Co1 -0.00247 0.00340 -0.00263
Co2 -0.00115 -0.00039 0.00089
Co3 -0.00169 -0.00293 -0.00067
Co4 -0.00226 0.00064 -0.00118
Tl1 0.00141 0.00249 0.00085
Tl2 -0.00197 0.00007 -0.00136
Tl3 0.00010 0.00525 0.00223
Tl4 -0.00043 0.00175 0.00510
Rb1 -0.00162 0.00061 0.00034
Rb2 0.00016 0.00107 0.00067
Rb3 -0.00084 0.00261 -0.00018
Rb4 0.00094 0.00047 -0.00164
Cs1 0.00062 -0.00046 0.00104
Cs2 -0.00143 -0.00131 -0.00003
Cs3 0.00457 -0.02937 -0.00100
Cs4 0.00000 0.00035 -0.00078

Cs3 moved by 0.00377 -0.01452 -0.00001
Cl1 0.00020 -0.00087 -0.00063
Cl2 0.00024 0.00127 -0.00049
Cl3 0.00004 0.00030 0.00020
Cl4 0.00126 0.00034 -0.00149
Cl5 0.00057 0.00076 0.00011
Cl6 0.00056 -0.00252 0.00135
Cl7 -0.00190 0.00212 0.00061
Cl8 -0.00067 0.00081 -0.00011
Cl9 0.00234 -0.00673 0.00050
Cl10 -0.00260 -0.00452 -0.00150
Cl11 0.00085 -0.00182 0.00052
Cl12 0.00049 -0.00051 -0.00021
Cl13 -0.00022 0.00000 0.00003
Cl14 -0.00059 -0.00013 0.00028
Cl15 0.00085 0.00055 -0.00108
Cl16 -0.00077 -0.00150 -0.00082
Cl17 0.00018 -0.00021 0.00125
Cl18 0.00265 -0.00277 0.00301
Cl19 0.00048 -0.00098 0.00112
Cl20 -0.00244 -0.00055 -0.00105
Cl21 -0.00040 0.00087 0.00041
Cl22 0.00055 0.00177 0.00066
Cl23 -0.00030 -0.00464 0.00134
Cl24 -0.00037 -0.00295 -0.00127
Co1 0.00143 -0.00430 0.00254
Co2 -0.00108 -0.00057 -0.00109
Co3 0.00066 0.00295 0.00001
Co4 0.00295 -0.00035 0.00068
Tl1 -0.00177 -0.00111 -0.00076
Tl2 -0.00049 -0.00085 0.00042
Tl3 -0.00053 -0.00398 0.00030
Tl4 0.00055 0.00200 -0.00503
Rb1 0.00206 0.00039 -0.00058
Rb2 0.00061 -0.00013 -0.00106
Rb3 0.00012 -0.00232 0.00135
Rb4 -0.00066 0.00033 0.00040
Cs1 -0.00043 0.00111 -0.00020
Cs2 -0.00059 0.00112 -0.00088
Cs3 -0.00270 0.02777 0.00086
Cs4 -0.00113 -0.00015 0.00031

Cs3 moved by -0.00327 -0.00759 0.01252
Cl1 -0.00076 0.00170 0.00756
Cl2 0.00067 0.00205 -0.00117
Cl3 0.00193 -0.00104 -0.00106
Cl4 0.00122 0.00047 -0.00195
Cl5 0.00036 0.00014 0.00069
Cl6 0.00031 -0.00238 0.00228
Cl7 -0.00172 0.00158 0.00076
Cl8 -0.00135 0.00095 -0.00096
Cl9 0.00033 -0.00217 0.00129
Cl10 -0.00104 -0.00140 -0.00089
Cl11 0.00091 -0.00173 0.00036
Cl12 0.00063 -0.00024 -0.00008
Cl13 -0.00007 -0.00024 0.00077
Cl14 0.00043 0.00068 0.00088
Cl15 0.00104 0.00015 -0.00113
Cl16 -0.00282 -0.00222 -0.00029
Cl17 0.00024 -0.00063 -0.00043
Cl18 0.00214 -0.00230 0.00364
Cl19 -0.00088 -0.00143 0.00016
Cl20 -0.00186 0.00023 0.00023
Cl21 -0.00052 0.00063 -0.00029
Cl22 0.00042 0.00090 -0.00035
Cl23 -0.00138 -0.00518 0.00270
Cl24 -0.00434 -0.00405 0.00339
Co1 0.00211 -0.00443 0.00218
Co2 -0.00175 -0.00108 0.00302
Co3 0.00323 0.00263 -0.00048
Co4 0.00034 -0.00011 -0.00037
Tl1 -0.00055 -0.00002 -0.00108
Tl2 -0.00021 -0.00103 0.00067
Tl3 -0.00036 -0.00218 0.00068
Tl4 -0.00015 0.00648 0.00116
Rb1 -0.00020 0.00106 -0.00100
Rb2 0.00019 0.00095 0.00012
Rb3 0.00000 -0.00140 0.00061
Rb4 -0.00122 -0.00098 0.00035
Cs1 0.00106 0.00153 0.00082
Cs2 -0.00333 0.00035 0.00058
Cs3 0.00796 0.01435 -0.02462
Cs4 -0.00101 -0.00065 0.00125

Cs3 moved by 0.00327 0.00759 -0.01252
Cl1 0.00067 -0.00125 -0.00494
Cl2 -0.00031 0.00025 0.00082
Cl3 0.00001 0.00072 0.00029
Cl4 0.00204 -0.00068 0.00115
Cl5 0.00001 -0.00083 0.00084
Cl6 0.00049 0.00158 -0.00139
Cl7 0.00053 -0.00089 -0.00042
Cl8 -0.00072 0.00046 0.00024
Cl9 0.00010 0.00130 -0.00103
Cl10 0.00131 0.00368 -0.00031
Cl11 0.00172 -0.00157 0.00074
Cl12 0.00036 -0.00163 -0.00024
Cl13 0.00024 -0.00103 0.00059
Cl14 -0.00069 0.00101 -0.00034
Cl15 0.00047 -0.00056 -0.00121
Cl16 0.00375 0.00138 -0.00199
Cl17 0.00023 0.00027 0.00191
Cl18 -0.00148 0.00091 -0.00104
Cl19 -0.00008 0.00076 0.00106
Cl20 -0.00155 0.00069 -0.00121
Cl21 -0.00044 0.00028 -0.00040
Cl22 0.00014 0.00075 0.00005
Cl23 0.00347 0.00304 -0.00352
Cl24 0.00270 0.00074 -0.00464
Co1 -0.00312 0.00352 -0.00230
Co2 -0.00048 0.00013 -0.00320
Co3 -0.00430 -0.00263 -0.00018
Co4 0.00039 0.00039 -0.00012
Tl1 0.00020 0.00141 0.00117
Tl2 -0.00225 0.00025 -0.00160
Tl3 -0.00008 0.00343 0.00183
Tl4 0.00026 -0.00279 -0.00105
Rb1 0.00062 -0.00007 0.00077
Rb2 0.00058 -0.00002 -0.00053
Rb3 -0.00072 0.00167 0.00058
Rb4 0.00152 0.00179 -0.00159
Cs1 -0.00086 -0.00086 0.00002
Cs2 0.00128 -0.00053 -0.00148
Cs3 -0.00587 -0.01589 0.02441
Cs4 -0.00012 0.00084 -0.00174

Cs4 moved by 0.01500 -0.00005 0.00014
Cl1 -0.00014 -0.00001 0.00127
Cl2 0.00048 0.00273 0.00050
Cl3 0.00061 0.00008 -0.00049
Cl4 0.00578 0.00064 0.00064
Cl5 0.00008 -0.00048 0.00014
Cl6 0.00292 -0.00117 -0.00399
Cl7 -0.00270 0.00120 0.00075
Cl8 -0.00142 0.00045 -0.00054
Cl9 0.00050 -0.00011 0.00009
Cl10 -0.00017 0.00051 -0.00131
Cl11 0.00016 -0.00170 0.00051
Cl12 0.00193 -0.00208 0.00078
Cl13 -0.00008 -0.00056 0.00093
Cl14 -0.00024 0.00067 0.00019
Cl15 0.00170 0.00002 -0.00009
Cl16 0.00045 -0.00060 -0.00077
Cl17 0.00142 -0.00301 0.00026
Cl18 -0.00065 -0.00138 0.00153
Cl19 0.00035 -0.00138 0.00107
Cl20 -0.00152 0.00061 -0.00010
Cl21 0.00458 0.00293 -0.00104
Cl22 0.00060 0.00131 -0.00007
Cl23 0.00285 0.00051 -0.00215
Cl24 0.00120 -0.00173 0.00148
Co1 0.00232 0.00085 -0.00315
Co2 -0.00072 0.00005 0.00009
Co3 0.00109 0.00116 -0.00146
Co4 -0.00007 0.00071 -0.00033
Tl1 -0.00064 0.00055 -0.00021
Tl2 0.00275 -0.00118 -0.00074
Tl3 0.00237 0.00183 0.00630
Tl4 -0.00187 -0.00011 0.00037
Rb1 0.00070 0.00030 0.00025
Rb2 0.00256 -0.00072 -0.00048
Rb3 -0.00045 -0.00033 0.00051
Rb4 0.00078 0.00105 0.00092
Cs1 0.00013 0.00127 0.00054
Cs2 -0.00154 -0.00074 -0.00055
Cs3 0.00083 -0.00035 -0.00025
Cs4 -0.02695 -0.00180 -0.00139

Cs4 moved by -0.01500 0.00005 -0.00014
Cl1 0.00008 0.00037 0.00099
Cl2 -0.00013 -0.00046 -0.00087
Cl3 0.00135 -0.00040 -0.00029
Cl4 -0.00206 -0.00073 -0.00139
Cl5 0.00029 -0.00022 0.00140
Cl6 -0.00207 0.00027 0.00521
Cl7 0.00151 -0.00052 -0.00040
Cl8 -0.00065 0.00096 -0.00018
Cl9 -0.00006 -0.00079 0.00017
Cl10 0.00042 0.00171 0.00006
Cl11 0.00247 -0.00161 0.00059
Cl12 -0.00103 0.00025 -0.00120
Cl13 0.00025 -0.00071 0.00043
Cl14 -0.00002 0.00101 0.00035
Cl15 -0.00018 -0.00041 -0.00223
Cl16 0.00047 -0.00024 -0.00148
Cl17 -0.00098 0.00262 0.00123
Cl18 0.00122 0.00005 0.00100
Cl19 -0.00133 0.00071 0.00016
Cl20 -0.00188 0.00032 -0.00088
Cl21 -0.00590 -0.00219 0.00029
Cl22 -0.00004 0.00034 -0.00024
Cl23 -0.00062 -0.00226 0.00108
Cl24 -0.00298 -0.00160 -0.00240
Co1 -0.00336 -0.00168 0.00296
Co2 -0.00154 -0.00103 -0.00028
Co3 -0.00214 -0.00113 0.00078
Co4 0.00078 -0.00042 -0.00016
Tl1 0.00029 0.00083 0.00031
Tl2 -0.00524 0.00041 -0.00017
Tl3 -0.00281 -0.00057 -0.00383
Tl4 0.00198 0.00384 -0.00029
Rb1 -0.00027 0.00069 -0.00049
Rb2 -0.00178 0.00164 0.00007
Rb3 -0.00026 0.00059 0.00067
Rb4 -0.00051 -0.00024 -0.00214
Cs1 0.00006 -0.00061 0.00031
Cs2 -0.00049 0.00055 -0.00034
Cs3 0.00131 -0.00138 0.00028
Cs4 0.02586 0.00201 0.00088

Cs4 moved by -0.00377 0.01452 0.00001
Cl1 -0.00037 -0.00075 0.00158
Cl2 0.00103 0.00978 0.00489
Cl3 0.00233 -0.00157 -0.00048
Cl4 0.00142 0.00064 -0.00043
Cl5 -0.00005 -0.00016 0.00088
Cl6 -0.00040 0.00089 0.00284
Cl7 -0.00052 0.00077 0.00018
Cl8 -0.00180 0.00022 -0.00053
Cl9 0.00020 -0.00093 0.00057
Cl10 -0.00018 0.00089 -0.00100
Cl11 0.00154 -0.00115 0.00052
Cl12 -0.00040 0.00215 -0.00110
Cl13 0.00021 -0.00065 -0.00014
Cl14 -0.00016 0.00049 0.00014
Cl15 0.00059 0.00208 0.00231
Cl16 0.00038 -0.00039 -0.00059
Cl17 -0.00260 0.00841 0.00398
Cl18 0.00006 -0.00110 0.00141
Cl19 -0.00173 -0.00047 0.00176
Cl20 -0.00139 0.00010 -0.00090
Cl21 0.00027 0.00165 -0.00094
Cl22 0.00014 -0.00128 -0.00020
Cl23 0.00165 0.00170 -0.00284
Cl24 -0.00216 -0.00029 -0.00179
Co1 0.00108 -0.00105 -0.00011
Co2 0.00055 0.00313 -0.00008
Co3 -0.00022 -0.00155 -0.00124
Co4 -0.00005 0.00079 0.00094
Tl1 -0.00003 0.00056 -0.00034
Tl2 -0.00267 -0.00060 0.00017
Tl3 0.00078 -0.00255 0.00180
Tl4 -0.00059 0.00698 -0.00443
Rb1 -0.00010 0.00081 -0.00059
Rb2 -0.00135 0.00079 -0.00001
Rb3 -0.00086 0.00042 0.00140
Rb4 0.00076 -0.00033 0.00017
Cs1 0.00102 0.00155 0.00072
Cs2 -0.00171 0.00248 -0.00117
Cs3 0.00134 -0.00069 -0.00053
Cs4 0.00401 -0.03180 -0.00681

Cs4 moved by 0.00377 -0.01452 -0.00001
Cl1 0.00031 0.00110 0.00068
Cl2 -0.00053 -0.00700 -0.00496
Cl3 -0.00039 0.00126 -0.00030
Cl4 0.00183 -0.00086 -0.00038
Cl5 0.00041 -0.00053 0.00066
Cl6 0.00130 -0.00182 -0.00176
Cl7 -0.00066 -0.00009 0.00016
Cl8 -0.00027 0.00119 -0.00019
Cl9 0.00024 0.00003 -0.00030
Cl10 0.00043 0.00131 -0.00026
Cl11 0.00109 -0.00216 0.00059
Cl12 0.00131 -0.00398 0.00069
Cl13 -0.00004 -0.00062 0.00151
Cl14 -0.00009 0.00120 0.00040
Cl15 0.00091 -0.00252 -0.00474
Cl16 0.00054 -0.00045 -0.00166
Cl17 0.00325 -0.00940 -0.00260
Cl18 0.00051 -0.00021 0.00111
Cl19 0.00079 -0.00022 -0.00054
Cl20 -0.00202 0.00082 -0.00006
Cl21 -0.00122 -0.00073 0.00024
Cl22 0.00043 0.00294 -0.00011
Cl23 0.00060 -0.00346 0.00175
Cl24 0.00039 -0.00305 0.00087
Co1 -0.00214 0.00017 -0.00002
Co2 -0.00278 -0.00408 -0.00010
Co3 -0.00083 0.00161 0.00053
Co4 0.00076 -0.00050 -0.00144
Tl1 -0.00032 0.00082 0.00045
Tl2 0.00020 -0.00019 -0.00110
Tl3 -0.00122 0.00382 0.00074
Tl4 0.00071 -0.00329 0.00460
Rb1 0.00054 0.00018 0.00036
Rb2 0.00214 0.00016 -0.00039
Rb3 0.00014 -0.00016 -0.00021
Rb4 -0.00049 0.00113 -0.00141
Cs1 -0.00084 -0.00090 0.00012
Cs2 -0.00033 -0.00266 0.00026
Cs3 0.00079 -0.00104 0.00056
Cs4 -0.00546 0.03219 0.00622

Cs4 moved by -0.00327 -0.00759 0.01252
Cl1 0.00011 0.00060 0.00141
Cl2 -0.00025 -0.00034 -0.00048
Cl3 0.00017 0.00060 -0.00028
Cl4 0.00104 -0.00072 0.00091
Cl5 0.00005 -0.00038 -0.00029
Cl6 -0.00270 0.00090 0.00770
Cl7 0.00023 -0.00037 -0.00017
Cl8 -0.00095 0.00088 -0.00048
Cl9 0.00039 0.00038 -0.00129
Cl10 -0.00004 0.00085 -0.00064
Cl11 0.00202 -0.00190 0.00088
Cl12 0.00086 -0.00341 0.00111
Cl13 0.00042 -0.00091 0.00007
Cl14 -0.00028 0.00049 0.00005
Cl15 0.00137 0.00199 0.00355
Cl16 0.00075 0.00035 -0.00258
Cl17 0.00120 -0.00309 0.00087
Cl18 0.00093 0.00018 0.00112
Cl19 0.00019 0.00128 -0.00031
Cl20 -0.00141 0.00019 -0.00061
Cl21 -0.00249 -0.00102 0.00134
Cl22 0.00020 0.00133 -0.00007
Cl23 -0.00049 -0.00492 0.00485
Cl24 0.00110 -0.00169 0.00285
Co1 -0.00487 -0.00068 -0.00024
Co2 -0.00096 -0.00136 -0.00063
Co3 -0.00343 -0.00172 0.00160
Co4 -0.00062 0.00137 0.00069
Tl1 -0.00028 0.00020 0.00214
Tl2 -0.00279 0.00032 -0.00175
Tl3 0.00211 0.00344 0.00086
Tl4 0.00110 -0.00369 0.00138
Rb1 0.00053 0.00005 0.00075
Rb2 0.00055 0.00093 -0.00095
Rb3 -0.00022 0.00082 0.00116
Rb4 0.00086 0.00137 -0.00032
Cs1 -0.00030 -0.00036 -0.00028
Cs2 -0.00048 -0.00200 -0.00049
Cs3 0.00095 -0.00162 0.00159
Cs4 0.00545 0.01165 -0.02500

Cs4 moved by 0.00327 0.00759 -0.01252
Cl1 -0.00016 -0.00025 0.00084
Cl2 0.00061 0.00261 0.00011
Cl3 0.00178 -0.00091 -0.00049
Cl4 0.00225 0.00051 -0.00172
Cl5 0.00032 -0.00031 0.00184
Cl6 0.00339 -0.00174 -0.00629
Cl7 -0.00143 0.00106 0.00051
Cl8 -0.00111 0.00054 -0.00023
Cl9 0.00004 -0.00128 0.00156
Cl10 0.00029 0.00135 -0.00063
Cl11 0.00062 -0.00142 0.00024
Cl12 0.00005 0.00159 -0.00150
Cl13 -0.00025 -0.00036 0.00129
Cl14 0.00002 0.00119 0.00049
Cl15 0.00012 -0.00250 -0.00601
Cl16 0.00017 -0.00120 0.00033
Cl17 -0.00071 0.00269 0.00060
Cl18 -0.00037 -0.00151 0.00140
Cl19 -0.00115 -0.00194 0.00155
Cl20 -0.00199 0.00073 -0.00036
Cl21 0.00151 0.00193 -0.00206
Cl22 0.00036 0.00033 -0.00023
Cl23 0.00292 0.00344 -0.00628
Cl24 -0.00279 -0.00169 -0.00365
Co1 0.00387 -0.00019 0.00012
Co2 -0.00129 0.00038 0.00045
Co3 0.00235 0.00175 -0.00228
Co4 0.00133 -0.00108 -0.00118
Tl1 -0.00007 0.00117 -0.00205
Tl2 0.00033 -0.00110 0.00080
Tl3 -0.00255 -0.00219 0.00168
Tl4 -0.00096 0.00736 -0.00130
Rb1 -0.00009 0.00094 -0.00099
Rb2 0.00021 0.00001 0.00055
Rb3 -0.00049 -0.00056 0.00002
Rb4 -0.00059 -0.00056 -0.00092
Cs1 0.00049 0.00102 0.00112
Cs2 -0.00156 0.00182 -0.00040
Cs3 0.00119 -0.00010 -0.00155
Cs4 -0.00664 -0.01158 0.02461
```

### The stretched cell

Its vectors, as rows in Å, are:

```
10.5852  -0.0585   0.0894
-2.9265  11.1554   0.0065
-2.6732  -6.1810  10.1995
```

It returned this stress in GPa, positive in tension:

```
 0.2023   0.0015  -0.0001
 0.0015   0.2010  -0.0008
-0.0001  -0.0008   0.2020
```

So its pressure is -0.2040 GPa from the relaxed cell's 0.0022, at a volume +1.20% from it. The largest force left on an atom is 2.0 meV/Å. Its displaced cells returned these forces in eV/Å, with the shifts in Å:

```
at rest
Cl1 0.00028 0.00016 0.00106
Cl2 0.00033 0.00098 -0.00030
Cl3 0.00083 -0.00045 -0.00062
Cl4 0.00155 0.00005 -0.00032
Cl5 0.00014 -0.00031 0.00066
Cl6 0.00038 -0.00036 0.00069
Cl7 -0.00055 0.00051 0.00041
Cl8 -0.00089 0.00059 -0.00007
Cl9 0.00027 -0.00049 0.00033
Cl10 0.00007 0.00092 -0.00068
Cl11 0.00126 -0.00151 0.00031
Cl12 0.00054 -0.00074 -0.00009
Cl13 0.00026 -0.00071 0.00059
Cl14 -0.00002 0.00081 0.00026
Cl15 0.00071 -0.00035 -0.00137
Cl16 0.00023 -0.00046 -0.00116
Cl17 0.00018 -0.00013 0.00055
Cl18 0.00015 -0.00059 0.00121
Cl19 -0.00043 -0.00014 0.00074
Cl20 -0.00158 0.00048 -0.00026
Cl21 -0.00044 0.00046 -0.00021
Cl22 0.00016 0.00059 -0.00021
Cl23 0.00082 -0.00097 -0.00058
Cl24 -0.00081 -0.00142 -0.00042
Co1 -0.00033 -0.00047 -0.00022
Co2 -0.00136 -0.00032 -0.00010
Co3 -0.00041 -0.00004 -0.00022
Co4 0.00016 0.00018 -0.00023
Tl1 -0.00017 0.00066 0.00004
Tl2 -0.00124 -0.00030 -0.00045
Tl3 -0.00021 0.00060 0.00124
Tl4 0.00006 0.00187 0.00002
Rb1 0.00018 0.00048 -0.00012
Rb2 0.00039 0.00048 -0.00020
Rb3 -0.00032 0.00014 0.00062
Rb4 0.00012 0.00034 -0.00064
Cs1 0.00014 0.00035 0.00045
Cs2 -0.00106 -0.00014 -0.00049
Cs3 0.00116 -0.00082 0.00006
Cs4 -0.00056 0.00009 -0.00026

Cl1 moved by 0.01500 -0.00008 0.00013
Cl1 -0.03531 -0.00282 0.00659
Cl2 0.00008 0.00341 -0.00257
Cl3 0.00133 -0.00281 -0.00594
Cl4 0.00144 -0.00025 -0.00017
Cl5 0.00014 -0.00010 0.00065
Cl6 0.00049 -0.00017 0.00070
Cl7 -0.00069 0.00034 0.00036
Cl8 0.00089 -0.00156 0.00581
Cl9 0.00051 -0.00054 0.00011
Cl10 0.00033 0.00171 -0.00135
Cl11 0.00120 -0.00158 0.00038
Cl12 0.00101 0.00024 0.00016
Cl13 0.00052 -0.00091 0.00101
Cl14 0.00060 0.00067 0.00017
Cl15 0.00097 -0.00037 -0.00140
Cl16 0.00002 -0.00036 -0.00060
Cl17 0.00119 -0.00017 0.00051
Cl18 0.00157 -0.00245 0.00016
Cl19 -0.00018 0.00006 0.00109
Cl20 -0.00018 -0.00082 0.00142
Cl21 -0.00042 0.00110 -0.00048
Cl22 0.00080 0.00046 -0.00036
Cl23 0.00020 -0.00060 -0.00040
Cl24 -0.00068 -0.00163 -0.00056
Co1 0.00057 0.00078 -0.00015
Co2 0.00621 0.00240 -0.00605
Co3 -0.00022 -0.00021 -0.00062
Co4 -0.00079 0.00034 -0.00048
Tl1 -0.00044 0.00028 -0.00059
Tl2 -0.00155 -0.00019 -0.00060
Tl3 -0.00069 -0.00075 0.00145
Tl4 -0.00160 0.00231 0.00053
Rb1 0.00000 0.00057 0.00022
Rb2 0.00183 -0.00152 -0.00075
Rb3 -0.00035 0.00014 0.00087
Rb4 0.00039 0.00056 -0.00055
Cs1 0.00931 0.00197 0.00109
Cs2 0.01057 0.00366 0.00130
Cs3 0.00161 -0.00092 -0.00060
Cs4 -0.00066 -0.00027 -0.00036

Cl1 moved by -0.01500 0.00008 -0.00013
Cl1 0.03571 0.00309 -0.00392
Cl2 0.00060 -0.00142 0.00196
Cl3 0.00041 0.00191 0.00469
Cl4 0.00166 0.00035 -0.00045
Cl5 0.00014 -0.00051 0.00065
Cl6 0.00028 -0.00055 0.00068
Cl7 -0.00043 0.00066 0.00046
Cl8 -0.00270 0.00271 -0.00591
Cl9 0.00002 -0.00044 0.00054
Cl10 -0.00018 0.00014 -0.00002
Cl11 0.00132 -0.00144 0.00022
Cl12 0.00008 -0.00174 -0.00035
Cl13 0.00000 -0.00051 0.00017
Cl14 -0.00064 0.00096 0.00035
Cl15 0.00045 -0.00032 -0.00133
Cl16 0.00043 -0.00056 -0.00172
Cl17 -0.00081 -0.00008 0.00061
Cl18 -0.00123 0.00121 0.00224
Cl19 -0.00068 -0.00035 0.00040
Cl20 -0.00298 0.00179 -0.00197
Cl21 -0.00046 -0.00018 0.00007
Cl22 -0.00048 0.00072 -0.00004
Cl23 0.00145 -0.00133 -0.00076
Cl24 -0.00094 -0.00122 -0.00028
Co1 -0.00120 -0.00172 -0.00030
Co2 -0.00880 -0.00289 0.00540
Co3 -0.00059 0.00013 0.00018
Co4 0.00109 0.00001 0.00003
Tl1 0.00010 0.00104 0.00068
Tl2 -0.00092 -0.00040 -0.00030
Tl3 0.00028 0.00195 0.00105
Tl4 0.00169 0.00143 -0.00052
Rb1 0.00037 0.00040 -0.00046
Rb2 -0.00104 0.00248 0.00034
Rb3 -0.00028 0.00014 0.00038
Rb4 -0.00015 0.00012 -0.00073
Cs1 -0.00841 -0.00113 -0.00016
Cs2 -0.01339 -0.00419 -0.00244
Cs3 0.00070 -0.00071 0.00074
Cs4 -0.00046 0.00045 -0.00017

Cl1 moved by -0.00381 0.01451 0.00001
Cl1 0.00622 -0.02949 0.02471
Cl2 0.00292 0.00320 -0.00366
Cl3 -0.00111 -0.00078 0.00412
Cl4 0.00128 0.00116 -0.00039
Cl5 0.00026 -0.00011 0.00025
Cl6 0.00063 -0.00009 0.00058
Cl7 -0.00077 0.00123 0.00030
Cl8 -0.00422 0.00008 -0.00509
Cl9 0.00003 -0.00059 0.00054
Cl10 0.00066 0.00173 -0.00157
Cl11 0.00155 -0.00122 0.00057
Cl12 0.00061 -0.00039 -0.00012
Cl13 0.00002 -0.00037 -0.00001
Cl14 -0.00019 0.00055 0.00026
Cl15 0.00071 -0.00004 -0.00141
Cl16 0.00030 -0.00065 -0.00102
Cl17 -0.00031 -0.00030 0.00106
Cl18 -0.00162 0.00041 0.00225
Cl19 -0.00051 -0.00023 0.00090
Cl20 -0.00403 0.00162 -0.00245
Cl21 0.00002 0.00096 -0.00043
Cl22 0.00002 0.00006 -0.00018
Cl23 0.00081 0.00080 0.00041
Cl24 -0.00089 -0.00113 -0.00018
Co1 0.00073 -0.00254 -0.00046
Co2 -0.00044 0.01493 -0.02337
Co3 -0.00078 -0.00010 -0.00049
Co4 0.00135 0.00000 0.00023
Tl1 -0.00005 0.00084 0.00040
Tl2 -0.00110 -0.00085 -0.00038
Tl3 -0.00058 -0.00069 0.00195
Tl4 0.00097 0.00225 -0.00081
Rb1 0.00022 0.00045 -0.00049
Rb2 -0.00193 0.00814 0.00136
Rb3 -0.00054 0.00010 0.00124
Rb4 0.00033 -0.00020 -0.00008
Cs1 -0.00057 0.00097 0.00020
Cs2 -0.00012 0.00085 -0.00065
Cs3 0.00083 0.00023 0.00226
Cs4 -0.00071 -0.00077 -0.00038

Cl1 moved by 0.00381 -0.01451 -0.00001
Cl1 -0.00537 0.02888 -0.02294
Cl2 -0.00228 -0.00122 0.00308
Cl3 0.00281 -0.00015 -0.00537
Cl4 0.00182 -0.00104 -0.00024
Cl5 0.00002 -0.00050 0.00106
Cl6 0.00014 -0.00063 0.00079
Cl7 -0.00033 -0.00022 0.00051
Cl8 0.00244 0.00112 0.00497
Cl9 0.00050 -0.00039 0.00011
Cl10 -0.00051 0.00012 0.00020
Cl11 0.00098 -0.00180 0.00005
Cl12 0.00048 -0.00109 -0.00006
Cl13 0.00050 -0.00105 0.00119
Cl14 0.00015 0.00106 0.00027
Cl15 0.00071 -0.00065 -0.00132
Cl16 0.00015 -0.00026 -0.00130
Cl17 0.00067 0.00004 0.00005
Cl18 0.00198 -0.00162 0.00014
Cl19 -0.00036 -0.00006 0.00058
Cl20 0.00083 -0.00064 0.00187
Cl21 -0.00089 -0.00004 0.00002
Cl22 0.00029 0.00112 -0.00023
Cl23 0.00082 -0.00278 -0.00160
Cl24 -0.00074 -0.00171 -0.00066
Co1 -0.00138 0.00160 0.00002
Co2 -0.00241 -0.01530 0.02343
Co3 -0.00004 0.00002 0.00004
Co4 -0.00103 0.00037 -0.00069
Tl1 -0.00029 0.00048 -0.00030
Tl2 -0.00137 0.00026 -0.00053
Tl3 0.00015 0.00187 0.00054
Tl4 -0.00085 0.00149 0.00084
Rb1 0.00014 0.00051 0.00025
Rb2 0.00254 -0.00659 -0.00165
Rb3 -0.00010 0.00018 0.00001
Rb4 -0.00009 0.00088 -0.00121
Cs1 0.00080 -0.00027 0.00069
Cs2 -0.00194 -0.00109 -0.00033
Cs3 0.00148 -0.00184 -0.00213
Cs4 -0.00040 0.00096 -0.00015

Cl1 moved by -0.00328 -0.00759 0.01252
Cl1 0.01528 0.03968 -0.11342
Cl2 -0.00340 -0.00534 0.00447
Cl3 -0.00576 0.00578 0.00751
Cl4 0.00186 -0.00051 -0.00108
Cl5 -0.00002 -0.00106 0.00246
Cl6 0.00025 -0.00101 0.00132
Cl7 -0.00048 0.00018 0.00053
Cl8 0.00643 -0.00146 0.00681
Cl9 -0.00032 -0.00013 0.00140
Cl10 -0.00142 -0.00206 0.00072
Cl11 0.00137 -0.00151 0.00025
Cl12 0.00047 -0.00067 0.00006
Cl13 0.00064 -0.00128 0.00185
Cl14 -0.00003 0.00096 0.00053
Cl15 0.00079 -0.00085 -0.00133
Cl16 0.00069 0.00002 -0.00077
Cl17 -0.00023 0.00014 -0.00066
Cl18 -0.00033 0.00067 0.00099
Cl19 -0.00051 0.00009 0.00063
Cl20 0.00217 -0.00146 0.00216
Cl21 -0.00074 -0.00022 -0.00066
Cl22 -0.00030 0.00100 -0.00051
Cl23 0.00109 -0.00064 -0.00091
Cl24 -0.00143 -0.00064 0.00026
Co1 -0.00104 -0.00096 0.00078
Co2 -0.01022 -0.03278 0.08544
Co3 -0.00054 0.00003 -0.00074
Co4 -0.00152 0.00074 -0.00122
Tl1 -0.00063 -0.00002 -0.00143
Tl2 -0.00144 0.00043 -0.00016
Tl3 0.00063 0.00327 0.00027
Tl4 0.00400 0.00001 0.00034
Rb1 0.00020 -0.00008 -0.00109
Rb2 0.00038 -0.00080 0.00093
Rb3 0.00019 0.00062 -0.00086
Rb4 -0.00022 0.00139 -0.00195
Cs1 -0.00122 -0.00031 0.00177
Cs2 -0.00463 -0.00203 0.00007
Cs3 0.00033 -0.00032 0.00482
Cs4 -0.00033 0.00109 0.00041

Cl1 moved by 0.00328 0.00759 -0.01252
Cl1 -0.01431 -0.03726 0.10912
Cl2 0.00401 0.00722 -0.00501
Cl3 0.00739 -0.00661 -0.00869
Cl4 0.00126 0.00061 0.00043
Cl5 0.00030 0.00045 -0.00116
Cl6 0.00051 0.00030 0.00005
Cl7 -0.00063 0.00083 0.00027
Cl8 -0.00816 0.00263 -0.00691
Cl9 0.00085 -0.00086 -0.00074
Cl10 0.00161 0.00396 -0.00211
Cl11 0.00115 -0.00152 0.00037
Cl12 0.00062 -0.00080 -0.00024
Cl13 -0.00012 -0.00013 -0.00067
Cl14 -0.00001 0.00065 0.00000
Cl15 0.00063 0.00015 -0.00139
Cl16 -0.00024 -0.00094 -0.00154
Cl17 0.00060 -0.00040 0.00175
Cl18 0.00063 -0.00185 0.00144
Cl19 -0.00036 -0.00038 0.00084
Cl20 -0.00540 0.00245 -0.00273
Cl21 -0.00014 0.00113 0.00025
Cl22 0.00061 0.00018 0.00009
Cl23 0.00055 -0.00130 -0.00023
Cl24 -0.00019 -0.00221 -0.00112
Co1 0.00039 0.00000 -0.00121
Co2 0.00711 0.03001 -0.07901
Co3 -0.00026 -0.00012 0.00030
Co4 0.00185 -0.00037 0.00076
Tl1 0.00029 0.00134 0.00152
Tl2 -0.00103 -0.00102 -0.00074
Tl3 -0.00105 -0.00211 0.00219
Tl4 -0.00387 0.00373 -0.00029
Rb1 0.00016 0.00104 0.00084
Rb2 0.00039 0.00179 -0.00133
Rb3 -0.00082 -0.00034 0.00210
Rb4 0.00046 -0.00070 0.00066
Cs1 0.00151 0.00101 -0.00087
Cs2 0.00252 0.00176 -0.00109
Cs3 0.00202 -0.00141 -0.00500
Cs4 -0.00079 -0.00090 -0.00092

Cl2 moved by 0.01500 -0.00008 0.00013
Cl1 0.00001 0.00274 -0.00179
Cl2 -0.05635 -0.04743 0.00991
Cl3 -0.00209 0.00066 -0.00019
Cl4 0.00367 -0.00140 -0.00143
Cl5 0.00013 -0.00018 0.00231
Cl6 0.00221 0.00200 0.00003
Cl7 -0.00060 0.00028 0.00001
Cl8 0.00772 0.00443 0.00181
Cl9 0.00022 -0.00081 0.00009
Cl10 -0.00013 0.00088 -0.00078
Cl11 0.00188 -0.00142 0.00042
Cl12 0.00093 -0.00005 0.00048
Cl13 0.00094 -0.00073 0.00073
Cl14 0.00031 0.00070 0.00054
Cl15 0.00085 -0.00032 -0.00103
Cl16 0.00029 -0.00006 -0.00122
Cl17 -0.00013 -0.00011 0.00054
Cl18 0.00035 -0.00067 0.00097
Cl19 -0.00006 0.00009 0.00078
Cl20 -0.00160 0.00052 -0.00046
Cl21 -0.00023 0.00068 -0.00018
Cl22 0.00348 -0.00287 -0.00051
Cl23 0.00042 -0.00107 -0.00060
Cl24 -0.00115 -0.00120 -0.00054
Co1 -0.00037 -0.00024 0.00086
Co2 0.03692 0.04279 -0.00851
Co3 -0.00140 -0.00117 -0.00028
Co4 -0.00012 0.00018 -0.00043
Tl1 -0.00092 0.00008 -0.00095
Tl2 -0.00344 -0.00048 -0.00074
Tl3 -0.00037 0.00035 0.00011
Tl4 0.00185 0.00374 0.00063
Rb1 0.00015 0.00037 -0.00027
Rb2 0.00058 0.00015 -0.00012
Rb3 0.00194 0.00004 -0.00153
Rb4 0.00399 -0.00068 0.00143
Cs1 -0.00083 -0.00010 0.00071
Cs2 -0.00027 0.00042 -0.00122
Cs3 0.00138 -0.00082 0.00068
Cs4 -0.00018 0.00071 -0.00025

Cl2 moved by -0.01500 0.00008 -0.00013
Cl1 0.00052 -0.00243 0.00392
Cl2 0.05605 0.04730 -0.01042
Cl3 0.00377 -0.00163 -0.00108
Cl4 -0.00053 0.00147 0.00078
Cl5 0.00015 -0.00043 -0.00101
Cl6 -0.00147 -0.00276 0.00137
Cl7 -0.00050 0.00073 0.00081
Cl8 -0.00938 -0.00318 -0.00192
Cl9 0.00031 -0.00017 0.00057
Cl10 0.00027 0.00096 -0.00058
Cl11 0.00063 -0.00161 0.00019
Cl12 0.00016 -0.00144 -0.00066
Cl13 -0.00042 -0.00069 0.00046
Cl14 -0.00035 0.00092 -0.00001
Cl15 0.00057 -0.00037 -0.00170
Cl16 0.00015 -0.00085 -0.00110
Cl17 0.00050 -0.00015 0.00056
Cl18 -0.00004 -0.00052 0.00145
Cl19 -0.00080 -0.00038 0.00071
Cl20 -0.00155 0.00044 -0.00006
Cl21 -0.00065 0.00024 -0.00023
Cl22 -0.00326 0.00414 0.00010
Cl23 0.00122 -0.00088 -0.00055
Cl24 -0.00047 -0.00164 -0.00030
Co1 -0.00028 -0.00071 -0.00131
Co2 -0.03879 -0.04129 0.00790
Co3 0.00060 0.00110 -0.00017
Co4 0.00043 0.00019 -0.00003
Tl1 0.00058 0.00124 0.00103
Tl2 0.00098 -0.00010 -0.00015
Tl3 -0.00005 0.00085 0.00238
Tl4 -0.00176 -0.00003 -0.00060
Rb1 0.00022 0.00059 0.00003
Rb2 0.00019 0.00080 -0.00029
Rb3 -0.00263 0.00025 0.00290
Rb4 -0.00359 0.00125 -0.00256
Cs1 0.00111 0.00079 0.00019
Cs2 -0.00188 -0.00070 0.00021
Cs3 0.00093 -0.00083 -0.00057
Cs4 -0.00093 -0.00048 -0.00025

Cl2 moved by -0.00381 0.01451 0.00001
Cl1 0.00273 0.00232 -0.00314
Cl2 -0.03267 -0.07614 0.00387
Cl3 -0.00079 0.01055 0.00219
Cl4 -0.00096 0.00096 0.00130
Cl5 0.00031 -0.00068 0.00200
Cl6 0.00239 0.00206 -0.00018
Cl7 -0.00079 0.00070 0.00073
Cl8 0.00204 -0.00058 0.00063
Cl9 -0.00008 -0.00031 0.00077
Cl10 0.00012 0.00079 -0.00114
Cl11 0.00158 -0.00091 0.00035
Cl12 0.00082 -0.00068 0.00041
Cl13 -0.00003 -0.00107 0.00048
Cl14 -0.00020 0.00114 -0.00019
Cl15 0.00081 -0.00013 -0.00082
Cl16 0.00039 -0.00014 -0.00157
Cl17 -0.00034 0.00097 0.00012
Cl18 0.00000 -0.00115 0.00133
Cl19 -0.00072 0.00055 0.00091
Cl20 -0.00185 0.00068 -0.00061
Cl21 -0.00004 0.00074 -0.00008
Cl22 -0.00264 0.00170 -0.00014
Cl23 0.00067 -0.00132 0.00022
Cl24 -0.00104 0.00049 -0.00028
Co1 0.00025 0.00025 -0.00170
Co2 0.03105 0.05043 -0.00940
Co3 -0.00118 -0.00172 -0.00012
Co4 0.00063 -0.00013 0.00009
Tl1 -0.00036 0.00057 -0.00074
Tl2 -0.00140 0.00031 -0.00038
Tl3 -0.00030 0.00085 0.00016
Tl4 0.00347 -0.00117 -0.00038
Rb1 0.00007 0.00005 -0.00081
Rb2 0.00046 -0.00102 0.00020
Rb3 -0.00190 0.00154 0.00303
Rb4 -0.00110 0.00215 -0.00160
Cs1 -0.00040 -0.00012 0.00079
Cs2 -0.00073 0.00110 -0.00021
Cs3 0.00114 -0.00093 0.00087
Cs4 0.00059 0.00732 0.00302

Cl2 moved by 0.00381 -0.01451 -0.00001
Cl1 -0.00216 -0.00202 0.00524
Cl2 0.03135 0.07675 -0.00386
Cl3 0.00249 -0.01122 -0.00339
Cl4 0.00412 -0.00088 -0.00197
Cl5 -0.00003 0.00006 -0.00070
Cl6 -0.00165 -0.00281 0.00158
Cl7 -0.00031 0.00030 0.00007
Cl8 -0.00388 0.00172 -0.00079
Cl9 0.00061 -0.00068 -0.00011
Cl10 0.00002 0.00105 -0.00021
Cl11 0.00094 -0.00211 0.00026
Cl12 0.00026 -0.00080 -0.00059
Cl13 0.00056 -0.00035 0.00070
Cl14 0.00016 0.00048 0.00072
Cl15 0.00061 -0.00057 -0.00192
Cl16 0.00006 -0.00078 -0.00074
Cl17 0.00071 -0.00124 0.00099
Cl18 0.00032 -0.00004 0.00108
Cl19 -0.00015 -0.00084 0.00057
Cl20 -0.00130 0.00028 0.00008
Cl21 -0.00084 0.00018 -0.00033
Cl22 0.00289 -0.00052 -0.00027
Cl23 0.00097 -0.00061 -0.00138
Cl24 -0.00059 -0.00334 -0.00057
Co1 -0.00090 -0.00120 0.00126
Co2 -0.03174 -0.04936 0.00875
Co3 0.00037 0.00165 -0.00032
Co4 -0.00033 0.00049 -0.00054
Tl1 0.00002 0.00076 0.00084
Tl2 -0.00108 -0.00091 -0.00052
Tl3 -0.00011 0.00034 0.00234
Tl4 -0.00333 0.00493 0.00041
Rb1 0.00030 0.00092 0.00056
Rb2 0.00031 0.00197 -0.00060
Rb3 0.00127 -0.00129 -0.00177
Rb4 0.00144 -0.00152 0.00040
Cs1 0.00068 0.00082 0.00010
Cs2 -0.00142 -0.00136 -0.00082
Cs3 0.00117 -0.00072 -0.00076
Cs4 -0.00180 -0.00752 -0.00377

Cl2 moved by -0.00328 -0.00759 0.01252
Cl1 -0.00282 -0.00527 0.00641
Cl2 0.04474 0.06218 -0.02420
Cl3 0.00289 -0.00531 -0.00368
Cl4 0.00117 0.00068 -0.00094
Cl5 0.00084 0.00055 0.00206
Cl6 -0.00227 -0.00371 0.00139
Cl7 -0.00074 0.00091 0.00085
Cl8 -0.00494 0.00031 -0.00288
Cl9 0.00039 -0.00023 0.00017
Cl10 0.00010 0.00074 0.00025
Cl11 0.00082 -0.00191 0.00011
Cl12 0.00065 -0.00010 0.00010
Cl13 0.00016 -0.00047 0.00066
Cl14 0.00019 0.00036 0.00089
Cl15 0.00086 -0.00044 -0.00150
Cl16 0.00009 -0.00081 -0.00046
Cl17 0.00054 -0.00063 0.00044
Cl18 -0.00003 -0.00022 0.00136
Cl19 -0.00035 -0.00072 0.00052
Cl20 -0.00146 -0.00010 0.00047
Cl21 -0.00061 0.00028 -0.00020
Cl22 0.00043 0.00131 -0.00083
Cl23 0.00047 -0.00025 -0.00009
Cl24 -0.00075 -0.00289 -0.00071
Co1 0.00047 -0.00158 -0.00020
Co2 -0.03643 -0.04893 0.01542
Co3 0.00063 0.00192 -0.00046
Co4 -0.00005 0.00057 -0.00079
Tl1 -0.00011 0.00055 0.00063
Tl2 -0.00026 -0.00062 0.00018
Tl3 -0.00029 0.00027 0.00024
Tl4 -0.00222 0.00286 0.00080
Rb1 0.00025 0.00053 0.00011
Rb2 0.00029 0.00170 -0.00038
Rb3 -0.00268 -0.00003 0.00458
Rb4 0.00065 -0.00094 0.00107
Cs1 0.00102 0.00095 0.00018
Cs2 -0.00205 -0.00083 -0.00054
Cs3 0.00127 -0.00045 -0.00134
Cs4 -0.00085 -0.00016 0.00031

Cl2 moved by 0.00328 0.00759 -0.01252
Cl1 0.00343 0.00568 -0.00435
Cl2 -0.04582 -0.06270 0.02319
Cl3 -0.00121 0.00438 0.00246
Cl4 0.00193 -0.00057 0.00031
Cl5 -0.00055 -0.00115 -0.00074
Cl6 0.00297 0.00291 0.00001
Cl7 -0.00037 0.00011 -0.00004
Cl8 0.00311 0.00084 0.00275
Cl9 0.00014 -0.00075 0.00048
Cl10 0.00004 0.00110 -0.00160
Cl11 0.00169 -0.00111 0.00050
Cl12 0.00044 -0.00138 -0.00028
Cl13 0.00036 -0.00095 0.00053
Cl14 -0.00023 0.00125 -0.00036
Cl15 0.00056 -0.00025 -0.00122
Cl16 0.00037 -0.00011 -0.00185
Cl17 -0.00017 0.00037 0.00067
Cl18 0.00034 -0.00097 0.00105
Cl19 -0.00051 0.00043 0.00096
Cl20 -0.00170 0.00106 -0.00100
Cl21 -0.00026 0.00064 -0.00021
Cl22 -0.00010 -0.00014 0.00041
Cl23 0.00117 -0.00170 -0.00107
Cl24 -0.00088 0.00004 -0.00014
Co1 -0.00112 0.00064 -0.00025
Co2 0.03562 0.05072 -0.01550
Co3 -0.00143 -0.00198 0.00002
Co4 0.00036 -0.00021 0.00033
Tl1 -0.00024 0.00077 -0.00054
Tl2 -0.00221 0.00002 -0.00107
Tl3 -0.00014 0.00091 0.00223
Tl4 0.00233 0.00090 -0.00075
Rb1 0.00012 0.00044 -0.00036
Rb2 0.00049 -0.00075 -0.00003
Rb3 0.00186 0.00036 -0.00307
Rb4 -0.00031 0.00157 -0.00229
Cs1 -0.00075 -0.00025 0.00071
Cs2 -0.00012 0.00060 -0.00054
Cs3 0.00104 -0.00119 0.00145
Cs4 -0.00026 0.00039 -0.00081

Cl3 moved by 0.01500 -0.00008 0.00013
Cl1 0.00074 -0.00170 -0.00775
Cl2 -0.00261 -0.00147 -0.00013
Cl3 -0.05593 0.03103 0.01297
Cl4 0.00159 -0.00021 -0.00038
Cl5 0.00046 -0.00171 0.00488
Cl6 0.00075 -0.00056 0.00073
Cl7 -0.00127 0.00096 0.00009
Cl8 0.00620 -0.00397 0.00062
Cl9 0.00549 -0.00024 -0.00588
Cl10 -0.00016 0.00014 -0.00079
Cl11 0.00209 0.00050 0.00043
Cl12 0.00082 -0.00013 0.00037
Cl13 0.00060 -0.00069 0.00085
Cl14 0.00005 0.00089 0.00037
Cl15 0.00164 -0.00090 -0.00079
Cl16 0.00051 -0.00039 -0.00119
Cl17 0.00448 -0.00276 0.00658
Cl18 0.00012 -0.00086 0.00087
Cl19 0.00235 -0.00096 0.00046
Cl20 -0.00209 0.00063 -0.00006
Cl21 -0.00025 0.00066 -0.00035
Cl22 0.00512 0.00485 0.00143
Cl23 0.00119 -0.00125 -0.00138
Cl24 0.00124 -0.00893 -0.00263
Co1 -0.00012 -0.00024 0.00068
Co2 0.01509 -0.01519 -0.00837
Co3 -0.00185 0.00010 -0.00007
Co4 0.00027 0.00022 -0.00086
Tl1 -0.00255 -0.00006 -0.00098
Tl2 -0.00209 -0.00076 -0.00032
Tl3 -0.00016 0.00080 -0.00070
Tl4 0.01652 0.00048 0.00064
Rb1 0.00131 0.00036 0.00068
Rb2 0.00195 -0.00003 -0.00051
Rb3 0.00036 -0.00092 0.00091
Rb4 0.00037 0.00184 -0.00100
Cs1 -0.00210 -0.00017 0.00057
Cs2 0.00013 -0.00077 -0.00102
Cs3 0.00068 -0.00001 0.00157
Cs4 -0.00092 0.00141 -0.00053

Cl3 moved by -0.01500 0.00008 -0.00013
Cl1 -0.00026 0.00202 0.00991
Cl2 0.00328 0.00355 -0.00047
Cl3 0.05958 -0.03141 -0.01368
Cl4 0.00152 0.00031 -0.00026
Cl5 -0.00020 0.00110 -0.00359
Cl6 0.00002 -0.00015 0.00065
Cl7 0.00017 0.00005 0.00073
Cl8 -0.00794 0.00508 -0.00079
Cl9 -0.00506 -0.00076 0.00673
Cl10 0.00030 0.00169 -0.00057
Cl11 0.00042 -0.00352 0.00019
Cl12 0.00026 -0.00135 -0.00055
Cl13 -0.00008 -0.00073 0.00034
Cl14 -0.00009 0.00072 0.00015
Cl15 -0.00023 0.00021 -0.00195
Cl16 -0.00006 -0.00053 -0.00112
Cl17 -0.00418 0.00256 -0.00565
Cl18 0.00019 -0.00032 0.00155
Cl19 -0.00320 0.00067 0.00102
Cl20 -0.00105 0.00033 -0.00047
Cl21 -0.00063 0.00025 -0.00006
Cl22 -0.00492 -0.00379 -0.00189
Cl23 0.00044 -0.00070 0.00023
Cl24 -0.00289 0.00627 0.00184
Co1 -0.00054 -0.00070 -0.00113
Co2 -0.01734 0.01341 0.00757
Co3 0.00105 -0.00019 -0.00037
Co4 0.00004 0.00015 0.00041
Tl1 0.00223 0.00138 0.00106
Tl2 -0.00038 0.00018 -0.00058
Tl3 -0.00026 0.00039 0.00320
Tl4 -0.01846 0.00376 -0.00057
Rb1 -0.00097 0.00060 -0.00095
Rb2 -0.00119 0.00099 0.00011
Rb3 -0.00101 0.00121 0.00034
Rb4 -0.00012 -0.00116 -0.00028
Cs1 0.00239 0.00086 0.00034
Cs2 -0.00227 0.00049 0.00003
Cs3 0.00165 -0.00165 -0.00146
Cs4 -0.00020 -0.00124 0.00001

Cl3 moved by -0.00381 0.01451 0.00001
Cl1 -0.00220 -0.00027 0.00932
Cl2 0.00222 0.01269 0.00109
Cl3 0.04458 -0.07425 -0.02808
Cl4 0.00138 0.00072 -0.00028
Cl5 -0.00102 0.00138 -0.00489
Cl6 0.00051 0.00042 0.00056
Cl7 0.00008 0.00045 0.00023
Cl8 -0.00689 0.00290 -0.00073
Cl9 -0.00236 -0.00199 0.00335
Cl10 0.00026 0.00151 -0.00069
Cl11 0.00271 0.00013 0.00037
Cl12 0.00047 -0.00129 -0.00043
Cl13 0.00011 -0.00045 0.00028
Cl14 0.00010 0.00113 0.00040
Cl15 -0.00005 0.00019 -0.00178
Cl16 0.00040 -0.00060 -0.00082
Cl17 -0.00336 0.00057 -0.00384
Cl18 -0.00010 -0.00039 0.00177
Cl19 -0.00185 -0.00001 0.00083
Cl20 -0.00124 0.00032 -0.00054
Cl21 -0.00029 0.00047 -0.00037
Cl22 -0.00005 -0.00148 -0.00073
Cl23 0.00042 -0.00072 -0.00001
Cl24 -0.00596 0.00820 0.00239
Co1 -0.00011 -0.00079 -0.00075
Co2 -0.02505 0.04125 0.02002
Co3 -0.00094 -0.00022 -0.00069
Co4 -0.00001 -0.00020 0.00031
Tl1 0.00123 0.00162 0.00092
Tl2 -0.00108 -0.00113 -0.00025
Tl3 -0.00067 0.00031 0.00362
Tl4 -0.00098 0.00592 0.00064
Rb1 -0.00010 0.00258 0.00332
Rb2 0.00013 0.00416 -0.00332
Rb3 -0.00140 0.00015 0.00157
Rb4 0.00040 -0.00162 -0.00005
Cs1 0.00164 0.00109 0.00022
Cs2 -0.00234 0.00027 -0.00142
Cs3 0.00166 -0.00139 -0.00147
Cs4 -0.00025 -0.00161 -0.00009

Cl3 moved by 0.00381 -0.01451 -0.00001
Cl1 0.00274 0.00064 -0.00720
Cl2 -0.00159 -0.01094 -0.00175
Cl3 -0.04481 0.07622 0.02883
Cl4 0.00174 -0.00062 -0.00036
Cl5 0.00132 -0.00202 0.00628
Cl6 0.00025 -0.00114 0.00082
Cl7 -0.00118 0.00057 0.00058
Cl8 0.00517 -0.00175 0.00059
Cl9 0.00292 0.00098 -0.00270
Cl10 -0.00012 0.00033 -0.00066
Cl11 -0.00017 -0.00313 0.00024
Cl12 0.00062 -0.00019 0.00025
Cl13 0.00041 -0.00096 0.00090
Cl14 -0.00014 0.00049 0.00013
Cl15 0.00147 -0.00089 -0.00095
Cl16 0.00005 -0.00032 -0.00150
Cl17 0.00371 -0.00085 0.00488
Cl18 0.00040 -0.00080 0.00063
Cl19 0.00100 -0.00029 0.00065
Cl20 -0.00192 0.00064 0.00001
Cl21 -0.00058 0.00045 -0.00004
Cl22 0.00039 0.00268 0.00033
Cl23 0.00122 -0.00122 -0.00115
Cl24 0.00416 -0.01076 -0.00314
Co1 -0.00055 -0.00016 0.00032
Co2 0.02457 -0.04493 -0.02220
Co3 0.00013 0.00015 0.00025
Co4 0.00032 0.00057 -0.00076
Tl1 -0.00157 -0.00031 -0.00083
Tl2 -0.00139 0.00054 -0.00065
Tl3 0.00026 0.00088 -0.00114
Tl4 0.00076 -0.00215 -0.00060
Rb1 0.00048 -0.00161 -0.00349
Rb2 0.00069 -0.00310 0.00275
Rb3 0.00077 0.00012 -0.00033
Rb4 -0.00017 0.00230 -0.00125
Cs1 -0.00136 -0.00040 0.00068
Cs2 0.00022 -0.00056 0.00043
Cs3 0.00066 -0.00024 0.00158
Cs4 -0.00087 0.00180 -0.00042

Cl3 moved by -0.00328 -0.00759 0.01252
Cl1 -0.00308 0.00393 0.00849
Cl2 0.00077 -0.00179 -0.00256
Cl3 0.00902 0.00605 -0.03018
Cl4 0.00153 -0.00030 -0.00027
Cl5 0.00207 -0.00329 0.00682
Cl6 0.00025 -0.00052 0.00068
Cl7 -0.00090 0.00015 0.00112
Cl8 -0.00107 0.00140 -0.00124
Cl9 -0.00386 0.00029 0.00325
Cl10 -0.00030 0.00001 -0.00045
Cl11 0.00049 -0.00262 -0.00007
Cl12 0.00067 -0.00030 0.00041
Cl13 0.00020 -0.00088 0.00058
Cl14 0.00012 0.00102 0.00040
Cl15 0.00131 -0.00073 -0.00109
Cl16 0.00035 -0.00024 -0.00125
Cl17 0.00320 -0.00091 0.00163
Cl18 -0.00007 -0.00041 0.00154
Cl19 -0.00081 0.00004 0.00058
Cl20 -0.00123 0.00037 0.00016
Cl21 -0.00074 0.00020 0.00002
Cl22 -0.00123 0.00009 -0.00127
Cl23 0.00073 -0.00078 -0.00016
Cl24 -0.00021 -0.00147 -0.00130
Co1 -0.00035 -0.00048 -0.00079
Co2 -0.00406 -0.00127 0.00458
Co3 0.00011 -0.00017 0.00007
Co4 -0.00031 0.00041 -0.00038
Tl1 0.00011 0.00077 0.00025
Tl2 -0.00094 0.00012 -0.00052
Tl3 0.00044 0.00130 -0.00119
Tl4 -0.00203 0.00045 0.00265
Rb1 0.00074 0.00275 0.00551
Rb2 -0.00073 -0.00363 0.00569
Rb3 0.00029 0.00138 0.00003
Rb4 -0.00008 0.00052 -0.00049
Cs1 0.00068 0.00027 0.00040
Cs2 -0.00175 -0.00089 -0.00087
Cs3 0.00134 -0.00123 -0.00054
Cs4 -0.00068 0.00042 -0.00023

Cl3 moved by 0.00328 0.00759 -0.01252
Cl1 0.00370 -0.00370 -0.00648
Cl2 -0.00010 0.00380 0.00194
Cl3 -0.00751 -0.00771 0.02905
Cl4 0.00156 0.00041 -0.00035
Cl5 -0.00171 0.00259 -0.00536
Cl6 0.00052 -0.00020 0.00070
Cl7 -0.00021 0.00086 -0.00031
Cl8 -0.00072 -0.00023 0.00110
Cl9 0.00432 -0.00126 -0.00254
Cl10 0.00044 0.00182 -0.00091
Cl11 0.00204 -0.00039 0.00068
Cl12 0.00042 -0.00117 -0.00059
Cl13 0.00032 -0.00054 0.00061
Cl14 -0.00017 0.00060 0.00013
Cl15 0.00012 0.00004 -0.00164
Cl16 0.00010 -0.00068 -0.00107
Cl17 -0.00287 0.00065 -0.00053
Cl18 0.00039 -0.00078 0.00087
Cl19 -0.00005 -0.00034 0.00091
Cl20 -0.00193 0.00059 -0.00068
Cl21 -0.00013 0.00072 -0.00043
Cl22 0.00155 0.00110 0.00085
Cl23 0.00091 -0.00115 -0.00101
Cl24 -0.00142 -0.00137 0.00046
Co1 -0.00029 -0.00046 0.00033
Co2 0.00116 0.00097 -0.00460
Co3 -0.00092 0.00010 -0.00052
Co4 0.00062 -0.00004 -0.00007
Tl1 -0.00045 0.00056 -0.00015
Tl2 -0.00154 -0.00071 -0.00038
Tl3 -0.00085 -0.00011 0.00367
Tl4 0.00232 0.00333 -0.00264
Rb1 -0.00034 -0.00168 -0.00564
Rb2 0.00159 0.00496 -0.00654
Rb3 -0.00092 -0.00109 0.00122
Rb4 0.00032 0.00016 -0.00079
Cs1 -0.00041 0.00043 0.00049
Cs2 -0.00038 0.00061 -0.00012
Cs3 0.00098 -0.00041 0.00065
Cs4 -0.00044 -0.00024 -0.00029

Cl4 moved by 0.01500 -0.00008 0.00013
Cl1 0.00016 -0.00014 0.00119
Cl2 0.00241 -0.00106 -0.00146
Cl3 0.00088 -0.00062 -0.00074
Cl4 -0.02792 0.00000 0.00215
Cl5 0.00022 -0.00040 0.00042
Cl6 0.00238 -0.00212 0.00250
Cl7 -0.00153 -0.00087 -0.00308
Cl8 -0.00164 0.00085 -0.00003
Cl9 0.00037 -0.00025 0.00073
Cl10 0.00011 0.00078 -0.00087
Cl11 0.00293 -0.00406 0.00298
Cl12 0.00093 -0.00108 -0.00063
Cl13 -0.00048 -0.00048 0.00232
Cl14 -0.00009 0.00085 0.00031
Cl15 0.00085 -0.00006 -0.00092
Cl16 0.00043 -0.00081 -0.00052
Cl17 0.00036 0.00063 0.00003
Cl18 -0.00057 0.00108 -0.00068
Cl19 -0.00011 -0.00037 0.00065
Cl20 -0.00148 0.00046 0.00000
Cl21 0.00017 0.00014 -0.00075
Cl22 0.00089 0.00246 0.00024
Cl23 0.00351 -0.00313 0.00573
Cl24 -0.00028 -0.00026 -0.00118
Co1 0.00684 0.00210 -0.00667
Co2 -0.00067 0.00117 0.00017
Co3 -0.00079 0.00111 -0.00058
Co4 0.00033 0.00028 -0.00108
Tl1 -0.00039 0.00020 -0.00067
Tl2 0.01024 0.00326 -0.00087
Tl3 -0.00069 0.00092 0.00208
Tl4 -0.00100 -0.00012 -0.00014
Rb1 0.00033 0.00055 0.00001
Rb2 0.00167 -0.00144 -0.00061
Rb3 -0.00079 -0.00014 0.00054
Rb4 0.00083 0.00030 -0.00077
Cs1 0.00020 0.00019 0.00045
Cs2 -0.00171 -0.00008 -0.00047
Cs3 0.00120 -0.00037 -0.00021
Cs4 0.00188 0.00054 0.00043

Cl4 moved by -0.01500 0.00008 -0.00013
Cl1 0.00039 0.00047 0.00092
Cl2 -0.00178 0.00307 0.00088
Cl3 0.00079 -0.00027 -0.00051
Cl4 0.03080 0.00013 -0.00343
Cl5 0.00005 -0.00021 0.00090
Cl6 -0.00159 0.00137 -0.00108
Cl7 0.00035 0.00191 0.00394
Cl8 -0.00014 0.00031 -0.00012
Cl9 0.00016 -0.00074 -0.00005
Cl10 0.00003 0.00106 -0.00049
Cl11 -0.00041 0.00099 -0.00232
Cl12 0.00014 -0.00041 0.00043
Cl13 0.00098 -0.00094 -0.00110
Cl14 0.00005 0.00076 0.00022
Cl15 0.00057 -0.00064 -0.00181
Cl16 0.00002 -0.00011 -0.00180
Cl17 0.00001 -0.00089 0.00107
Cl18 0.00085 -0.00230 0.00312
Cl19 -0.00076 0.00008 0.00083
Cl20 -0.00167 0.00050 -0.00053
Cl21 -0.00106 0.00077 0.00033
Cl22 -0.00057 -0.00125 -0.00064
Cl23 -0.00182 0.00120 -0.00695
Cl24 -0.00134 -0.00259 0.00034
Co1 -0.00759 -0.00316 0.00661
Co2 -0.00208 -0.00182 -0.00037
Co3 0.00000 -0.00117 0.00012
Co4 -0.00002 0.00010 0.00061
Tl1 0.00005 0.00112 0.00075
Tl2 -0.01195 -0.00364 0.00014
Tl3 0.00033 0.00027 0.00042
Tl4 0.00111 0.00384 0.00016
Rb1 0.00005 0.00041 -0.00026
Rb2 -0.00092 0.00238 0.00021
Rb3 0.00015 0.00042 0.00068
Rb4 -0.00058 0.00038 -0.00052
Cs1 0.00008 0.00052 0.00045
Cs2 -0.00042 -0.00020 -0.00051
Cs3 0.00111 -0.00126 0.00031
Cs4 -0.00338 -0.00043 -0.00097

Cl4 moved by -0.00381 0.01451 0.00001
Cl1 0.00003 0.00126 0.00092
Cl2 -0.00162 0.00207 0.00069
Cl3 0.00056 0.00020 -0.00069
Cl4 0.00850 -0.02715 0.02278
Cl5 -0.00006 -0.00038 0.00089
Cl6 0.00024 -0.00066 0.00082
Cl7 -0.00210 0.00040 0.00471
Cl8 -0.00081 0.00310 0.00132
Cl9 0.00035 -0.00030 -0.00004
Cl10 0.00001 0.00115 -0.00048
Cl11 -0.00260 0.00053 -0.00300
Cl12 0.00043 -0.00122 -0.00008
Cl13 0.00037 -0.00090 0.00044
Cl14 0.00023 0.00107 0.00012
Cl15 0.00067 -0.00046 -0.00125
Cl16 -0.00002 -0.00010 -0.00178
Cl17 0.00054 0.00020 0.00040
Cl18 0.00267 0.00145 -0.00229
Cl19 -0.00045 0.00017 0.00073
Cl20 -0.00136 0.00066 0.00002
Cl21 -0.00091 0.00025 0.00015
Cl22 0.00013 0.00070 -0.00025
Cl23 -0.00212 -0.00169 -0.00478
Cl24 -0.00019 -0.00055 -0.00121
Co1 0.00006 0.01225 -0.02114
Co2 -0.00031 -0.00226 -0.00029
Co3 0.00097 -0.00022 0.00012
Co4 -0.00021 0.00012 -0.00037
Tl1 -0.00016 0.00071 0.00014
Tl2 -0.00129 0.00137 -0.00063
Tl3 0.00064 0.00092 0.00045
Tl4 -0.00015 0.00081 0.00055
Rb1 -0.00003 0.00043 0.00045
Rb2 -0.00102 0.00609 0.00113
Rb3 -0.00023 0.00012 0.00029
Rb4 -0.00031 0.00126 0.00109
Cs1 -0.00004 -0.00045 0.00035
Cs2 -0.00093 -0.00053 -0.00045
Cs3 0.00137 -0.00132 0.00060
Cs4 -0.00088 0.00089 -0.00045

Cl4 moved by 0.00381 -0.01451 -0.00001
Cl1 0.00053 -0.00095 0.00119
Cl2 0.00223 -0.00009 -0.00128
Cl3 0.00110 -0.00109 -0.00055
Cl4 -0.00560 0.02811 -0.02328
Cl5 0.00034 -0.00024 0.00042
Cl6 0.00052 -0.00004 0.00054
Cl7 0.00097 0.00063 -0.00389
Cl8 -0.00095 -0.00186 -0.00142
Cl9 0.00018 -0.00068 0.00070
Cl10 0.00013 0.00069 -0.00088
Cl11 0.00520 -0.00360 0.00370
Cl12 0.00066 -0.00026 -0.00009
Cl13 0.00015 -0.00052 0.00074
Cl14 -0.00027 0.00054 0.00041
Cl15 0.00075 -0.00024 -0.00148
Cl16 0.00047 -0.00081 -0.00053
Cl17 -0.00018 -0.00046 0.00071
Cl18 -0.00234 -0.00266 0.00466
Cl19 -0.00041 -0.00045 0.00075
Cl20 -0.00181 0.00030 -0.00055
Cl21 0.00004 0.00067 -0.00056
Cl22 0.00018 0.00047 -0.00016
Cl23 0.00376 -0.00029 0.00360
Cl24 -0.00145 -0.00230 0.00039
Co1 -0.00062 -0.01350 0.02057
Co2 -0.00241 0.00162 0.00007
Co3 -0.00180 0.00012 -0.00057
Co4 0.00052 0.00025 -0.00009
Tl1 -0.00018 0.00060 -0.00006
Tl2 -0.00126 -0.00199 -0.00027
Tl3 -0.00105 0.00027 0.00204
Tl4 0.00028 0.00294 -0.00052
Rb1 0.00040 0.00053 -0.00070
Rb2 0.00189 -0.00564 -0.00165
Rb3 -0.00040 0.00017 0.00096
Rb4 0.00056 -0.00061 -0.00239
Cs1 0.00031 0.00115 0.00055
Cs2 -0.00119 0.00025 -0.00053
Cs3 0.00095 -0.00032 -0.00048
Cs4 -0.00020 -0.00070 -0.00007

Cl4 moved by -0.00328 -0.00759 0.01252
Cl1 0.00057 -0.00034 0.00034
Cl2 -0.00031 0.00231 -0.00057
Cl3 0.00090 -0.00071 -0.00050
Cl4 0.01133 0.03462 -0.10411
Cl5 -0.00038 -0.00008 0.00165
Cl6 0.00035 0.00001 0.00072
Cl7 -0.00587 0.00612 0.00773
Cl8 -0.00067 0.00100 -0.00038
Cl9 0.00014 -0.00121 0.00204
Cl10 -0.00043 0.00156 -0.00016
Cl11 0.00711 -0.00468 0.00393
Cl12 0.00025 -0.00039 -0.00056
Cl13 0.00073 -0.00041 0.00073
Cl14 -0.00026 0.00021 0.00087
Cl15 0.00065 -0.00015 -0.00144
Cl16 0.00060 -0.00103 0.00013
Cl17 -0.00007 -0.00057 0.00005
Cl18 -0.00357 -0.00689 0.00629
Cl19 -0.00027 -0.00061 0.00072
Cl20 -0.00141 0.00057 -0.00032
Cl21 -0.00071 0.00059 -0.00139
Cl22 0.00014 0.00079 -0.00007
Cl23 0.00771 -0.00262 0.00532
Cl24 -0.00247 -0.00470 0.00087
Co1 -0.00649 -0.02641 0.07564
Co2 -0.00196 -0.00090 0.00084
Co3 -0.00251 0.00038 -0.00115
Co4 0.00013 0.00024 -0.00077
Tl1 -0.00054 0.00018 -0.00121
Tl2 -0.00606 -0.00248 0.00088
Tl3 0.00334 -0.00096 0.00158
Tl4 0.00076 0.00432 -0.00070
Rb1 0.00071 0.00091 -0.00159
Rb2 0.00028 -0.00054 0.00099
Rb3 -0.00034 -0.00032 -0.00031
Rb4 -0.00077 0.00070 0.00276
Cs1 0.00034 0.00130 0.00115
Cs2 -0.00112 0.00037 -0.00006
Cs3 0.00080 0.00017 -0.00121
Cs4 -0.00062 -0.00035 0.00128

Cl4 moved by 0.00328 0.00759 -0.01252
Cl1 -0.00002 0.00067 0.00178
Cl2 0.00098 -0.00035 -0.00005
Cl3 0.00077 -0.00019 -0.00074
Cl4 -0.00841 -0.03618 0.10952
Cl5 0.00066 -0.00053 -0.00034
Cl6 0.00041 -0.00071 0.00064
Cl7 0.00479 -0.00516 -0.00697
Cl8 -0.00110 0.00015 0.00023
Cl9 0.00038 0.00022 -0.00137
Cl10 0.00057 0.00028 -0.00119
Cl11 -0.00447 0.00159 -0.00325
Cl12 0.00083 -0.00109 0.00039
Cl13 -0.00020 -0.00101 0.00045
Cl14 0.00022 0.00141 -0.00034
Cl15 0.00077 -0.00054 -0.00129
Cl16 -0.00014 0.00011 -0.00244
Cl17 0.00044 0.00031 0.00105
Cl18 0.00392 0.00578 -0.00396
Cl19 -0.00060 0.00032 0.00076
Cl20 -0.00175 0.00039 -0.00021
Cl21 -0.00017 0.00033 0.00099
Cl22 0.00017 0.00038 -0.00035
Cl23 -0.00611 0.00067 -0.00650
Cl24 0.00080 0.00178 -0.00168
Co1 0.00601 0.02720 -0.08237
Co2 -0.00077 0.00027 -0.00105
Co3 0.00168 -0.00048 0.00070
Co4 0.00017 0.00012 0.00032
Tl1 0.00020 0.00114 0.00130
Tl2 0.00356 0.00186 -0.00172
Tl3 -0.00376 0.00215 0.00088
Tl4 -0.00063 -0.00055 0.00075
Rb1 -0.00035 0.00005 0.00134
Rb2 0.00050 0.00147 -0.00140
Rb3 -0.00029 0.00061 0.00156
Rb4 0.00096 0.00007 -0.00378
Cs1 -0.00006 -0.00060 -0.00026
Cs2 -0.00101 -0.00064 -0.00093
Cs3 0.00152 -0.00181 0.00133
Cs4 -0.00049 0.00053 -0.00180

Cl5 moved by 0.01500 -0.00008 0.00013
Cl1 0.00028 0.00028 0.00095
Cl2 0.00033 0.00117 0.00066
Cl3 0.00119 -0.00162 0.00110
Cl4 0.00164 -0.00013 -0.00102
Cl5 -0.01805 -0.00208 0.00321
Cl6 0.00066 0.00009 0.00077
Cl7 0.00435 -0.00080 -0.00373
Cl8 -0.00023 0.00057 -0.00296
Cl9 0.00270 -0.00008 0.00039
Cl10 -0.00083 0.00554 -0.00278
Cl11 0.00110 -0.00155 0.00020
Cl12 -0.00084 0.00032 0.00170
Cl13 0.00065 -0.00145 0.00024
Cl14 -0.00042 0.00026 0.00025
Cl15 0.00408 -0.00257 0.00136
Cl16 -0.00001 0.00018 -0.00114
Cl17 0.00031 -0.00018 0.00076
Cl18 0.00009 -0.00097 0.00108
Cl19 -0.00025 0.00058 0.00006
Cl20 -0.00081 0.00050 -0.00022
Cl21 -0.00099 0.00023 -0.00023
Cl22 0.00044 0.00042 -0.00030
Cl23 0.00190 -0.00088 0.00028
Cl24 -0.00070 -0.00132 -0.00033
Co1 -0.00173 0.00145 0.00046
Co2 -0.00063 -0.00020 -0.00021
Co3 -0.00034 -0.00068 0.00008
Co4 -0.00077 0.00162 0.00002
Tl1 0.00306 0.00029 0.00047
Tl2 -0.00115 -0.00008 -0.00010
Tl3 0.00402 0.00103 0.00052
Tl4 -0.00093 0.00195 -0.00002
Rb1 0.00119 -0.00078 -0.00031
Rb2 0.00024 0.00021 0.00019
Rb3 -0.00018 0.00029 0.00006
Rb4 0.00124 -0.00036 -0.00087
Cs1 0.00041 0.00039 0.00079
Cs2 -0.00116 -0.00019 -0.00065
Cs3 0.00082 -0.00128 -0.00011
Cs4 -0.00067 -0.00017 -0.00062

Cl5 moved by -0.01500 0.00008 -0.00013
Cl1 0.00028 0.00005 0.00115
Cl2 0.00033 0.00079 -0.00126
Cl3 0.00048 0.00073 -0.00235
Cl4 0.00147 0.00023 0.00039
Cl5 0.01811 0.00136 -0.00155
Cl6 0.00011 -0.00081 0.00061
Cl7 -0.00550 0.00181 0.00462
Cl8 -0.00154 0.00060 0.00278
Cl9 -0.00213 -0.00088 0.00026
Cl10 0.00103 -0.00362 0.00141
Cl11 0.00142 -0.00147 0.00041
Cl12 0.00189 -0.00187 -0.00195
Cl13 -0.00014 0.00001 0.00094
Cl14 0.00038 0.00136 0.00028
Cl15 -0.00264 0.00185 -0.00403
Cl16 0.00045 -0.00109 -0.00117
Cl17 0.00006 -0.00008 0.00034
Cl18 0.00022 -0.00021 0.00133
Cl19 -0.00062 -0.00085 0.00142
Cl20 -0.00234 0.00046 -0.00031
Cl21 0.00011 0.00067 -0.00014
Cl22 -0.00013 0.00076 -0.00013
Cl23 -0.00026 -0.00106 -0.00142
Cl24 -0.00092 -0.00151 -0.00051
Co1 0.00106 -0.00240 -0.00091
Co2 -0.00210 -0.00044 0.00003
Co3 -0.00047 0.00059 -0.00053
Co4 0.00109 -0.00125 -0.00049
Tl1 -0.00307 0.00110 -0.00039
Tl2 -0.00133 -0.00051 -0.00079
Tl3 -0.00441 0.00026 0.00158
Tl4 0.00104 0.00177 0.00009
Rb1 -0.00081 0.00175 0.00005
Rb2 0.00053 0.00074 -0.00059
Rb3 -0.00064 -0.00008 0.00116
Rb4 -0.00099 0.00103 -0.00043
Cs1 -0.00012 0.00030 0.00012
Cs2 -0.00097 -0.00008 -0.00033
Cs3 0.00149 -0.00038 0.00022
Cs4 -0.00044 0.00036 0.00010

Cl5 moved by -0.00381 0.01451 0.00001
Cl1 0.00049 0.00038 0.00042
Cl2 0.00045 0.00059 0.00027
Cl3 -0.00059 0.00121 -0.00401
Cl4 0.00144 0.00000 0.00004
Cl5 0.00284 -0.03183 0.02013
Cl6 0.00063 -0.00010 0.00079
Cl7 -0.00149 -0.00055 0.00151
Cl8 -0.00085 -0.00003 0.00030
Cl9 -0.00005 -0.00023 -0.00005
Cl10 0.00437 0.01216 -0.00612
Cl11 0.00128 -0.00120 0.00013
Cl12 0.00190 -0.00026 0.00449
Cl13 -0.00002 -0.00121 0.00102
Cl14 -0.00002 0.00192 0.00033
Cl15 -0.00300 0.00061 -0.00346
Cl16 0.00088 -0.00012 -0.00130
Cl17 0.00005 0.00002 0.00011
Cl18 -0.00016 -0.00041 0.00154
Cl19 -0.00042 -0.00015 0.00064
Cl20 -0.00155 0.00065 -0.00030
Cl21 -0.00053 -0.00063 0.00070
Cl22 0.00007 0.00044 -0.00038
Cl23 0.00085 -0.00099 -0.00048
Cl24 -0.00089 -0.00075 -0.00046
Co1 0.00002 -0.00040 -0.00053
Co2 -0.00139 0.00031 0.00114
Co3 -0.00072 -0.00055 0.00017
Co4 0.00073 -0.00081 -0.00079
Tl1 -0.00112 0.00197 -0.00019
Tl2 -0.00111 -0.00026 -0.00085
Tl3 -0.00022 0.00975 -0.01649
Tl4 0.00075 0.00133 0.00096
Rb1 -0.00173 0.00639 0.00047
Rb2 0.00023 0.00056 0.00025
Rb3 -0.00029 0.00144 0.00040
Rb4 -0.00024 0.00292 -0.00076
Cs1 0.00038 -0.00008 0.00118
Cs2 -0.00122 -0.00054 -0.00055
Cs3 0.00092 -0.00189 -0.00014
Cs4 -0.00065 0.00032 -0.00014

Cl5 moved by 0.00381 -0.01451 -0.00001
Cl1 0.00007 -0.00006 0.00169
Cl2 0.00021 0.00136 -0.00087
Cl3 0.00222 -0.00207 0.00269
Cl4 0.00167 0.00010 -0.00069
Cl5 -0.00234 0.03090 -0.01887
Cl6 0.00014 -0.00062 0.00058
Cl7 0.00043 0.00154 -0.00072
Cl8 -0.00093 0.00119 -0.00042
Cl9 0.00056 -0.00076 0.00071
Cl10 -0.00432 -0.01048 0.00491
Cl11 0.00125 -0.00182 0.00048
Cl12 -0.00082 -0.00130 -0.00467
Cl13 0.00055 -0.00022 0.00017
Cl14 -0.00001 -0.00029 0.00021
Cl15 0.00444 -0.00129 0.00076
Cl16 -0.00042 -0.00079 -0.00102
Cl17 0.00032 -0.00028 0.00099
Cl18 0.00046 -0.00079 0.00088
Cl19 -0.00044 -0.00014 0.00085
Cl20 -0.00161 0.00032 -0.00023
Cl21 -0.00035 0.00154 -0.00108
Cl22 0.00024 0.00074 -0.00004
Cl23 0.00079 -0.00097 -0.00068
Cl24 -0.00074 -0.00209 -0.00039
Co1 -0.00068 -0.00053 0.00009
Co2 -0.00133 -0.00093 -0.00132
Co3 -0.00010 0.00047 -0.00061
Co4 -0.00043 0.00117 0.00032
Tl1 0.00074 -0.00065 0.00027
Tl2 -0.00137 -0.00034 -0.00004
Tl3 -0.00024 -0.00831 0.01891
Tl4 -0.00061 0.00241 -0.00092
Rb1 0.00195 -0.00493 -0.00068
Rb2 0.00055 0.00039 -0.00064
Rb3 -0.00034 -0.00115 0.00083
Rb4 0.00055 -0.00248 -0.00063
Cs1 -0.00010 0.00077 -0.00028
Cs2 -0.00090 0.00027 -0.00044
Cs3 0.00140 0.00025 0.00025
Cs4 -0.00046 -0.00013 -0.00038

Cl5 moved by -0.00328 -0.00759 0.01252
Cl1 0.00015 -0.00035 0.00302
Cl2 0.00164 0.00263 0.00176
Cl3 0.00487 -0.00474 0.00510
Cl4 0.00138 0.00029 0.00078
Cl5 0.00808 0.03507 -0.10051
Cl6 0.00019 -0.00057 0.00057
Cl7 -0.00678 0.00270 0.00351
Cl8 -0.00531 0.00120 0.00650
Cl9 -0.00038 -0.00116 0.00014
Cl10 -0.00518 -0.01792 0.00288
Cl11 0.00115 -0.00200 0.00056
Cl12 0.00392 0.00865 0.00667
Cl13 0.00016 0.00032 -0.00011
Cl14 0.00012 0.00009 -0.00008
Cl15 0.00617 -0.00231 -0.00072
Cl16 -0.00018 -0.00126 -0.00171
Cl17 0.00049 -0.00046 0.00170
Cl18 0.00012 -0.00021 0.00109
Cl19 -0.00052 -0.00059 0.00109
Cl20 -0.00181 0.00020 -0.00049
Cl21 -0.00010 0.00182 -0.00489
Cl22 0.00028 0.00074 0.00028
Cl23 0.00012 -0.00086 -0.00124
Cl24 -0.00057 -0.00212 -0.00048
Co1 0.00065 -0.00248 -0.00146
Co2 -0.00186 -0.00026 -0.00536
Co3 -0.00020 0.00075 -0.00021
Co4 -0.00016 0.00097 0.00178
Tl1 0.00232 0.00107 0.00198
Tl2 -0.00079 -0.00056 -0.00158
Tl3 -0.00470 -0.02029 0.08137
Tl4 -0.00197 0.00299 -0.00103
Rb1 0.00042 0.00046 0.00146
Rb2 0.00074 0.00110 -0.00162
Rb3 -0.00174 -0.00157 0.00220
Rb4 0.00023 -0.00224 0.00020
Cs1 -0.00004 0.00098 -0.00127
Cs2 -0.00152 -0.00069 -0.00104
Cs3 0.00163 0.00055 0.00057
Cs4 -0.00099 0.00006 -0.00139

Cl5 moved by 0.00328 0.00759 -0.01252
Cl1 0.00040 0.00067 -0.00091
Cl2 -0.00099 -0.00070 -0.00236
Cl3 -0.00334 0.00399 -0.00651
Cl4 0.00173 -0.00019 -0.00141
Cl5 -0.00758 -0.03444 0.09671
Cl6 0.00057 -0.00015 0.00081
Cl7 0.00555 -0.00166 -0.00265
Cl8 0.00367 -0.00007 -0.00681
Cl9 0.00091 0.00017 0.00053
Cl10 0.00517 0.01920 -0.00419
Cl11 0.00138 -0.00102 0.00005
Cl12 -0.00277 -0.00995 -0.00678
Cl13 0.00036 -0.00174 0.00129
Cl14 -0.00016 0.00153 0.00061
Cl15 -0.00467 0.00158 -0.00200
Cl16 0.00064 0.00034 -0.00061
Cl17 -0.00012 0.00020 -0.00061
Cl18 0.00019 -0.00099 0.00132
Cl19 -0.00035 0.00031 0.00040
Cl20 -0.00135 0.00077 -0.00005
Cl21 -0.00076 -0.00085 0.00427
Cl22 0.00004 0.00044 -0.00069
Cl23 0.00152 -0.00109 0.00008
Cl24 -0.00105 -0.00072 -0.00036
Co1 -0.00130 0.00153 0.00101
Co2 -0.00086 -0.00036 0.00520
Co3 -0.00061 -0.00084 -0.00023
Co4 0.00048 -0.00060 -0.00222
Tl1 -0.00266 0.00028 -0.00191
Tl2 -0.00169 -0.00002 0.00067
Tl3 0.00421 0.02043 -0.07341
Tl4 0.00212 0.00075 0.00105
Rb1 -0.00006 0.00055 -0.00169
Rb2 0.00003 -0.00016 0.00121
Rb3 0.00106 0.00184 -0.00097
Rb4 0.00002 0.00290 -0.00150
Cs1 0.00031 -0.00029 0.00216
Cs2 -0.00061 0.00041 0.00005
Cs3 0.00069 -0.00218 -0.00045
Cs4 -0.00012 0.00014 0.00087

Cl6 moved by 0.01500 -0.00008 0.00013
Cl1 0.00038 0.00044 0.00110
Cl2 0.00218 0.00356 -0.00139
Cl3 0.00120 -0.00022 -0.00055
Cl4 0.00355 0.00044 0.00040
Cl5 0.00042 0.00002 0.00069
Cl6 -0.05337 -0.04572 0.00780
Cl7 -0.00053 0.00072 0.00078
Cl8 -0.00001 0.00044 0.00009
Cl9 -0.00005 -0.00060 0.00021
Cl10 0.00059 0.00187 0.00012
Cl11 0.00974 0.00152 0.00279
Cl12 0.00028 -0.00057 0.00003
Cl13 0.00259 -0.00309 -0.00091
Cl14 0.00021 0.00068 -0.00001
Cl15 0.00078 -0.00057 -0.00187
Cl16 0.00003 0.00230 -0.00358
Cl17 0.00007 -0.00053 0.00047
Cl18 0.00061 -0.00086 0.00176
Cl19 -0.00338 0.00073 0.00110
Cl20 -0.00224 0.00037 -0.00058
Cl21 -0.00063 0.00057 0.00087
Cl22 -0.00024 0.00061 -0.00039
Cl23 0.00095 -0.00100 -0.00074
Cl24 0.00177 -0.00444 -0.00097
Co1 -0.00072 -0.00041 -0.00104
Co2 -0.00266 -0.00150 -0.00022
Co3 0.03598 0.04167 -0.00481
Co4 0.00013 0.00041 0.00112
Tl1 0.00001 0.00033 0.00013
Tl2 0.00052 -0.00043 0.00015
Tl3 -0.00049 -0.00029 0.00011
Tl4 0.00172 0.00365 0.00057
Rb1 -0.00071 0.00009 0.00004
Rb2 -0.00007 0.00004 -0.00076
Rb3 0.00024 -0.00025 0.00028
Rb4 -0.00207 0.00021 -0.00061
Cs1 0.00004 0.00038 0.00025
Cs2 -0.00073 -0.00005 0.00006
Cs3 0.00231 -0.00049 0.00016
Cs4 0.00159 -0.00005 -0.00264

Cl6 moved by -0.01500 0.00008 -0.00013
Cl1 0.00017 -0.00011 0.00101
Cl2 -0.00150 -0.00155 0.00076
Cl3 0.00047 -0.00067 -0.00069
Cl4 -0.00045 -0.00034 -0.00104
Cl5 -0.00013 -0.00063 0.00062
Cl6 0.05507 0.04704 -0.00638
Cl7 -0.00057 0.00029 0.00003
Cl8 -0.00176 0.00074 -0.00023
Cl9 0.00058 -0.00039 0.00045
Cl10 -0.00044 -0.00002 -0.00146
Cl11 -0.00735 -0.00464 -0.00222
Cl12 0.00081 -0.00091 -0.00022
Cl13 -0.00213 0.00174 0.00212
Cl14 -0.00025 0.00094 0.00054
Cl15 0.00064 -0.00013 -0.00086
Cl16 0.00044 -0.00319 0.00124
Cl17 0.00029 0.00026 0.00063
Cl18 -0.00030 -0.00033 0.00065
Cl19 0.00249 -0.00094 0.00042
Cl20 -0.00091 0.00059 0.00003
Cl21 -0.00025 0.00035 -0.00127
Cl22 0.00055 0.00058 -0.00002
Cl23 0.00069 -0.00095 -0.00042
Cl24 -0.00333 0.00152 0.00012
Co1 0.00006 -0.00053 0.00061
Co2 -0.00008 0.00085 0.00001
Co3 -0.03756 -0.04386 0.00457
Co4 0.00016 -0.00004 -0.00157
Tl1 -0.00035 0.00098 -0.00004
Tl2 -0.00312 -0.00009 -0.00118
Tl3 0.00007 0.00148 0.00236
Tl4 -0.00156 0.00010 -0.00053
Rb1 0.00107 0.00087 -0.00029
Rb2 0.00084 0.00091 0.00036
Rb3 -0.00087 0.00050 0.00095
Rb4 0.00229 0.00047 -0.00068
Cs1 0.00023 0.00030 0.00064
Cs2 -0.00140 -0.00023 -0.00104
Cs3 0.00004 -0.00117 -0.00001
Cs4 -0.00267 0.00024 0.00201

Cl6 moved by -0.00381 0.01451 0.00001
Cl1 0.00044 0.00041 0.00053
Cl2 0.00221 0.00339 -0.00142
Cl3 0.00055 0.00023 -0.00042
Cl4 -0.00064 -0.00081 -0.00098
Cl5 0.00051 -0.00002 0.00075
Cl6 -0.03013 -0.07817 0.00040
Cl7 -0.00037 0.00067 0.00064
Cl8 -0.00065 0.00137 0.00008
Cl9 -0.00016 0.00045 -0.00002
Cl10 0.00034 0.00094 -0.00021
Cl11 0.00441 -0.00348 0.00143
Cl12 0.00078 -0.00071 -0.00051
Cl13 -0.00344 0.00165 0.00259
Cl14 -0.00022 0.00016 0.00031
Cl15 0.00049 -0.00003 -0.00115
Cl16 0.00275 0.00263 -0.00489
Cl17 -0.00016 0.00000 0.00104
Cl18 -0.00008 -0.00009 0.00055
Cl19 -0.00261 0.01144 0.00413
Cl20 -0.00189 0.00012 0.00076
Cl21 -0.00029 0.00001 0.00059
Cl22 -0.00007 0.00217 -0.00007
Cl23 0.00039 -0.00071 -0.00099
Cl24 -0.00279 -0.00063 -0.00021
Co1 0.00022 -0.00097 0.00076
Co2 -0.00204 -0.00200 0.00007
Co3 0.02948 0.05018 -0.00571
Co4 0.00106 0.00099 -0.00173
Tl1 -0.00018 -0.00195 0.00037
Tl2 0.00060 0.00248 -0.00035
Tl3 -0.00048 0.00063 0.00048
Tl4 0.00339 -0.00093 -0.00042
Rb1 -0.00035 0.00007 0.00017
Rb2 0.00029 0.00059 -0.00070
Rb3 0.00064 0.00692 0.00344
Rb4 -0.00016 0.00096 -0.00087
Cs1 0.00000 -0.00014 -0.00017
Cs2 -0.00110 -0.00017 0.00028
Cs3 0.00098 0.00098 -0.00069
Cs4 -0.00172 0.00137 0.00215

Cl6 moved by 0.00381 -0.01451 -0.00001
Cl1 0.00012 -0.00009 0.00158
Cl2 -0.00151 -0.00139 0.00079
Cl3 0.00112 -0.00111 -0.00082
Cl4 0.00372 0.00090 0.00035
Cl5 -0.00022 -0.00060 0.00057
Cl6 0.03295 0.07904 0.00047
Cl7 -0.00074 0.00034 0.00018
Cl8 -0.00112 -0.00020 -0.00022
Cl9 0.00069 -0.00142 0.00068
Cl10 -0.00020 0.00090 -0.00114
Cl11 -0.00182 0.00049 -0.00079
Cl12 0.00031 -0.00078 0.00033
Cl13 0.00387 -0.00302 -0.00136
Cl14 0.00017 0.00146 0.00022
Cl15 0.00093 -0.00066 -0.00157
Cl16 -0.00232 -0.00352 0.00258
Cl17 0.00053 -0.00026 0.00007
Cl18 0.00040 -0.00110 0.00186
Cl19 0.00172 -0.01194 -0.00271
Cl20 -0.00127 0.00083 -0.00129
Cl21 -0.00059 0.00090 -0.00099
Cl22 0.00039 -0.00098 -0.00034
Cl23 0.00124 -0.00123 -0.00018
Cl24 0.00121 -0.00220 -0.00063
Co1 -0.00086 0.00002 -0.00120
Co2 -0.00069 0.00134 -0.00028
Co3 -0.03242 -0.05222 0.00554
Co4 -0.00075 -0.00061 0.00125
Tl1 -0.00016 0.00326 -0.00029
Tl2 -0.00310 -0.00302 -0.00059
Tl3 0.00005 0.00057 0.00199
Tl4 -0.00328 0.00464 0.00046
Rb1 0.00071 0.00088 -0.00041
Rb2 0.00048 0.00036 0.00029
Rb3 -0.00119 -0.00621 -0.00199
Rb4 0.00041 -0.00027 -0.00042
Cs1 0.00028 0.00082 0.00107
Cs2 -0.00103 -0.00011 -0.00125
Cs3 0.00138 -0.00266 0.00090
Cs4 0.00060 -0.00115 -0.00268

Cl6 moved by -0.00328 -0.00759 0.01252
Cl1 0.00016 -0.00015 0.00190
Cl2 -0.00183 -0.00205 0.00063
Cl3 0.00089 -0.00097 -0.00080
Cl4 0.00348 0.00086 0.00051
Cl5 -0.00008 -0.00047 0.00056
Cl6 0.04275 0.05987 -0.01923
Cl7 -0.00062 0.00055 0.00050
Cl8 -0.00114 -0.00005 -0.00037
Cl9 0.00061 -0.00095 0.00019
Cl10 0.00015 0.00153 -0.00059
Cl11 -0.00234 -0.00069 -0.00293
Cl12 0.00043 -0.00105 0.00062
Cl13 0.00027 -0.00033 -0.00059
Cl14 -0.00023 0.00119 0.00040
Cl15 0.00056 0.00001 -0.00082
Cl16 -0.00278 -0.00639 0.00307
Cl17 0.00032 0.00016 0.00043
Cl18 0.00045 -0.00127 0.00209
Cl19 0.00170 -0.00461 -0.00245
Cl20 -0.00225 0.00150 0.00103
Cl21 -0.00022 0.00088 0.00046
Cl22 0.00021 -0.00057 -0.00044
Cl23 0.00097 -0.00173 0.00036
Cl24 -0.00059 -0.00078 -0.00094
Co1 -0.00049 0.00010 -0.00153
Co2 -0.00051 0.00149 -0.00053
Co3 -0.03294 -0.04724 0.01056
Co4 0.00113 -0.00110 -0.00009
Tl1 -0.00030 0.00258 0.00007
Tl2 -0.00365 -0.00257 0.00093
Tl3 -0.00013 0.00025 0.00052
Tl4 -0.00202 0.00293 0.00068
Rb1 0.00100 0.00096 -0.00027
Rb2 0.00049 0.00015 -0.00003
Rb3 -0.00072 -0.00064 0.00096
Rb4 0.00077 -0.00001 0.00003
Cs1 0.00018 0.00051 0.00055
Cs2 -0.00092 0.00020 -0.00178
Cs3 0.00111 -0.00233 0.00172
Cs4 -0.00385 0.00024 0.00463

Cl6 moved by 0.00328 0.00759 -0.01252
Cl1 0.00040 0.00049 0.00021
Cl2 0.00255 0.00408 -0.00126
Cl3 0.00077 0.00009 -0.00043
Cl4 -0.00039 -0.00078 -0.00116
Cl5 0.00036 -0.00015 0.00075
Cl6 -0.04071 -0.05844 0.02115
Cl7 -0.00048 0.00046 0.00030
Cl8 -0.00063 0.00123 0.00023
Cl9 -0.00009 -0.00004 0.00047
Cl10 -0.00001 0.00030 -0.00078
Cl11 0.00492 -0.00232 0.00354
Cl12 0.00065 -0.00044 -0.00080
Cl13 0.00028 -0.00111 0.00177
Cl14 0.00020 0.00042 0.00013
Cl15 0.00086 -0.00071 -0.00192
Cl16 0.00319 0.00540 -0.00536
Cl17 0.00004 -0.00042 0.00068
Cl18 -0.00014 0.00009 0.00032
Cl19 -0.00258 0.00439 0.00392
Cl20 -0.00091 -0.00053 -0.00154
Cl21 -0.00066 0.00003 -0.00087
Cl22 0.00010 0.00176 0.00003
Cl23 0.00067 -0.00022 -0.00152
Cl24 -0.00105 -0.00204 0.00011
Co1 -0.00017 -0.00104 0.00111
Co2 -0.00222 -0.00215 0.00031
Co3 0.03057 0.04509 -0.01135
Co4 -0.00083 0.00147 -0.00035
Tl1 -0.00005 -0.00126 0.00003
Tl2 0.00113 0.00203 -0.00190
Tl3 -0.00028 0.00096 0.00197
Tl4 0.00217 0.00078 -0.00066
Rb1 -0.00063 -0.00001 0.00003
Rb2 0.00029 0.00080 -0.00038
Rb3 0.00009 0.00090 0.00027
Rb4 -0.00052 0.00070 -0.00133
Cs1 0.00010 0.00017 0.00034
Cs2 -0.00121 -0.00049 0.00080
Cs3 0.00131 0.00059 -0.00144
Cs4 0.00292 -0.00011 -0.00544

Cl7 moved by 0.01500 -0.00008 0.00013
Cl1 0.00015 -0.00010 0.00096
Cl2 0.00028 0.00072 -0.00070
Cl3 0.00011 0.00002 -0.00093
Cl4 0.00069 -0.00175 -0.00802
Cl5 0.00514 0.00002 -0.00531
Cl6 0.00040 -0.00016 0.00073
Cl7 -0.05697 0.02913 0.01168
Cl8 -0.00045 0.00033 -0.00090
Cl9 0.00057 -0.00178 0.00430
Cl10 0.00207 -0.00637 -0.00306
Cl11 0.00067 -0.00129 0.00047
Cl12 0.00616 0.00400 0.00198
Cl13 0.00052 -0.00069 0.00068
Cl14 0.00038 0.00060 0.00031
Cl15 0.00344 -0.00116 -0.00164
Cl16 0.00051 -0.00036 -0.00103
Cl17 0.00037 0.00005 0.00038
Cl18 -0.00282 -0.00285 0.00140
Cl19 0.00051 -0.00067 0.00126
Cl20 -0.00063 0.00243 0.00018
Cl21 0.00362 -0.00205 0.00623
Cl22 0.00042 0.00118 0.00021
Cl23 0.00828 -0.00589 -0.00029
Cl24 -0.00102 -0.00214 -0.00051
Co1 0.01459 -0.01323 -0.00745
Co2 -0.00114 -0.00017 0.00087
Co3 -0.00029 -0.00010 -0.00078
Co4 -0.00139 0.00044 -0.00017
Tl1 -0.00246 -0.00002 -0.00078
Tl2 0.00060 -0.00095 -0.00087
Tl3 0.01746 -0.00134 0.00165
Tl4 0.00006 0.00199 -0.00179
Rb1 0.00089 -0.00056 0.00015
Rb2 0.00188 0.00013 -0.00065
Rb3 0.00088 0.00006 0.00142
Rb4 -0.00037 0.00110 0.00078
Cs1 -0.00017 0.00162 0.00022
Cs2 -0.00170 -0.00046 -0.00050
Cs3 0.00141 0.00062 -0.00037
Cs4 -0.00262 -0.00037 -0.00011

Cl7 moved by -0.01500 0.00008 -0.00013
Cl1 0.00041 0.00042 0.00116
Cl2 0.00038 0.00124 0.00009
Cl3 0.00154 -0.00091 -0.00031
Cl4 0.00248 0.00184 0.00732
Cl5 -0.00476 -0.00062 0.00645
Cl6 0.00036 -0.00055 0.00065
Cl7 0.05381 -0.02847 -0.01133
Cl8 -0.00132 0.00084 0.00075
Cl9 -0.00002 0.00079 -0.00362
Cl10 -0.00191 0.00803 0.00165
Cl11 0.00184 -0.00173 0.00015
Cl12 -0.00494 -0.00535 -0.00212
Cl13 0.00000 -0.00073 0.00051
Cl14 -0.00042 0.00101 0.00022
Cl15 -0.00203 0.00047 -0.00109
Cl16 -0.00005 -0.00055 -0.00129
Cl17 0.00000 -0.00031 0.00073
Cl18 0.00311 0.00155 0.00101
Cl19 -0.00137 0.00038 0.00023
Cl20 -0.00251 -0.00147 -0.00071
Cl21 -0.00443 0.00291 -0.00647
Cl22 -0.00011 0.00001 -0.00062
Cl23 -0.00669 0.00402 -0.00084
Cl24 -0.00060 -0.00070 -0.00033
Co1 -0.01558 0.01326 0.00753
Co2 -0.00158 -0.00047 -0.00107
Co3 -0.00052 0.00001 0.00033
Co4 0.00169 -0.00007 -0.00029
Tl1 0.00210 0.00133 0.00087
Tl2 -0.00305 0.00035 -0.00002
Tl3 -0.01587 0.00203 0.00079
Tl4 0.00007 0.00175 0.00180
Rb1 -0.00050 0.00152 -0.00040
Rb2 -0.00109 0.00082 0.00025
Rb3 -0.00148 0.00022 -0.00016
Rb4 0.00061 -0.00041 -0.00206
Cs1 0.00045 -0.00091 0.00068
Cs2 -0.00043 0.00017 -0.00049
Cs3 0.00091 -0.00225 0.00048
Cs4 0.00149 0.00055 -0.00042

Cl7 moved by -0.00381 0.01451 0.00001
Cl1 0.00016 0.00091 0.00108
Cl2 0.00012 0.00119 0.00029
Cl3 0.00146 -0.00051 -0.00080
Cl4 0.00038 0.00002 0.00752
Cl5 -0.00242 -0.00175 0.00351
Cl6 0.00059 -0.00019 0.00092
Cl7 0.04207 -0.07696 -0.02926
Cl8 -0.00129 0.00083 0.00050
Cl9 -0.00085 0.00118 -0.00505
Cl10 -0.00470 0.00972 0.00223
Cl11 0.00163 -0.00186 0.00014
Cl12 0.00017 -0.00305 -0.00071
Cl13 0.00040 -0.00079 0.00106
Cl14 0.00010 0.00166 0.00013
Cl15 -0.00071 -0.00022 -0.00127
Cl16 0.00014 -0.00029 -0.00142
Cl17 0.00035 -0.00009 0.00038
Cl18 0.00237 0.01107 0.00272
Cl19 -0.00119 0.00036 0.00036
Cl20 0.00007 0.00210 0.00006
Cl21 -0.00388 0.00110 -0.00477
Cl22 0.00008 0.00004 -0.00046
Cl23 -0.00576 0.00173 -0.00092
Cl24 -0.00063 -0.00089 -0.00046
Co1 -0.02464 0.04481 0.02300
Co2 -0.00119 -0.00063 -0.00067
Co3 -0.00057 -0.00034 0.00027
Co4 -0.00050 0.00006 -0.00080
Tl1 0.00117 0.00156 0.00073
Tl2 -0.00298 0.00037 -0.00140
Tl3 -0.00067 0.00471 0.00197
Tl4 -0.00039 0.00163 0.00230
Rb1 -0.00090 0.00049 0.00086
Rb2 0.00030 0.00423 -0.00345
Rb3 -0.00063 0.00206 0.00328
Rb4 0.00064 -0.00018 -0.00213
Cs1 0.00043 -0.00135 0.00056
Cs2 -0.00097 -0.00072 -0.00048
Cs3 0.00145 -0.00286 0.00069
Cs4 0.00080 0.00086 -0.00051

Cl7 moved by 0.00381 -0.01451 -0.00001
Cl1 0.00039 -0.00058 0.00104
Cl2 0.00054 0.00077 -0.00090
Cl3 0.00020 -0.00038 -0.00044
Cl4 0.00274 0.00005 -0.00817
Cl5 0.00267 0.00116 -0.00220
Cl6 0.00018 -0.00052 0.00046
Cl7 -0.04143 0.07505 0.02795
Cl8 -0.00049 0.00035 -0.00063
Cl9 0.00136 -0.00215 0.00564
Cl10 0.00500 -0.00815 -0.00368
Cl11 0.00089 -0.00116 0.00048
Cl12 0.00089 0.00154 0.00052
Cl13 0.00013 -0.00063 0.00013
Cl14 -0.00013 -0.00004 0.00039
Cl15 0.00211 -0.00047 -0.00145
Cl16 0.00031 -0.00063 -0.00090
Cl17 0.00002 -0.00017 0.00072
Cl18 -0.00203 -0.01207 -0.00026
Cl19 0.00032 -0.00064 0.00112
Cl20 -0.00325 -0.00115 -0.00060
Cl21 0.00303 -0.00018 0.00442
Cl22 0.00023 0.00114 0.00004
Cl23 0.00733 -0.00366 -0.00023
Cl24 -0.00099 -0.00195 -0.00038
Co1 0.02190 -0.04264 -0.02134
Co2 -0.00153 0.00000 0.00045
Co3 -0.00024 0.00025 -0.00072
Co4 0.00080 0.00029 0.00034
Tl1 -0.00151 -0.00023 -0.00064
Tl2 0.00051 -0.00096 0.00050
Tl3 0.00060 -0.00355 0.00050
Tl4 0.00051 0.00211 -0.00226
Rb1 0.00126 0.00048 -0.00111
Rb2 0.00043 -0.00338 0.00322
Rb3 -0.00001 -0.00178 -0.00211
Rb4 -0.00040 0.00086 0.00085
Cs1 -0.00015 0.00204 0.00033
Cs2 -0.00116 0.00044 -0.00050
Cs3 0.00088 0.00123 -0.00056
Cs4 -0.00192 -0.00067 -0.00001

Cl7 moved by -0.00328 -0.00759 0.01252
Cl1 0.00035 -0.00025 0.00115
Cl2 0.00012 0.00115 0.00000
Cl3 0.00047 -0.00081 0.00010
Cl4 -0.00053 0.00368 0.00668
Cl5 -0.00374 0.00038 0.00340
Cl6 0.00058 -0.00022 0.00091
Cl7 0.00697 0.00848 -0.02864
Cl8 -0.00101 0.00081 0.00042
Cl9 0.00202 -0.00337 0.00643
Cl10 0.00053 0.00111 -0.00152
Cl11 0.00165 -0.00160 0.00069
Cl12 -0.00100 -0.00131 -0.00125
Cl13 0.00033 -0.00048 0.00064
Cl14 -0.00018 0.00062 0.00026
Cl15 0.00028 -0.00014 -0.00150
Cl16 0.00016 -0.00066 -0.00111
Cl17 -0.00014 -0.00037 0.00077
Cl18 0.00053 -0.00338 -0.00110
Cl19 0.00020 -0.00054 0.00101
Cl20 -0.00241 -0.00059 -0.00086
Cl21 0.00268 -0.00028 0.00095
Cl22 0.00030 0.00107 0.00028
Cl23 0.00058 -0.00007 -0.00175
Cl24 -0.00119 -0.00237 -0.00018
Co1 -0.00304 -0.00137 0.00471
Co2 -0.00137 -0.00030 -0.00074
Co3 -0.00085 0.00026 -0.00043
Co4 0.00076 0.00005 0.00001
Tl1 0.00016 0.00075 0.00018
Tl2 -0.00226 -0.00103 -0.00108
Tl3 -0.00190 -0.00101 0.00415
Tl4 0.00072 0.00253 -0.00245
Rb1 0.00080 0.00178 -0.00076
Rb2 -0.00106 -0.00448 0.00672
Rb3 0.00014 0.00185 0.00527
Rb4 0.00033 -0.00004 -0.00124
Cs1 0.00001 0.00066 0.00049
Cs2 -0.00083 0.00013 -0.00051
Cs3 0.00094 -0.00063 0.00023
Cs4 -0.00007 -0.00002 -0.00032

Cl7 moved by 0.00328 0.00759 -0.01252
Cl1 0.00021 0.00057 0.00096
Cl2 0.00054 0.00081 -0.00061
Cl3 0.00119 -0.00009 -0.00133
Cl4 0.00359 -0.00349 -0.00722
Cl5 0.00410 -0.00101 -0.00213
Cl6 0.00019 -0.00049 0.00047
Cl7 -0.00792 -0.00671 0.02936
Cl8 -0.00076 0.00037 -0.00056
Cl9 -0.00157 0.00247 -0.00592
Cl10 -0.00039 0.00073 0.00017
Cl11 0.00087 -0.00142 -0.00007
Cl12 0.00207 -0.00018 0.00107
Cl13 0.00019 -0.00094 0.00055
Cl14 0.00014 0.00099 0.00027
Cl15 0.00113 -0.00056 -0.00122
Cl16 0.00030 -0.00026 -0.00120
Cl17 0.00050 0.00011 0.00033
Cl18 -0.00022 0.00214 0.00351
Cl19 -0.00108 0.00026 0.00047
Cl20 -0.00075 0.00154 0.00032
Cl21 -0.00352 0.00119 -0.00136
Cl22 0.00001 0.00010 -0.00070
Cl23 0.00108 -0.00187 0.00058
Cl24 -0.00043 -0.00046 -0.00066
Co1 0.00254 0.00010 -0.00536
Co2 -0.00135 -0.00033 0.00053
Co3 0.00004 -0.00035 -0.00002
Co4 -0.00044 0.00032 -0.00047
Tl1 -0.00050 0.00057 -0.00010
Tl2 -0.00021 0.00044 0.00019
Tl3 0.00134 0.00217 -0.00166
Tl4 -0.00059 0.00121 0.00249
Rb1 -0.00043 -0.00083 0.00051
Rb2 0.00173 0.00503 -0.00665
Rb3 -0.00080 -0.00166 -0.00412
Rb4 -0.00009 0.00072 -0.00005
Cs1 0.00027 0.00003 0.00041
Cs2 -0.00129 -0.00041 -0.00047
Cs3 0.00138 -0.00101 -0.00012
Cs4 -0.00104 0.00020 -0.00020

Cl8 moved by 0.01500 -0.00008 0.00013
Cl1 0.00207 -0.00286 0.00852
Cl2 0.00885 0.00628 0.00030
Cl3 0.00790 -0.00482 -0.00166
Cl4 0.00080 -0.00006 -0.00033
Cl5 0.00081 -0.00008 -0.00433
Cl6 0.00127 0.00011 0.00090
Cl7 -0.00012 0.00020 0.00020
Cl8 -0.11564 0.01492 -0.03328
Cl9 0.00144 -0.00012 -0.00008
Cl10 -0.00012 0.00126 -0.00090
Cl11 0.00077 -0.00212 0.00036
Cl12 0.00033 -0.00120 -0.00060
Cl13 0.00247 -0.00384 0.00510
Cl14 -0.00017 0.00044 0.00018
Cl15 -0.00008 -0.00052 -0.00066
Cl16 -0.00005 0.00054 -0.00098
Cl17 0.00096 0.00001 0.00077
Cl18 -0.00018 -0.00079 0.00071
Cl19 0.00044 0.00139 0.00099
Cl20 -0.00064 0.00011 0.00055
Cl21 -0.00056 0.00025 -0.00054
Cl22 0.00462 0.00221 -0.00004
Cl23 0.00142 -0.00032 0.00067
Cl24 -0.00031 -0.00188 -0.00059
Co1 -0.00020 -0.00011 -0.00022
Co2 0.08946 -0.01472 0.02824
Co3 -0.00006 -0.00069 -0.00029
Co4 0.00025 0.00082 -0.00205
Tl1 0.00014 -0.00076 -0.00188
Tl2 -0.00247 0.00243 0.00009
Tl3 0.00067 0.00006 0.00331
Tl4 -0.00553 0.00093 -0.00003
Rb1 0.00040 0.00095 0.00052
Rb2 0.00042 0.00159 -0.00049
Rb3 -0.00160 0.00010 0.00124
Rb4 0.00266 0.00161 -0.00105
Cs1 0.00176 0.00091 0.00008
Cs2 -0.00239 -0.00018 -0.00135
Cs3 0.00110 -0.00123 -0.00058
Cs4 -0.00089 -0.00081 -0.00082

Cl8 moved by -0.01500 0.00008 -0.00013
Cl1 -0.00149 0.00319 -0.00640
Cl2 -0.00829 -0.00437 -0.00093
Cl3 -0.00627 0.00396 0.00041
Cl4 0.00231 0.00018 -0.00030
Cl5 -0.00054 -0.00053 0.00568
Cl6 -0.00050 -0.00082 0.00048
Cl7 -0.00098 0.00081 0.00061
Cl8 0.12046 -0.01512 0.03567
Cl9 -0.00092 -0.00087 0.00075
Cl10 0.00026 0.00057 -0.00047
Cl11 0.00174 -0.00091 0.00025
Cl12 0.00075 -0.00028 0.00041
Cl13 -0.00193 0.00236 -0.00382
Cl14 0.00013 0.00117 0.00034
Cl15 0.00149 -0.00018 -0.00207
Cl16 0.00051 -0.00146 -0.00134
Cl17 -0.00059 -0.00026 0.00032
Cl18 0.00048 -0.00039 0.00171
Cl19 -0.00131 -0.00165 0.00050
Cl20 -0.00251 0.00085 -0.00107
Cl21 -0.00032 0.00066 0.00012
Cl22 -0.00416 -0.00099 -0.00038
Cl23 0.00022 -0.00163 -0.00182
Cl24 -0.00131 -0.00095 -0.00025
Co1 -0.00046 -0.00083 -0.00023
Co2 -0.09887 0.01548 -0.03110
Co3 -0.00074 0.00060 -0.00015
Co4 0.00006 -0.00045 0.00158
Tl1 -0.00045 0.00209 0.00199
Tl2 0.00001 -0.00300 -0.00099
Tl3 -0.00108 0.00114 -0.00080
Tl4 0.00568 0.00276 0.00006
Rb1 -0.00004 0.00002 -0.00076
Rb2 0.00035 -0.00064 0.00009
Rb3 0.00096 0.00019 -0.00001
Rb4 -0.00242 -0.00098 -0.00022
Cs1 -0.00145 -0.00019 0.00078
Cs2 0.00026 -0.00010 0.00037
Cs3 0.00121 -0.00041 0.00069
Cs4 -0.00024 0.00100 0.00030

Cl8 moved by -0.00381 0.01451 0.00001
Cl1 -0.00219 -0.00014 -0.00434
Cl2 0.00186 -0.00053 0.00006
Cl3 -0.00537 0.00184 0.00016
Cl4 0.00201 0.00259 0.00176
Cl5 -0.00006 -0.00098 0.00228
Cl6 0.00003 0.00027 0.00032
Cl7 -0.00090 0.00076 0.00074
Cl8 0.04362 -0.02197 0.01844
Cl9 0.00012 -0.00057 0.00056
Cl10 0.00009 0.00071 -0.00101
Cl11 0.00114 -0.00057 0.00005
Cl12 0.00052 -0.00051 0.00027
Cl13 -0.00262 0.00149 -0.00392
Cl14 0.00012 0.00114 -0.00030
Cl15 0.00094 -0.00073 -0.00149
Cl16 0.00021 -0.00049 -0.00117
Cl17 -0.00002 -0.00002 0.00034
Cl18 0.00012 -0.00092 0.00185
Cl19 0.00095 0.00122 0.00115
Cl20 -0.00210 0.00080 -0.00089
Cl21 -0.00048 0.00103 -0.00013
Cl22 -0.00110 -0.00085 -0.00041
Cl23 0.00130 -0.00112 -0.00005
Cl24 -0.00067 -0.00005 -0.00011
Co1 -0.00068 -0.00031 -0.00208
Co2 -0.04089 0.01282 -0.01253
Co3 -0.00001 -0.00124 -0.00036
Co4 -0.00020 -0.00024 0.00150
Tl1 0.00010 0.00290 0.00179
Tl2 0.00076 -0.00240 -0.00068
Tl3 -0.00020 0.00056 0.00068
Tl4 0.00236 0.00210 0.00006
Rb1 0.00025 0.00013 -0.00070
Rb2 0.00057 -0.00069 0.00012
Rb3 0.00001 0.00047 0.00066
Rb4 0.00016 0.00193 -0.00106
Cs1 0.00051 0.00244 -0.00124
Cs2 -0.00056 0.00017 -0.00036
Cs3 0.00104 -0.00085 0.00037
Cs4 -0.00073 -0.00022 -0.00032

Cl8 moved by 0.00381 -0.01451 -0.00001
Cl1 0.00275 0.00043 0.00646
Cl2 -0.00114 0.00254 -0.00067
Cl3 0.00698 -0.00273 -0.00140
Cl4 0.00108 -0.00255 -0.00245
Cl5 0.00035 0.00037 -0.00100
Cl6 0.00075 -0.00099 0.00106
Cl7 -0.00019 0.00025 0.00006
Cl8 -0.04469 0.02380 -0.01836
Cl9 0.00040 -0.00042 0.00011
Cl10 0.00005 0.00113 -0.00034
Cl11 0.00138 -0.00247 0.00057
Cl12 0.00057 -0.00098 -0.00046
Cl13 0.00322 -0.00297 0.00522
Cl14 -0.00016 0.00047 0.00083
Cl15 0.00048 0.00004 -0.00123
Cl16 0.00024 -0.00044 -0.00115
Cl17 0.00039 -0.00024 0.00076
Cl18 0.00018 -0.00026 0.00056
Cl19 -0.00178 -0.00148 0.00034
Cl20 -0.00105 0.00016 0.00037
Cl21 -0.00039 -0.00012 -0.00029
Cl22 0.00142 0.00204 -0.00001
Cl23 0.00032 -0.00083 -0.00111
Cl24 -0.00096 -0.00280 -0.00074
Co1 0.00003 -0.00065 0.00167
Co2 0.03736 -0.01386 0.01201
Co3 -0.00081 0.00116 -0.00009
Co4 0.00051 0.00061 -0.00197
Tl1 -0.00043 -0.00160 -0.00168
Tl2 -0.00325 0.00182 -0.00022
Tl3 -0.00022 0.00062 0.00182
Tl4 -0.00223 0.00164 -0.00003
Rb1 0.00012 0.00083 0.00046
Rb2 0.00021 0.00165 -0.00052
Rb3 -0.00065 -0.00019 0.00059
Rb4 0.00003 -0.00141 -0.00013
Cs1 -0.00019 -0.00173 0.00208
Cs2 -0.00157 -0.00044 -0.00063
Cs3 0.00128 -0.00080 -0.00025
Cs4 -0.00038 0.00040 -0.00021

Cl8 moved by -0.00328 -0.00759 0.01252
Cl1 0.00574 -0.00171 0.00752
Cl2 -0.00187 0.00097 -0.00250
Cl3 0.00220 -0.00053 -0.00194
Cl4 0.00162 -0.00006 -0.00098
Cl5 -0.00249 -0.00036 0.00746
Cl6 0.00040 -0.00069 0.00064
Cl7 -0.00122 0.00079 0.00079
Cl8 -0.01131 0.01585 -0.02912
Cl9 0.00083 -0.00019 -0.00016
Cl10 -0.00019 -0.00025 -0.00013
Cl11 0.00140 -0.00177 0.00019
Cl12 0.00080 0.00011 0.00065
Cl13 0.00326 -0.00312 0.00364
Cl14 -0.00031 0.00043 0.00112
Cl15 0.00076 -0.00080 -0.00087
Cl16 0.00017 0.00020 -0.00131
Cl17 -0.00001 -0.00035 0.00039
Cl18 0.00025 0.00029 0.00183
Cl19 -0.00118 -0.00114 0.00001
Cl20 -0.00101 0.00008 0.00034
Cl21 -0.00042 -0.00010 0.00006
Cl22 -0.00055 0.00070 -0.00061
Cl23 0.00139 -0.00041 0.00013
Cl24 -0.00103 -0.00208 -0.00066
Co1 -0.00091 -0.00179 -0.00027
Co2 0.00890 -0.00578 0.00951
Co3 -0.00079 0.00051 0.00029
Co4 0.00020 0.00101 -0.00138
Tl1 -0.00021 -0.00001 0.00211
Tl2 -0.00154 -0.00036 0.00031
Tl3 -0.00023 0.00190 -0.00175
Tl4 0.00007 0.00222 0.00094
Rb1 0.00038 0.00019 -0.00008
Rb2 0.00015 0.00138 -0.00032
Rb3 -0.00023 0.00013 0.00072
Rb4 -0.00105 -0.00188 0.00126
Cs1 -0.00108 -0.00222 0.00397
Cs2 -0.00146 -0.00066 -0.00078
Cs3 0.00111 -0.00092 -0.00068
Cs4 -0.00051 0.00038 -0.00033

Cl8 moved by 0.00328 0.00759 -0.01252
Cl1 -0.00527 0.00203 -0.00547
Cl2 0.00256 0.00104 0.00189
Cl3 -0.00048 -0.00038 0.00068
Cl4 0.00147 0.00018 0.00036
Cl5 0.00268 -0.00024 -0.00601
Cl6 0.00037 -0.00003 0.00073
Cl7 0.00009 0.00022 0.00003
Cl8 0.00907 -0.01455 0.02874
Cl9 -0.00030 -0.00079 0.00081
Cl10 0.00032 0.00209 -0.00122
Cl11 0.00112 -0.00125 0.00042
Cl12 0.00029 -0.00159 -0.00083
Cl13 -0.00266 0.00165 -0.00240
Cl14 0.00027 0.00118 -0.00059
Cl15 0.00067 0.00011 -0.00186
Cl16 0.00028 -0.00111 -0.00101
Cl17 0.00039 0.00009 0.00072
Cl18 0.00006 -0.00150 0.00057
Cl19 0.00032 0.00085 0.00148
Cl20 -0.00214 0.00088 -0.00087
Cl21 -0.00045 0.00102 -0.00046
Cl22 0.00087 0.00048 0.00020
Cl23 0.00025 -0.00153 -0.00130
Cl24 -0.00059 -0.00077 -0.00019
Co1 0.00027 0.00085 -0.00019
Co2 -0.01125 0.00498 -0.00946
Co3 -0.00002 -0.00058 -0.00073
Co4 0.00011 -0.00065 0.00092
Tl1 -0.00009 0.00136 -0.00198
Tl2 -0.00093 -0.00024 -0.00121
Tl3 -0.00019 -0.00070 0.00422
Tl4 0.00003 0.00152 -0.00090
Rb1 -0.00002 0.00077 -0.00015
Rb2 0.00063 -0.00043 -0.00009
Rb3 -0.00040 0.00015 0.00054
Rb4 0.00120 0.00230 -0.00240
Cs1 0.00154 0.00315 -0.00339
Cs2 -0.00068 0.00038 -0.00021
Cs3 0.00121 -0.00073 0.00080
Cs4 -0.00061 -0.00020 -0.00020

Cl9 moved by 0.01500 -0.00008 0.00013
Cl1 0.00053 -0.00001 0.00033
Cl2 0.00028 0.00061 -0.00039
Cl3 0.00611 -0.00176 -0.00496
Cl4 0.00166 0.00016 -0.00034
Cl5 0.00254 0.00000 0.00071
Cl6 0.00007 -0.00089 0.00070
Cl7 -0.00024 -0.00061 0.00205
Cl8 0.00028 0.00075 0.00100
Cl9 -0.01875 -0.00186 0.00150
Cl10 0.00013 0.00093 -0.00062
Cl11 0.00194 -0.00148 0.00033
Cl12 0.00074 -0.00093 -0.00011
Cl13 0.00003 -0.00017 0.00068
Cl14 0.00025 0.00129 0.00036
Cl15 0.00087 0.00031 -0.00201
Cl16 0.00072 -0.00112 -0.00142
Cl17 -0.00044 -0.00033 0.00049
Cl18 0.00015 -0.00042 0.00200
Cl19 0.00306 -0.00231 0.00324
Cl20 -0.00172 0.00044 -0.00035
Cl21 -0.00033 0.00040 0.00002
Cl22 -0.00110 0.00204 0.00204
Cl23 0.00122 -0.00099 -0.00263
Cl24 -0.00168 0.00253 -0.00226
Co1 0.00017 -0.00031 -0.00039
Co2 -0.00294 0.00167 0.00047
Co3 -0.00137 0.00136 0.00012
Co4 0.00018 -0.00040 0.00003
Tl1 0.00216 0.00021 0.00014
Tl2 -0.00141 -0.00043 -0.00065
Tl3 -0.00101 0.00080 0.00116
Tl4 0.00411 0.00218 0.00008
Rb1 0.00216 0.00140 -0.00048
Rb2 0.00024 0.00019 0.00020
Rb3 0.00053 -0.00104 0.00046
Rb4 -0.00019 -0.00005 -0.00079
Cs1 0.00001 0.00010 0.00006
Cs2 -0.00099 -0.00002 -0.00032
Cs3 0.00231 -0.00238 -0.00048
Cs4 -0.00029 0.00015 0.00001

Cl9 moved by -0.01500 0.00008 -0.00013
Cl1 0.00003 0.00033 0.00178
Cl2 0.00038 0.00135 -0.00022
Cl3 -0.00439 0.00087 0.00363
Cl4 0.00145 -0.00006 -0.00029
Cl5 -0.00230 -0.00063 0.00061
Cl6 0.00070 0.00018 0.00067
Cl7 -0.00087 0.00162 -0.00122
Cl8 -0.00206 0.00042 -0.00116
Cl9 0.01934 0.00092 -0.00122
Cl10 0.00001 0.00090 -0.00074
Cl11 0.00058 -0.00154 0.00028
Cl12 0.00035 -0.00055 -0.00006
Cl13 0.00049 -0.00126 0.00050
Cl14 -0.00030 0.00032 0.00017
Cl15 0.00055 -0.00102 -0.00071
Cl16 -0.00025 0.00022 -0.00090
Cl17 0.00081 0.00008 0.00057
Cl18 0.00016 -0.00077 0.00042
Cl19 -0.00394 0.00204 -0.00181
Cl20 -0.00144 0.00052 -0.00018
Cl21 -0.00055 0.00051 -0.00043
Cl22 0.00145 -0.00079 -0.00240
Cl23 0.00040 -0.00096 0.00150
Cl24 0.00001 -0.00545 0.00143
Co1 -0.00082 -0.00064 -0.00007
Co2 0.00022 -0.00231 -0.00067
Co3 0.00055 -0.00145 -0.00056
Co4 0.00012 0.00078 -0.00049
Tl1 -0.00279 0.00104 -0.00004
Tl2 -0.00107 -0.00017 -0.00025
Tl3 0.00061 0.00041 0.00129
Tl4 -0.00401 0.00145 0.00037
Rb1 -0.00154 -0.00033 0.00028
Rb2 0.00053 0.00076 -0.00061
Rb3 -0.00117 0.00133 0.00079
Rb4 0.00043 0.00075 -0.00049
Cs1 0.00026 0.00059 0.00083
Cs2 -0.00113 -0.00026 -0.00068
Cs3 0.00001 0.00075 0.00061
Cs4 -0.00083 0.00004 -0.00055

Cl9 moved by -0.00381 0.01451 0.00001
Cl1 0.00016 0.00009 0.00159
Cl2 0.00003 0.00118 -0.00001
Cl3 -0.00030 -0.00152 0.00058
Cl4 0.00178 0.00028 -0.00091
Cl5 -0.00007 -0.00002 0.00020
Cl6 0.00036 0.00068 0.00068
Cl7 -0.00182 0.00210 -0.00284
Cl8 -0.00083 0.00057 0.00011
Cl9 0.00335 -0.03341 0.01843
Cl10 0.00009 0.00174 -0.00066
Cl11 0.00134 -0.00124 0.00020
Cl12 0.00046 -0.00088 -0.00028
Cl13 0.00071 -0.00049 0.00053
Cl14 0.00022 0.00107 0.00038
Cl15 0.00071 -0.00030 -0.00146
Cl16 0.00002 -0.00109 -0.00087
Cl17 0.00009 -0.00133 0.00162
Cl18 0.00021 -0.00097 0.00156
Cl19 -0.00410 0.00075 -0.00127
Cl20 -0.00163 0.00091 -0.00047
Cl21 -0.00056 0.00061 -0.00059
Cl22 0.00176 0.00157 0.00473
Cl23 0.00100 -0.00142 -0.00057
Cl24 0.00294 0.00867 -0.00519
Co1 -0.00026 0.00004 0.00093
Co2 -0.00103 -0.00023 -0.00049
Co3 0.00020 -0.00100 -0.00073
Co4 -0.00010 -0.00029 0.00008
Tl1 -0.00097 0.00179 -0.00023
Tl2 -0.00141 -0.00090 -0.00045
Tl3 0.00035 -0.00005 0.00218
Tl4 0.00001 0.01077 -0.01847
Rb1 0.00055 0.00184 -0.00026
Rb2 0.00024 0.00057 0.00020
Rb3 -0.00201 0.00574 0.00132
Rb4 -0.00013 -0.00071 -0.00084
Cs1 0.00001 0.00059 0.00051
Cs2 -0.00090 -0.00007 -0.00087
Cs3 -0.00014 0.00466 0.00114
Cs4 -0.00031 -0.00032 0.00048

Cl9 moved by 0.00381 -0.01451 -0.00001
Cl1 0.00039 0.00023 0.00053
Cl2 0.00063 0.00079 -0.00061
Cl3 0.00192 0.00065 -0.00181
Cl4 0.00134 -0.00017 0.00028
Cl5 0.00037 -0.00059 0.00111
Cl6 0.00039 -0.00141 0.00069
Cl7 0.00074 -0.00113 0.00373
Cl8 -0.00095 0.00061 -0.00025
Cl9 -0.00296 0.03270 -0.01781
Cl10 0.00006 0.00011 -0.00069
Cl11 0.00118 -0.00179 0.00041
Cl12 0.00062 -0.00061 0.00009
Cl13 -0.00020 -0.00093 0.00065
Cl14 -0.00026 0.00054 0.00015
Cl15 0.00071 -0.00039 -0.00127
Cl16 0.00043 0.00017 -0.00145
Cl17 0.00028 0.00107 -0.00056
Cl18 0.00010 -0.00022 0.00084
Cl19 0.00322 -0.00105 0.00272
Cl20 -0.00153 0.00005 -0.00006
Cl21 -0.00032 0.00030 0.00019
Cl22 -0.00144 -0.00031 -0.00516
Cl23 0.00064 -0.00052 -0.00060
Cl24 -0.00449 -0.01139 0.00423
Co1 -0.00039 -0.00100 -0.00140
Co2 -0.00170 -0.00043 0.00027
Co3 -0.00101 0.00093 0.00029
Co4 0.00042 0.00066 -0.00053
Tl1 0.00067 -0.00048 0.00033
Tl2 -0.00106 0.00030 -0.00045
Tl3 -0.00078 0.00123 0.00029
Tl4 0.00016 -0.00730 0.01858
Rb1 -0.00019 -0.00089 0.00003
Rb2 0.00054 0.00038 -0.00061
Rb3 0.00151 -0.00597 -0.00012
Rb4 0.00037 0.00140 -0.00044
Cs1 0.00027 0.00010 0.00037
Cs2 -0.00122 -0.00021 -0.00013
Cs3 0.00235 -0.00595 -0.00087
Cs4 -0.00080 0.00051 -0.00100

Cl9 moved by -0.00328 -0.00759 0.01252
Cl1 0.00006 0.00040 0.00214
Cl2 0.00031 0.00134 -0.00044
Cl3 -0.00565 0.00179 0.00250
Cl4 0.00171 -0.00035 0.00165
Cl5 -0.00054 -0.00088 0.00050
Cl6 0.00040 -0.00105 0.00033
Cl7 0.00333 -0.00380 0.00640
Cl8 -0.00168 0.00064 -0.00106
Cl9 0.00721 0.03304 -0.09734
Cl10 0.00031 0.00035 -0.00068
Cl11 0.00103 -0.00164 0.00003
Cl12 0.00073 -0.00056 0.00040
Cl13 0.00002 -0.00133 -0.00011
Cl14 -0.00022 0.00061 0.00010
Cl15 0.00063 -0.00075 -0.00103
Cl16 0.00015 0.00059 -0.00204
Cl17 0.00057 0.00143 -0.00483
Cl18 0.00131 0.00091 0.00307
Cl19 0.00477 -0.00200 0.00135
Cl20 -0.00175 0.00010 -0.00007
Cl21 -0.00018 0.00023 0.00105
Cl22 0.00329 0.00940 0.00585
Cl23 -0.00285 -0.00042 0.00531
Cl24 -0.00527 -0.01794 0.00270
Co1 -0.00079 -0.00054 -0.00516
Co2 -0.00021 -0.00241 -0.00115
Co3 -0.00066 0.00070 0.00176
Co4 0.00042 0.00087 -0.00004
Tl1 0.00216 0.00113 0.00216
Tl2 -0.00184 -0.00079 -0.00072
Tl3 -0.00219 0.00160 0.00005
Tl4 -0.00376 -0.01882 0.07909
Rb1 -0.00194 -0.00145 0.00131
Rb2 0.00071 0.00104 -0.00163
Rb3 0.00005 -0.00005 0.00213
Rb4 0.00061 0.00181 -0.00004
Cs1 -0.00024 0.00030 -0.00062
Cs2 -0.00066 -0.00051 -0.00157
Cs3 0.00144 -0.00367 0.00060
Cs4 -0.00080 0.00067 -0.00194

Cl9 moved by 0.00328 0.00759 -0.01252
Cl1 0.00049 -0.00007 -0.00004
Cl2 0.00035 0.00063 -0.00016
Cl3 0.00747 -0.00273 -0.00380
Cl4 0.00140 0.00045 -0.00228
Cl5 0.00082 0.00027 0.00081
Cl6 0.00036 0.00033 0.00106
Cl7 -0.00431 0.00467 -0.00542
Cl8 -0.00010 0.00053 0.00092
Cl9 -0.00686 -0.03519 0.10327
Cl10 -0.00017 0.00148 -0.00068
Cl11 0.00150 -0.00139 0.00058
Cl12 0.00036 -0.00092 -0.00059
Cl13 0.00050 -0.00009 0.00130
Cl14 0.00018 0.00100 0.00044
Cl15 0.00079 0.00005 -0.00170
Cl16 0.00030 -0.00150 -0.00027
Cl17 -0.00022 -0.00175 0.00615
Cl18 -0.00099 -0.00207 -0.00066
Cl19 -0.00572 0.00175 0.00012
Cl20 -0.00141 0.00086 -0.00045
Cl21 -0.00069 0.00068 -0.00145
Cl22 -0.00304 -0.00841 -0.00631
Cl23 0.00437 -0.00149 -0.00631
Cl24 0.00379 0.01560 -0.00359
Co1 0.00012 -0.00042 0.00467
Co2 -0.00251 0.00177 0.00095
Co3 -0.00016 -0.00078 -0.00223
Co4 -0.00011 -0.00050 -0.00043
Tl1 -0.00250 0.00017 -0.00206
Tl2 -0.00063 0.00020 -0.00018
Tl3 0.00175 -0.00040 0.00244
Tl4 0.00388 0.02362 -0.08470
Rb1 0.00235 0.00243 -0.00155
Rb2 0.00007 -0.00008 0.00123
Rb3 -0.00067 0.00028 -0.00090
Rb4 -0.00038 -0.00113 -0.00126
Cs1 0.00051 0.00039 0.00152
Cs2 -0.00146 0.00022 0.00059
Cs3 0.00088 0.00203 -0.00047
Cs4 -0.00031 -0.00047 0.00143

Cl10 moved by 0.01500 -0.00008 0.00013
Cl1 0.00054 0.00082 -0.00025
Cl2 0.00013 0.00097 -0.00031
Cl3 0.00061 -0.00032 -0.00104
Cl4 0.00160 0.00000 -0.00093
Cl5 -0.00080 0.00382 -0.00310
Cl6 0.00089 0.00006 0.00117
Cl7 0.00145 -0.00398 -0.00125
Cl8 -0.00108 0.00056 -0.00043
Cl9 0.00032 -0.00047 0.00065
Cl10 -0.02310 -0.02033 -0.00637
Cl11 0.00125 -0.00148 0.00055
Cl12 -0.00006 -0.00182 -0.00041
Cl13 0.00085 -0.00069 0.00033
Cl14 0.00317 -0.00122 0.00017
Cl15 0.00682 0.00085 -0.00104
Cl16 0.00065 -0.00022 -0.00103
Cl17 0.00032 -0.00014 0.00071
Cl18 -0.00024 -0.00095 0.00101
Cl19 -0.00021 -0.00003 0.00090
Cl20 0.00267 0.00040 -0.00001
Cl21 -0.00156 0.00136 0.00331
Cl22 0.00036 0.00048 0.00007
Cl23 0.00134 -0.00066 -0.00062
Cl24 -0.00090 -0.00132 -0.00017
Co1 -0.00104 0.00048 0.00070
Co2 -0.00103 -0.00033 0.00110
Co3 -0.00092 -0.00047 -0.00062
Co4 -0.00308 0.00147 0.00008
Tl1 -0.00087 -0.00004 0.00035
Tl2 -0.00124 -0.00057 -0.00054
Tl3 0.00908 0.01844 0.00721
Tl4 0.00000 0.00185 -0.00056
Rb1 0.00049 0.00037 -0.00021
Rb2 0.00003 0.00085 0.00121
Rb3 0.00007 0.00040 0.00017
Rb4 0.00206 0.00067 -0.00218
Cs1 0.00171 0.00002 0.00195
Cs2 -0.00150 -0.00026 -0.00049
Cs3 0.00204 0.00171 0.00068
Cs4 -0.00085 -0.00029 -0.00077

Cl10 moved by -0.01500 0.00008 -0.00013
Cl1 0.00002 -0.00050 0.00237
Cl2 0.00053 0.00099 -0.00030
Cl3 0.00106 -0.00058 -0.00021
Cl4 0.00151 0.00010 0.00030
Cl5 0.00103 -0.00447 0.00444
Cl6 -0.00013 -0.00078 0.00020
Cl7 -0.00255 0.00504 0.00208
Cl8 -0.00070 0.00062 0.00030
Cl9 0.00021 -0.00052 0.00000
Cl10 0.02346 0.02209 0.00504
Cl11 0.00127 -0.00155 0.00005
Cl12 0.00115 0.00034 0.00023
Cl13 -0.00033 -0.00073 0.00085
Cl14 -0.00315 0.00276 0.00035
Cl15 -0.00528 -0.00150 -0.00168
Cl16 -0.00020 -0.00070 -0.00129
Cl17 0.00005 -0.00012 0.00039
Cl18 0.00054 -0.00023 0.00140
Cl19 -0.00066 -0.00025 0.00058
Cl20 -0.00594 0.00055 -0.00052
Cl21 0.00067 -0.00047 -0.00376
Cl22 -0.00005 0.00071 -0.00049
Cl23 0.00030 -0.00129 -0.00054
Cl24 -0.00072 -0.00152 -0.00068
Co1 0.00038 -0.00142 -0.00115
Co2 -0.00170 -0.00031 -0.00131
Co3 0.00011 0.00039 0.00018
Co4 0.00340 -0.00110 -0.00052
Tl1 0.00053 0.00136 -0.00025
Tl2 -0.00123 -0.00001 -0.00035
Tl3 -0.00971 -0.01710 -0.00469
Tl4 0.00012 0.00188 0.00060
Rb1 -0.00013 0.00060 -0.00003
Rb2 0.00073 0.00009 -0.00162
Rb3 -0.00077 -0.00008 0.00102
Rb4 -0.00180 0.00001 0.00081
Cs1 -0.00142 0.00064 -0.00100
Cs2 -0.00062 -0.00001 -0.00049
Cs3 0.00028 -0.00340 -0.00057
Cs4 -0.00027 0.00048 0.00024

Cl10 moved by -0.00381 0.01451 0.00001
Cl1 0.00099 0.00101 -0.00127
Cl2 0.00034 0.00084 -0.00059
Cl3 0.00015 -0.00008 -0.00152
Cl4 0.00140 0.00026 0.00067
Cl5 0.00502 0.01124 -0.01123
Cl6 0.00116 -0.00020 0.00167
Cl7 -0.00810 0.00886 0.00357
Cl8 -0.00050 0.00047 -0.00132
Cl9 0.00027 0.00031 0.00009
Cl10 -0.01545 -0.08040 -0.01448
Cl11 0.00100 -0.00134 0.00123
Cl12 -0.00038 -0.00395 -0.00085
Cl13 0.00002 -0.00131 0.00097
Cl14 -0.00442 0.00159 0.00034
Cl15 0.00384 -0.00206 -0.00165
Cl16 0.00093 0.00027 -0.00065
Cl17 -0.00003 -0.00025 0.00053
Cl18 0.00045 0.00123 0.00083
Cl19 -0.00001 -0.00033 0.00094
Cl20 -0.00080 -0.00051 -0.00031
Cl21 0.00092 0.00119 0.00923
Cl22 -0.00005 0.00062 -0.00063
Cl23 0.00016 0.00036 -0.00086
Cl24 -0.00074 -0.00028 0.00037
Co1 0.00052 -0.00418 -0.00170
Co2 -0.00119 -0.00048 0.00260
Co3 -0.00108 -0.00035 -0.00152
Co4 0.00059 0.00323 -0.00031
Tl1 -0.00178 -0.00009 0.00014
Tl2 -0.00124 -0.00114 -0.00125
Tl3 0.01562 0.05544 0.01774
Tl4 0.00023 0.00081 0.00023
Rb1 0.00062 -0.00147 -0.00057
Rb2 0.00086 0.00171 -0.00014
Rb3 -0.00121 0.00274 -0.00010
Rb4 0.00082 0.00200 -0.00208
Cs1 -0.00002 0.00139 0.00140
Cs2 -0.00115 -0.00063 -0.00007
Cs3 0.00327 0.00365 0.00136
Cs4 -0.00105 -0.00015 -0.00078

Cl10 moved by 0.00381 -0.01451 -0.00001
Cl1 -0.00044 -0.00068 0.00339
Cl2 0.00032 0.00111 -0.00001
Cl3 0.00151 -0.00081 0.00028
Cl4 0.00171 -0.00016 -0.00129
Cl5 -0.00463 -0.01165 0.01224
Cl6 -0.00039 -0.00051 -0.00029
Cl7 0.00680 -0.00764 -0.00268
Cl8 -0.00128 0.00070 0.00117
Cl9 0.00026 -0.00131 0.00056
Cl10 0.01446 0.07930 0.01214
Cl11 0.00152 -0.00168 -0.00062
Cl12 0.00143 0.00232 0.00063
Cl13 0.00050 -0.00011 0.00023
Cl14 0.00447 0.00003 0.00019
Cl15 -0.00244 0.00134 -0.00108
Cl16 -0.00049 -0.00119 -0.00167
Cl17 0.00040 -0.00001 0.00057
Cl18 -0.00014 -0.00242 0.00158
Cl19 -0.00086 0.00004 0.00055
Cl20 -0.00232 0.00149 -0.00022
Cl21 -0.00179 -0.00031 -0.00952
Cl22 0.00037 0.00056 0.00021
Cl23 0.00147 -0.00232 -0.00029
Cl24 -0.00089 -0.00256 -0.00122
Co1 -0.00118 0.00322 0.00124
Co2 -0.00153 -0.00015 -0.00280
Co3 0.00027 0.00026 0.00108
Co4 -0.00029 -0.00288 -0.00015
Tl1 0.00143 0.00142 -0.00006
Tl2 -0.00124 0.00055 0.00035
Tl3 -0.01465 -0.05117 -0.01404
Tl4 -0.00011 0.00293 -0.00018
Rb1 -0.00025 0.00243 0.00032
Rb2 -0.00010 -0.00075 -0.00024
Rb3 0.00050 -0.00240 0.00127
Rb4 -0.00057 -0.00133 0.00077
Cs1 0.00032 -0.00073 -0.00045
Cs2 -0.00098 0.00035 -0.00092
Cs3 -0.00112 -0.00564 -0.00132
Cs4 -0.00006 0.00034 0.00026

Cl10 moved by -0.00328 -0.00759 0.01252
Cl1 -0.00077 -0.00145 0.00348
Cl2 0.00030 0.00062 0.00050
Cl3 0.00117 -0.00072 0.00018
Cl4 0.00146 0.00009 -0.00006
Cl5 -0.00381 -0.01287 0.00798
Cl6 0.00046 -0.00001 0.00062
Cl7 0.00072 -0.00022 -0.00078
Cl8 -0.00121 0.00032 0.00101
Cl9 0.00029 -0.00091 0.00037
Cl10 0.01131 0.03742 -0.01102
Cl11 0.00112 -0.00144 0.00043
Cl12 0.00090 0.00037 -0.00060
Cl13 0.00005 -0.00045 0.00047
Cl14 0.00049 0.00119 -0.00042
Cl15 -0.00124 -0.00002 -0.00217
Cl16 -0.00012 -0.00084 -0.00129
Cl17 0.00038 -0.00009 0.00087
Cl18 0.00005 -0.00128 0.00119
Cl19 -0.00043 -0.00014 0.00107
Cl20 -0.00321 0.00086 -0.00071
Cl21 0.00074 0.00369 0.00230
Cl22 0.00047 0.00040 0.00030
Cl23 0.00080 -0.00143 -0.00060
Cl24 -0.00063 -0.00133 -0.00047
Co1 -0.00022 0.00055 -0.00029
Co2 -0.00125 0.00032 -0.00264
Co3 -0.00024 -0.00015 -0.00027
Co4 0.00097 -0.00110 0.00028
Tl1 0.00116 0.00136 0.00000
Tl2 -0.00099 -0.00060 -0.00083
Tl3 -0.00690 -0.02013 -0.00055
Tl4 -0.00053 0.00208 -0.00063
Rb1 -0.00011 0.00153 0.00022
Rb2 0.00161 -0.00032 -0.00145
Rb3 -0.00054 -0.00091 0.00150
Rb4 -0.00110 -0.00064 0.00166
Cs1 0.00057 -0.00026 0.00165
Cs2 -0.00093 0.00018 -0.00059
Cs3 -0.00002 -0.00360 -0.00048
Cs4 -0.00076 -0.00010 -0.00024

Cl10 moved by 0.00328 0.00759 -0.01252
Cl1 0.00130 0.00173 -0.00132
Cl2 0.00036 0.00133 -0.00110
Cl3 0.00049 -0.00017 -0.00142
Cl4 0.00165 0.00001 -0.00058
Cl5 0.00418 0.01256 -0.00679
Cl6 0.00031 -0.00071 0.00075
Cl7 -0.00178 0.00117 0.00158
Cl8 -0.00057 0.00085 -0.00114
Cl9 0.00024 -0.00008 0.00029
Cl10 -0.01138 -0.03582 0.00964
Cl11 0.00141 -0.00158 0.00017
Cl12 0.00019 -0.00184 0.00043
Cl13 0.00047 -0.00098 0.00071
Cl14 -0.00055 0.00044 0.00095
Cl15 0.00262 -0.00068 -0.00056
Cl16 0.00057 -0.00007 -0.00103
Cl17 -0.00001 -0.00016 0.00024
Cl18 0.00025 0.00008 0.00123
Cl19 -0.00044 -0.00014 0.00041
Cl20 0.00004 0.00011 0.00017
Cl21 -0.00161 -0.00274 -0.00277
Cl22 -0.00015 0.00078 -0.00071
Cl23 0.00084 -0.00053 -0.00056
Cl24 -0.00099 -0.00151 -0.00038
Co1 -0.00045 -0.00147 -0.00015
Co2 -0.00147 -0.00095 0.00242
Co3 -0.00057 0.00006 -0.00016
Co4 -0.00065 0.00145 -0.00074
Tl1 -0.00151 -0.00004 0.00008
Tl2 -0.00148 0.00001 -0.00006
Tl3 0.00648 0.02137 0.00332
Tl4 0.00066 0.00165 0.00066
Rb1 0.00048 -0.00057 -0.00047
Rb2 -0.00084 0.00126 0.00105
Rb3 -0.00015 0.00123 -0.00030
Rb4 0.00146 0.00131 -0.00313
Cs1 -0.00022 0.00087 -0.00063
Cs2 -0.00119 -0.00045 -0.00040
Cs3 0.00233 0.00192 0.00056
Cs4 -0.00035 0.00029 -0.00028

Cl11 moved by 0.01500 -0.00008 0.00013
Cl1 0.00022 0.00044 0.00134
Cl2 0.00095 0.00148 -0.00036
Cl3 0.00167 0.00124 -0.00030
Cl4 0.00319 -0.00356 0.00485
Cl5 -0.00002 -0.00034 0.00046
Cl6 0.00901 0.00517 0.00189
Cl7 -0.00113 0.00073 0.00086
Cl8 -0.00137 0.00033 -0.00019
Cl9 0.00095 -0.00024 0.00039
Cl10 0.00006 0.00066 -0.00101
Cl11 -0.11406 0.01672 -0.03659
Cl12 0.00045 -0.00065 -0.00029
Cl13 -0.00050 -0.00124 0.00043
Cl14 -0.00053 0.00026 -0.00116
Cl15 0.00098 -0.00076 -0.00147
Cl16 0.00118 -0.00390 0.00480
Cl17 0.00096 0.00014 0.00046
Cl18 -0.00002 -0.00092 0.00115
Cl19 0.00573 -0.00420 0.00010
Cl20 -0.00173 0.00078 0.00015
Cl21 0.00011 0.00058 -0.00403
Cl22 0.00065 0.00046 -0.00024
Cl23 0.00170 -0.00123 0.00014
Cl24 0.00372 0.00068 -0.00015
Co1 -0.00008 -0.00002 -0.00231
Co2 -0.00086 -0.00106 -0.00035
Co3 0.09097 -0.02038 0.03151
Co4 0.00100 0.00087 -0.00002
Tl1 -0.00020 0.00214 -0.00018
Tl2 0.00407 0.00425 -0.00251
Tl3 0.00035 0.00033 0.00259
Tl4 -0.00493 0.00054 -0.00033
Rb1 0.00084 -0.00041 0.00105
Rb2 0.00082 0.00010 -0.00063
Rb3 -0.00047 -0.00071 0.00022
Rb4 -0.00123 0.00217 -0.00001
Cs1 0.00028 0.00064 0.00102
Cs2 -0.00106 -0.00046 -0.00090
Cs3 -0.00001 -0.00066 -0.00066
Cs4 -0.00167 0.00003 0.00025

Cl11 moved by -0.01500 0.00008 -0.00013
Cl1 0.00033 -0.00011 0.00077
Cl2 -0.00030 0.00049 -0.00025
Cl3 0.00001 -0.00215 -0.00095
Cl4 -0.00009 0.00372 -0.00558
Cl5 0.00030 -0.00028 0.00085
Cl6 -0.00812 -0.00581 -0.00047
Cl7 0.00004 0.00027 -0.00005
Cl8 -0.00040 0.00084 0.00004
Cl9 -0.00042 -0.00075 0.00028
Cl10 0.00008 0.00118 -0.00034
Cl11 0.11073 -0.01814 0.03472
Cl12 0.00063 -0.00083 0.00012
Cl13 0.00101 -0.00019 0.00074
Cl14 0.00050 0.00136 0.00169
Cl15 0.00044 0.00006 -0.00126
Cl16 -0.00076 0.00298 -0.00715
Cl17 -0.00059 -0.00041 0.00063
Cl18 0.00033 -0.00026 0.00127
Cl19 -0.00657 0.00389 0.00139
Cl20 -0.00143 0.00018 -0.00069
Cl21 -0.00099 0.00034 0.00360
Cl22 -0.00034 0.00070 -0.00018
Cl23 -0.00007 -0.00071 -0.00130
Cl24 -0.00549 -0.00357 -0.00069
Co1 -0.00059 -0.00092 0.00189
Co2 -0.00187 0.00041 0.00014
Co3 -0.08584 0.01857 -0.02933
Co4 -0.00069 -0.00051 -0.00042
Tl1 -0.00014 -0.00082 0.00026
Tl2 -0.00656 -0.00475 0.00156
Tl3 -0.00078 0.00086 -0.00014
Tl4 0.00506 0.00324 0.00038
Rb1 -0.00050 0.00136 -0.00128
Rb2 -0.00007 0.00084 0.00019
Rb3 -0.00015 0.00100 0.00103
Rb4 0.00145 -0.00148 -0.00127
Cs1 0.00000 0.00005 -0.00012
Cs2 -0.00106 0.00019 -0.00008
Cs3 0.00234 -0.00099 0.00077
Cs4 0.00057 0.00016 -0.00076

Cl11 moved by -0.00381 0.01451 0.00001
Cl1 0.00022 0.00037 0.00114
Cl2 0.00026 0.00148 -0.00035
Cl3 0.00256 0.00125 -0.00018
Cl4 -0.00129 0.00242 -0.00509
Cl5 0.00015 0.00000 0.00031
Cl6 0.00114 -0.00298 0.00136
Cl7 -0.00019 0.00015 0.00006
Cl8 -0.00134 0.00145 -0.00001
Cl9 0.00013 -0.00027 0.00036
Cl10 0.00011 0.00117 -0.00039
Cl11 0.04571 -0.02969 0.02054
Cl12 0.00078 -0.00153 -0.00137
Cl13 0.00087 0.00235 0.00295
Cl14 -0.00008 0.00043 0.00126
Cl15 0.00033 -0.00003 -0.00114
Cl16 -0.00293 0.00098 -0.00795
Cl17 0.00002 -0.00004 0.00068
Cl18 0.00004 -0.00015 0.00029
Cl19 -0.00701 0.00289 0.00161
Cl20 -0.00118 0.00019 0.00003
Cl21 -0.00071 -0.00052 0.00181
Cl22 0.00077 0.00327 0.00049
Cl23 0.00007 -0.00066 -0.00127
Cl24 -0.00182 -0.00282 -0.00056
Co1 -0.00025 -0.00065 0.00177
Co2 -0.00079 -0.00156 -0.00024
Co3 -0.03736 0.01556 -0.01341
Co4 -0.00011 0.00039 -0.00203
Tl1 0.00015 -0.00159 0.00028
Tl2 -0.00054 0.00361 -0.00213
Tl3 -0.00026 0.00125 0.00085
Tl4 0.00188 0.00078 -0.00022
Rb1 -0.00070 0.00121 0.00033
Rb2 0.00049 0.00194 0.00070
Rb3 -0.00066 0.00001 0.00053
Rb4 0.00121 0.00000 -0.00103
Cs1 0.00032 -0.00030 -0.00011
Cs2 -0.00148 -0.00035 0.00013
Cs3 0.00184 -0.00061 0.00040
Cs4 -0.00035 0.00060 -0.00038

Cl11 moved by 0.00381 -0.01451 -0.00001
Cl1 0.00033 -0.00004 0.00097
Cl2 0.00039 0.00048 -0.00026
Cl3 -0.00093 -0.00217 -0.00107
Cl4 0.00433 -0.00227 0.00434
Cl5 0.00013 -0.00062 0.00100
Cl6 -0.00044 0.00221 0.00001
Cl7 -0.00091 0.00085 0.00075
Cl8 -0.00044 -0.00027 -0.00013
Cl9 0.00041 -0.00071 0.00031
Cl10 0.00004 0.00067 -0.00096
Cl11 -0.04429 0.02604 -0.02025
Cl12 0.00030 0.00003 0.00118
Cl13 -0.00033 -0.00370 -0.00171
Cl14 0.00004 0.00118 -0.00073
Cl15 0.00108 -0.00067 -0.00159
Cl16 0.00337 -0.00183 0.00566
Cl17 0.00035 -0.00021 0.00042
Cl18 0.00026 -0.00103 0.00212
Cl19 0.00617 -0.00317 -0.00010
Cl20 -0.00197 0.00077 -0.00056
Cl21 -0.00018 0.00143 -0.00219
Cl22 -0.00046 -0.00208 -0.00090
Cl23 0.00156 -0.00129 0.00011
Cl24 0.00021 -0.00002 -0.00028
Co1 -0.00041 -0.00030 -0.00220
Co2 -0.00193 0.00091 0.00004
Co3 0.03773 -0.01543 0.01343
Co4 0.00042 0.00000 0.00156
Tl1 -0.00049 0.00289 -0.00019
Tl2 -0.00181 -0.00392 0.00106
Tl3 -0.00016 -0.00003 0.00161
Tl4 -0.00176 0.00293 0.00025
Rb1 0.00104 -0.00028 -0.00053
Rb2 0.00027 -0.00098 -0.00112
Rb3 0.00002 0.00028 0.00071
Rb4 -0.00100 0.00073 -0.00024
Cs1 -0.00004 0.00099 0.00101
Cs2 -0.00065 0.00006 -0.00111
Cs3 0.00049 -0.00104 -0.00027
Cs4 -0.00076 -0.00041 -0.00015

Cl11 moved by -0.00328 -0.00759 0.01252
Cl1 0.00040 0.00020 0.00101
Cl2 0.00024 0.00061 -0.00038
Cl3 -0.00027 -0.00186 -0.00127
Cl4 0.00459 -0.00220 0.00306
Cl5 0.00010 -0.00064 0.00103
Cl6 -0.00094 0.00056 -0.00186
Cl7 -0.00041 0.00049 0.00078
Cl8 -0.00043 0.00001 -0.00030
Cl9 0.00012 -0.00078 -0.00002
Cl10 0.00026 0.00173 -0.00001
Cl11 -0.01231 0.01669 -0.02912
Cl12 0.00001 -0.00126 0.00131
Cl13 0.00045 -0.00097 -0.00082
Cl14 -0.00020 0.00209 0.00214
Cl15 0.00001 0.00006 -0.00092
Cl16 0.00591 -0.00402 0.00633
Cl17 0.00022 -0.00027 0.00052
Cl18 0.00018 -0.00111 0.00235
Cl19 0.00154 -0.00079 -0.00055
Cl20 -0.00139 0.00089 -0.00009
Cl21 -0.00270 0.00076 0.00586
Cl22 -0.00061 -0.00177 -0.00091
Cl23 0.00156 -0.00134 0.00008
Cl24 -0.00183 -0.00147 -0.00084
Co1 -0.00063 -0.00005 -0.00164
Co2 -0.00196 0.00055 0.00011
Co3 0.01122 -0.00675 0.00996
Co4 -0.00036 -0.00167 -0.00018
Tl1 -0.00046 0.00235 0.00011
Tl2 -0.00391 -0.00504 0.00389
Tl3 -0.00025 0.00093 -0.00162
Tl4 0.00040 0.00368 0.00075
Rb1 0.00091 0.00055 -0.00015
Rb2 0.00083 0.00058 0.00220
Rb3 -0.00023 0.00026 0.00075
Rb4 0.00017 -0.00026 0.00000
Cs1 0.00025 0.00044 0.00037
Cs2 -0.00077 0.00017 -0.00154
Cs3 0.00056 -0.00114 -0.00031
Cs4 -0.00029 -0.00019 -0.00009

Cl11 moved by 0.00328 0.00759 -0.01252
Cl1 0.00016 0.00013 0.00110
Cl2 0.00042 0.00135 -0.00022
Cl3 0.00193 0.00097 0.00002
Cl4 -0.00157 0.00236 -0.00375
Cl5 0.00018 0.00002 0.00028
Cl6 0.00167 -0.00134 0.00323
Cl7 -0.00070 0.00051 0.00004
Cl8 -0.00135 0.00117 0.00016
Cl9 0.00040 -0.00020 0.00068
Cl10 -0.00012 0.00009 -0.00135
Cl11 0.01489 -0.02018 0.03019
Cl12 0.00109 -0.00023 -0.00151
Cl13 0.00006 -0.00047 0.00200
Cl14 0.00015 -0.00046 -0.00158
Cl15 0.00142 -0.00076 -0.00181
Cl16 -0.00538 0.00310 -0.00858
Cl17 0.00014 0.00002 0.00058
Cl18 0.00012 -0.00008 0.00005
Cl19 -0.00248 0.00053 0.00205
Cl20 -0.00177 0.00007 -0.00044
Cl21 0.00190 0.00012 -0.00640
Cl22 0.00093 0.00299 0.00050
Cl23 0.00008 -0.00060 -0.00124
Cl24 0.00021 -0.00137 0.00000
Co1 -0.00001 -0.00089 0.00119
Co2 -0.00077 -0.00119 -0.00031
Co3 -0.01217 0.00681 -0.01063
Co4 0.00066 0.00204 -0.00027
Tl1 0.00011 -0.00104 -0.00002
Tl2 0.00164 0.00496 -0.00506
Tl3 -0.00015 0.00028 0.00411
Tl4 -0.00025 0.00002 -0.00072
Rb1 -0.00062 0.00028 0.00007
Rb2 -0.00010 0.00034 -0.00266
Rb3 -0.00041 0.00003 0.00050
Rb4 0.00007 0.00095 -0.00129
Cs1 0.00003 0.00024 0.00052
Cs2 -0.00136 -0.00045 0.00056
Cs3 0.00177 -0.00050 0.00043
Cs4 -0.00083 0.00038 -0.00045

Cl12 moved by 0.01500 -0.00008 0.00013
Cl1 0.00074 0.00035 0.00120
Cl2 0.00072 0.00138 0.00017
Cl3 0.00112 -0.00045 -0.00039
Cl4 0.00196 0.00004 -0.00057
Cl5 -0.00123 0.00078 0.00498
Cl6 0.00012 -0.00019 0.00060
Cl7 0.00494 0.00157 0.00066
Cl8 -0.00111 0.00050 0.00013
Cl9 0.00046 -0.00053 0.00058
Cl10 -0.00053 -0.00017 -0.00109
Cl11 0.00117 -0.00130 -0.00022
Cl12 -0.02186 -0.02515 -0.00887
Cl13 0.00042 -0.00092 -0.00031
Cl14 -0.00035 0.00053 0.00002
Cl15 0.00234 -0.00386 -0.00278
Cl16 0.00076 0.00049 -0.00291
Cl17 0.00019 -0.00018 0.00089
Cl18 0.00392 -0.00310 0.00118
Cl19 -0.00059 -0.00001 0.00034
Cl20 -0.00115 0.00086 -0.00036
Cl21 -0.00138 0.00443 -0.00442
Cl22 0.00009 0.00065 0.00006
Cl23 0.00461 -0.00117 -0.00037
Cl24 -0.00060 -0.00167 -0.00007
Co1 -0.00343 0.00076 0.00021
Co2 -0.00177 -0.00063 -0.00067
Co3 -0.00009 -0.00026 0.00099
Co4 -0.00056 0.00077 0.00067
Tl1 -0.00039 0.00132 0.00177
Tl2 -0.00051 0.00004 0.00004
Tl3 0.00961 0.02054 0.00796
Tl4 -0.00010 0.00203 -0.00066
Rb1 0.00138 0.00059 0.00075
Rb2 -0.00020 0.00002 0.00005
Rb3 -0.00060 -0.00021 0.00013
Rb4 0.00011 0.00007 -0.00067
Cs1 0.00049 0.00024 0.00040
Cs2 -0.00021 0.00307 0.00037
Cs3 0.00071 -0.00093 0.00003
Cs4 0.00079 -0.00029 0.00018

Cl12 moved by -0.01500 0.00008 -0.00013
Cl1 -0.00018 -0.00002 0.00091
Cl2 -0.00005 0.00059 -0.00077
Cl3 0.00055 -0.00044 -0.00085
Cl4 0.00116 0.00006 -0.00006
Cl5 0.00154 -0.00137 -0.00362
Cl6 0.00065 -0.00053 0.00078
Cl7 -0.00615 -0.00061 0.00014
Cl8 -0.00067 0.00067 -0.00027
Cl9 0.00007 -0.00046 0.00008
Cl10 0.00068 0.00200 -0.00027
Cl11 0.00135 -0.00173 0.00082
Cl12 0.02270 0.02374 0.00868
Cl13 0.00010 -0.00050 0.00150
Cl14 0.00031 0.00109 0.00051
Cl15 -0.00093 0.00312 0.00004
Cl16 -0.00031 -0.00140 0.00058
Cl17 0.00018 -0.00008 0.00022
Cl18 -0.00370 0.00200 0.00123
Cl19 -0.00028 -0.00028 0.00114
Cl20 -0.00201 0.00011 -0.00017
Cl21 0.00054 -0.00347 0.00398
Cl22 0.00023 0.00053 -0.00047
Cl23 -0.00288 -0.00078 -0.00079
Cl24 -0.00102 -0.00117 -0.00077
Co1 0.00276 -0.00171 -0.00067
Co2 -0.00096 -0.00001 0.00045
Co3 -0.00072 0.00017 -0.00143
Co4 0.00087 -0.00040 -0.00112
Tl1 0.00006 0.00001 -0.00167
Tl2 -0.00197 -0.00063 -0.00092
Tl3 -0.00978 -0.01953 -0.00553
Tl4 0.00022 0.00171 0.00070
Rb1 -0.00102 0.00040 -0.00104
Rb2 0.00097 0.00093 -0.00046
Rb3 -0.00004 0.00050 0.00112
Rb4 0.00013 0.00061 -0.00062
Cs1 -0.00021 0.00045 0.00050
Cs2 -0.00193 -0.00330 -0.00134
Cs3 0.00161 -0.00071 0.00009
Cs4 -0.00184 0.00044 -0.00063

Cl12 moved by -0.00381 0.01451 0.00001
Cl1 0.00112 0.00071 0.00171
Cl2 0.00090 0.00111 0.00064
Cl3 0.00135 -0.00084 -0.00026
Cl4 0.00113 -0.00051 -0.00028
Cl5 0.00146 0.00022 0.01101
Cl6 0.00062 -0.00032 0.00045
Cl7 0.00256 -0.00087 0.00019
Cl8 -0.00129 0.00072 0.00082
Cl9 0.00003 -0.00067 0.00032
Cl10 -0.00081 -0.00215 -0.00162
Cl11 0.00137 -0.00232 -0.00059
Cl12 -0.01718 -0.08497 -0.01364
Cl13 -0.00001 -0.00050 0.00195
Cl14 0.00026 0.00251 0.00001
Cl15 -0.00600 0.00670 0.00151
Cl16 0.00145 0.00054 -0.00405
Cl17 0.00009 0.00060 0.00055
Cl18 -0.00497 0.00059 0.00128
Cl19 -0.00087 -0.00002 -0.00002
Cl20 -0.00213 0.00174 -0.00057
Cl21 0.00387 0.01115 -0.01255
Cl22 0.00011 0.00123 0.00043
Cl23 0.00143 -0.00194 -0.00072
Cl24 -0.00097 -0.00144 -0.00078
Co1 0.00016 0.00253 -0.00036
Co2 -0.00190 -0.00042 -0.00176
Co3 -0.00046 -0.00035 0.00235
Co4 0.00126 -0.00305 -0.00191
Tl1 0.00077 0.00241 0.00010
Tl2 -0.00041 0.00198 -0.00218
Tl3 0.01643 0.05771 0.01758
Tl4 0.00002 0.00120 -0.00006
Rb1 0.00049 0.00138 0.00147
Rb2 -0.00076 -0.00004 -0.00008
Rb3 -0.00087 -0.00017 0.00020
Rb4 0.00027 -0.00042 -0.00103
Cs1 0.00061 -0.00165 -0.00005
Cs2 0.00171 0.00602 0.00117
Cs3 0.00105 -0.00127 0.00050
Cs4 -0.00188 0.00287 -0.00169

Cl12 moved by 0.00381 -0.01451 -0.00001
Cl1 -0.00055 -0.00039 0.00041
Cl2 -0.00024 0.00084 -0.00124
Cl3 0.00032 -0.00005 -0.00099
Cl4 0.00198 0.00062 -0.00036
Cl5 -0.00119 -0.00079 -0.00984
Cl6 0.00015 -0.00039 0.00092
Cl7 -0.00366 0.00190 0.00062
Cl8 -0.00049 0.00045 -0.00095
Cl9 0.00050 -0.00032 0.00035
Cl10 0.00099 0.00413 0.00031
Cl11 0.00114 -0.00069 0.00121
Cl12 0.01956 0.08657 0.01443
Cl13 0.00053 -0.00091 -0.00078
Cl14 -0.00031 -0.00089 0.00052
Cl15 0.00759 -0.00758 -0.00430
Cl16 -0.00099 -0.00146 0.00172
Cl17 0.00027 -0.00084 0.00056
Cl18 0.00517 -0.00177 0.00113
Cl19 0.00001 -0.00027 0.00151
Cl20 -0.00101 -0.00077 0.00004
Cl21 -0.00486 -0.01043 0.01245
Cl22 0.00020 -0.00004 -0.00084
Cl23 0.00018 -0.00002 -0.00044
Cl24 -0.00065 -0.00139 -0.00006
Co1 -0.00080 -0.00345 -0.00008
Co2 -0.00083 -0.00021 0.00156
Co3 -0.00036 0.00026 -0.00280
Co4 -0.00095 0.00342 0.00148
Tl1 -0.00110 -0.00110 -0.00004
Tl2 -0.00207 -0.00257 0.00130
Tl3 -0.01838 -0.05984 -0.01635
Tl4 0.00010 0.00253 0.00009
Rb1 -0.00014 -0.00039 -0.00176
Rb2 0.00154 0.00098 -0.00032
Rb3 0.00024 0.00045 0.00104
Rb4 -0.00002 0.00111 -0.00026
Cs1 -0.00033 0.00234 0.00095
Cs2 -0.00364 -0.00593 -0.00205
Cs3 0.00127 -0.00037 -0.00037
Cs4 0.00084 -0.00273 0.00125

Cl12 moved by -0.00328 -0.00759 0.01252
Cl1 -0.00011 -0.00016 0.00089
Cl2 0.00037 0.00133 -0.00031
Cl3 0.00085 -0.00043 -0.00040
Cl4 0.00120 0.00024 -0.00091
Cl5 0.00139 0.00337 0.00347
Cl6 0.00045 -0.00077 0.00137
Cl7 -0.00240 0.00077 -0.00034
Cl8 -0.00104 0.00075 0.00015
Cl9 0.00030 -0.00056 0.00064
Cl10 0.00049 0.00223 -0.00105
Cl11 0.00105 -0.00231 0.00163
Cl12 0.01079 0.03898 -0.00825
Cl13 0.00010 -0.00024 0.00179
Cl14 -0.00016 0.00008 0.00034
Cl15 0.00191 -0.00111 -0.00241
Cl16 -0.00146 -0.00265 0.00221
Cl17 0.00029 -0.00055 0.00050
Cl18 0.00125 -0.00036 0.00046
Cl19 -0.00021 -0.00044 0.00154
Cl20 -0.00151 -0.00001 -0.00017
Cl21 -0.00412 -0.01170 0.00819
Cl22 0.00032 0.00068 -0.00026
Cl23 -0.00055 -0.00053 -0.00098
Cl24 -0.00060 -0.00170 0.00002
Co1 0.00023 -0.00197 0.00051
Co2 -0.00119 -0.00037 -0.00011
Co3 -0.00061 0.00082 -0.00284
Co4 0.00022 0.00134 -0.00038
Tl1 0.00116 -0.00054 -0.00141
Tl2 -0.00079 -0.00104 -0.00126
Tl3 -0.00767 -0.02330 -0.00246
Tl4 -0.00035 0.00220 -0.00052
Rb1 -0.00011 0.00051 -0.00005
Rb2 0.00128 0.00100 -0.00019
Rb3 -0.00056 -0.00003 0.00068
Rb4 0.00037 0.00014 -0.00092
Cs1 -0.00013 0.00144 0.00080
Cs2 -0.00215 -0.00290 -0.00134
Cs3 0.00133 -0.00052 -0.00009
Cs4 0.00036 -0.00167 0.00143

Cl12 moved by 0.00328 0.00759 -0.01252
Cl1 0.00067 0.00049 0.00122
Cl2 0.00029 0.00063 -0.00029
Cl3 0.00082 -0.00047 -0.00084
Cl4 0.00191 -0.00014 0.00027
Cl5 -0.00113 -0.00403 -0.00210
Cl6 0.00032 0.00006 0.00000
Cl7 0.00132 0.00024 0.00114
Cl8 -0.00075 0.00042 -0.00028
Cl9 0.00023 -0.00043 0.00003
Cl10 -0.00035 -0.00040 -0.00032
Cl11 0.00147 -0.00071 -0.00102
Cl12 -0.00962 -0.04015 0.00823
Cl13 0.00042 -0.00118 -0.00058
Cl14 0.00012 0.00154 0.00019
Cl15 -0.00053 0.00046 -0.00031
Cl16 0.00197 0.00181 -0.00461
Cl17 0.00007 0.00030 0.00060
Cl18 -0.00093 -0.00085 0.00196
Cl19 -0.00065 0.00015 -0.00005
Cl20 -0.00165 0.00098 -0.00036
Cl21 0.00316 0.01230 -0.00847
Cl22 -0.00001 0.00050 -0.00015
Cl23 0.00220 -0.00142 -0.00017
Cl24 -0.00102 -0.00114 -0.00087
Co1 -0.00090 0.00103 -0.00095
Co2 -0.00154 -0.00026 -0.00010
Co3 -0.00021 -0.00091 0.00241
Co4 0.00010 -0.00099 -0.00010
Tl1 -0.00151 0.00187 0.00150
Tl2 -0.00172 0.00045 0.00042
Tl3 0.00723 0.02440 0.00459
Tl4 0.00047 0.00155 0.00055
Rb1 0.00042 0.00052 -0.00030
Rb2 -0.00051 -0.00005 -0.00021
Rb3 -0.00008 0.00031 0.00056
Rb4 -0.00012 0.00053 -0.00038
Cs1 0.00041 -0.00074 0.00009
Cs2 0.00003 0.00265 0.00038
Cs3 0.00099 -0.00112 0.00020
Cs4 -0.00139 0.00182 -0.00189

Cl13 moved by 0.01500 -0.00008 0.00013
Cl1 0.00054 -0.00003 0.00148
Cl2 0.00101 0.00086 -0.00033
Cl3 0.00118 -0.00051 -0.00064
Cl4 0.00083 -0.00002 0.00000
Cl5 0.00055 -0.00049 0.00052
Cl6 0.00277 -0.00355 -0.00064
Cl7 -0.00030 0.00071 0.00069
Cl8 0.00132 -0.00189 0.00257
Cl9 0.00004 -0.00008 0.00023
Cl10 0.00066 0.00084 -0.00083
Cl11 0.00051 -0.00108 0.00059
Cl12 0.00070 -0.00097 -0.00037
Cl13 -0.03263 -0.00234 0.00802
Cl14 0.00000 0.00373 -0.00218
Cl15 0.00141 -0.00249 -0.00624
Cl16 0.00018 -0.00118 -0.00103
Cl17 0.00021 0.00010 0.00043
Cl18 0.00026 -0.00036 0.00113
Cl19 -0.00066 -0.00051 0.00087
Cl20 -0.00033 -0.00192 0.00500
Cl21 -0.00018 0.00021 -0.00050
Cl22 0.00078 0.00211 -0.00131
Cl23 0.00062 -0.00103 -0.00071
Cl24 -0.00045 -0.00081 -0.00025
Co1 -0.00010 -0.00075 -0.00044
Co2 -0.00235 -0.00023 -0.00031
Co3 0.00070 0.00140 -0.00033
Co4 0.00768 0.00393 -0.00736
Tl1 0.00152 -0.00044 -0.00044
Tl2 0.00023 -0.00008 -0.00105
Tl3 -0.00175 0.00108 0.00180
Tl4 -0.00040 0.00063 -0.00003
Rb1 0.00006 0.00016 -0.00023
Rb2 0.00023 0.00036 -0.00052
Rb3 0.00597 0.00121 0.00152
Rb4 0.00986 0.00347 0.00047
Cs1 0.00015 0.00032 0.00073
Cs2 -0.00087 0.00008 -0.00033
Cs3 0.00079 -0.00061 -0.00009
Cs4 -0.00073 0.00017 0.00013

Cl13 moved by -0.01500 0.00008 -0.00013
Cl1 0.00001 0.00035 0.00063
Cl2 -0.00036 0.00111 -0.00029
Cl3 0.00050 -0.00037 -0.00060
Cl4 0.00227 0.00012 -0.00064
Cl5 -0.00026 -0.00012 0.00080
Cl6 -0.00194 0.00275 0.00199
Cl7 -0.00082 0.00029 0.00013
Cl8 -0.00311 0.00309 -0.00276
Cl9 0.00049 -0.00090 0.00043
Cl10 -0.00052 0.00100 -0.00052
Cl11 0.00201 -0.00193 0.00003
Cl12 0.00039 -0.00052 0.00019
Cl13 0.03305 0.00084 -0.00633
Cl14 -0.00001 -0.00210 0.00271
Cl15 0.00006 0.00179 0.00353
Cl16 0.00027 0.00025 -0.00128
Cl17 0.00016 -0.00036 0.00066
Cl18 0.00005 -0.00083 0.00128
Cl19 -0.00021 0.00022 0.00062
Cl20 -0.00286 0.00286 -0.00549
Cl21 -0.00070 0.00070 0.00008
Cl22 -0.00046 -0.00090 0.00088
Cl23 0.00101 -0.00091 -0.00045
Cl24 -0.00118 -0.00204 -0.00059
Co1 -0.00055 -0.00020 0.00000
Co2 -0.00038 -0.00042 0.00010
Co3 -0.00150 -0.00147 -0.00013
Co4 -0.00721 -0.00339 0.00649
Tl1 -0.00184 0.00176 0.00052
Tl2 -0.00273 -0.00049 0.00019
Tl3 0.00130 0.00011 0.00066
Tl4 0.00053 0.00310 0.00008
Rb1 0.00031 0.00079 -0.00002
Rb2 0.00055 0.00059 0.00012
Rb3 -0.00608 -0.00080 -0.00021
Rb4 -0.01029 -0.00301 -0.00189
Cs1 0.00013 0.00037 0.00017
Cs2 -0.00125 -0.00036 -0.00065
Cs3 0.00153 -0.00103 0.00020
Cs4 -0.00039 0.00003 -0.00064

Cl13 moved by -0.00381 0.01451 0.00001
Cl1 0.00002 0.00050 0.00041
Cl2 0.00013 0.00065 -0.00025
Cl3 0.00078 -0.00016 -0.00064
Cl4 0.00196 -0.00006 -0.00007
Cl5 -0.00068 -0.00095 0.00129
Cl6 -0.00250 0.00215 0.00188
Cl7 -0.00061 0.00038 0.00056
Cl8 -0.00444 0.00267 -0.00345
Cl9 0.00086 -0.00023 -0.00001
Cl10 -0.00006 0.00035 -0.00069
Cl11 0.00094 0.00125 0.00155
Cl12 0.00029 -0.00053 0.00057
Cl13 0.00679 -0.03550 0.02718
Cl14 0.00300 0.00377 -0.00317
Cl15 -0.00050 -0.00117 0.00212
Cl16 -0.00061 0.00381 -0.00117
Cl17 0.00030 0.00009 0.00014
Cl18 0.00055 -0.00029 0.00122
Cl19 -0.00023 0.00100 -0.00009
Cl20 -0.00478 0.00052 -0.00523
Cl21 -0.00064 0.00058 0.00006
Cl22 0.00106 0.00161 -0.00154
Cl23 0.00168 -0.00079 0.00035
Cl24 -0.00068 -0.00087 -0.00037
Co1 -0.00118 -0.00046 -0.00064
Co2 -0.00007 -0.00034 0.00026
Co3 0.00052 -0.00294 0.00076
Co4 0.00195 0.01670 -0.02423
Tl1 -0.00196 0.00437 0.00115
Tl2 -0.00186 0.00152 0.00160
Tl3 0.00036 0.00121 0.00014
Tl4 -0.00052 0.00079 0.00075
Rb1 0.00036 -0.00039 -0.00028
Rb2 0.00041 0.00048 -0.00003
Rb3 -0.00062 0.00095 0.00040
Rb4 0.00026 0.00119 -0.00095
Cs1 -0.00007 0.00035 0.00117
Cs2 -0.00081 -0.00071 -0.00019
Cs3 0.00104 -0.00154 0.00008
Cs4 -0.00043 0.00008 -0.00065

Cl13 moved by 0.00381 -0.01451 -0.00001
Cl1 0.00053 -0.00017 0.00170
Cl2 0.00053 0.00131 -0.00035
Cl3 0.00089 -0.00072 -0.00060
Cl4 0.00115 0.00017 -0.00056
Cl5 0.00095 0.00032 0.00003
Cl6 0.00336 -0.00290 -0.00054
Cl7 -0.00050 0.00063 0.00025
Cl8 0.00258 -0.00146 0.00322
Cl9 -0.00032 -0.00075 0.00066
Cl10 0.00020 0.00149 -0.00067
Cl11 0.00156 -0.00433 -0.00098
Cl12 0.00079 -0.00095 -0.00074
Cl13 -0.00598 0.03335 -0.02637
Cl14 -0.00306 -0.00213 0.00372
Cl15 0.00196 0.00042 -0.00486
Cl16 0.00104 -0.00464 -0.00114
Cl17 0.00007 -0.00035 0.00096
Cl18 -0.00023 -0.00090 0.00119
Cl19 -0.00063 -0.00128 0.00156
Cl20 0.00161 0.00048 0.00470
Cl21 -0.00024 0.00034 -0.00047
Cl22 -0.00072 -0.00041 0.00110
Cl23 -0.00002 -0.00115 -0.00149
Cl24 -0.00095 -0.00196 -0.00047
Co1 0.00052 -0.00048 0.00019
Co2 -0.00265 -0.00030 -0.00047
Co3 -0.00134 0.00284 -0.00117
Co4 -0.00181 -0.01611 0.02425
Tl1 0.00150 -0.00263 -0.00096
Tl2 -0.00062 -0.00210 -0.00257
Tl3 -0.00078 0.00000 0.00232
Tl4 0.00064 0.00294 -0.00071
Rb1 0.00001 0.00135 0.00003
Rb2 0.00037 0.00047 -0.00036
Rb3 -0.00004 -0.00066 0.00084
Rb4 0.00002 -0.00048 -0.00034
Cs1 0.00035 0.00034 -0.00027
Cs2 -0.00131 0.00043 -0.00080
Cs3 0.00127 -0.00012 0.00004
Cs4 -0.00068 0.00011 0.00012

Cl13 moved by -0.00328 -0.00759 0.01252
Cl1 0.00065 -0.00038 0.00234
Cl2 0.00030 0.00113 -0.00027
Cl3 0.00096 -0.00078 -0.00068
Cl4 0.00302 0.00037 0.00010
Cl5 0.00014 0.00038 -0.00023
Cl6 -0.00017 0.00082 -0.00015
Cl7 -0.00055 0.00092 0.00053
Cl8 0.00382 -0.00258 0.00290
Cl9 0.00011 -0.00080 -0.00016
Cl10 -0.00029 0.00151 -0.00064
Cl11 0.00157 -0.00113 -0.00068
Cl12 -0.00015 0.00021 0.00123
Cl13 0.01569 0.04416 -0.10872
Cl14 -0.00452 -0.00650 0.00476
Cl15 -0.00641 0.00596 0.00689
Cl16 0.00070 -0.00206 -0.00178
Cl17 0.00003 -0.00087 0.00227
Cl18 -0.00011 -0.00142 0.00196
Cl19 -0.00048 -0.00027 0.00090
Cl20 0.00553 -0.00238 0.00671
Cl21 -0.00135 0.00198 0.00181
Cl22 -0.00199 -0.00339 0.00180
Cl23 0.00078 -0.00098 -0.00079
Cl24 -0.00089 -0.00151 -0.00046
Co1 -0.00036 -0.00031 -0.00124
Co2 -0.00294 -0.00001 -0.00091
Co3 -0.00091 -0.00023 0.00053
Co4 -0.00992 -0.03398 0.08011
Tl1 -0.00051 0.00047 0.00186
Tl2 -0.00296 -0.00186 0.00184
Tl3 0.00362 -0.00199 0.00044
Tl4 0.00081 0.00441 -0.00050
Rb1 0.00023 0.00156 0.00044
Rb2 -0.00002 -0.00008 -0.00118
Rb3 -0.00122 -0.00057 0.00197
Rb4 -0.00247 -0.00116 0.00061
Cs1 0.00064 0.00082 -0.00114
Cs2 -0.00116 0.00113 -0.00181
Cs3 0.00112 -0.00004 0.00043
Cs4 -0.00035 -0.00056 -0.00115

Cl13 moved by 0.00328 0.00759 -0.01252
Cl1 -0.00011 0.00071 -0.00022
Cl2 0.00036 0.00082 -0.00034
Cl3 0.00070 -0.00011 -0.00055
Cl4 0.00008 -0.00028 -0.00074
Cl5 0.00014 -0.00100 0.00153
Cl6 0.00092 -0.00152 0.00155
Cl7 -0.00055 0.00009 0.00026
Cl8 -0.00571 0.00382 -0.00310
Cl9 0.00041 -0.00019 0.00082
Cl10 0.00043 0.00032 -0.00072
Cl11 0.00094 -0.00188 0.00132
Cl12 0.00124 -0.00169 -0.00143
Cl13 -0.01453 -0.04324 0.10359
Cl14 0.00443 0.00804 -0.00418
Cl15 0.00779 -0.00661 -0.00955
Cl16 -0.00023 0.00112 -0.00055
Cl17 0.00034 0.00062 -0.00118
Cl18 0.00040 0.00024 0.00045
Cl19 -0.00040 -0.00001 0.00059
Cl20 -0.00863 0.00333 -0.00721
Cl21 0.00047 -0.00109 -0.00224
Cl22 0.00238 0.00469 -0.00229
Cl23 0.00085 -0.00097 -0.00036
Cl24 -0.00073 -0.00133 -0.00037
Co1 -0.00029 -0.00063 0.00082
Co2 0.00023 -0.00063 0.00069
Co3 0.00010 0.00012 -0.00098
Co4 0.00962 0.03192 -0.07406
Tl1 0.00016 0.00088 -0.00177
Tl2 0.00054 0.00122 -0.00294
Tl3 -0.00404 0.00319 0.00207
Tl4 -0.00067 -0.00071 0.00052
Rb1 0.00014 -0.00060 -0.00068
Rb2 0.00080 0.00103 0.00077
Rb3 0.00061 0.00086 -0.00073
Rb4 0.00270 0.00185 -0.00193
Cs1 -0.00036 -0.00013 0.00203
Cs2 -0.00097 -0.00141 0.00083
Cs3 0.00120 -0.00160 -0.00031
Cs4 -0.00077 0.00075 0.00062

Cl14 moved by 0.01500 -0.00008 0.00013
Cl1 0.00089 0.00016 0.00121
Cl2 0.00066 0.00088 -0.00002
Cl3 0.00090 -0.00031 -0.00034
Cl4 0.00149 0.00028 -0.00047
Cl5 -0.00026 -0.00042 0.00065
Cl6 0.00061 -0.00050 0.00041
Cl7 -0.00015 0.00073 0.00045
Cl8 -0.00103 0.00068 -0.00038
Cl9 0.00054 -0.00017 0.00035
Cl10 0.00319 -0.00280 -0.00151
Cl11 0.00073 -0.00170 -0.00013
Cl12 0.00022 -0.00054 -0.00022
Cl13 0.00025 0.00238 -0.00278
Cl14 -0.05661 -0.05036 0.00762
Cl15 -0.00244 0.00116 -0.00080
Cl16 0.00214 -0.00254 -0.00233
Cl17 0.00008 -0.00012 0.00162
Cl18 0.00197 0.00208 -0.00001
Cl19 -0.00031 -0.00035 0.00027
Cl20 0.00647 0.00376 0.00180
Cl21 -0.00056 0.00006 -0.00045
Cl22 0.00005 0.00073 -0.00024
Cl23 0.00150 -0.00091 -0.00043
Cl24 -0.00023 -0.00038 0.00042
Co1 -0.00146 -0.00167 -0.00020
Co2 -0.00147 -0.00037 -0.00030
Co3 -0.00061 0.00026 0.00102
Co4 0.04145 0.04580 -0.00360
Tl1 0.00000 0.00019 0.00019
Tl2 -0.00096 0.00001 0.00053
Tl3 0.00180 0.00240 0.00194
Tl4 -0.00034 0.00105 -0.00107
Rb1 0.00081 0.00032 -0.00033
Rb2 -0.00006 0.00018 -0.00077
Rb3 -0.00127 -0.00032 0.00088
Rb4 0.00103 0.00114 -0.00130
Cs1 0.00197 0.00036 -0.00139
Cs2 0.00087 -0.00019 0.00025
Cs3 -0.00124 -0.00098 -0.00001
Cs4 -0.00066 0.00004 -0.00049

Cl14 moved by -0.01500 0.00008 -0.00013
Cl1 -0.00035 0.00017 0.00091
Cl2 0.00000 0.00109 -0.00059
Cl3 0.00076 -0.00058 -0.00090
Cl4 0.00162 -0.00018 -0.00016
Cl5 0.00054 -0.00019 0.00066
Cl6 0.00015 -0.00022 0.00097
Cl7 -0.00096 0.00028 0.00036
Cl8 -0.00074 0.00048 0.00024
Cl9 -0.00001 -0.00082 0.00031
Cl10 -0.00313 0.00474 0.00017
Cl11 0.00178 -0.00132 0.00076
Cl12 0.00087 -0.00094 0.00004
Cl13 0.00023 -0.00381 0.00399
Cl14 0.05550 0.04962 -0.00711
Cl15 0.00387 -0.00194 -0.00196
Cl16 -0.00164 0.00157 0.00000
Cl17 0.00028 -0.00014 -0.00052
Cl18 -0.00168 -0.00331 0.00245
Cl19 -0.00056 0.00007 0.00122
Cl20 -0.00952 -0.00273 -0.00231
Cl21 -0.00032 0.00086 0.00005
Cl22 0.00026 0.00045 -0.00017
Cl23 0.00013 -0.00104 -0.00073
Cl24 -0.00140 -0.00247 -0.00127
Co1 0.00081 0.00073 -0.00024
Co2 -0.00126 -0.00027 0.00009
Co3 -0.00019 -0.00035 -0.00147
Co4 -0.04013 -0.04306 0.00297
Tl1 -0.00035 0.00114 -0.00010
Tl2 -0.00152 -0.00060 -0.00144
Tl3 -0.00226 -0.00123 0.00053
Tl4 0.00047 0.00269 0.00112
Rb1 -0.00045 0.00068 0.00010
Rb2 0.00083 0.00077 0.00036
Rb3 0.00065 0.00061 0.00037
Rb4 -0.00081 -0.00044 -0.00001
Cs1 -0.00172 0.00033 0.00236
Cs2 -0.00292 -0.00014 -0.00114
Cs3 0.00359 -0.00066 0.00013
Cs4 -0.00045 0.00015 -0.00003

Cl14 moved by -0.00381 0.01451 0.00001
Cl1 -0.00002 -0.00012 0.00099
Cl2 0.00015 0.00131 -0.00073
Cl3 0.00090 -0.00014 -0.00023
Cl4 0.00161 0.00027 -0.00079
Cl5 -0.00028 0.00068 0.00027
Cl6 0.00020 -0.00101 0.00076
Cl7 -0.00085 0.00124 0.00062
Cl8 -0.00120 0.00080 -0.00037
Cl9 0.00066 -0.00019 0.00045
Cl10 -0.00269 0.00215 -0.00037
Cl11 0.00085 -0.00197 0.00144
Cl12 0.00036 0.00083 0.00001
Cl13 0.00314 0.00219 -0.00396
Cl14 -0.03557 -0.07822 -0.00114
Cl15 -0.00082 0.01091 0.00221
Cl16 -0.00294 0.00168 0.00064
Cl17 0.00021 -0.00042 0.00122
Cl18 0.00241 0.00219 -0.00018
Cl19 -0.00068 0.00017 0.00097
Cl20 0.00099 -0.00078 0.00033
Cl21 -0.00072 0.00054 0.00026
Cl22 0.00031 0.00073 -0.00054
Cl23 0.00122 -0.00039 -0.00049
Cl24 -0.00046 -0.00126 0.00014
Co1 -0.00123 -0.00224 -0.00004
Co2 -0.00088 -0.00071 0.00022
Co3 0.00056 0.00077 -0.00174
Co4 0.03470 0.05171 -0.00427
Tl1 -0.00015 -0.00180 0.00043
Tl2 -0.00114 0.00020 0.00054
Tl3 0.00288 -0.00223 0.00076
Tl4 -0.00017 0.00162 -0.00083
Rb1 0.00098 0.00734 0.00235
Rb2 0.00031 0.00044 -0.00074
Rb3 -0.00079 -0.00028 0.00092
Rb4 0.00036 0.00184 -0.00061
Cs1 -0.00103 0.00161 0.00286
Cs2 -0.00112 0.00099 -0.00046
Cs3 0.00062 -0.00013 -0.00001
Cs4 -0.00070 -0.00028 -0.00089

Cl14 moved by 0.00381 -0.01451 -0.00001
Cl1 0.00058 0.00045 0.00112
Cl2 0.00051 0.00066 0.00013
Cl3 0.00077 -0.00075 -0.00102
Cl4 0.00149 -0.00017 0.00016
Cl5 0.00056 -0.00131 0.00104
Cl6 0.00057 0.00029 0.00062
Cl7 -0.00025 -0.00024 0.00020
Cl8 -0.00057 0.00037 0.00023
Cl9 -0.00014 -0.00080 0.00020
Cl10 0.00276 -0.00031 -0.00098
Cl11 0.00167 -0.00104 -0.00083
Cl12 0.00072 -0.00232 -0.00020
Cl13 -0.00260 -0.00363 0.00513
Cl14 0.03354 0.07857 0.00206
Cl15 0.00228 -0.01140 -0.00487
Cl16 0.00347 -0.00263 -0.00299
Cl17 0.00016 0.00016 -0.00013
Cl18 -0.00215 -0.00342 0.00262
Cl19 -0.00018 -0.00046 0.00050
Cl20 -0.00421 0.00171 -0.00088
Cl21 -0.00015 0.00037 -0.00068
Cl22 0.00000 0.00046 0.00012
Cl23 0.00042 -0.00155 -0.00068
Cl24 -0.00117 -0.00158 -0.00098
Co1 0.00058 0.00131 -0.00040
Co2 -0.00185 0.00007 -0.00043
Co3 -0.00137 -0.00086 0.00131
Co4 -0.03231 -0.04966 0.00363
Tl1 -0.00020 0.00313 -0.00033
Tl2 -0.00134 -0.00079 -0.00145
Tl3 -0.00329 0.00346 0.00172
Tl4 0.00030 0.00211 0.00089
Rb1 -0.00071 -0.00684 -0.00280
Rb2 0.00046 0.00052 0.00034
Rb3 0.00016 0.00057 0.00032
Rb4 -0.00015 -0.00112 -0.00075
Cs1 0.00131 -0.00095 -0.00196
Cs2 -0.00096 -0.00131 -0.00048
Cs3 0.00169 -0.00152 0.00013
Cs4 -0.00042 0.00048 0.00037

Cl14 moved by -0.00328 -0.00759 0.01252
Cl1 0.00014 0.00029 0.00127
Cl2 0.00054 0.00051 0.00030
Cl3 0.00086 -0.00051 -0.00068
Cl4 0.00158 -0.00026 0.00053
Cl5 0.00050 -0.00074 0.00054
Cl6 0.00017 0.00001 0.00082
Cl7 -0.00050 -0.00007 0.00022
Cl8 -0.00075 -0.00007 0.00073
Cl9 0.00004 -0.00064 0.00018
Cl10 0.00033 0.00163 -0.00122
Cl11 0.00046 -0.00066 0.00174
Cl12 0.00054 -0.00192 -0.00025
Cl13 -0.00330 -0.00681 0.00594
Cl14 0.04349 0.05888 -0.01791
Cl15 0.00251 -0.00431 -0.00454
Cl16 0.00043 -0.00018 -0.00203
Cl17 0.00044 0.00020 0.00122
Cl18 -0.00260 -0.00430 0.00252
Cl19 -0.00056 0.00022 0.00128
Cl20 -0.00455 0.00061 -0.00285
Cl21 -0.00040 0.00085 -0.00018
Cl22 0.00008 0.00016 0.00052
Cl23 0.00039 -0.00142 -0.00078
Cl24 -0.00074 -0.00085 -0.00040
Co1 0.00077 0.00149 -0.00071
Co2 -0.00152 0.00011 -0.00081
Co3 0.00056 -0.00131 -0.00005
Co4 -0.03344 -0.04493 0.00962
Tl1 -0.00033 0.00246 0.00000
Tl2 -0.00110 -0.00029 -0.00232
Tl3 -0.00210 0.00152 0.00179
Tl4 0.00006 0.00168 -0.00056
Rb1 -0.00019 -0.00037 0.00026
Rb2 0.00046 0.00029 -0.00001
Rb3 0.00049 0.00064 0.00048
Rb4 -0.00080 -0.00038 -0.00036
Cs1 -0.00230 0.00034 0.00483
Cs2 -0.00127 -0.00088 0.00036
Cs3 0.00211 -0.00119 0.00063
Cs4 -0.00051 0.00019 -0.00016

Cl14 moved by 0.00328 0.00759 -0.01252
Cl1 0.00041 0.00003 0.00084
Cl2 0.00012 0.00145 -0.00091
Cl3 0.00080 -0.00037 -0.00056
Cl4 0.00153 0.00036 -0.00117
Cl5 -0.00022 0.00012 0.00077
Cl6 0.00060 -0.00073 0.00056
Cl7 -0.00060 0.00107 0.00058
Cl8 -0.00103 0.00124 -0.00087
Cl9 0.00049 -0.00034 0.00048
Cl10 -0.00016 0.00018 -0.00014
Cl11 0.00207 -0.00237 -0.00114
Cl12 0.00054 0.00043 0.00006
Cl13 0.00389 0.00549 -0.00481
Cl14 -0.04485 -0.05915 0.01778
Cl15 -0.00108 0.00355 0.00182
Cl16 0.00000 -0.00072 -0.00028
Cl17 -0.00007 -0.00045 -0.00011
Cl18 0.00283 0.00302 -0.00008
Cl19 -0.00030 -0.00050 0.00021
Cl20 0.00133 0.00033 0.00233
Cl21 -0.00048 0.00007 -0.00024
Cl22 0.00024 0.00102 -0.00093
Cl23 0.00124 -0.00053 -0.00038
Cl24 -0.00088 -0.00198 -0.00044
Co1 -0.00142 -0.00241 0.00027
Co2 -0.00120 -0.00076 0.00059
Co3 -0.00137 0.00121 -0.00041
Co4 0.03526 0.04712 -0.00962
Tl1 -0.00001 -0.00115 0.00008
Tl2 -0.00137 -0.00029 0.00142
Tl3 0.00166 -0.00030 0.00071
Tl4 0.00006 0.00204 0.00059
Rb1 0.00056 0.00135 -0.00050
Rb2 0.00032 0.00066 -0.00039
Rb3 -0.00113 -0.00035 0.00076
Rb4 0.00098 0.00115 -0.00106
Cs1 0.00242 0.00040 -0.00366
Cs2 -0.00079 0.00056 -0.00128
Cs3 0.00021 -0.00046 -0.00051
Cs4 -0.00061 0.00000 -0.00036

Cl15 moved by 0.01500 -0.00008 0.00013
Cl1 0.00054 0.00023 0.00127
Cl2 0.00047 0.00112 0.00000
Cl3 0.00176 -0.00099 0.00001
Cl4 0.00169 0.00005 -0.00037
Cl5 0.00344 -0.00327 0.00615
Cl6 0.00045 -0.00057 0.00040
Cl7 0.00219 -0.00024 0.00016
Cl8 -0.00166 0.00062 -0.00019
Cl9 0.00041 -0.00046 0.00030
Cl10 0.00605 0.00568 0.00149
Cl11 0.00153 -0.00183 -0.00065
Cl12 0.00216 -0.00727 -0.00219
Cl13 0.00095 -0.00177 -0.00830
Cl14 -0.00318 -0.00160 0.00009
Cl15 -0.05204 0.02974 0.01242
Cl16 -0.00001 -0.00027 -0.00108
Cl17 0.00034 -0.00107 0.00379
Cl18 0.00052 -0.00080 0.00126
Cl19 -0.00087 0.00046 0.00023
Cl20 0.00561 -0.00432 -0.00005
Cl21 0.00392 0.00001 -0.00619
Cl22 0.00002 0.00006 -0.00030
Cl23 0.00161 0.00055 -0.00024
Cl24 -0.00061 -0.00093 -0.00010
Co1 -0.00162 -0.00014 -0.00004
Co2 -0.00105 -0.00031 -0.00084
Co3 -0.00014 0.00006 0.00066
Co4 0.01756 -0.01532 -0.00918
Tl1 0.00191 -0.00072 0.00039
Tl2 -0.00169 0.00107 0.00191
Tl3 0.01126 -0.00074 0.00181
Tl4 -0.00024 0.00207 -0.00174
Rb1 -0.00007 0.00179 -0.00035
Rb2 -0.00127 0.00010 -0.00074
Rb3 -0.00236 -0.00031 0.00071
Rb4 0.00134 -0.00033 -0.00118
Cs1 0.00090 -0.00067 0.00079
Cs2 -0.00076 0.00128 -0.00092
Cs3 0.00047 -0.00112 0.00005
Cs4 0.00046 0.00014 0.00074

Cl15 moved by -0.01500 0.00008 -0.00013
Cl1 0.00002 0.00010 0.00085
Cl2 0.00019 0.00083 -0.00061
Cl3 -0.00010 0.00011 -0.00126
Cl4 0.00142 0.00005 -0.00028
Cl5 -0.00322 0.00273 -0.00500
Cl6 0.00032 -0.00014 0.00097
Cl7 -0.00328 0.00124 0.00064
Cl8 -0.00010 0.00055 0.00005
Cl9 0.00011 -0.00053 0.00036
Cl10 -0.00606 -0.00399 -0.00290
Cl11 0.00098 -0.00119 0.00128
Cl12 -0.00109 0.00595 0.00205
Cl13 -0.00049 0.00033 0.00952
Cl14 0.00316 0.00334 0.00046
Cl15 0.05500 -0.02992 -0.01451
Cl16 0.00046 -0.00065 -0.00125
Cl17 0.00001 0.00081 -0.00270
Cl18 -0.00021 -0.00038 0.00115
Cl19 0.00001 -0.00076 0.00125
Cl20 -0.00872 0.00521 -0.00050
Cl21 -0.00489 0.00090 0.00596
Cl22 0.00029 0.00113 -0.00011
Cl23 0.00002 -0.00249 -0.00091
Cl24 -0.00102 -0.00191 -0.00075
Co1 0.00097 -0.00081 -0.00040
Co2 -0.00167 -0.00033 0.00063
Co3 -0.00068 -0.00015 -0.00111
Co4 -0.01673 0.01454 0.00804
Tl1 -0.00226 0.00206 -0.00032
Tl2 -0.00078 -0.00168 -0.00283
Tl3 -0.01335 0.00246 0.00071
Tl4 0.00038 0.00166 0.00179
Rb1 0.00044 -0.00085 0.00010
Rb2 0.00206 0.00086 0.00033
Rb3 0.00175 0.00059 0.00054
Rb4 -0.00111 0.00101 -0.00011
Cs1 -0.00064 0.00136 0.00012
Cs2 -0.00136 -0.00157 -0.00006
Cs3 0.00185 -0.00051 0.00007
Cs4 -0.00161 0.00004 -0.00128

Cl15 moved by -0.00381 0.01451 0.00001
Cl1 0.00020 0.00045 0.00060
Cl2 0.00032 0.00117 -0.00035
Cl3 0.00006 0.00009 -0.00112
Cl4 0.00180 0.00002 -0.00003
Cl5 -0.00282 0.00084 -0.00335
Cl6 0.00015 -0.00004 0.00128
Cl7 -0.00203 0.00060 0.00045
Cl8 -0.00085 0.00015 -0.00086
Cl9 0.00087 -0.00029 0.00017
Cl10 -0.00032 -0.00170 -0.00140
Cl11 0.00079 -0.00121 0.00106
Cl12 -0.00329 0.00731 0.00248
Cl13 -0.00207 -0.00178 0.00879
Cl14 0.00230 0.01289 0.00312
Cl15 0.04217 -0.06687 -0.03228
Cl16 -0.00006 0.00056 -0.00095
Cl17 -0.00050 0.00097 -0.00367
Cl18 0.00029 0.00025 0.00101
Cl19 0.00027 0.00041 0.00004
Cl20 -0.00798 0.00318 -0.00053
Cl21 -0.00287 -0.00043 0.00298
Cl22 0.00033 0.00090 -0.00039
Cl23 0.00211 0.00018 -0.00034
Cl24 -0.00074 -0.00174 -0.00051
Co1 -0.00091 -0.00069 -0.00061
Co2 -0.00137 -0.00070 0.00070
Co3 -0.00005 -0.00073 -0.00077
Co4 -0.02294 0.03830 0.01961
Tl1 -0.00099 0.00281 -0.00048
Tl2 -0.00084 -0.00120 -0.00267
Tl3 -0.00077 0.00442 0.00187
Tl4 -0.00052 0.00146 0.00248
Rb1 0.00045 -0.00134 -0.00010
Rb2 0.00132 0.00103 0.00034
Rb3 0.00109 0.00094 0.00030
Rb4 -0.00122 0.00096 -0.00174
Cs1 -0.00109 0.00019 0.00174
Cs2 -0.00088 -0.00210 0.00015
Cs3 0.00127 -0.00149 -0.00001
Cs4 -0.00069 0.00224 0.00299

Cl15 moved by 0.00381 -0.01451 -0.00001
Cl1 0.00036 -0.00012 0.00151
Cl2 0.00034 0.00079 -0.00026
Cl3 0.00160 -0.00098 -0.00012
Cl4 0.00131 0.00008 -0.00061
Cl5 0.00308 -0.00146 0.00460
Cl6 0.00062 -0.00067 0.00010
Cl7 0.00094 0.00040 0.00035
Cl8 -0.00093 0.00101 0.00072
Cl9 -0.00034 -0.00070 0.00049
Cl10 0.00049 0.00356 0.00006
Cl11 0.00173 -0.00181 -0.00044
Cl12 0.00425 -0.00856 -0.00259
Cl13 0.00257 0.00039 -0.00757
Cl14 -0.00238 -0.01148 -0.00267
Cl15 -0.04252 0.06871 0.03156
Cl16 0.00051 -0.00148 -0.00137
Cl17 0.00088 -0.00124 0.00482
Cl18 0.00001 -0.00144 0.00141
Cl19 -0.00114 -0.00068 0.00143
Cl20 0.00489 -0.00223 -0.00002
Cl21 0.00201 0.00131 -0.00339
Cl22 -0.00002 0.00028 -0.00002
Cl23 -0.00045 -0.00211 -0.00081
Cl24 -0.00088 -0.00110 -0.00034
Co1 0.00026 -0.00024 0.00018
Co2 -0.00135 0.00006 -0.00091
Co3 -0.00076 0.00063 0.00033
Co4 0.02541 -0.04064 -0.02207
Tl1 0.00067 -0.00142 0.00047
Tl2 -0.00163 0.00061 0.00176
Tl3 -0.00004 -0.00315 0.00062
Tl4 0.00065 0.00227 -0.00244
Rb1 -0.00008 0.00230 -0.00014
Rb2 -0.00055 -0.00008 -0.00074
Rb3 -0.00172 -0.00065 0.00094
Rb4 0.00146 -0.00028 0.00045
Cs1 0.00136 0.00048 -0.00084
Cs2 -0.00125 0.00182 -0.00114
Cs3 0.00105 -0.00015 0.00013
Cs4 -0.00041 -0.00203 -0.00343

Cl15 moved by -0.00328 -0.00759 0.01252
Cl1 0.00020 -0.00005 0.00121
Cl2 0.00056 0.00139 -0.00011
Cl3 0.00140 -0.00077 -0.00032
Cl4 0.00174 0.00027 -0.00031
Cl5 0.00275 -0.00109 0.00127
Cl6 0.00006 -0.00038 0.00096
Cl7 -0.00097 0.00072 0.00028
Cl8 -0.00005 0.00083 0.00105
Cl9 -0.00065 -0.00084 0.00048
Cl10 -0.00156 0.00042 -0.00191
Cl11 0.00132 -0.00139 0.00078
Cl12 0.00078 -0.00038 -0.00070
Cl13 -0.00290 0.00212 0.00772
Cl14 0.00038 -0.00148 -0.00231
Cl15 0.00873 -0.00012 -0.02575
Cl16 0.00059 -0.00179 -0.00143
Cl17 0.00141 -0.00207 0.00535
Cl18 0.00000 -0.00080 0.00118
Cl19 -0.00112 -0.00137 0.00231
Cl20 -0.00153 0.00123 -0.00131
Cl21 -0.00404 0.00154 0.00267
Cl22 -0.00026 -0.00013 0.00021
Cl23 0.00018 -0.00167 -0.00117
Cl24 -0.00078 -0.00126 0.00001
Co1 0.00016 -0.00064 -0.00009
Co2 -0.00211 -0.00009 -0.00040
Co3 -0.00062 0.00049 -0.00088
Co4 -0.00486 0.00270 0.00670
Tl1 -0.00090 0.00016 0.00228
Tl2 -0.00104 -0.00119 -0.00172
Tl3 0.00070 -0.00134 0.00389
Tl4 0.00117 0.00271 -0.00260
Rb1 0.00003 0.00080 0.00000
Rb2 0.00055 0.00054 -0.00020
Rb3 0.00020 -0.00003 0.00071
Rb4 -0.00055 -0.00036 -0.00096
Cs1 0.00093 0.00190 -0.00053
Cs2 -0.00128 0.00004 -0.00031
Cs3 0.00148 -0.00041 0.00015
Cs4 -0.00009 0.00178 0.00382

Cl15 moved by 0.00328 0.00759 -0.01252
Cl1 0.00035 0.00038 0.00090
Cl2 0.00009 0.00058 -0.00049
Cl3 0.00028 -0.00012 -0.00092
Cl4 0.00136 -0.00016 -0.00032
Cl5 -0.00250 0.00048 0.00005
Cl6 0.00072 -0.00034 0.00042
Cl7 -0.00014 0.00028 0.00054
Cl8 -0.00174 0.00032 -0.00120
Cl9 0.00119 -0.00014 0.00018
Cl10 0.00172 0.00142 0.00055
Cl11 0.00120 -0.00163 -0.00016
Cl12 0.00031 -0.00111 0.00051
Cl13 0.00348 -0.00361 -0.00663
Cl14 -0.00042 0.00316 0.00283
Cl15 -0.00742 -0.00109 0.02295
Cl16 -0.00015 0.00090 -0.00088
Cl17 -0.00099 0.00176 -0.00416
Cl18 0.00031 -0.00040 0.00123
Cl19 0.00026 0.00110 -0.00085
Cl20 -0.00166 -0.00026 0.00078
Cl21 0.00310 -0.00060 -0.00305
Cl22 0.00058 0.00130 -0.00063
Cl23 0.00146 -0.00026 0.00001
Cl24 -0.00084 -0.00158 -0.00085
Co1 -0.00081 -0.00030 -0.00035
Co2 -0.00061 -0.00056 0.00020
Co3 -0.00018 -0.00059 0.00044
Co4 0.00504 -0.00210 -0.00695
Tl1 0.00062 0.00137 -0.00244
Tl2 -0.00143 0.00060 0.00082
Tl3 -0.00101 0.00255 -0.00139
Tl4 -0.00106 0.00102 0.00264
Rb1 0.00034 0.00015 -0.00025
Rb2 0.00023 0.00041 -0.00020
Rb3 -0.00083 0.00032 0.00053
Rb4 0.00079 0.00104 -0.00035
Cs1 -0.00065 -0.00121 0.00144
Cs2 -0.00085 -0.00032 -0.00067
Cs3 0.00084 -0.00124 -0.00004
Cs4 -0.00101 -0.00151 -0.00425

Cl16 moved by 0.01500 -0.00008 0.00013
Cl1 0.00007 0.00018 0.00157
Cl2 0.00040 0.00117 -0.00033
Cl3 0.00112 -0.00019 -0.00025
Cl4 0.00175 -0.00016 0.00008
Cl5 -0.00009 0.00030 0.00047
Cl6 0.00017 0.00213 -0.00133
Cl7 -0.00028 0.00049 0.00040
Cl8 -0.00116 0.00049 -0.00028
Cl9 0.00075 -0.00057 0.00030
Cl10 0.00050 0.00177 -0.00046
Cl11 0.00227 -0.00458 0.00555
Cl12 0.00107 0.00062 -0.00112
Cl13 0.00022 -0.00160 0.00060
Cl14 0.00184 -0.00197 -0.00069
Cl15 0.00047 -0.00071 -0.00120
Cl16 -0.03602 -0.00452 0.01034
Cl17 0.00044 -0.00023 0.00038
Cl18 0.00090 -0.00082 0.00113
Cl19 0.00092 -0.00251 -0.00517
Cl20 -0.00219 0.00073 -0.00016
Cl21 -0.00043 0.00072 -0.00029
Cl22 0.00030 0.00033 -0.00039
Cl23 0.00225 -0.00229 0.00102
Cl24 -0.00017 -0.00151 -0.00056
Co1 -0.00113 -0.00040 -0.00042
Co2 -0.00108 -0.00059 -0.00051
Co3 0.00778 0.00529 -0.01061
Co4 0.00124 0.00161 -0.00032
Tl1 0.00197 -0.00119 -0.00059
Tl2 -0.00071 0.00031 -0.00034
Tl3 -0.00067 -0.00087 0.00128
Tl4 -0.00169 0.00237 0.00029
Rb1 0.00890 0.00192 0.00080
Rb2 0.00023 0.00031 -0.00052
Rb3 -0.00045 -0.00015 0.00053
Rb4 -0.00019 0.00051 -0.00077
Cs1 -0.00005 0.00044 0.00082
Cs2 -0.00065 -0.00009 -0.00093
Cs3 0.01197 0.00322 0.00166
Cs4 -0.00056 0.00002 0.00002

Cl16 moved by -0.01500 0.00008 -0.00013
Cl1 0.00049 0.00014 0.00055
Cl2 0.00026 0.00079 -0.00028
Cl3 0.00055 -0.00070 -0.00100
Cl4 0.00135 0.00026 -0.00071
Cl5 0.00037 -0.00092 0.00083
Cl6 0.00059 -0.00288 0.00272
Cl7 -0.00083 0.00052 0.00042
Cl8 -0.00061 0.00068 0.00014
Cl9 -0.00023 -0.00042 0.00035
Cl10 -0.00035 0.00008 -0.00089
Cl11 0.00030 0.00158 -0.00497
Cl12 0.00001 -0.00212 0.00095
Cl13 0.00030 0.00019 0.00058
Cl14 -0.00192 0.00365 0.00124
Cl15 0.00095 0.00001 -0.00154
Cl16 0.03686 0.00370 -0.01307
Cl17 -0.00007 -0.00003 0.00073
Cl18 -0.00059 -0.00038 0.00129
Cl19 -0.00185 0.00222 0.00664
Cl20 -0.00097 0.00023 -0.00037
Cl21 -0.00044 0.00020 -0.00011
Cl22 0.00001 0.00085 -0.00003
Cl23 -0.00061 0.00033 -0.00216
Cl24 -0.00146 -0.00133 -0.00030
Co1 0.00049 -0.00054 -0.00003
Co2 -0.00166 -0.00005 0.00030
Co3 -0.00880 -0.00555 0.01052
Co4 -0.00094 -0.00125 -0.00013
Tl1 -0.00234 0.00248 0.00068
Tl2 -0.00177 -0.00090 -0.00058
Tl3 0.00025 0.00207 0.00119
Tl4 0.00185 0.00136 -0.00023
Rb1 -0.00922 -0.00111 -0.00110
Rb2 0.00054 0.00064 0.00011
Rb3 -0.00018 0.00044 0.00072
Rb4 0.00043 0.00018 -0.00051
Cs1 0.00032 0.00024 0.00007
Cs2 -0.00146 -0.00020 -0.00009
Cs3 -0.00904 -0.00462 -0.00140
Cs4 -0.00056 0.00017 -0.00055

Cl16 moved by -0.00381 0.01451 0.00001
Cl1 0.00042 -0.00001 0.00141
Cl2 0.00070 0.00135 -0.00035
Cl3 0.00082 -0.00063 -0.00052
Cl4 0.00118 0.00037 -0.00100
Cl5 0.00081 0.00004 0.00024
Cl6 0.00315 0.00276 -0.00262
Cl7 -0.00052 0.00070 0.00032
Cl8 0.00013 0.00084 0.00112
Cl9 -0.00051 -0.00127 0.00088
Cl10 0.00019 0.00149 -0.00064
Cl11 -0.00226 -0.00021 -0.00568
Cl12 0.00133 0.00014 -0.00139
Cl13 -0.00040 0.00352 0.00101
Cl14 -0.00252 0.00317 0.00130
Cl15 0.00096 0.00081 -0.00225
Cl16 0.00489 -0.03408 0.02815
Cl17 0.00005 -0.00021 0.00065
Cl18 0.00002 -0.00090 0.00129
Cl19 -0.00168 -0.00139 0.00423
Cl20 -0.00177 0.00232 0.00044
Cl21 -0.00029 0.00068 -0.00072
Cl22 -0.00005 0.00073 0.00028
Cl23 -0.00145 -0.00009 -0.00258
Cl24 -0.00097 -0.00207 -0.00050
Co1 0.00070 -0.00045 0.00024
Co2 -0.00224 -0.00026 -0.00048
Co3 0.00262 0.01829 -0.02677
Co4 0.00098 -0.00280 0.00052
Tl1 -0.00277 0.00459 0.00068
Tl2 -0.00092 -0.00160 0.00010
Tl3 -0.00090 -0.00051 0.00218
Tl4 0.00046 0.00275 -0.00078
Rb1 -0.00038 0.00120 -0.00034
Rb2 0.00046 0.00060 0.00005
Rb3 -0.00011 -0.00078 0.00047
Rb4 0.00004 -0.00041 -0.00064
Cs1 0.00022 0.00035 0.00006
Cs2 -0.00131 0.00079 0.00149
Cs3 0.00165 0.00010 -0.00032
Cs4 -0.00075 0.00010 0.00047

Cl16 moved by 0.00381 -0.01451 -0.00001
Cl1 0.00013 0.00034 0.00070
Cl2 -0.00004 0.00061 -0.00026
Cl3 0.00084 -0.00025 -0.00073
Cl4 0.00193 -0.00027 0.00037
Cl5 -0.00055 -0.00065 0.00108
Cl6 -0.00235 -0.00350 0.00398
Cl7 -0.00058 0.00031 0.00050
Cl8 -0.00193 0.00034 -0.00128
Cl9 0.00106 0.00030 -0.00023
Cl10 -0.00006 0.00034 -0.00072
Cl11 0.00478 -0.00284 0.00625
Cl12 -0.00026 -0.00163 0.00124
Cl13 0.00093 -0.00503 0.00016
Cl14 0.00240 -0.00153 -0.00074
Cl15 0.00045 -0.00152 -0.00046
Cl16 -0.00481 0.03391 -0.02980
Cl17 0.00032 -0.00005 0.00046
Cl18 0.00029 -0.00028 0.00111
Cl19 0.00076 0.00115 -0.00271
Cl20 -0.00137 -0.00133 -0.00094
Cl21 -0.00059 0.00024 0.00032
Cl22 0.00037 0.00046 -0.00071
Cl23 0.00313 -0.00188 0.00146
Cl24 -0.00066 -0.00077 -0.00034
Co1 -0.00136 -0.00050 -0.00068
Co2 -0.00048 -0.00039 0.00029
Co3 -0.00321 -0.01855 0.02569
Co4 -0.00067 0.00319 -0.00101
Tl1 0.00260 -0.00374 -0.00070
Tl2 -0.00156 0.00102 -0.00099
Tl3 0.00049 0.00171 0.00028
Tl4 -0.00032 0.00097 0.00082
Rb1 0.00079 -0.00025 0.00011
Rb2 0.00031 0.00035 -0.00046
Rb3 -0.00053 0.00107 0.00077
Rb4 0.00021 0.00110 -0.00065
Cs1 0.00005 0.00034 0.00084
Cs2 -0.00081 -0.00110 -0.00247
Cs3 0.00064 -0.00177 0.00044
Cs4 -0.00037 0.00009 -0.00100

Cl16 moved by -0.00328 -0.00759 0.01252
Cl1 0.00074 0.00049 0.00135
Cl2 0.00006 0.00034 0.00018
Cl3 0.00070 -0.00014 -0.00072
Cl4 0.00221 -0.00045 0.00108
Cl5 -0.00012 -0.00082 0.00031
Cl6 -0.00302 -0.00662 0.00452
Cl7 -0.00055 0.00020 0.00040
Cl8 -0.00118 0.00052 -0.00071
Cl9 0.00029 0.00014 -0.00077
Cl10 -0.00003 0.00078 -0.00060
Cl11 0.00765 -0.00571 0.00755
Cl12 -0.00158 -0.00463 0.00229
Cl13 0.00073 -0.00261 -0.00021
Cl14 -0.00035 0.00188 -0.00027
Cl15 0.00074 -0.00063 -0.00109
Cl16 0.02080 0.04538 -0.11096
Cl17 -0.00044 0.00026 0.00168
Cl18 0.00002 -0.00039 0.00141
Cl19 -0.00824 0.00606 0.00921
Cl20 -0.00132 0.00060 -0.00068
Cl21 -0.00065 -0.00030 0.00161
Cl22 -0.00031 0.00129 0.00030
Cl23 0.00442 -0.00284 0.00162
Cl24 -0.00119 -0.00103 -0.00065
Co1 -0.00181 -0.00013 -0.00121
Co2 -0.00115 -0.00032 -0.00056
Co3 -0.01346 -0.03787 0.07974
Co4 -0.00053 0.00015 0.00028
Tl1 -0.00057 0.00145 0.00233
Tl2 -0.00165 0.00157 -0.00215
Tl3 0.00066 0.00338 0.00042
Tl4 0.00391 -0.00031 0.00043
Rb1 -0.00093 -0.00020 0.00100
Rb2 0.00016 0.00010 -0.00106
Rb3 -0.00026 0.00111 0.00122
Rb4 0.00008 0.00104 -0.00023
Cs1 0.00014 -0.00023 -0.00041
Cs2 -0.00194 0.00055 0.00429
Cs3 -0.00188 -0.00271 0.00089
Cs4 -0.00017 0.00065 -0.00179

Cl16 moved by 0.00328 0.00759 -0.01252
Cl1 -0.00019 -0.00016 0.00077
Cl2 0.00061 0.00162 -0.00079
Cl3 0.00096 -0.00074 -0.00051
Cl4 0.00091 0.00054 -0.00172
Cl5 0.00040 0.00020 0.00099
Cl6 0.00382 0.00598 -0.00319
Cl7 -0.00055 0.00080 0.00039
Cl8 -0.00059 0.00065 0.00058
Cl9 0.00024 -0.00112 0.00144
Cl10 0.00018 0.00105 -0.00076
Cl11 -0.00520 0.00271 -0.00698
Cl12 0.00260 0.00304 -0.00239
Cl13 -0.00022 0.00121 0.00141
Cl14 0.00033 -0.00028 0.00078
Cl15 0.00069 -0.00007 -0.00165
Cl16 -0.02126 -0.04920 0.11522
Cl17 0.00081 -0.00051 -0.00058
Cl18 0.00028 -0.00078 0.00100
Cl19 0.00743 -0.00640 -0.00781
Cl20 -0.00183 0.00035 0.00014
Cl21 -0.00023 0.00121 -0.00201
Cl22 0.00061 -0.00011 -0.00070
Cl23 -0.00272 0.00085 -0.00274
Cl24 -0.00043 -0.00181 -0.00018
Co1 0.00113 -0.00081 0.00079
Co2 -0.00158 -0.00033 0.00034
Co3 0.01357 0.04068 -0.08700
Co4 0.00083 0.00023 -0.00073
Tl1 0.00022 -0.00015 -0.00223
Tl2 -0.00081 -0.00217 0.00125
Tl3 -0.00108 -0.00215 0.00208
Tl4 -0.00379 0.00404 -0.00041
Rb1 0.00129 0.00116 -0.00124
Rb2 0.00062 0.00085 0.00066
Rb3 -0.00037 -0.00083 0.00002
Rb4 0.00016 -0.00035 -0.00106
Cs1 0.00014 0.00092 0.00131
Cs2 -0.00022 -0.00074 -0.00500
Cs3 0.00419 0.00106 -0.00075
Cs4 -0.00095 -0.00046 0.00126

Cl17 moved by 0.01500 -0.00008 0.00013
Cl1 0.00127 -0.00008 0.00066
Cl2 0.00001 0.00034 -0.00034
Cl3 0.00521 -0.00302 0.00266
Cl4 0.00172 0.00047 -0.00033
Cl5 0.00026 -0.00042 0.00100
Cl6 0.00027 -0.00074 0.00059
Cl7 -0.00037 0.00072 0.00021
Cl8 -0.00012 0.00057 -0.00011
Cl9 -0.00036 -0.00074 0.00045
Cl10 0.00020 0.00073 -0.00052
Cl11 0.00203 -0.00148 0.00057
Cl12 0.00055 -0.00084 -0.00001
Cl13 0.00028 -0.00059 0.00050
Cl14 -0.00011 0.00081 0.00056
Cl15 0.00089 -0.00105 -0.00025
Cl16 0.00048 -0.00053 -0.00187
Cl17 -0.02833 -0.00412 0.00291
Cl18 0.00036 -0.00010 0.00135
Cl19 0.00423 -0.00153 -0.00332
Cl20 -0.00129 0.00045 -0.00226
Cl21 0.00028 0.00040 0.00003
Cl22 -0.00080 0.00416 -0.00199
Cl23 0.00068 -0.00101 -0.00059
Cl24 -0.00184 0.00012 0.00184
Co1 -0.00041 -0.00092 0.00003
Co2 -0.00254 0.00140 0.00044
Co3 -0.00158 0.00168 0.00038
Co4 0.00071 0.00024 -0.00017
Tl1 -0.00032 0.00026 0.00044
Tl2 -0.00164 -0.00057 -0.00053
Tl3 -0.00063 0.00092 0.00068
Tl4 0.00464 0.00288 -0.00209
Rb1 0.00003 0.00025 -0.00063
Rb2 0.00956 0.00280 0.00001
Rb3 -0.00011 0.00021 0.00082
Rb4 -0.00002 0.00022 -0.00077
Cs1 0.00510 0.00239 0.00080
Cs2 -0.00017 -0.00117 -0.00087
Cs3 0.00122 -0.00075 0.00013
Cs4 0.00064 -0.00237 -0.00042

Cl17 moved by -0.01500 0.00008 -0.00013
Cl1 -0.00073 0.00040 0.00145
Cl2 0.00065 0.00162 -0.00026
Cl3 -0.00351 0.00209 -0.00383
Cl4 0.00139 -0.00036 -0.00030
Cl5 0.00002 -0.00020 0.00031
Cl6 0.00050 0.00002 0.00079
Cl7 -0.00074 0.00029 0.00061
Cl8 -0.00166 0.00060 -0.00002
Cl9 0.00089 -0.00025 0.00026
Cl10 -0.00006 0.00111 -0.00084
Cl11 0.00049 -0.00154 0.00004
Cl12 0.00053 -0.00064 -0.00017
Cl13 0.00024 -0.00083 0.00068
Cl14 0.00007 0.00080 -0.00003
Cl15 0.00052 0.00036 -0.00249
Cl16 -0.00004 -0.00039 -0.00044
Cl17 0.02838 0.00372 -0.00140
Cl18 -0.00006 -0.00109 0.00106
Cl19 -0.00515 0.00125 0.00488
Cl20 -0.00185 0.00051 0.00171
Cl21 -0.00114 0.00053 -0.00044
Cl22 0.00116 -0.00290 0.00157
Cl23 0.00096 -0.00094 -0.00056
Cl24 0.00018 -0.00302 -0.00273
Co1 -0.00024 -0.00002 -0.00049
Co2 -0.00018 -0.00203 -0.00066
Co3 0.00077 -0.00177 -0.00082
Co4 -0.00040 0.00013 -0.00027
Tl1 -0.00002 0.00106 -0.00035
Tl2 -0.00084 -0.00003 -0.00037
Tl3 0.00021 0.00026 0.00181
Tl4 -0.00448 0.00096 0.00169
Rb1 0.00034 0.00071 0.00039
Rb2 -0.00819 -0.00165 -0.00044
Rb3 -0.00052 0.00007 0.00043
Rb4 0.00026 0.00047 -0.00052
Cs1 -0.00516 -0.00185 0.00002
Cs2 -0.00196 0.00091 -0.00012
Cs3 0.00109 -0.00090 0.00000
Cs4 -0.00173 0.00256 -0.00012

Cl17 moved by -0.00381 0.01451 0.00001
Cl1 -0.00002 0.00004 0.00135
Cl2 0.00044 0.00226 -0.00020
Cl3 -0.00281 0.00024 -0.00297
Cl4 0.00225 0.00047 -0.00031
Cl5 0.00007 -0.00014 0.00026
Cl6 0.00003 -0.00023 0.00097
Cl7 -0.00042 0.00053 0.00028
Cl8 -0.00095 0.00074 -0.00019
Cl9 0.00021 -0.00168 0.00133
Cl10 0.00003 0.00084 -0.00075
Cl11 0.00133 -0.00137 0.00023
Cl12 0.00049 -0.00002 -0.00019
Cl13 0.00048 -0.00046 -0.00001
Cl14 0.00001 0.00052 0.00040
Cl15 -0.00022 0.00071 -0.00358
Cl16 0.00006 -0.00054 -0.00062
Cl17 0.00337 -0.03492 0.01739
Cl18 0.00033 -0.00037 0.00125
Cl19 -0.00186 -0.00097 0.00214
Cl20 -0.00143 0.00001 -0.00029
Cl21 -0.00068 0.00060 -0.00048
Cl22 0.00395 0.01034 -0.00498
Cl23 0.00086 -0.00054 -0.00091
Cl24 0.00045 -0.00067 0.00393
Co1 -0.00061 -0.00091 0.00008
Co2 -0.00085 -0.00149 -0.00028
Co3 0.00010 -0.00004 -0.00053
Co4 0.00020 0.00060 0.00082
Tl1 -0.00030 0.00083 0.00056
Tl2 -0.00164 -0.00147 -0.00061
Tl3 0.00024 0.00012 0.00200
Tl4 -0.00014 0.01096 -0.01760
Rb1 0.00002 0.00074 0.00002
Rb2 0.00019 0.00104 -0.00041
Rb3 -0.00007 -0.00026 0.00133
Rb4 -0.00004 -0.00005 -0.00068
Cs1 0.00117 0.00162 0.00039
Cs2 -0.00217 0.00523 0.00061
Cs3 0.00132 -0.00077 -0.00037
Cs4 -0.00335 0.00846 0.00062

Cl17 moved by 0.00381 -0.01451 -0.00001
Cl1 0.00058 0.00028 0.00077
Cl2 0.00023 -0.00028 -0.00040
Cl3 0.00448 -0.00111 0.00176
Cl4 0.00086 -0.00037 -0.00032
Cl5 0.00021 -0.00047 0.00104
Cl6 0.00074 -0.00049 0.00042
Cl7 -0.00069 0.00047 0.00054
Cl8 -0.00083 0.00044 0.00005
Cl9 0.00032 0.00070 -0.00064
Cl10 0.00011 0.00099 -0.00061
Cl11 0.00119 -0.00166 0.00038
Cl12 0.00059 -0.00148 0.00000
Cl13 0.00004 -0.00096 0.00119
Cl14 -0.00005 0.00109 0.00013
Cl15 0.00162 -0.00138 0.00080
Cl16 0.00039 -0.00037 -0.00171
Cl17 -0.00278 0.03435 -0.01627
Cl18 -0.00002 -0.00082 0.00116
Cl19 0.00105 0.00065 -0.00067
Cl20 -0.00173 0.00094 -0.00023
Cl21 -0.00020 0.00031 0.00007
Cl22 -0.00371 -0.00926 0.00468
Cl23 0.00079 -0.00141 -0.00026
Cl24 -0.00208 -0.00225 -0.00477
Co1 -0.00005 -0.00003 -0.00052
Co2 -0.00188 0.00083 0.00007
Co3 -0.00092 -0.00002 0.00010
Co4 0.00012 -0.00022 -0.00126
Tl1 -0.00005 0.00048 -0.00046
Tl2 -0.00083 0.00089 -0.00030
Tl3 -0.00064 0.00109 0.00049
Tl4 0.00022 -0.00699 0.01759
Rb1 0.00036 0.00021 -0.00026
Rb2 0.00053 -0.00010 0.00000
Rb3 -0.00056 0.00054 -0.00008
Rb4 0.00029 0.00075 -0.00061
Cs1 -0.00087 -0.00091 0.00050
Cs2 0.00013 -0.00586 -0.00176
Cs3 0.00099 -0.00088 0.00049
Cs4 0.00206 -0.00770 -0.00111

Cl17 moved by -0.00328 -0.00759 0.01252
Cl1 0.00005 0.00074 0.00008
Cl2 0.00038 0.00016 -0.00070
Cl3 0.00636 -0.00235 0.00042
Cl4 0.00070 -0.00056 -0.00108
Cl5 0.00030 -0.00069 0.00174
Cl6 0.00054 0.00011 0.00067
Cl7 -0.00084 0.00023 0.00061
Cl8 -0.00094 0.00038 -0.00019
Cl9 0.00054 0.00120 -0.00527
Cl10 0.00018 0.00104 -0.00034
Cl11 0.00088 -0.00151 0.00026
Cl12 0.00085 -0.00102 0.00000
Cl13 0.00002 -0.00127 0.00241
Cl14 0.00088 0.00177 0.00149
Cl15 0.00375 -0.00358 0.00300
Cl16 0.00007 -0.00035 -0.00007
Cl17 0.01118 0.03530 -0.09560
Cl18 0.00005 -0.00071 0.00120
Cl19 -0.00659 0.00220 0.00379
Cl20 -0.00448 0.00112 0.00564
Cl21 -0.00032 0.00005 -0.00069
Cl22 -0.00462 -0.01631 0.00336
Cl23 0.00067 -0.00132 -0.00027
Cl24 0.00198 0.00696 0.00482
Co1 -0.00005 0.00013 0.00008
Co2 -0.00171 0.00068 0.00169
Co3 0.00020 -0.00190 -0.00148
Co4 -0.00071 0.00020 -0.00473
Tl1 0.00023 0.00149 -0.00170
Tl2 -0.00044 0.00111 -0.00004
Tl3 -0.00187 0.00134 0.00054
Tl4 -0.00332 -0.01891 0.08130
Rb1 -0.00011 0.00051 -0.00116
Rb2 -0.00084 0.00001 0.00102
Rb3 -0.00055 0.00076 -0.00101
Rb4 -0.00023 -0.00032 -0.00109
Cs1 -0.00297 -0.00176 0.00134
Cs2 -0.00092 -0.00314 -0.00015
Cs3 0.00160 -0.00116 -0.00093
Cs4 0.00005 -0.00063 0.00103

Cl17 moved by 0.00328 0.00759 -0.01252
Cl1 0.00050 -0.00041 0.00203
Cl2 0.00029 0.00181 0.00008
Cl3 -0.00460 0.00144 -0.00166
Cl4 0.00241 0.00066 0.00043
Cl5 -0.00003 0.00008 -0.00043
Cl6 0.00022 -0.00083 0.00070
Cl7 -0.00027 0.00079 0.00020
Cl8 -0.00084 0.00080 0.00005
Cl9 0.00001 -0.00212 0.00571
Cl10 -0.00004 0.00080 -0.00102
Cl11 0.00164 -0.00152 0.00036
Cl12 0.00024 -0.00046 -0.00018
Cl13 0.00049 -0.00015 -0.00122
Cl14 -0.00093 -0.00017 -0.00096
Cl15 -0.00243 0.00297 -0.00584
Cl16 0.00039 -0.00057 -0.00224
Cl17 -0.01075 -0.03444 0.09158
Cl18 0.00025 -0.00047 0.00121
Cl19 0.00559 -0.00244 -0.00226
Cl20 0.00142 -0.00020 -0.00631
Cl21 -0.00055 0.00086 0.00028
Cl22 0.00478 0.01698 -0.00373
Cl23 0.00097 -0.00063 -0.00089
Cl24 -0.00355 -0.00963 -0.00561
Co1 -0.00061 -0.00108 -0.00051
Co2 -0.00101 -0.00133 -0.00188
Co3 -0.00102 0.00181 0.00102
Co4 0.00103 0.00018 0.00431
Tl1 -0.00058 -0.00019 0.00179
Tl2 -0.00202 -0.00168 -0.00085
Tl3 0.00148 -0.00015 0.00193
Tl4 0.00345 0.02167 -0.07584
Rb1 0.00048 0.00045 0.00092
Rb2 0.00168 0.00096 -0.00141
Rb3 -0.00009 -0.00048 0.00224
Rb4 0.00047 0.00100 -0.00020
Cs1 0.00322 0.00244 -0.00047
Cs2 -0.00121 0.00287 -0.00085
Cs3 0.00071 -0.00048 0.00104
Cs4 -0.00118 0.00085 -0.00154

Cl18 moved by 0.01500 -0.00008 0.00013
Cl1 0.00167 -0.00131 -0.00005
Cl2 0.00053 0.00086 -0.00054
Cl3 0.00079 -0.00071 -0.00107
Cl4 0.00087 0.00243 -0.00347
Cl5 0.00007 -0.00064 0.00039
Cl6 0.00084 -0.00048 0.00109
Cl7 -0.00350 0.00199 0.00097
Cl8 -0.00122 0.00049 -0.00010
Cl9 0.00025 -0.00043 0.00176
Cl10 -0.00032 0.00111 -0.00077
Cl11 0.00108 -0.00168 0.00021
Cl12 0.00440 -0.00505 -0.00037
Cl13 0.00037 -0.00028 0.00058
Cl14 0.00182 0.00364 -0.00079
Cl15 0.00108 -0.00012 -0.00132
Cl16 0.00097 -0.00040 -0.00108
Cl17 0.00039 0.00011 0.00063
Cl18 -0.05781 -0.04943 0.01405
Cl19 -0.00027 -0.00007 0.00106
Cl20 -0.00086 0.00050 -0.00012
Cl21 -0.00082 0.00046 -0.00015
Cl22 0.00048 0.00115 0.00036
Cl23 0.00901 0.00251 0.00087
Cl24 -0.00102 -0.00138 -0.00047
Co1 0.03961 0.04369 -0.00957
Co2 -0.00149 -0.00006 0.00098
Co3 -0.00075 -0.00013 -0.00038
Co4 -0.00108 -0.00102 -0.00036
Tl1 -0.00084 0.00016 -0.00074
Tl2 -0.00027 0.00083 -0.00166
Tl3 0.00191 0.00259 0.00189
Tl4 -0.00010 0.00160 -0.00110
Rb1 0.00269 0.00042 -0.00311
Rb2 0.00053 0.00014 -0.00008
Rb3 -0.00038 0.00005 0.00046
Rb4 0.00035 0.00034 0.00000
Cs1 0.00051 0.00096 0.00036
Cs2 -0.00343 -0.00038 -0.00076
Cs3 0.00538 -0.00207 0.00243
Cs4 -0.00146 -0.00037 -0.00002

Cl18 moved by -0.01500 0.00008 -0.00013
Cl1 -0.00114 0.00167 0.00218
Cl2 0.00014 0.00109 -0.00007
Cl3 0.00087 -0.00018 -0.00018
Cl4 0.00226 -0.00231 0.00281
Cl5 0.00020 0.00003 0.00092
Cl6 -0.00007 -0.00023 0.00028
Cl7 0.00238 -0.00091 -0.00012
Cl8 -0.00056 0.00069 -0.00004
Cl9 0.00028 -0.00055 -0.00109
Cl10 0.00046 0.00073 -0.00058
Cl11 0.00144 -0.00135 0.00040
Cl12 -0.00320 0.00345 0.00018
Cl13 0.00015 -0.00114 0.00060
Cl14 -0.00183 -0.00197 0.00129
Cl15 0.00034 -0.00058 -0.00142
Cl16 -0.00052 -0.00052 -0.00124
Cl17 -0.00003 -0.00037 0.00047
Cl18 0.05912 0.05047 -0.01177
Cl19 -0.00059 -0.00021 0.00043
Cl20 -0.00230 0.00047 -0.00041
Cl21 -0.00006 0.00045 -0.00025
Cl22 -0.00017 0.00004 -0.00077
Cl23 -0.00747 -0.00453 -0.00205
Cl24 -0.00060 -0.00146 -0.00037
Co1 -0.04117 -0.04691 0.00960
Co2 -0.00125 -0.00058 -0.00118
Co3 -0.00007 0.00004 -0.00006
Co4 0.00138 0.00138 -0.00009
Tl1 0.00049 0.00116 0.00083
Tl2 -0.00219 -0.00142 0.00076
Tl3 -0.00229 -0.00137 0.00059
Tl4 0.00023 0.00214 0.00113
Rb1 -0.00228 0.00053 0.00273
Rb2 0.00025 0.00080 -0.00032
Rb3 -0.00026 0.00023 0.00078
Rb4 -0.00010 0.00034 -0.00129
Cs1 -0.00024 -0.00032 0.00051
Cs2 0.00128 0.00009 -0.00023
Cs3 -0.00323 0.00055 -0.00248
Cs4 0.00034 0.00056 -0.00051

Cl18 moved by -0.00381 0.01451 0.00001
Cl1 -0.00188 0.00110 0.00268
Cl2 0.00020 0.00044 -0.00018
Cl3 0.00058 -0.00024 -0.00027
Cl4 0.00340 0.00195 -0.00488
Cl5 -0.00022 -0.00013 0.00113
Cl6 0.00002 0.00011 0.00000
Cl7 -0.00192 0.01104 0.00317
Cl8 -0.00100 0.00023 0.00069
Cl9 0.00042 -0.00084 0.00154
Cl10 -0.00017 0.00261 -0.00048
Cl11 0.00099 -0.00111 -0.00013
Cl12 -0.00284 0.00086 -0.00007
Cl13 0.00047 -0.00045 -0.00008
Cl14 0.00217 0.00361 -0.00091
Cl15 0.00041 0.00039 -0.00118
Cl16 -0.00018 -0.00084 -0.00123
Cl17 0.00062 0.00016 0.00074
Cl18 -0.03279 -0.08004 0.00520
Cl19 -0.00034 0.00009 0.00132
Cl20 -0.00124 0.00113 -0.00017
Cl21 -0.00095 0.00157 -0.00069
Cl22 0.00044 0.00065 0.00032
Cl23 0.00381 -0.00206 -0.00005
Cl24 -0.00071 -0.00147 -0.00083
Co1 0.03279 0.05086 -0.00989
Co2 -0.00078 0.00045 -0.00159
Co3 0.00020 -0.00041 0.00016
Co4 -0.00075 -0.00154 -0.00017
Tl1 -0.00033 0.00062 -0.00071
Tl2 -0.00012 -0.00002 0.00116
Tl3 0.00312 -0.00252 0.00085
Tl4 -0.00010 0.00207 -0.00112
Rb1 -0.00140 0.00185 0.00274
Rb2 0.00042 -0.00099 0.00020
Rb3 -0.00044 -0.00028 -0.00004
Rb4 0.00011 0.00026 0.00012
Cs1 0.00151 0.00941 0.00471
Cs2 -0.00153 0.00060 -0.00061
Cs3 -0.00098 0.00131 -0.00157
Cs4 -0.00101 -0.00040 0.00011

Cl18 moved by 0.00381 -0.01451 -0.00001
Cl1 0.00239 -0.00076 -0.00053
Cl2 0.00046 0.00152 -0.00043
Cl3 0.00107 -0.00065 -0.00096
Cl4 -0.00032 -0.00181 0.00426
Cl5 0.00050 -0.00048 0.00018
Cl6 0.00074 -0.00081 0.00138
Cl7 0.00077 -0.01025 -0.00239
Cl8 -0.00077 0.00095 -0.00082
Cl9 0.00011 -0.00014 -0.00087
Cl10 0.00031 -0.00076 -0.00088
Cl11 0.00153 -0.00191 0.00074
Cl12 0.00401 -0.00235 -0.00011
Cl13 0.00005 -0.00097 0.00126
Cl14 -0.00216 -0.00195 0.00142
Cl15 0.00100 -0.00108 -0.00155
Cl16 0.00063 -0.00008 -0.00108
Cl17 -0.00024 -0.00042 0.00037
Cl18 0.03514 0.08012 -0.00347
Cl19 -0.00052 -0.00037 0.00017
Cl20 -0.00191 -0.00016 -0.00036
Cl21 0.00007 -0.00064 0.00027
Cl22 -0.00012 0.00053 -0.00073
Cl23 -0.00211 0.00015 -0.00109
Cl24 -0.00091 -0.00137 -0.00001
Co1 -0.03556 -0.05350 0.00995
Co2 -0.00195 -0.00108 0.00137
Co3 -0.00100 0.00032 -0.00061
Co4 0.00105 0.00190 -0.00029
Tl1 -0.00002 0.00070 0.00079
Tl2 -0.00234 -0.00059 -0.00204
Tl3 -0.00355 0.00369 0.00164
Tl4 0.00023 0.00167 0.00113
Rb1 0.00177 -0.00085 -0.00300
Rb2 0.00036 0.00194 -0.00061
Rb3 -0.00019 0.00057 0.00129
Rb4 0.00013 0.00042 -0.00140
Cs1 -0.00113 -0.00827 -0.00356
Cs2 -0.00059 -0.00087 -0.00038
Cs3 0.00319 -0.00290 0.00160
Cs4 -0.00011 0.00058 -0.00063

Cl18 moved by -0.00328 -0.00759 0.01252
Cl1 0.00005 0.00087 0.00056
Cl2 0.00013 0.00137 -0.00015
Cl3 0.00069 -0.00004 -0.00014
Cl4 -0.00085 -0.00525 0.00586
Cl5 0.00025 -0.00003 0.00052
Cl6 0.00087 -0.00101 0.00164
Cl7 0.00136 -0.00424 -0.00270
Cl8 -0.00113 0.00126 0.00034
Cl9 0.00083 0.00014 0.00152
Cl10 0.00017 -0.00040 -0.00103
Cl11 0.00141 -0.00247 0.00121
Cl12 0.00098 -0.00002 -0.00072
Cl13 0.00005 -0.00100 0.00168
Cl14 -0.00280 -0.00307 0.00136
Cl15 0.00078 -0.00097 -0.00159
Cl16 0.00011 -0.00022 -0.00092
Cl17 0.00001 -0.00030 0.00050
Cl18 0.05055 0.06700 -0.02427
Cl19 -0.00029 -0.00027 0.00061
Cl20 -0.00198 -0.00003 -0.00046
Cl21 -0.00007 -0.00002 -0.00035
Cl22 0.00022 0.00115 -0.00010
Cl23 -0.00330 -0.00131 -0.00313
Cl24 -0.00082 -0.00171 0.00041
Co1 -0.04120 -0.05538 0.01608
Co2 -0.00064 -0.00143 -0.00016
Co3 -0.00077 0.00053 -0.00099
Co4 0.00136 0.00226 -0.00047
Tl1 -0.00009 0.00046 0.00048
Tl2 -0.00327 0.00034 -0.00272
Tl3 -0.00252 0.00151 0.00200
Tl4 -0.00002 0.00162 -0.00081
Rb1 -0.00274 0.00048 0.00495
Rb2 0.00035 0.00167 -0.00035
Rb3 -0.00026 0.00020 0.00084
Rb4 0.00023 0.00061 -0.00196
Cs1 -0.00025 -0.00009 0.00073
Cs2 -0.00010 -0.00054 0.00012
Cs3 0.00249 -0.00240 0.00217
Cs4 0.00024 0.00070 -0.00053

Cl18 moved by 0.00328 0.00759 -0.01252
Cl1 0.00052 -0.00056 0.00155
Cl2 0.00053 0.00060 -0.00046
Cl3 0.00097 -0.00085 -0.00111
Cl4 0.00390 0.00526 -0.00642
Cl5 0.00003 -0.00059 0.00080
Cl6 -0.00010 0.00029 -0.00026
Cl7 -0.00248 0.00529 0.00349
Cl8 -0.00065 -0.00009 -0.00047
Cl9 -0.00030 -0.00114 -0.00087
Cl10 -0.00003 0.00224 -0.00032
Cl11 0.00112 -0.00055 -0.00060
Cl12 0.00008 -0.00144 0.00054
Cl13 0.00048 -0.00041 -0.00050
Cl14 0.00284 0.00479 -0.00086
Cl15 0.00063 0.00028 -0.00113
Cl16 0.00035 -0.00070 -0.00140
Cl17 0.00036 0.00004 0.00060
Cl18 -0.04829 -0.06554 0.02719
Cl19 -0.00057 -0.00002 0.00087
Cl20 -0.00117 0.00099 -0.00007
Cl21 -0.00081 0.00093 -0.00006
Cl22 0.00009 0.00003 -0.00032
Cl23 0.00499 -0.00062 0.00196
Cl24 -0.00081 -0.00114 -0.00126
Co1 0.03843 0.05182 -0.01661
Co2 -0.00209 0.00079 -0.00004
Co3 -0.00005 -0.00061 0.00055
Co4 -0.00106 -0.00192 0.00001
Tl1 -0.00026 0.00086 -0.00039
Tl2 0.00080 -0.00094 0.00184
Tl3 0.00212 -0.00033 0.00047
Tl4 0.00015 0.00213 0.00085
Rb1 0.00332 0.00042 -0.00551
Rb2 0.00042 -0.00072 -0.00005
Rb3 -0.00037 0.00008 0.00040
Rb4 0.00002 0.00007 0.00067
Cs1 0.00053 0.00073 0.00014
Cs2 -0.00202 0.00026 -0.00111
Cs3 -0.00028 0.00081 -0.00212
Cs4 -0.00135 -0.00052 0.00001

Cl19 moved by 0.01500 -0.00008 0.00013
Cl1 0.00053 0.00015 0.00102
Cl2 0.00070 0.00078 -0.00023
Cl3 0.00360 -0.00119 -0.00080
Cl4 0.00188 0.00012 0.00000
Cl5 0.00032 -0.00025 0.00064
Cl6 -0.00257 -0.00348 0.00063
Cl7 0.00039 -0.00004 0.00110
Cl8 -0.00001 0.00221 0.00025
Cl9 0.00377 -0.00342 0.00587
Cl10 0.00030 0.00142 -0.00031
Cl11 0.00738 -0.00669 0.00116
Cl12 0.00039 -0.00125 -0.00016
Cl13 0.00004 -0.00057 0.00057
Cl14 0.00010 0.00058 0.00001
Cl15 0.00027 0.00026 -0.00192
Cl16 0.00168 -0.00129 -0.01063
Cl17 0.00495 -0.00037 -0.00574
Cl18 0.00032 -0.00045 0.00150
Cl19 -0.05800 0.03219 0.01636
Cl20 -0.00137 0.00021 -0.00130
Cl21 -0.00020 -0.00061 0.00328
Cl22 0.00182 -0.00625 -0.00210
Cl23 0.00019 -0.00090 -0.00061
Cl24 0.00488 0.00345 0.00154
Co1 -0.00010 -0.00051 -0.00100
Co2 -0.00283 0.00001 0.00000
Co3 0.01813 -0.01592 -0.00983
Co4 0.00048 0.00028 0.00075
Tl1 0.00186 -0.00104 0.00036
Tl2 -0.00093 0.00188 -0.00144
Tl3 -0.00051 0.00073 -0.00061
Tl4 0.01439 -0.00033 0.00055
Rb1 -0.00199 0.00004 -0.00022
Rb2 -0.00133 0.00006 -0.00065
Rb3 -0.00054 0.00149 0.00038
Rb4 -0.00057 -0.00011 -0.00069
Cs1 0.00119 0.00045 0.00154
Cs2 -0.00141 0.00079 0.00107
Cs3 0.00253 -0.00146 -0.00043
Cs4 0.00028 -0.00099 0.00010

Cl19 moved by -0.01500 0.00008 -0.00013
Cl1 0.00003 0.00017 0.00109
Cl2 -0.00004 0.00118 -0.00037
Cl3 -0.00195 0.00030 -0.00044
Cl4 0.00124 -0.00002 -0.00065
Cl5 -0.00003 -0.00036 0.00067
Cl6 0.00333 0.00263 0.00074
Cl7 -0.00148 0.00105 -0.00029
Cl8 -0.00176 -0.00106 -0.00039
Cl9 -0.00317 0.00237 -0.00505
Cl10 -0.00016 0.00042 -0.00105
Cl11 -0.00489 0.00374 -0.00053
Cl12 0.00070 -0.00024 -0.00002
Cl13 0.00048 -0.00084 0.00062
Cl14 -0.00014 0.00103 0.00052
Cl15 0.00115 -0.00095 -0.00081
Cl16 -0.00117 0.00040 0.00832
Cl17 -0.00448 0.00012 0.00665
Cl18 -0.00001 -0.00073 0.00092
Cl19 0.05564 -0.03311 -0.01561
Cl20 -0.00178 0.00074 0.00076
Cl21 -0.00066 0.00153 -0.00368
Cl22 -0.00150 0.00728 0.00165
Cl23 0.00144 -0.00105 -0.00055
Cl24 -0.00636 -0.00616 -0.00233
Co1 -0.00056 -0.00044 0.00055
Co2 0.00010 -0.00065 -0.00021
Co3 -0.01956 0.01712 0.01013
Co4 -0.00017 0.00008 -0.00120
Tl1 -0.00220 0.00232 -0.00025
Tl2 -0.00155 -0.00246 0.00054
Tl3 0.00008 0.00047 0.00308
Tl4 -0.01252 0.00352 -0.00054
Rb1 0.00234 0.00092 -0.00004
Rb2 0.00209 0.00089 0.00025
Rb3 -0.00009 -0.00119 0.00086
Rb4 0.00081 0.00078 -0.00061
Cs1 -0.00088 0.00024 -0.00063
Cs2 -0.00072 -0.00106 -0.00204
Cs3 -0.00019 -0.00019 0.00056
Cs4 -0.00138 0.00119 -0.00064

Cl19 moved by -0.00381 0.01451 0.00001
Cl1 0.00041 0.00014 0.00138
Cl2 0.00047 0.00179 -0.00048
Cl3 -0.00067 -0.00032 -0.00060
Cl4 0.00126 0.00028 -0.00084
Cl5 0.00078 -0.00014 0.00043
Cl6 0.00199 0.01244 0.00296
Cl7 -0.00129 0.00101 -0.00015
Cl8 0.00036 0.00190 0.00013
Cl9 -0.00267 0.00060 -0.00353
Cl10 0.00012 0.00063 -0.00083
Cl11 -0.00422 0.00182 -0.00048
Cl12 0.00071 -0.00046 -0.00028
Cl13 -0.00003 0.00030 0.00100
Cl14 -0.00026 0.00113 0.00085
Cl15 0.00142 0.00020 -0.00206
Cl16 -0.00248 -0.00215 0.00670
Cl17 -0.00240 -0.00122 0.00375
Cl18 0.00017 -0.00037 0.00116
Cl19 0.04645 -0.07058 -0.03323
Cl20 -0.00199 0.00081 0.00052
Cl21 -0.00125 0.00166 -0.00466
Cl22 -0.00358 0.00869 0.00201
Cl23 0.00092 -0.00129 -0.00121
Cl24 -0.00118 -0.00408 -0.00111
Co1 -0.00035 -0.00076 0.00061
Co2 -0.00185 -0.00054 -0.00047
Co3 -0.02824 0.04162 0.02248
Co4 0.00048 -0.00045 -0.00088
Tl1 -0.00130 0.00274 -0.00043
Tl2 -0.00071 -0.00301 0.00083
Tl3 -0.00080 0.00029 0.00378
Tl4 -0.00074 0.00544 0.00070
Rb1 0.00166 0.00122 -0.00029
Rb2 0.00135 0.00107 0.00027
Rb3 -0.00008 -0.00165 0.00067
Rb4 0.00028 -0.00016 -0.00069
Cs1 -0.00003 0.00252 0.00404
Cs2 -0.00066 -0.00080 -0.00194
Cs3 -0.00027 -0.00029 -0.00112
Cs4 -0.00179 0.00000 0.00099

Cl19 moved by 0.00381 -0.01451 -0.00001
Cl1 0.00015 0.00019 0.00074
Cl2 0.00019 0.00018 -0.00013
Cl3 0.00232 -0.00056 -0.00064
Cl4 0.00184 -0.00018 0.00020
Cl5 -0.00051 -0.00047 0.00088
Cl6 -0.00120 -0.01293 -0.00151
Cl7 0.00019 0.00000 0.00096
Cl8 -0.00216 -0.00075 -0.00028
Cl9 0.00323 -0.00158 0.00424
Cl10 0.00002 0.00120 -0.00052
Cl11 0.00668 -0.00483 0.00110
Cl12 0.00037 -0.00103 0.00010
Cl13 0.00055 -0.00172 0.00020
Cl14 0.00022 0.00049 -0.00032
Cl15 0.00000 -0.00090 -0.00066
Cl16 0.00296 0.00119 -0.00905
Cl17 0.00274 0.00099 -0.00265
Cl18 0.00014 -0.00081 0.00125
Cl19 -0.04539 0.06776 0.03271
Cl20 -0.00117 0.00015 -0.00105
Cl21 0.00036 -0.00074 0.00420
Cl22 0.00402 -0.00775 -0.00250
Cl23 0.00072 -0.00065 0.00006
Cl24 -0.00047 0.00122 0.00026
Co1 -0.00031 -0.00018 -0.00105
Co2 -0.00089 -0.00012 0.00026
Co3 0.02510 -0.03900 -0.02093
Co4 -0.00017 0.00083 0.00041
Tl1 0.00094 -0.00150 0.00062
Tl2 -0.00175 0.00242 -0.00172
Tl3 0.00039 0.00091 -0.00131
Tl4 0.00129 -0.00178 -0.00067
Rb1 -0.00129 -0.00026 0.00004
Rb2 -0.00058 -0.00011 -0.00068
Rb3 -0.00056 0.00193 0.00057
Rb4 -0.00004 0.00085 -0.00060
Cs1 0.00029 -0.00184 -0.00323
Cs2 -0.00146 0.00052 0.00097
Cs3 0.00258 -0.00134 0.00125
Cs4 0.00067 0.00021 -0.00152

Cl19 moved by -0.00328 -0.00759 0.01252
Cl1 0.00041 0.00039 0.00101
Cl2 0.00016 0.00079 -0.00035
Cl3 0.00040 -0.00023 -0.00078
Cl4 0.00151 -0.00012 -0.00021
Cl5 -0.00084 -0.00065 0.00083
Cl6 0.00089 -0.00293 -0.00173
Cl7 -0.00007 0.00021 0.00071
Cl8 -0.00165 -0.00028 -0.00072
Cl9 0.00271 -0.00122 0.00090
Cl10 0.00009 0.00109 -0.00024
Cl11 0.00144 -0.00082 -0.00066
Cl12 0.00017 -0.00147 0.00028
Cl13 0.00060 -0.00199 0.00015
Cl14 -0.00034 0.00081 0.00054
Cl15 0.00005 -0.00158 0.00024
Cl16 -0.00390 0.00245 0.00635
Cl17 -0.00355 0.00084 0.00335
Cl18 0.00035 -0.00020 0.00140
Cl19 0.00910 -0.00002 -0.02466
Cl20 -0.00151 0.00056 0.00020
Cl21 0.00092 -0.00155 0.00452
Cl22 0.00050 0.00078 -0.00090
Cl23 0.00146 -0.00085 0.00031
Cl24 -0.00238 -0.00193 -0.00155
Co1 -0.00096 -0.00029 -0.00046
Co2 -0.00080 -0.00052 0.00015
Co3 -0.00557 0.00251 0.00640
Co4 -0.00010 0.00068 -0.00081
Tl1 -0.00061 0.00022 0.00269
Tl2 -0.00159 -0.00002 -0.00012
Tl3 0.00088 0.00141 -0.00136
Tl4 0.00058 0.00018 0.00238
Rb1 0.00074 0.00033 -0.00001
Rb2 0.00058 0.00056 -0.00021
Rb3 -0.00046 0.00047 0.00075
Rb4 0.00041 0.00075 -0.00055
Cs1 0.00059 0.00219 0.00483
Cs2 -0.00088 -0.00062 -0.00116
Cs3 0.00047 -0.00156 -0.00027
Cs4 0.00018 0.00163 -0.00125

Cl19 moved by 0.00328 0.00759 -0.01252
Cl1 0.00015 -0.00007 0.00110
Cl2 0.00050 0.00118 -0.00025
Cl3 0.00126 -0.00065 -0.00046
Cl4 0.00159 0.00022 -0.00041
Cl5 0.00110 0.00004 0.00048
Cl6 -0.00012 0.00214 0.00312
Cl7 -0.00105 0.00080 0.00011
Cl8 -0.00013 0.00144 0.00058
Cl9 -0.00215 0.00023 -0.00024
Cl10 0.00004 0.00074 -0.00112
Cl11 0.00111 -0.00221 0.00127
Cl12 0.00092 -0.00001 -0.00046
Cl13 -0.00007 0.00054 0.00102
Cl14 0.00030 0.00080 -0.00001
Cl15 0.00136 0.00086 -0.00295
Cl16 0.00426 -0.00328 -0.00855
Cl17 0.00399 -0.00112 -0.00229
Cl18 -0.00004 -0.00100 0.00101
Cl19 -0.00984 0.00026 0.02622
Cl20 -0.00164 0.00040 -0.00073
Cl21 -0.00186 0.00252 -0.00502
Cl22 -0.00019 0.00040 0.00049
Cl23 0.00019 -0.00109 -0.00147
Cl24 0.00074 -0.00091 0.00071
Co1 0.00030 -0.00065 0.00001
Co2 -0.00193 -0.00012 -0.00035
Co3 0.00492 -0.00284 -0.00707
Co4 0.00040 -0.00029 0.00036
Tl1 0.00021 0.00090 -0.00236
Tl2 -0.00089 -0.00056 -0.00079
Tl3 -0.00128 -0.00022 0.00383
Tl4 -0.00059 0.00354 -0.00236
Rb1 -0.00037 0.00063 -0.00023
Rb2 0.00019 0.00039 -0.00020
Rb3 -0.00017 -0.00018 0.00050
Rb4 -0.00016 -0.00006 -0.00074
Cs1 -0.00034 -0.00158 -0.00403
Cs2 -0.00125 0.00034 0.00018
Cs3 0.00186 -0.00008 0.00040
Cs4 -0.00129 -0.00144 0.00070

Cl20 moved by 0.01500 -0.00008 0.00013
Cl1 0.00166 -0.00203 0.00470
Cl2 0.00030 0.00068 -0.00033
Cl3 0.00031 -0.00023 -0.00020
Cl4 0.00165 0.00031 0.00007
Cl5 0.00090 -0.00007 0.00072
Cl6 -0.00028 -0.00084 -0.00057
Cl7 0.00038 0.00247 0.00085
Cl8 0.00005 0.00028 0.00068
Cl9 0.00013 -0.00059 0.00004
Cl10 0.00445 0.00286 -0.00033
Cl11 0.00111 -0.00114 0.00072
Cl12 0.00097 -0.00121 -0.00017
Cl13 0.00152 -0.00373 0.00767
Cl14 0.00794 0.00558 0.00170
Cl15 0.00786 -0.00512 -0.00233
Cl16 -0.00039 -0.00083 -0.00124
Cl17 0.00048 0.00010 -0.00270
Cl18 0.00088 -0.00006 0.00124
Cl19 -0.00023 -0.00051 0.00066
Cl20 -0.11310 0.01552 -0.03575
Cl21 0.00035 0.00078 -0.00019
Cl22 -0.00006 0.00074 -0.00034
Cl23 0.00041 -0.00136 -0.00063
Cl24 -0.00077 -0.00166 -0.00082
Co1 0.00013 -0.00126 -0.00069
Co2 -0.00136 0.00011 -0.00202
Co3 0.00048 0.00053 -0.00014
Co4 0.08948 -0.01421 0.02980
Tl1 -0.00017 0.00220 -0.00029
Tl2 -0.00107 -0.00093 -0.00147
Tl3 -0.00577 -0.00048 0.00079
Tl4 0.00063 0.00151 0.00148
Rb1 -0.00008 -0.00046 -0.00050
Rb2 0.00084 0.00001 -0.00087
Rb3 0.00079 -0.00031 0.00136
Rb4 -0.00114 0.00053 -0.00135
Cs1 -0.00104 0.00021 0.00100
Cs2 0.00143 0.00179 -0.00134
Cs3 0.00069 0.00034 0.00046
Cs4 -0.00038 0.00046 0.00035

Cl20 moved by -0.01500 0.00008 -0.00013
Cl1 -0.00110 0.00232 -0.00253
Cl2 0.00035 0.00127 -0.00028
Cl3 0.00135 -0.00066 -0.00104
Cl4 0.00146 -0.00021 -0.00071
Cl5 -0.00062 -0.00053 0.00058
Cl6 0.00103 0.00013 0.00195
Cl7 -0.00149 -0.00144 -0.00004
Cl8 -0.00182 0.00089 -0.00081
Cl9 0.00040 -0.00040 0.00062
Cl10 -0.00418 -0.00098 -0.00103
Cl11 0.00141 -0.00188 -0.00010
Cl12 0.00012 -0.00026 -0.00001
Cl13 -0.00097 0.00231 -0.00647
Cl14 -0.00807 -0.00401 -0.00120
Cl15 -0.00648 0.00445 -0.00041
Cl16 0.00084 -0.00007 -0.00107
Cl17 -0.00011 -0.00036 0.00381
Cl18 -0.00057 -0.00113 0.00118
Cl19 -0.00063 0.00023 0.00083
Cl20 0.11622 -0.01593 0.03794
Cl21 -0.00123 0.00014 -0.00020
Cl22 0.00037 0.00045 -0.00008
Cl23 0.00122 -0.00060 -0.00052
Cl24 -0.00085 -0.00118 -0.00003
Co1 -0.00078 0.00032 0.00025
Co2 -0.00136 -0.00075 0.00180
Co3 -0.00129 -0.00062 -0.00032
Co4 -0.09559 0.01599 -0.03304
Tl1 -0.00017 -0.00089 0.00038
Tl2 -0.00140 0.00033 0.00056
Tl3 0.00536 0.00163 0.00167
Tl4 -0.00050 0.00223 -0.00141
Rb1 0.00045 0.00142 0.00025
Rb2 -0.00004 0.00096 0.00050
Rb3 -0.00139 0.00062 -0.00014
Rb4 0.00138 0.00015 0.00007
Cs1 0.00131 0.00048 -0.00012
Cs2 -0.00355 -0.00211 0.00038
Cs3 0.00169 -0.00202 -0.00036
Cs4 -0.00074 -0.00027 -0.00087

Cl20 moved by -0.00381 0.01451 0.00001
Cl1 -0.00129 0.00150 -0.00192
Cl2 0.00038 0.00127 -0.00083
Cl3 0.00111 -0.00062 -0.00089
Cl4 0.00152 0.00016 -0.00022
Cl5 -0.00003 -0.00019 0.00042
Cl6 0.00043 -0.00062 0.00192
Cl7 0.00112 0.00214 0.00083
Cl8 -0.00147 0.00089 -0.00067
Cl9 0.00027 -0.00005 0.00020
Cl10 -0.00110 -0.00059 -0.00097
Cl11 0.00158 -0.00181 0.00062
Cl12 0.00080 0.00073 0.00027
Cl13 -0.00232 -0.00055 -0.00544
Cl14 0.00111 -0.00081 0.00061
Cl15 -0.00573 0.00236 -0.00056
Cl16 0.00062 0.00150 0.00020
Cl17 0.00007 -0.00067 0.00185
Cl18 -0.00001 -0.00007 0.00101
Cl19 -0.00074 0.00021 0.00094
Cl20 0.04273 -0.02265 0.01830
Cl21 -0.00066 0.00029 0.00008
Cl22 0.00023 0.00038 -0.00064
Cl23 0.00056 -0.00021 -0.00063
Cl24 -0.00085 -0.00118 -0.00006
Co1 0.00008 -0.00158 -0.00038
Co2 -0.00139 -0.00072 0.00149
Co3 -0.00074 -0.00019 -0.00190
Co4 -0.03811 0.01330 -0.01348
Tl1 0.00010 -0.00117 0.00042
Tl2 -0.00154 0.00006 0.00012
Tl3 0.00185 0.00062 0.00130
Tl4 -0.00006 0.00176 -0.00033
Rb1 -0.00001 0.00024 -0.00012
Rb2 0.00063 0.00204 0.00102
Rb3 -0.00052 0.00185 -0.00011
Rb4 0.00066 0.00060 -0.00049
Cs1 0.00043 0.00069 0.00044
Cs2 -0.00079 0.00208 -0.00151
Cs3 0.00153 -0.00068 0.00000
Cs4 -0.00045 -0.00031 -0.00089

Cl20 moved by 0.00381 -0.01451 -0.00001
Cl1 0.00188 -0.00120 0.00410
Cl2 0.00028 0.00069 0.00022
Cl3 0.00055 -0.00027 -0.00035
Cl4 0.00159 -0.00006 -0.00042
Cl5 0.00031 -0.00042 0.00089
Cl6 0.00034 -0.00009 -0.00054
Cl7 -0.00219 -0.00111 -0.00002
Cl8 -0.00030 0.00028 0.00053
Cl9 0.00026 -0.00094 0.00045
Cl10 0.00124 0.00243 -0.00039
Cl11 0.00093 -0.00121 -0.00001
Cl12 0.00028 -0.00222 -0.00045
Cl13 0.00284 -0.00092 0.00662
Cl14 -0.00109 0.00247 -0.00008
Cl15 0.00710 -0.00306 -0.00217
Cl16 -0.00018 -0.00246 -0.00255
Cl17 0.00031 0.00041 -0.00077
Cl18 0.00032 -0.00111 0.00140
Cl19 -0.00012 -0.00050 0.00053
Cl20 -0.04521 0.02423 -0.01855
Cl21 -0.00022 0.00062 -0.00048
Cl22 0.00008 0.00081 0.00023
Cl23 0.00108 -0.00175 -0.00052
Cl24 -0.00078 -0.00167 -0.00079
Co1 -0.00074 0.00064 -0.00007
Co2 -0.00133 0.00007 -0.00171
Co3 -0.00008 0.00009 0.00147
Co4 0.03760 -0.01330 0.01269
Tl1 -0.00044 0.00251 -0.00033
Tl2 -0.00093 -0.00066 -0.00103
Tl3 -0.00226 0.00058 0.00118
Tl4 0.00019 0.00196 0.00038
Rb1 0.00038 0.00072 -0.00013
Rb2 0.00016 -0.00110 -0.00141
Rb3 -0.00007 -0.00153 0.00130
Rb4 -0.00043 0.00009 -0.00080
Cs1 -0.00016 0.00000 0.00046
Cs2 -0.00140 -0.00252 0.00063
Cs3 0.00087 -0.00104 0.00009
Cs4 -0.00067 0.00050 0.00037

Cl20 moved by -0.00328 -0.00759 0.01252
Cl1 0.00204 -0.00130 0.00329
Cl2 0.00014 0.00059 0.00046
Cl3 0.00104 -0.00062 -0.00028
Cl4 0.00176 0.00021 -0.00033
Cl5 0.00000 -0.00047 0.00053
Cl6 0.00033 0.00076 0.00219
Cl7 -0.00138 -0.00065 -0.00023
Cl8 -0.00024 0.00016 0.00054
Cl9 0.00024 -0.00089 0.00055
Cl10 -0.00061 0.00105 -0.00102
Cl11 0.00149 -0.00113 0.00047
Cl12 0.00018 -0.00164 -0.00035
Cl13 0.00545 -0.00290 0.00744
Cl14 -0.00165 0.00098 -0.00198
Cl15 0.00178 -0.00027 -0.00255
Cl16 0.00032 -0.00074 -0.00186
Cl17 -0.00160 -0.00040 0.00633
Cl18 0.00012 -0.00094 0.00120
Cl19 -0.00121 0.00025 0.00118
Cl20 -0.01502 0.01533 -0.02753
Cl21 -0.00035 0.00062 -0.00034
Cl22 -0.00016 -0.00047 0.00041
Cl23 0.00106 -0.00132 -0.00069
Cl24 -0.00058 -0.00058 0.00019
Co1 -0.00073 0.00017 -0.00003
Co2 -0.00153 0.00038 -0.00130
Co3 -0.00085 -0.00158 -0.00017
Co4 0.01321 -0.00608 0.01087
Tl1 -0.00044 0.00198 0.00002
Tl2 -0.00129 -0.00055 -0.00167
Tl3 0.00008 0.00117 0.00171
Tl4 0.00011 0.00289 -0.00288
Rb1 0.00021 0.00069 -0.00012
Rb2 0.00042 0.00028 0.00150
Rb3 -0.00055 -0.00105 0.00228
Rb4 -0.00035 -0.00002 -0.00081
Cs1 0.00036 0.00026 0.00049
Cs2 -0.00241 -0.00295 0.00204
Cs3 0.00097 -0.00108 0.00077
Cs4 -0.00035 -0.00010 -0.00035

Cl20 moved by 0.00328 0.00759 -0.01252
Cl1 -0.00145 0.00160 -0.00114
Cl2 0.00052 0.00138 -0.00107
Cl3 0.00064 -0.00027 -0.00096
Cl4 0.00134 -0.00011 -0.00031
Cl5 0.00028 -0.00014 0.00078
Cl6 0.00045 -0.00150 -0.00084
Cl7 0.00027 0.00166 0.00105
Cl8 -0.00153 0.00100 -0.00069
Cl9 0.00029 -0.00009 0.00011
Cl10 0.00076 0.00079 -0.00033
Cl11 0.00103 -0.00188 0.00015
Cl12 0.00091 0.00014 0.00016
Cl13 -0.00503 0.00150 -0.00631
Cl14 0.00165 0.00067 0.00250
Cl15 -0.00030 -0.00046 -0.00018
Cl16 0.00013 -0.00017 -0.00045
Cl17 0.00191 0.00015 -0.00511
Cl18 0.00020 -0.00025 0.00121
Cl19 0.00033 -0.00054 0.00031
Cl20 0.01155 -0.01417 0.02670
Cl21 -0.00052 0.00030 -0.00008
Cl22 0.00047 0.00165 -0.00082
Cl23 0.00058 -0.00061 -0.00048
Cl24 -0.00104 -0.00225 -0.00103
Co1 0.00008 -0.00111 -0.00041
Co2 -0.00120 -0.00103 0.00109
Co3 0.00004 0.00150 -0.00029
Co4 -0.01261 0.00628 -0.01105
Tl1 0.00010 -0.00065 0.00006
Tl2 -0.00118 -0.00004 0.00077
Tl3 -0.00052 0.00004 0.00077
Tl4 0.00001 0.00084 0.00290
Rb1 0.00016 0.00026 -0.00012
Rb2 0.00038 0.00070 -0.00186
Rb3 0.00005 0.00153 -0.00128
Rb4 0.00059 0.00071 -0.00049
Cs1 -0.00008 0.00043 0.00041
Cs2 0.00019 0.00240 -0.00286
Cs3 0.00134 -0.00056 -0.00065
Cs4 -0.00077 0.00030 -0.00017

Cl21 moved by 0.01500 -0.00008 0.00013
Cl1 0.00029 0.00063 0.00098
Cl2 0.00054 0.00145 -0.00017
Cl3 0.00102 -0.00025 -0.00081
Cl4 0.00217 -0.00026 -0.00069
Cl5 -0.00041 -0.00053 0.00070
Cl6 0.00020 -0.00024 0.00098
Cl7 0.00348 -0.00203 0.00361
Cl8 -0.00101 0.00050 -0.00013
Cl9 0.00037 -0.00059 0.00062
Cl10 -0.00101 0.00213 0.00119
Cl11 0.00179 -0.00163 -0.00229
Cl12 -0.00046 0.00330 -0.00206
Cl13 0.00053 -0.00084 -0.00050
Cl14 -0.00014 0.00049 0.00009
Cl15 0.00512 -0.00169 -0.00532
Cl16 0.00023 -0.00031 -0.00129
Cl17 0.00089 -0.00020 0.00084
Cl18 -0.00023 -0.00123 0.00116
Cl19 -0.00018 -0.00096 0.00205
Cl20 -0.00079 0.00047 0.00003
Cl21 -0.02714 -0.00365 0.00235
Cl22 0.00015 0.00039 -0.00013
Cl23 0.00161 -0.00097 -0.00067
Cl24 -0.00064 -0.00160 -0.00025
Co1 -0.00138 0.00123 0.00023
Co2 -0.00146 -0.00077 0.00022
Co3 0.00028 -0.00009 -0.00017
Co4 -0.00100 0.00177 0.00055
Tl1 -0.00030 0.00036 0.00048
Tl2 -0.00018 -0.00016 0.00017
Tl3 0.00437 0.00145 -0.00049
Tl4 -0.00040 0.00225 -0.00054
Rb1 0.00037 0.00052 0.00011
Rb2 0.00879 0.00236 0.00006
Rb3 -0.00042 -0.00007 0.00018
Rb4 0.00013 0.00042 -0.00055
Cs1 0.00143 -0.00205 0.00027
Cs2 -0.00132 -0.00041 -0.00058
Cs3 0.00106 -0.00094 -0.00008
Cs4 0.00364 0.00176 -0.00011

Cl21 moved by -0.01500 0.00008 -0.00013
Cl1 0.00026 -0.00031 0.00113
Cl2 0.00012 0.00051 -0.00043
Cl3 0.00064 -0.00065 -0.00043
Cl4 0.00094 0.00038 0.00005
Cl5 0.00069 -0.00008 0.00058
Cl6 0.00056 -0.00048 0.00040
Cl7 -0.00462 0.00307 -0.00287
Cl8 -0.00077 0.00067 -0.00001
Cl9 0.00016 -0.00040 0.00004
Cl10 0.00119 -0.00024 -0.00249
Cl11 0.00072 -0.00140 0.00294
Cl12 0.00149 -0.00487 0.00189
Cl13 -0.00001 -0.00058 0.00168
Cl14 0.00010 0.00113 0.00044
Cl15 -0.00365 0.00099 0.00252
Cl16 0.00022 -0.00061 -0.00102
Cl17 -0.00053 -0.00007 0.00027
Cl18 0.00054 0.00005 0.00125
Cl19 -0.00068 0.00066 -0.00055
Cl20 -0.00237 0.00050 -0.00056
Cl21 0.02666 0.00472 -0.00315
Cl22 0.00016 0.00079 -0.00029
Cl23 0.00003 -0.00097 -0.00049
Cl24 -0.00098 -0.00124 -0.00058
Co1 0.00072 -0.00218 -0.00067
Co2 -0.00127 0.00013 -0.00042
Co3 -0.00109 0.00000 -0.00030
Co4 0.00131 -0.00139 -0.00101
Tl1 -0.00004 0.00096 -0.00040
Tl2 -0.00230 -0.00045 -0.00106
Tl3 -0.00483 -0.00035 0.00337
Tl4 0.00053 0.00149 0.00057
Rb1 -0.00001 0.00044 -0.00036
Rb2 -0.00862 -0.00160 -0.00044
Rb3 -0.00022 0.00036 0.00106
Rb4 0.00011 0.00027 -0.00074
Cs1 -0.00118 0.00273 0.00064
Cs2 -0.00080 0.00014 -0.00040
Cs3 0.00126 -0.00071 0.00019
Cs4 -0.00446 -0.00143 -0.00036

Cl21 moved by -0.00381 0.01451 0.00001
Cl1 0.00089 0.00071 0.00085
Cl2 0.00049 0.00119 -0.00029
Cl3 0.00099 -0.00043 -0.00079
Cl4 0.00109 -0.00016 -0.00034
Cl5 0.00005 -0.00139 0.00140
Cl6 0.00054 -0.00080 0.00088
Cl7 -0.00395 0.00115 -0.00189
Cl8 -0.00106 0.00113 -0.00043
Cl9 0.00019 -0.00033 0.00008
Cl10 0.00121 0.00165 0.00342
Cl11 0.00123 -0.00242 0.00081
Cl12 0.00475 0.01005 -0.00536
Cl13 -0.00006 -0.00062 0.00264
Cl14 -0.00038 0.00088 0.00065
Cl15 -0.00088 -0.00098 0.00017
Cl16 0.00048 -0.00021 -0.00175
Cl17 -0.00005 0.00002 0.00007
Cl18 0.00026 0.00066 0.00134
Cl19 -0.00149 0.00098 -0.00160
Cl20 -0.00147 0.00040 -0.00013
Cl21 0.00187 -0.03094 0.01878
Cl22 0.00020 0.00164 -0.00026
Cl23 0.00076 -0.00081 -0.00067
Cl24 -0.00088 -0.00155 -0.00051
Co1 0.00008 -0.00160 -0.00023
Co2 -0.00155 -0.00083 0.00045
Co3 -0.00057 0.00047 0.00089
Co4 0.00068 0.00038 -0.00104
Tl1 -0.00024 0.00065 0.00043
Tl2 -0.00127 0.00231 -0.00192
Tl3 -0.00018 0.00913 -0.01638
Tl4 0.00050 0.00116 0.00079
Rb1 0.00044 0.00015 0.00048
Rb2 -0.00006 0.00104 -0.00032
Rb3 -0.00059 0.00036 0.00066
Rb4 0.00045 0.00041 -0.00111
Cs1 -0.00254 0.00758 0.00128
Cs2 -0.00128 -0.00114 -0.00071
Cs3 0.00095 -0.00127 -0.00005
Cs4 0.00038 0.00139 -0.00031

Cl21 moved by 0.00381 -0.01451 -0.00001
Cl1 -0.00034 -0.00038 0.00125
Cl2 0.00017 0.00076 -0.00032
Cl3 0.00068 -0.00046 -0.00046
Cl4 0.00201 0.00026 -0.00031
Cl5 0.00023 0.00078 -0.00012
Cl6 0.00023 0.00009 0.00050
Cl7 0.00284 -0.00016 0.00268
Cl8 -0.00073 0.00004 0.00030
Cl9 0.00034 -0.00066 0.00059
Cl10 -0.00106 0.00026 -0.00476
Cl11 0.00130 -0.00059 -0.00020
Cl12 -0.00358 -0.01142 0.00503
Cl13 0.00058 -0.00080 -0.00141
Cl14 0.00034 0.00075 -0.00012
Cl15 0.00225 0.00031 -0.00288
Cl16 -0.00003 -0.00071 -0.00056
Cl17 0.00043 -0.00027 0.00103
Cl18 0.00004 -0.00187 0.00107
Cl19 0.00065 -0.00129 0.00313
Cl20 -0.00168 0.00057 -0.00040
Cl21 -0.00302 0.03226 -0.01910
Cl22 0.00012 -0.00044 -0.00014
Cl23 0.00088 -0.00114 -0.00049
Cl24 -0.00074 -0.00129 -0.00033
Co1 -0.00074 0.00067 -0.00020
Co2 -0.00116 0.00019 -0.00066
Co3 -0.00025 -0.00057 -0.00135
Co4 -0.00037 -0.00002 0.00056
Tl1 -0.00010 0.00067 -0.00036
Tl2 -0.00125 -0.00271 0.00109
Tl3 -0.00018 -0.00816 0.01887
Tl4 -0.00039 0.00256 -0.00076
Rb1 -0.00007 0.00081 -0.00073
Rb2 0.00089 -0.00008 -0.00008
Rb3 -0.00005 -0.00007 0.00057
Rb4 -0.00020 0.00027 -0.00019
Cs1 0.00300 -0.00745 -0.00043
Cs2 -0.00085 0.00087 -0.00027
Cs3 0.00137 -0.00038 0.00017
Cs4 -0.00151 -0.00122 -0.00021

Cl21 moved by -0.00328 -0.00759 0.01252
Cl1 -0.00028 -0.00054 0.00052
Cl2 0.00019 0.00081 -0.00028
Cl3 0.00056 -0.00070 -0.00038
Cl4 0.00114 0.00046 -0.00137
Cl5 0.00037 0.00108 -0.00379
Cl6 0.00126 0.00076 0.00194
Cl7 0.00505 -0.00152 0.00144
Cl8 -0.00104 0.00032 0.00033
Cl9 0.00045 -0.00084 0.00149
Cl10 0.00277 0.00894 0.00519
Cl11 -0.00221 -0.00009 0.00688
Cl12 -0.00480 -0.01930 0.00359
Cl13 0.00008 -0.00055 0.00196
Cl14 0.00000 0.00124 0.00032
Cl15 -0.00505 0.00186 0.00159
Cl16 0.00000 -0.00112 0.00071
Cl17 0.00026 -0.00037 0.00016
Cl18 0.00027 -0.00144 0.00077
Cl19 0.00296 -0.00359 0.00526
Cl20 -0.00191 0.00078 -0.00042
Cl21 0.01077 0.03520 -0.08931
Cl22 0.00049 0.00041 -0.00010
Cl23 0.00076 -0.00118 -0.00079
Cl24 -0.00075 -0.00129 -0.00007
Co1 -0.00065 0.00058 0.00173
Co2 -0.00104 0.00038 -0.00009
Co3 -0.00122 0.00006 -0.00490
Co4 0.00086 -0.00157 -0.00167
Tl1 0.00026 0.00150 -0.00171
Tl2 -0.00074 -0.00437 -0.00041
Tl3 -0.00397 -0.01732 0.07252
Tl4 -0.00170 0.00257 -0.00074
Rb1 -0.00003 0.00111 -0.00171
Rb2 -0.00082 0.00001 0.00103
Rb3 -0.00075 0.00014 -0.00047
Rb4 0.00067 0.00002 -0.00166
Cs1 0.00074 -0.00034 0.00175
Cs2 -0.00065 0.00109 0.00014
Cs3 0.00082 -0.00136 -0.00035
Cs4 -0.00315 -0.00187 0.00091

Cl21 moved by 0.00328 0.00759 -0.01252
Cl1 0.00084 0.00087 0.00160
Cl2 0.00047 0.00114 -0.00033
Cl3 0.00111 -0.00020 -0.00086
Cl4 0.00197 -0.00036 0.00074
Cl5 -0.00011 -0.00176 0.00531
Cl6 -0.00048 -0.00146 -0.00056
Cl7 -0.00625 0.00255 -0.00063
Cl8 -0.00074 0.00085 -0.00046
Cl9 0.00008 -0.00015 -0.00083
Cl10 -0.00269 -0.00727 -0.00662
Cl11 0.00461 -0.00289 -0.00611
Cl12 0.00605 0.01838 -0.00384
Cl13 0.00045 -0.00087 -0.00080
Cl14 -0.00004 0.00038 0.00021
Cl15 0.00659 -0.00260 -0.00437
Cl16 0.00045 0.00020 -0.00303
Cl17 0.00010 0.00011 0.00094
Cl18 0.00003 0.00025 0.00164
Cl19 -0.00372 0.00320 -0.00366
Cl20 -0.00125 0.00019 -0.00011
Cl21 -0.01175 -0.03544 0.09381
Cl22 -0.00018 0.00075 -0.00032
Cl23 0.00088 -0.00078 -0.00037
Cl24 -0.00088 -0.00155 -0.00077
Co1 -0.00001 -0.00152 -0.00219
Co2 -0.00169 -0.00101 -0.00012
Co3 0.00039 -0.00016 0.00442
Co4 -0.00055 0.00194 0.00122
Tl1 -0.00060 -0.00016 0.00180
Tl2 -0.00175 0.00378 -0.00045
Tl3 0.00361 0.01942 -0.07524
Tl4 0.00181 0.00118 0.00079
Rb1 0.00041 -0.00015 0.00148
Rb2 0.00154 0.00093 -0.00145
Rb3 0.00012 0.00014 0.00172
Rb4 -0.00043 0.00065 0.00038
Cs1 -0.00045 0.00100 -0.00087
Cs2 -0.00148 -0.00137 -0.00113
Cs3 0.00149 -0.00028 0.00047
Cs4 0.00207 0.00207 -0.00142

Cl22 moved by 0.01500 -0.00008 0.00013
Cl1 0.00092 0.00020 0.00069
Cl2 0.00374 -0.00104 -0.00032
Cl3 0.00589 0.00067 -0.00032
Cl4 0.00227 0.00022 -0.00005
Cl5 0.00042 -0.00032 0.00087
Cl6 -0.00001 -0.00071 0.00044
Cl7 -0.00029 0.00049 0.00064
Cl8 0.00342 0.00043 0.00013
Cl9 -0.00105 0.00085 0.00458
Cl10 0.00028 0.00075 -0.00035
Cl11 0.00176 -0.00076 -0.00002
Cl12 0.00047 -0.00080 0.00005
Cl13 0.00088 0.00035 -0.00115
Cl14 -0.00013 0.00093 0.00023
Cl15 0.00058 -0.00020 -0.00180
Cl16 0.00038 -0.00063 -0.00178
Cl17 -0.00080 0.00346 -0.00299
Cl18 0.00048 -0.00022 0.00160
Cl19 0.00125 -0.00364 -0.00054
Cl20 -0.00179 0.00050 -0.00067
Cl21 -0.00045 0.00049 0.00022
Cl22 -0.02360 -0.01817 -0.00472
Cl23 0.00067 -0.00105 -0.00040
Cl24 -0.00130 -0.00223 -0.00068
Co1 -0.00068 -0.00073 -0.00081
Co2 -0.00452 0.00080 0.00020
Co3 -0.00101 0.00054 0.00059
Co4 0.00052 0.00007 0.00095
Tl1 -0.00058 0.00124 0.00183
Tl2 -0.00170 -0.00158 -0.00034
Tl3 -0.00039 0.00081 0.00059
Tl4 0.01046 0.02004 0.00529
Rb1 -0.00016 0.00008 -0.00059
Rb2 -0.00018 -0.00001 0.00002
Rb3 0.00124 -0.00008 0.00209
Rb4 -0.00034 0.00029 -0.00071
Cs1 0.00121 -0.00002 0.00076
Cs2 0.00122 0.00003 -0.00331
Cs3 0.00118 -0.00108 0.00007
Cs4 -0.00025 0.00004 -0.00030

Cl22 moved by -0.01500 0.00008 -0.00013
Cl1 -0.00037 0.00013 0.00142
Cl2 -0.00301 0.00293 -0.00029
Cl3 -0.00414 -0.00152 -0.00092
Cl4 0.00083 -0.00011 -0.00059
Cl5 -0.00014 -0.00030 0.00044
Cl6 0.00079 -0.00001 0.00094
Cl7 -0.00082 0.00052 0.00017
Cl8 -0.00533 0.00073 -0.00027
Cl9 0.00155 -0.00185 -0.00397
Cl10 -0.00014 0.00108 -0.00101
Cl11 0.00076 -0.00228 0.00064
Cl12 0.00061 -0.00068 -0.00023
Cl13 -0.00036 -0.00179 0.00237
Cl14 0.00009 0.00068 0.00030
Cl15 0.00084 -0.00050 -0.00093
Cl16 0.00007 -0.00028 -0.00054
Cl17 0.00113 -0.00376 0.00412
Cl18 -0.00018 -0.00097 0.00081
Cl19 -0.00210 0.00339 0.00203
Cl20 -0.00136 0.00047 0.00015
Cl21 -0.00043 0.00042 -0.00063
Cl22 0.02416 0.01917 0.00433
Cl23 0.00097 -0.00089 -0.00076
Cl24 -0.00032 -0.00061 -0.00016
Co1 0.00003 -0.00021 0.00037
Co2 0.00181 -0.00144 -0.00039
Co3 0.00019 -0.00062 -0.00104
Co4 -0.00021 0.00030 -0.00142
Tl1 0.00023 0.00007 -0.00175
Tl2 -0.00076 0.00100 -0.00057
Tl3 -0.00002 0.00038 0.00189
Tl4 -0.01052 -0.01606 -0.00519
Rb1 0.00053 0.00088 0.00034
Rb2 0.00096 0.00096 -0.00041
Rb3 -0.00186 0.00033 -0.00079
Rb4 0.00059 0.00040 -0.00059
Cs1 -0.00100 0.00075 0.00006
Cs2 -0.00333 -0.00032 0.00223
Cs3 0.00113 -0.00056 0.00005
Cs4 -0.00087 0.00015 -0.00022

Cl22 moved by -0.00381 0.01451 0.00001
Cl1 -0.00002 -0.00042 0.00124
Cl2 -0.00387 0.00170 -0.00022
Cl3 0.00373 -0.00171 -0.00079
Cl4 0.00314 0.00059 0.00066
Cl5 -0.00010 -0.00049 0.00062
Cl6 0.00052 0.00131 0.00037
Cl7 -0.00006 0.00011 0.00081
Cl8 -0.00044 -0.00042 -0.00022
Cl9 0.00189 0.00042 0.01076
Cl10 -0.00009 0.00096 -0.00101
Cl11 0.00104 0.00093 -0.00078
Cl12 0.00062 -0.00007 0.00039
Cl13 0.00158 0.00041 -0.00237
Cl14 0.00014 0.00094 -0.00008
Cl15 0.00023 -0.00020 -0.00211
Cl16 -0.00007 -0.00035 -0.00021
Cl17 0.00404 0.00975 -0.01051
Cl18 0.00060 -0.00048 0.00201
Cl19 -0.00747 0.00734 0.00354
Cl20 -0.00137 0.00030 -0.00146
Cl21 -0.00063 0.00143 0.00003
Cl22 -0.01284 -0.07071 -0.01014
Cl23 0.00048 -0.00084 0.00031
Cl24 -0.00148 -0.00378 -0.00101
Co1 -0.00071 -0.00049 -0.00198
Co2 -0.00094 0.00256 -0.00028
Co3 0.00125 -0.00350 -0.00168
Co4 0.00028 -0.00008 0.00236
Tl1 0.00064 0.00251 0.00023
Tl2 -0.00347 -0.00396 -0.00023
Tl3 -0.00024 0.00000 0.00108
Tl4 0.01599 0.05424 0.01291
Rb1 -0.00048 0.00011 -0.00047
Rb2 -0.00078 -0.00011 -0.00018
Rb3 -0.00041 0.00124 0.00167
Rb4 0.00003 0.00000 -0.00021
Cs1 -0.00099 0.00303 -0.00093
Cs2 -0.00094 0.00122 -0.00106
Cs3 0.00134 -0.00163 -0.00035
Cs4 -0.00016 -0.00185 -0.00073

Cl22 moved by 0.00381 -0.01451 -0.00001
Cl1 0.00057 0.00074 0.00087
Cl2 0.00462 0.00026 -0.00039
Cl3 -0.00208 0.00081 -0.00046
Cl4 -0.00007 -0.00049 -0.00131
Cl5 0.00038 -0.00012 0.00069
Cl6 0.00026 -0.00203 0.00102
Cl7 -0.00105 0.00090 0.00000
Cl8 -0.00130 0.00159 0.00008
Cl9 -0.00134 -0.00146 -0.00996
Cl10 0.00023 0.00088 -0.00035
Cl11 0.00147 -0.00398 0.00141
Cl12 0.00047 -0.00141 -0.00058
Cl13 -0.00108 -0.00184 0.00359
Cl14 -0.00019 0.00067 0.00062
Cl15 0.00118 -0.00049 -0.00063
Cl16 0.00052 -0.00057 -0.00209
Cl17 -0.00358 -0.00985 0.01134
Cl18 -0.00029 -0.00070 0.00040
Cl19 0.00643 -0.00744 -0.00200
Cl20 -0.00178 0.00066 0.00093
Cl21 -0.00025 -0.00053 -0.00045
Cl22 0.01181 0.06871 0.00880
Cl23 0.00115 -0.00110 -0.00147
Cl24 -0.00018 0.00081 0.00014
Co1 0.00005 -0.00047 0.00154
Co2 -0.00180 -0.00322 0.00007
Co3 -0.00207 0.00342 0.00120
Co4 0.00003 0.00045 -0.00282
Tl1 -0.00100 -0.00118 -0.00011
Tl2 0.00102 0.00337 -0.00069
Tl3 -0.00018 0.00120 0.00142
Tl4 -0.01444 -0.04742 -0.01185
Rb1 0.00085 0.00086 0.00023
Rb2 0.00155 0.00107 -0.00023
Rb3 -0.00019 -0.00100 -0.00036
Rb4 0.00022 0.00068 -0.00108
Cs1 0.00120 -0.00229 0.00174
Cs2 -0.00119 -0.00150 0.00007
Cs3 0.00097 -0.00002 0.00046
Cs4 -0.00097 0.00204 0.00020

Cl22 moved by -0.00328 -0.00759 0.01252
Cl1 0.00008 0.00044 0.00075
Cl2 0.00111 0.00130 -0.00104
Cl3 -0.00107 -0.00026 -0.00139
Cl4 0.00082 -0.00023 -0.00066
Cl5 0.00009 -0.00037 0.00096
Cl6 0.00030 -0.00104 0.00072
Cl7 -0.00056 0.00060 0.00062
Cl8 -0.00251 0.00104 -0.00051
Cl9 0.00169 0.00331 0.00281
Cl10 0.00031 0.00065 -0.00024
Cl11 0.00118 -0.00248 0.00065
Cl12 0.00075 -0.00046 -0.00003
Cl13 -0.00162 -0.00311 0.00379
Cl14 -0.00011 0.00039 0.00100
Cl15 0.00092 -0.00066 -0.00053
Cl16 0.00017 -0.00007 -0.00074
Cl17 -0.00296 -0.01099 0.00786
Cl18 0.00027 -0.00020 0.00122
Cl19 0.00109 -0.00127 -0.00044
Cl20 -0.00172 0.00016 0.00085
Cl21 -0.00027 -0.00011 -0.00038
Cl22 0.01125 0.03443 -0.01677
Cl23 0.00068 -0.00081 -0.00042
Cl24 -0.00048 -0.00037 -0.00086
Co1 -0.00021 -0.00067 -0.00005
Co2 -0.00060 -0.00177 0.00058
Co3 -0.00062 0.00117 -0.00014
Co4 0.00008 0.00084 -0.00269
Tl1 0.00128 -0.00053 -0.00138
Tl2 -0.00044 0.00103 0.00008
Tl3 -0.00064 0.00075 0.00068
Tl4 -0.00752 -0.02035 -0.00089
Rb1 0.00003 0.00036 -0.00007
Rb2 0.00131 0.00107 -0.00023
Rb3 0.00007 -0.00042 0.00180
Rb4 0.00032 0.00058 -0.00076
Cs1 0.00061 -0.00127 0.00199
Cs2 -0.00360 -0.00088 0.00402
Cs3 0.00132 -0.00093 -0.00024
Cs4 -0.00081 0.00113 0.00008

Cl22 moved by 0.00328 0.00759 -0.01252
Cl1 0.00048 -0.00012 0.00137
Cl2 -0.00047 0.00068 0.00042
Cl3 0.00271 -0.00063 0.00016
Cl4 0.00228 0.00033 0.00002
Cl5 0.00019 -0.00024 0.00035
Cl6 0.00046 0.00031 0.00066
Cl7 -0.00055 0.00042 0.00019
Cl8 0.00072 0.00014 0.00037
Cl9 -0.00114 -0.00425 -0.00222
Cl10 -0.00017 0.00119 -0.00112
Cl11 0.00134 -0.00057 -0.00003
Cl12 0.00034 -0.00102 -0.00016
Cl13 0.00208 0.00161 -0.00252
Cl14 0.00006 0.00122 -0.00047
Cl15 0.00050 -0.00004 -0.00220
Cl16 0.00028 -0.00085 -0.00158
Cl17 0.00340 0.01099 -0.00688
Cl18 0.00003 -0.00098 0.00118
Cl19 -0.00191 0.00093 0.00191
Cl20 -0.00143 0.00080 -0.00137
Cl21 -0.00061 0.00101 -0.00003
Cl22 -0.01118 -0.03358 0.01629
Cl23 0.00097 -0.00114 -0.00074
Cl24 -0.00114 -0.00247 0.00003
Co1 -0.00045 -0.00028 -0.00038
Co2 -0.00211 0.00112 -0.00079
Co3 -0.00021 -0.00123 -0.00029
Co4 0.00023 -0.00046 0.00222
Tl1 -0.00162 0.00183 0.00147
Tl2 -0.00202 -0.00160 -0.00099
Tl3 0.00023 0.00044 0.00180
Tl4 0.00770 0.02431 0.00128
Rb1 0.00034 0.00060 -0.00017
Rb2 -0.00054 -0.00012 -0.00018
Rb3 -0.00061 0.00061 -0.00041
Rb4 -0.00007 0.00010 -0.00053
Cs1 -0.00042 0.00202 -0.00116
Cs2 0.00163 0.00056 -0.00525
Cs3 0.00100 -0.00070 0.00036
Cs4 -0.00031 -0.00094 -0.00060

Cl23 moved by 0.01500 -0.00008 0.00013
Cl1 -0.00035 -0.00001 0.00111
Cl2 -0.00006 0.00073 -0.00098
Cl3 0.00120 -0.00076 -0.00082
Cl4 0.00420 -0.00234 0.00728
Cl5 0.00124 0.00001 0.00028
Cl6 0.00051 -0.00076 0.00067
Cl7 0.00697 -0.00433 -0.00087
Cl8 -0.00029 0.00126 0.00118
Cl9 0.00069 -0.00019 -0.00365
Cl10 0.00059 0.00036 -0.00090
Cl11 0.00214 -0.00205 0.00110
Cl12 0.00424 0.00088 0.00023
Cl13 0.00007 0.00012 0.00100
Cl14 0.00067 0.00140 0.00029
Cl15 0.00151 0.00116 -0.00100
Cl16 0.00163 -0.00246 0.00226
Cl17 0.00005 -0.00014 0.00034
Cl18 0.00846 0.00468 0.00156
Cl19 -0.00106 -0.00020 0.00130
Cl20 -0.00198 0.00011 -0.00031
Cl21 0.00035 0.00060 0.00002
Cl22 0.00001 0.00022 -0.00065
Cl23 -0.11615 0.01079 -0.03172
Cl24 -0.00106 -0.00112 -0.00066
Co1 0.09362 -0.01313 0.02842
Co2 -0.00111 0.00016 -0.00010
Co3 -0.00039 0.00070 -0.00187
Co4 0.00054 -0.00055 -0.00046
Tl1 -0.00043 -0.00100 -0.00267
Tl2 -0.00301 -0.00033 -0.00158
Tl3 -0.00587 -0.00027 0.00109
Tl4 0.00077 0.00142 0.00179
Rb1 -0.00099 0.00045 0.00054
Rb2 0.00050 0.00156 -0.00053
Rb3 -0.00013 0.00052 0.00129
Rb4 0.00019 -0.00002 -0.00118
Cs1 -0.00016 -0.00056 -0.00011
Cs2 -0.00186 0.00119 0.00003
Cs3 0.00367 0.00108 -0.00077
Cs4 0.00108 0.00083 -0.00096

Cl23 moved by -0.01500 0.00008 -0.00013
Cl1 0.00090 0.00032 0.00100
Cl2 0.00073 0.00123 0.00037
Cl3 0.00046 -0.00013 -0.00042
Cl4 -0.00111 0.00243 -0.00792
Cl5 -0.00095 -0.00062 0.00102
Cl6 0.00026 0.00005 0.00071
Cl7 -0.00803 0.00530 0.00168
Cl8 -0.00149 -0.00009 -0.00132
Cl9 -0.00016 -0.00080 0.00429
Cl10 -0.00044 0.00146 -0.00046
Cl11 0.00037 -0.00097 -0.00049
Cl12 -0.00327 -0.00239 -0.00041
Cl13 0.00045 -0.00155 0.00019
Cl14 -0.00071 0.00022 0.00024
Cl15 -0.00008 -0.00188 -0.00173
Cl16 -0.00119 0.00158 -0.00465
Cl17 0.00032 -0.00012 0.00077
Cl18 -0.00806 -0.00581 0.00087
Cl19 0.00021 -0.00008 0.00018
Cl20 -0.00117 0.00086 -0.00022
Cl21 -0.00123 0.00031 -0.00042
Cl22 0.00030 0.00097 0.00024
Cl23 0.11129 -0.01160 0.02809
Cl24 -0.00057 -0.00172 -0.00018
Co1 -0.08768 0.01102 -0.02634
Co2 -0.00162 -0.00080 -0.00010
Co3 -0.00044 -0.00080 0.00143
Co4 -0.00024 0.00092 0.00000
Tl1 0.00006 0.00232 0.00276
Tl2 0.00055 -0.00026 0.00068
Tl3 0.00545 0.00151 0.00140
Tl4 -0.00065 0.00231 -0.00178
Rb1 0.00136 0.00051 -0.00078
Rb2 0.00028 -0.00061 0.00012
Rb3 -0.00050 -0.00024 -0.00004
Rb4 0.00005 0.00071 -0.00010
Cs1 0.00044 0.00125 0.00100
Cs2 -0.00032 -0.00145 -0.00100
Cs3 -0.00137 -0.00269 0.00086
Cs4 -0.00222 -0.00068 0.00048

Cl23 moved by -0.00381 0.01451 0.00001
Cl1 0.00080 0.00210 0.00267
Cl2 0.00034 0.00066 0.00046
Cl3 0.00046 -0.00018 -0.00032
Cl4 -0.00118 -0.00056 -0.00542
Cl5 -0.00005 -0.00037 0.00091
Cl6 0.00033 0.00000 -0.00003
Cl7 -0.00721 0.00316 0.00139
Cl8 -0.00041 0.00045 0.00045
Cl9 0.00013 -0.00103 0.00170
Cl10 0.00025 0.00248 -0.00020
Cl11 0.00079 -0.00113 -0.00024
Cl12 -0.00060 -0.00217 -0.00032
Cl13 0.00025 -0.00076 0.00056
Cl14 -0.00013 0.00126 0.00012
Cl15 0.00196 0.00078 -0.00097
Cl16 -0.00140 0.00063 -0.00418
Cl17 0.00018 0.00030 0.00046
Cl18 0.00143 -0.00216 0.00147
Cl19 -0.00020 -0.00043 0.00058
Cl20 -0.00184 0.00126 -0.00035
Cl21 -0.00064 0.00059 -0.00039
Cl22 0.00011 0.00080 0.00014
Cl23 0.03993 -0.02372 0.01694
Cl24 -0.00076 -0.00166 -0.00088
Co1 -0.03496 0.01158 -0.01072
Co2 -0.00172 -0.00027 -0.00191
Co3 -0.00056 -0.00054 0.00124
Co4 0.00048 -0.00079 -0.00038
Tl1 -0.00023 0.00244 0.00089
Tl2 -0.00033 -0.00010 -0.00004
Tl3 0.00220 0.00063 0.00121
Tl4 0.00010 0.00186 -0.00037
Rb1 0.00045 0.00077 -0.00011
Rb2 0.00061 -0.00071 0.00019
Rb3 -0.00021 -0.00021 0.00003
Rb4 -0.00008 0.00033 -0.00035
Cs1 -0.00010 0.00003 0.00040
Cs2 -0.00029 -0.00031 -0.00076
Cs3 0.00186 0.00244 -0.00145
Cs4 0.00022 0.00256 -0.00242

Cl23 moved by 0.00381 -0.01451 -0.00001
Cl1 -0.00023 -0.00174 -0.00053
Cl2 0.00033 0.00129 -0.00107
Cl3 0.00120 -0.00071 -0.00092
Cl4 0.00428 0.00070 0.00478
Cl5 0.00033 -0.00024 0.00039
Cl6 0.00043 -0.00071 0.00141
Cl7 0.00617 -0.00215 -0.00059
Cl8 -0.00136 0.00073 -0.00058
Cl9 0.00039 0.00004 -0.00101
Cl10 -0.00010 -0.00064 -0.00115
Cl11 0.00172 -0.00189 0.00085
Cl12 0.00169 0.00068 0.00014
Cl13 0.00027 -0.00066 0.00062
Cl14 0.00008 0.00036 0.00041
Cl15 -0.00057 -0.00150 -0.00176
Cl16 0.00181 -0.00152 0.00180
Cl17 0.00018 -0.00055 0.00065
Cl18 -0.00118 0.00093 0.00095
Cl19 -0.00066 0.00014 0.00090
Cl20 -0.00132 -0.00029 -0.00018
Cl21 -0.00024 0.00032 -0.00002
Cl22 0.00020 0.00039 -0.00055
Cl23 -0.03883 0.02111 -0.01825
Cl24 -0.00086 -0.00118 0.00003
Co1 0.03495 -0.01215 0.01052
Co2 -0.00101 -0.00036 0.00168
Co3 -0.00025 0.00044 -0.00167
Co4 -0.00017 0.00115 -0.00007
Tl1 -0.00013 -0.00111 -0.00082
Tl2 -0.00214 -0.00050 -0.00086
Tl3 -0.00263 0.00056 0.00127
Tl4 0.00003 0.00189 0.00039
Rb1 -0.00008 0.00019 -0.00014
Rb2 0.00016 0.00165 -0.00059
Rb3 -0.00042 0.00049 0.00122
Rb4 0.00032 0.00035 -0.00093
Cs1 0.00037 0.00066 0.00050
Cs2 -0.00189 0.00009 -0.00021
Cs3 0.00053 -0.00388 0.00144
Cs4 -0.00138 -0.00239 0.00196

Cl23 moved by -0.00328 -0.00759 0.01252
Cl1 0.00038 0.00012 0.00044
Cl2 0.00044 0.00193 0.00044
Cl3 0.00023 -0.00016 -0.00027
Cl4 0.00732 -0.00103 0.00564
Cl5 0.00056 -0.00011 0.00034
Cl6 0.00022 -0.00080 0.00175
Cl7 0.00052 0.00059 -0.00090
Cl8 -0.00031 0.00115 0.00064
Cl9 -0.00156 -0.00078 0.00605
Cl10 -0.00024 0.00005 -0.00103
Cl11 0.00180 -0.00197 0.00086
Cl12 0.00000 -0.00065 -0.00049
Cl13 0.00022 -0.00021 0.00069
Cl14 -0.00009 0.00048 0.00024
Cl15 0.00005 -0.00121 -0.00205
Cl16 0.00186 -0.00171 0.00086
Cl17 0.00022 -0.00064 0.00081
Cl18 -0.00221 -0.00088 -0.00080
Cl19 -0.00036 -0.00054 0.00118
Cl20 -0.00134 0.00015 -0.00036
Cl21 -0.00069 0.00024 -0.00048
Cl22 0.00038 0.00142 0.00046
Cl23 -0.00434 0.01556 -0.02774
Cl24 -0.00102 -0.00248 0.00026
Co1 0.00756 -0.00539 0.00864
Co2 -0.00199 -0.00165 -0.00005
Co3 -0.00045 0.00082 -0.00128
Co4 -0.00019 0.00075 0.00011
Tl1 -0.00082 -0.00042 0.00068
Tl2 -0.00222 -0.00073 -0.00105
Tl3 0.00001 0.00114 0.00214
Tl4 -0.00004 0.00297 -0.00283
Rb1 0.00036 0.00046 -0.00011
Rb2 0.00012 0.00130 -0.00029
Rb3 -0.00016 -0.00012 0.00056
Rb4 0.00014 0.00032 -0.00134
Cs1 0.00025 0.00066 0.00048
Cs2 -0.00118 -0.00052 0.00016
Cs3 -0.00053 -0.00446 0.00281
Cs4 -0.00293 -0.00366 0.00484

Cl23 moved by 0.00328 0.00759 -0.01252
Cl1 0.00018 0.00019 0.00167
Cl2 0.00022 0.00004 -0.00104
Cl3 0.00144 -0.00074 -0.00098
Cl4 -0.00417 0.00115 -0.00625
Cl5 -0.00029 -0.00050 0.00098
Cl6 0.00053 0.00009 -0.00036
Cl7 -0.00169 0.00045 0.00174
Cl8 -0.00147 0.00003 -0.00078
Cl9 0.00216 -0.00022 -0.00551
Cl10 0.00038 0.00180 -0.00032
Cl11 0.00072 -0.00105 -0.00025
Cl12 0.00109 -0.00084 0.00030
Cl13 0.00030 -0.00121 0.00050
Cl14 0.00005 0.00113 0.00030
Cl15 0.00137 0.00050 -0.00068
Cl16 -0.00145 0.00082 -0.00321
Cl17 0.00015 0.00037 0.00029
Cl18 0.00249 -0.00036 0.00322
Cl19 -0.00050 0.00025 0.00031
Cl20 -0.00182 0.00082 -0.00017
Cl21 -0.00020 0.00067 0.00006
Cl22 -0.00007 -0.00025 -0.00088
Cl23 0.00648 -0.01765 0.02671
Cl24 -0.00060 -0.00036 -0.00111
Co1 -0.00859 0.00458 -0.00931
Co2 -0.00074 0.00101 -0.00014
Co3 -0.00036 -0.00091 0.00084
Co4 0.00050 -0.00038 -0.00057
Tl1 0.00045 0.00172 -0.00062
Tl2 -0.00024 0.00014 0.00016
Tl3 -0.00040 0.00004 0.00034
Tl4 0.00017 0.00077 0.00288
Rb1 0.00000 0.00050 -0.00015
Rb2 0.00065 -0.00036 -0.00011
Rb3 -0.00047 0.00040 0.00068
Rb4 0.00010 0.00036 0.00005
Cs1 0.00004 0.00004 0.00042
Cs2 -0.00095 0.00024 -0.00115
Cs3 0.00295 0.00314 -0.00287
Cs4 0.00159 0.00357 -0.00499

Cl24 moved by 0.01500 -0.00008 0.00013
Cl1 0.00041 0.00012 0.00032
Cl2 -0.00001 0.00064 -0.00051
Cl3 0.00291 -0.00519 -0.00223
Cl4 0.00209 0.00083 -0.00164
Cl5 0.00024 -0.00036 0.00094
Cl6 0.00291 -0.00173 0.00078
Cl7 -0.00076 0.00063 -0.00002
Cl8 -0.00039 0.00086 -0.00003
Cl9 -0.00055 0.00305 -0.00305
Cl10 -0.00002 0.00097 -0.00046
Cl11 0.00592 -0.00134 0.00038
Cl12 0.00075 -0.00086 0.00015
Cl13 0.00062 -0.00048 0.00073
Cl14 0.00057 0.00133 0.00083
Cl15 0.00092 -0.00022 -0.00119
Cl16 0.00087 -0.00045 -0.00144
Cl17 -0.00083 0.00095 0.00426
Cl18 -0.00006 -0.00055 0.00118
Cl19 0.00513 0.00094 0.00100
Cl20 -0.00154 0.00046 0.00001
Cl21 -0.00027 0.00043 -0.00010
Cl22 -0.00033 -0.00020 -0.00043
Cl23 0.00058 -0.00099 -0.00089
Cl24 -0.02425 -0.01814 -0.00446
Co1 0.00006 -0.00047 0.00097
Co2 -0.00225 0.00058 0.00079
Co3 -0.00353 0.00136 0.00003
Co4 -0.00041 -0.00034 -0.00064
Tl1 -0.00082 -0.00001 0.00028
Tl2 -0.00201 -0.00066 -0.00046
Tl3 -0.00028 0.00061 0.00075
Tl4 0.00955 0.01737 0.00470
Rb1 0.00065 0.00075 -0.00050
Rb2 0.00004 0.00090 0.00132
Rb3 -0.00006 0.00002 0.00053
Rb4 0.00039 0.00067 -0.00045
Cs1 -0.00017 -0.00004 -0.00005
Cs2 -0.00110 -0.00034 -0.00050
Cs3 0.00371 -0.00063 -0.00266
Cs4 0.00132 -0.00049 0.00177

Cl24 moved by -0.01500 0.00008 -0.00013
Cl1 0.00014 0.00020 0.00179
Cl2 0.00067 0.00131 -0.00010
Cl3 -0.00124 0.00424 0.00097
Cl4 0.00102 -0.00073 0.00099
Cl5 0.00004 -0.00026 0.00037
Cl6 -0.00219 0.00107 0.00061
Cl7 -0.00035 0.00038 0.00083
Cl8 -0.00140 0.00031 -0.00011
Cl9 0.00112 -0.00400 0.00369
Cl10 0.00016 0.00087 -0.00090
Cl11 -0.00327 -0.00167 0.00023
Cl12 0.00033 -0.00063 -0.00033
Cl13 -0.00010 -0.00094 0.00046
Cl14 -0.00060 0.00029 -0.00029
Cl15 0.00050 -0.00048 -0.00154
Cl16 -0.00042 -0.00047 -0.00087
Cl17 0.00122 -0.00119 -0.00312
Cl18 0.00036 -0.00064 0.00123
Cl19 -0.00610 -0.00128 0.00046
Cl20 -0.00161 0.00051 -0.00053
Cl21 -0.00061 0.00049 -0.00032
Cl22 0.00065 0.00138 0.00001
Cl23 0.00106 -0.00096 -0.00027
Cl24 0.02242 0.01545 0.00360
Co1 -0.00071 -0.00047 -0.00140
Co2 -0.00047 -0.00123 -0.00099
Co3 0.00271 -0.00145 -0.00050
Co4 0.00072 0.00070 0.00018
Tl1 0.00047 0.00133 -0.00020
Tl2 -0.00047 0.00006 -0.00044
Tl3 -0.00013 0.00058 0.00173
Tl4 -0.00926 -0.01383 -0.00471
Rb1 -0.00022 0.00018 0.00031
Rb2 0.00075 0.00006 -0.00172
Rb3 -0.00057 0.00026 0.00072
Rb4 -0.00015 0.00003 -0.00083
Cs1 0.00044 0.00073 0.00095
Cs2 -0.00103 0.00006 -0.00049
Cs3 -0.00143 -0.00101 0.00288
Cs4 -0.00246 0.00072 -0.00236

Cl24 moved by -0.00381 0.01451 0.00001
Cl1 0.00004 0.00041 0.00223
Cl2 0.00064 0.00305 -0.00069
Cl3 -0.00692 0.00819 0.00234
Cl4 0.00258 0.00103 -0.00272
Cl5 0.00021 0.00041 0.00022
Cl6 -0.00318 0.00002 0.00066
Cl7 -0.00118 0.00082 -0.00055
Cl8 -0.00145 0.00178 -0.00020
Cl9 0.00444 0.00958 -0.01033
Cl10 0.00019 0.00207 0.00011
Cl11 0.00212 -0.00242 0.00024
Cl12 0.00025 -0.00080 -0.00060
Cl13 0.00077 -0.00007 0.00104
Cl14 0.00083 0.00109 0.00130
Cl15 0.00113 -0.00058 -0.00122
Cl16 -0.00003 -0.00113 -0.00107
Cl17 0.00188 0.00079 0.01026
Cl18 0.00025 -0.00064 0.00087
Cl19 0.00279 -0.00185 0.00043
Cl20 -0.00183 0.00067 0.00068
Cl21 -0.00066 0.00029 -0.00023
Cl22 -0.00049 -0.00164 -0.00065
Cl23 0.00118 -0.00114 -0.00174
Cl24 -0.01092 -0.06765 -0.00960
Co1 -0.00023 -0.00055 0.00242
Co2 -0.00038 -0.00414 -0.00163
Co3 -0.00023 0.00292 -0.00025
Co4 -0.00056 -0.00026 -0.00141
Tl1 -0.00158 -0.00001 0.00018
Tl2 -0.00134 -0.00088 -0.00004
Tl3 -0.00006 -0.00039 0.00162
Tl4 0.01217 0.04589 0.01103
Rb1 -0.00050 0.00313 -0.00074
Rb2 0.00086 0.00184 -0.00012
Rb3 0.00011 -0.00177 0.00021
Rb4 0.00005 0.00061 -0.00035
Cs1 -0.00043 0.00007 -0.00013
Cs2 -0.00099 -0.00098 -0.00097
Cs3 0.00144 0.00072 -0.00086
Cs4 -0.00096 0.00152 0.00025

Cl24 moved by 0.00381 -0.01451 -0.00001
Cl1 0.00052 -0.00008 -0.00014
Cl2 0.00001 -0.00108 0.00008
Cl3 0.00879 -0.00931 -0.00366
Cl4 0.00054 -0.00093 0.00207
Cl5 0.00007 -0.00101 0.00109
Cl6 0.00387 -0.00074 0.00072
Cl7 0.00008 0.00019 0.00137
Cl8 -0.00031 -0.00060 0.00005
Cl9 -0.00400 -0.01074 0.01126
Cl10 -0.00005 -0.00023 -0.00145
Cl11 0.00036 -0.00061 0.00037
Cl12 0.00084 -0.00068 0.00041
Cl13 -0.00024 -0.00135 0.00015
Cl14 -0.00088 0.00051 -0.00077
Cl15 0.00029 -0.00012 -0.00151
Cl16 0.00048 0.00022 -0.00126
Cl17 -0.00152 -0.00101 -0.00928
Cl18 0.00006 -0.00054 0.00153
Cl19 -0.00363 0.00158 0.00106
Cl20 -0.00133 0.00029 -0.00121
Cl21 -0.00022 0.00062 -0.00017
Cl22 0.00084 0.00295 0.00026
Cl23 0.00046 -0.00081 0.00059
Cl24 0.01035 0.06763 0.00959
Co1 -0.00043 -0.00040 -0.00287
Co2 -0.00235 0.00351 0.00145
Co3 -0.00057 -0.00299 -0.00019
Co4 0.00087 0.00063 0.00095
Tl1 0.00124 0.00132 -0.00009
Tl2 -0.00114 0.00029 -0.00086
Tl3 -0.00036 0.00158 0.00084
Tl4 -0.01331 -0.04497 -0.01196
Rb1 0.00094 -0.00222 0.00057
Rb2 -0.00007 -0.00089 -0.00031
Rb3 -0.00073 0.00205 0.00104
Rb4 0.00027 0.00028 -0.00089
Cs1 0.00070 0.00062 0.00102
Cs2 -0.00113 0.00070 -0.00001
Cs3 0.00088 -0.00236 0.00098
Cs4 -0.00019 -0.00129 -0.00085

Cl24 moved by -0.00328 -0.00759 0.01252
Cl1 0.00023 0.00022 0.00146
Cl2 0.00019 0.00012 -0.00028
Cl3 0.00234 -0.00145 -0.00184
Cl4 0.00020 -0.00158 0.00197
Cl5 0.00014 -0.00067 0.00073
Cl6 0.00089 -0.00001 0.00007
Cl7 -0.00023 0.00024 0.00124
Cl8 -0.00091 0.00011 -0.00015
Cl9 -0.00326 -0.01169 0.00726
Cl10 0.00025 0.00104 -0.00070
Cl11 -0.00058 -0.00116 -0.00008
Cl12 0.00091 -0.00091 0.00046
Cl13 0.00001 -0.00105 0.00036
Cl14 0.00003 0.00114 0.00014
Cl15 0.00069 -0.00028 -0.00101
Cl16 0.00002 -0.00021 -0.00144
Cl17 0.00152 0.00326 0.00246
Cl18 0.00013 -0.00095 0.00199
Cl19 -0.00245 0.00020 0.00000
Cl20 -0.00180 0.00062 -0.00019
Cl21 -0.00025 0.00051 0.00013
Cl22 0.00046 0.00152 -0.00074
Cl23 0.00051 -0.00133 0.00050
Cl24 0.00987 0.03098 -0.01488
Co1 -0.00026 0.00009 -0.00265
Co2 -0.00123 0.00090 -0.00018
Co3 0.00043 -0.00151 0.00039
Co4 0.00037 0.00005 -0.00018
Tl1 0.00100 0.00137 0.00005
Tl2 -0.00085 0.00009 -0.00040
Tl3 -0.00079 0.00073 0.00046
Tl4 -0.00640 -0.01774 -0.00049
Rb1 0.00005 -0.00074 0.00087
Rb2 0.00167 -0.00044 -0.00155
Rb3 -0.00057 0.00118 0.00098
Rb4 -0.00002 -0.00018 -0.00039
Cs1 -0.00007 0.00016 0.00048
Cs2 -0.00089 -0.00018 -0.00078
Cs3 -0.00159 -0.00157 0.00449
Cs4 0.00023 -0.00089 0.00144

Cl24 moved by 0.00328 0.00759 -0.01252
Cl1 0.00032 0.00010 0.00066
Cl2 0.00048 0.00185 -0.00033
Cl3 -0.00072 0.00061 0.00061
Cl4 0.00294 0.00172 -0.00265
Cl5 0.00014 0.00006 0.00058
Cl6 -0.00011 -0.00072 0.00131
Cl7 -0.00087 0.00077 -0.00043
Cl8 -0.00087 0.00108 0.00001
Cl9 0.00371 0.01044 -0.00649
Cl10 -0.00011 0.00080 -0.00065
Cl11 0.00312 -0.00187 0.00070
Cl12 0.00017 -0.00058 -0.00065
Cl13 0.00051 -0.00038 0.00083
Cl14 -0.00007 0.00047 0.00039
Cl15 0.00074 -0.00042 -0.00172
Cl16 0.00043 -0.00071 -0.00089
Cl17 -0.00116 -0.00355 -0.00129
Cl18 0.00018 -0.00023 0.00042
Cl19 0.00162 -0.00048 0.00148
Cl20 -0.00137 0.00034 -0.00033
Cl21 -0.00063 0.00040 -0.00054
Cl22 -0.00015 -0.00034 0.00031
Cl23 0.00113 -0.00061 -0.00166
Cl24 -0.01120 -0.03354 0.01407
Co1 -0.00039 -0.00104 0.00222
Co2 -0.00149 -0.00157 -0.00004
Co3 -0.00126 0.00144 -0.00083
Co4 -0.00006 0.00033 -0.00029
Tl1 -0.00134 -0.00006 0.00004
Tl2 -0.00163 -0.00069 -0.00050
Tl3 0.00037 0.00047 0.00202
Tl4 0.00649 0.02131 0.00023
Rb1 0.00038 0.00165 -0.00105
Rb2 -0.00089 0.00140 0.00114
Rb3 -0.00006 -0.00089 0.00026
Rb4 0.00027 0.00089 -0.00089
Cs1 0.00034 0.00053 0.00041
Cs2 -0.00123 -0.00011 -0.00021
Cs3 0.00376 -0.00004 -0.00414
Cs4 -0.00144 0.00117 -0.00211

Co1 moved by 0.01500 -0.00008 0.00013
Cl1 0.00116 0.00149 0.00126
Cl2 0.00028 0.00154 0.00098
Cl3 0.00104 -0.00016 -0.00042
Cl4 0.00879 0.00213 -0.00406
Cl5 -0.00126 -0.00031 0.00145
Cl6 -0.00001 0.00012 0.00066
Cl7 0.01464 -0.01999 -0.01133
Cl8 -0.00076 0.00025 -0.00094
Cl9 0.00076 -0.00029 -0.00001
Cl10 -0.00063 0.00161 -0.00031
Cl11 0.00150 -0.00134 0.00008
Cl12 -0.00256 -0.00107 -0.00041
Cl13 0.00049 -0.00153 0.00010
Cl14 -0.00115 -0.00041 0.00052
Cl15 -0.00059 -0.00129 -0.00169
Cl16 -0.00057 0.00040 -0.00262
Cl17 0.00010 -0.00043 0.00068
Cl18 0.04097 0.04604 -0.00802
Cl19 -0.00021 -0.00009 0.00007
Cl20 -0.00111 0.00103 -0.00030
Cl21 -0.00148 0.00062 -0.00075
Cl22 -0.00020 0.00009 -0.00046
Cl23 0.08817 -0.01296 0.02416
Cl24 -0.00042 -0.00119 -0.00013
Co1 -0.15701 -0.01582 -0.00157
Co2 -0.00187 -0.00148 -0.00103
Co3 -0.00049 -0.00068 0.00100
Co4 0.00016 0.00156 -0.00007
Tl1 0.00203 0.00299 0.00449
Tl2 -0.00065 -0.00121 0.00316
Tl3 0.00745 -0.00144 0.00050
Tl4 0.00016 0.00198 0.00032
Rb1 0.00197 0.00087 -0.00264
Rb2 -0.00058 -0.00038 0.00098
Rb3 -0.00078 -0.00028 -0.00099
Rb4 0.00014 0.00040 -0.00123
Cs1 0.00039 0.00217 0.00183
Cs2 0.00145 -0.00177 -0.00087
Cs3 -0.00151 -0.00359 0.00085
Cs4 0.00220 0.00243 -0.00324

Co1 moved by -0.01500 0.00008 -0.00013
Cl1 -0.00062 -0.00118 0.00086
Cl2 0.00037 0.00042 -0.00160
Cl3 0.00062 -0.00073 -0.00081
Cl4 -0.00559 -0.00184 0.00278
Cl5 0.00155 -0.00029 -0.00014
Cl6 0.00078 -0.00083 0.00071
Cl7 -0.01553 0.02026 0.01173
Cl8 -0.00103 0.00093 0.00079
Cl9 -0.00023 -0.00069 0.00067
Cl10 0.00078 0.00020 -0.00105
Cl11 0.00103 -0.00168 0.00054
Cl12 0.00364 -0.00040 0.00023
Cl13 0.00003 0.00011 0.00109
Cl14 0.00112 0.00204 0.00000
Cl15 0.00201 0.00060 -0.00104
Cl16 0.00103 -0.00132 0.00030
Cl17 0.00027 0.00018 0.00043
Cl18 -0.03979 -0.04507 0.00998
Cl19 -0.00067 -0.00019 0.00142
Cl20 -0.00205 -0.00007 -0.00023
Cl21 0.00061 0.00031 0.00034
Cl22 0.00051 0.00109 0.00004
Cl23 -0.09313 0.01218 -0.02780
Cl24 -0.00120 -0.00165 -0.00071
Co1 0.16185 0.01214 0.00512
Co2 -0.00083 0.00084 0.00081
Co3 -0.00033 0.00057 -0.00145
Co4 0.00015 -0.00121 -0.00038
Tl1 -0.00238 -0.00167 -0.00441
Tl2 -0.00184 0.00061 -0.00404
Tl3 -0.00794 0.00259 0.00195
Tl4 -0.00002 0.00176 -0.00027
Rb1 -0.00160 0.00010 0.00239
Rb2 0.00135 0.00135 -0.00138
Rb3 0.00015 0.00057 0.00224
Rb4 0.00011 0.00027 -0.00007
Cs1 -0.00011 -0.00149 -0.00095
Cs2 -0.00359 0.00150 -0.00012
Cs3 0.00383 0.00195 -0.00074
Cs4 -0.00334 -0.00226 0.00274

Co1 moved by -0.00381 0.01451 0.00001
Cl1 0.00127 -0.00194 -0.00029
Cl2 0.00058 0.00164 -0.00138
Cl3 0.00102 -0.00077 -0.00078
Cl4 0.00246 0.01322 -0.02126
Cl5 0.00238 0.00026 -0.00104
Cl6 0.00054 -0.00096 0.00107
Cl7 -0.01611 0.04439 0.02258
Cl8 -0.00057 0.00092 -0.00114
Cl9 0.00030 0.00002 0.00071
Cl10 0.00116 -0.00273 -0.00146
Cl11 0.00163 -0.00161 0.00093
Cl12 0.00253 0.00265 0.00057
Cl13 -0.00006 -0.00057 0.00080
Cl14 -0.00091 -0.00095 0.00089
Cl15 0.00137 -0.00025 -0.00148
Cl16 0.00050 -0.00063 -0.00036
Cl17 -0.00023 -0.00061 0.00078
Cl18 0.03511 0.05233 -0.00856
Cl19 -0.00054 -0.00045 0.00093
Cl20 -0.00246 -0.00097 -0.00051
Cl21 0.00145 -0.00029 0.00116
Cl22 0.00000 0.00064 -0.00048
Cl23 -0.03391 0.01083 -0.01068
Cl24 -0.00092 -0.00155 0.00011
Co1 0.02392 -0.12770 0.02371
Co2 -0.00229 -0.00027 0.00250
Co3 -0.00074 0.00059 -0.00140
Co4 0.00160 0.00135 -0.00003
Tl1 -0.00119 -0.00082 -0.00158
Tl2 -0.00289 -0.00228 -0.00109
Tl3 -0.01576 0.00241 0.00125
Tl4 0.00003 0.00239 -0.00034
Rb1 0.00113 -0.00094 -0.00197
Rb2 0.00058 0.00461 -0.00271
Rb3 0.00034 0.00107 0.00330
Rb4 0.00002 0.00040 -0.00117
Cs1 0.00059 0.00371 0.00154
Cs2 -0.00126 0.00059 -0.00019
Cs3 -0.00053 0.00305 -0.00330
Cs4 -0.00015 -0.00079 0.00039

Co1 moved by 0.00381 -0.01451 -0.00001
Cl1 -0.00071 0.00224 0.00240
Cl2 0.00008 0.00034 0.00077
Cl3 0.00066 -0.00012 -0.00046
Cl4 0.00055 -0.01284 0.02063
Cl5 -0.00210 -0.00087 0.00234
Cl6 0.00023 0.00024 0.00031
Cl7 0.01710 -0.04655 -0.02386
Cl8 -0.00122 0.00024 0.00098
Cl9 0.00023 -0.00101 -0.00006
Cl10 -0.00102 0.00454 0.00010
Cl11 0.00089 -0.00141 -0.00031
Cl12 -0.00145 -0.00412 -0.00075
Cl13 0.00059 -0.00085 0.00040
Cl14 0.00087 0.00258 -0.00036
Cl15 0.00006 -0.00045 -0.00125
Cl16 -0.00004 -0.00027 -0.00196
Cl17 0.00060 0.00035 0.00033
Cl18 -0.03277 -0.05188 0.01049
Cl19 -0.00034 0.00017 0.00055
Cl20 -0.00069 0.00193 -0.00002
Cl21 -0.00234 0.00120 -0.00156
Cl22 0.00032 0.00054 0.00006
Cl23 0.03504 -0.01314 0.00933
Cl24 -0.00071 -0.00129 -0.00095
Co1 -0.02812 0.12841 -0.02135
Co2 -0.00043 -0.00038 -0.00269
Co3 -0.00007 -0.00070 0.00096
Co4 -0.00130 -0.00099 -0.00043
Tl1 0.00085 0.00214 0.00168
Tl2 0.00040 0.00169 0.00018
Tl3 0.01535 -0.00123 0.00122
Tl4 0.00010 0.00134 0.00040
Rb1 -0.00077 0.00190 0.00172
Rb2 0.00020 -0.00369 0.00234
Rb3 -0.00097 -0.00079 -0.00207
Rb4 0.00023 0.00028 -0.00012
Cs1 -0.00030 -0.00302 -0.00065
Cs2 -0.00088 -0.00088 -0.00080
Cs3 0.00283 -0.00466 0.00337
Cs4 -0.00096 0.00099 -0.00092

Co1 moved by -0.00328 -0.00759 0.01252
Cl1 -0.00051 0.00060 0.00259
Cl2 0.00111 -0.00059 -0.00056
Cl3 0.00143 -0.00062 -0.00112
Cl4 -0.00781 -0.02813 0.08077
Cl5 0.00005 -0.00071 0.00011
Cl6 -0.00023 0.00045 -0.00061
Cl7 -0.00356 0.00143 0.00644
Cl8 -0.00110 -0.00112 -0.00025
Cl9 -0.00001 0.00015 -0.00407
Cl10 0.00052 0.00150 -0.00091
Cl11 -0.00076 -0.00025 -0.00104
Cl12 0.00095 -0.00243 0.00048
Cl13 0.00017 -0.00090 -0.00066
Cl14 0.00087 0.00234 -0.00055
Cl15 0.00098 -0.00037 -0.00120
Cl16 0.00022 -0.00030 -0.00190
Cl17 0.00065 0.00054 0.00094
Cl18 -0.03897 -0.05345 0.01716
Cl19 -0.00111 0.00054 0.00081
Cl20 -0.00168 0.00080 -0.00018
Cl21 -0.00071 0.00088 0.00139
Cl22 -0.00012 -0.00091 -0.00094
Cl23 0.01011 -0.00615 0.00870
Cl24 0.00012 0.00112 -0.00143
Co1 0.03920 0.09031 -0.11696
Co2 -0.00146 0.00207 -0.00108
Co3 0.00105 -0.00134 0.00077
Co4 -0.00049 -0.00097 0.00055
Tl1 0.00052 0.00124 0.00080
Tl2 0.00604 0.00193 0.00143
Tl3 -0.00106 0.00177 0.00088
Tl4 -0.00053 -0.00024 0.00380
Rb1 -0.00194 0.00016 0.00287
Rb2 0.00138 -0.00388 -0.00095
Rb3 -0.00043 0.00085 0.00133
Rb4 -0.00046 0.00095 0.00306
Cs1 -0.00003 -0.00207 -0.00118
Cs2 -0.00178 -0.00047 -0.00108
Cs3 0.00361 -0.00383 0.00265
Cs4 -0.00423 -0.00089 -0.00083

Co1 moved by 0.00328 0.00759 -0.01252
Cl1 0.00105 -0.00026 -0.00046
Cl2 -0.00046 0.00256 -0.00005
Cl3 0.00023 -0.00025 -0.00011
Cl4 0.01072 0.02644 -0.07507
Cl5 0.00024 0.00010 0.00120
Cl6 0.00100 -0.00116 0.00198
Cl7 0.00225 -0.00007 -0.00538
Cl8 -0.00069 0.00227 0.00010
Cl9 0.00055 -0.00114 0.00482
Cl10 -0.00037 0.00032 -0.00044
Cl11 0.00327 -0.00276 0.00166
Cl12 0.00014 0.00095 -0.00066
Cl13 0.00035 -0.00052 0.00185
Cl14 -0.00090 -0.00071 0.00107
Cl15 0.00045 -0.00033 -0.00152
Cl16 0.00024 -0.00060 -0.00043
Cl17 -0.00028 -0.00080 0.00017
Cl18 0.04137 0.05481 -0.01470
Cl19 0.00024 -0.00083 0.00067
Cl20 -0.00148 0.00015 -0.00035
Cl21 -0.00017 0.00004 -0.00179
Cl22 0.00044 0.00210 0.00053
Cl23 -0.00790 0.00403 -0.00956
Cl24 -0.00174 -0.00397 0.00059
Co1 -0.04208 -0.09222 0.10955
Co2 -0.00125 -0.00272 0.00084
Co3 -0.00186 0.00123 -0.00120
Co4 0.00079 0.00133 -0.00100
Tl1 -0.00086 0.00007 -0.00069
Tl2 -0.00850 -0.00251 -0.00233
Tl3 0.00058 -0.00056 0.00160
Tl4 0.00066 0.00398 -0.00381
Rb1 0.00232 0.00081 -0.00312
Rb2 -0.00060 0.00481 0.00054
Rb3 -0.00019 -0.00057 -0.00007
Rb4 0.00070 -0.00027 -0.00433
Cs1 0.00030 0.00276 0.00207
Cs2 -0.00035 0.00018 0.00008
Cs3 -0.00131 0.00223 -0.00254
Cs4 0.00309 0.00108 0.00031

Co2 moved by 0.01500 -0.00008 0.00013
Cl1 0.00769 0.00275 -0.00435
Cl2 0.03775 0.04200 -0.00739
Cl3 0.01688 -0.02141 -0.01218
Cl4 0.00226 0.00132 -0.00007
Cl5 0.00088 -0.00014 0.00030
Cl6 -0.00091 -0.00139 0.00073
Cl7 -0.00033 0.00074 0.00058
Cl8 0.09663 -0.01609 0.02846
Cl9 -0.00134 -0.00057 0.00125
Cl10 0.00041 0.00120 -0.00031
Cl11 0.00177 -0.00078 0.00018
Cl12 0.00013 -0.00141 -0.00039
Cl13 -0.00071 0.00038 -0.00091
Cl14 -0.00013 0.00129 0.00032
Cl15 0.00103 -0.00027 -0.00214
Cl16 0.00052 -0.00130 -0.00134
Cl17 -0.00100 0.00009 -0.00003
Cl18 0.00004 -0.00004 0.00240
Cl19 -0.00191 -0.00103 0.00050
Cl20 -0.00160 0.00046 -0.00050
Cl21 -0.00053 0.00024 0.00003
Cl22 -0.00301 0.00018 -0.00036
Cl23 0.00108 -0.00129 -0.00144
Cl24 -0.00170 -0.00062 -0.00002
Co1 -0.00086 -0.00154 -0.00115
Co2 -0.16751 -0.00667 -0.00760
Co3 -0.00046 0.00127 -0.00021
Co4 0.00002 -0.00041 0.00117
Tl1 0.00230 0.00334 0.00528
Tl2 0.00095 -0.00241 -0.00064
Tl3 -0.00018 0.00080 0.00150
Tl4 0.00882 0.00007 -0.00064
Rb1 -0.00035 -0.00004 -0.00185
Rb2 -0.00058 -0.00040 0.00115
Rb3 0.00160 0.00060 -0.00179
Rb4 -0.00285 -0.00225 -0.00008
Cs1 0.00301 0.00260 -0.00252
Cs2 0.00108 -0.00035 0.00358
Cs3 0.00126 -0.00082 -0.00065
Cs4 -0.00018 0.00187 0.00114

Co2 moved by -0.01500 0.00008 -0.00013
Cl1 -0.00730 -0.00264 0.00712
Cl2 -0.03793 -0.04205 0.00718
Cl3 -0.01554 0.02145 0.01143
Cl4 0.00085 -0.00122 -0.00059
Cl5 -0.00060 -0.00048 0.00101
Cl6 0.00168 0.00066 0.00064
Cl7 -0.00078 0.00027 0.00022
Cl8 -0.09172 0.01585 -0.02600
Cl9 0.00186 -0.00042 -0.00059
Cl10 -0.00027 0.00063 -0.00104
Cl11 0.00075 -0.00223 0.00045
Cl12 0.00096 -0.00006 0.00022
Cl13 0.00123 -0.00179 0.00210
Cl14 0.00008 0.00034 0.00020
Cl15 0.00041 -0.00043 -0.00059
Cl16 -0.00006 0.00039 -0.00098
Cl17 0.00136 -0.00036 0.00113
Cl18 0.00028 -0.00116 0.00003
Cl19 0.00102 0.00073 0.00097
Cl20 -0.00157 0.00049 -0.00004
Cl21 -0.00035 0.00068 -0.00044
Cl22 0.00333 0.00099 -0.00006
Cl23 0.00057 -0.00065 0.00028
Cl24 0.00007 -0.00220 -0.00082
Co1 0.00018 0.00061 0.00073
Co2 0.15936 0.00872 0.00330
Co3 -0.00036 -0.00136 -0.00023
Co4 0.00029 0.00077 -0.00162
Tl1 -0.00264 -0.00202 -0.00519
Tl2 -0.00341 0.00181 -0.00026
Tl3 -0.00024 0.00039 0.00097
Tl4 -0.00862 0.00371 0.00069
Rb1 0.00071 0.00100 0.00160
Rb2 0.00136 0.00133 -0.00155
Rb3 -0.00224 -0.00033 0.00304
Rb4 0.00308 0.00292 -0.00120
Cs1 -0.00271 -0.00189 0.00338
Cs2 -0.00321 0.00007 -0.00461
Cs3 0.00105 -0.00081 0.00077
Cs4 -0.00094 -0.00167 -0.00165

Co2 moved by -0.00381 0.01451 0.00001
Cl1 0.00128 0.01512 -0.02328
Cl2 0.03075 0.05003 -0.00841
Cl3 -0.01820 0.04601 0.02239
Cl4 0.00282 -0.00183 -0.00162
Cl5 0.00007 0.00030 0.00121
Cl6 -0.00045 -0.00207 0.00129
Cl7 -0.00046 0.00017 0.00023
Cl8 -0.03882 0.01432 -0.01104
Cl9 0.00261 0.00013 -0.00144
Cl10 -0.00002 0.00068 -0.00014
Cl11 0.00040 -0.00312 0.00030
Cl12 0.00035 -0.00076 -0.00027
Cl13 0.00059 -0.00098 0.00136
Cl14 -0.00005 0.00029 0.00049
Cl15 0.00063 -0.00075 -0.00112
Cl16 -0.00011 -0.00025 -0.00118
Cl17 0.00213 -0.00092 0.00185
Cl18 0.00044 0.00010 0.00020
Cl19 0.00025 -0.00005 0.00056
Cl20 -0.00116 0.00020 0.00054
Cl21 -0.00085 -0.00011 0.00004
Cl22 0.00206 0.00387 0.00037
Cl23 0.00123 -0.00073 -0.00166
Cl24 0.00027 -0.00521 -0.00105
Co1 -0.00135 -0.00043 0.00234
Co2 0.03344 -0.12900 0.02552
Co3 0.00084 0.00119 0.00001
Co4 -0.00022 0.00082 -0.00143
Tl1 -0.00132 -0.00109 -0.00211
Tl2 -0.00174 0.00076 -0.00057
Tl3 -0.00015 0.00128 0.00069
Tl4 -0.01576 0.00343 0.00005
Rb1 0.00086 0.00142 0.00259
Rb2 0.00051 0.00458 -0.00264
Rb3 0.00070 -0.00117 -0.00120
Rb4 -0.00150 0.00421 -0.00393
Cs1 0.00081 -0.00052 0.00109
Cs2 -0.00167 -0.00253 -0.00034
Cs3 0.00095 -0.00078 -0.00047
Cs4 -0.00018 0.00336 0.00077

Co2 moved by 0.00381 -0.01451 -0.00001
Cl1 -0.00061 -0.01507 0.02528
Cl2 -0.03206 -0.04972 0.00824
Cl3 0.01761 -0.04378 -0.02167
Cl4 0.00026 0.00194 0.00099
Cl5 0.00021 -0.00092 0.00011
Cl6 0.00121 0.00134 0.00008
Cl7 -0.00065 0.00084 0.00057
Cl8 0.03772 -0.01279 0.01114
Cl9 -0.00208 -0.00112 0.00211
Cl10 0.00017 0.00115 -0.00121
Cl11 0.00210 0.00010 0.00032
Cl12 0.00074 -0.00072 0.00009
Cl13 -0.00007 -0.00044 -0.00017
Cl14 0.00000 0.00134 0.00003
Cl15 0.00079 0.00005 -0.00160
Cl16 0.00057 -0.00066 -0.00114
Cl17 -0.00175 0.00066 -0.00076
Cl18 -0.00013 -0.00130 0.00222
Cl19 -0.00113 -0.00024 0.00091
Cl20 -0.00199 0.00075 -0.00108
Cl21 -0.00003 0.00103 -0.00045
Cl22 -0.00174 -0.00269 -0.00078
Cl23 0.00042 -0.00120 0.00052
Cl24 -0.00190 0.00240 0.00021
Co1 0.00068 -0.00050 -0.00279
Co2 -0.03272 0.12676 -0.02830
Co3 -0.00164 -0.00129 -0.00044
Co4 0.00053 -0.00046 0.00097
Tl1 0.00097 0.00239 0.00218
Tl2 -0.00072 -0.00135 -0.00032
Tl3 -0.00026 -0.00009 0.00177
Tl4 0.01590 0.00031 0.00000
Rb1 -0.00049 -0.00045 -0.00283
Rb2 0.00026 -0.00360 0.00222
Rb3 -0.00133 0.00145 0.00244
Rb4 0.00175 -0.00355 0.00268
Cs1 -0.00054 0.00120 -0.00019
Cs2 -0.00044 0.00225 -0.00064
Cs3 0.00137 -0.00085 0.00059
Cs4 -0.00095 -0.00318 -0.00129

Co2 moved by -0.00328 -0.00759 0.01252
Cl1 -0.00813 -0.02939 0.08041
Cl2 -0.03741 -0.05088 0.01438
Cl3 -0.00208 -0.00013 0.00471
Cl4 0.00086 0.00049 0.00121
Cl5 -0.00014 0.00037 -0.00423
Cl6 0.00117 0.00104 -0.00001
Cl7 0.00015 0.00033 -0.00016
Cl8 0.01050 -0.00496 0.00950
Cl9 0.00007 -0.00100 -0.00010
Cl10 0.00104 0.00356 -0.00177
Cl11 0.00131 -0.00109 0.00041
Cl12 0.00032 -0.00206 -0.00097
Cl13 0.00026 -0.00068 0.00004
Cl14 -0.00012 0.00116 -0.00047
Cl15 0.00002 0.00037 -0.00136
Cl16 -0.00004 -0.00068 -0.00188
Cl17 0.00002 0.00017 0.00195
Cl18 0.00094 -0.00219 0.00086
Cl19 -0.00020 -0.00016 0.00101
Cl20 -0.00337 0.00160 -0.00164
Cl21 0.00007 0.00138 0.00000
Cl22 0.00051 -0.00108 0.00024
Cl23 0.00052 -0.00255 -0.00060
Cl24 -0.00033 -0.00083 -0.00079
Co1 -0.00038 0.00194 -0.00114
Co2 0.03613 0.09217 -0.11217
Co3 -0.00088 -0.00108 0.00026
Co4 0.00160 -0.00081 0.00062
Tl1 0.00072 0.00124 0.00081
Tl2 -0.00165 -0.00088 -0.00074
Tl3 -0.00105 -0.00196 0.00558
Tl4 -0.00048 0.00305 -0.00022
Rb1 -0.00010 0.00121 0.00046
Rb2 0.00162 -0.00408 -0.00092
Rb3 -0.00239 -0.00022 0.00338
Rb4 0.00251 -0.00274 0.00186
Cs1 -0.00435 -0.00074 0.00005
Cs2 0.00271 0.00242 -0.00079
Cs3 0.00078 -0.00009 0.00400
Cs4 -0.00075 -0.00221 -0.00176

Co2 moved by 0.00328 0.00759 -0.01252
Cl1 0.00910 0.03188 -0.08497
Cl2 0.03617 0.05047 -0.01508
Cl3 0.00396 -0.00111 -0.00619
Cl4 0.00225 -0.00040 -0.00187
Cl5 0.00041 -0.00099 0.00544
Cl6 -0.00041 -0.00176 0.00138
Cl7 -0.00124 0.00067 0.00096
Cl8 -0.01282 0.00634 -0.00997
Cl9 0.00045 0.00001 0.00077
Cl10 -0.00089 -0.00171 0.00042
Cl11 0.00120 -0.00192 0.00021
Cl12 0.00076 0.00057 0.00077
Cl13 0.00026 -0.00074 0.00116
Cl14 0.00008 0.00047 0.00100
Cl15 0.00139 -0.00106 -0.00137
Cl16 0.00049 -0.00022 -0.00044
Cl17 0.00034 -0.00043 -0.00086
Cl18 -0.00063 0.00101 0.00156
Cl19 -0.00068 -0.00012 0.00047
Cl20 0.00022 -0.00065 0.00111
Cl21 -0.00095 -0.00047 -0.00041
Cl22 -0.00020 0.00226 -0.00066
Cl23 0.00113 0.00062 -0.00056
Cl24 -0.00130 -0.00199 -0.00004
Co1 -0.00029 -0.00288 0.00074
Co2 -0.03709 -0.09245 0.11934
Co3 0.00008 0.00097 -0.00070
Co4 -0.00129 0.00117 -0.00109
Tl1 -0.00106 0.00007 -0.00075
Tl2 -0.00083 0.00030 -0.00015
Tl3 0.00063 0.00314 -0.00304
Tl4 0.00068 0.00067 0.00026
Rb1 0.00046 -0.00024 -0.00071
Rb2 -0.00085 0.00506 0.00052
Rb3 0.00174 0.00050 -0.00214
Rb4 -0.00225 0.00339 -0.00314
Cs1 0.00465 0.00144 0.00085
Cs2 -0.00484 -0.00271 -0.00019
Cs3 0.00154 -0.00155 -0.00390
Cs4 -0.00037 0.00240 0.00125

Co3 moved by 0.01500 -0.00008 0.00013
Cl1 0.00046 -0.00017 0.00074
Cl2 -0.00067 -0.00006 0.00001
Cl3 -0.00061 -0.00137 -0.00094
Cl4 0.00118 0.00138 -0.00214
Cl5 0.00021 -0.00061 0.00073
Cl6 0.03749 0.04191 -0.00239
Cl7 -0.00044 0.00037 -0.00020
Cl8 -0.00055 0.00109 -0.00014
Cl9 -0.00069 -0.00012 0.00002
Cl10 -0.00044 0.00007 -0.00113
Cl11 0.08670 -0.01650 0.02678
Cl12 0.00087 -0.00068 -0.00024
Cl13 0.00135 0.00056 0.00106
Cl14 -0.00023 0.00173 0.00192
Cl15 0.00100 0.00009 -0.00129
Cl16 0.00862 0.00451 -0.01139
Cl17 -0.00099 0.00009 0.00110
Cl18 -0.00019 -0.00006 0.00100
Cl19 0.01865 -0.02333 -0.01459
Cl20 -0.00069 0.00036 -0.00063
Cl21 0.00025 0.00048 -0.00102
Cl22 -0.00044 0.00215 0.00034
Cl23 0.00083 -0.00112 -0.00073
Cl24 -0.00395 -0.00207 -0.00061
Co1 -0.00041 -0.00085 0.00130
Co2 -0.00140 0.00093 0.00006
Co3 -0.15587 -0.00527 -0.00178
Co4 -0.00095 -0.00136 -0.00137
Tl1 -0.00142 -0.00040 0.00211
Tl2 -0.00665 -0.00653 0.00147
Tl3 -0.00001 0.00111 0.00206
Tl4 0.00870 -0.00039 -0.00034
Rb1 0.00302 0.00267 -0.00256
Rb2 0.00186 0.00187 0.00250
Rb3 -0.00015 0.00187 0.00173
Rb4 0.00236 -0.00120 -0.00101
Cs1 -0.00031 -0.00027 -0.00119
Cs2 -0.00116 -0.00042 -0.00134
Cs3 0.00372 -0.00129 0.00482
Cs4 0.00099 0.00084 -0.00275

Co3 moved by -0.01500 0.00008 -0.00013
Cl1 0.00009 0.00050 0.00139
Cl2 0.00132 0.00204 -0.00062
Cl3 0.00229 0.00050 -0.00028
Cl4 0.00194 -0.00130 0.00148
Cl5 0.00007 -0.00001 0.00058
Cl6 -0.03599 -0.04065 0.00356
Cl7 -0.00066 0.00064 0.00099
Cl8 -0.00123 0.00007 -0.00002
Cl9 0.00123 -0.00086 0.00064
Cl10 0.00058 0.00175 -0.00023
Cl11 -0.09017 0.01521 -0.02875
Cl12 0.00022 -0.00080 0.00006
Cl13 -0.00084 -0.00198 0.00013
Cl14 0.00018 -0.00012 -0.00141
Cl15 0.00043 -0.00079 -0.00143
Cl16 -0.00792 -0.00519 0.00853
Cl17 0.00137 -0.00034 0.00000
Cl18 0.00049 -0.00112 0.00142
Cl19 -0.01904 0.02194 0.01542
Cl20 -0.00246 0.00060 0.00009
Cl21 -0.00113 0.00043 0.00061
Cl22 0.00076 -0.00099 -0.00076
Cl23 0.00081 -0.00082 -0.00042
Cl24 0.00231 -0.00075 -0.00023
Co1 -0.00026 -0.00009 -0.00172
Co2 -0.00130 -0.00159 -0.00030
Co3 0.15966 0.00237 0.00529
Co4 0.00127 0.00173 0.00091
Tl1 0.00107 0.00174 -0.00202
Tl2 0.00420 0.00594 -0.00237
Tl3 -0.00041 0.00009 0.00042
Tl4 -0.00863 0.00409 0.00036
Rb1 -0.00268 -0.00174 0.00234
Rb2 -0.00110 -0.00092 -0.00291
Rb3 -0.00048 -0.00159 -0.00049
Rb4 -0.00212 0.00189 -0.00028
Cs1 0.00059 0.00097 0.00209
Cs2 -0.00097 0.00014 0.00035
Cs3 -0.00138 -0.00034 -0.00465
Cs4 -0.00210 -0.00064 0.00222

Co3 moved by -0.00381 0.01451 0.00001
Cl1 0.00005 0.00014 0.00112
Cl2 -0.00054 -0.00072 0.00038
Cl3 0.00134 -0.00035 -0.00073
Cl4 0.00275 -0.00017 0.00098
Cl5 -0.00049 -0.00090 0.00098
Cl6 0.03378 0.05216 -0.00356
Cl7 -0.00063 0.00023 0.00070
Cl8 -0.00160 -0.00091 -0.00042
Cl9 0.00185 -0.00120 0.00126
Cl10 -0.00021 0.00072 -0.00105
Cl11 -0.04029 0.01293 -0.01321
Cl12 0.00025 -0.00111 0.00068
Cl13 0.00137 -0.00356 -0.00089
Cl14 0.00034 0.00147 -0.00100
Cl15 0.00074 -0.00111 -0.00113
Cl16 0.00362 0.01821 -0.03009
Cl17 0.00217 0.00025 -0.00105
Cl18 0.00016 -0.00112 0.00166
Cl19 -0.02003 0.04034 0.02438
Cl20 -0.00123 0.00051 -0.00182
Cl21 -0.00066 0.00096 0.00041
Cl22 0.00086 -0.00314 -0.00082
Cl23 0.00153 -0.00123 0.00046
Cl24 0.00135 0.00206 0.00028
Co1 -0.00091 0.00012 -0.00193
Co2 -0.00007 0.00093 -0.00005
Co3 0.03333 -0.13460 0.03030
Co4 -0.00115 0.00085 0.00228
Tl1 0.00004 0.00721 -0.00258
Tl2 -0.00409 0.00557 -0.00595
Tl3 0.00006 0.00150 0.00045
Tl4 -0.01452 0.00433 -0.00018
Rb1 0.00106 -0.00045 0.00047
Rb2 -0.00021 -0.00066 -0.00124
Rb3 -0.00007 0.00335 0.00152
Rb4 -0.00019 0.00117 -0.00031
Cs1 0.00079 0.00138 0.00288
Cs2 -0.00115 -0.00018 -0.00121
Cs3 0.00042 -0.00360 0.00006
Cs4 0.00018 -0.00136 -0.00205

Co3 moved by 0.00381 -0.01451 -0.00001
Cl1 0.00049 0.00019 0.00101
Cl2 0.00119 0.00271 -0.00099
Cl3 0.00033 -0.00053 -0.00049
Cl4 0.00037 0.00027 -0.00165
Cl5 0.00078 0.00029 0.00033
Cl6 -0.03094 -0.05096 0.00468
Cl7 -0.00047 0.00078 0.00009
Cl8 -0.00017 0.00207 0.00027
Cl9 -0.00133 0.00021 -0.00059
Cl10 0.00035 0.00112 -0.00031
Cl11 0.04176 -0.01620 0.01344
Cl12 0.00084 -0.00037 -0.00085
Cl13 -0.00084 0.00213 0.00208
Cl14 -0.00038 0.00016 0.00152
Cl15 0.00069 0.00042 -0.00160
Cl16 -0.00335 -0.01891 0.02822
Cl17 -0.00180 -0.00050 0.00214
Cl18 0.00015 -0.00007 0.00076
Cl19 0.02149 -0.04337 -0.02490
Cl20 -0.00193 0.00044 0.00127
Cl21 -0.00022 -0.00005 -0.00083
Cl22 -0.00054 0.00429 0.00040
Cl23 0.00011 -0.00071 -0.00162
Cl24 -0.00298 -0.00490 -0.00113
Co1 0.00024 -0.00105 0.00152
Co2 -0.00266 -0.00159 -0.00018
Co3 -0.03730 0.13544 -0.02847
Co4 0.00145 -0.00049 -0.00271
Tl1 -0.00038 -0.00593 0.00270
Tl2 0.00160 -0.00614 0.00500
Tl3 -0.00050 -0.00031 0.00204
Tl4 0.01465 -0.00061 0.00021
Rb1 -0.00068 0.00142 -0.00072
Rb2 0.00099 0.00162 0.00084
Rb3 -0.00055 -0.00306 -0.00028
Rb4 0.00042 -0.00049 -0.00099
Cs1 -0.00051 -0.00070 -0.00199
Cs2 -0.00097 -0.00010 0.00022
Cs3 0.00188 0.00197 0.00004
Cs4 -0.00130 0.00155 0.00154

Co3 moved by -0.00328 -0.00759 0.01252
Cl1 -0.00001 -0.00002 0.00034
Cl2 0.00109 0.00234 -0.00098
Cl3 0.00121 -0.00053 -0.00033
Cl4 0.00078 -0.00009 -0.00126
Cl5 0.00071 0.00052 0.00078
Cl6 -0.03278 -0.04689 0.01040
Cl7 -0.00101 0.00100 0.00031
Cl8 -0.00069 0.00104 0.00053
Cl9 0.00004 -0.00063 0.00181
Cl10 0.00007 0.00011 -0.00120
Cl11 0.01715 -0.00868 0.01166
Cl12 0.00162 0.00193 -0.00129
Cl13 -0.00080 0.00116 0.00245
Cl14 0.00090 -0.00091 0.00015
Cl15 0.00134 -0.00038 -0.00214
Cl16 -0.01451 -0.03868 0.08696
Cl17 0.00008 -0.00054 -0.00001
Cl18 0.00015 -0.00021 0.00042
Cl19 -0.00468 0.00257 0.00783
Cl20 -0.00200 -0.00095 -0.00013
Cl21 -0.00047 0.00118 -0.00426
Cl22 0.00068 0.00091 -0.00047
Cl23 -0.00093 0.00013 -0.00194
Cl24 -0.00063 -0.00299 -0.00004
Co1 0.00100 -0.00140 0.00097
Co2 -0.00201 -0.00124 0.00039
Co3 0.03432 0.09766 -0.12105
Co4 0.00045 0.00230 -0.00102
Tl1 0.00173 -0.00682 -0.00191
Tl2 0.00265 -0.00444 0.00308
Tl3 -0.00123 -0.00194 0.00491
Tl4 -0.00158 0.00310 -0.00008
Rb1 -0.00424 -0.00029 -0.00067
Rb2 0.00094 0.00099 0.00054
Rb3 -0.00033 -0.00211 -0.00063
Rb4 -0.00030 -0.00023 -0.00125
Cs1 -0.00005 0.00100 0.00122
Cs2 -0.00143 0.00069 0.00337
Cs3 0.00515 0.00171 -0.00006
Cs4 -0.00237 -0.00039 0.00261

Co3 moved by 0.00328 0.00759 -0.01252
Cl1 0.00055 0.00035 0.00178
Cl2 -0.00043 -0.00036 0.00037
Cl3 0.00046 -0.00035 -0.00090
Cl4 0.00234 0.00019 0.00059
Cl5 -0.00043 -0.00113 0.00053
Cl6 0.03507 0.04816 -0.00871
Cl7 -0.00008 0.00000 0.00049
Cl8 -0.00108 0.00012 -0.00068
Cl9 0.00049 -0.00036 -0.00114
Cl10 0.00008 0.00173 -0.00014
Cl11 -0.01434 0.00545 -0.01070
Cl12 -0.00053 -0.00343 0.00111
Cl13 0.00132 -0.00256 -0.00125
Cl14 -0.00093 0.00252 0.00037
Cl15 0.00008 -0.00031 -0.00058
Cl16 0.01404 0.03480 -0.08242
Cl17 0.00030 0.00028 0.00111
Cl18 0.00016 -0.00098 0.00199
Cl19 0.00359 -0.00256 -0.00608
Cl20 -0.00116 0.00190 -0.00041
Cl21 -0.00040 -0.00027 0.00392
Cl22 -0.00036 0.00026 0.00005
Cl23 0.00256 -0.00207 0.00079
Cl24 -0.00100 0.00015 -0.00080
Co1 -0.00167 0.00046 -0.00138
Co2 -0.00071 0.00058 -0.00062
Co3 -0.03577 -0.09688 0.11280
Co4 -0.00014 -0.00194 0.00055
Tl1 -0.00207 0.00812 0.00199
Tl2 -0.00515 0.00388 -0.00398
Tl3 0.00081 0.00315 -0.00247
Tl4 0.00166 0.00064 0.00010
Rb1 0.00458 0.00125 0.00042
Rb2 -0.00017 -0.00004 -0.00093
Rb3 -0.00030 0.00239 0.00187
Rb4 0.00055 0.00091 -0.00004
Cs1 0.00033 -0.00031 -0.00031
Cs2 -0.00070 -0.00097 -0.00434
Cs3 -0.00283 -0.00334 0.00016
Cs4 0.00127 0.00059 -0.00313

Co4 moved by 0.01500 -0.00008 0.00013
Cl1 -0.00066 0.00116 -0.00061
Cl2 0.00005 0.00142 -0.00037
Cl3 0.00095 -0.00057 -0.00122
Cl4 0.00171 -0.00029 -0.00052
Cl5 -0.00080 0.00005 0.00025
Cl6 0.00037 0.00056 0.00243
Cl7 -0.00210 -0.00059 0.00006
Cl8 -0.00082 0.00025 -0.00023
Cl9 0.00029 -0.00075 0.00050
Cl10 -0.00317 0.00050 -0.00080
Cl11 0.00211 -0.00158 -0.00010
Cl12 -0.00017 0.00023 0.00037
Cl13 0.00761 0.00277 -0.00569
Cl14 0.04027 0.04470 -0.00244
Cl15 0.01768 -0.02038 -0.01489
Cl16 0.00132 0.00072 -0.00098
Cl17 0.00075 0.00006 -0.00027
Cl18 -0.00108 -0.00185 0.00157
Cl19 -0.00011 0.00028 0.00078
Cl20 0.09417 -0.01532 0.03187
Cl21 -0.00160 0.00068 0.00047
Cl22 0.00053 0.00084 -0.00008
Cl23 0.00122 -0.00052 -0.00062
Cl24 -0.00138 -0.00232 -0.00086
Co1 -0.00033 0.00103 -0.00006
Co2 -0.00148 -0.00076 0.00134
Co3 -0.00153 -0.00168 -0.00118
Co4 -0.16796 -0.01007 -0.01190
Tl1 -0.00132 -0.00045 0.00202
Tl2 -0.00129 -0.00072 -0.00158
Tl3 0.00806 -0.00138 0.00077
Tl4 0.00019 0.00221 0.00078
Rb1 0.00043 0.00249 0.00107
Rb2 0.00193 0.00195 0.00281
Rb3 0.00266 0.00266 -0.00232
Rb4 0.00251 -0.00031 0.00389
Cs1 0.00181 0.00098 -0.00215
Cs2 -0.00366 -0.00288 0.00013
Cs3 0.00382 -0.00271 -0.00040
Cs4 -0.00101 -0.00042 -0.00185

Co4 moved by -0.01500 0.00008 -0.00013
Cl1 0.00119 -0.00083 0.00274
Cl2 0.00060 0.00056 -0.00023
Cl3 0.00073 -0.00031 0.00000
Cl4 0.00139 0.00038 -0.00014
Cl5 0.00107 -0.00067 0.00105
Cl6 0.00040 -0.00127 -0.00104
Cl7 0.00098 0.00158 0.00073
Cl8 -0.00097 0.00090 0.00006
Cl9 0.00024 -0.00023 0.00016
Cl10 0.00332 0.00132 -0.00057
Cl11 0.00041 -0.00144 0.00074
Cl12 0.00125 -0.00169 -0.00055
Cl13 -0.00726 -0.00441 0.00745
Cl14 -0.04130 -0.04533 0.00313
Cl15 -0.01662 0.02062 0.01272
Cl16 -0.00085 -0.00162 -0.00134
Cl17 -0.00037 -0.00033 0.00137
Cl18 0.00139 0.00064 0.00086
Cl19 -0.00078 -0.00056 0.00070
Cl20 -0.09089 0.01487 -0.02966
Cl21 0.00072 0.00022 -0.00089
Cl22 -0.00022 0.00035 -0.00034
Cl23 0.00043 -0.00141 -0.00054
Cl24 -0.00024 -0.00052 0.00002
Co1 -0.00034 -0.00196 -0.00036
Co2 -0.00122 0.00011 -0.00156
Co3 0.00070 0.00157 0.00073
Co4 0.16330 0.01335 0.00743
Tl1 0.00098 0.00174 -0.00193
Tl2 -0.00118 0.00014 0.00070
Tl3 -0.00842 0.00261 0.00173
Tl4 -0.00005 0.00152 -0.00075
Rb1 -0.00007 -0.00152 -0.00131
Rb2 -0.00114 -0.00099 -0.00320
Rb3 -0.00327 -0.00235 0.00353
Rb4 -0.00228 0.00099 -0.00523
Cs1 -0.00153 -0.00030 0.00305
Cs2 0.00152 0.00259 -0.00111
Cs3 -0.00150 0.00106 0.00052
Cs4 -0.00012 0.00061 0.00133

Co4 moved by -0.00381 0.01451 0.00001
Cl1 0.00066 -0.00024 0.00208
Cl2 0.00039 0.00056 -0.00003
Cl3 0.00083 -0.00079 -0.00042
Cl4 0.00161 0.00008 -0.00022
Cl5 0.00176 -0.00103 0.00164
Cl6 0.00061 0.00027 -0.00066
Cl7 0.00009 0.00073 0.00036
Cl8 -0.00031 0.00041 0.00093
Cl9 -0.00032 -0.00105 0.00055
Cl10 0.00215 0.00440 0.00025
Cl11 0.00172 -0.00112 -0.00132
Cl12 0.00127 -0.00406 -0.00058
Cl13 0.00229 0.01559 -0.02424
Cl14 0.03191 0.05051 -0.00329
Cl15 -0.01917 0.04189 0.02380
Cl16 0.00133 -0.00337 -0.00247
Cl17 0.00010 0.00025 0.00104
Cl18 -0.00072 -0.00230 0.00200
Cl19 -0.00043 -0.00086 0.00094
Cl20 -0.03907 0.01396 -0.01307
Cl21 0.00140 0.00100 -0.00164
Cl22 -0.00006 0.00024 0.00030
Cl23 -0.00001 -0.00225 -0.00080
Cl24 -0.00117 -0.00177 -0.00095
Co1 0.00102 0.00068 -0.00030
Co2 -0.00188 0.00028 -0.00148
Co3 -0.00163 0.00064 0.00223
Co4 0.03161 -0.12693 0.02192
Tl1 0.00002 0.00669 -0.00288
Tl2 -0.00144 -0.00156 -0.00185
Tl3 -0.01453 0.00258 0.00086
Tl4 0.00034 0.00291 -0.00052
Rb1 0.00040 0.00380 0.00078
Rb2 -0.00022 -0.00055 -0.00130
Rb3 0.00031 -0.00088 0.00138
Rb4 -0.00056 -0.00230 -0.00050
Cs1 0.00090 -0.00104 -0.00141
Cs2 -0.00222 0.00345 -0.00364
Cs3 0.00093 0.00021 0.00034
Cs4 0.00009 0.00099 0.00217

Co4 moved by 0.00381 -0.01451 -0.00001
Cl1 -0.00012 0.00056 0.00005
Cl2 0.00026 0.00141 -0.00057
Cl3 0.00084 -0.00009 -0.00082
Cl4 0.00150 0.00001 -0.00043
Cl5 -0.00147 0.00042 -0.00035
Cl6 0.00015 -0.00100 0.00203
Cl7 -0.00120 0.00027 0.00044
Cl8 -0.00147 0.00076 -0.00107
Cl9 0.00085 0.00007 0.00010
Cl10 -0.00200 -0.00257 -0.00161
Cl11 0.00079 -0.00189 0.00195
Cl12 -0.00019 0.00261 0.00041
Cl13 -0.00161 -0.01725 0.02512
Cl14 -0.03397 -0.05052 0.00398
Cl15 0.01841 -0.03985 -0.02452
Cl16 -0.00088 0.00248 0.00017
Cl17 0.00027 -0.00051 0.00008
Cl18 0.00103 0.00110 0.00042
Cl19 -0.00046 0.00058 0.00055
Cl20 0.03661 -0.01264 0.01281
Cl21 -0.00228 -0.00009 0.00124
Cl22 0.00037 0.00095 -0.00072
Cl23 0.00164 0.00031 -0.00036
Cl24 -0.00045 -0.00107 0.00011
Co1 -0.00166 -0.00161 -0.00012
Co2 -0.00084 -0.00093 0.00125
Co3 0.00083 -0.00074 -0.00270
Co4 -0.02797 0.12601 -0.02456
Tl1 -0.00037 -0.00534 0.00294
Tl2 -0.00103 0.00099 0.00096
Tl3 0.01412 -0.00138 0.00163
Tl4 -0.00019 0.00083 0.00054
Rb1 -0.00004 -0.00284 -0.00102
Rb2 0.00099 0.00149 0.00089
Rb3 -0.00095 0.00116 -0.00013
Rb4 0.00081 0.00297 -0.00078
Cs1 -0.00062 0.00173 0.00230
Cs2 0.00010 -0.00375 0.00269
Cs3 0.00140 -0.00184 -0.00022
Cs4 -0.00121 -0.00080 -0.00268

Co4 moved by -0.00328 -0.00759 0.01252
Cl1 0.00019 0.00037 0.00029
Cl2 0.00022 0.00129 -0.00089
Cl3 0.00026 0.00011 -0.00061
Cl4 0.00077 -0.00016 -0.00123
Cl5 -0.00018 -0.00048 0.00207
Cl6 0.00139 -0.00200 0.00060
Cl7 -0.00030 0.00029 0.00050
Cl8 -0.00273 0.00189 -0.00142
Cl9 0.00077 0.00021 0.00060
Cl10 0.00037 -0.00077 -0.00055
Cl11 0.00088 -0.00319 0.00050
Cl12 0.00116 -0.00059 -0.00071
Cl13 -0.00952 -0.03210 0.07452
Cl14 -0.03522 -0.04659 0.00933
Cl15 -0.00261 0.00140 0.00541
Cl16 -0.00082 0.00131 0.00034
Cl17 0.00011 0.00052 -0.00340
Cl18 0.00093 0.00075 0.00041
Cl19 0.00025 -0.00026 0.00004
Cl20 0.01167 -0.00558 0.01067
Cl21 -0.00033 -0.00043 -0.00127
Cl22 0.00115 0.00321 -0.00120
Cl23 0.00092 -0.00064 -0.00027
Cl24 -0.00077 -0.00204 -0.00070
Co1 -0.00091 -0.00138 0.00072
Co2 0.00012 -0.00123 0.00080
Co3 -0.00031 0.00207 -0.00104
Co4 0.03623 0.08873 -0.10622
Tl1 0.00151 -0.00608 -0.00163
Tl2 -0.00161 0.00258 0.00599
Tl3 -0.00196 0.00223 0.00167
Tl4 -0.00089 -0.00074 0.00323
Rb1 0.00019 -0.00189 -0.00132
Rb2 0.00099 0.00097 0.00054
Rb3 -0.00437 -0.00063 -0.00005
Rb4 0.00388 0.00270 -0.00108
Cs1 -0.00182 -0.00019 0.00340
Cs2 0.00070 -0.00303 0.00192
Cs3 0.00052 -0.00144 -0.00045
Cs4 -0.00083 0.00080 0.00052

Co4 moved by 0.00328 0.00759 -0.01252
Cl1 0.00035 -0.00005 0.00186
Cl2 0.00042 0.00069 0.00029
Cl3 0.00141 -0.00098 -0.00062
Cl4 0.00233 0.00026 0.00058
Cl5 0.00047 -0.00013 -0.00077
Cl6 -0.00062 0.00129 0.00077
Cl7 -0.00081 0.00071 0.00030
Cl8 0.00095 -0.00075 0.00127
Cl9 -0.00025 -0.00120 0.00005
Cl10 -0.00023 0.00261 -0.00081
Cl11 0.00164 0.00019 0.00013
Cl12 -0.00007 -0.00087 0.00053
Cl13 0.01066 0.03314 -0.07985
Cl14 0.03370 0.04646 -0.00921
Cl15 0.00423 -0.00238 -0.00840
Cl16 0.00128 -0.00222 -0.00267
Cl17 0.00025 -0.00079 0.00444
Cl18 -0.00062 -0.00197 0.00201
Cl19 -0.00114 -0.00003 0.00144
Cl20 -0.01527 0.00674 -0.01154
Cl21 -0.00055 0.00134 0.00087
Cl22 -0.00084 -0.00201 0.00079
Cl23 0.00073 -0.00129 -0.00090
Cl24 -0.00086 -0.00081 -0.00015
Co1 0.00025 0.00045 -0.00114
Co2 -0.00283 0.00057 -0.00104
Co3 -0.00050 -0.00218 0.00061
Co4 -0.03483 -0.08899 0.11331
Tl1 -0.00187 0.00742 0.00173
Tl2 -0.00086 -0.00316 -0.00689
Tl3 0.00159 -0.00105 0.00082
Tl4 0.00103 0.00447 -0.00315
Rb1 0.00017 0.00286 0.00108
Rb2 -0.00021 -0.00002 -0.00096
Rb3 0.00377 0.00091 0.00130
Rb4 -0.00365 -0.00202 -0.00019
Cs1 0.00208 0.00087 -0.00251
Cs2 -0.00281 0.00271 -0.00290
Cs3 0.00180 -0.00019 0.00057
Cs4 -0.00030 -0.00060 -0.00105

Tl1 moved by 0.01500 -0.00008 0.00013
Cl1 0.00001 0.00022 0.00046
Cl2 -0.00043 0.00058 -0.00066
Cl3 -0.00156 0.00038 -0.00040
Cl4 0.00133 0.00000 -0.00086
Cl5 0.00299 -0.00053 0.00431
Cl6 0.00057 -0.00030 0.00061
Cl7 -0.00283 0.00129 0.00068
Cl8 -0.00062 0.00093 0.00014
Cl9 0.00287 -0.00067 0.00368
Cl10 -0.00064 -0.00091 -0.00040
Cl11 0.00122 -0.00118 0.00014
Cl12 0.00031 0.00015 0.00197
Cl13 0.00193 -0.00209 -0.00018
Cl14 0.00016 0.00089 0.00017
Cl15 0.00280 -0.00068 -0.00189
Cl16 0.00239 -0.00265 -0.00239
Cl17 0.00004 -0.00030 0.00088
Cl18 -0.00052 -0.00093 0.00093
Cl19 0.00162 -0.00078 0.00042
Cl20 -0.00158 0.00077 -0.00043
Cl21 -0.00057 0.00036 0.00019
Cl22 -0.00024 0.00133 0.00187
Cl23 0.00059 -0.00109 -0.00145
Cl24 -0.00146 -0.00306 -0.00018
Co1 0.00188 -0.00094 0.00091
Co2 0.00113 -0.00087 0.00129
Co3 -0.00164 -0.00022 0.00166
Co4 -0.00099 0.00004 0.00142
Tl1 -0.01641 0.00174 0.00055
Tl2 -0.00141 -0.00061 -0.00116
Tl3 0.00229 0.00324 -0.00556
Tl4 0.00290 0.00460 -0.00631
Rb1 0.00254 -0.00073 -0.00004
Rb2 0.00073 0.00040 -0.00028
Rb3 0.00216 -0.00113 0.00074
Rb4 0.00000 0.00200 -0.00016
Cs1 -0.00041 0.00031 0.00025
Cs2 -0.00118 -0.00042 -0.00103
Cs3 0.00104 0.00076 0.00054
Cs4 -0.00102 0.00013 -0.00046

Tl1 moved by -0.01500 0.00008 -0.00013
Cl1 0.00054 0.00011 0.00165
Cl2 0.00109 0.00138 0.00006
Cl3 0.00322 -0.00127 -0.00083
Cl4 0.00178 0.00010 0.00022
Cl5 -0.00309 -0.00018 -0.00306
Cl6 0.00020 -0.00041 0.00076
Cl7 0.00173 -0.00028 0.00012
Cl8 -0.00120 0.00023 -0.00033
Cl9 -0.00203 -0.00024 -0.00297
Cl10 0.00078 0.00277 -0.00097
Cl11 0.00129 -0.00185 0.00046
Cl12 0.00076 -0.00164 -0.00218
Cl13 -0.00142 0.00063 0.00136
Cl14 -0.00021 0.00071 0.00037
Cl15 -0.00140 -0.00002 -0.00083
Cl16 -0.00193 0.00180 0.00008
Cl17 0.00034 0.00003 0.00023
Cl18 0.00082 -0.00026 0.00147
Cl19 -0.00246 0.00050 0.00105
Cl20 -0.00156 0.00020 -0.00010
Cl21 -0.00032 0.00056 -0.00061
Cl22 0.00057 -0.00013 -0.00227
Cl23 0.00109 -0.00085 0.00032
Cl24 -0.00016 0.00019 -0.00066
Co1 -0.00255 0.00001 -0.00134
Co2 -0.00383 0.00021 -0.00151
Co3 0.00084 0.00011 -0.00209
Co4 0.00129 0.00035 -0.00190
Tl1 0.01613 -0.00042 -0.00043
Tl2 -0.00107 0.00002 0.00027
Tl3 -0.00268 -0.00208 0.00815
Tl4 -0.00280 -0.00082 0.00624
Rb1 -0.00217 0.00172 -0.00020
Rb2 0.00005 0.00055 -0.00012
Rb3 -0.00280 0.00139 0.00050
Rb4 0.00026 -0.00132 -0.00113
Cs1 0.00069 0.00039 0.00065
Cs2 -0.00095 0.00014 0.00003
Cs3 0.00127 -0.00240 -0.00042
Cs4 -0.00009 0.00006 -0.00007

Tl1 moved by -0.00381 0.01451 0.00001
Cl1 -0.00002 0.00023 0.00037
Cl2 -0.00005 0.00083 -0.00064
Cl3 0.00074 0.00013 -0.00027
Cl4 0.00117 0.00000 -0.00089
Cl5 -0.00103 0.00093 0.00083
Cl6 0.00000 -0.00307 0.00122
Cl7 -0.00063 0.00103 0.00071
Cl8 -0.00235 0.00238 -0.00014
Cl9 -0.00076 0.00060 0.00055
Cl10 -0.00044 0.00044 -0.00069
Cl11 0.00268 -0.00347 0.00156
Cl12 0.00125 0.00097 -0.00067
Cl13 -0.00116 0.00261 0.00216
Cl14 -0.00053 -0.00180 0.00067
Cl15 -0.00116 0.00144 -0.00117
Cl16 -0.00219 0.00407 0.00193
Cl17 -0.00017 -0.00001 0.00138
Cl18 -0.00015 -0.00067 0.00081
Cl19 -0.00257 0.00176 0.00101
Cl20 -0.00011 -0.00104 0.00080
Cl21 -0.00070 0.00039 0.00052
Cl22 0.00084 0.00239 -0.00075
Cl23 -0.00070 0.00042 -0.00118
Cl24 -0.00130 -0.00183 -0.00033
Co1 0.00135 -0.00124 0.00021
Co2 0.00061 -0.00125 0.00026
Co3 -0.00104 0.00634 -0.00582
Co4 -0.00055 0.00594 -0.00520
Tl1 0.00489 -0.02255 0.00148
Tl2 -0.00157 0.00146 0.00180
Tl3 0.00317 -0.00171 -0.00016
Tl4 0.00361 -0.00067 -0.00157
Rb1 -0.00199 0.00058 0.00009
Rb2 0.00030 0.00040 -0.00070
Rb3 -0.00240 0.00031 0.00082
Rb4 0.00183 0.00199 0.00011
Cs1 0.00011 0.00011 -0.00016
Cs2 -0.00136 0.00068 0.00102
Cs3 0.00291 0.00094 0.00092
Cs4 -0.00056 -0.00007 -0.00090

Tl1 moved by 0.00381 -0.01451 -0.00001
Cl1 0.00057 0.00010 0.00173
Cl2 0.00070 0.00112 0.00003
Cl3 0.00092 -0.00101 -0.00098
Cl4 0.00194 0.00010 0.00026
Cl5 0.00130 -0.00157 0.00052
Cl6 0.00075 0.00234 0.00017
Cl7 -0.00048 -0.00002 0.00010
Cl8 0.00054 -0.00123 -0.00003
Cl9 0.00130 -0.00156 0.00008
Cl10 0.00057 0.00138 -0.00067
Cl11 -0.00015 0.00043 -0.00093
Cl12 -0.00016 -0.00243 0.00051
Cl13 0.00180 -0.00452 -0.00110
Cl14 0.00051 0.00342 -0.00016
Cl15 0.00257 -0.00225 -0.00149
Cl16 0.00247 -0.00444 -0.00410
Cl17 0.00054 -0.00025 -0.00027
Cl18 0.00047 -0.00050 0.00160
Cl19 0.00170 -0.00194 0.00041
Cl20 -0.00306 0.00200 -0.00135
Cl21 -0.00017 0.00052 -0.00092
Cl22 -0.00053 -0.00123 0.00032
Cl23 0.00236 -0.00235 0.00005
Cl24 -0.00032 -0.00099 -0.00051
Co1 -0.00203 0.00030 -0.00067
Co2 -0.00330 0.00060 -0.00045
Co3 0.00024 -0.00636 0.00528
Co4 0.00085 -0.00562 0.00483
Tl1 -0.00518 0.02381 -0.00139
Tl2 -0.00090 -0.00205 -0.00274
Tl3 -0.00359 0.00294 0.00258
Tl4 -0.00348 0.00437 0.00167
Rb1 0.00232 0.00035 -0.00033
Rb2 0.00047 0.00055 0.00030
Rb3 0.00180 0.00000 0.00043
Rb4 -0.00162 -0.00130 -0.00141
Cs1 0.00016 0.00058 0.00106
Cs2 -0.00077 -0.00096 -0.00199
Cs3 -0.00056 -0.00259 -0.00079
Cs4 -0.00055 0.00026 0.00037

Tl1 moved by -0.00328 -0.00759 0.01252
Cl1 0.00001 0.00028 0.00011
Cl2 -0.00005 0.00029 -0.00018
Cl3 0.00087 -0.00050 -0.00058
Cl4 0.00125 0.00003 -0.00128
Cl5 0.00000 -0.00102 0.00127
Cl6 0.00059 0.00134 0.00066
Cl7 -0.00040 0.00037 0.00036
Cl8 -0.00190 0.00056 0.00210
Cl9 0.00002 -0.00120 0.00102
Cl10 0.00084 0.00197 -0.00065
Cl11 0.00035 -0.00045 -0.00018
Cl12 0.00171 -0.00151 -0.00133
Cl13 0.00003 -0.00132 0.00221
Cl14 0.00031 0.00252 0.00029
Cl15 0.00120 -0.00166 0.00111
Cl16 0.00014 -0.00143 0.00010
Cl17 0.00076 0.00041 -0.00133
Cl18 -0.00011 -0.00125 0.00127
Cl19 0.00022 -0.00117 0.00292
Cl20 -0.00264 0.00143 -0.00071
Cl21 0.00013 0.00097 -0.00212
Cl22 0.00145 -0.00006 -0.00136
Cl23 -0.00054 -0.00150 0.00023
Cl24 -0.00013 -0.00045 -0.00040
Co1 0.00171 -0.00033 0.00061
Co2 0.00111 -0.00036 0.00072
Co3 0.00208 -0.00512 -0.00055
Co4 0.00260 -0.00491 -0.00072
Tl1 0.00343 0.01383 -0.01084
Tl2 -0.00120 -0.00015 -0.00046
Tl3 -0.00656 -0.00028 0.00437
Tl4 -0.00614 0.00088 0.00272
Rb1 0.00019 0.00089 -0.00102
Rb2 0.00033 0.00006 0.00053
Rb3 -0.00031 0.00054 -0.00037
Rb4 -0.00036 -0.00028 -0.00189
Cs1 0.00003 -0.00002 0.00266
Cs2 -0.00110 0.00038 -0.00012
Cs3 0.00067 -0.00152 -0.00107
Cs4 -0.00061 -0.00022 0.00191

Tl1 moved by 0.00328 0.00759 -0.01252
Cl1 0.00055 0.00005 0.00200
Cl2 0.00070 0.00167 -0.00043
Cl3 0.00079 -0.00039 -0.00066
Cl4 0.00186 0.00007 0.00064
Cl5 0.00023 0.00038 0.00007
Cl6 0.00018 -0.00207 0.00071
Cl7 -0.00070 0.00064 0.00046
Cl8 0.00006 0.00057 -0.00234
Cl9 0.00056 0.00024 -0.00038
Cl10 -0.00069 -0.00013 -0.00070
Cl11 0.00218 -0.00258 0.00079
Cl12 -0.00061 0.00002 0.00115
Cl13 0.00049 -0.00014 -0.00101
Cl14 -0.00035 -0.00089 0.00024
Cl15 0.00017 0.00074 -0.00357
Cl16 0.00031 0.00056 -0.00244
Cl17 -0.00041 -0.00066 0.00244
Cl18 0.00042 0.00006 0.00114
Cl19 -0.00104 0.00111 -0.00170
Cl20 -0.00053 -0.00046 0.00019
Cl21 -0.00100 -0.00006 0.00170
Cl22 -0.00114 0.00126 0.00094
Cl23 0.00222 -0.00042 -0.00132
Cl24 -0.00150 -0.00238 -0.00045
Co1 -0.00238 -0.00061 -0.00106
Co2 -0.00382 -0.00029 -0.00092
Co3 -0.00294 0.00509 0.00016
Co4 -0.00225 0.00522 0.00021
Tl1 -0.00374 -0.01250 0.01096
Tl2 -0.00128 -0.00043 -0.00043
Tl3 0.00605 0.00149 -0.00192
Tl4 0.00636 0.00284 -0.00265
Rb1 0.00019 0.00006 0.00077
Rb2 0.00045 0.00089 -0.00094
Rb3 -0.00033 -0.00024 0.00162
Rb4 0.00061 0.00098 0.00060
Cs1 0.00024 0.00070 -0.00178
Cs2 -0.00102 -0.00067 -0.00087
Cs3 0.00164 -0.00013 0.00120
Cs4 -0.00050 0.00042 -0.00242

Tl2 moved by 0.01500 -0.00008 0.00013
Cl1 -0.00004 0.00022 0.00076
Cl2 -0.00189 0.00022 -0.00016
Cl3 -0.00002 -0.00050 -0.00052
Cl4 0.01224 0.00283 -0.00149
Cl5 0.00022 -0.00016 0.00130
Cl6 0.00230 0.00200 -0.00016
Cl7 0.00127 -0.00083 -0.00115
Cl8 -0.00214 0.00234 0.00031
Cl9 0.00010 -0.00071 -0.00056
Cl10 0.00006 0.00092 -0.00039
Cl11 0.00654 0.00046 -0.00032
Cl12 0.00128 0.00028 0.00126
Cl13 0.00175 -0.00096 -0.00120
Cl14 0.00026 0.00099 0.00059
Cl15 0.00026 -0.00006 -0.00108
Cl16 0.00076 0.00003 -0.00126
Cl17 -0.00022 -0.00065 0.00107
Cl18 0.00110 0.00081 -0.00016
Cl19 -0.00014 0.00051 0.00079
Cl20 -0.00141 0.00021 -0.00046
Cl21 0.00062 0.00069 0.00084
Cl22 -0.00031 -0.00181 -0.00085
Cl23 -0.00095 -0.00051 -0.00194
Cl24 -0.00158 -0.00171 -0.00033
Co1 0.00023 -0.00201 0.00764
Co2 0.00083 -0.00027 0.00000
Co3 -0.00583 -0.00449 0.00040
Co4 0.00009 -0.00004 -0.00081
Tl1 -0.00034 0.00027 -0.00019
Tl2 -0.02250 -0.00499 0.00055
Tl3 -0.00208 -0.00039 -0.00104
Tl4 0.00178 0.00425 0.00094
Rb1 0.00003 0.00081 -0.00032
Rb2 0.00034 0.00244 0.00042
Rb3 0.00030 0.00142 0.00226
Rb4 0.00270 0.00005 -0.00356
Cs1 -0.00036 -0.00038 0.00031
Cs2 -0.00037 0.00053 -0.00114
Cs3 0.00172 -0.00148 0.00107
Cs4 0.00338 -0.00033 -0.00142

Tl2 moved by -0.01500 0.00008 -0.00013
Cl1 0.00059 0.00010 0.00135
Cl2 0.00254 0.00172 -0.00045
Cl3 0.00168 -0.00039 -0.00073
Cl4 -0.00995 -0.00294 0.00068
Cl5 0.00005 -0.00046 0.00001
Cl6 -0.00139 -0.00277 0.00164
Cl7 -0.00239 0.00185 0.00198
Cl8 0.00034 -0.00118 -0.00045
Cl9 0.00043 -0.00027 0.00123
Cl10 0.00007 0.00092 -0.00097
Cl11 -0.00403 -0.00356 0.00096
Cl12 -0.00017 -0.00176 -0.00146
Cl13 -0.00122 -0.00047 0.00244
Cl14 -0.00031 0.00062 -0.00006
Cl15 0.00115 -0.00062 -0.00164
Cl16 -0.00031 -0.00094 -0.00106
Cl17 0.00059 0.00040 0.00003
Cl18 -0.00082 -0.00202 0.00256
Cl19 -0.00073 -0.00079 0.00069
Cl20 -0.00173 0.00075 -0.00006
Cl21 -0.00149 0.00021 -0.00127
Cl22 0.00064 0.00304 0.00045
Cl23 0.00260 -0.00145 0.00080
Cl24 -0.00004 -0.00112 -0.00051
Co1 -0.00088 0.00110 -0.00819
Co2 -0.00355 -0.00035 -0.00020
Co3 0.00496 0.00440 -0.00086
Co4 0.00022 0.00043 0.00031
Tl1 0.00000 0.00103 0.00027
Tl2 0.02077 0.00475 -0.00136
Tl3 0.00168 0.00158 0.00355
Tl4 -0.00166 -0.00054 -0.00091
Rb1 0.00034 0.00015 0.00008
Rb2 0.00044 -0.00151 -0.00082
Rb3 -0.00094 -0.00113 -0.00101
Rb4 -0.00247 0.00064 0.00232
Cs1 0.00064 0.00107 0.00058
Cs2 -0.00176 -0.00080 0.00015
Cs3 0.00060 -0.00016 -0.00095
Cs4 -0.00448 0.00050 0.00088

Tl2 moved by -0.00381 0.01451 0.00001
Cl1 0.00045 -0.00038 0.00167
Cl2 0.00072 0.00174 -0.00041
Cl3 0.00060 -0.00139 -0.00087
Cl4 0.00208 0.00187 -0.00014
Cl5 0.00033 -0.00025 0.00028
Cl6 -0.00018 0.00172 -0.00008
Cl7 -0.00163 0.00134 0.00009
Cl8 0.00206 -0.00127 -0.00041
Cl9 0.00018 -0.00107 -0.00044
Cl10 -0.00019 0.00001 -0.00172
Cl11 0.00423 0.00271 -0.00108
Cl12 0.00069 0.00133 0.00020
Cl13 0.00009 0.00121 0.00051
Cl14 0.00020 0.00133 0.00060
Cl15 0.00215 -0.00097 -0.00246
Cl16 0.00065 -0.00173 0.00047
Cl17 0.00001 -0.00125 0.00120
Cl18 0.00098 -0.00037 0.00291
Cl19 0.00157 -0.00246 0.00028
Cl20 -0.00223 0.00075 -0.00055
Cl21 -0.00050 0.00284 -0.00362
Cl22 -0.00097 -0.00276 -0.00126
Cl23 0.00123 -0.00090 -0.00064
Cl24 -0.00097 -0.00203 -0.00050
Co1 -0.00135 -0.00231 -0.00121
Co2 -0.00396 0.00019 -0.00103
Co3 -0.00498 0.00533 -0.00413
Co4 -0.00027 -0.00114 0.00228
Tl1 -0.00043 0.00243 0.00122
Tl2 -0.00058 -0.01374 0.00145
Tl3 -0.00084 -0.00111 0.00713
Tl4 0.00035 0.00736 0.00116
Rb1 0.00104 0.00116 -0.00108
Rb2 0.00201 0.00175 0.00085
Rb3 0.00056 -0.00067 0.00128
Rb4 -0.00082 -0.00120 0.00013
Cs1 -0.00021 0.00255 -0.00016
Cs2 -0.00047 -0.00007 -0.00154
Cs3 0.00066 -0.00030 -0.00078
Cs4 -0.00227 -0.00024 0.00040

Tl2 moved by 0.00381 -0.01451 -0.00001
Cl1 0.00011 0.00071 0.00044
Cl2 -0.00005 0.00024 -0.00019
Cl3 0.00107 0.00049 -0.00038
Cl4 0.00102 -0.00177 -0.00052
Cl5 -0.00005 -0.00036 0.00102
Cl6 0.00103 -0.00250 0.00155
Cl7 0.00054 -0.00034 0.00071
Cl8 -0.00381 0.00245 0.00027
Cl9 0.00035 0.00008 0.00109
Cl10 0.00034 0.00184 0.00038
Cl11 -0.00186 -0.00609 0.00190
Cl12 0.00040 -0.00286 -0.00041
Cl13 0.00043 -0.00264 0.00076
Cl14 -0.00024 0.00028 -0.00007
Cl15 -0.00075 0.00028 -0.00026
Cl16 -0.00020 0.00083 -0.00280
Cl17 0.00036 0.00099 -0.00010
Cl18 -0.00068 -0.00079 -0.00050
Cl19 -0.00244 0.00218 0.00120
Cl20 -0.00093 0.00021 0.00002
Cl21 -0.00033 -0.00214 0.00317
Cl22 0.00130 0.00399 0.00085
Cl23 0.00040 -0.00105 -0.00053
Cl24 -0.00065 -0.00082 -0.00035
Co1 0.00071 0.00134 0.00083
Co2 0.00120 -0.00084 0.00081
Co3 0.00420 -0.00546 0.00375
Co4 0.00058 0.00153 -0.00275
Tl1 0.00009 -0.00112 -0.00111
Tl2 -0.00195 0.01372 -0.00266
Tl3 0.00043 0.00236 -0.00470
Tl4 -0.00021 -0.00359 -0.00110
Rb1 -0.00067 -0.00020 0.00084
Rb2 -0.00126 -0.00079 -0.00126
Rb3 -0.00120 0.00095 -0.00003
Rb4 0.00107 0.00187 -0.00143
Cs1 0.00049 -0.00186 0.00104
Cs2 -0.00166 -0.00022 0.00055
Cs3 0.00166 -0.00135 0.00090
Cs4 0.00117 0.00044 -0.00093

Tl2 moved by -0.00328 -0.00759 0.01252
Cl1 0.00017 0.00046 0.00111
Cl2 0.00066 0.00084 0.00026
Cl3 0.00137 0.00028 -0.00044
Cl4 -0.00308 -0.00219 0.00096
Cl5 0.00031 -0.00066 -0.00059
Cl6 0.00064 -0.00209 0.00319
Cl7 -0.00097 -0.00038 -0.00017
Cl8 -0.00156 0.00087 0.00080
Cl9 0.00020 -0.00016 0.00070
Cl10 0.00014 0.00068 -0.00107
Cl11 -0.00407 -0.00665 0.00438
Cl12 0.00063 -0.00358 -0.00233
Cl13 -0.00074 0.00008 0.00473
Cl14 0.00060 0.00154 -0.00103
Cl15 0.00209 -0.00151 -0.00249
Cl16 -0.00007 0.00055 -0.00336
Cl17 0.00035 0.00049 0.00032
Cl18 -0.00160 -0.00007 -0.00108
Cl19 -0.00243 0.00174 0.00162
Cl20 -0.00213 0.00071 -0.00132
Cl21 -0.00025 -0.00210 0.00063
Cl22 0.00101 0.00345 0.00127
Cl23 0.00028 -0.00107 -0.00086
Cl24 -0.00047 -0.00065 -0.00015
Co1 0.00300 0.00124 0.00038
Co2 -0.00093 -0.00076 -0.00008
Co3 0.00552 -0.00567 0.00297
Co4 -0.00061 -0.00051 0.00395
Tl1 -0.00057 0.00166 0.00044
Tl2 0.00704 0.01092 -0.01703
Tl3 -0.00054 0.00547 0.00338
Tl4 -0.00021 -0.00215 -0.00090
Rb1 -0.00068 -0.00076 0.00172
Rb2 0.00003 0.00024 -0.00152
Rb3 0.00068 0.00140 0.00075
Rb4 -0.00257 0.00137 -0.00023
Cs1 0.00029 -0.00095 0.00055
Cs2 -0.00224 -0.00158 0.00065
Cs3 0.00192 -0.00142 0.00110
Cs4 -0.00124 0.00091 -0.00124

Tl2 moved by 0.00328 0.00759 -0.01252
Cl1 0.00039 -0.00013 0.00099
Cl2 0.00000 0.00112 -0.00087
Cl3 0.00030 -0.00116 -0.00080
Cl4 0.00616 0.00230 -0.00165
Cl5 -0.00003 0.00005 0.00191
Cl6 0.00021 0.00131 -0.00173
Cl7 -0.00012 0.00139 0.00097
Cl8 -0.00024 0.00033 -0.00094
Cl9 0.00033 -0.00083 -0.00004
Cl10 0.00000 0.00115 -0.00029
Cl11 0.00634 0.00306 -0.00347
Cl12 0.00048 0.00214 0.00212
Cl13 0.00121 -0.00140 -0.00322
Cl14 -0.00064 0.00006 0.00155
Cl15 -0.00068 0.00082 -0.00024
Cl16 0.00052 -0.00146 0.00103
Cl17 0.00002 -0.00075 0.00078
Cl18 0.00193 -0.00111 0.00349
Cl19 0.00155 -0.00201 -0.00013
Cl20 -0.00102 0.00025 0.00079
Cl21 -0.00062 0.00302 -0.00108
Cl22 -0.00070 -0.00224 -0.00169
Cl23 0.00135 -0.00087 -0.00031
Cl24 -0.00116 -0.00219 -0.00069
Co1 -0.00368 -0.00224 -0.00076
Co2 -0.00179 0.00011 -0.00012
Co3 -0.00625 0.00553 -0.00338
Co4 0.00092 0.00090 -0.00439
Tl1 0.00023 -0.00035 -0.00036
Tl2 -0.00934 -0.01099 0.01546
Tl3 0.00010 -0.00434 -0.00088
Tl4 0.00034 0.00588 0.00093
Rb1 0.00104 0.00171 -0.00197
Rb2 0.00074 0.00073 0.00111
Rb3 -0.00132 -0.00112 0.00049
Rb4 0.00279 -0.00067 -0.00108
Cs1 -0.00002 0.00165 0.00035
Cs2 0.00013 0.00132 -0.00164
Cs3 0.00039 -0.00022 -0.00099
Cs4 0.00013 -0.00072 0.00072

Tl3 moved by 0.01500 -0.00008 0.00013
Cl1 -0.00021 -0.00033 0.00161
Cl2 0.00016 0.00082 -0.00055
Cl3 0.00084 -0.00089 -0.00015
Cl4 0.00101 0.00077 0.00422
Cl5 0.00436 0.00055 -0.00188
Cl6 0.00011 -0.00071 0.00049
Cl7 0.01509 0.00441 0.00509
Cl8 0.00002 0.00083 0.00024
Cl9 -0.00052 -0.00012 -0.00200
Cl10 0.00957 0.01877 0.00472
Cl11 0.00183 -0.00141 0.00043
Cl12 0.01013 0.01967 0.00600
Cl13 -0.00130 -0.00054 0.00491
Cl14 0.00203 0.00457 0.00081
Cl15 0.01385 0.00224 0.00464
Cl16 -0.00023 -0.00128 -0.00077
Cl17 -0.00023 0.00024 -0.00138
Cl18 0.00226 0.00339 0.00141
Cl19 -0.00075 -0.00083 0.00152
Cl20 -0.00714 0.00117 -0.00095
Cl21 0.00418 0.00152 -0.00227
Cl22 -0.00003 0.00052 -0.00082
Cl23 -0.00481 0.00002 -0.00119
Cl24 -0.00089 -0.00128 -0.00106
Co1 0.00732 -0.01446 -0.00767
Co2 -0.00132 -0.00026 -0.00099
Co3 -0.00020 0.00029 -0.00114
Co4 0.00843 -0.01254 -0.00791
Tl1 0.00229 0.00483 -0.00434
Tl2 -0.00310 -0.00140 -0.00201
Tl3 -0.06727 -0.03553 -0.00778
Tl4 0.00013 0.00148 0.00392
Rb1 -0.00165 -0.00062 -0.00003
Rb2 0.00270 0.00353 -0.00395
Rb3 0.00228 0.00181 0.00528
Rb4 -0.00152 -0.00047 -0.00171
Cs1 -0.00172 -0.00086 0.00055
Cs2 0.00005 0.00054 0.00004
Cs3 0.00232 -0.00020 0.00056
Cs4 0.00197 0.00176 0.00411

Tl3 moved by -0.01500 0.00008 -0.00013
Cl1 0.00076 0.00066 0.00050
Cl2 0.00050 0.00113 -0.00007
Cl3 0.00079 0.00001 -0.00110
Cl4 0.00210 -0.00069 -0.00493
Cl5 -0.00412 -0.00128 0.00364
Cl6 0.00066 0.00000 0.00090
Cl7 -0.01822 -0.00296 -0.00431
Cl8 -0.00177 0.00034 -0.00039
Cl9 0.00106 -0.00089 0.00271
Cl10 -0.00922 -0.01708 -0.00613
Cl11 0.00067 -0.00160 0.00020
Cl12 -0.00928 -0.02099 -0.00612
Cl13 0.00181 -0.00087 -0.00366
Cl14 -0.00205 -0.00290 -0.00028
Cl15 -0.01072 -0.00339 -0.00733
Cl16 0.00070 0.00036 -0.00155
Cl17 0.00060 -0.00048 0.00244
Cl18 -0.00198 -0.00463 0.00100
Cl19 -0.00010 0.00053 -0.00002
Cl20 0.00396 -0.00017 0.00042
Cl21 -0.00501 -0.00049 0.00145
Cl22 0.00035 0.00067 0.00042
Cl23 0.00648 -0.00201 0.00004
Cl24 -0.00074 -0.00157 0.00021
Co1 -0.00806 0.01368 0.00733
Co2 -0.00140 -0.00038 0.00081
Co3 -0.00062 -0.00038 0.00067
Co4 -0.00804 0.01277 0.00736
Tl1 -0.00266 -0.00347 0.00437
Tl2 0.00067 0.00078 0.00108
Tl3 0.06721 0.03674 0.01022
Tl4 0.00001 0.00225 -0.00389
Rb1 0.00204 0.00155 -0.00022
Rb2 -0.00191 -0.00262 0.00360
Rb3 -0.00289 -0.00155 -0.00409
Rb4 0.00173 0.00118 0.00043
Cs1 0.00197 0.00158 0.00035
Cs2 -0.00218 -0.00084 -0.00102
Cs3 0.00001 -0.00142 -0.00045
Cs4 -0.00311 -0.00155 -0.00459

Tl3 moved by -0.00381 0.01451 0.00001
Cl1 -0.00092 -0.00134 0.00269
Cl2 0.00013 0.00120 -0.00058
Cl3 0.00100 -0.00055 -0.00003
Cl4 0.00202 0.00028 -0.00295
Cl5 -0.00034 0.00845 -0.01623
Cl6 -0.00039 -0.00046 -0.00001
Cl7 -0.00652 0.00328 -0.00078
Cl8 -0.00164 0.00035 0.00109
Cl9 0.00065 -0.00118 0.00177
Cl10 0.01440 0.05272 0.01292
Cl11 0.00086 -0.00096 0.00094
Cl12 0.01842 0.05956 0.01519
Cl13 0.00115 -0.00002 -0.00292
Cl14 0.00120 -0.00252 0.00020
Cl15 -0.00375 0.00230 -0.00348
Cl16 -0.00110 -0.00174 0.00067
Cl17 0.00059 -0.00062 0.00172
Cl18 0.00153 -0.00422 0.00114
Cl19 -0.00023 -0.00025 0.00135
Cl20 -0.00119 0.00006 0.00014
Cl21 -0.00058 0.00919 -0.01515
Cl22 0.00041 0.00007 -0.00015
Cl23 0.00138 -0.00143 -0.00012
Cl24 -0.00078 -0.00243 -0.00070
Co1 -0.00425 0.00439 0.00331
Co2 -0.00115 0.00041 -0.00229
Co3 0.00005 0.00091 -0.00218
Co4 -0.00386 0.00487 0.00398
Tl1 0.00174 -0.00205 -0.00020
Tl2 -0.00176 -0.00202 0.00417
Tl3 -0.01904 -0.14064 0.00169
Tl4 -0.00034 0.00353 -0.00252
Rb1 -0.00095 0.00516 -0.00396
Rb2 0.00213 -0.00140 -0.00078
Rb3 0.00044 -0.00328 0.00106
Rb4 -0.00110 -0.00021 0.00396
Cs1 -0.00109 0.00514 -0.00337
Cs2 0.00043 0.00465 -0.00011
Cs3 0.00250 0.00402 0.00013
Cs4 -0.00007 -0.00321 0.00040

Tl3 moved by 0.00381 -0.01451 -0.00001
Cl1 0.00148 0.00166 -0.00060
Cl2 0.00052 0.00075 -0.00004
Cl3 0.00065 -0.00033 -0.00123
Cl4 0.00109 -0.00017 0.00231
Cl5 0.00067 -0.00933 0.01762
Cl6 0.00116 -0.00025 0.00140
Cl7 0.00512 -0.00227 0.00161
Cl8 -0.00013 0.00082 -0.00125
Cl9 -0.00011 0.00020 -0.00110
Cl10 -0.01559 -0.05383 -0.01545
Cl11 0.00166 -0.00206 -0.00030
Cl12 -0.01586 -0.05785 -0.01416
Cl13 -0.00063 -0.00141 0.00411
Cl14 -0.00126 0.00414 0.00034
Cl15 0.00550 -0.00303 0.00073
Cl16 0.00154 0.00082 -0.00297
Cl17 -0.00023 0.00036 -0.00063
Cl18 -0.00119 0.00302 0.00126
Cl19 -0.00062 -0.00005 0.00014
Cl20 -0.00196 0.00090 -0.00067
Cl21 -0.00033 -0.00802 0.01463
Cl22 -0.00010 0.00111 -0.00027
Cl23 0.00025 -0.00052 -0.00103
Cl24 -0.00084 -0.00040 -0.00013
Co1 0.00355 -0.00536 -0.00375
Co2 -0.00157 -0.00105 0.00212
Co3 -0.00087 -0.00099 0.00170
Co4 0.00420 -0.00448 -0.00444
Tl1 -0.00211 0.00336 0.00028
Tl2 -0.00071 0.00140 -0.00507
Tl3 0.01842 0.14164 0.00080
Tl4 0.00047 0.00020 0.00256
Rb1 0.00132 -0.00419 0.00367
Rb2 -0.00133 0.00237 0.00039
Rb3 -0.00106 0.00358 0.00018
Rb4 0.00134 0.00091 -0.00527
Cs1 0.00137 -0.00446 0.00431
Cs2 -0.00254 -0.00492 -0.00086
Cs3 -0.00019 -0.00567 -0.00002
Cs4 -0.00106 0.00339 -0.00092

Tl3 moved by -0.00328 -0.00759 0.01252
Cl1 0.00126 0.00178 -0.00052
Cl2 -0.00044 -0.00027 -0.00204
Cl3 -0.00087 0.00141 -0.00297
Cl4 0.00219 -0.00083 -0.00031
Cl5 -0.00216 -0.02045 0.07575
Cl6 -0.00005 -0.00108 -0.00039
Cl7 -0.00294 -0.00152 0.00282
Cl8 0.00093 0.00059 -0.00335
Cl9 0.00030 0.00054 -0.00032
Cl10 -0.00609 -0.01826 -0.00168
Cl11 0.00243 -0.00186 -0.00265
Cl12 -0.00619 -0.02252 -0.00199
Cl13 0.00082 -0.00194 -0.00027
Cl14 -0.00080 0.00097 0.00064
Cl15 -0.00081 -0.00208 0.00079
Cl16 0.00112 0.00133 -0.00257
Cl17 -0.00036 0.00054 0.00011
Cl18 -0.00077 -0.00030 0.00196
Cl19 -0.00194 0.00196 -0.00176
Cl20 -0.00020 0.00041 0.00010
Cl21 -0.00425 -0.02076 0.07476
Cl22 -0.00045 0.00061 -0.00090
Cl23 0.00236 -0.00116 0.00023
Cl24 -0.00120 -0.00071 -0.00080
Co1 -0.00158 0.00175 -0.00006
Co2 -0.00130 -0.00115 0.00548
Co3 -0.00007 -0.00117 0.00468
Co4 -0.00104 0.00176 0.00033
Tl1 -0.00779 -0.00207 0.00172
Tl2 -0.00223 0.00561 0.00210
Tl3 0.02703 0.08617 -0.15413
Tl4 0.00351 -0.00026 0.00213
Rb1 0.00166 -0.00548 0.00086
Rb2 -0.00540 -0.00168 0.00154
Rb3 0.00250 0.00270 0.00011
Rb4 -0.00041 0.00460 0.00027
Cs1 0.00167 -0.00548 0.00150
Cs2 -0.00150 -0.00185 -0.00063
Cs3 0.00065 -0.00256 0.00002
Cs4 0.00239 0.00272 -0.00059

Tl3 moved by 0.00328 0.00759 -0.01252
Cl1 -0.00069 -0.00145 0.00264
Cl2 0.00111 0.00223 0.00144
Cl3 0.00255 -0.00231 0.00173
Cl4 0.00092 0.00093 -0.00030
Cl5 0.00250 0.02087 -0.07979
Cl6 0.00081 0.00036 0.00176
Cl7 0.00198 0.00254 -0.00201
Cl8 -0.00271 0.00058 0.00322
Cl9 0.00023 -0.00153 0.00097
Cl10 0.00625 0.02012 0.00003
Cl11 0.00009 -0.00118 0.00325
Cl12 0.00727 0.02105 0.00216
Cl13 -0.00030 0.00053 0.00143
Cl14 0.00076 0.00063 -0.00012
Cl15 0.00209 0.00139 -0.00353
Cl16 -0.00068 -0.00226 0.00024
Cl17 0.00072 -0.00079 0.00100
Cl18 0.00108 -0.00087 0.00046
Cl19 0.00107 -0.00224 0.00323
Cl20 -0.00295 0.00054 -0.00063
Cl21 0.00333 0.02078 -0.07008
Cl22 0.00076 0.00058 0.00049
Cl23 -0.00073 -0.00079 -0.00139
Cl24 -0.00042 -0.00214 -0.00005
Co1 0.00094 -0.00273 -0.00042
Co2 -0.00143 0.00050 -0.00570
Co3 -0.00074 0.00110 -0.00511
Co4 0.00133 -0.00136 -0.00074
Tl1 0.00749 0.00340 -0.00162
Tl2 -0.00024 -0.00618 -0.00300
Tl3 -0.02747 -0.08515 0.15681
Tl4 -0.00339 0.00400 -0.00210
Rb1 -0.00131 0.00649 -0.00109
Rb2 0.00612 0.00262 -0.00194
Rb3 -0.00315 -0.00243 0.00116
Rb4 0.00065 -0.00394 -0.00155
Cs1 -0.00138 0.00614 -0.00062
Cs2 -0.00063 0.00155 -0.00037
Cs3 0.00167 0.00094 0.00010
Cs4 -0.00351 -0.00251 0.00004

Tl4 moved by 0.01500 -0.00008 0.00013
Cl1 -0.00141 0.00066 0.00568
Cl2 0.00216 0.00502 -0.00013
Cl3 0.01937 0.00300 0.00362
Cl4 0.00052 -0.00044 -0.00008
Cl5 -0.00082 0.00016 -0.00181
Cl6 0.00202 0.00351 0.00097
Cl7 -0.00056 0.00005 0.00088
Cl8 -0.00649 0.00151 -0.00096
Cl9 0.00436 0.00034 -0.00198
Cl10 0.00002 0.00109 -0.00131
Cl11 -0.00372 -0.00096 -0.00025
Cl12 0.00038 -0.00083 -0.00069
Cl13 -0.00021 -0.00142 0.00091
Cl14 -0.00043 0.00044 -0.00007
Cl15 0.00036 -0.00101 -0.00057
Cl16 -0.00157 -0.00055 0.00292
Cl17 0.00472 0.00062 -0.00067
Cl18 -0.00002 -0.00081 0.00093
Cl19 0.01211 0.00254 0.00645
Cl20 -0.00099 0.00050 -0.00008
Cl21 -0.00089 0.00080 -0.00220
Cl22 0.01074 0.01877 0.00461
Cl23 0.00153 -0.00075 -0.00040
Cl24 0.00852 0.01413 0.00384
Co1 -0.00024 -0.00049 -0.00087
Co2 0.00739 -0.01448 -0.00711
Co3 0.00821 -0.01279 -0.00762
Co4 0.00029 0.00048 -0.00110
Tl1 0.00268 0.00505 -0.00396
Tl2 0.00048 0.00044 0.00012
Tl3 -0.00015 0.00016 0.00517
Tl4 -0.07007 -0.02895 -0.00739
Rb1 0.00280 0.00224 0.00487
Rb2 0.00258 0.00366 -0.00401
Rb3 -0.00220 -0.00085 0.00059
Rb4 0.00138 0.00093 -0.00014
Cs1 0.00286 0.00207 0.00480
Cs2 -0.00280 -0.00104 -0.00151
Cs3 -0.00051 -0.00172 -0.00118
Cs4 -0.00241 -0.00112 -0.00025

Tl4 moved by -0.01500 0.00008 -0.00013
Cl1 0.00195 -0.00033 -0.00350
Cl2 -0.00148 -0.00300 -0.00048
Cl3 -0.01560 -0.00432 -0.00484
Cl4 0.00260 0.00055 -0.00055
Cl5 0.00110 -0.00076 0.00308
Cl6 -0.00128 -0.00428 0.00041
Cl7 -0.00052 0.00094 -0.00005
Cl8 0.00468 -0.00030 0.00081
Cl9 -0.00380 -0.00121 0.00217
Cl10 0.00013 0.00076 -0.00004
Cl11 0.00625 -0.00212 0.00088
Cl12 0.00070 -0.00067 0.00050
Cl13 0.00073 0.00000 0.00028
Cl14 0.00038 0.00116 0.00060
Cl15 0.00103 0.00033 -0.00218
Cl16 0.00203 -0.00037 -0.00529
Cl17 -0.00439 -0.00099 0.00221
Cl18 0.00033 -0.00037 0.00149
Cl19 -0.01476 -0.00235 -0.00501
Cl20 -0.00215 0.00046 -0.00047
Cl21 0.00002 0.00009 0.00183
Cl22 -0.01024 -0.01780 -0.00509
Cl23 0.00009 -0.00119 -0.00075
Cl24 -0.01030 -0.01679 -0.00463
Co1 -0.00042 -0.00046 0.00040
Co2 -0.01001 0.01368 0.00681
Co3 -0.00911 0.01284 0.00726
Co4 0.00002 -0.00011 0.00067
Tl1 -0.00300 -0.00378 0.00411
Tl2 -0.00295 -0.00100 -0.00103
Tl3 -0.00027 0.00103 -0.00268
Tl4 0.06985 0.03266 0.00749
Rb1 -0.00245 -0.00126 -0.00507
Rb2 -0.00183 -0.00268 0.00356
Rb3 0.00154 0.00117 0.00065
Rb4 -0.00114 -0.00027 -0.00114
Cs1 -0.00256 -0.00140 -0.00396
Cs2 0.00065 0.00078 0.00054
Cs3 0.00285 0.00006 0.00128
Cs4 0.00133 0.00128 -0.00027

Tl4 moved by -0.00381 0.01451 0.00001
Cl1 0.00115 0.00053 -0.00184
Cl2 0.00166 -0.00260 -0.00029
Cl3 -0.00502 0.00225 -0.00158
Cl4 -0.00012 -0.00139 0.00099
Cl5 0.00045 -0.00094 0.00227
Cl6 0.00168 -0.00369 0.00090
Cl7 -0.00043 0.00041 0.00096
Cl8 -0.00036 0.00035 0.00033
Cl9 -0.00024 0.00858 -0.01779
Cl10 0.00007 -0.00019 -0.00092
Cl11 0.00120 -0.00308 0.00136
Cl12 0.00073 -0.00134 0.00010
Cl13 -0.00083 -0.00192 0.00230
Cl14 -0.00071 0.00045 -0.00034
Cl15 0.00098 -0.00053 -0.00077
Cl16 0.00119 0.00059 -0.00397
Cl17 0.00017 0.00875 -0.01638
Cl18 -0.00006 -0.00041 0.00099
Cl19 -0.00584 0.00237 -0.00122
Cl20 -0.00207 0.00028 0.00064
Cl21 0.00004 -0.00024 0.00084
Cl22 0.01448 0.04991 0.01043
Cl23 0.00019 -0.00116 0.00045
Cl24 0.01268 0.04539 0.01029
Co1 -0.00022 0.00009 -0.00214
Co2 -0.00532 0.00436 0.00324
Co3 -0.00479 0.00510 0.00366
Co4 0.00049 0.00124 -0.00221
Tl1 0.00173 -0.00229 -0.00048
Tl2 0.00068 0.00561 -0.00094
Tl3 -0.00056 0.00228 -0.00135
Tl4 -0.01272 -0.12472 0.01118
Rb1 0.00089 -0.00302 0.00021
Rb2 0.00228 -0.00137 -0.00083
Rb3 -0.00137 0.00484 -0.00337
Rb4 0.00140 0.00506 -0.00053
Cs1 0.00053 -0.00293 0.00105
Cs2 -0.00207 -0.00035 0.00417
Cs3 -0.00003 -0.00119 0.00487
Cs4 -0.00190 0.00493 -0.00428

Tl4 moved by 0.00381 -0.01451 -0.00001
Cl1 -0.00060 -0.00021 0.00396
Cl2 -0.00103 0.00457 -0.00031
Cl3 0.00696 -0.00313 0.00032
Cl4 0.00322 0.00149 -0.00161
Cl5 -0.00018 0.00033 -0.00097
Cl6 -0.00089 0.00296 0.00048
Cl7 -0.00065 0.00059 -0.00014
Cl8 -0.00142 0.00082 -0.00047
Cl9 0.00071 -0.00929 0.01836
Cl10 0.00007 0.00202 -0.00044
Cl11 0.00131 0.00006 -0.00075
Cl12 0.00036 -0.00014 -0.00027
Cl13 0.00136 0.00050 -0.00114
Cl14 0.00067 0.00116 0.00086
Cl15 0.00043 -0.00016 -0.00197
Cl16 -0.00074 -0.00150 0.00165
Cl17 0.00024 -0.00927 0.01757
Cl18 0.00037 -0.00077 0.00143
Cl19 0.00463 -0.00264 0.00272
Cl20 -0.00107 0.00068 -0.00119
Cl21 -0.00091 0.00115 -0.00124
Cl22 -0.01553 -0.05165 -0.01182
Cl23 0.00143 -0.00079 -0.00159
Cl24 -0.01309 -0.04555 -0.01021
Co1 -0.00043 -0.00104 0.00166
Co2 0.00263 -0.00497 -0.00345
Co3 0.00395 -0.00520 -0.00411
Co4 -0.00017 -0.00087 0.00178
Tl1 -0.00204 0.00363 0.00058
Tl2 -0.00316 -0.00620 0.00004
Tl3 0.00014 -0.00108 0.00383
Tl4 0.01308 0.12863 -0.01110
Rb1 -0.00054 0.00396 -0.00045
Rb2 -0.00153 0.00231 0.00042
Rb3 0.00074 -0.00457 0.00467
Rb4 -0.00115 -0.00436 -0.00075
Cs1 -0.00023 0.00364 -0.00015
Cs2 -0.00006 0.00009 -0.00517
Cs3 0.00235 -0.00047 -0.00473
Cs4 0.00078 -0.00473 0.00371

Tl4 moved by -0.00328 -0.00759 0.01252
Cl1 0.00085 -0.00080 0.00102
Cl2 -0.00051 0.00124 0.00041
Cl3 -0.00176 -0.00249 0.00158
Cl4 0.00267 0.00141 -0.00159
Cl5 0.00028 0.00067 0.00010
Cl6 -0.00042 -0.00024 0.00112
Cl7 -0.00209 0.00229 -0.00196
Cl8 0.00075 0.00041 0.00096
Cl9 -0.00174 -0.02227 0.08545
Cl10 -0.00039 0.00149 -0.00108
Cl11 0.00274 -0.00117 0.00044
Cl12 -0.00006 -0.00061 -0.00080
Cl13 0.00096 0.00080 -0.00056
Cl14 -0.00042 0.00014 -0.00071
Cl15 -0.00076 0.00173 -0.00391
Cl16 0.00056 -0.00162 -0.00103
Cl17 -0.00366 -0.02054 0.07597
Cl18 -0.00060 -0.00183 -0.00040
Cl19 -0.00190 -0.00162 0.00268
Cl20 -0.00029 0.00060 -0.00338
Cl21 -0.00098 0.00124 -0.00060
Cl22 -0.00702 -0.02068 -0.00068
Cl23 0.00241 -0.00088 -0.00360
Cl24 -0.00693 -0.01968 0.00019
Co1 -0.00020 -0.00103 0.00472
Co2 -0.00290 0.00208 0.00015
Co3 -0.00145 0.00150 0.00002
Co4 0.00055 -0.00078 0.00430
Tl1 -0.00745 -0.00213 0.00136
Tl2 -0.00206 -0.00246 -0.00039
Tl3 0.00320 -0.00148 0.00338
Tl4 0.02662 0.08775 -0.16781
Rb1 0.00319 0.00318 -0.00069
Rb2 -0.00547 -0.00179 0.00164
Rb3 0.00099 -0.00592 0.00177
Rb4 -0.00045 -0.00150 -0.00068
Cs1 0.00328 0.00304 0.00020
Cs2 -0.00129 0.00426 0.00050
Cs3 0.00066 0.00350 0.00091
Cs4 0.00107 -0.00580 0.00096

Tl4 moved by 0.00328 0.00759 -0.01252
Cl1 -0.00029 0.00113 0.00107
Cl2 0.00117 0.00071 -0.00102
Cl3 0.00328 0.00159 -0.00281
Cl4 0.00043 -0.00131 0.00094
Cl5 0.00000 -0.00128 0.00121
Cl6 0.00119 -0.00047 0.00027
Cl7 0.00097 -0.00128 0.00276
Cl8 -0.00252 0.00075 -0.00110
Cl9 0.00227 0.02027 -0.07923
Cl10 0.00053 0.00035 -0.00028
Cl11 -0.00022 -0.00185 0.00017
Cl12 0.00115 -0.00087 0.00061
Cl13 -0.00044 -0.00221 0.00176
Cl14 0.00039 0.00148 0.00125
Cl15 0.00219 -0.00243 0.00119
Cl16 -0.00011 0.00069 -0.00127
Cl17 0.00402 0.02125 -0.08019
Cl18 0.00090 0.00064 0.00280
Cl19 0.00118 0.00133 -0.00120
Cl20 -0.00287 0.00037 0.00286
Cl21 0.00011 -0.00033 0.00018
Cl22 0.00730 0.02173 -0.00009
Cl23 -0.00077 -0.00107 0.00244
Cl24 0.00533 0.01695 -0.00073
Co1 -0.00046 0.00009 -0.00515
Co2 0.00016 -0.00268 -0.00032
Co3 0.00065 -0.00162 -0.00051
Co4 -0.00024 0.00114 -0.00477
Tl1 0.00706 0.00344 -0.00128
Tl2 -0.00040 0.00188 -0.00051
Tl3 -0.00362 0.00267 -0.00089
Tl4 -0.02649 -0.08391 0.16767
Rb1 -0.00281 -0.00221 0.00042
Rb2 0.00629 0.00276 -0.00205
Rb3 -0.00162 0.00616 -0.00053
Rb4 0.00068 0.00217 -0.00062
Cs1 -0.00301 -0.00236 0.00072
Cs2 -0.00084 -0.00456 -0.00148
Cs3 0.00166 -0.00512 -0.00081
Cs4 -0.00220 0.00603 -0.00147

Rb1 moved by 0.01500 -0.00008 0.00013
Cl1 0.00010 0.00015 0.00102
Cl2 0.00029 0.00085 -0.00032
Cl3 0.00198 -0.00042 0.00040
Cl4 0.00169 -0.00013 0.00022
Cl5 0.00114 -0.00198 0.00022
Cl6 -0.00051 -0.00114 0.00096
Cl7 0.00014 -0.00042 0.00075
Cl8 -0.00067 0.00071 0.00031
Cl9 0.00200 0.00031 -0.00121
Cl10 0.00038 0.00145 -0.00063
Cl11 0.00195 -0.00223 0.00096
Cl12 0.00176 -0.00010 0.00033
Cl13 0.00014 -0.00055 0.00070
Cl14 0.00061 0.00181 0.00060
Cl15 0.00045 -0.00013 -0.00149
Cl16 0.00963 0.00139 0.00101
Cl17 0.00003 -0.00035 0.00002
Cl18 0.00261 -0.00156 -0.00223
Cl19 -0.00259 0.00081 0.00143
Cl20 -0.00184 0.00021 -0.00047
Cl21 -0.00024 0.00078 -0.00024
Cl22 -0.00019 -0.00019 -0.00095
Cl23 -0.00035 -0.00100 -0.00069
Cl24 -0.00041 -0.00205 -0.00091
Co1 0.00145 0.00097 -0.00139
Co2 -0.00191 0.00026 -0.00022
Co3 0.00246 0.00164 -0.00377
Co4 0.00040 0.00046 0.00003
Tl1 0.00219 -0.00096 -0.00032
Tl2 -0.00139 0.00054 -0.00099
Tl3 -0.00206 -0.00111 0.00153
Tl4 0.00269 0.00331 0.00512
Rb1 -0.02484 -0.00093 -0.00062
Rb2 0.00001 0.00041 -0.00027
Rb3 -0.00030 0.00100 0.00071
Rb4 -0.00029 -0.00022 -0.00077
Cs1 0.00006 -0.00017 0.00028
Cs2 -0.00055 0.00057 0.00111
Cs3 0.00405 -0.00187 -0.00029
Cs4 -0.00007 -0.00012 0.00011

Rb1 moved by -0.01500 0.00008 -0.00013
Cl1 0.00046 0.00017 0.00108
Cl2 0.00037 0.00111 -0.00029
Cl3 -0.00031 -0.00045 -0.00160
Cl4 0.00142 0.00023 -0.00086
Cl5 -0.00087 0.00135 0.00110
Cl6 0.00127 0.00041 0.00042
Cl7 -0.00125 0.00143 0.00006
Cl8 -0.00111 0.00046 -0.00044
Cl9 -0.00173 -0.00142 0.00185
Cl10 -0.00024 0.00037 -0.00073
Cl11 0.00060 -0.00078 -0.00036
Cl12 -0.00065 -0.00140 -0.00047
Cl13 0.00039 -0.00086 0.00048
Cl14 -0.00065 -0.00023 -0.00009
Cl15 0.00097 -0.00056 -0.00124
Cl16 -0.00848 -0.00214 -0.00325
Cl17 0.00034 0.00009 0.00108
Cl18 -0.00236 0.00038 0.00479
Cl19 0.00173 -0.00109 0.00007
Cl20 -0.00131 0.00075 -0.00006
Cl21 -0.00063 0.00013 -0.00017
Cl22 0.00050 0.00138 0.00055
Cl23 0.00198 -0.00094 -0.00047
Cl24 -0.00128 -0.00075 0.00001
Co1 -0.00210 -0.00191 0.00096
Co2 -0.00083 -0.00089 0.00003
Co3 -0.00325 -0.00169 0.00329
Co4 -0.00010 -0.00010 -0.00048
Tl1 -0.00253 0.00225 0.00041
Tl2 -0.00109 -0.00113 0.00009
Tl3 0.00164 0.00232 0.00093
Tl4 -0.00255 0.00042 -0.00514
Rb1 0.02484 0.00181 0.00024
Rb2 0.00076 0.00054 -0.00013
Rb3 -0.00033 -0.00072 0.00054
Rb4 0.00054 0.00091 -0.00052
Cs1 0.00022 0.00086 0.00061
Cs2 -0.00158 -0.00085 -0.00208
Cs3 -0.00175 0.00024 0.00042
Cs4 -0.00105 0.00031 -0.00064

Rb1 moved by -0.00381 0.01451 0.00001
Cl1 0.00041 0.00016 0.00043
Cl2 0.00023 0.00055 -0.00055
Cl3 0.00040 0.00161 0.00289
Cl4 0.00158 0.00007 0.00003
Cl5 -0.00126 0.00519 0.00359
Cl6 0.00023 -0.00067 0.00077
Cl7 -0.00174 0.00048 0.00140
Cl8 -0.00050 0.00032 -0.00052
Cl9 0.00064 0.00088 -0.00034
Cl10 -0.00013 -0.00120 -0.00071
Cl11 0.00025 -0.00079 0.00037
Cl12 0.00034 -0.00002 0.00040
Cl13 -0.00003 -0.00171 0.00116
Cl14 -0.00029 0.00784 0.00352
Cl15 0.00204 -0.00189 -0.00153
Cl16 -0.00063 0.00020 -0.00143
Cl17 0.00000 0.00013 0.00078
Cl18 -0.00053 0.00098 0.00295
Cl19 -0.00030 0.00024 0.00067
Cl20 -0.00243 0.00007 -0.00050
Cl21 -0.00045 0.00005 0.00034
Cl22 -0.00014 0.00031 -0.00055
Cl23 0.00109 -0.00068 -0.00041
Cl24 -0.00066 0.00152 0.00003
Co1 -0.00041 -0.00215 -0.00100
Co2 -0.00175 0.00034 0.00112
Co3 0.00099 -0.00084 0.00012
Co4 0.00205 0.00395 -0.00020
Tl1 -0.00195 0.00088 0.00018
Tl2 -0.00087 0.00026 -0.00119
Tl3 -0.00072 0.00542 -0.00332
Tl4 0.00108 -0.00154 0.00044
Rb1 0.00502 -0.02331 -0.00934
Rb2 0.00053 0.00032 -0.00048
Rb3 0.00052 0.00107 0.00082
Rb4 -0.00052 0.00241 -0.00117
Cs1 -0.00032 0.00065 0.00130
Cs2 -0.00050 -0.00085 0.00020
Cs3 -0.00042 -0.00067 0.00049
Cs4 -0.00086 0.00042 -0.00075

Rb1 moved by 0.00381 -0.01451 -0.00001
Cl1 0.00014 0.00017 0.00168
Cl2 0.00043 0.00141 -0.00005
Cl3 0.00125 -0.00251 -0.00419
Cl4 0.00153 0.00003 -0.00067
Cl5 0.00168 -0.00633 -0.00236
Cl6 0.00054 -0.00005 0.00061
Cl7 0.00064 0.00052 -0.00059
Cl8 -0.00128 0.00085 0.00039
Cl9 -0.00011 -0.00186 0.00099
Cl10 0.00028 0.00304 -0.00065
Cl11 0.00229 -0.00220 0.00021
Cl12 0.00077 -0.00151 -0.00054
Cl13 0.00054 0.00028 0.00003
Cl14 0.00035 -0.00573 -0.00277
Cl15 -0.00063 0.00119 -0.00121
Cl16 0.00103 -0.00112 -0.00089
Cl17 0.00037 -0.00039 0.00032
Cl18 0.00084 -0.00219 -0.00053
Cl19 -0.00056 -0.00053 0.00082
Cl20 -0.00073 0.00089 -0.00004
Cl21 -0.00043 0.00086 -0.00076
Cl22 0.00045 0.00087 0.00013
Cl23 0.00055 -0.00127 -0.00074
Cl24 -0.00102 -0.00431 -0.00092
Co1 -0.00024 0.00123 0.00055
Co2 -0.00099 -0.00097 -0.00133
Co3 -0.00181 0.00074 -0.00055
Co4 -0.00174 -0.00357 -0.00025
Tl1 0.00162 0.00045 -0.00009
Tl2 -0.00161 -0.00085 0.00029
Tl3 0.00031 -0.00425 0.00586
Tl4 -0.00094 0.00527 -0.00038
Rb1 -0.00483 0.02427 0.00900
Rb2 0.00024 0.00063 0.00008
Rb3 -0.00116 -0.00079 0.00042
Rb4 0.00076 -0.00171 -0.00013
Cs1 0.00059 0.00004 -0.00040
Cs2 -0.00162 0.00056 -0.00119
Cs3 0.00273 -0.00099 -0.00037
Cs4 -0.00025 -0.00023 0.00022

Rb1 moved by -0.00328 -0.00759 0.01252
Cl1 0.00056 -0.00008 0.00035
Cl2 0.00027 0.00063 -0.00034
Cl3 0.00127 0.00152 0.00475
Cl4 0.00162 0.00064 -0.00181
Cl5 0.00040 -0.00231 0.00106
Cl6 0.00091 0.00036 0.00060
Cl7 0.00006 0.00177 -0.00026
Cl8 -0.00064 0.00032 -0.00001
Cl9 -0.00093 -0.00173 0.00243
Cl10 -0.00001 0.00144 -0.00060
Cl11 0.00257 -0.00094 0.00048
Cl12 0.00101 0.00020 0.00087
Cl13 0.00036 -0.00041 0.00070
Cl14 -0.00025 -0.00094 0.00016
Cl15 -0.00009 0.00035 -0.00118
Cl16 -0.00174 -0.00141 -0.00043
Cl17 -0.00008 -0.00018 -0.00053
Cl18 -0.00296 0.00078 0.00741
Cl19 0.00018 -0.00084 0.00053
Cl20 -0.00135 0.00072 -0.00020
Cl21 -0.00029 0.00114 -0.00167
Cl22 0.00004 0.00060 -0.00006
Cl23 0.00164 -0.00096 -0.00037
Cl24 -0.00143 -0.00336 -0.00007
Co1 -0.00304 -0.00225 0.00174
Co2 -0.00242 0.00111 0.00070
Co3 -0.00417 -0.00023 -0.00024
Co4 0.00007 -0.00085 -0.00063
Tl1 0.00001 0.00132 -0.00065
Tl2 -0.00156 -0.00175 0.00140
Tl3 0.00079 -0.00465 0.00254
Tl4 0.00278 0.00452 -0.00062
Rb1 0.00619 0.00547 -0.01712
Rb2 0.00024 0.00014 0.00118
Rb3 -0.00069 -0.00042 0.00002
Rb4 0.00052 -0.00101 -0.00069
Cs1 0.00031 0.00104 0.00099
Cs2 -0.00031 0.00086 -0.00014
Cs3 0.00041 -0.00028 -0.00089
Cs4 -0.00027 -0.00033 0.00060

Rb1 moved by 0.00328 0.00759 -0.01252
Cl1 -0.00001 0.00040 0.00176
Cl2 0.00039 0.00133 -0.00027
Cl3 0.00036 -0.00253 -0.00613
Cl4 0.00149 -0.00054 0.00117
Cl5 -0.00011 0.00165 0.00025
Cl6 -0.00015 -0.00108 0.00077
Cl7 -0.00116 -0.00074 0.00106
Cl8 -0.00114 0.00085 -0.00013
Cl9 0.00144 0.00074 -0.00179
Cl10 0.00015 0.00040 -0.00075
Cl11 0.00002 -0.00196 -0.00002
Cl12 0.00014 -0.00174 -0.00093
Cl13 0.00016 -0.00102 0.00048
Cl14 0.00021 0.00254 0.00038
Cl15 0.00150 -0.00105 -0.00154
Cl16 0.00220 0.00050 -0.00189
Cl17 0.00045 -0.00008 0.00163
Cl18 0.00304 -0.00190 -0.00466
Cl19 -0.00105 0.00056 0.00095
Cl20 -0.00180 0.00025 -0.00033
Cl21 -0.00059 -0.00022 0.00126
Cl22 0.00027 0.00057 -0.00035
Cl23 0.00001 -0.00099 -0.00078
Cl24 -0.00024 0.00056 -0.00083
Co1 0.00236 0.00131 -0.00218
Co2 -0.00031 -0.00174 -0.00091
Co3 0.00340 0.00014 -0.00018
Co4 0.00022 0.00120 0.00018
Tl1 -0.00036 0.00001 0.00074
Tl2 -0.00091 0.00117 -0.00230
Tl3 -0.00119 0.00579 -0.00008
Tl4 -0.00264 -0.00079 0.00068
Rb1 -0.00568 -0.00449 0.01676
Rb2 0.00053 0.00081 -0.00159
Rb3 0.00006 0.00071 0.00122
Rb4 -0.00028 0.00170 -0.00059
Cs1 -0.00003 -0.00035 -0.00010
Cs2 -0.00181 -0.00114 -0.00085
Cs3 0.00191 -0.00136 0.00101
Cs4 -0.00084 0.00052 -0.00113

Rb2 moved by 0.01500 -0.00008 0.00013
Cl1 0.00170 -0.00181 0.00026
Cl2 0.00053 0.00112 -0.00030
Cl3 0.00241 -0.00036 -0.00147
Cl4 0.00286 -0.00113 -0.00081
Cl5 0.00000 -0.00051 0.00090
Cl6 -0.00007 -0.00058 0.00056
Cl7 0.00094 0.00077 -0.00060
Cl8 -0.00086 0.00079 -0.00023
Cl9 0.00012 -0.00068 0.00054
Cl10 -0.00028 0.00131 0.00093
Cl11 0.00171 -0.00128 0.00115
Cl12 -0.00005 -0.00208 0.00001
Cl13 0.00010 -0.00073 0.00004
Cl14 -0.00047 0.00061 0.00012
Cl15 -0.00095 0.00018 -0.00128
Cl16 0.00007 -0.00042 -0.00146
Cl17 0.00873 0.00191 0.00268
Cl18 0.00030 -0.00051 0.00124
Cl19 -0.00214 0.00041 0.00086
Cl20 -0.00115 0.00084 0.00010
Cl21 0.00856 0.00234 0.00175
Cl22 -0.00042 -0.00076 -0.00007
Cl23 0.00092 -0.00071 -0.00072
Cl24 -0.00117 -0.00104 0.00124
Co1 -0.00128 -0.00058 0.00068
Co2 -0.00233 -0.00048 0.00104
Co3 0.00107 -0.00027 0.00069
Co4 0.00171 -0.00005 0.00076
Tl1 0.00017 0.00066 0.00007
Tl2 -0.00129 0.00138 0.00012
Tl3 0.00210 0.00302 -0.00359
Tl4 0.00228 0.00441 -0.00484
Rb1 -0.00019 0.00053 -0.00035
Rb2 -0.02683 -0.00468 0.00072
Rb3 -0.00069 0.00017 0.00044
Rb4 0.00002 0.00007 -0.00100
Cs1 0.00223 -0.00077 0.00048
Cs2 -0.00095 0.00111 -0.00008
Cs3 0.00105 -0.00109 -0.00036
Cs4 0.00154 -0.00111 -0.00024

Rb2 moved by -0.01500 0.00008 -0.00013
Cl1 -0.00117 0.00211 0.00185
Cl2 0.00013 0.00084 -0.00031
Cl3 -0.00075 -0.00052 0.00020
Cl4 0.00026 0.00123 0.00017
Cl5 0.00029 -0.00011 0.00041
Cl6 0.00084 -0.00014 0.00082
Cl7 -0.00204 0.00022 0.00143
Cl8 -0.00092 0.00038 0.00010
Cl9 0.00041 -0.00030 0.00012
Cl10 0.00043 0.00052 -0.00228
Cl11 0.00084 -0.00173 -0.00051
Cl12 0.00113 0.00059 -0.00020
Cl13 0.00042 -0.00069 0.00114
Cl14 0.00043 0.00101 0.00041
Cl15 0.00237 -0.00088 -0.00144
Cl16 0.00038 -0.00050 -0.00086
Cl17 -0.00898 -0.00238 -0.00157
Cl18 0.00001 -0.00067 0.00117
Cl19 0.00128 -0.00070 0.00062
Cl20 -0.00202 0.00011 -0.00066
Cl21 -0.00882 -0.00122 -0.00216
Cl22 0.00073 0.00195 -0.00035
Cl23 0.00071 -0.00124 -0.00044
Cl24 -0.00046 -0.00180 -0.00209
Co1 0.00063 -0.00038 -0.00111
Co2 -0.00041 -0.00015 -0.00126
Co3 -0.00190 0.00020 -0.00113
Co4 -0.00138 0.00041 -0.00122
Tl1 -0.00051 0.00066 0.00002
Tl2 -0.00119 -0.00197 -0.00102
Tl3 -0.00252 -0.00179 0.00602
Tl4 -0.00215 -0.00071 0.00492
Rb1 0.00056 0.00043 0.00010
Rb2 0.02761 0.00566 -0.00114
Rb3 0.00006 0.00012 0.00080
Rb4 0.00023 0.00062 -0.00030
Cs1 -0.00194 0.00144 0.00042
Cs2 -0.00117 -0.00139 -0.00091
Cs3 0.00127 -0.00055 0.00048
Cs4 -0.00266 0.00132 -0.00028

Rb2 moved by -0.00381 0.01451 0.00001
Cl1 -0.00193 0.00720 0.00335
Cl2 -0.00004 -0.00063 0.00007
Cl3 -0.00003 0.00298 -0.00329
Cl4 -0.00066 0.00599 0.00148
Cl5 -0.00009 -0.00024 0.00126
Cl6 0.00008 -0.00030 0.00023
Cl7 -0.00120 0.00421 -0.00271
Cl8 0.00016 -0.00036 0.00075
Cl9 0.00002 -0.00042 0.00086
Cl10 0.00054 0.00214 -0.00110
Cl11 0.00079 -0.00020 0.00098
Cl12 0.00025 -0.00102 0.00000
Cl13 0.00019 -0.00073 0.00004
Cl14 -0.00019 0.00074 -0.00005
Cl15 0.00076 -0.00002 -0.00112
Cl16 0.00011 -0.00038 -0.00150
Cl17 0.00011 0.00046 0.00072
Cl18 -0.00022 -0.00216 0.00156
Cl19 -0.00040 0.00020 0.00100
Cl20 -0.00215 0.00184 0.00016
Cl21 -0.00075 0.00106 -0.00010
Cl22 -0.00017 0.00021 -0.00011
Cl23 0.00183 -0.00195 0.00015
Cl24 -0.00031 -0.00004 -0.00091
Co1 -0.00087 0.00350 -0.00332
Co2 -0.00190 0.00358 -0.00352
Co3 0.00056 -0.00077 0.00001
Co4 0.00119 -0.00041 0.00008
Tl1 -0.00033 0.00057 -0.00052
Tl2 0.00069 0.00105 0.00070
Tl3 0.00218 -0.00112 0.00010
Tl4 0.00257 0.00020 -0.00121
Rb1 0.00022 0.00030 -0.00057
Rb2 0.00207 -0.02847 0.00439
Rb3 -0.00026 -0.00001 0.00022
Rb4 -0.00013 0.00088 0.00016
Cs1 -0.00157 0.00064 0.00067
Cs2 0.00013 0.00128 0.00012
Cs3 0.00096 -0.00021 0.00100
Cs4 -0.00221 0.00043 -0.00002

Rb2 moved by 0.00381 -0.01451 -0.00001
Cl1 0.00264 -0.00750 -0.00136
Cl2 0.00071 0.00260 -0.00068
Cl3 0.00167 -0.00398 0.00218
Cl4 0.00367 -0.00537 -0.00200
Cl5 0.00037 -0.00037 0.00005
Cl6 0.00069 -0.00041 0.00114
Cl7 0.00013 -0.00309 0.00338
Cl8 -0.00195 0.00153 -0.00090
Cl9 0.00051 -0.00056 -0.00020
Cl10 -0.00040 -0.00031 -0.00026
Cl11 0.00174 -0.00282 -0.00036
Cl12 0.00084 -0.00045 -0.00018
Cl13 0.00033 -0.00069 0.00114
Cl14 0.00015 0.00087 0.00059
Cl15 0.00066 -0.00067 -0.00161
Cl16 0.00034 -0.00054 -0.00081
Cl17 0.00030 -0.00071 0.00040
Cl18 0.00052 0.00097 0.00086
Cl19 -0.00046 -0.00049 0.00049
Cl20 -0.00102 -0.00088 -0.00069
Cl21 -0.00017 -0.00015 -0.00033
Cl22 0.00049 0.00096 -0.00030
Cl23 -0.00019 0.00000 -0.00130
Cl24 -0.00132 -0.00279 0.00007
Co1 0.00022 -0.00441 0.00283
Co2 -0.00083 -0.00425 0.00336
Co3 -0.00138 0.00069 -0.00047
Co4 -0.00087 0.00078 -0.00053
Tl1 -0.00002 0.00075 0.00060
Tl2 -0.00315 -0.00164 -0.00159
Tl3 -0.00260 0.00230 0.00241
Tl4 -0.00244 0.00356 0.00122
Rb1 0.00015 0.00066 0.00032
Rb2 -0.00136 0.02952 -0.00478
Rb3 -0.00038 0.00030 0.00103
Rb4 0.00037 -0.00019 -0.00144
Cs1 0.00187 0.00006 0.00022
Cs2 -0.00227 -0.00156 -0.00111
Cs3 0.00136 -0.00143 -0.00089
Cs4 0.00108 -0.00025 -0.00050

Rb2 moved by -0.00328 -0.00759 0.01252
Cl1 0.00050 -0.00183 0.00183
Cl2 0.00053 0.00214 -0.00044
Cl3 0.00037 -0.00521 0.00575
Cl4 0.00188 -0.00140 0.00072
Cl5 0.00065 0.00020 -0.00079
Cl6 0.00023 -0.00087 0.00069
Cl7 -0.00111 -0.00431 0.00690
Cl8 -0.00170 0.00123 -0.00049
Cl9 0.00080 -0.00002 -0.00110
Cl10 0.00114 0.00050 -0.00175
Cl11 0.00101 -0.00158 0.00245
Cl12 0.00112 0.00004 -0.00002
Cl13 0.00009 -0.00062 0.00007
Cl14 -0.00025 0.00032 0.00019
Cl15 0.00082 -0.00036 -0.00143
Cl16 0.00008 -0.00036 -0.00171
Cl17 -0.00273 -0.00133 0.00091
Cl18 0.00039 0.00057 0.00111
Cl19 -0.00022 -0.00020 0.00065
Cl20 -0.00204 0.00052 0.00143
Cl21 -0.00312 -0.00053 0.00031
Cl22 0.00071 0.00134 -0.00024
Cl23 -0.00002 -0.00029 -0.00091
Cl24 0.00033 -0.00186 -0.00151
Co1 0.00128 -0.00442 -0.00056
Co2 0.00039 -0.00414 -0.00023
Co3 0.00081 0.00011 0.00047
Co4 0.00158 0.00029 0.00050
Tl1 -0.00028 0.00026 0.00077
Tl2 -0.00170 -0.00054 -0.00180
Tl3 -0.00542 -0.00069 0.00365
Tl4 -0.00524 0.00047 0.00255
Rb1 0.00023 0.00029 0.00141
Rb2 0.01000 0.02173 -0.01874
Rb3 -0.00030 -0.00009 0.00217
Rb4 0.00012 0.00073 -0.00031
Cs1 0.00009 0.00068 -0.00036
Cs2 -0.00147 -0.00084 -0.00141
Cs3 0.00109 -0.00037 0.00039
Cs4 -0.00065 0.00045 -0.00113

Rb2 moved by 0.00328 0.00759 -0.01252
Cl1 0.00005 0.00214 0.00029
Cl2 0.00013 -0.00018 -0.00017
Cl3 0.00121 0.00393 -0.00654
Cl4 0.00123 0.00151 -0.00136
Cl5 -0.00037 -0.00082 0.00210
Cl6 0.00054 0.00015 0.00069
Cl7 0.00011 0.00574 -0.00656
Cl8 -0.00009 -0.00005 0.00036
Cl9 -0.00026 -0.00097 0.00176
Cl10 -0.00101 0.00134 0.00039
Cl11 0.00155 -0.00142 -0.00179
Cl12 -0.00003 -0.00152 -0.00017
Cl13 0.00043 -0.00080 0.00111
Cl14 0.00021 0.00130 0.00034
Cl15 0.00060 -0.00034 -0.00131
Cl16 0.00037 -0.00056 -0.00060
Cl17 0.00304 0.00106 0.00019
Cl18 -0.00009 -0.00177 0.00130
Cl19 -0.00064 -0.00008 0.00083
Cl20 -0.00115 0.00041 -0.00201
Cl21 0.00229 0.00146 -0.00072
Cl22 -0.00040 -0.00015 -0.00018
Cl23 0.00166 -0.00166 -0.00025
Cl24 -0.00195 -0.00098 0.00068
Co1 -0.00195 0.00351 0.00014
Co2 -0.00310 0.00347 0.00001
Co3 -0.00164 -0.00019 -0.00092
Co4 -0.00126 0.00008 -0.00096
Tl1 -0.00006 0.00106 -0.00069
Tl2 -0.00078 -0.00006 0.00090
Tl3 0.00506 0.00189 -0.00116
Tl4 0.00531 0.00326 -0.00252
Rb1 0.00014 0.00067 -0.00165
Rb2 -0.00923 -0.02080 0.01838
Rb3 -0.00034 0.00037 -0.00094
Rb4 0.00013 -0.00004 -0.00098
Cs1 0.00018 0.00001 0.00125
Cs2 -0.00066 0.00056 0.00042
Cs3 0.00122 -0.00127 -0.00027
Cs4 -0.00046 -0.00027 0.00060

Rb3 moved by 0.01500 -0.00008 0.00013
Cl1 0.00024 -0.00007 0.00150
Cl2 0.00265 -0.00005 -0.00308
Cl3 0.00152 -0.00138 -0.00030
Cl4 0.00109 0.00001 -0.00050
Cl5 0.00046 -0.00019 -0.00088
Cl6 0.00094 0.00073 0.00102
Cl7 0.00062 0.00050 0.00130
Cl8 -0.00216 0.00059 -0.00029
Cl9 0.00112 -0.00211 0.00001
Cl10 0.00053 0.00011 -0.00123
Cl11 0.00110 -0.00191 0.00013
Cl12 0.00027 -0.00139 -0.00085
Cl13 0.00602 0.00049 0.00183
Cl14 -0.00098 0.00008 0.00053
Cl15 -0.00134 0.00055 -0.00074
Cl16 0.00009 -0.00028 -0.00102
Cl17 0.00039 0.00019 0.00050
Cl18 0.00009 -0.00074 0.00117
Cl19 -0.00067 0.00005 0.00063
Cl20 -0.00049 0.00051 -0.00027
Cl21 -0.00054 0.00015 -0.00095
Cl22 0.00170 0.00090 0.00077
Cl23 0.00101 -0.00082 -0.00025
Cl24 -0.00055 -0.00091 -0.00035
Co1 -0.00080 0.00009 -0.00015
Co2 0.00055 0.00123 -0.00111
Co3 -0.00023 0.00024 -0.00003
Co4 0.00311 0.00161 -0.00344
Tl1 0.00231 -0.00085 -0.00023
Tl2 -0.00062 0.00078 0.00155
Tl3 0.00237 0.00207 0.00620
Tl4 -0.00182 0.00022 0.00016
Rb1 0.00020 0.00135 -0.00004
Rb2 0.00001 0.00044 -0.00028
Rb3 -0.02051 -0.00019 0.00016
Rb4 0.00295 -0.00063 -0.00099
Cs1 0.00062 0.00016 0.00081
Cs2 -0.00130 0.00036 -0.00081
Cs3 0.00069 -0.00146 -0.00002
Cs4 -0.00064 -0.00045 -0.00045

Rb3 moved by -0.01500 0.00008 -0.00013
Cl1 0.00032 0.00039 0.00062
Cl2 -0.00192 0.00200 0.00233
Cl3 0.00015 0.00049 -0.00094
Cl4 0.00202 0.00009 -0.00013
Cl5 -0.00001 -0.00035 0.00220
Cl6 -0.00017 -0.00142 0.00038
Cl7 -0.00174 0.00050 -0.00052
Cl8 0.00038 0.00058 0.00016
Cl9 -0.00058 0.00114 0.00064
Cl10 -0.00031 0.00169 -0.00006
Cl11 0.00142 -0.00112 0.00048
Cl12 0.00082 -0.00010 0.00066
Cl13 -0.00603 -0.00206 -0.00071
Cl14 0.00094 0.00155 0.00000
Cl15 0.00276 -0.00125 -0.00200
Cl16 0.00036 -0.00065 -0.00130
Cl17 -0.00002 -0.00045 0.00060
Cl18 0.00021 -0.00044 0.00124
Cl19 -0.00020 -0.00034 0.00086
Cl20 -0.00270 0.00043 -0.00024
Cl21 -0.00034 0.00076 0.00054
Cl22 -0.00141 0.00031 -0.00124
Cl23 0.00063 -0.00113 -0.00091
Cl24 -0.00107 -0.00192 -0.00049
Co1 0.00015 -0.00105 -0.00031
Co2 -0.00328 -0.00187 0.00090
Co3 -0.00057 -0.00032 -0.00042
Co4 -0.00281 -0.00127 0.00302
Tl1 -0.00266 0.00220 0.00032
Tl2 -0.00185 -0.00138 -0.00246
Tl3 -0.00280 -0.00087 -0.00366
Tl4 0.00194 0.00350 -0.00010
Rb1 0.00016 -0.00039 -0.00021
Rb2 0.00076 0.00052 -0.00012
Rb3 0.02012 0.00058 0.00122
Rb4 -0.00270 0.00130 -0.00031
Cs1 -0.00035 0.00054 0.00008
Cs2 -0.00082 -0.00064 -0.00017
Cs3 0.00162 -0.00019 0.00014
Cs4 -0.00048 0.00064 -0.00007

Rb3 moved by -0.00381 0.01451 0.00001
Cl1 0.00028 0.00018 0.00147
Cl2 -0.00035 0.00264 0.00098
Cl3 -0.00039 -0.00046 0.00030
Cl4 0.00141 -0.00003 -0.00094
Cl5 0.00028 0.00102 -0.00005
Cl6 -0.00016 0.00561 0.00344
Cl7 -0.00094 0.00241 0.00338
Cl8 -0.00061 0.00091 0.00016
Cl9 -0.00115 0.00574 0.00333
Cl10 0.00024 0.00373 -0.00008
Cl11 0.00047 -0.00177 0.00005
Cl12 0.00027 -0.00098 -0.00043
Cl13 -0.00027 0.00003 0.00035
Cl14 -0.00023 0.00045 0.00032
Cl15 0.00080 0.00010 -0.00143
Cl16 -0.00004 -0.00151 -0.00076
Cl17 0.00019 -0.00059 0.00106
Cl18 0.00008 -0.00100 0.00099
Cl19 0.00092 -0.00165 0.00061
Cl20 -0.00231 0.00202 -0.00088
Cl21 -0.00062 0.00069 0.00002
Cl22 -0.00044 0.00161 -0.00049
Cl23 0.00114 -0.00127 -0.00102
Cl24 -0.00101 -0.00350 -0.00045
Co1 -0.00062 0.00020 0.00097
Co2 -0.00141 -0.00192 -0.00086
Co3 0.00124 0.00353 -0.00023
Co4 0.00182 -0.00056 0.00009
Tl1 -0.00203 0.00087 0.00014
Tl2 -0.00017 -0.00106 0.00053
Tl3 0.00074 -0.00277 0.00155
Tl4 -0.00038 0.00674 -0.00457
Rb1 0.00102 0.00141 0.00012
Rb2 0.00051 0.00034 -0.00053
Rb3 0.00448 -0.02424 -0.00593
Rb4 -0.00131 0.00048 -0.00023
Cs1 -0.00018 0.00066 -0.00006
Cs2 -0.00078 0.00003 -0.00097
Cs3 0.00050 0.00150 -0.00050
Cs4 -0.00099 0.00040 0.00054

Rb3 moved by 0.00381 -0.01451 -0.00001
Cl1 0.00027 0.00014 0.00064
Cl2 0.00102 -0.00066 -0.00159
Cl3 0.00204 -0.00042 -0.00154
Cl4 0.00170 0.00013 0.00030
Cl5 0.00001 -0.00163 0.00137
Cl6 0.00083 -0.00678 -0.00228
Cl7 -0.00015 -0.00139 -0.00251
Cl8 -0.00117 0.00027 -0.00030
Cl9 0.00156 -0.00619 -0.00259
Cl10 -0.00004 -0.00193 -0.00122
Cl11 0.00205 -0.00126 0.00056
Cl12 0.00082 -0.00050 0.00025
Cl13 0.00082 -0.00145 0.00084
Cl14 0.00019 0.00116 0.00021
Cl15 0.00062 -0.00080 -0.00130
Cl16 0.00049 0.00060 -0.00156
Cl17 0.00018 0.00033 0.00004
Cl18 0.00022 -0.00018 0.00141
Cl19 -0.00178 0.00136 0.00088
Cl20 -0.00088 -0.00110 0.00040
Cl21 -0.00026 0.00022 -0.00043
Cl22 0.00072 -0.00038 0.00001
Cl23 0.00050 -0.00068 -0.00014
Cl24 -0.00062 0.00065 -0.00039
Co1 -0.00002 -0.00116 -0.00141
Co2 -0.00133 0.00126 0.00066
Co3 -0.00206 -0.00362 -0.00023
Co4 -0.00150 0.00094 -0.00056
Tl1 0.00167 0.00044 -0.00005
Tl2 -0.00230 0.00047 -0.00142
Tl3 -0.00117 0.00397 0.00091
Tl4 0.00050 -0.00298 0.00455
Rb1 -0.00064 -0.00044 -0.00036
Rb2 0.00027 0.00061 0.00012
Rb3 -0.00492 0.02444 0.00728
Rb4 0.00156 0.00022 -0.00106
Cs1 0.00046 0.00004 0.00095
Cs2 -0.00135 -0.00031 -0.00002
Cs3 0.00183 -0.00316 0.00064
Cs4 -0.00013 -0.00021 -0.00107

Rb3 moved by -0.00328 -0.00759 0.01252
Cl1 0.00051 0.00083 -0.00039
Cl2 -0.00190 0.00203 0.00414
Cl3 0.00147 0.00077 -0.00121
Cl4 0.00174 -0.00019 -0.00106
Cl5 -0.00048 -0.00134 0.00286
Cl6 0.00016 -0.00171 0.00073
Cl7 -0.00012 0.00205 0.00499
Cl8 -0.00007 0.00059 0.00022
Cl9 0.00052 -0.00244 0.00072
Cl10 -0.00049 -0.00100 -0.00036
Cl11 0.00139 -0.00141 0.00043
Cl12 0.00037 -0.00086 0.00002
Cl13 -0.00086 -0.00155 0.00182
Cl14 0.00064 0.00157 0.00025
Cl15 0.00146 -0.00116 -0.00160
Cl16 0.00032 -0.00012 -0.00093
Cl17 0.00029 0.00066 -0.00088
Cl18 0.00007 -0.00094 0.00114
Cl19 -0.00126 0.00056 0.00092
Cl20 -0.00104 -0.00090 0.00187
Cl21 -0.00067 0.00039 -0.00129
Cl22 0.00106 0.00119 0.00163
Cl23 0.00114 -0.00125 -0.00060
Cl24 -0.00088 -0.00089 -0.00032
Co1 -0.00135 0.00093 0.00066
Co2 -0.00405 -0.00214 0.00160
Co3 -0.00039 -0.00098 -0.00068
Co4 -0.00422 0.00009 -0.00059
Tl1 0.00004 0.00127 -0.00076
Tl2 -0.00064 0.00065 -0.00061
Tl3 0.00230 0.00326 0.00068
Tl4 0.00091 -0.00358 0.00141
Rb1 -0.00018 -0.00012 -0.00075
Rb2 0.00029 0.00017 0.00128
Rb3 0.00405 0.00727 -0.01640
Rb4 -0.00066 0.00086 -0.00158
Cs1 0.00042 -0.00007 0.00133
Cs2 -0.00118 -0.00079 0.00097
Cs3 0.00166 -0.00247 0.00001
Cs4 -0.00038 0.00078 0.00033

Rb3 moved by 0.00328 0.00759 -0.01252
Cl1 0.00004 -0.00050 0.00250
Cl2 0.00276 -0.00012 -0.00503
Cl3 0.00019 -0.00168 -0.00003
Cl4 0.00136 0.00030 0.00043
Cl5 0.00078 0.00073 -0.00153
Cl6 0.00060 0.00101 0.00065
Cl7 -0.00095 -0.00095 -0.00405
Cl8 -0.00171 0.00059 -0.00036
Cl9 0.00000 0.00150 -0.00006
Cl10 0.00068 0.00280 -0.00095
Cl11 0.00113 -0.00162 0.00018
Cl12 0.00072 -0.00062 -0.00020
Cl13 0.00138 0.00013 -0.00063
Cl14 -0.00068 0.00005 0.00028
Cl15 -0.00003 0.00046 -0.00113
Cl16 0.00013 -0.00079 -0.00138
Cl17 0.00008 -0.00092 0.00199
Cl18 0.00023 -0.00025 0.00127
Cl19 0.00040 -0.00085 0.00056
Cl20 -0.00224 0.00168 -0.00216
Cl21 -0.00021 0.00053 0.00088
Cl22 -0.00084 0.00007 -0.00221
Cl23 0.00050 -0.00070 -0.00055
Cl24 -0.00074 -0.00195 -0.00052
Co1 0.00071 -0.00189 -0.00111
Co2 0.00134 0.00150 -0.00182
Co3 -0.00042 0.00091 0.00023
Co4 0.00448 0.00029 0.00011
Tl1 -0.00038 0.00004 0.00085
Tl2 -0.00183 -0.00124 -0.00027
Tl3 -0.00273 -0.00206 0.00179
Tl4 -0.00080 0.00736 -0.00135
Rb1 0.00055 0.00108 0.00050
Rb2 0.00048 0.00079 -0.00168
Rb3 -0.00471 -0.00697 0.01767
Rb4 0.00089 -0.00017 0.00029
Cs1 -0.00015 0.00076 -0.00043
Cs2 -0.00095 0.00051 -0.00196
Cs3 0.00067 0.00081 0.00011
Cs4 -0.00074 -0.00060 -0.00085

Rb4 moved by 0.01500 -0.00008 0.00013
Cl1 0.00055 0.00046 0.00087
Cl2 0.00405 0.00070 0.00101
Cl3 0.00107 -0.00007 -0.00058
Cl4 0.00226 -0.00020 -0.00128
Cl5 0.00125 -0.00043 0.00103
Cl6 -0.00179 -0.00122 0.00037
Cl7 -0.00104 0.00090 0.00077
Cl8 0.00165 0.00132 -0.00029
Cl9 -0.00005 -0.00083 0.00063
Cl10 0.00198 0.00212 -0.00091
Cl11 -0.00006 -0.00073 0.00050
Cl12 0.00053 -0.00059 0.00029
Cl13 0.01067 0.00216 0.00190
Cl14 0.00092 0.00131 -0.00023
Cl15 0.00194 -0.00143 -0.00250
Cl16 -0.00009 -0.00062 -0.00140
Cl17 0.00005 -0.00034 -0.00003
Cl18 0.00038 -0.00054 0.00141
Cl19 -0.00113 -0.00015 0.00089
Cl20 -0.00284 0.00072 -0.00102
Cl21 -0.00043 0.00079 0.00066
Cl22 -0.00031 0.00037 -0.00023
Cl23 0.00089 -0.00116 -0.00066
Cl24 -0.00055 -0.00149 -0.00055
Co1 -0.00031 -0.00058 -0.00094
Co2 -0.00432 -0.00283 0.00050
Co3 0.00184 0.00022 0.00002
Co4 0.00256 0.00011 0.00488
Tl1 -0.00030 0.00241 0.00048
Tl2 0.00136 -0.00058 -0.00318
Tl3 -0.00183 -0.00104 -0.00084
Tl4 0.00133 0.00351 0.00067
Rb1 -0.00023 -0.00031 -0.00022
Rb2 0.00028 0.00020 -0.00041
Rb3 0.00250 -0.00059 -0.00002
Rb4 -0.02402 -0.00276 -0.00271
Cs1 -0.00011 0.00055 0.00041
Cs2 -0.00061 -0.00041 0.00015
Cs3 0.00189 0.00014 -0.00069
Cs4 0.00006 0.00092 0.00125

Rb4 moved by -0.01500 0.00008 -0.00013
Cl1 0.00001 -0.00013 0.00123
Cl2 -0.00355 0.00137 -0.00178
Cl3 0.00060 -0.00082 -0.00067
Cl4 0.00084 0.00031 0.00065
Cl5 -0.00097 -0.00017 0.00030
Cl6 0.00257 0.00052 0.00101
Cl7 -0.00007 0.00011 0.00004
Cl8 -0.00343 -0.00012 0.00014
Cl9 0.00058 -0.00016 0.00003
Cl10 -0.00187 -0.00028 -0.00037
Cl11 0.00262 -0.00231 0.00011
Cl12 0.00056 -0.00089 -0.00046
Cl13 -0.00947 -0.00336 -0.00057
Cl14 -0.00093 0.00031 0.00079
Cl15 -0.00051 0.00072 -0.00023
Cl16 0.00054 -0.00029 -0.00093
Cl17 0.00032 0.00007 0.00113
Cl18 -0.00008 -0.00065 0.00100
Cl19 0.00026 -0.00013 0.00059
Cl20 -0.00032 0.00025 0.00048
Cl21 -0.00044 0.00013 -0.00106
Cl22 0.00062 0.00081 -0.00018
Cl23 0.00075 -0.00078 -0.00050
Cl24 -0.00109 -0.00141 -0.00031
Co1 -0.00034 -0.00037 0.00051
Co2 0.00160 0.00219 -0.00070
Co3 -0.00265 -0.00033 -0.00046
Co4 -0.00223 0.00025 -0.00527
Tl1 -0.00005 -0.00108 -0.00040
Tl2 -0.00382 -0.00002 0.00223
Tl3 0.00141 0.00223 0.00330
Tl4 -0.00120 0.00025 -0.00063
Rb1 0.00060 0.00127 -0.00002
Rb2 0.00049 0.00076 0.00000
Rb3 -0.00315 0.00089 0.00127
Rb4 0.02368 0.00311 0.00132
Cs1 0.00039 0.00014 0.00049
Cs2 -0.00151 0.00013 -0.00113
Cs3 0.00043 -0.00179 0.00082
Cs4 -0.00117 -0.00073 -0.00178

Rb4 moved by -0.00381 0.01451 0.00001
Cl1 0.00041 -0.00040 0.00207
Cl2 -0.00159 0.00269 -0.00143
Cl3 0.00222 -0.00212 -0.00101
Cl4 0.00133 0.00105 0.00085
Cl5 -0.00082 0.00238 -0.00101
Cl6 0.00081 0.00044 0.00068
Cl7 0.00031 0.00007 -0.00014
Cl8 -0.00024 0.00249 -0.00093
Cl9 -0.00006 -0.00157 0.00115
Cl10 -0.00009 0.00237 -0.00058
Cl11 0.00338 -0.00164 0.00007
Cl12 0.00029 -0.00161 -0.00099
Cl13 0.00082 0.00023 0.00036
Cl14 0.00053 0.00233 0.00076
Cl15 -0.00025 0.00038 -0.00178
Cl16 0.00046 -0.00113 -0.00069
Cl17 0.00011 -0.00050 -0.00035
Cl18 0.00009 -0.00068 0.00141
Cl19 -0.00069 -0.00076 0.00069
Cl20 -0.00107 0.00073 -0.00026
Cl21 -0.00037 0.00046 -0.00071
Cl22 0.00022 0.00030 -0.00015
Cl23 0.00045 -0.00103 -0.00074
Cl24 -0.00061 -0.00127 -0.00080
Co1 -0.00028 -0.00038 0.00074
Co2 -0.00308 0.00355 -0.00251
Co3 -0.00245 0.00033 -0.00107
Co4 -0.00110 -0.00259 -0.00067
Tl1 0.00148 0.00228 0.00088
Tl2 -0.00220 -0.00183 0.00036
Tl3 -0.00064 0.00022 0.00603
Tl4 0.00034 0.00631 0.00083
Rb1 -0.00024 0.00259 -0.00064
Rb2 0.00014 0.00101 0.00050
Rb3 -0.00198 0.00021 0.00107
Rb4 0.00336 -0.01433 -0.00021
Cs1 0.00074 0.00058 -0.00011
Cs2 -0.00150 0.00026 -0.00111
Cs3 0.00187 -0.00077 -0.00087
Cs4 -0.00009 -0.00067 0.00028

Rb4 moved by 0.00381 -0.01451 -0.00001
Cl1 0.00014 0.00072 0.00005
Cl2 0.00215 -0.00066 0.00073
Cl3 -0.00055 0.00123 -0.00024
Cl4 0.00178 -0.00093 -0.00150
Cl5 0.00103 -0.00275 0.00239
Cl6 -0.00005 -0.00117 0.00070
Cl7 -0.00141 0.00094 0.00095
Cl8 -0.00149 -0.00115 0.00069
Cl9 0.00059 0.00058 -0.00049
Cl10 0.00024 -0.00051 -0.00077
Cl11 -0.00083 -0.00143 0.00053
Cl12 0.00080 0.00012 0.00080
Cl13 -0.00034 -0.00167 0.00082
Cl14 -0.00054 -0.00077 -0.00017
Cl15 0.00166 -0.00107 -0.00094
Cl16 -0.00001 0.00021 -0.00163
Cl17 0.00026 0.00025 0.00146
Cl18 0.00021 -0.00050 0.00100
Cl19 -0.00018 0.00047 0.00080
Cl20 -0.00208 0.00023 -0.00026
Cl21 -0.00051 0.00045 0.00031
Cl22 0.00009 0.00089 -0.00026
Cl23 0.00119 -0.00092 -0.00042
Cl24 -0.00111 -0.00179 -0.00009
Co1 -0.00038 -0.00057 -0.00118
Co2 0.00033 -0.00416 0.00226
Co3 0.00166 -0.00041 0.00062
Co4 0.00139 0.00297 0.00018
Tl1 -0.00181 -0.00097 -0.00078
Tl2 -0.00029 0.00125 -0.00126
Tl3 0.00022 0.00094 -0.00352
Tl4 -0.00022 -0.00259 -0.00080
Rb1 0.00061 -0.00164 0.00041
Rb2 0.00063 -0.00006 -0.00091
Rb3 0.00133 0.00006 0.00018
Rb4 -0.00290 0.01482 -0.00094
Cs1 -0.00046 0.00012 0.00100
Cs2 -0.00062 -0.00054 0.00012
Cs3 0.00045 -0.00087 0.00099
Cs4 -0.00102 0.00086 -0.00080

Rb4 moved by -0.00328 -0.00759 0.01252
Cl1 0.00020 0.00086 -0.00039
Cl2 0.00159 -0.00019 0.00159
Cl3 -0.00028 0.00074 -0.00010
Cl4 0.00131 0.00105 0.00341
Cl5 0.00004 -0.00172 0.00216
Cl6 0.00095 -0.00066 0.00138
Cl7 0.00036 -0.00038 -0.00031
Cl8 -0.00243 -0.00099 0.00180
Cl9 0.00041 -0.00002 0.00025
Cl10 -0.00185 -0.00183 0.00058
Cl11 0.00115 -0.00194 0.00101
Cl12 0.00066 -0.00068 -0.00024
Cl13 -0.00262 -0.00219 0.00182
Cl14 -0.00114 -0.00031 0.00042
Cl15 0.00033 -0.00142 -0.00181
Cl16 0.00010 -0.00007 -0.00095
Cl17 0.00017 0.00008 0.00072
Cl18 0.00065 0.00024 0.00033
Cl19 -0.00009 0.00014 0.00078
Cl20 -0.00200 0.00025 -0.00033
Cl21 -0.00039 -0.00004 -0.00147
Cl22 0.00024 0.00119 -0.00014
Cl23 0.00054 -0.00075 -0.00120
Cl24 -0.00089 -0.00129 0.00025
Co1 -0.00088 -0.00108 0.00274
Co2 0.00100 -0.00419 0.00189
Co3 -0.00042 -0.00012 -0.00043
Co4 0.00379 0.00280 -0.00057
Tl1 -0.00057 -0.00005 -0.00122
Tl2 -0.00410 0.00063 -0.00012
Tl3 -0.00031 0.00513 0.00241
Tl4 -0.00011 -0.00083 -0.00043
Rb1 0.00045 -0.00084 -0.00018
Rb2 0.00026 0.00091 0.00013
Rb3 -0.00072 0.00065 -0.00022
Rb4 0.00533 0.00888 -0.01687
Cs1 -0.00034 -0.00034 0.00186
Cs2 -0.00054 -0.00064 0.00034
Cs3 -0.00013 -0.00222 0.00097
Cs4 0.00024 0.00121 0.00015

Rb4 moved by 0.00328 0.00759 -0.01252
Cl1 0.00036 -0.00054 0.00250
Cl2 -0.00101 0.00221 -0.00227
Cl3 0.00195 -0.00164 -0.00115
Cl4 0.00184 -0.00102 -0.00433
Cl5 0.00024 0.00110 -0.00083
Cl6 -0.00018 -0.00006 0.00000
Cl7 -0.00146 0.00139 0.00112
Cl8 0.00074 0.00242 -0.00208
Cl9 0.00012 -0.00097 0.00042
Cl10 0.00187 0.00367 -0.00176
Cl11 0.00138 -0.00109 -0.00040
Cl12 0.00043 -0.00080 0.00006
Cl13 0.00313 0.00076 -0.00060
Cl14 0.00115 0.00184 0.00023
Cl15 0.00109 0.00071 -0.00092
Cl16 0.00035 -0.00084 -0.00136
Cl17 0.00020 -0.00034 0.00038
Cl18 -0.00035 -0.00142 0.00208
Cl19 -0.00078 -0.00042 0.00071
Cl20 -0.00116 0.00071 -0.00020
Cl21 -0.00049 0.00095 0.00106
Cl22 0.00007 0.00000 -0.00028
Cl23 0.00110 -0.00120 0.00005
Cl24 -0.00075 -0.00160 -0.00112
Co1 0.00022 0.00013 -0.00319
Co2 -0.00376 0.00358 -0.00211
Co3 -0.00040 0.00003 -0.00003
Co4 -0.00346 -0.00241 0.00009
Tl1 0.00023 0.00136 0.00131
Tl2 0.00164 -0.00124 -0.00077
Tl3 -0.00010 -0.00391 0.00005
Tl4 0.00024 0.00458 0.00048
Rb1 -0.00008 0.00179 -0.00006
Rb2 0.00052 0.00004 -0.00053
Rb3 0.00009 -0.00037 0.00146
Rb4 -0.00508 -0.00833 0.01581
Cs1 0.00062 0.00103 -0.00096
Cs2 -0.00158 0.00035 -0.00132
Cs3 0.00244 0.00056 -0.00085
Cs4 -0.00135 -0.00102 -0.00067

Cs1 moved by 0.01500 -0.00008 0.00013
Cl1 0.00880 0.00169 0.00271
Cl2 -0.00064 0.00018 0.00000
Cl3 -0.00140 0.00051 0.00002
Cl4 0.00161 -0.00011 -0.00015
Cl5 0.00041 0.00002 0.00069
Cl6 0.00029 -0.00053 0.00061
Cl7 -0.00087 0.00073 0.00031
Cl8 0.00070 0.00134 -0.00069
Cl9 0.00015 -0.00066 -0.00026
Cl10 0.00163 0.00117 0.00034
Cl11 0.00141 -0.00129 0.00061
Cl12 0.00090 -0.00015 0.00003
Cl13 0.00027 -0.00092 0.00106
Cl14 0.00185 0.00010 -0.00251
Cl15 0.00148 -0.00140 -0.00087
Cl16 0.00005 -0.00042 -0.00119
Cl17 0.00551 0.00235 -0.00030
Cl18 0.00053 0.00087 0.00173
Cl19 0.00060 -0.00003 0.00167
Cl20 -0.00274 0.00048 -0.00030
Cl21 0.00088 -0.00208 -0.00068
Cl22 0.00129 -0.00030 0.00024
Cl23 0.00052 -0.00129 -0.00073
Cl24 -0.00111 -0.00209 -0.00115
Co1 -0.00006 0.00005 -0.00005
Co2 0.00149 0.00113 -0.00382
Co3 -0.00086 0.00052 -0.00023
Co4 0.00181 0.00139 -0.00137
Tl1 -0.00072 0.00049 -0.00031
Tl2 -0.00173 -0.00081 -0.00069
Tl3 -0.00206 -0.00123 0.00154
Tl4 0.00276 0.00299 0.00518
Rb1 0.00010 -0.00001 -0.00022
Rb2 0.00247 -0.00075 -0.00047
Rb3 0.00017 -0.00007 0.00098
Rb4 -0.00012 0.00089 -0.00093
Cs1 -0.02876 -0.00230 -0.00142
Cs2 0.00217 -0.00138 -0.00097
Cs3 0.00178 -0.00012 0.00178
Cs4 -0.00054 0.00104 -0.00016

Cs1 moved by -0.01500 0.00008 -0.00013
Cl1 -0.00890 -0.00153 -0.00064
Cl2 0.00130 0.00179 -0.00062
Cl3 0.00307 -0.00140 -0.00127
Cl4 0.00149 0.00021 -0.00048
Cl5 -0.00013 -0.00064 0.00062
Cl6 0.00048 -0.00019 0.00077
Cl7 -0.00024 0.00028 0.00051
Cl8 -0.00252 -0.00019 0.00058
Cl9 0.00039 -0.00033 0.00092
Cl10 -0.00152 0.00069 -0.00175
Cl11 0.00111 -0.00174 0.00000
Cl12 0.00019 -0.00132 -0.00021
Cl13 0.00025 -0.00051 0.00013
Cl14 -0.00186 0.00152 0.00294
Cl15 -0.00005 0.00070 -0.00186
Cl16 0.00040 -0.00050 -0.00112
Cl17 -0.00478 -0.00244 0.00146
Cl18 -0.00022 -0.00203 0.00070
Cl19 -0.00147 -0.00027 -0.00021
Cl20 -0.00041 0.00048 -0.00022
Cl21 -0.00174 0.00303 0.00026
Cl22 -0.00091 0.00144 -0.00058
Cl23 0.00112 -0.00065 -0.00043
Cl24 -0.00051 -0.00076 0.00030
Co1 -0.00057 -0.00098 -0.00041
Co2 -0.00423 -0.00180 0.00367
Co3 0.00005 -0.00061 -0.00022
Co4 -0.00151 -0.00103 0.00090
Tl1 0.00037 0.00083 0.00039
Tl2 -0.00074 0.00021 -0.00021
Tl3 0.00165 0.00241 0.00096
Tl4 -0.00264 0.00075 -0.00509
Rb1 0.00026 0.00097 -0.00001
Rb2 -0.00170 0.00172 0.00007
Rb3 -0.00080 0.00035 0.00027
Rb4 0.00037 -0.00021 -0.00036
Cs1 0.02924 0.00301 0.00230
Cs2 -0.00427 0.00108 -0.00003
Cs3 0.00054 -0.00153 -0.00167
Cs4 -0.00059 -0.00085 -0.00037

Cs1 moved by -0.00381 0.01451 0.00001
Cl1 -0.00044 0.00076 0.00088
Cl2 0.00014 0.00060 -0.00016
Cl3 0.00091 -0.00007 -0.00063
Cl4 0.00137 -0.00075 0.00019
Cl5 0.00011 -0.00080 0.00114
Cl6 0.00044 -0.00079 0.00063
Cl7 0.00075 -0.00093 0.00028
Cl8 -0.00076 0.00260 -0.00148
Cl9 0.00006 -0.00027 0.00047
Cl10 -0.00063 0.00186 -0.00110
Cl11 0.00151 -0.00214 0.00007
Cl12 0.00034 -0.00292 -0.00012
Cl13 0.00023 -0.00066 0.00101
Cl14 -0.00048 0.00229 0.00172
Cl15 -0.00049 -0.00048 -0.00019
Cl16 0.00037 -0.00044 -0.00177
Cl17 0.00094 0.00106 -0.00001
Cl18 0.00062 0.00779 0.00608
Cl19 -0.00060 0.00204 0.00410
Cl20 -0.00141 0.00080 -0.00019
Cl21 -0.00315 0.00830 0.00277
Cl22 -0.00045 0.00336 -0.00071
Cl23 0.00002 -0.00144 -0.00073
Cl24 -0.00110 -0.00162 -0.00077
Co1 0.00140 0.00322 -0.00028
Co2 0.00008 -0.00097 -0.00002
Co3 -0.00089 0.00069 0.00091
Co4 0.00034 -0.00136 -0.00112
Tl1 -0.00007 0.00046 -0.00044
Tl2 -0.00180 0.00185 -0.00085
Tl3 -0.00086 0.00556 -0.00316
Tl4 0.00103 -0.00126 0.00054
Rb1 -0.00030 0.00078 0.00068
Rb2 -0.00122 0.00080 -0.00002
Rb3 -0.00062 0.00046 0.00016
Rb4 0.00039 0.00049 -0.00113
Cs1 0.00497 -0.02859 -0.00757
Cs2 -0.00287 0.00005 -0.00002
Cs3 0.00180 -0.00158 0.00084
Cs4 0.00032 0.00125 0.00001

Cs1 moved by 0.00381 -0.01451 -0.00001
Cl1 0.00104 -0.00044 0.00123
Cl2 0.00052 0.00136 -0.00045
Cl3 0.00076 -0.00082 -0.00061
Cl4 0.00174 0.00085 -0.00083
Cl5 0.00017 0.00019 0.00017
Cl6 0.00032 0.00007 0.00074
Cl7 -0.00185 0.00194 0.00054
Cl8 -0.00105 -0.00146 0.00140
Cl9 0.00047 -0.00072 0.00019
Cl10 0.00074 0.00002 -0.00031
Cl11 0.00102 -0.00089 0.00053
Cl12 0.00075 0.00143 -0.00006
Cl13 0.00029 -0.00076 0.00017
Cl14 0.00044 -0.00065 -0.00119
Cl15 0.00189 -0.00020 -0.00253
Cl16 0.00007 -0.00048 -0.00055
Cl17 -0.00058 -0.00133 0.00113
Cl18 -0.00043 -0.00947 -0.00395
Cl19 -0.00025 -0.00231 -0.00254
Cl20 -0.00175 0.00017 -0.00034
Cl21 0.00210 -0.00680 -0.00309
Cl22 0.00082 -0.00221 0.00037
Cl23 0.00162 -0.00051 -0.00042
Cl24 -0.00052 -0.00122 -0.00007
Co1 -0.00206 -0.00418 -0.00018
Co2 -0.00280 0.00034 -0.00019
Co3 0.00009 -0.00079 -0.00136
Co4 -0.00004 0.00171 0.00067
Tl1 -0.00027 0.00086 0.00052
Tl2 -0.00067 -0.00245 -0.00004
Tl3 0.00043 -0.00434 0.00557
Tl4 -0.00092 0.00500 -0.00053
Rb1 0.00067 0.00018 -0.00093
Rb2 0.00197 0.00015 -0.00038
Rb3 -0.00002 -0.00017 0.00108
Rb4 -0.00015 0.00020 -0.00015
Cs1 -0.00443 0.02917 0.00859
Cs2 0.00076 -0.00032 -0.00096
Cs3 0.00052 -0.00006 -0.00072
Cs4 -0.00143 -0.00105 -0.00053

Cs1 moved by -0.00328 -0.00759 0.01252
Cl1 -0.00194 -0.00080 0.00198
Cl2 0.00100 0.00182 -0.00048
Cl3 0.00168 -0.00115 -0.00097
Cl4 0.00162 0.00044 0.00001
Cl5 0.00036 0.00054 -0.00083
Cl6 0.00022 -0.00065 0.00046
Cl7 -0.00131 0.00122 0.00053
Cl8 -0.00194 -0.00239 0.00376
Cl9 0.00011 -0.00057 -0.00070
Cl10 0.00106 0.00150 0.00123
Cl11 0.00156 -0.00162 0.00015
Cl12 0.00048 -0.00025 -0.00005
Cl13 0.00052 0.00003 -0.00089
Cl14 -0.00196 0.00192 0.00516
Cl15 0.00135 0.00129 -0.00234
Cl16 0.00053 -0.00074 -0.00176
Cl17 -0.00170 -0.00157 0.00218
Cl18 -0.00032 -0.00205 0.00084
Cl19 0.00018 0.00209 0.00544
Cl20 -0.00080 0.00043 -0.00005
Cl21 0.00030 -0.00189 0.00012
Cl22 0.00042 -0.00167 0.00097
Cl23 0.00088 -0.00079 -0.00064
Cl24 -0.00097 -0.00169 -0.00043
Co1 -0.00014 -0.00133 -0.00083
Co2 -0.00561 -0.00058 0.00006
Co3 -0.00136 0.00111 0.00064
Co4 -0.00272 -0.00162 0.00170
Tl1 -0.00022 0.00025 0.00226
Tl2 -0.00088 -0.00180 -0.00042
Tl3 0.00084 -0.00465 0.00252
Tl4 0.00226 0.00460 -0.00048
Rb1 0.00032 0.00119 0.00042
Rb2 0.00053 0.00094 -0.00088
Rb3 -0.00003 -0.00031 0.00148
Rb4 0.00002 -0.00042 0.00081
Cs1 0.00651 0.00912 -0.01884
Cs2 -0.00184 0.00042 -0.00153
Cs3 0.00193 0.00018 0.00031
Cs4 -0.00094 -0.00058 -0.00094

Cs1 moved by 0.00328 0.00759 -0.01252
Cl1 0.00248 0.00112 0.00014
Cl2 -0.00033 0.00014 -0.00013
Cl3 -0.00001 0.00026 -0.00027
Cl4 0.00149 -0.00034 -0.00064
Cl5 -0.00007 -0.00116 0.00214
Cl6 0.00054 -0.00006 0.00092
Cl7 0.00021 -0.00022 0.00028
Cl8 -0.00001 0.00333 -0.00356
Cl9 0.00042 -0.00041 0.00136
Cl10 -0.00100 0.00040 -0.00274
Cl11 0.00096 -0.00140 0.00046
Cl12 0.00061 -0.00123 -0.00014
Cl13 0.00000 -0.00145 0.00208
Cl14 0.00207 -0.00036 -0.00493
Cl15 0.00007 -0.00199 -0.00040
Cl16 -0.00008 -0.00018 -0.00055
Cl17 0.00208 0.00131 -0.00105
Cl18 0.00063 0.00090 0.00158
Cl19 -0.00102 -0.00228 -0.00385
Cl20 -0.00237 0.00053 -0.00048
Cl21 -0.00120 0.00284 -0.00052
Cl22 -0.00003 0.00280 -0.00131
Cl23 0.00076 -0.00117 -0.00052
Cl24 -0.00065 -0.00115 -0.00041
Co1 -0.00050 0.00040 0.00037
Co2 0.00283 -0.00006 -0.00029
Co3 0.00056 -0.00121 -0.00109
Co4 0.00305 0.00199 -0.00217
Tl1 -0.00012 0.00108 -0.00216
Tl2 -0.00159 0.00119 -0.00049
Tl3 -0.00128 0.00589 -0.00002
Tl4 -0.00215 -0.00085 0.00050
Rb1 0.00004 -0.00023 -0.00067
Rb2 0.00025 0.00001 0.00047
Rb3 -0.00060 0.00060 -0.00024
Rb4 0.00022 0.00110 -0.00211
Cs1 -0.00618 -0.00836 0.01964
Cs2 -0.00029 -0.00070 0.00055
Cs3 0.00039 -0.00183 -0.00018
Cs4 -0.00018 0.00076 0.00041

Cs2 moved by 0.01500 -0.00008 0.00013
Cl1 0.01262 0.00437 0.00248
Cl2 0.00115 0.00155 -0.00090
Cl3 0.00204 -0.00147 -0.00175
Cl4 0.00091 0.00002 -0.00057
Cl5 0.00005 -0.00049 -0.00003
Cl6 0.00072 -0.00030 0.00097
Cl7 -0.00119 0.00044 0.00048
Cl8 -0.00222 0.00076 -0.00079
Cl9 0.00033 -0.00031 0.00093
Cl10 -0.00037 0.00072 -0.00076
Cl11 0.00126 -0.00193 0.00039
Cl12 0.00141 0.00218 0.00062
Cl13 0.00045 -0.00040 0.00069
Cl14 0.00184 0.00124 0.00069
Cl15 0.00100 -0.00006 -0.00137
Cl16 0.00063 -0.00060 -0.00212
Cl17 0.00108 -0.00110 0.00040
Cl18 -0.00220 -0.00170 0.00107
Cl19 -0.00077 0.00017 0.00106
Cl20 0.00090 0.00143 -0.00056
Cl21 -0.00070 0.00017 0.00005
Cl22 0.00242 0.00131 -0.00222
Cl23 0.00007 -0.00037 -0.00054
Cl24 -0.00085 -0.00136 -0.00019
Co1 0.00220 -0.00002 -0.00014
Co2 0.00078 -0.00038 0.00496
Co3 -0.00051 -0.00017 -0.00073
Co4 -0.00242 -0.00174 0.00008
Tl1 -0.00029 0.00033 -0.00023
Tl2 -0.00054 0.00049 -0.00118
Tl3 0.00091 0.00241 0.00212
Tl4 -0.00166 0.00042 -0.00161
Rb1 0.00070 0.00120 0.00134
Rb2 0.00050 0.00175 0.00011
Rb3 -0.00056 0.00037 0.00058
Rb4 0.00057 0.00000 -0.00010
Cs1 0.00335 -0.00067 -0.00027
Cs2 -0.02572 -0.00676 -0.00064
Cs3 0.00315 -0.00075 -0.00208
Cs4 -0.00107 -0.00076 -0.00028

Cs2 moved by -0.01500 0.00008 -0.00013
Cl1 -0.01135 -0.00378 -0.00021
Cl2 -0.00046 0.00042 0.00031
Cl3 -0.00036 0.00057 0.00050
Cl4 0.00220 0.00008 -0.00007
Cl5 0.00023 -0.00012 0.00134
Cl6 0.00005 -0.00042 0.00040
Cl7 0.00008 0.00057 0.00033
Cl8 0.00043 0.00041 0.00063
Cl9 0.00020 -0.00067 -0.00027
Cl10 0.00051 0.00111 -0.00060
Cl11 0.00126 -0.00109 0.00022
Cl12 -0.00031 -0.00376 -0.00083
Cl13 0.00007 -0.00102 0.00049
Cl14 -0.00196 0.00043 -0.00025
Cl15 0.00042 -0.00064 -0.00136
Cl16 -0.00018 -0.00031 -0.00018
Cl17 -0.00070 0.00085 0.00072
Cl18 0.00252 0.00053 0.00134
Cl19 -0.00010 -0.00046 0.00042
Cl20 -0.00406 -0.00045 0.00002
Cl21 -0.00018 0.00074 -0.00046
Cl22 -0.00212 -0.00012 0.00189
Cl23 0.00162 -0.00161 -0.00063
Cl24 -0.00077 -0.00148 -0.00065
Co1 -0.00286 -0.00095 -0.00030
Co2 -0.00349 -0.00026 -0.00509
Co3 -0.00031 0.00008 0.00029
Co4 0.00275 0.00210 -0.00052
Tl1 -0.00006 0.00099 0.00032
Tl2 -0.00193 -0.00109 0.00029
Tl3 -0.00132 -0.00119 0.00037
Tl4 0.00178 0.00331 0.00162
Rb1 -0.00033 -0.00024 -0.00159
Rb2 0.00027 -0.00079 -0.00051
Rb3 -0.00007 -0.00008 0.00067
Rb4 -0.00033 0.00069 -0.00119
Cs1 -0.00309 0.00139 0.00118
Cs2 0.02287 0.00621 -0.00056
Cs3 -0.00083 -0.00089 0.00216
Cs4 -0.00006 0.00095 -0.00025

Cs2 moved by -0.00381 0.01451 0.00001
Cl1 0.00102 0.00108 0.00071
Cl2 0.00068 0.00220 0.00001
Cl3 -0.00008 0.00007 -0.00121
Cl4 0.00177 -0.00032 0.00012
Cl5 0.00012 -0.00068 -0.00008
Cl6 0.00039 -0.00037 0.00104
Cl7 -0.00070 -0.00014 0.00022
Cl8 -0.00058 0.00084 -0.00032
Cl9 0.00037 -0.00044 -0.00015
Cl10 0.00006 0.00045 -0.00064
Cl11 0.00094 -0.00169 0.00038
Cl12 0.00333 0.00509 0.00137
Cl13 0.00041 -0.00131 0.00177
Cl14 -0.00054 0.00187 -0.00003
Cl15 0.00201 -0.00202 -0.00176
Cl16 0.00017 0.00055 0.00044
Cl17 -0.00106 0.00559 0.00013
Cl18 0.00052 0.00036 0.00113
Cl19 0.00056 -0.00065 0.00007
Cl20 -0.00027 0.00312 -0.00114
Cl21 -0.00065 -0.00055 0.00043
Cl22 -0.00025 0.00182 0.00039
Cl23 0.00232 -0.00103 -0.00062
Cl24 -0.00100 -0.00233 -0.00111
Co1 -0.00253 -0.00027 -0.00084
Co2 -0.00213 -0.00275 0.00004
Co3 -0.00066 -0.00013 0.00074
Co4 -0.00180 0.00359 -0.00256
Tl1 -0.00042 0.00149 0.00110
Tl2 -0.00076 -0.00025 -0.00161
Tl3 0.00019 0.00509 0.00223
Tl4 -0.00043 0.00177 0.00504
Rb1 0.00074 -0.00023 0.00052
Rb2 0.00157 0.00189 0.00028
Rb3 0.00024 0.00038 0.00019
Rb4 -0.00025 0.00077 -0.00122
Cs1 -0.00188 0.00047 0.00089
Cs2 -0.00112 -0.02401 -0.00529
Cs3 0.00077 -0.00197 0.00046
Cs4 -0.00104 0.00262 -0.00113

Cs2 moved by 0.00381 -0.01451 -0.00001
Cl1 -0.00050 -0.00078 0.00140
Cl2 0.00000 -0.00026 -0.00058
Cl3 0.00173 -0.00095 -0.00003
Cl4 0.00134 0.00042 -0.00076
Cl5 0.00016 0.00006 0.00138
Cl6 0.00038 -0.00034 0.00034
Cl7 -0.00041 0.00115 0.00060
Cl8 -0.00119 0.00033 0.00019
Cl9 0.00016 -0.00055 0.00082
Cl10 0.00008 0.00139 -0.00071
Cl11 0.00158 -0.00133 0.00023
Cl12 -0.00244 -0.00697 -0.00168
Cl13 0.00011 -0.00012 -0.00058
Cl14 0.00046 -0.00021 0.00050
Cl15 -0.00058 0.00131 -0.00097
Cl16 0.00028 -0.00144 -0.00277
Cl17 0.00134 -0.00548 0.00111
Cl18 -0.00022 -0.00155 0.00128
Cl19 -0.00141 0.00036 0.00141
Cl20 -0.00282 -0.00198 0.00051
Cl21 -0.00022 0.00146 -0.00083
Cl22 0.00057 -0.00062 -0.00080
Cl23 -0.00063 -0.00098 -0.00056
Cl24 -0.00063 -0.00052 0.00026
Co1 0.00190 -0.00068 0.00039
Co2 -0.00061 0.00211 -0.00027
Co3 -0.00015 0.00004 -0.00118
Co4 0.00209 -0.00320 0.00207
Tl1 0.00008 -0.00017 -0.00102
Tl2 -0.00172 -0.00034 0.00072
Tl3 -0.00062 -0.00391 0.00024
Tl4 0.00055 0.00194 -0.00497
Rb1 -0.00037 0.00119 -0.00077
Rb2 -0.00079 -0.00094 -0.00068
Rb3 -0.00087 -0.00010 0.00105
Rb4 0.00049 -0.00008 -0.00007
Cs1 0.00214 0.00021 0.00001
Cs2 -0.00073 0.02363 0.00445
Cs3 0.00154 0.00033 -0.00033
Cs4 -0.00007 -0.00245 0.00062

Cs2 moved by -0.00328 -0.00759 0.01252
Cl1 -0.00278 -0.00150 0.00193
Cl2 -0.00071 0.00022 -0.00029
Cl3 0.00045 -0.00127 -0.00096
Cl4 0.00168 0.00029 0.00001
Cl5 0.00006 -0.00013 0.00065
Cl6 0.00074 0.00042 -0.00029
Cl7 -0.00026 0.00087 0.00046
Cl8 -0.00129 0.00032 -0.00020
Cl9 0.00035 -0.00086 -0.00084
Cl10 0.00023 0.00160 -0.00055
Cl11 0.00110 -0.00082 -0.00064
Cl12 -0.00056 -0.00339 -0.00088
Cl13 0.00026 -0.00021 -0.00116
Cl14 0.00012 0.00030 0.00127
Cl15 -0.00043 0.00089 -0.00079
Cl16 -0.00026 0.00063 0.00373
Cl17 0.00019 -0.00176 0.00171
Cl18 0.00056 -0.00086 0.00175
Cl19 0.00047 -0.00091 0.00009
Cl20 -0.00381 -0.00217 0.00177
Cl21 -0.00032 0.00087 -0.00014
Cl22 -0.00286 -0.00139 0.00369
Cl23 0.00075 -0.00131 0.00012
Cl24 -0.00071 -0.00138 -0.00068
Co1 -0.00037 -0.00056 -0.00048
Co2 0.00172 0.00202 -0.00075
Co3 -0.00097 -0.00078 0.00263
Co4 0.00257 -0.00351 0.00184
Tl1 -0.00044 0.00153 0.00057
Tl2 -0.00229 -0.00166 0.00079
Tl3 -0.00037 -0.00194 0.00067
Tl4 0.00006 0.00625 0.00104
Rb1 0.00104 0.00154 0.00031
Rb2 0.00008 -0.00009 -0.00101
Rb3 -0.00080 -0.00055 0.00197
Rb4 0.00068 -0.00015 0.00019
Cs1 -0.00032 0.00095 -0.00049
Cs2 0.00773 0.01037 -0.01786
Cs3 -0.00107 -0.00033 0.00106
Cs4 -0.00021 -0.00155 -0.00024

Cs2 moved by 0.00328 0.00759 -0.01252
Cl1 0.00333 0.00181 0.00021
Cl2 0.00141 0.00169 -0.00023
Cl3 0.00121 0.00038 -0.00028
Cl4 0.00143 -0.00019 -0.00063
Cl5 0.00022 -0.00049 0.00066
Cl6 0.00003 -0.00113 0.00167
Cl7 -0.00085 0.00013 0.00035
Cl8 -0.00048 0.00084 0.00006
Cl9 0.00018 -0.00012 0.00149
Cl10 -0.00009 0.00024 -0.00081
Cl11 0.00143 -0.00220 0.00125
Cl12 0.00162 0.00185 0.00065
Cl13 0.00027 -0.00122 0.00235
Cl14 -0.00022 0.00136 -0.00081
Cl15 0.00186 -0.00159 -0.00195
Cl16 0.00075 -0.00164 -0.00634
Cl17 0.00018 0.00148 -0.00059
Cl18 -0.00025 -0.00033 0.00066
Cl19 -0.00133 0.00062 0.00140
Cl20 0.00076 0.00342 -0.00247
Cl21 -0.00056 0.00004 -0.00027
Cl22 0.00303 0.00261 -0.00385
Cl23 0.00090 -0.00064 -0.00127
Cl24 -0.00092 -0.00145 -0.00015
Co1 -0.00030 -0.00038 0.00003
Co2 -0.00443 -0.00263 0.00051
Co3 0.00016 0.00068 -0.00309
Co4 -0.00229 0.00392 -0.00231
Tl1 0.00010 -0.00021 -0.00047
Tl2 -0.00020 0.00105 -0.00169
Tl3 -0.00005 0.00316 0.00182
Tl4 0.00007 -0.00249 -0.00101
Rb1 -0.00068 -0.00059 -0.00055
Rb2 0.00069 0.00104 0.00061
Rb3 0.00017 0.00084 -0.00072
Rb4 -0.00044 0.00084 -0.00148
Cs1 0.00060 -0.00026 0.00138
Cs2 -0.00981 -0.01083 0.01712
Cs3 0.00341 -0.00133 -0.00094
Cs4 -0.00090 0.00173 -0.00029

Cs3 moved by 0.01500 -0.00008 0.00013
Cl1 0.00074 -0.00004 0.00008
Cl2 0.00056 0.00103 -0.00009
Cl3 0.00035 -0.00006 -0.00030
Cl4 0.00160 0.00028 -0.00061
Cl5 -0.00020 -0.00064 0.00092
Cl6 0.00150 -0.00028 0.00092
Cl7 -0.00031 0.00088 0.00043
Cl8 -0.00094 0.00045 -0.00023
Cl9 0.00141 -0.00151 0.00037
Cl10 0.00095 0.00344 -0.00033
Cl11 0.00009 -0.00112 -0.00048
Cl12 0.00010 -0.00096 -0.00014
Cl13 -0.00011 -0.00092 0.00032
Cl14 -0.00245 -0.00039 0.00005
Cl15 0.00003 -0.00042 -0.00121
Cl16 0.01042 0.00269 -0.00011
Cl17 0.00024 0.00005 0.00120
Cl18 0.00455 -0.00171 0.00347
Cl19 0.00092 -0.00127 -0.00041
Cl20 -0.00211 0.00072 -0.00048
Cl21 -0.00053 0.00022 -0.00077
Cl22 0.00018 0.00079 0.00010
Cl23 0.00334 0.00033 -0.00115
Cl24 0.00177 -0.00048 -0.00238
Co1 -0.00301 -0.00296 0.00056
Co2 -0.00126 -0.00051 -0.00062
Co3 0.00213 -0.00011 0.00511
Co4 0.00282 0.00065 -0.00002
Tl1 -0.00028 0.00241 0.00049
Tl2 -0.00067 -0.00067 0.00040
Tl3 0.00094 0.00226 0.00195
Tl4 -0.00161 0.00025 -0.00201
Rb1 0.00309 -0.00039 -0.00080
Rb2 0.00028 0.00024 -0.00045
Rb3 -0.00078 -0.00069 0.00060
Rb4 0.00085 0.00126 -0.00142
Cs1 0.00076 0.00119 0.00205
Cs2 0.00092 -0.00001 -0.00255
Cs3 -0.02548 -0.00431 -0.00216
Cs4 -0.00080 0.00031 -0.00031

Cs3 moved by -0.01500 0.00008 -0.00013
Cl1 -0.00017 0.00036 0.00201
Cl2 0.00010 0.00093 -0.00052
Cl3 0.00131 -0.00083 -0.00094
Cl4 0.00151 -0.00018 -0.00002
Cl5 0.00048 0.00003 0.00039
Cl6 -0.00076 -0.00043 0.00042
Cl7 -0.00079 0.00013 0.00038
Cl8 -0.00083 0.00072 0.00009
Cl9 -0.00088 0.00051 0.00027
Cl10 -0.00081 -0.00152 -0.00101
Cl11 0.00244 -0.00191 0.00111
Cl12 0.00099 -0.00052 -0.00004
Cl13 0.00063 -0.00050 0.00087
Cl14 0.00239 0.00199 0.00048
Cl15 0.00140 -0.00029 -0.00153
Cl16 -0.01059 -0.00385 -0.00235
Cl17 0.00012 -0.00031 -0.00010
Cl18 -0.00407 0.00040 -0.00090
Cl19 -0.00180 0.00099 0.00190
Cl20 -0.00111 0.00030 -0.00004
Cl21 -0.00034 0.00070 0.00037
Cl22 0.00013 0.00039 -0.00052
Cl23 -0.00169 -0.00230 0.00000
Cl24 -0.00336 -0.00238 0.00143
Co1 0.00233 0.00202 -0.00101
Co2 -0.00147 -0.00012 0.00040
Co3 -0.00297 0.00004 -0.00565
Co4 -0.00251 -0.00026 -0.00044
Tl1 -0.00005 -0.00111 -0.00041
Tl2 -0.00180 0.00008 -0.00131
Tl3 -0.00137 -0.00109 0.00052
Tl4 0.00174 0.00349 0.00207
Rb1 -0.00271 0.00133 0.00054
Rb2 0.00050 0.00071 0.00005
Rb3 0.00015 0.00097 0.00064
Rb4 -0.00061 -0.00057 0.00013
Cs1 -0.00049 -0.00049 -0.00114
Cs2 -0.00306 -0.00028 0.00160
Cs3 0.02835 0.00296 0.00244
Cs4 -0.00031 -0.00012 -0.00021

Cs3 moved by -0.00381 0.01451 0.00001
Cl1 0.00006 0.00122 0.00254
Cl2 0.00028 0.00086 0.00000
Cl3 0.00175 -0.00091 -0.00119
Cl4 0.00196 -0.00039 0.00077
Cl5 -0.00022 -0.00140 0.00133
Cl6 0.00042 0.00155 0.00015
Cl7 0.00076 -0.00127 -0.00003
Cl8 -0.00127 0.00049 -0.00032
Cl9 -0.00145 0.00450 -0.00045
Cl10 0.00243 0.00576 -0.00005
Cl11 0.00172 -0.00135 0.00033
Cl12 0.00055 -0.00116 -0.00005
Cl13 0.00055 -0.00132 0.00122
Cl14 0.00045 0.00177 0.00025
Cl15 0.00059 -0.00108 -0.00146
Cl16 0.00138 0.00065 -0.00145
Cl17 0.00025 -0.00010 0.00005
Cl18 -0.00213 0.00142 -0.00039
Cl19 -0.00138 0.00050 0.00024
Cl20 -0.00035 0.00095 0.00010
Cl21 -0.00052 0.00005 -0.00099
Cl22 -0.00010 -0.00033 -0.00101
Cl23 0.00200 0.00223 -0.00206
Cl24 -0.00128 -0.00008 0.00020
Co1 -0.00228 0.00330 -0.00268
Co2 -0.00140 -0.00023 0.00089
Co3 -0.00151 -0.00293 -0.00054
Co4 -0.00234 0.00062 -0.00115
Tl1 0.00138 0.00238 0.00083
Tl2 -0.00201 0.00015 -0.00131
Tl3 0.00012 0.00518 0.00222
Tl4 -0.00041 0.00171 0.00492
Rb1 -0.00157 0.00060 0.00033
Rb2 0.00015 0.00108 0.00065
Rb3 -0.00080 0.00253 -0.00012
Rb4 0.00088 0.00040 -0.00163
Cs1 0.00065 -0.00045 0.00103
Cs2 -0.00150 -0.00131 -0.00006
Cs3 0.00419 -0.02591 -0.00032
Cs4 0.00001 0.00034 -0.00080

Cs3 moved by 0.00381 -0.01451 -0.00001
Cl1 0.00050 -0.00091 -0.00042
Cl2 0.00038 0.00109 -0.00061
Cl3 -0.00009 0.00002 -0.00005
Cl4 0.00115 0.00050 -0.00141
Cl5 0.00050 0.00079 -0.00003
Cl6 0.00031 -0.00222 0.00115
Cl7 -0.00188 0.00228 0.00085
Cl8 -0.00051 0.00068 0.00019
Cl9 0.00209 -0.00584 0.00099
Cl10 -0.00211 -0.00357 -0.00121
Cl11 0.00080 -0.00167 0.00027
Cl12 0.00054 -0.00033 -0.00014
Cl13 -0.00002 -0.00010 -0.00003
Cl14 -0.00048 -0.00014 0.00028
Cl15 0.00083 0.00038 -0.00128
Cl16 -0.00090 -0.00155 -0.00086
Cl17 0.00012 -0.00016 0.00104
Cl18 0.00254 -0.00267 0.00291
Cl19 0.00053 -0.00080 0.00124
Cl20 -0.00288 0.00010 -0.00060
Cl21 -0.00036 0.00086 0.00058
Cl22 0.00042 0.00152 0.00060
Cl23 -0.00043 -0.00439 0.00103
Cl24 -0.00035 -0.00278 -0.00104
Co1 0.00164 -0.00427 0.00228
Co2 -0.00133 -0.00040 -0.00111
Co3 0.00072 0.00283 0.00013
Co4 0.00263 -0.00025 0.00069
Tl1 -0.00174 -0.00106 -0.00075
Tl2 -0.00046 -0.00075 0.00041
Tl3 -0.00052 -0.00397 0.00026
Tl4 0.00054 0.00206 -0.00492
Rb1 0.00195 0.00037 -0.00058
Rb2 0.00062 -0.00013 -0.00104
Rb3 0.00016 -0.00223 0.00135
Rb4 -0.00063 0.00028 0.00034
Cs1 -0.00038 0.00114 -0.00014
Cs2 -0.00061 0.00103 -0.00094
Cs3 -0.00215 0.02442 0.00027
Cs4 -0.00113 -0.00016 0.00028

Cs3 moved by -0.00328 -0.00759 0.01252
Cl1 -0.00038 0.00146 0.00661
Cl2 0.00082 0.00187 -0.00129
Cl3 0.00179 -0.00133 -0.00130
Cl4 0.00111 0.00062 -0.00187
Cl5 0.00031 0.00018 0.00055
Cl6 -0.00003 -0.00200 0.00198
Cl7 -0.00169 0.00176 0.00099
Cl8 -0.00119 0.00081 -0.00068
Cl9 0.00033 -0.00209 0.00155
Cl10 -0.00089 -0.00107 -0.00067
Cl11 0.00084 -0.00160 0.00012
Cl12 0.00068 -0.00007 -0.00002
Cl13 0.00011 -0.00034 0.00069
Cl14 0.00053 0.00065 0.00086
Cl15 0.00101 -0.00001 -0.00132
Cl16 -0.00280 -0.00218 -0.00025
Cl17 0.00020 -0.00056 -0.00061
Cl18 0.00194 -0.00217 0.00352
Cl19 -0.00082 -0.00122 0.00028
Cl20 -0.00174 0.00023 0.00046
Cl21 -0.00047 0.00063 -0.00010
Cl22 0.00029 0.00066 -0.00040
Cl23 -0.00146 -0.00477 0.00232
Cl24 -0.00375 -0.00389 0.00266
Co1 0.00230 -0.00432 0.00193
Co2 -0.00200 -0.00091 0.00298
Co3 0.00324 0.00253 -0.00037
Co4 0.00014 -0.00006 -0.00034
Tl1 -0.00054 -0.00001 -0.00105
Tl2 -0.00020 -0.00091 0.00066
Tl3 -0.00036 -0.00223 0.00064
Tl4 -0.00014 0.00640 0.00111
Rb1 -0.00021 0.00102 -0.00097
Rb2 0.00019 0.00096 0.00011
Rb3 0.00003 -0.00132 0.00064
Rb4 -0.00116 -0.00098 0.00030
Cs1 0.00109 0.00152 0.00084
Cs2 -0.00332 0.00031 0.00047
Cs3 0.00721 0.01306 -0.02223
Cs4 -0.00101 -0.00065 0.00120

Cs3 moved by 0.00328 0.00759 -0.01252
Cl1 0.00091 -0.00105 -0.00417
Cl2 -0.00015 0.00009 0.00068
Cl3 -0.00013 0.00044 0.00005
Cl4 0.00199 -0.00051 0.00122
Cl5 -0.00003 -0.00080 0.00075
Cl6 0.00071 0.00138 -0.00076
Cl7 0.00058 -0.00074 -0.00017
Cl8 -0.00059 0.00036 0.00054
Cl9 0.00020 0.00113 -0.00090
Cl10 0.00106 0.00298 -0.00064
Cl11 0.00168 -0.00143 0.00049
Cl12 0.00041 -0.00141 -0.00016
Cl13 0.00041 -0.00109 0.00049
Cl14 -0.00057 0.00097 -0.00033
Cl15 0.00041 -0.00069 -0.00141
Cl16 0.00325 0.00127 -0.00210
Cl17 0.00017 0.00030 0.00172
Cl18 -0.00154 0.00092 -0.00103
Cl19 -0.00004 0.00094 0.00120
Cl20 -0.00143 0.00073 -0.00099
Cl21 -0.00040 0.00029 -0.00030
Cl22 0.00002 0.00052 -0.00002
Cl23 0.00300 0.00249 -0.00330
Cl24 0.00228 0.00103 -0.00374
Co1 -0.00292 0.00334 -0.00236
Co2 -0.00072 0.00028 -0.00318
Co3 -0.00407 -0.00265 -0.00005
Co4 0.00018 0.00042 -0.00011
Tl1 0.00019 0.00134 0.00113
Tl2 -0.00228 0.00032 -0.00156
Tl3 -0.00006 0.00340 0.00183
Tl4 0.00025 -0.00269 -0.00106
Rb1 0.00057 -0.00006 0.00073
Rb2 0.00058 -0.00001 -0.00052
Rb3 -0.00067 0.00162 0.00061
Rb4 0.00142 0.00167 -0.00159
Cs1 -0.00081 -0.00083 0.00005
Cs2 0.00117 -0.00057 -0.00145
Cs3 -0.00493 -0.01453 0.02211
Cs4 -0.00011 0.00083 -0.00173

Cs4 moved by 0.01500 -0.00008 0.00013
Cl1 0.00018 -0.00002 0.00119
Cl2 0.00070 0.00229 0.00024
Cl3 0.00047 -0.00021 -0.00072
Cl4 0.00438 0.00044 0.00053
Cl5 0.00003 -0.00043 0.00002
Cl6 0.00250 -0.00098 -0.00307
Cl7 -0.00261 0.00137 0.00098
Cl8 -0.00121 0.00032 -0.00026
Cl9 0.00054 -0.00016 0.00029
Cl10 -0.00022 0.00033 -0.00135
Cl11 0.00014 -0.00159 0.00028
Cl12 0.00181 -0.00181 0.00063
Cl13 0.00009 -0.00063 0.00084
Cl14 -0.00013 0.00063 0.00019
Cl15 0.00175 -0.00020 -0.00041
Cl16 0.00022 -0.00065 -0.00082
Cl17 0.00136 -0.00267 0.00010
Cl18 -0.00075 -0.00130 0.00149
Cl19 0.00039 -0.00119 0.00119
Cl20 -0.00140 0.00064 0.00013
Cl21 0.00346 0.00242 -0.00103
Cl22 0.00047 0.00110 -0.00012
Cl23 0.00250 0.00027 -0.00205
Cl24 0.00110 -0.00134 0.00119
Co1 0.00244 0.00070 -0.00320
Co2 -0.00099 0.00016 0.00007
Co3 0.00113 0.00111 -0.00126
Co4 -0.00030 0.00076 -0.00031
Tl1 -0.00064 0.00053 -0.00020
Tl2 0.00267 -0.00103 -0.00070
Tl3 0.00233 0.00179 0.00612
Tl4 -0.00181 -0.00006 0.00035
Rb1 0.00067 0.00029 0.00024
Rb2 0.00249 -0.00068 -0.00047
Rb3 -0.00040 -0.00032 0.00053
Rb4 0.00074 0.00099 0.00087
Cs1 0.00017 0.00126 0.00054
Cs2 -0.00156 -0.00080 -0.00059
Cs3 0.00092 -0.00030 -0.00021
Cs4 -0.02363 -0.00101 -0.00125

Cs4 moved by -0.01500 0.00008 -0.00013
Cl1 0.00038 0.00035 0.00092
Cl2 -0.00005 -0.00035 -0.00086
Cl3 0.00120 -0.00068 -0.00053
Cl4 -0.00088 -0.00023 -0.00112
Cl5 0.00025 -0.00018 0.00129
Cl6 -0.00178 0.00027 0.00458
Cl7 0.00150 -0.00035 -0.00015
Cl8 -0.00056 0.00085 0.00012
Cl9 -0.00001 -0.00083 0.00037
Cl10 0.00036 0.00152 0.00000
Cl11 0.00237 -0.00143 0.00032
Cl12 -0.00081 0.00037 -0.00090
Cl13 0.00043 -0.00080 0.00034
Cl14 0.00009 0.00098 0.00034
Cl15 -0.00032 -0.00048 -0.00229
Cl16 0.00022 -0.00027 -0.00150
Cl17 -0.00102 0.00238 0.00102
Cl18 0.00105 0.00010 0.00093
Cl19 -0.00127 0.00090 0.00030
Cl20 -0.00175 0.00032 -0.00066
Cl21 -0.00465 -0.00165 0.00058
Cl22 -0.00016 0.00008 -0.00029
Cl23 -0.00082 -0.00219 0.00085
Cl24 -0.00270 -0.00153 -0.00197
Co1 -0.00309 -0.00162 0.00271
Co2 -0.00175 -0.00081 -0.00027
Co3 -0.00194 -0.00120 0.00083
Co4 0.00060 -0.00038 -0.00014
Tl1 0.00029 0.00079 0.00029
Tl2 -0.00517 0.00046 -0.00018
Tl3 -0.00273 -0.00061 -0.00369
Tl4 0.00194 0.00382 -0.00034
Rb1 -0.00031 0.00067 -0.00049
Rb2 -0.00171 0.00161 0.00007
Rb3 -0.00023 0.00061 0.00071
Rb4 -0.00050 -0.00030 -0.00214
Cs1 0.00012 -0.00056 0.00035
Cs2 -0.00056 0.00052 -0.00039
Cs3 0.00140 -0.00134 0.00032
Cs4 0.02255 0.00121 0.00071

Cs4 moved by -0.00381 0.01451 0.00001
Cl1 -0.00005 -0.00075 0.00150
Cl2 0.00087 0.00843 0.00410
Cl3 0.00219 -0.00188 -0.00072
Cl4 0.00135 0.00089 -0.00035
Cl5 -0.00009 -0.00012 0.00079
Cl6 -0.00031 0.00102 0.00258
Cl7 -0.00047 0.00093 0.00041
Cl8 -0.00169 0.00011 -0.00024
Cl9 0.00025 -0.00098 0.00076
Cl10 -0.00023 0.00073 -0.00104
Cl11 0.00149 -0.00100 0.00026
Cl12 -0.00016 0.00225 -0.00078
Cl13 0.00038 -0.00073 -0.00021
Cl14 -0.00005 0.00046 0.00014
Cl15 0.00048 0.00175 0.00159
Cl16 0.00014 -0.00043 -0.00064
Cl17 -0.00240 0.00766 0.00366
Cl18 -0.00007 -0.00102 0.00135
Cl19 -0.00170 -0.00026 0.00189
Cl20 -0.00127 0.00013 -0.00069
Cl21 0.00009 0.00166 -0.00083
Cl22 0.00002 -0.00150 -0.00024
Cl23 0.00118 0.00139 -0.00259
Cl24 -0.00184 -0.00021 -0.00136
Co1 0.00123 -0.00107 -0.00020
Co2 0.00028 0.00328 -0.00010
Co3 -0.00008 -0.00159 -0.00110
Co4 -0.00024 0.00082 0.00094
Tl1 -0.00002 0.00053 -0.00033
Tl2 -0.00265 -0.00056 0.00017
Tl3 0.00073 -0.00258 0.00171
Tl4 -0.00055 0.00687 -0.00442
Rb1 -0.00014 0.00080 -0.00059
Rb2 -0.00131 0.00080 -0.00001
Rb3 -0.00083 0.00042 0.00141
Rb4 0.00075 -0.00038 0.00013
Cs1 0.00105 0.00150 0.00073
Cs2 -0.00174 0.00235 -0.00118
Cs3 0.00144 -0.00065 -0.00049
Cs4 0.00397 -0.02905 -0.00601

Cs4 moved by 0.00381 -0.01451 -0.00001
Cl1 0.00061 0.00107 0.00061
Cl2 -0.00010 -0.00603 -0.00446
Cl3 -0.00054 0.00099 -0.00053
Cl4 0.00174 -0.00078 -0.00028
Cl5 0.00037 -0.00049 0.00052
Cl6 0.00107 -0.00176 -0.00120
Cl7 -0.00063 0.00008 0.00040
Cl8 -0.00010 0.00106 0.00010
Cl9 0.00028 -0.00001 -0.00011
Cl10 0.00037 0.00111 -0.00032
Cl11 0.00104 -0.00202 0.00035
Cl12 0.00117 -0.00370 0.00053
Cl13 0.00014 -0.00069 0.00140
Cl14 0.00001 0.00116 0.00039
Cl15 0.00093 -0.00247 -0.00439
Cl16 0.00031 -0.00049 -0.00168
Cl17 0.00294 -0.00852 -0.00264
Cl18 0.00038 -0.00016 0.00106
Cl19 0.00085 -0.00004 -0.00041
Cl20 -0.00189 0.00083 0.00017
Cl21 -0.00096 -0.00073 0.00041
Cl22 0.00030 0.00269 -0.00018
Cl23 0.00050 -0.00332 0.00137
Cl24 0.00026 -0.00268 0.00058
Co1 -0.00189 0.00011 -0.00024
Co2 -0.00300 -0.00391 -0.00009
Co3 -0.00073 0.00153 0.00065
Co4 0.00054 -0.00044 -0.00140
Tl1 -0.00033 0.00078 0.00043
Tl2 0.00016 -0.00004 -0.00107
Tl3 -0.00114 0.00378 0.00080
Tl4 0.00069 -0.00317 0.00453
Rb1 0.00051 0.00016 0.00035
Rb2 0.00211 0.00016 -0.00039
Rb3 0.00019 -0.00014 -0.00016
Rb4 -0.00051 0.00106 -0.00143
Cs1 -0.00078 -0.00082 0.00016
Cs2 -0.00039 -0.00262 0.00018
Cs3 0.00088 -0.00099 0.00060
Cs4 -0.00538 0.02944 0.00539

Cs4 moved by -0.00328 -0.00759 0.01252
Cl1 0.00040 0.00058 0.00134
Cl2 -0.00006 -0.00035 -0.00041
Cl3 0.00002 0.00031 -0.00052
Cl4 0.00131 -0.00052 0.00108
Cl5 0.00000 -0.00033 -0.00039
Cl6 -0.00208 0.00073 0.00668
Cl7 0.00025 -0.00020 0.00007
Cl8 -0.00082 0.00076 -0.00020
Cl9 0.00043 0.00035 -0.00108
Cl10 -0.00010 0.00066 -0.00069
Cl11 0.00196 -0.00175 0.00063
Cl12 0.00072 -0.00309 0.00098
Cl13 0.00059 -0.00097 -0.00002
Cl14 -0.00016 0.00045 0.00005
Cl15 0.00126 0.00144 0.00275
Cl16 0.00052 0.00030 -0.00259
Cl17 0.00104 -0.00279 0.00074
Cl18 0.00079 0.00026 0.00105
Cl19 0.00026 0.00146 -0.00020
Cl20 -0.00129 0.00020 -0.00038
Cl21 -0.00206 -0.00091 0.00157
Cl22 0.00008 0.00110 -0.00014
Cl23 -0.00048 -0.00457 0.00428
Cl24 0.00084 -0.00122 0.00241
Co1 -0.00459 -0.00066 -0.00046
Co2 -0.00118 -0.00119 -0.00063
Co3 -0.00323 -0.00173 0.00167
Co4 -0.00082 0.00141 0.00069
Tl1 -0.00027 0.00016 0.00209
Tl2 -0.00283 0.00043 -0.00173
Tl3 0.00205 0.00336 0.00085
Tl4 0.00106 -0.00357 0.00135
Rb1 0.00049 0.00004 0.00074
Rb2 0.00056 0.00093 -0.00094
Rb3 -0.00018 0.00081 0.00118
Rb4 0.00083 0.00129 -0.00036
Cs1 -0.00025 -0.00033 -0.00023
Cs2 -0.00055 -0.00196 -0.00054
Cs3 0.00104 -0.00158 0.00160
Cs4 0.00445 0.01069 -0.02230

Cs4 moved by 0.00328 0.00759 -0.01252
Cl1 0.00016 -0.00026 0.00076
Cl2 0.00072 0.00229 -0.00021
Cl3 0.00164 -0.00119 -0.00073
Cl4 0.00181 0.00063 -0.00173
Cl5 0.00028 -0.00028 0.00170
Cl6 0.00267 -0.00140 -0.00500
Cl7 -0.00137 0.00121 0.00074
Cl8 -0.00095 0.00042 0.00007
Cl9 0.00010 -0.00133 0.00174
Cl10 0.00024 0.00117 -0.00067
Cl11 0.00057 -0.00128 -0.00001
Cl12 0.00030 0.00165 -0.00123
Cl13 -0.00007 -0.00045 0.00121
Cl14 0.00012 0.00116 0.00048
Cl15 0.00013 -0.00222 -0.00559
Cl16 -0.00007 -0.00121 0.00027
Cl17 -0.00065 0.00249 0.00036
Cl18 -0.00050 -0.00145 0.00136
Cl19 -0.00113 -0.00174 0.00170
Cl20 -0.00186 0.00076 -0.00015
Cl21 0.00117 0.00182 -0.00200
Cl22 0.00023 0.00008 -0.00028
Cl23 0.00234 0.00291 -0.00583
Cl24 -0.00235 -0.00171 -0.00308
Co1 0.00399 -0.00029 0.00004
Co2 -0.00156 0.00053 0.00044
Co3 0.00239 0.00165 -0.00210
Co4 0.00112 -0.00103 -0.00115
Tl1 -0.00008 0.00114 -0.00201
Tl2 0.00036 -0.00102 0.00081
Tl3 -0.00246 -0.00218 0.00165
Tl4 -0.00091 0.00726 -0.00134
Rb1 -0.00012 0.00092 -0.00098
Rb2 0.00020 0.00003 0.00053
Rb3 -0.00045 -0.00052 0.00006
Rb4 -0.00059 -0.00060 -0.00093
Cs1 0.00053 0.00102 0.00113
Cs2 -0.00159 0.00170 -0.00044
Cs3 0.00128 -0.00006 -0.00148
Cs4 -0.00564 -0.01062 0.02189
```

### The modes' shifts

Each relaxed mode's eigenvector was applied to the two cells' dynamical matrices, which gives its frequency in each to first order and keeps the modes paired. The bulk modulus from the two cells is 0.4224/0.02400 = 17.6 GPa. For the highest mode the slope is (333.88 − 329.68)/0.4224 = 9.94 cm⁻¹ per GPa, and its Grüneisen parameter, the modulus times the slope over the frequency, is 17.6 × 9.94/331.8 = 0.53. An error bar is half the difference between the slopes from squeezing and from stretching, so it holds both the noise and the curvature.

| cm⁻¹ | Symmetry | Squeezed | Stretched | Slope (cm⁻¹ per GPa) | Grüneisen parameter | Kinetic energy and motion |
| --- | --- | --- | --- | --- | --- | --- |
| 23.75 | A | 24.22 | 23.39 | 1.96 ± 0.21 | 1.46 | Tl 80% |
| 25.22 | A | 25.53 | 24.95 | 1.37 ± 0.05 | 0.96 | Tl 76% |
| 29.65 | A | 30.51 | 28.80 | 4.06 ± 0.10 | 2.41 | Tl 80% |
| 31.08 | A | 31.76 | 30.31 | 3.43 ± 0.33 | 1.94 | Cl 32%, Cs 27%, Rb 18% |
| 32.68 | A | 33.41 | 31.96 | 3.43 ± 0.07 | 1.84 | Tl 70% |
| 33.97 | A | 34.59 | 33.46 | 2.68 ± 0.16 | 1.39 | Tl 60%, Cs 18% |
| 35.10 | A | 35.68 | 34.46 | 2.91 ± 0.23 | 1.46 | Cs 35%, Tl 30%, Cl 22% |
| 35.94 | A | 36.71 | 35.24 | 3.49 ± 0.05 | 1.71 | Tl 57%, Cl 19% |
| 38.84 | A | 39.45 | 38.20 | 2.97 ± 0.19 | 1.35 | Cs 33%, Tl 28%, Cl 21% |
| 39.54 | A | 40.34 | 38.69 | 3.91 ± 0.26 | 1.74 | Tl 36%, Cl 24%, Cs 18% |
| 40.40 | A | 41.15 | 39.65 | 3.55 ± 0.11 | 1.55 | Cs 41%, Tl 30%, Cl 20% |
| 40.83 | A | 41.59 | 40.03 | 3.70 ± 0.20 | 1.60 | Cs 38%, Tl 26%, Cl 17% |
| 42.79 | A | 43.77 | 41.86 | 4.53 ± 0.04 | 1.86 | Cs 28%, Rb 23%, Cl 22% |
| 44.19 | A | 45.22 | 43.11 | 5.00 ± 0.30 | 1.99 | Rb 35%, Cs 31%, Cl 18% |
| 44.96 | A | 45.77 | 44.05 | 4.07 ± 0.40 | 1.59 | Tl 31%, Cl 25%, Rb 22% |
| 45.64 | A | 46.44 | 44.79 | 3.92 ± 0.26 | 1.51 | Cs 45%, Tl 18%, Cl 18% |
| 46.64 | A | 47.64 | 45.65 | 4.71 ± 0.16 | 1.78 | Rb 31%, Cs 31%, Cl 23% |
| 47.50 | A | 48.36 | 46.49 | 4.44 ± 0.51 | 1.65 | Cs 36%, Cl 24%, Rb 20% |
| 49.27 | A | 50.40 | 48.08 | 5.50 ± 0.32 | 1.96 | Rb 39%, Cs 25%, Cl 19% |
| 50.87 | A | 51.65 | 49.86 | 4.23 ± 0.68 | 1.46 | Rb 36%, Cs 28%, Cl 27% |
| 53.32 | A | 54.67 | 51.99 | 6.35 ± 0.17 | 2.10 | Cl 33%, Rb 27%, Cs 25% |
| 53.73 | A | 54.85 | 52.59 | 5.33 ± 0.22 | 1.75 | Cs 31%, Rb 27%, Cl 26% |
| 55.83 | A | 57.01 | 54.61 | 5.69 ± 0.31 | 1.79 | Rb 40%, Cl 23%, Cs 23% |
| 56.27 | A | 57.60 | 54.98 | 6.20 ± 0.16 | 1.94 | Cl 31%, Cs 30%, Tl 17% |
| 57.85 | A | 58.86 | 56.64 | 5.25 ± 0.65 | 1.60 | Cl 39%, Rb 25%, Cs 16% |
| 58.28 | A | 59.48 | 57.09 | 5.66 ± 0.19 | 1.71 | Cs 39%, Rb 26%, Cl 20% |
| 60.72 | A | 62.24 | 59.19 | 7.22 ± 0.28 | 2.09 | Cl 36%, Rb 24%, Cs 22% |
| 61.50 | A | 62.79 | 60.18 | 6.17 ± 0.28 | 1.77 | Cl 35%, Rb 30%, Cs 17% |
| 61.90 | A | 62.96 | 60.79 | 5.13 ± 0.28 | 1.46 | Cs 39%, Cl 25%, Rb 17% |
| 63.65 | A | 65.21 | 62.12 | 7.32 ± 0.18 | 2.02 | Cs 32%, Cl 30%, Rb 20% |
| 64.99 | A | 66.24 | 63.48 | 6.54 ± 0.85 | 1.77 | Cl 51%, Rb 23% |
| 67.23 | A | 68.59 | 65.85 | 6.51 ± 0.28 | 1.70 | Cl 54%, Cs 19% |
| 67.68 | A | 68.86 | 66.45 | 5.69 ± 0.33 | 1.48 | Cs 33%, Cl 33%, Rb 23% |
| 68.78 | A | 70.37 | 67.07 | 7.82 ± 0.54 | 2.00 | Cl 35%, Rb 27%, Cs 16% |
| 69.76 | A | 71.29 | 68.11 | 7.54 ± 0.56 | 1.90 | Cl 53%, Rb 17%, Cs 15% |
| 71.91 | A | 73.48 | 70.32 | 7.48 ± 0.28 | 1.83 | Rb 48%, Cl 25% |
| 72.14 | A | 73.99 | 70.21 | 8.94 ± 0.47 | 2.18 | Cl 46%, Rb 23% |
| 73.45 | A | 74.91 | 71.86 | 7.24 ± 0.57 | 1.74 | Cl 67% |
| 74.08 | A | 75.81 | 72.34 | 8.22 ± 0.30 | 1.95 | Cl 39%, Cs 28%, Rb 15% |
| 75.40 | A | 77.01 | 73.74 | 7.72 ± 0.40 | 1.80 | Cl 56%, Rb 19%, Cs 15% |
| 76.34 | A | 77.98 | 74.47 | 8.31 ± 0.83 | 1.92 | Cl 52%, Rb 31% |
| 76.75 | A | 78.25 | 75.24 | 7.13 ± 0.28 | 1.64 | Cl 47%, Rb 25% |
| 77.59 | A | 79.32 | 75.72 | 8.51 ± 0.62 | 1.93 | Cl 53%, Rb 18%, Cs 17% |
| 79.69 | A | 81.15 | 78.12 | 7.17 ± 0.55 | 1.58 | Cl 57%, Co 22% |
| 81.88 | A | 84.05 | 79.63 | 10.47 ± 0.57 | 2.25 | Cl 70% |
| 82.52 | A | 84.33 | 80.85 | 8.25 ± 0.03 | 1.76 | Cl 70% |
| 85.10 | A | 86.96 | 83.09 | 9.15 ± 0.68 | 1.89 | Cl 59% |
| 86.66 | A | 88.61 | 84.69 | 9.29 ± 0.37 | 1.89 | Cl 72% |
| 88.46 | A | 90.19 | 86.67 | 8.35 ± 0.41 | 1.66 | Cl 54%, Rb 20%, Co 18% |
| 89.59 | A | 91.24 | 87.83 | 8.07 ± 0.51 | 1.59 | Cl 67% |
| 89.99 | A | 91.78 | 88.02 | 8.89 ± 0.71 | 1.74 | Cl 56%, Rb 24% |
| 90.98 | A | 92.62 | 89.16 | 8.20 ± 0.73 | 1.59 | Cl 69% |
| 91.84 | A | 93.70 | 89.74 | 9.38 ± 0.92 | 1.80 | Cl 67% |
| 93.30 | A | 95.28 | 91.02 | 10.09 ± 1.07 | 1.90 | Cl 61% |
| 94.66 | A | 96.69 | 92.51 | 9.89 ± 0.65 | 1.84 | Cl 74% |
| 96.43 | A | 98.57 | 94.29 | 10.14 ± 0.37 | 1.85 | Cl 75%, Co 16% |
| 97.83 | A | 99.89 | 95.84 | 9.59 ± 0.16 | 1.72 | Cl 78% |
| 98.85 | A | 100.72 | 96.83 | 9.21 ± 0.64 | 1.64 | Cl 66%, Rb 15% |
| 101.15 | A | 103.43 | 98.79 | 10.99 ± 0.58 | 1.91 | Cl 74% |
| 102.85 | A | 105.09 | 100.50 | 10.88 ± 0.62 | 1.86 | Cl 79% |
| 103.75 | A | 105.39 | 101.95 | 8.15 ± 0.66 | 1.38 | Cl 82% |
| 104.41 | A | 106.21 | 102.58 | 8.59 ± 0.37 | 1.45 | Cl 78% |
| 106.07 | A | 107.88 | 104.00 | 9.19 ± 0.96 | 1.52 | Cl 89% |
| 107.64 | A | 109.48 | 105.73 | 8.87 ± 0.51 | 1.45 | Cl 77% |
| 110.59 | A | 112.39 | 108.71 | 8.71 ± 0.47 | 1.39 | Cl 79% |
| 111.72 | A | 113.81 | 109.42 | 10.38 ± 0.83 | 1.64 | Cl 83% |
| 112.62 | A | 113.86 | 111.35 | 5.92 ± 0.26 | 0.93 | Cl 83% |
| 115.05 | A | 116.84 | 113.27 | 8.46 ± 0.28 | 1.29 | Cl 85% |
| 118.83 | A | 120.54 | 117.16 | 8.01 ± 0.19 | 1.19 | Cl 85% |
| 119.16 | A | 120.59 | 117.69 | 6.88 ± 0.35 | 1.02 | Cl 85% |
| 121.30 | A | 123.22 | 119.37 | 9.12 ± 0.34 | 1.32 | Cl 85% |
| 123.41 | A | 124.59 | 122.18 | 5.69 ± 0.31 | 0.81 | Cl 82% |
| 124.33 | A | 126.20 | 122.46 | 8.86 ± 0.31 | 1.25 | Cl 85% |
| 127.36 | A | 127.92 | 126.82 | 2.61 ± 0.06 | 0.36 | Cl 78%, Co 17% |
| 131.33 | A | 133.07 | 129.59 | 8.24 ± 0.28 | 1.10 | Cl 90% |
| 132.10 | A | 133.98 | 130.24 | 8.87 ± 0.27 | 1.18 | Cl 88% |
| 133.29 | A | 134.85 | 131.75 | 7.32 ± 0.19 | 0.97 | Cl 86% |
| 134.55 | A | 136.25 | 132.92 | 7.90 ± 0.13 | 1.03 | Cl 82% |
| 135.30 | A | 137.43 | 133.23 | 9.95 ± 0.20 | 1.29 | Cl 84% |
| 136.89 | A | 138.84 | 134.97 | 9.16 ± 0.24 | 1.18 | Cl 86% |
| 141.18 | A | 143.29 | 139.07 | 10.00 ± 0.36 | 1.25 | Cl 90% |
| 141.56 | A | 143.38 | 139.77 | 8.54 ± 0.23 | 1.06 | Cl 91% |
| 142.86 | A | 144.69 | 141.07 | 8.56 ± 0.20 | 1.05 | Cl 90% |
| 144.49 | A | 146.58 | 142.47 | 9.72 ± 0.16 | 1.18 | Cl 85% |
| 148.01 | A | 149.60 | 146.47 | 7.40 ± 0.14 | 0.88 | Cl 88% |
| 149.22 | A | 151.10 | 147.40 | 8.77 ± 0.16 | 1.03 | Cl 93% |
| 150.19 | A | 152.16 | 148.21 | 9.35 ± 0.33 | 1.10 | Cl 88% |
| 152.95 | A | 154.59 | 151.33 | 7.71 ± 0.21 | 0.89 | Cl 88% |
| 154.21 | A | 155.77 | 152.59 | 7.52 ± 0.43 | 0.86 | Cl 84% |
| 154.89 | A | 156.39 | 153.41 | 7.05 ± 0.17 | 0.80 | Cl 84% |
| 157.04 | A | 159.01 | 155.12 | 9.23 ± 0.20 | 1.03 | Cl 91% |
| 158.33 | A | 160.23 | 156.46 | 8.93 ± 0.24 | 0.99 | Cl 89% |
| 159.50 | A | 161.25 | 157.74 | 8.33 ± 0.32 | 0.92 | Cl 91% |
| 183.94 | A | 185.80 | 182.15 | 8.64 ± 0.13 | 0.83 | Cl 98% |
| 195.41 | A | 197.42 | 193.42 | 9.46 ± 0.29 | 0.85 | Cl 99% |
| 234.14 | A | 235.83 | 232.50 | 7.87 ± 0.15 | 0.59 | Cl 83%, Tl 16% |
| 242.27 | A | 243.34 | 241.23 | 5.00 ± 0.08 | 0.36 | Cl 89% |
| 245.50 | A | 247.24 | 243.80 | 8.13 ± 0.21 | 0.58 | Cl 87% |
| 256.19 | A | 258.33 | 254.06 | 10.11 ± 0.32 | 0.69 | Cl 81% |
| 263.61 | A | 265.48 | 261.75 | 8.84 ± 0.28 | 0.59 | Cl 79%, Co 17%; stretches Co–Cl |
| 264.31 | A | 265.38 | 263.23 | 5.10 ± 0.21 | 0.34 | Cl 80%; stretches Co–Cl |
| 268.00 | A | 269.18 | 266.83 | 5.56 ± 0.19 | 0.36 | Cl 82% |
| 271.17 | A | 272.34 | 270.01 | 5.52 ± 0.17 | 0.36 | Cl 80% |
| 274.97 | A | 276.37 | 273.56 | 6.66 ± 0.29 | 0.43 | Cl 92%; stretches Co–Cl |
| 278.41 | A | 280.10 | 276.71 | 8.02 ± 0.32 | 0.51 | Cl 92%; stretches Co–Cl |
| 284.07 | A | 285.81 | 282.33 | 8.22 ± 0.31 | 0.51 | Cl 87%; stretches Co–Cl |
| 285.45 | A | 287.30 | 283.59 | 8.77 ± 0.31 | 0.54 | Cl 86%; stretches Co–Cl |
| 286.27 | A | 288.30 | 284.24 | 9.61 ± 0.33 | 0.59 | Cl 84%, Co 15%; stretches Co–Cl |
| 289.40 | A | 291.51 | 287.27 | 10.04 ± 0.39 | 0.61 | Cl 83%, Co 17%; stretches Co–Cl |
| 307.52 | A | 309.48 | 305.57 | 9.25 ± 0.31 | 0.53 | Cl 58%, Co 41%; stretches Co–Cl |
| 308.76 | A | 310.63 | 306.88 | 8.88 ± 0.33 | 0.51 | Cl 59%, Co 41%; stretches Co–Cl |
| 315.63 | A | 317.67 | 313.57 | 9.70 ± 0.38 | 0.54 | Cl 56%, Co 44%; stretches Co–Cl |
| 322.41 | A | 325.08 | 319.78 | 12.55 ± 0.37 | 0.68 | Cl 59%, Co 41%; stretches Co–Cl |
| 323.77 | A | 325.83 | 321.71 | 9.76 ± 0.33 | 0.53 | Cl 58%, Co 42%; stretches Co–Cl |
| 327.38 | A | 329.65 | 325.08 | 10.82 ± 0.47 | 0.58 | Cl 56%, Co 44%; stretches Co–Cl |
| 328.02 | A | 330.06 | 325.94 | 9.75 ± 0.41 | 0.52 | Cl 57%, Co 43%; stretches Co–Cl |
| 331.81 | A | 333.88 | 329.68 | 9.94 ± 0.47 | 0.53 | Cl 56%, Co 43%; stretches Co–Cl |

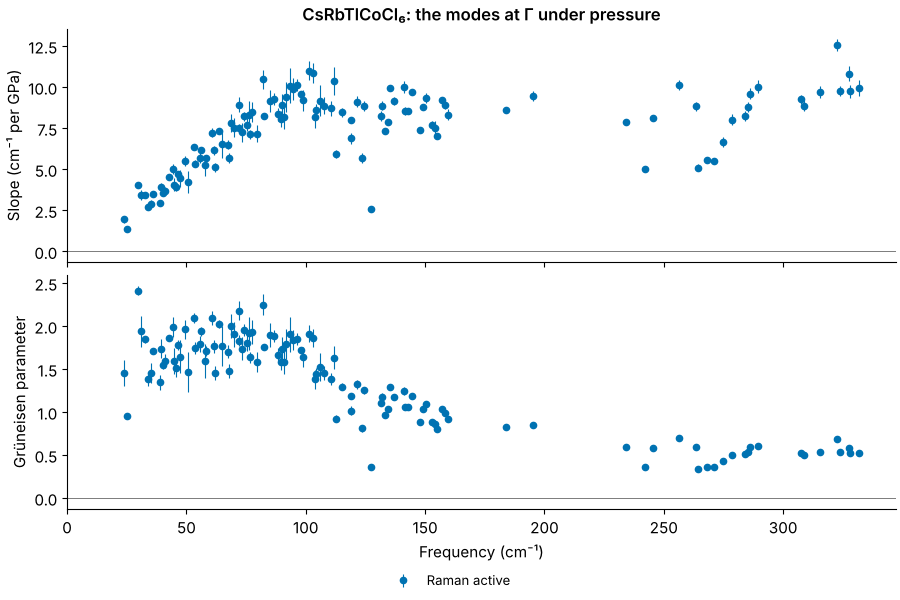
The slope with pressure (top) and the Grüneisen parameter (bottom) of each mode at Γ of ordering F1-64 (P1). An error bar is half the difference between the slopes from squeezing and from stretching.

The error bars are numerical, and rounded up. They leave out the functional's own error, which is usually the larger, and all effects of temperature.

### Ordering F1-258 (P1)

It stands for 26% of the polymorph at 300 K. Its modes are its own, so what follows isn't averaged with other orderings.

The modes are from r²SCAN+rVV10 with a Hubbard U of 4.25 eV on Co, in our DFT code. The log of the vibrations tells of the spins and the U.

Pressure shortens bonds and usually raises their frequencies, and a mode that falls instead may point to a coming distortion. The elastic constants and the atoms' shifts under strain, from strained cells, gave the cell and the atoms for a small pressure of each sign. Each of those cells then had its force constants calculated as the relaxed one had, by displacements of 0.015 Å in r²SCAN+rVV10 with a Hubbard U of 4.25 eV on Co, in our DFT code.

### The squeezed cell

Its vectors, as rows in Å, are:

```
10.3986  -0.0425  -0.0037
-3.6492  11.3144  -0.0216
-2.2836  -6.2737  10.1102
```

It returned this stress in GPa, positive in tension:

```
-0.1980  -0.0004  -0.0009
-0.0004  -0.1909   0.0000
-0.0009   0.0000  -0.1908
```

So its pressure is +0.1919 GPa from the relaxed cell's 0.0013, at a volume -1.20% from it. The largest force left on an atom is 4.0 meV/Å. Its displaced cells returned these forces in eV/Å, with the shifts in Å:

```
at rest
Cl1 0.00007 0.00028 0.00284
Cl2 -0.00023 -0.00065 -0.00048
Cl3 0.00111 -0.00117 -0.00039
Cl4 0.00026 0.00058 -0.00019
Cl5 -0.00063 -0.00093 0.00158
Cl6 0.00006 0.00178 -0.00046
Cl7 -0.00072 0.00138 0.00002
Cl8 0.00064 -0.00006 0.00112
Cl9 -0.00057 -0.00097 -0.00082
Cl10 0.00065 0.00327 0.00038
Cl11 -0.00004 -0.00023 -0.00051
Cl12 0.00013 -0.00143 -0.00086
Cl13 -0.00045 0.00059 0.00146
Cl14 -0.00201 -0.00189 -0.00037
Cl15 0.00113 -0.00146 -0.00216
Cl16 0.00056 0.00084 -0.00312
Cl17 -0.00060 -0.00011 0.00226
Cl18 0.00219 0.00143 0.00036
Cl19 0.00008 0.00049 -0.00090
Cl20 -0.00001 0.00057 -0.00132
Cl21 -0.00024 -0.00038 -0.00025
Cl22 -0.00013 0.00076 -0.00094
Cl23 0.00044 0.00046 -0.00049
Cl24 -0.00005 -0.00134 0.00001
Co1 0.00129 -0.00304 -0.00018
Co2 -0.00055 0.00354 -0.00176
Co3 0.00086 -0.00339 0.00134
Co4 -0.00028 0.00279 0.00004
Rb1 0.00101 0.00004 0.00043
Rb2 0.00000 0.00015 0.00074
Rb3 0.00059 -0.00037 -0.00002
Rb4 0.00015 0.00117 -0.00143
Cs1 0.00021 0.00161 -0.00045
Cs2 -0.00046 -0.00102 0.00057
Cs3 -0.00029 0.00061 0.00011
Cs4 -0.00127 -0.00140 0.00051
Tl1 -0.00187 -0.00038 0.00212
Tl2 0.00037 -0.00146 0.00009
Tl3 -0.00041 -0.00124 0.00043
Tl4 -0.00103 0.00059 0.00073

Cl1 moved by 0.01500 -0.00006 -0.00001
Cl1 -0.02915 -0.00061 0.00956
Cl2 -0.00062 0.00151 -0.00233
Cl3 0.00117 -0.00274 -0.00479
Cl4 0.00028 0.00032 -0.00012
Cl5 -0.00057 -0.00061 0.00171
Cl6 -0.00019 0.00209 -0.00073
Cl7 -0.00075 0.00128 -0.00002
Cl8 0.00232 -0.00244 0.00711
Cl9 -0.00014 -0.00200 -0.00167
Cl10 0.00146 0.00498 -0.00094
Cl11 -0.00009 -0.00022 -0.00035
Cl12 0.00053 -0.00010 -0.00061
Cl13 -0.00022 0.00022 0.00210
Cl14 0.00038 -0.00360 0.00144
Cl15 0.00151 -0.00174 -0.00226
Cl16 -0.00105 0.00098 -0.00169
Cl17 -0.00004 -0.00060 0.00144
Cl18 0.00379 0.00086 0.00008
Cl19 0.00026 0.00071 -0.00066
Cl20 0.00215 -0.00201 0.00137
Cl21 -0.00009 0.00035 -0.00058
Cl22 0.00028 0.00049 -0.00149
Cl23 0.00001 -0.00011 -0.00052
Cl24 0.00017 -0.00167 -0.00061
Co1 0.00122 -0.00221 -0.00016
Co2 0.00693 0.00648 -0.00918
Co3 0.00130 -0.00338 0.00080
Co4 -0.00084 0.00389 -0.00042
Rb1 0.00095 -0.00004 0.00008
Rb2 0.00346 0.00094 0.00189
Rb3 0.00195 -0.00189 -0.00055
Rb4 0.00016 0.00144 -0.00152
Cs1 -0.00040 0.00120 -0.00086
Cs2 -0.00032 -0.00093 0.00074
Cs3 -0.00025 0.00050 0.00010
Cs4 -0.00169 -0.00168 0.00063
Tl1 0.00718 0.00349 0.00171
Tl2 0.00236 -0.00123 -0.00132
Tl3 -0.00139 -0.00303 0.00033
Tl4 -0.00205 0.00110 0.00226

Cl1 moved by -0.01500 0.00006 0.00001
Cl1 0.02941 0.00107 -0.00331
Cl2 0.00023 -0.00280 0.00134
Cl3 0.00111 0.00036 0.00400
Cl4 0.00024 0.00083 -0.00027
Cl5 -0.00069 -0.00124 0.00143
Cl6 0.00031 0.00150 -0.00018
Cl7 -0.00068 0.00148 0.00006
Cl8 -0.00110 0.00232 -0.00486
Cl9 -0.00100 0.00006 0.00002
Cl10 -0.00016 0.00158 0.00168
Cl11 0.00003 -0.00026 -0.00068
Cl12 -0.00029 -0.00277 -0.00113
Cl13 -0.00068 0.00096 0.00082
Cl14 -0.00441 -0.00015 -0.00222
Cl15 0.00074 -0.00120 -0.00207
Cl16 0.00217 0.00069 -0.00458
Cl17 -0.00114 0.00040 0.00309
Cl18 0.00058 0.00197 0.00064
Cl19 -0.00010 0.00029 -0.00115
Cl20 -0.00218 0.00324 -0.00407
Cl21 -0.00039 -0.00112 0.00009
Cl22 -0.00053 0.00103 -0.00037
Cl23 0.00086 0.00102 -0.00045
Cl24 -0.00026 -0.00103 0.00062
Co1 0.00137 -0.00384 -0.00020
Co2 -0.00790 0.00073 0.00532
Co3 0.00041 -0.00342 0.00188
Co4 0.00026 0.00166 0.00050
Rb1 0.00108 0.00013 0.00078
Rb2 -0.00302 -0.00055 -0.00035
Rb3 -0.00076 0.00118 0.00051
Rb4 0.00014 0.00089 -0.00133
Cs1 0.00082 0.00204 -0.00002
Cs2 -0.00060 -0.00111 0.00042
Cs3 -0.00033 0.00072 0.00010
Cs4 -0.00084 -0.00112 0.00037
Tl1 -0.01162 -0.00447 0.00240
Tl2 -0.00163 -0.00169 0.00145
Tl3 0.00057 0.00055 0.00054
Tl4 -0.00005 0.00008 -0.00083

Cl1 moved by -0.00460 0.01428 -0.00003
Cl1 0.00823 -0.03266 0.02944
Cl2 0.00236 0.00128 -0.00328
Cl3 -0.00045 -0.00152 0.00379
Cl4 0.00002 0.00151 -0.00031
Cl5 -0.00057 -0.00071 0.00117
Cl6 0.00045 0.00194 -0.00042
Cl7 -0.00101 0.00201 -0.00006
Cl8 -0.00224 -0.00041 -0.00386
Cl9 -0.00086 -0.00049 -0.00028
Cl10 0.00167 0.00464 -0.00109
Cl11 0.00030 -0.00012 -0.00020
Cl12 0.00014 -0.00135 -0.00090
Cl13 -0.00072 0.00091 0.00081
Cl14 -0.00240 -0.00207 -0.00045
Cl15 0.00110 -0.00116 -0.00213
Cl16 0.00119 0.00076 -0.00327
Cl17 -0.00099 -0.00033 0.00267
Cl18 0.00134 0.00173 0.00059
Cl19 0.00007 0.00045 -0.00076
Cl20 -0.00411 0.00266 -0.00460
Cl21 0.00014 0.00003 -0.00043
Cl22 -0.00030 0.00039 -0.00082
Cl23 -0.00027 0.00330 0.00071
Cl24 -0.00026 -0.00106 0.00059
Co1 0.00250 -0.00440 0.00004
Co2 -0.00026 0.02055 -0.02729
Co3 0.00029 -0.00348 0.00107
Co4 0.00107 0.00264 0.00039
Rb1 0.00099 0.00002 0.00057
Rb2 -0.00091 0.00089 0.00041
Rb3 -0.00085 0.00428 0.00143
Rb4 0.00032 0.00085 -0.00094
Cs1 0.00041 0.00159 -0.00063
Cs2 -0.00059 -0.00112 0.00115
Cs3 -0.00036 -0.00016 0.00000
Cs4 -0.00140 -0.00172 0.00048
Tl1 -0.00160 0.00111 0.00229
Tl2 -0.00170 0.00091 0.00363
Tl3 -0.00053 -0.00237 0.00098
Tl4 -0.00020 0.00065 -0.00047

Cl1 moved by 0.00460 -0.01428 0.00003
Cl1 -0.00786 0.03256 -0.02407
Cl2 -0.00281 -0.00260 0.00231
Cl3 0.00268 -0.00087 -0.00457
Cl4 0.00050 -0.00034 -0.00008
Cl5 -0.00069 -0.00115 0.00198
Cl6 -0.00033 0.00164 -0.00048
Cl7 -0.00042 0.00075 0.00009
Cl8 0.00351 0.00033 0.00610
Cl9 -0.00028 -0.00143 -0.00136
Cl10 -0.00034 0.00192 0.00182
Cl11 -0.00035 -0.00036 -0.00082
Cl12 0.00011 -0.00150 -0.00083
Cl13 -0.00019 0.00027 0.00210
Cl14 -0.00159 -0.00173 -0.00028
Cl15 0.00115 -0.00178 -0.00219
Cl16 -0.00007 0.00090 -0.00297
Cl17 -0.00020 0.00011 0.00186
Cl18 0.00306 0.00113 0.00013
Cl19 0.00009 0.00055 -0.00105
Cl20 0.00400 -0.00144 0.00187
Cl21 -0.00062 -0.00079 -0.00006
Cl22 0.00005 0.00112 -0.00106
Cl23 0.00115 -0.00249 -0.00172
Cl24 0.00016 -0.00163 -0.00057
Co1 0.00007 -0.00167 -0.00040
Co2 -0.00099 -0.01324 0.02419
Co3 0.00142 -0.00331 0.00160
Co4 -0.00161 0.00294 -0.00032
Rb1 0.00104 0.00007 0.00029
Rb2 0.00088 -0.00059 0.00106
Rb3 0.00193 -0.00461 -0.00134
Rb4 -0.00002 0.00149 -0.00192
Cs1 0.00001 0.00163 -0.00027
Cs2 -0.00032 -0.00092 0.00001
Cs3 -0.00021 0.00139 0.00021
Cs4 -0.00114 -0.00109 0.00053
Tl1 -0.00207 -0.00184 0.00195
Tl2 0.00245 -0.00381 -0.00355
Tl3 -0.00030 -0.00014 -0.00011
Tl4 -0.00186 0.00054 0.00192

Cl1 moved by -0.00283 -0.00777 0.01252
Cl1 0.01172 0.04454 -0.10596
Cl2 -0.00421 -0.00703 0.00366
Cl3 -0.00515 0.00428 0.00780
Cl4 0.00045 0.00011 -0.00073
Cl5 -0.00071 -0.00169 0.00326
Cl6 0.00002 0.00088 0.00044
Cl7 -0.00065 0.00115 0.00005
Cl8 0.00750 -0.00223 0.00800
Cl9 -0.00150 0.00127 0.00159
Cl10 -0.00157 -0.00099 0.00267
Cl11 0.00020 -0.00018 -0.00039
Cl12 0.00012 -0.00146 -0.00085
Cl13 -0.00008 0.00009 0.00262
Cl14 -0.00260 -0.00157 -0.00069
Cl15 0.00121 -0.00181 -0.00223
Cl16 0.00198 0.00109 -0.00261
Cl17 -0.00090 0.00009 0.00143
Cl18 0.00176 0.00199 -0.00043
Cl19 0.00008 0.00083 -0.00074
Cl20 0.00487 -0.00180 0.00155
Cl21 -0.00048 -0.00080 -0.00072
Cl22 -0.00030 0.00130 -0.00091
Cl23 0.00071 0.00065 -0.00153
Cl24 -0.00061 -0.00042 0.00112
Co1 0.00097 -0.00322 0.00077
Co2 -0.00799 -0.03024 0.07840
Co3 0.00066 -0.00322 0.00033
Co4 -0.00171 0.00307 -0.00075
Rb1 0.00059 -0.00047 -0.00049
Rb2 -0.00016 -0.00051 0.00208
Rb3 0.00047 -0.00138 0.00092
Rb4 0.00008 0.00228 -0.00276
Cs1 0.00051 0.00102 -0.00120
Cs2 -0.00005 -0.00059 -0.00084
Cs3 -0.00027 0.00159 0.00055
Cs4 -0.00089 -0.00083 0.00071
Tl1 -0.00564 -0.00233 0.00372
Tl2 -0.00136 -0.00325 0.00262
Tl3 0.00025 0.00141 -0.00005
Tl4 0.00269 -0.00161 -0.00040

Cl1 moved by 0.00283 0.00777 -0.01252
Cl1 -0.01120 -0.04172 0.10543
Cl2 0.00372 0.00565 -0.00457
Cl3 0.00736 -0.00656 -0.00853
Cl4 0.00007 0.00105 0.00034
Cl5 -0.00055 -0.00015 -0.00012
Cl6 0.00011 0.00269 -0.00136
Cl7 -0.00080 0.00160 0.00000
Cl8 -0.00617 0.00209 -0.00573
Cl9 0.00036 -0.00323 -0.00325
Cl10 0.00294 0.00766 -0.00198
Cl11 -0.00027 -0.00029 -0.00063
Cl12 0.00013 -0.00138 -0.00087
Cl13 -0.00081 0.00110 0.00030
Cl14 -0.00140 -0.00221 -0.00005
Cl15 0.00106 -0.00112 -0.00208
Cl16 -0.00088 0.00057 -0.00363
Cl17 -0.00029 -0.00031 0.00307
Cl18 0.00263 0.00088 0.00117
Cl19 0.00006 0.00015 -0.00107
Cl20 -0.00499 0.00300 -0.00424
Cl21 0.00000 0.00004 0.00023
Cl22 0.00004 0.00021 -0.00097
Cl23 0.00016 0.00027 0.00056
Cl24 0.00052 -0.00227 -0.00112
Co1 0.00160 -0.00285 -0.00113
Co2 0.00647 0.03494 -0.07556
Co3 0.00106 -0.00356 0.00235
Co4 0.00117 0.00251 0.00082
Rb1 0.00145 0.00056 0.00135
Rb2 0.00017 0.00082 -0.00060
Rb3 0.00071 0.00066 -0.00095
Rb4 0.00021 0.00006 -0.00010
Cs1 -0.00010 0.00220 0.00029
Cs2 -0.00086 -0.00145 0.00199
Cs3 -0.00031 -0.00036 -0.00034
Cs4 -0.00163 -0.00198 0.00030
Tl1 0.00191 0.00159 0.00048
Tl2 0.00217 0.00029 -0.00259
Tl3 -0.00108 -0.00393 0.00089
Tl4 -0.00473 0.00279 0.00189

Cl2 moved by 0.01500 -0.00006 -0.00001
Cl1 -0.00038 0.00285 -0.00036
Cl2 -0.05527 -0.05342 0.01120
Cl3 -0.00189 0.00041 0.00026
Cl4 0.00145 -0.00001 -0.00069
Cl5 -0.00069 -0.00086 0.00294
Cl6 0.00073 0.00442 -0.00198
Cl7 -0.00067 0.00112 -0.00037
Cl8 0.00881 0.00408 0.00302
Cl9 -0.00068 -0.00139 -0.00102
Cl10 0.00051 0.00332 0.00038
Cl11 0.00039 0.00007 -0.00050
Cl12 0.00052 -0.00040 -0.00002
Cl13 0.00032 0.00055 0.00147
Cl14 -0.00153 -0.00202 -0.00010
Cl15 0.00124 -0.00146 -0.00204
Cl16 0.00035 0.00116 -0.00309
Cl17 -0.00083 -0.00025 0.00211
Cl18 0.00263 0.00131 0.00026
Cl19 0.00035 0.00070 -0.00081
Cl20 -0.00018 0.00023 -0.00132
Cl21 -0.00015 0.00006 -0.00018
Cl22 0.00231 -0.00225 -0.00162
Cl23 0.00050 0.00012 -0.00122
Cl24 -0.00033 -0.00113 -0.00004
Co1 0.00052 -0.00265 0.00060
Co2 0.03987 0.04959 -0.00812
Co3 0.00011 -0.00436 0.00124
Co4 -0.00061 0.00286 -0.00013
Rb1 0.00052 -0.00020 -0.00012
Rb2 -0.00091 -0.00037 0.00114
Rb3 0.00067 -0.00082 0.00009
Rb4 0.00198 0.00134 -0.00100
Cs1 0.00009 0.00145 -0.00074
Cs2 0.00149 -0.00108 -0.00157
Cs3 0.00021 -0.00138 -0.00074
Cs4 -0.00152 -0.00147 0.00058
Tl1 -0.00070 0.00106 0.00101
Tl2 0.00037 -0.00126 0.00107
Tl3 -0.00066 -0.00199 -0.00084
Tl4 0.00106 0.00209 0.00123

Cl2 moved by -0.01500 0.00006 0.00001
Cl1 0.00047 -0.00229 0.00609
Cl2 0.05398 0.04981 -0.01210
Cl3 0.00414 -0.00284 -0.00107
Cl4 -0.00093 0.00116 0.00029
Cl5 -0.00057 -0.00100 0.00020
Cl6 -0.00059 -0.00087 0.00109
Cl7 -0.00077 0.00164 0.00042
Cl8 -0.00744 -0.00413 -0.00078
Cl9 -0.00046 -0.00054 -0.00062
Cl10 0.00079 0.00322 0.00038
Cl11 -0.00046 -0.00055 -0.00052
Cl12 -0.00027 -0.00246 -0.00172
Cl13 -0.00123 0.00064 0.00146
Cl14 -0.00248 -0.00175 -0.00065
Cl15 0.00102 -0.00148 -0.00228
Cl16 0.00077 0.00051 -0.00316
Cl17 -0.00036 0.00004 0.00240
Cl18 0.00174 0.00155 0.00047
Cl19 -0.00020 0.00029 -0.00100
Cl20 0.00016 0.00093 -0.00132
Cl21 -0.00033 -0.00082 -0.00032
Cl22 -0.00263 0.00385 -0.00023
Cl23 0.00037 0.00079 0.00024
Cl24 0.00024 -0.00156 0.00005
Co1 0.00206 -0.00342 -0.00096
Co2 -0.04002 -0.04020 0.00430
Co3 0.00161 -0.00242 0.00143
Co4 0.00006 0.00271 0.00019
Rb1 0.00151 0.00029 0.00097
Rb2 0.00092 0.00066 0.00035
Rb3 0.00051 0.00009 -0.00014
Rb4 -0.00158 0.00094 -0.00177
Cs1 0.00034 0.00178 -0.00016
Cs2 -0.00243 -0.00095 0.00279
Cs3 -0.00081 0.00267 0.00097
Cs4 -0.00114 -0.00139 0.00041
Tl1 -0.00305 -0.00183 0.00323
Tl2 0.00037 -0.00165 -0.00090
Tl3 -0.00017 -0.00050 0.00171
Tl4 -0.00315 -0.00093 0.00023

Cl2 moved by -0.00460 0.01428 -0.00003
Cl1 0.00226 0.00209 -0.00131
Cl2 -0.03386 -0.08054 -0.00033
Cl3 -0.00010 0.00935 0.00315
Cl4 -0.00076 0.00084 0.00055
Cl5 -0.00052 -0.00124 0.00232
Cl6 0.00250 0.00605 -0.00292
Cl7 -0.00084 0.00160 0.00033
Cl8 0.00288 -0.00131 0.00159
Cl9 -0.00084 -0.00089 -0.00032
Cl10 0.00079 0.00339 0.00012
Cl11 0.00047 0.00028 -0.00049
Cl12 0.00048 -0.00119 -0.00022
Cl13 -0.00076 0.00038 0.00133
Cl14 -0.00244 -0.00139 -0.00091
Cl15 0.00117 -0.00105 -0.00155
Cl16 0.00091 0.00101 -0.00398
Cl17 -0.00116 0.00122 0.00186
Cl18 0.00197 0.00085 0.00047
Cl19 -0.00021 0.00129 -0.00072
Cl20 -0.00018 0.00119 -0.00180
Cl21 0.00025 0.00003 -0.00003
Cl22 -0.00250 0.00213 -0.00049
Cl23 -0.00009 0.00003 0.00053
Cl24 -0.00042 0.00028 -0.00001
Co1 0.00212 -0.00243 -0.00129
Co2 0.03221 0.05410 -0.00798
Co3 -0.00035 -0.00528 0.00136
Co4 0.00026 0.00211 0.00034
Rb1 0.00100 0.00003 -0.00013
Rb2 -0.00038 -0.00032 0.00100
Rb3 0.00063 -0.00172 0.00030
Rb4 0.00019 0.00221 -0.00124
Cs1 0.00008 0.00138 -0.00103
Cs2 -0.00180 0.00036 0.00311
Cs3 -0.00137 0.01130 0.00364
Cs4 -0.00213 -0.00072 0.00045
Tl1 -0.00110 -0.00047 0.00358
Tl2 0.00029 -0.00101 0.00095
Tl3 -0.00079 -0.00154 -0.00066
Tl4 0.00213 -0.00239 0.00042

Cl2 moved by 0.00460 -0.01428 0.00003
Cl1 -0.00213 -0.00154 0.00701
Cl2 0.03155 0.07837 -0.00026
Cl3 0.00236 -0.01152 -0.00386
Cl4 0.00130 0.00032 -0.00095
Cl5 -0.00075 -0.00062 0.00082
Cl6 -0.00243 -0.00256 0.00207
Cl7 -0.00058 0.00116 -0.00029
Cl8 -0.00167 0.00116 0.00062
Cl9 -0.00031 -0.00105 -0.00132
Cl10 0.00050 0.00315 0.00064
Cl11 -0.00054 -0.00075 -0.00053
Cl12 -0.00023 -0.00166 -0.00151
Cl13 -0.00013 0.00081 0.00159
Cl14 -0.00156 -0.00239 0.00017
Cl15 0.00108 -0.00189 -0.00279
Cl16 0.00021 0.00066 -0.00227
Cl17 -0.00003 -0.00146 0.00266
Cl18 0.00241 0.00202 0.00026
Cl19 0.00037 -0.00031 -0.00109
Cl20 0.00016 -0.00003 -0.00084
Cl21 -0.00074 -0.00079 -0.00047
Cl22 0.00218 -0.00061 -0.00137
Cl23 0.00097 0.00088 -0.00151
Cl24 0.00033 -0.00297 0.00002
Co1 0.00044 -0.00365 0.00094
Co2 -0.03142 -0.04557 0.00417
Co3 0.00208 -0.00150 0.00132
Co4 -0.00082 0.00347 -0.00026
Rb1 0.00103 0.00006 0.00099
Rb2 0.00039 0.00063 0.00048
Rb3 0.00055 0.00099 -0.00034
Rb4 0.00017 0.00009 -0.00156
Cs1 0.00034 0.00185 0.00012
Cs2 0.00089 -0.00242 -0.00194
Cs3 0.00082 -0.01071 -0.00369
Cs4 -0.00040 -0.00210 0.00056
Tl1 -0.00265 -0.00027 0.00064
Tl2 0.00044 -0.00190 -0.00078
Tl3 -0.00003 -0.00095 0.00154
Tl4 -0.00417 0.00360 0.00103

Cl2 moved by -0.00283 -0.00777 0.01252
Cl1 -0.00249 -0.00453 0.00817
Cl2 0.04598 0.06313 -0.02063
Cl3 0.00282 -0.00527 -0.00357
Cl4 0.00022 0.00077 -0.00076
Cl5 -0.00027 -0.00050 0.00236
Cl6 -0.00298 -0.00433 0.00240
Cl7 -0.00075 0.00176 0.00048
Cl8 -0.00272 -0.00037 -0.00146
Cl9 -0.00049 -0.00050 -0.00084
Cl10 0.00062 0.00280 0.00102
Cl11 -0.00059 -0.00068 -0.00058
Cl12 0.00024 -0.00085 -0.00090
Cl13 -0.00067 0.00062 0.00175
Cl14 -0.00144 -0.00258 0.00044
Cl15 0.00118 -0.00166 -0.00235
Cl16 0.00023 0.00055 -0.00188
Cl17 -0.00024 -0.00076 0.00204
Cl18 0.00208 0.00186 0.00037
Cl19 0.00018 -0.00016 -0.00114
Cl20 -0.00011 -0.00077 -0.00025
Cl21 -0.00044 -0.00066 -0.00045
Cl22 0.00008 0.00144 -0.00137
Cl23 -0.00029 0.00125 0.00029
Cl24 0.00011 -0.00251 -0.00012
Co1 0.00208 -0.00409 0.00022
Co2 -0.03632 -0.04535 0.00986
Co3 0.00238 -0.00109 0.00111
Co4 -0.00045 0.00357 -0.00070
Rb1 0.00114 -0.00011 0.00073
Rb2 0.00071 0.00069 0.00061
Rb3 0.00054 0.00077 -0.00008
Rb4 -0.00036 0.00054 -0.00066
Cs1 0.00024 0.00154 -0.00036
Cs2 -0.00286 -0.00094 0.00511
Cs3 -0.00032 -0.00096 -0.00003
Cs4 -0.00065 -0.00179 0.00116
Tl1 -0.00341 0.00067 0.00039
Tl2 0.00071 -0.00158 -0.00165
Tl3 -0.00052 -0.00134 0.00002
Tl4 -0.00320 0.00141 0.00127

Cl2 moved by 0.00283 0.00777 -0.01252
Cl1 0.00267 0.00518 -0.00253
Cl2 -0.04802 -0.06648 0.01896
Cl3 -0.00058 0.00288 0.00280
Cl4 0.00029 0.00039 0.00038
Cl5 -0.00099 -0.00135 0.00079
Cl6 0.00302 0.00771 -0.00322
Cl7 -0.00068 0.00100 -0.00043
Cl8 0.00394 0.00021 0.00371
Cl9 -0.00065 -0.00143 -0.00081
Cl10 0.00068 0.00375 -0.00026
Cl11 0.00051 0.00021 -0.00045
Cl12 0.00001 -0.00200 -0.00083
Cl13 -0.00023 0.00057 0.00117
Cl14 -0.00257 -0.00119 -0.00119
Cl15 0.00107 -0.00127 -0.00197
Cl16 0.00089 0.00111 -0.00436
Cl17 -0.00095 0.00055 0.00249
Cl18 0.00230 0.00100 0.00036
Cl19 -0.00002 0.00114 -0.00068
Cl20 0.00009 0.00193 -0.00239
Cl21 -0.00004 -0.00010 -0.00005
Cl22 -0.00032 0.00005 -0.00051
Cl23 0.00118 -0.00034 -0.00128
Cl24 -0.00020 -0.00018 0.00013
Co1 0.00050 -0.00198 -0.00060
Co2 0.03696 0.05456 -0.01305
Co3 -0.00065 -0.00568 0.00157
Co4 -0.00010 0.00200 0.00078
Rb1 0.00089 0.00020 0.00013
Rb2 -0.00071 -0.00039 0.00087
Rb3 0.00064 -0.00151 0.00003
Rb4 0.00073 0.00176 -0.00213
Cs1 0.00019 0.00169 -0.00054
Cs2 0.00180 -0.00104 -0.00371
Cs3 -0.00026 0.00222 0.00024
Cs4 -0.00189 -0.00103 -0.00014
Tl1 -0.00033 -0.00142 0.00382
Tl2 0.00002 -0.00133 0.00182
Tl3 -0.00031 -0.00117 0.00084
Tl4 0.00113 -0.00021 0.00020

Cl3 moved by 0.01500 -0.00006 -0.00001
Cl1 0.00006 -0.00136 -0.00566
Cl2 -0.00324 -0.00291 -0.00056
Cl3 -0.05684 0.03154 0.01459
Cl4 0.00010 0.00021 -0.00015
Cl5 -0.00022 -0.00226 0.00543
Cl6 0.00034 0.00153 -0.00043
Cl7 -0.00128 0.00179 -0.00015
Cl8 0.00855 -0.00511 0.00115
Cl9 0.00322 -0.00180 -0.00665
Cl10 0.00047 0.00259 0.00030
Cl11 0.00072 0.00103 -0.00012
Cl12 0.00033 -0.00092 -0.00050
Cl13 -0.00014 0.00067 0.00162
Cl14 -0.00201 -0.00167 -0.00033
Cl15 0.00201 -0.00196 -0.00166
Cl16 0.00066 0.00084 -0.00307
Cl17 0.00313 -0.00223 0.00788
Cl18 0.00224 0.00129 0.00023
Cl19 0.00261 -0.00026 -0.00119
Cl20 -0.00052 0.00078 -0.00112
Cl21 -0.00002 -0.00017 -0.00038
Cl22 0.00621 0.00570 0.00063
Cl23 0.00078 0.00012 -0.00151
Cl24 0.00161 -0.00903 -0.00198
Co1 0.00151 -0.00288 0.00049
Co2 0.01549 -0.01144 -0.01140
Co3 -0.00029 -0.00307 0.00152
Co4 -0.00018 0.00283 -0.00056
Rb1 -0.00075 -0.00033 -0.00005
Rb2 -0.00212 -0.00031 0.00096
Rb3 0.00202 -0.00067 -0.00054
Rb4 0.00022 0.00278 -0.00176
Cs1 0.00125 0.00163 0.00061
Cs2 0.00042 -0.00198 0.00083
Cs3 -0.00073 0.00192 -0.00016
Cs4 -0.00136 -0.00197 0.00038
Tl1 0.00008 -0.00132 0.00152
Tl2 -0.00053 0.00017 0.00225
Tl3 -0.00055 -0.00106 -0.00144
Tl4 0.01676 -0.00273 0.00100

Cl3 moved by -0.01500 0.00006 0.00001
Cl1 0.00001 0.00193 0.01141
Cl2 0.00282 0.00172 -0.00040
Cl3 0.06101 -0.03361 -0.01486
Cl4 0.00042 0.00095 -0.00025
Cl5 -0.00106 0.00040 -0.00228
Cl6 -0.00022 0.00205 -0.00048
Cl7 -0.00014 0.00096 0.00020
Cl8 -0.00722 0.00490 0.00106
Cl9 -0.00445 -0.00013 0.00518
Cl10 0.00083 0.00395 0.00046
Cl11 -0.00079 -0.00150 -0.00090
Cl12 -0.00008 -0.00193 -0.00123
Cl13 -0.00076 0.00051 0.00131
Cl14 -0.00199 -0.00211 -0.00041
Cl15 0.00024 -0.00097 -0.00267
Cl16 0.00046 0.00083 -0.00318
Cl17 -0.00439 0.00207 -0.00352
Cl18 0.00214 0.00157 0.00049
Cl19 -0.00243 0.00124 -0.00062
Cl20 0.00051 0.00038 -0.00152
Cl21 -0.00046 -0.00059 -0.00012
Cl22 -0.00663 -0.00434 -0.00255
Cl23 0.00010 0.00079 0.00055
Cl24 -0.00171 0.00652 0.00203
Co1 0.00105 -0.00319 -0.00085
Co2 -0.01619 0.01749 0.00722
Co3 0.00202 -0.00372 0.00116
Co4 -0.00037 0.00274 0.00064
Rb1 0.00279 0.00042 0.00090
Rb2 0.00214 0.00061 0.00054
Rb3 -0.00086 -0.00006 0.00050
Rb4 0.00008 -0.00045 -0.00110
Cs1 -0.00086 0.00159 -0.00153
Cs2 -0.00135 -0.00006 0.00033
Cs3 0.00016 -0.00071 0.00038
Cs4 -0.00117 -0.00083 0.00064
Tl1 -0.00384 0.00056 0.00271
Tl2 0.00128 -0.00311 -0.00209
Tl3 -0.00028 -0.00144 0.00232
Tl4 -0.02081 0.00458 0.00055

Cl3 moved by -0.00460 0.01428 -0.00003
Cl1 -0.00141 0.00000 0.01081
Cl2 0.00227 0.01090 0.00201
Cl3 0.04914 -0.07539 -0.03229
Cl4 0.00025 0.00139 -0.00031
Cl5 -0.00182 0.00061 -0.00337
Cl6 0.00012 0.00272 -0.00059
Cl7 -0.00014 0.00129 -0.00028
Cl8 -0.00642 0.00275 0.00103
Cl9 -0.00314 -0.00157 0.00291
Cl10 0.00077 0.00377 0.00030
Cl11 0.00109 0.00057 -0.00026
Cl12 0.00011 -0.00189 -0.00104
Cl13 -0.00056 0.00084 0.00114
Cl14 -0.00181 -0.00173 -0.00017
Cl15 0.00039 -0.00099 -0.00261
Cl16 0.00074 0.00087 -0.00273
Cl17 -0.00410 0.00053 -0.00229
Cl18 0.00201 0.00163 0.00086
Cl19 -0.00147 0.00070 -0.00080
Cl20 0.00037 0.00031 -0.00160
Cl21 -0.00010 -0.00035 -0.00044
Cl22 -0.00109 -0.00219 -0.00160
Cl23 0.00000 0.00073 0.00035
Cl24 -0.00481 0.00933 0.00285
Co1 0.00142 -0.00341 -0.00056
Co2 -0.02410 0.04348 0.02137
Co3 0.00028 -0.00368 0.00076
Co4 -0.00048 0.00242 0.00066
Rb1 0.00210 0.00068 0.00093
Rb2 0.00151 0.00095 0.00043
Rb3 0.00036 0.00417 -0.00351
Rb4 0.00044 -0.00091 -0.00088
Cs1 0.00011 0.00383 0.00279
Cs2 -0.00162 -0.00101 0.00167
Cs3 0.00030 -0.00121 0.00037
Cs4 -0.00177 -0.00186 0.00058
Tl1 -0.00380 0.00065 0.00134
Tl2 0.00124 -0.00271 -0.00207
Tl3 -0.00069 -0.00154 0.00291
Tl4 -0.00572 0.00532 0.00132

Cl3 moved by 0.00460 -0.01428 0.00003
Cl1 0.00152 0.00059 -0.00509
Cl2 -0.00276 -0.01240 -0.00305
Cl3 -0.04838 0.07559 0.03380
Cl4 0.00027 -0.00024 -0.00009
Cl5 0.00057 -0.00248 0.00659
Cl6 0.00000 0.00085 -0.00032
Cl7 -0.00129 0.00146 0.00032
Cl8 0.00777 -0.00290 0.00119
Cl9 0.00201 -0.00039 -0.00453
Cl10 0.00052 0.00276 0.00046
Cl11 -0.00115 -0.00104 -0.00076
Cl12 0.00014 -0.00095 -0.00069
Cl13 -0.00033 0.00035 0.00178
Cl14 -0.00220 -0.00205 -0.00057
Cl15 0.00187 -0.00194 -0.00171
Cl16 0.00037 0.00080 -0.00352
Cl17 0.00288 -0.00075 0.00673
Cl18 0.00238 0.00124 -0.00014
Cl19 0.00164 0.00028 -0.00101
Cl20 -0.00038 0.00085 -0.00104
Cl21 -0.00038 -0.00042 -0.00005
Cl22 0.00086 0.00371 -0.00027
Cl23 0.00088 0.00018 -0.00134
Cl24 0.00456 -0.01168 -0.00274
Co1 0.00115 -0.00266 0.00021
Co2 0.02507 -0.03927 -0.02715
Co3 0.00145 -0.00309 0.00192
Co4 -0.00008 0.00315 -0.00059
Rb1 -0.00007 -0.00059 -0.00008
Rb2 -0.00151 -0.00065 0.00105
Rb3 0.00086 -0.00476 0.00327
Rb4 -0.00015 0.00324 -0.00199
Cs1 0.00032 -0.00059 -0.00362
Cs2 0.00071 -0.00105 -0.00051
Cs3 -0.00088 0.00243 -0.00015
Cs4 -0.00076 -0.00095 0.00043
Tl1 0.00006 -0.00141 0.00289
Tl2 -0.00050 -0.00020 0.00224
Tl3 -0.00013 -0.00095 -0.00205
Tl4 0.00306 -0.00406 0.00017

Cl3 moved by -0.00283 -0.00777 0.01252
Cl1 -0.00278 0.00350 0.01038
Cl2 0.00006 -0.00292 -0.00288
Cl3 0.00753 0.00298 -0.02867
Cl4 0.00032 0.00019 -0.00015
Cl5 0.00128 -0.00334 0.00678
Cl6 -0.00001 0.00154 -0.00047
Cl7 -0.00100 0.00104 0.00073
Cl8 0.00051 0.00084 -0.00005
Cl9 -0.00385 0.00043 0.00192
Cl10 0.00036 0.00246 0.00067
Cl11 -0.00060 -0.00082 -0.00100
Cl12 0.00024 -0.00112 -0.00045
Cl13 -0.00056 0.00042 0.00151
Cl14 -0.00185 -0.00169 -0.00013
Cl15 0.00165 -0.00179 -0.00188
Cl16 0.00066 0.00103 -0.00303
Cl17 0.00240 -0.00086 0.00337
Cl18 0.00199 0.00153 0.00054
Cl19 -0.00022 0.00066 -0.00101
Cl20 0.00028 0.00043 -0.00088
Cl21 -0.00055 -0.00064 -0.00002
Cl22 -0.00189 0.00025 -0.00201
Cl23 0.00035 0.00065 -0.00006
Cl24 0.00065 -0.00160 -0.00096
Co1 0.00129 -0.00292 -0.00066
Co2 -0.00466 0.00566 0.00461
Co3 0.00130 -0.00346 0.00148
Co4 -0.00063 0.00305 -0.00021
Rb1 0.00118 0.00006 0.00052
Rb2 0.00045 -0.00002 0.00074
Rb3 -0.00051 -0.00555 0.00606
Rb4 0.00000 0.00137 -0.00128
Cs1 0.00093 0.00357 0.00442
Cs2 0.00021 0.00041 -0.00019
Cs3 -0.00045 0.00097 0.00010
Cs4 -0.00105 -0.00104 0.00053
Tl1 -0.00283 -0.00117 0.00137
Tl2 0.00086 -0.00246 -0.00106
Tl3 0.00003 -0.00053 -0.00189
Tl4 -0.00109 -0.00108 0.00325

Cl3 moved by 0.00283 0.00777 -0.01252
Cl1 0.00295 -0.00299 -0.00478
Cl2 -0.00048 0.00164 0.00189
Cl3 -0.00552 -0.00606 0.02793
Cl4 0.00020 0.00097 -0.00023
Cl5 -0.00247 0.00142 -0.00351
Cl6 0.00013 0.00204 -0.00044
Cl7 -0.00042 0.00174 -0.00069
Cl8 0.00074 -0.00095 0.00228
Cl9 0.00265 -0.00234 -0.00353
Cl10 0.00094 0.00407 0.00009
Cl11 0.00054 0.00034 -0.00003
Cl12 0.00002 -0.00172 -0.00127
Cl13 -0.00034 0.00076 0.00140
Cl14 -0.00214 -0.00209 -0.00060
Cl15 0.00060 -0.00115 -0.00245
Cl16 0.00046 0.00064 -0.00321
Cl17 -0.00363 0.00065 0.00114
Cl18 0.00238 0.00134 0.00019
Cl19 0.00040 0.00033 -0.00079
Cl20 -0.00029 0.00075 -0.00176
Cl21 0.00007 -0.00012 -0.00047
Cl22 0.00165 0.00127 0.00013
Cl23 0.00052 0.00025 -0.00092
Cl24 -0.00074 -0.00109 0.00097
Co1 0.00129 -0.00315 0.00030
Co2 0.00342 0.00168 -0.00787
Co3 0.00041 -0.00333 0.00119
Co4 0.00008 0.00252 0.00029
Rb1 0.00085 0.00003 0.00034
Rb2 -0.00044 0.00032 0.00074
Rb3 0.00178 0.00526 -0.00653
Rb4 0.00030 0.00096 -0.00158
Cs1 -0.00048 -0.00026 -0.00524
Cs2 -0.00113 -0.00245 0.00135
Cs3 -0.00013 0.00026 0.00010
Cs4 -0.00148 -0.00177 0.00048
Tl1 -0.00090 0.00040 0.00286
Tl2 -0.00012 -0.00045 0.00124
Tl3 -0.00086 -0.00196 0.00275
Tl4 -0.00077 0.00225 -0.00178

Cl4 moved by 0.01500 -0.00006 -0.00001
Cl1 0.00009 0.00003 0.00291
Cl2 0.00096 -0.00135 -0.00068
Cl3 0.00095 -0.00123 -0.00040
Cl4 -0.03569 -0.00396 0.00869
Cl5 -0.00040 -0.00109 0.00134
Cl6 0.00081 0.00168 -0.00060
Cl7 -0.00009 -0.00077 -0.00525
Cl8 0.00009 -0.00032 0.00102
Cl9 -0.00056 -0.00066 -0.00099
Cl10 0.00082 0.00298 0.00011
Cl11 0.00172 -0.00165 0.00122
Cl12 0.00075 -0.00160 -0.00102
Cl13 -0.00074 0.00064 0.00209
Cl14 -0.00196 -0.00167 -0.00043
Cl15 0.00131 -0.00118 -0.00172
Cl16 0.00078 0.00063 -0.00278
Cl17 -0.00066 0.00048 0.00220
Cl18 0.00188 0.00436 -0.00193
Cl19 0.00039 0.00049 -0.00100
Cl20 -0.00006 0.00052 -0.00124
Cl21 0.00089 -0.00035 -0.00024
Cl22 0.00014 0.00154 -0.00079
Cl23 0.00136 -0.00186 0.00447
Cl24 0.00064 0.00065 -0.00116
Co1 0.00856 -0.00060 -0.00613
Co2 -0.00028 0.00449 -0.00174
Co3 -0.00023 -0.00330 0.00116
Co4 -0.00006 0.00259 -0.00047
Rb1 0.00092 -0.00010 0.00020
Rb2 -0.00001 -0.00015 0.00063
Rb3 0.00185 -0.00204 -0.00066
Rb4 0.00172 0.00041 -0.00414
Cs1 0.00024 0.00158 -0.00015
Cs2 -0.00068 -0.00100 0.00070
Cs3 0.00958 0.00296 0.00137
Cs4 0.00990 0.00186 0.00166
Tl1 -0.00211 -0.00047 0.00200
Tl2 0.00086 -0.00095 0.00013
Tl3 -0.00210 -0.00063 0.00085
Tl4 -0.00160 -0.00097 0.00072

Cl4 moved by -0.01500 0.00006 0.00001
Cl1 0.00004 0.00054 0.00278
Cl2 -0.00141 0.00006 -0.00029
Cl3 0.00128 -0.00111 -0.00039
Cl4 0.03639 0.00531 -0.00963
Cl5 -0.00087 -0.00077 0.00181
Cl6 -0.00069 0.00188 -0.00030
Cl7 -0.00141 0.00355 0.00528
Cl8 0.00119 0.00018 0.00121
Cl9 -0.00059 -0.00127 -0.00065
Cl10 0.00048 0.00356 0.00064
Cl11 -0.00177 0.00116 -0.00221
Cl12 -0.00050 -0.00126 -0.00072
Cl13 -0.00016 0.00054 0.00083
Cl14 -0.00205 -0.00211 -0.00031
Cl15 0.00095 -0.00176 -0.00261
Cl16 0.00034 0.00103 -0.00346
Cl17 -0.00053 -0.00070 0.00231
Cl18 0.00247 -0.00151 0.00267
Cl19 -0.00024 0.00050 -0.00081
Cl20 0.00005 0.00064 -0.00141
Cl21 -0.00139 -0.00042 -0.00028
Cl22 -0.00039 -0.00001 -0.00108
Cl23 -0.00045 0.00276 -0.00546
Cl24 -0.00073 -0.00336 0.00119
Co1 -0.00613 -0.00564 0.00623
Co2 -0.00084 0.00257 -0.00178
Co3 0.00195 -0.00348 0.00150
Co4 -0.00050 0.00299 0.00054
Rb1 0.00111 0.00019 0.00065
Rb2 0.00001 0.00045 0.00086
Rb3 -0.00069 0.00130 0.00062
Rb4 -0.00140 0.00194 0.00133
Cs1 0.00019 0.00165 -0.00076
Cs2 -0.00024 -0.00104 0.00044
Cs3 -0.01083 -0.00193 -0.00125
Cs4 -0.01175 -0.00445 -0.00055
Tl1 -0.00163 -0.00029 0.00224
Tl2 -0.00013 -0.00195 0.00003
Tl3 0.00130 -0.00187 0.00003
Tl4 -0.00046 0.00215 0.00073

Cl4 moved by -0.00460 0.01428 -0.00003
Cl1 -0.00018 0.00120 0.00276
Cl2 -0.00115 -0.00036 -0.00028
Cl3 0.00082 -0.00045 -0.00047
Cl4 0.00661 -0.03203 0.02853
Cl5 -0.00081 -0.00093 0.00181
Cl6 -0.00020 0.00157 -0.00052
Cl7 -0.00235 0.00090 0.00443
Cl8 0.00008 0.00283 0.00211
Cl9 -0.00044 -0.00069 -0.00138
Cl10 0.00057 0.00356 0.00069
Cl11 -0.00267 0.00106 -0.00267
Cl12 -0.00006 -0.00187 -0.00080
Cl13 -0.00030 0.00045 0.00158
Cl14 -0.00174 -0.00158 -0.00053
Cl15 0.00107 -0.00153 -0.00203
Cl16 0.00016 0.00110 -0.00374
Cl17 -0.00021 0.00031 0.00223
Cl18 0.00487 0.00388 -0.00291
Cl19 0.00011 0.00076 -0.00089
Cl20 0.00029 0.00082 -0.00109
Cl21 -0.00072 -0.00054 0.00028
Cl22 -0.00003 0.00104 -0.00092
Cl23 -0.00230 0.00063 -0.00571
Cl24 0.00137 0.00082 -0.00170
Co1 0.00187 0.01395 -0.02765
Co2 0.00083 0.00190 -0.00163
Co3 0.00207 -0.00350 0.00185
Co4 -0.00066 0.00274 -0.00020
Rb1 0.00101 0.00006 0.00051
Rb2 -0.00008 -0.00069 0.00071
Rb3 -0.00138 0.00642 0.00176
Rb4 -0.00123 0.00261 0.00173
Cs1 0.00008 0.00156 0.00016
Cs2 -0.00043 -0.00105 0.00029
Cs3 -0.00108 0.00106 -0.00026
Cs4 -0.00144 -0.00084 0.00016
Tl1 -0.00194 -0.00089 0.00216
Tl2 0.00059 -0.00231 0.00098
Tl3 0.00040 -0.00104 -0.00048
Tl4 -0.00140 -0.00092 0.00112

Cl4 moved by 0.00460 -0.01428 0.00003
Cl1 0.00031 -0.00066 0.00292
Cl2 0.00069 -0.00095 -0.00069
Cl3 0.00140 -0.00189 -0.00031
Cl4 -0.00642 0.03407 -0.02852
Cl5 -0.00045 -0.00093 0.00135
Cl6 0.00032 0.00201 -0.00039
Cl7 0.00090 0.00191 -0.00438
Cl8 0.00120 -0.00288 0.00016
Cl9 -0.00070 -0.00125 -0.00025
Cl10 0.00073 0.00298 0.00006
Cl11 0.00266 -0.00157 0.00170
Cl12 0.00031 -0.00098 -0.00093
Cl13 -0.00060 0.00073 0.00133
Cl14 -0.00226 -0.00220 -0.00021
Cl15 0.00118 -0.00140 -0.00229
Cl16 0.00096 0.00057 -0.00250
Cl17 -0.00099 -0.00052 0.00228
Cl18 -0.00047 -0.00102 0.00362
Cl19 0.00005 0.00023 -0.00092
Cl20 -0.00031 0.00034 -0.00156
Cl21 0.00024 -0.00021 -0.00078
Cl22 -0.00022 0.00047 -0.00095
Cl23 0.00317 0.00024 0.00471
Cl24 -0.00149 -0.00354 0.00174
Co1 0.00087 -0.02030 0.02690
Co2 -0.00192 0.00517 -0.00189
Co3 -0.00037 -0.00330 0.00082
Co4 0.00011 0.00284 0.00028
Rb1 0.00102 0.00003 0.00034
Rb2 0.00009 0.00099 0.00078
Rb3 0.00270 -0.00772 -0.00194
Rb4 0.00153 -0.00030 -0.00454
Cs1 0.00034 0.00167 -0.00107
Cs2 -0.00049 -0.00098 0.00085
Cs3 0.00056 0.00017 0.00048
Cs4 -0.00114 -0.00199 0.00085
Tl1 -0.00179 0.00013 0.00208
Tl2 0.00015 -0.00059 -0.00081
Tl3 -0.00122 -0.00146 0.00134
Tl4 -0.00064 0.00211 0.00033

Cl4 moved by -0.00283 -0.00777 0.01252
Cl1 0.00025 -0.00021 0.00230
Cl2 -0.00055 -0.00004 -0.00087
Cl3 0.00138 -0.00163 -0.00035
Cl4 0.01705 0.04634 -0.11393
Cl5 -0.00114 -0.00054 0.00265
Cl6 -0.00010 0.00186 -0.00011
Cl7 -0.00692 0.00714 0.00805
Cl8 0.00082 -0.00013 0.00048
Cl9 -0.00075 -0.00188 0.00124
Cl10 0.00017 0.00382 0.00094
Cl11 0.00348 -0.00207 0.00170
Cl12 -0.00033 -0.00107 -0.00108
Cl13 0.00019 0.00094 0.00238
Cl14 -0.00235 -0.00264 0.00027
Cl15 0.00094 -0.00122 -0.00224
Cl16 0.00118 0.00036 -0.00189
Cl17 -0.00083 -0.00072 0.00151
Cl18 -0.00131 -0.00527 0.00478
Cl19 -0.00001 0.00015 -0.00094
Cl20 0.00016 0.00054 -0.00127
Cl21 -0.00072 -0.00010 -0.00132
Cl22 -0.00014 0.00070 -0.00089
Cl23 0.00636 -0.00246 0.00634
Cl24 -0.00304 -0.00744 0.00259
Co1 -0.00712 -0.03796 0.08451
Co2 -0.00103 0.00347 -0.00094
Co3 -0.00054 -0.00300 0.00021
Co4 -0.00020 0.00310 -0.00090
Rb1 0.00085 -0.00031 -0.00036
Rb2 0.00006 0.00114 0.00129
Rb3 0.00050 -0.00162 0.00101
Rb4 -0.00159 0.00209 0.00275
Cs1 0.00055 0.00217 -0.00200
Cs2 -0.00054 -0.00155 -0.00025
Cs3 -0.00134 -0.00017 0.00134
Cs4 -0.00494 -0.00315 0.00152
Tl1 -0.00172 0.00031 0.00233
Tl2 -0.00006 0.00024 -0.00181
Tl3 0.00339 -0.00316 0.00054
Tl4 -0.00006 0.00398 0.00042

Cl4 moved by 0.00283 0.00777 -0.01252
Cl1 -0.00012 0.00077 0.00339
Cl2 0.00010 -0.00127 -0.00011
Cl3 0.00086 -0.00071 -0.00045
Cl4 -0.01692 -0.04762 0.12030
Cl5 -0.00012 -0.00131 0.00050
Cl6 0.00022 0.00171 -0.00080
Cl7 0.00552 -0.00443 -0.00806
Cl8 0.00046 -0.00002 0.00176
Cl9 -0.00039 -0.00007 -0.00286
Cl10 0.00112 0.00272 -0.00017
Cl11 -0.00349 0.00156 -0.00269
Cl12 0.00059 -0.00178 -0.00064
Cl13 -0.00108 0.00025 0.00054
Cl14 -0.00166 -0.00113 -0.00101
Cl15 0.00132 -0.00171 -0.00208
Cl16 -0.00006 0.00131 -0.00435
Cl17 -0.00036 0.00051 0.00299
Cl18 0.00573 0.00822 -0.00411
Cl19 0.00015 0.00084 -0.00086
Cl20 -0.00018 0.00062 -0.00137
Cl21 0.00024 -0.00066 0.00083
Cl22 -0.00012 0.00081 -0.00099
Cl23 -0.00553 0.00337 -0.00735
Cl24 0.00286 0.00458 -0.00250
Co1 0.01017 0.03440 -0.09189
Co2 -0.00008 0.00362 -0.00258
Co3 0.00225 -0.00380 0.00246
Co4 -0.00035 0.00247 0.00097
Rb1 0.00118 0.00040 0.00121
Rb2 -0.00005 -0.00084 0.00019
Rb3 0.00068 0.00087 -0.00106
Rb4 0.00178 0.00035 -0.00536
Cs1 -0.00013 0.00106 0.00109
Cs2 -0.00037 -0.00049 0.00140
Cs3 0.00078 0.00140 -0.00113
Cs4 0.00242 0.00033 -0.00047
Tl1 -0.00202 -0.00107 0.00191
Tl2 0.00080 -0.00315 0.00198
Tl3 -0.00422 0.00066 0.00031
Tl4 -0.00198 -0.00276 0.00106

Cl5 moved by 0.01500 -0.00006 -0.00001
Cl1 0.00012 0.00037 0.00282
Cl2 -0.00028 -0.00055 -0.00001
Cl3 0.00153 -0.00229 0.00126
Cl4 0.00050 0.00047 -0.00083
Cl5 -0.03214 -0.00647 0.00230
Cl6 0.00016 0.00231 -0.00032
Cl7 0.00278 0.00007 -0.00365
Cl8 0.00107 -0.00002 -0.00159
Cl9 0.00022 -0.00101 -0.00059
Cl10 -0.00071 0.00651 -0.00146
Cl11 -0.00014 -0.00026 -0.00049
Cl12 -0.00079 0.00068 0.00201
Cl13 0.00087 0.00039 0.00105
Cl14 -0.00223 -0.00256 -0.00041
Cl15 0.00537 -0.00396 0.00091
Cl16 0.00064 0.00121 -0.00310
Cl17 -0.00048 -0.00020 0.00261
Cl18 0.00207 0.00108 0.00028
Cl19 0.00027 0.00073 -0.00107
Cl20 0.00071 0.00067 -0.00146
Cl21 -0.00075 -0.00058 -0.00029
Cl22 0.00009 0.00053 -0.00078
Cl23 0.00114 0.00047 -0.00026
Cl24 0.00000 -0.00143 0.00009
Co1 0.00033 -0.00146 0.00042
Co2 0.00007 0.00359 -0.00193
Co3 0.00074 -0.00389 0.00153
Co4 -0.00140 0.00451 0.00066
Rb1 0.01132 0.00286 0.00059
Rb2 0.00015 0.00024 0.00087
Rb3 0.00052 -0.00057 0.00022
Rb4 0.00107 0.00011 -0.00178
Cs1 0.00125 -0.00041 -0.00062
Cs2 0.00714 0.00188 0.00102
Cs3 -0.00047 0.00038 -0.00042
Cs4 -0.00124 -0.00143 0.00037
Tl1 -0.00198 -0.00057 0.00201
Tl2 0.00008 -0.00170 0.00008
Tl3 0.00403 -0.00065 -0.00022
Tl4 -0.00160 0.00094 0.00019

Cl5 moved by -0.01500 0.00006 0.00001
Cl1 0.00001 0.00020 0.00286
Cl2 -0.00017 -0.00076 -0.00097
Cl3 0.00070 -0.00004 -0.00206
Cl4 0.00002 0.00069 0.00044
Cl5 0.03065 0.00448 0.00128
Cl6 -0.00003 0.00125 -0.00058
Cl7 -0.00425 0.00269 0.00376
Cl8 0.00022 -0.00011 0.00380
Cl9 -0.00135 -0.00091 -0.00105
Cl10 0.00206 0.00012 0.00220
Cl11 0.00007 -0.00020 -0.00053
Cl12 0.00101 -0.00358 -0.00379
Cl13 -0.00178 0.00078 0.00187
Cl14 -0.00178 -0.00121 -0.00034
Cl15 -0.00307 0.00100 -0.00515
Cl16 0.00048 0.00045 -0.00314
Cl17 -0.00070 -0.00002 0.00190
Cl18 0.00231 0.00178 0.00045
Cl19 -0.00012 0.00025 -0.00074
Cl20 -0.00072 0.00048 -0.00118
Cl21 0.00027 -0.00019 -0.00017
Cl22 -0.00035 0.00099 -0.00110
Cl23 -0.00026 0.00045 -0.00072
Cl24 -0.00009 -0.00126 -0.00008
Co1 0.00224 -0.00462 -0.00078
Co2 -0.00116 0.00347 -0.00158
Co3 0.00098 -0.00290 0.00114
Co4 0.00085 0.00107 -0.00060
Rb1 -0.00864 -0.00254 0.00024
Rb2 -0.00014 0.00006 0.00062
Rb3 0.00066 -0.00016 -0.00026
Rb4 -0.00078 0.00224 -0.00109
Cs1 -0.00081 0.00363 -0.00030
Cs2 -0.00854 -0.00413 0.00006
Cs3 -0.00011 0.00084 0.00064
Cs4 -0.00129 -0.00138 0.00065
Tl1 -0.00175 -0.00019 0.00223
Tl2 0.00065 -0.00122 0.00010
Tl3 -0.00485 -0.00174 0.00067
Tl4 -0.00046 0.00022 0.00128

Cl5 moved by -0.00460 0.01428 -0.00003
Cl1 0.00035 0.00057 0.00224
Cl2 -0.00014 -0.00098 -0.00032
Cl3 -0.00030 0.00033 -0.00323
Cl4 0.00004 0.00057 0.00037
Cl5 0.00376 -0.03508 0.01885
Cl6 0.00045 0.00216 -0.00034
Cl7 -0.00208 0.00071 0.00155
Cl8 0.00073 -0.00065 0.00130
Cl9 -0.00092 -0.00073 -0.00100
Cl10 0.00445 0.01363 -0.00509
Cl11 0.00026 0.00014 -0.00081
Cl12 0.00157 -0.00096 0.00342
Cl13 -0.00100 0.00056 0.00181
Cl14 -0.00208 -0.00043 -0.00023
Cl15 -0.00249 -0.00071 -0.00448
Cl16 0.00119 0.00121 -0.00306
Cl17 -0.00075 0.00006 0.00183
Cl18 0.00187 0.00159 0.00061
Cl19 0.00018 0.00057 -0.00100
Cl20 -0.00004 0.00089 -0.00144
Cl21 -0.00029 -0.00143 0.00044
Cl22 -0.00020 0.00061 -0.00104
Cl23 0.00044 0.00062 -0.00059
Cl24 -0.00015 -0.00068 -0.00009
Co1 0.00179 -0.00315 -0.00053
Co2 -0.00054 0.00403 -0.00062
Co3 0.00036 -0.00399 0.00155
Co4 0.00029 0.00154 -0.00012
Rb1 0.00051 0.00046 0.00022
Rb2 0.00024 -0.00025 0.00140
Rb3 0.00046 -0.00028 0.00041
Rb4 -0.00095 0.00680 -0.00028
Cs1 -0.00209 0.00883 0.00057
Cs2 0.00031 0.00005 0.00043
Cs3 -0.00040 0.00082 0.00020
Cs4 -0.00117 -0.00138 0.00015
Tl1 -0.00202 -0.00095 0.00210
Tl2 0.00015 -0.00283 -0.00002
Tl3 -0.00142 0.00759 -0.01660
Tl4 -0.00036 0.00014 0.00147

Cl5 moved by 0.00460 -0.01428 0.00003
Cl1 -0.00022 -0.00001 0.00345
Cl2 -0.00030 -0.00034 -0.00066
Cl3 0.00249 -0.00264 0.00239
Cl4 0.00049 0.00059 -0.00077
Cl5 -0.00483 0.03303 -0.01570
Cl6 -0.00034 0.00142 -0.00056
Cl7 0.00069 0.00202 -0.00152
Cl8 0.00054 0.00052 0.00095
Cl9 -0.00023 -0.00121 -0.00064
Cl10 -0.00323 -0.00720 0.00598
Cl11 -0.00032 -0.00061 -0.00022
Cl12 -0.00133 -0.00197 -0.00516
Cl13 0.00011 0.00062 0.00111
Cl14 -0.00190 -0.00333 -0.00051
Cl15 0.00476 -0.00222 0.00019
Cl16 -0.00007 0.00045 -0.00318
Cl17 -0.00044 -0.00027 0.00267
Cl18 0.00250 0.00127 0.00013
Cl19 -0.00001 0.00042 -0.00080
Cl20 0.00002 0.00029 -0.00120
Cl21 -0.00019 0.00067 -0.00091
Cl22 -0.00005 0.00090 -0.00083
Cl23 0.00044 0.00027 -0.00039
Cl24 0.00005 -0.00202 0.00010
Co1 0.00078 -0.00290 0.00018
Co2 -0.00054 0.00305 -0.00288
Co3 0.00135 -0.00280 0.00112
Co4 -0.00086 0.00402 0.00019
Rb1 0.00146 -0.00039 0.00062
Rb2 -0.00024 0.00055 0.00009
Rb3 0.00072 -0.00046 -0.00044
Rb4 0.00133 -0.00485 -0.00276
Cs1 0.00237 -0.00508 -0.00141
Cs2 -0.00118 -0.00206 0.00071
Cs3 -0.00017 0.00041 0.00002
Cs4 -0.00136 -0.00143 0.00087
Tl1 -0.00172 0.00019 0.00213
Tl2 0.00059 -0.00008 0.00019
Tl3 0.00054 -0.00985 0.01742
Tl4 -0.00168 0.00104 0.00000

Cl5 moved by -0.00283 -0.00777 0.01252
Cl1 0.00001 -0.00022 0.00470
Cl2 0.00089 0.00051 0.00093
Cl3 0.00487 -0.00484 0.00428
Cl4 0.00010 0.00076 0.00084
Cl5 0.00860 0.03526 -0.09419
Cl6 -0.00014 0.00164 -0.00070
Cl7 -0.00556 0.00359 0.00278
Cl8 -0.00282 0.00022 0.00872
Cl9 -0.00046 -0.00159 -0.00148
Cl10 -0.00395 -0.01470 0.00467
Cl11 -0.00027 -0.00065 -0.00035
Cl12 0.00307 0.00702 0.00457
Cl13 -0.00076 0.00117 0.00058
Cl14 -0.00180 -0.00284 -0.00071
Cl15 0.00604 -0.00303 -0.00121
Cl16 -0.00013 0.00034 -0.00380
Cl17 -0.00033 -0.00029 0.00345
Cl18 0.00234 0.00191 0.00047
Cl19 -0.00017 0.00013 -0.00078
Cl20 -0.00012 0.00045 -0.00160
Cl21 -0.00001 0.00115 -0.00461
Cl22 -0.00006 0.00081 -0.00067
Cl23 0.00012 0.00044 -0.00043
Cl24 0.00023 -0.00182 0.00003
Co1 0.00171 -0.00476 -0.00145
Co2 -0.00162 0.00350 -0.00636
Co3 0.00121 -0.00268 0.00171
Co4 -0.00046 0.00355 0.00176
Rb1 -0.00056 -0.00047 0.00160
Rb2 -0.00017 0.00082 -0.00079
Rb3 0.00086 0.00017 -0.00129
Rb4 0.00034 -0.00211 -0.00110
Cs1 0.00067 0.00123 0.00078
Cs2 -0.00448 -0.00344 0.00145
Cs3 -0.00059 0.00065 -0.00096
Cs4 -0.00100 -0.00168 -0.00044
Tl1 -0.00212 -0.00084 0.00180
Tl2 0.00089 0.00023 0.00034
Tl3 -0.00139 -0.02115 0.07722
Tl4 -0.00300 0.00159 0.00024

Cl5 moved by 0.00283 0.00777 -0.01252
Cl1 0.00012 0.00078 0.00100
Cl2 -0.00135 -0.00183 -0.00190
Cl3 -0.00276 0.00262 -0.00520
Cl4 0.00042 0.00039 -0.00122
Cl5 -0.00996 -0.03604 0.09257
Cl6 0.00026 0.00194 -0.00021
Cl7 0.00401 -0.00079 -0.00269
Cl8 0.00422 -0.00038 -0.00667
Cl9 -0.00068 -0.00035 -0.00016
Cl10 0.00510 0.02068 -0.00384
Cl11 0.00020 0.00019 -0.00068
Cl12 -0.00275 -0.00969 -0.00624
Cl13 -0.00014 0.00003 0.00234
Cl14 -0.00220 -0.00093 -0.00004
Cl15 -0.00369 0.00008 -0.00310
Cl16 0.00125 0.00133 -0.00245
Cl17 -0.00087 0.00008 0.00106
Cl18 0.00205 0.00094 0.00026
Cl19 0.00032 0.00086 -0.00103
Cl20 0.00010 0.00071 -0.00106
Cl21 -0.00046 -0.00185 0.00391
Cl22 -0.00020 0.00070 -0.00119
Cl23 0.00076 0.00047 -0.00054
Cl24 -0.00032 -0.00086 -0.00002
Co1 0.00085 -0.00130 0.00108
Co2 0.00054 0.00357 0.00286
Co3 0.00050 -0.00411 0.00098
Co4 -0.00008 0.00201 -0.00167
Rb1 0.00265 0.00058 -0.00072
Rb2 0.00017 -0.00052 0.00227
Rb3 0.00031 -0.00092 0.00124
Rb4 -0.00004 0.00444 -0.00177
Cs1 -0.00026 0.00202 -0.00167
Cs2 0.00353 0.00140 -0.00033
Cs3 0.00002 0.00058 0.00116
Cs4 -0.00153 -0.00112 0.00145
Tl1 -0.00161 0.00006 0.00244
Tl2 -0.00015 -0.00312 -0.00016
Tl3 0.00071 0.01776 -0.07125
Tl4 0.00097 -0.00042 0.00120

Cl6 moved by 0.01500 -0.00006 -0.00001
Cl1 -0.00019 0.00061 0.00295
Cl2 0.00043 0.00215 -0.00219
Cl3 0.00140 -0.00103 -0.00031
Cl4 0.00102 0.00054 -0.00024
Cl5 -0.00054 -0.00048 0.00163
Cl6 -0.05594 -0.04809 0.00929
Cl7 -0.00067 0.00143 0.00012
Cl8 0.00113 0.00018 0.00118
Cl9 -0.00082 -0.00119 -0.00094
Cl10 0.00125 0.00464 0.00157
Cl11 0.00770 0.00346 0.00161
Cl12 -0.00002 -0.00126 -0.00082
Cl13 0.00034 0.00015 0.00107
Cl14 -0.00161 -0.00194 -0.00052
Cl15 0.00124 -0.00176 -0.00259
Cl16 0.00026 0.00375 -0.00680
Cl17 -0.00076 -0.00055 0.00201
Cl18 0.00278 0.00120 0.00079
Cl19 -0.00286 0.00248 -0.00007
Cl20 0.00010 0.00022 -0.00210
Cl21 -0.00035 -0.00034 0.00088
Cl22 -0.00044 0.00094 -0.00099
Cl23 0.00022 0.00007 -0.00046
Cl24 0.00316 -0.00545 -0.00109
Co1 0.00090 -0.00299 -0.00034
Co2 -0.00142 0.00254 -0.00185
Co3 0.04277 0.04120 -0.00283
Co4 -0.00102 0.00319 0.00083
Rb1 0.00107 -0.00046 0.00056
Rb2 -0.00015 0.00001 0.00041
Rb3 0.00011 -0.00061 -0.00051
Rb4 -0.00141 0.00059 -0.00143
Cs1 -0.00076 0.00109 -0.00009
Cs2 0.00037 -0.00376 -0.00046
Cs3 0.00143 0.00067 -0.00184
Cs4 0.00067 -0.00129 0.00110
Tl1 -0.00189 -0.00017 0.00310
Tl2 0.00171 0.00013 -0.00117
Tl3 -0.00071 -0.00234 -0.00077
Tl4 0.00146 0.00245 0.00132

Cl6 moved by -0.01500 0.00006 0.00001
Cl1 0.00032 -0.00005 0.00275
Cl2 -0.00089 -0.00343 0.00120
Cl3 0.00083 -0.00132 -0.00047
Cl4 -0.00049 0.00061 -0.00016
Cl5 -0.00073 -0.00137 0.00152
Cl6 0.05710 0.05415 -0.01022
Cl7 -0.00077 0.00133 -0.00008
Cl8 0.00015 -0.00031 0.00105
Cl9 -0.00032 -0.00075 -0.00070
Cl10 0.00005 0.00192 -0.00079
Cl11 -0.00785 -0.00399 -0.00264
Cl12 0.00027 -0.00160 -0.00091
Cl13 -0.00124 0.00105 0.00186
Cl14 -0.00239 -0.00183 -0.00023
Cl15 0.00103 -0.00118 -0.00173
Cl16 0.00089 -0.00208 0.00051
Cl17 -0.00044 0.00033 0.00250
Cl18 0.00160 0.00166 -0.00006
Cl19 0.00300 -0.00140 -0.00171
Cl20 -0.00012 0.00093 -0.00055
Cl21 -0.00013 -0.00042 -0.00137
Cl22 0.00018 0.00058 -0.00088
Cl23 0.00065 0.00084 -0.00051
Cl24 -0.00317 0.00265 0.00107
Co1 0.00166 -0.00308 -0.00002
Co2 0.00032 0.00453 -0.00167
Co3 -0.04219 -0.05049 0.00573
Co4 0.00046 0.00239 -0.00076
Rb1 0.00095 0.00053 0.00030
Rb2 0.00016 0.00028 0.00107
Rb3 0.00107 -0.00012 0.00047
Rb4 0.00179 0.00178 -0.00143
Cs1 0.00118 0.00214 -0.00081
Cs2 -0.00124 0.00168 0.00159
Cs3 -0.00200 0.00056 0.00200
Cs4 -0.00329 -0.00147 -0.00018
Tl1 -0.00185 -0.00059 0.00114
Tl2 -0.00096 -0.00303 0.00135
Tl3 -0.00012 -0.00016 0.00162
Tl4 -0.00347 -0.00124 0.00014

Cl6 moved by -0.00460 0.01428 -0.00003
Cl1 0.00042 0.00042 0.00199
Cl2 0.00213 0.00364 -0.00311
Cl3 0.00078 -0.00035 -0.00022
Cl4 -0.00007 0.00033 -0.00028
Cl5 -0.00015 -0.00054 0.00184
Cl6 -0.03067 -0.07458 -0.00196
Cl7 -0.00068 0.00180 0.00062
Cl8 0.00116 0.00048 0.00114
Cl9 -0.00109 0.00040 -0.00124
Cl10 0.00110 0.00361 0.00117
Cl11 0.00211 -0.00142 -0.00003
Cl12 0.00031 -0.00125 -0.00112
Cl13 -0.00126 0.00065 0.00201
Cl14 -0.00222 -0.00240 -0.00027
Cl15 0.00105 -0.00126 -0.00188
Cl16 0.00300 0.00285 -0.00769
Cl17 -0.00086 -0.00002 0.00281
Cl18 0.00164 0.00201 -0.00033
Cl19 -0.00067 0.00996 0.00272
Cl20 -0.00059 0.00014 -0.00028
Cl21 -0.00015 -0.00067 0.00044
Cl22 -0.00052 0.00232 -0.00100
Cl23 0.00026 0.00107 -0.00099
Cl24 -0.00311 0.00047 0.00070
Co1 0.00193 -0.00367 0.00012
Co2 -0.00173 0.00159 -0.00169
Co3 0.03189 0.04373 -0.00230
Co4 0.00054 0.00331 -0.00094
Rb1 0.00103 -0.00127 0.00074
Rb2 -0.00013 -0.00011 0.00018
Rb3 0.00059 -0.00036 -0.00060
Rb4 -0.00101 0.00171 -0.00145
Cs1 -0.00017 0.00108 -0.00016
Cs2 -0.00207 0.00992 0.00407
Cs3 -0.00144 0.00196 0.00260
Cs4 -0.00162 -0.00022 0.00020
Tl1 -0.00199 0.00011 0.00291
Tl2 0.00110 -0.00131 0.00157
Tl3 -0.00084 -0.00163 -0.00071
Tl4 0.00200 -0.00249 0.00039

Cl6 moved by 0.00460 -0.01428 0.00003
Cl1 -0.00029 0.00014 0.00370
Cl2 -0.00253 -0.00488 0.00207
Cl3 0.00144 -0.00198 -0.00057
Cl4 0.00058 0.00082 -0.00011
Cl5 -0.00110 -0.00132 0.00132
Cl6 0.03260 0.07880 0.00077
Cl7 -0.00074 0.00097 -0.00056
Cl8 0.00012 -0.00061 0.00109
Cl9 -0.00006 -0.00230 -0.00040
Cl10 0.00020 0.00292 -0.00041
Cl11 -0.00211 0.00097 -0.00097
Cl12 -0.00005 -0.00160 -0.00061
Cl13 0.00035 0.00053 0.00092
Cl14 -0.00179 -0.00138 -0.00048
Cl15 0.00121 -0.00167 -0.00244
Cl16 -0.00191 -0.00117 0.00145
Cl17 -0.00033 -0.00019 0.00171
Cl18 0.00273 0.00086 0.00106
Cl19 0.00078 -0.00912 -0.00459
Cl20 0.00057 0.00101 -0.00236
Cl21 -0.00033 -0.00009 -0.00093
Cl22 0.00026 -0.00080 -0.00088
Cl23 0.00062 -0.00016 0.00001
Cl24 0.00310 -0.00317 -0.00070
Co1 0.00065 -0.00241 -0.00049
Co2 0.00063 0.00547 -0.00184
Co3 -0.03198 -0.05181 0.00515
Co4 -0.00108 0.00228 0.00101
Rb1 0.00100 0.00136 0.00011
Rb2 0.00013 0.00040 0.00131
Rb3 0.00058 -0.00037 0.00055
Rb4 0.00132 0.00065 -0.00141
Cs1 0.00058 0.00214 -0.00074
Cs2 0.00108 -0.01131 -0.00269
Cs3 0.00087 -0.00070 -0.00240
Cs4 -0.00096 -0.00255 0.00075
Tl1 -0.00175 -0.00087 0.00133
Tl2 -0.00035 -0.00163 -0.00136
Tl3 0.00001 -0.00086 0.00155
Tl4 -0.00405 0.00364 0.00108

Cl6 moved by -0.00283 -0.00777 0.01252
Cl1 -0.00027 0.00004 0.00409
Cl2 -0.00299 -0.00648 0.00239
Cl3 0.00121 -0.00177 -0.00059
Cl4 0.00005 0.00063 0.00013
Cl5 -0.00082 -0.00117 0.00128
Cl6 0.04630 0.06409 -0.01896
Cl7 -0.00070 0.00121 -0.00013
Cl8 0.00010 -0.00052 0.00106
Cl9 -0.00026 -0.00160 -0.00112
Cl10 0.00080 0.00392 0.00035
Cl11 -0.00293 -0.00040 -0.00305
Cl12 0.00008 -0.00189 -0.00024
Cl13 -0.00045 0.00082 0.00095
Cl14 -0.00206 -0.00152 -0.00035
Cl15 0.00114 -0.00105 -0.00166
Cl16 -0.00246 -0.00459 0.00275
Cl17 -0.00053 0.00037 0.00230
Cl18 0.00286 0.00065 0.00136
Cl19 0.00147 -0.00290 -0.00402
Cl20 -0.00075 0.00136 -0.00053
Cl21 0.00003 -0.00004 0.00018
Cl22 0.00001 -0.00037 -0.00104
Cl23 0.00035 -0.00088 0.00058
Cl24 0.00011 -0.00038 -0.00047
Co1 0.00102 -0.00228 -0.00100
Co2 0.00092 0.00583 -0.00212
Co3 -0.03608 -0.05117 0.01015
Co4 0.00047 0.00179 0.00042
Rb1 0.00098 0.00116 0.00041
Rb2 0.00002 0.00013 0.00082
Rb3 0.00074 -0.00054 0.00021
Rb4 0.00131 0.00107 -0.00075
Cs1 0.00090 0.00220 -0.00056
Cs2 -0.00044 -0.00267 0.00046
Cs3 -0.00261 0.00063 0.00480
Cs4 -0.00135 -0.00221 0.00154
Tl1 -0.00145 -0.00057 0.00045
Tl2 -0.00112 -0.00063 -0.00158
Tl3 -0.00053 -0.00143 0.00026
Tl4 -0.00311 0.00120 0.00127

Cl6 moved by 0.00283 0.00777 -0.01252
Cl1 0.00041 0.00052 0.00159
Cl2 0.00261 0.00536 -0.00346
Cl3 0.00102 -0.00055 -0.00019
Cl4 0.00047 0.00053 -0.00051
Cl5 -0.00044 -0.00069 0.00187
Cl6 -0.04471 -0.05878 0.01884
Cl7 -0.00073 0.00154 0.00017
Cl8 0.00118 0.00039 0.00119
Cl9 -0.00089 -0.00033 -0.00053
Cl10 0.00049 0.00261 0.00040
Cl11 0.00291 -0.00004 0.00202
Cl12 0.00017 -0.00097 -0.00149
Cl13 -0.00043 0.00036 0.00197
Cl14 -0.00195 -0.00224 -0.00040
Cl15 0.00112 -0.00188 -0.00267
Cl16 0.00351 0.00615 -0.00892
Cl17 -0.00066 -0.00059 0.00222
Cl18 0.00154 0.00221 -0.00063
Cl19 -0.00134 0.00394 0.00220
Cl20 0.00073 -0.00021 -0.00209
Cl21 -0.00051 -0.00073 -0.00067
Cl22 -0.00027 0.00189 -0.00083
Cl23 0.00052 0.00179 -0.00156
Cl24 -0.00023 -0.00228 0.00048
Co1 0.00154 -0.00379 0.00063
Co2 -0.00204 0.00121 -0.00141
Co3 0.03621 0.04256 -0.00790
Co4 -0.00103 0.00379 -0.00034
Rb1 0.00104 -0.00107 0.00045
Rb2 -0.00002 0.00016 0.00066
Rb3 0.00044 -0.00019 -0.00026
Rb4 -0.00100 0.00129 -0.00212
Cs1 -0.00048 0.00103 -0.00033
Cs2 -0.00047 0.00061 0.00069
Cs3 0.00217 0.00054 -0.00487
Cs4 -0.00125 -0.00055 -0.00060
Tl1 -0.00228 -0.00021 0.00380
Tl2 0.00188 -0.00230 0.00180
Tl3 -0.00029 -0.00104 0.00061
Tl4 0.00108 -0.00004 0.00018

Cl7 moved by 0.01500 -0.00006 -0.00001
Cl1 0.00003 -0.00004 0.00273
Cl2 -0.00016 -0.00078 -0.00059
Cl3 0.00053 -0.00075 -0.00061
Cl4 0.00096 -0.00092 -0.00848
Cl5 0.00292 -0.00125 -0.00366
Cl6 0.00010 0.00184 -0.00039
Cl7 -0.05639 0.03161 0.01514
Cl8 0.00099 -0.00037 0.00009
Cl9 -0.00018 -0.00212 0.00222
Cl10 0.00209 -0.00253 -0.00148
Cl11 -0.00050 -0.00008 -0.00032
Cl12 0.00675 0.00355 0.00076
Cl13 -0.00028 0.00054 0.00129
Cl14 -0.00174 -0.00221 -0.00030
Cl15 0.00389 -0.00220 -0.00243
Cl16 0.00090 0.00092 -0.00287
Cl17 -0.00040 0.00011 0.00226
Cl18 -0.00039 -0.00122 0.00039
Cl19 0.00103 0.00001 -0.00026
Cl20 0.00068 0.00200 -0.00114
Cl21 0.00394 -0.00330 0.00492
Cl22 0.00005 0.00113 -0.00068
Cl23 0.00728 -0.00531 0.00036
Cl24 -0.00014 -0.00163 0.00003
Co1 0.01695 -0.01666 -0.00934
Co2 -0.00037 0.00370 -0.00103
Co3 0.00095 -0.00343 0.00077
Co4 -0.00141 0.00308 0.00024
Rb1 -0.00061 -0.00030 0.00008
Rb2 -0.00039 0.00146 0.00059
Rb3 0.00214 -0.00086 -0.00042
Rb4 -0.00048 0.00206 0.00004
Cs1 0.00108 0.00060 -0.00019
Cs2 0.00066 -0.00079 0.00202
Cs3 -0.00268 0.00007 0.00017
Cs4 0.00001 -0.00212 -0.00024
Tl1 -0.00217 -0.00106 0.00219
Tl2 0.00050 0.00096 -0.00088
Tl3 0.01510 -0.00432 0.00000
Tl4 -0.00124 0.00062 -0.00098

Cl7 moved by -0.01500 0.00006 0.00001
Cl1 0.00010 0.00060 0.00296
Cl2 -0.00028 -0.00053 -0.00038
Cl3 0.00169 -0.00158 -0.00018
Cl4 -0.00037 0.00208 0.00805
Cl5 -0.00411 -0.00060 0.00665
Cl6 0.00002 0.00174 -0.00052
Cl7 0.05325 -0.02928 -0.01558
Cl8 0.00029 0.00025 0.00213
Cl9 -0.00095 0.00018 -0.00386
Cl10 -0.00078 0.00893 0.00220
Cl11 0.00043 -0.00038 -0.00070
Cl12 -0.00633 -0.00624 -0.00244
Cl13 -0.00062 0.00063 0.00163
Cl14 -0.00226 -0.00158 -0.00045
Cl15 -0.00164 -0.00073 -0.00189
Cl16 0.00022 0.00076 -0.00337
Cl17 -0.00079 -0.00032 0.00226
Cl18 0.00477 0.00396 0.00032
Cl19 -0.00087 0.00097 -0.00154
Cl20 -0.00069 -0.00084 -0.00150
Cl21 -0.00435 0.00247 -0.00526
Cl22 -0.00030 0.00038 -0.00119
Cl23 -0.00644 0.00630 -0.00132
Cl24 0.00005 -0.00106 -0.00002
Co1 -0.01480 0.01165 0.00962
Co2 -0.00073 0.00337 -0.00249
Co3 0.00077 -0.00336 0.00190
Co4 0.00085 0.00251 -0.00016
Rb1 0.00262 0.00038 0.00078
Rb2 0.00039 -0.00114 0.00090
Rb3 -0.00095 0.00012 0.00038
Rb4 0.00077 0.00029 -0.00288
Cs1 -0.00064 0.00264 -0.00073
Cs2 -0.00154 -0.00124 -0.00085
Cs3 0.00209 0.00115 0.00003
Cs4 -0.00252 -0.00068 0.00126
Tl1 -0.00156 0.00028 0.00205
Tl2 0.00022 -0.00385 0.00105
Tl3 -0.01421 0.00123 0.00071
Tl4 -0.00082 0.00057 0.00242

Cl7 moved by -0.00460 0.01428 -0.00003
Cl1 -0.00001 0.00097 0.00298
Cl2 -0.00049 -0.00048 0.00002
Cl3 0.00168 -0.00125 -0.00061
Cl4 -0.00197 -0.00014 0.00771
Cl5 -0.00296 -0.00187 0.00470
Cl6 0.00010 0.00220 -0.00039
Cl7 0.04558 -0.07065 -0.03404
Cl8 0.00017 0.00027 0.00199
Cl9 -0.00159 0.00035 -0.00490
Cl10 -0.00284 0.01063 0.00285
Cl11 0.00033 -0.00034 -0.00089
Cl12 -0.00059 -0.00433 -0.00161
Cl13 -0.00025 0.00066 0.00191
Cl14 -0.00186 -0.00091 -0.00061
Cl15 -0.00058 -0.00124 -0.00205
Cl16 0.00026 0.00105 -0.00350
Cl17 -0.00049 -0.00007 0.00200
Cl18 0.00389 0.01279 0.00246
Cl19 -0.00074 0.00098 -0.00148
Cl20 0.00112 0.00177 -0.00121
Cl21 -0.00432 0.00092 -0.00446
Cl22 -0.00008 0.00040 -0.00102
Cl23 -0.00611 0.00440 -0.00133
Cl24 0.00004 -0.00119 -0.00020
Co1 -0.02417 0.03907 0.02400
Co2 -0.00030 0.00320 -0.00224
Co3 0.00069 -0.00373 0.00197
Co4 -0.00079 0.00240 -0.00045
Rb1 0.00201 0.00064 0.00080
Rb2 0.00048 -0.00169 0.00083
Rb3 0.00015 0.00326 -0.00257
Rb4 0.00086 0.00043 -0.00299
Cs1 -0.00098 0.00161 0.00063
Cs2 -0.00048 0.00124 0.00424
Cs3 0.00143 0.00154 -0.00004
Cs4 -0.00282 -0.00082 -0.00034
Tl1 -0.00214 -0.00105 0.00233
Tl2 0.00090 -0.00443 0.00142
Tl3 -0.00191 0.00293 0.00106
Tl4 -0.00122 0.00050 0.00307

Cl7 moved by 0.00460 -0.01428 0.00003
Cl1 0.00014 -0.00042 0.00272
Cl2 0.00005 -0.00084 -0.00098
Cl3 0.00054 -0.00109 -0.00017
Cl4 0.00252 0.00126 -0.00813
Cl5 0.00169 0.00005 -0.00157
Cl6 0.00002 0.00138 -0.00052
Cl7 -0.04537 0.07072 0.03185
Cl8 0.00111 -0.00039 0.00025
Cl9 0.00044 -0.00227 0.00320
Cl10 0.00425 -0.00432 -0.00217
Cl11 -0.00040 -0.00013 -0.00013
Cl12 0.00081 0.00147 -0.00013
Cl13 -0.00065 0.00053 0.00101
Cl14 -0.00214 -0.00286 -0.00014
Cl15 0.00283 -0.00169 -0.00227
Cl16 0.00086 0.00062 -0.00274
Cl17 -0.00070 -0.00014 0.00251
Cl18 0.00052 -0.00975 -0.00166
Cl19 0.00089 0.00000 -0.00032
Cl20 -0.00115 -0.00061 -0.00144
Cl21 0.00389 -0.00169 0.00406
Cl22 -0.00018 0.00111 -0.00085
Cl23 0.00691 -0.00347 0.00036
Cl24 -0.00014 -0.00150 0.00021
Co1 0.02460 -0.04222 -0.02216
Co2 -0.00080 0.00387 -0.00128
Co3 0.00103 -0.00306 0.00070
Co4 0.00023 0.00316 0.00052
Rb1 0.00001 -0.00055 0.00005
Rb2 -0.00048 0.00199 0.00064
Rb3 0.00099 -0.00411 0.00269
Rb4 -0.00056 0.00190 0.00014
Cs1 0.00141 0.00163 -0.00154
Cs2 -0.00045 -0.00328 -0.00316
Cs3 -0.00201 -0.00031 0.00026
Cs4 0.00029 -0.00198 0.00136
Tl1 -0.00160 0.00029 0.00191
Tl2 -0.00015 0.00152 -0.00124
Tl3 0.00159 -0.00552 -0.00024
Tl4 -0.00084 0.00068 -0.00161

Cl7 moved by -0.00283 -0.00777 0.01252
Cl1 0.00009 -0.00006 0.00278
Cl2 -0.00043 -0.00054 -0.00024
Cl3 0.00087 -0.00159 0.00029
Cl4 -0.00315 0.00399 0.00706
Cl5 -0.00367 0.00005 0.00393
Cl6 0.00012 0.00209 -0.00030
Cl7 0.00674 0.00465 -0.02794
Cl8 0.00056 0.00010 0.00154
Cl9 0.00091 -0.00296 0.00338
Cl10 0.00099 0.00335 -0.00037
Cl11 0.00029 -0.00040 0.00000
Cl12 -0.00177 -0.00193 -0.00201
Cl13 -0.00028 0.00081 0.00147
Cl14 -0.00211 -0.00208 -0.00041
Cl15 0.00076 -0.00130 -0.00231
Cl16 0.00050 0.00069 -0.00310
Cl17 -0.00087 -0.00042 0.00242
Cl18 0.00256 -0.00062 -0.00183
Cl19 0.00053 0.00019 -0.00060
Cl20 -0.00061 -0.00019 -0.00173
Cl21 0.00294 -0.00141 0.00062
Cl22 -0.00003 0.00097 -0.00055
Cl23 0.00054 0.00134 -0.00165
Cl24 -0.00038 -0.00213 0.00031
Co1 -0.00229 -0.00244 0.00571
Co2 -0.00055 0.00363 -0.00220
Co3 0.00044 -0.00323 0.00112
Co4 0.00017 0.00269 0.00025
Rb1 0.00118 0.00008 0.00046
Rb2 -0.00011 0.00052 0.00077
Rb3 -0.00049 -0.00460 0.00555
Rb4 0.00045 0.00071 -0.00203
Cs1 0.00086 0.00308 -0.00122
Cs2 0.00044 0.00130 0.00634
Cs3 0.00032 0.00047 0.00010
Cs4 -0.00209 -0.00225 0.00007
Tl1 -0.00164 0.00010 0.00210
Tl2 0.00007 -0.00124 0.00038
Tl3 -0.00130 -0.00282 0.00327
Tl4 -0.00056 0.00138 -0.00143

Cl7 moved by 0.00283 0.00777 -0.01252
Cl1 0.00004 0.00063 0.00291
Cl2 -0.00002 -0.00077 -0.00074
Cl3 0.00136 -0.00076 -0.00106
Cl4 0.00362 -0.00276 -0.00735
Cl5 0.00247 -0.00192 -0.00082
Cl6 0.00000 0.00148 -0.00060
Cl7 -0.00803 -0.00117 0.02793
Cl8 0.00072 -0.00022 0.00069
Cl9 -0.00211 0.00108 -0.00512
Cl10 0.00031 0.00318 0.00113
Cl11 -0.00035 -0.00007 -0.00102
Cl12 0.00201 -0.00093 0.00030
Cl13 -0.00062 0.00037 0.00145
Cl14 -0.00189 -0.00170 -0.00034
Cl15 0.00149 -0.00163 -0.00201
Cl16 0.00062 0.00097 -0.00314
Cl17 -0.00032 0.00020 0.00210
Cl18 0.00181 0.00345 0.00257
Cl19 -0.00038 0.00080 -0.00122
Cl20 0.00059 0.00135 -0.00091
Cl21 -0.00338 0.00064 -0.00111
Cl22 -0.00023 0.00054 -0.00133
Cl23 0.00036 -0.00044 0.00067
Cl24 0.00029 -0.00055 -0.00030
Co1 0.00502 -0.00392 -0.00631
Co2 -0.00055 0.00345 -0.00132
Co3 0.00127 -0.00355 0.00155
Co4 -0.00072 0.00288 -0.00019
Rb1 0.00084 0.00000 0.00039
Rb2 0.00012 -0.00022 0.00072
Rb3 0.00158 0.00348 -0.00519
Rb4 -0.00015 0.00163 -0.00083
Cs1 -0.00044 0.00015 0.00030
Cs2 -0.00139 -0.00343 -0.00529
Cs3 -0.00090 0.00075 0.00012
Cs4 -0.00044 -0.00056 0.00096
Tl1 -0.00209 -0.00086 0.00214
Tl2 0.00066 -0.00167 -0.00021
Tl3 0.00032 0.00032 -0.00240
Tl4 -0.00149 -0.00019 0.00289

Cl8 moved by 0.01500 -0.00006 -0.00001
Cl1 0.00179 -0.00218 0.00990
Cl2 0.00786 0.00434 0.00048
Cl3 0.00897 -0.00607 -0.00182
Cl4 -0.00030 -0.00019 -0.00058
Cl5 -0.00020 -0.00069 -0.00240
Cl6 0.00056 0.00248 -0.00056
Cl7 -0.00037 0.00099 -0.00024
Cl8 -0.12234 0.01445 -0.03452
Cl9 0.00020 -0.00060 -0.00070
Cl10 0.00047 0.00345 0.00028
Cl11 -0.00026 -0.00042 -0.00058
Cl12 0.00007 -0.00157 -0.00107
Cl13 0.00126 -0.00174 0.00492
Cl14 -0.00185 -0.00231 -0.00029
Cl15 0.00060 -0.00126 -0.00172
Cl16 0.00052 0.00116 -0.00264
Cl17 0.00017 0.00012 0.00222
Cl18 0.00213 0.00072 -0.00128
Cl19 0.00084 0.00213 -0.00045
Cl20 0.00078 0.00015 -0.00063
Cl21 -0.00036 -0.00020 -0.00040
Cl22 0.00573 0.00326 -0.00043
Cl23 0.00013 0.00081 -0.00026
Cl24 0.00035 -0.00209 -0.00014
Co1 0.00215 -0.00220 0.00049
Co2 0.09826 -0.01035 0.03036
Co3 0.00113 -0.00434 0.00076
Co4 -0.00032 0.00327 -0.00179
Rb1 0.00145 -0.00023 -0.00003
Rb2 0.00137 0.00044 0.00059
Rb3 0.00062 0.00061 -0.00024
Rb4 0.00245 0.00246 -0.00197
Cs1 0.00033 0.00193 0.00010
Cs2 -0.00155 -0.00106 0.00114
Cs3 -0.00025 -0.00034 -0.00023
Cs4 -0.00326 -0.00031 0.00097
Tl1 -0.00352 -0.00010 0.00129
Tl2 0.00098 -0.00218 -0.00067
Tl3 0.00009 -0.00174 0.00167
Tl4 -0.00668 -0.00059 0.00043

Cl8 moved by -0.01500 0.00006 0.00001
Cl1 -0.00162 0.00273 -0.00421
Cl2 -0.00840 -0.00570 -0.00146
Cl3 -0.00678 0.00378 0.00102
Cl4 0.00080 0.00137 0.00021
Cl5 -0.00106 -0.00116 0.00556
Cl6 -0.00043 0.00108 -0.00036
Cl7 -0.00106 0.00176 0.00029
Cl8 0.13047 -0.01593 0.03959
Cl9 -0.00135 -0.00133 -0.00092
Cl10 0.00083 0.00310 0.00047
Cl11 0.00019 -0.00005 -0.00044
Cl12 0.00018 -0.00129 -0.00067
Cl13 -0.00214 0.00289 -0.00195
Cl14 -0.00218 -0.00146 -0.00046
Cl15 0.00166 -0.00166 -0.00261
Cl16 0.00060 0.00051 -0.00360
Cl17 -0.00136 -0.00033 0.00228
Cl18 0.00225 0.00214 0.00200
Cl19 -0.00071 -0.00113 -0.00136
Cl20 -0.00079 0.00099 -0.00200
Cl21 -0.00012 -0.00057 -0.00010
Cl22 -0.00580 -0.00168 -0.00144
Cl23 0.00075 0.00011 -0.00072
Cl24 -0.00044 -0.00059 0.00016
Co1 0.00042 -0.00388 -0.00087
Co2 -0.10634 0.01873 -0.03679
Co3 0.00060 -0.00245 0.00192
Co4 -0.00023 0.00231 0.00186
Rb1 0.00061 0.00034 0.00093
Rb2 -0.00133 -0.00010 0.00085
Rb3 0.00055 -0.00135 0.00020
Rb4 -0.00215 -0.00016 -0.00087
Cs1 0.00009 0.00130 -0.00101
Cs2 0.00062 -0.00098 0.00000
Cs3 -0.00033 0.00156 0.00044
Cs4 0.00073 -0.00248 0.00005
Tl1 -0.00023 -0.00067 0.00295
Tl2 -0.00025 -0.00074 0.00085
Tl3 -0.00091 -0.00075 -0.00079
Tl4 0.00464 0.00172 0.00101

Cl8 moved by -0.00460 0.01428 -0.00003
Cl1 -0.00274 -0.00010 -0.00300
Cl2 0.00121 -0.00215 -0.00020
Cl3 -0.00608 0.00164 0.00079
Cl4 0.00019 0.00356 0.00152
Cl5 -0.00071 -0.00157 0.00276
Cl6 0.00015 0.00218 -0.00052
Cl7 -0.00112 0.00173 0.00037
Cl8 0.05431 -0.02168 0.02194
Cl9 -0.00083 -0.00118 -0.00051
Cl10 0.00069 0.00318 0.00004
Cl11 -0.00017 0.00030 -0.00054
Cl12 0.00012 -0.00134 -0.00075
Cl13 -0.00251 0.00240 -0.00183
Cl14 -0.00198 -0.00150 -0.00089
Cl15 0.00144 -0.00159 -0.00246
Cl16 0.00060 0.00087 -0.00309
Cl17 -0.00078 -0.00001 0.00204
Cl18 0.00182 0.00124 0.00179
Cl19 0.00126 0.00152 -0.00056
Cl20 -0.00053 0.00090 -0.00190
Cl21 -0.00020 -0.00002 -0.00050
Cl22 -0.00172 -0.00100 -0.00118
Cl23 0.00082 0.00018 -0.00003
Cl24 0.00008 0.00006 0.00026
Co1 0.00117 -0.00342 -0.00238
Co2 -0.04721 0.01663 -0.01746
Co3 0.00109 -0.00423 0.00114
Co4 -0.00038 0.00224 0.00171
Rb1 0.00144 0.00159 0.00183
Rb2 0.00053 0.00280 -0.00128
Rb3 0.00086 -0.00157 0.00034
Rb4 -0.00037 0.00159 -0.00118
Cs1 0.00033 0.00137 -0.00112
Cs2 -0.00018 -0.00072 0.00056
Cs3 -0.00070 0.00018 0.00007
Cs4 0.00014 -0.00212 0.00019
Tl1 -0.00092 -0.00021 0.00245
Tl2 -0.00011 -0.00097 0.00045
Tl3 -0.00044 -0.00147 0.00048
Tl4 0.00143 0.00068 0.00065

Cl8 moved by 0.00460 -0.01428 0.00003
Cl1 0.00287 0.00061 0.00868
Cl2 -0.00161 0.00089 -0.00076
Cl3 0.00825 -0.00396 -0.00158
Cl4 0.00032 -0.00249 -0.00195
Cl5 -0.00054 -0.00028 0.00035
Cl6 -0.00002 0.00138 -0.00041
Cl7 -0.00031 0.00102 -0.00033
Cl8 -0.05209 0.02218 -0.01929
Cl9 -0.00032 -0.00076 -0.00112
Cl10 0.00061 0.00337 0.00073
Cl11 0.00010 -0.00076 -0.00047
Cl12 0.00013 -0.00152 -0.00099
Cl13 0.00168 -0.00125 0.00483
Cl14 -0.00205 -0.00226 0.00014
Cl15 0.00083 -0.00133 -0.00185
Cl16 0.00053 0.00081 -0.00315
Cl17 -0.00041 -0.00020 0.00247
Cl18 0.00258 0.00162 -0.00108
Cl19 -0.00110 -0.00053 -0.00124
Cl20 0.00051 0.00021 -0.00073
Cl21 -0.00028 -0.00074 0.00000
Cl22 0.00146 0.00253 -0.00069
Cl23 0.00005 0.00075 -0.00097
Cl24 -0.00017 -0.00275 -0.00025
Co1 0.00140 -0.00267 0.00204
Co2 0.04509 -0.01001 0.01351
Co3 0.00062 -0.00255 0.00154
Co4 -0.00016 0.00334 -0.00165
Rb1 0.00060 -0.00152 -0.00097
Rb2 -0.00047 -0.00247 0.00270
Rb3 0.00031 0.00084 -0.00038
Rb4 0.00063 0.00064 -0.00161
Cs1 0.00009 0.00186 0.00021
Cs2 -0.00074 -0.00132 0.00059
Cs3 0.00012 0.00104 0.00014
Cs4 -0.00269 -0.00069 0.00082
Tl1 -0.00282 -0.00056 0.00179
Tl2 0.00085 -0.00194 -0.00028
Tl3 -0.00039 -0.00103 0.00040
Tl4 -0.00347 0.00050 0.00081

Cl8 moved by -0.00283 -0.00777 0.01252
Cl1 0.00590 -0.00138 0.00978
Cl2 -0.00227 -0.00067 -0.00264
Cl3 0.00229 -0.00104 -0.00172
Cl4 0.00041 0.00005 -0.00114
Cl5 -0.00302 -0.00121 0.00925
Cl6 -0.00011 0.00136 -0.00042
Cl7 -0.00147 0.00181 0.00046
Cl8 -0.01446 0.01459 -0.02896
Cl9 -0.00046 -0.00072 -0.00098
Cl10 0.00034 0.00184 0.00090
Cl11 0.00007 -0.00052 -0.00054
Cl12 0.00046 -0.00038 -0.00010
Cl13 0.00170 -0.00125 0.00397
Cl14 -0.00217 -0.00238 0.00043
Cl15 0.00136 -0.00172 -0.00182
Cl16 0.00070 0.00102 -0.00297
Cl17 -0.00082 -0.00029 0.00207
Cl18 0.00176 0.00265 0.00162
Cl19 -0.00049 -0.00030 -0.00144
Cl20 0.00058 0.00012 -0.00070
Cl21 -0.00023 -0.00089 -0.00001
Cl22 -0.00090 0.00103 -0.00135
Cl23 0.00057 0.00088 -0.00039
Cl24 -0.00026 -0.00200 -0.00014
Co1 0.00104 -0.00470 0.00011
Co2 0.01502 -0.00280 0.00965
Co3 0.00061 -0.00275 0.00148
Co4 -0.00032 0.00370 -0.00125
Rb1 0.00119 -0.00006 0.00246
Rb2 -0.00150 -0.00305 0.00482
Rb3 0.00033 0.00052 -0.00010
Rb4 -0.00036 0.00046 -0.00032
Cs1 0.00041 0.00121 -0.00050
Cs2 -0.00021 -0.00108 0.00061
Cs3 -0.00021 0.00095 0.00014
Cs4 -0.00141 -0.00147 0.00087
Tl1 -0.00293 -0.00071 0.00172
Tl2 0.00052 -0.00180 -0.00112
Tl3 -0.00069 0.00007 -0.00294
Tl4 -0.00091 0.00092 0.00121

Cl8 moved by 0.00283 0.00777 -0.01252
Cl1 -0.00589 0.00197 -0.00413
Cl2 0.00188 -0.00062 0.00165
Cl3 -0.00001 -0.00135 0.00095
Cl4 0.00011 0.00112 0.00075
Cl5 0.00168 -0.00063 -0.00593
Cl6 0.00022 0.00222 -0.00049
Cl7 0.00003 0.00096 -0.00041
Cl8 0.01530 -0.01465 0.03096
Cl9 -0.00068 -0.00121 -0.00067
Cl10 0.00096 0.00469 -0.00014
Cl11 -0.00013 0.00004 -0.00049
Cl12 -0.00020 -0.00246 -0.00161
Cl13 -0.00255 0.00239 -0.00100
Cl14 -0.00181 -0.00140 -0.00117
Cl15 0.00089 -0.00123 -0.00251
Cl16 0.00042 0.00064 -0.00328
Cl17 -0.00036 0.00007 0.00245
Cl18 0.00262 0.00021 -0.00091
Cl19 0.00066 0.00130 -0.00036
Cl20 -0.00059 0.00106 -0.00194
Cl21 -0.00025 0.00013 -0.00048
Cl22 0.00064 0.00048 -0.00052
Cl23 0.00031 0.00002 -0.00058
Cl24 0.00017 -0.00070 0.00015
Co1 0.00154 -0.00138 -0.00048
Co2 -0.01579 0.00969 -0.01287
Co3 0.00111 -0.00404 0.00120
Co4 -0.00024 0.00187 0.00131
Rb1 0.00088 0.00018 -0.00156
Rb2 0.00172 0.00365 -0.00370
Rb3 0.00085 -0.00125 0.00005
Rb4 0.00059 0.00168 -0.00242
Cs1 0.00001 0.00202 -0.00040
Cs2 -0.00070 -0.00096 0.00055
Cs3 -0.00037 0.00027 0.00007
Cs4 -0.00112 -0.00134 0.00014
Tl1 -0.00081 -0.00005 0.00251
Tl2 0.00022 -0.00111 0.00130
Tl3 -0.00015 -0.00255 0.00378
Tl4 -0.00117 0.00028 0.00024

Cl9 moved by 0.01500 -0.00006 -0.00001
Cl1 0.00049 0.00011 0.00171
Cl2 -0.00033 -0.00097 -0.00062
Cl3 0.00496 -0.00265 -0.00438
Cl4 0.00028 0.00072 -0.00031
Cl5 0.00015 -0.00105 0.00182
Cl6 -0.00019 0.00116 -0.00052
Cl7 -0.00032 0.00043 0.00135
Cl8 0.00141 -0.00008 0.00141
Cl9 -0.03121 -0.00659 0.00124
Cl10 0.00062 0.00291 0.00042
Cl11 0.00075 -0.00017 -0.00066
Cl12 0.00031 -0.00167 -0.00068
Cl13 -0.00051 0.00098 0.00140
Cl14 -0.00194 -0.00142 -0.00023
Cl15 0.00129 -0.00127 -0.00234
Cl16 0.00145 0.00057 -0.00360
Cl17 -0.00107 -0.00034 0.00226
Cl18 0.00199 0.00170 0.00066
Cl19 0.00387 -0.00193 0.00215
Cl20 -0.00011 0.00052 -0.00129
Cl21 -0.00014 -0.00053 0.00006
Cl22 -0.00100 0.00273 0.00168
Cl23 0.00106 0.00042 -0.00372
Cl24 -0.00091 0.00224 -0.00214
Co1 0.00190 -0.00311 -0.00035
Co2 -0.00157 0.00506 -0.00091
Co3 -0.00025 -0.00182 0.00197
Co4 -0.00035 0.00233 0.00026
Rb1 0.01042 0.00274 0.00111
Rb2 -0.00008 -0.00003 0.00036
Rb3 0.00047 -0.00053 0.00028
Rb4 0.00004 0.00095 -0.00153
Cs1 0.00773 0.00449 0.00011
Cs2 0.00053 -0.00310 0.00040
Cs3 -0.00007 0.00071 0.00026
Cs4 -0.00129 -0.00154 0.00040
Tl1 -0.00195 -0.00035 0.00212
Tl2 0.00127 -0.00217 0.00030
Tl3 -0.00094 -0.00066 -0.00007
Tl4 0.00323 0.00122 -0.00041

Cl9 moved by -0.01500 0.00006 0.00001
Cl1 -0.00036 0.00045 0.00397
Cl2 -0.00011 -0.00035 -0.00036
Cl3 -0.00271 0.00030 0.00353
Cl4 0.00024 0.00044 -0.00007
Cl5 -0.00142 -0.00082 0.00133
Cl6 0.00031 0.00242 -0.00039
Cl7 -0.00110 0.00232 -0.00129
Cl8 -0.00014 -0.00004 0.00082
Cl9 0.03032 0.00480 -0.00326
Cl10 0.00068 0.00362 0.00034
Cl11 -0.00082 -0.00030 -0.00037
Cl12 -0.00006 -0.00118 -0.00104
Cl13 -0.00039 0.00020 0.00151
Cl14 -0.00206 -0.00236 -0.00051
Cl15 0.00096 -0.00167 -0.00198
Cl16 -0.00032 0.00111 -0.00264
Cl17 -0.00012 0.00013 0.00223
Cl18 0.00239 0.00117 0.00007
Cl19 -0.00374 0.00296 -0.00403
Cl20 0.00009 0.00065 -0.00136
Cl21 -0.00034 -0.00023 -0.00055
Cl22 0.00079 -0.00116 -0.00351
Cl23 -0.00019 0.00048 0.00278
Cl24 0.00077 -0.00500 0.00217
Co1 0.00067 -0.00296 -0.00004
Co2 0.00048 0.00202 -0.00261
Co3 0.00196 -0.00498 0.00072
Co4 -0.00021 0.00325 -0.00018
Rb1 -0.00903 -0.00289 -0.00027
Rb2 0.00008 0.00033 0.00112
Rb3 0.00071 -0.00021 -0.00032
Rb4 0.00027 0.00140 -0.00133
Cs1 -0.00686 -0.00107 -0.00094
Cs2 -0.00147 0.00106 0.00076
Cs3 -0.00051 0.00052 -0.00006
Cs4 -0.00124 -0.00128 0.00061
Tl1 -0.00178 -0.00042 0.00211
Tl2 -0.00053 -0.00076 -0.00012
Tl3 0.00012 -0.00182 0.00092
Tl4 -0.00532 -0.00012 0.00225

Cl9 moved by -0.00460 0.01428 -0.00003
Cl1 -0.00105 0.00050 0.00566
Cl2 -0.00059 -0.00061 -0.00005
Cl3 -0.00088 -0.00155 0.00170
Cl4 0.00055 0.00091 -0.00089
Cl5 -0.00092 -0.00067 0.00092
Cl6 -0.00007 0.00325 -0.00041
Cl7 -0.00192 0.00261 -0.00233
Cl8 0.00075 -0.00015 0.00132
Cl9 0.00324 -0.03288 0.01316
Cl10 0.00077 0.00485 0.00041
Cl11 -0.00012 -0.00007 -0.00052
Cl12 0.00000 -0.00159 -0.00102
Cl13 0.00010 0.00106 0.00130
Cl14 -0.00163 -0.00160 -0.00036
Cl15 0.00134 -0.00144 -0.00235
Cl16 -0.00013 0.00062 -0.00304
Cl17 -0.00066 -0.00089 0.00289
Cl18 0.00250 0.00087 0.00054
Cl19 -0.00330 0.00121 -0.00332
Cl20 0.00008 0.00106 -0.00169
Cl21 -0.00034 -0.00016 -0.00045
Cl22 0.00149 0.00168 0.00369
Cl23 0.00046 -0.00057 0.00002
Cl24 0.00377 0.00718 -0.00495
Co1 0.00112 -0.00247 0.00103
Co2 -0.00007 0.00371 -0.00294
Co3 0.00131 -0.00449 0.00123
Co4 -0.00063 0.00215 0.00051
Rb1 0.00049 0.00044 0.00033
Rb2 -0.00040 0.00032 0.00054
Rb3 0.00049 -0.00035 0.00036
Rb4 0.00015 0.00018 -0.00156
Cs1 0.00122 0.00270 -0.00050
Cs2 -0.00266 0.00593 0.00160
Cs3 -0.00005 0.00026 0.00069
Cs4 -0.00140 -0.00195 0.00031
Tl1 -0.00138 -0.00044 0.00170
Tl2 -0.00005 0.00454 0.00031
Tl3 0.00004 -0.00229 0.00124
Tl4 -0.00165 0.00812 -0.01512

Cl9 moved by 0.00460 -0.01428 0.00003
Cl1 0.00117 0.00006 0.00008
Cl2 0.00014 -0.00070 -0.00093
Cl3 0.00306 -0.00075 -0.00246
Cl4 -0.00003 0.00025 0.00051
Cl5 -0.00034 -0.00118 0.00223
Cl6 0.00019 0.00030 -0.00051
Cl7 0.00051 0.00012 0.00242
Cl8 0.00053 0.00003 0.00092
Cl9 -0.00456 0.03125 -0.01488
Cl10 0.00054 0.00171 0.00036
Cl11 0.00005 -0.00041 -0.00051
Cl12 0.00025 -0.00126 -0.00071
Cl13 -0.00100 0.00012 0.00161
Cl14 -0.00237 -0.00218 -0.00038
Cl15 0.00092 -0.00149 -0.00198
Cl16 0.00124 0.00105 -0.00320
Cl17 -0.00053 0.00068 0.00161
Cl18 0.00189 0.00200 0.00019
Cl19 0.00345 -0.00024 0.00148
Cl20 -0.00011 0.00009 -0.00095
Cl21 -0.00014 -0.00060 -0.00004
Cl22 -0.00174 -0.00008 -0.00556
Cl23 0.00042 0.00148 -0.00101
Cl24 -0.00380 -0.00982 0.00485
Co1 0.00144 -0.00361 -0.00142
Co2 -0.00102 0.00335 -0.00061
Co3 0.00041 -0.00228 0.00145
Co4 0.00008 0.00343 -0.00044
Rb1 0.00159 -0.00034 0.00054
Rb2 0.00039 -0.00002 0.00093
Rb3 0.00070 -0.00039 -0.00042
Rb4 0.00014 0.00217 -0.00129
Cs1 -0.00083 0.00050 -0.00040
Cs2 0.00190 -0.00852 -0.00051
Cs3 -0.00052 0.00097 -0.00048
Cs4 -0.00113 -0.00086 0.00070
Tl1 -0.00234 -0.00033 0.00253
Tl2 0.00071 -0.00713 0.00004
Tl3 -0.00089 -0.00022 -0.00039
Tl4 -0.00036 -0.00714 0.01662

Cl9 moved by -0.00283 -0.00777 0.01252
Cl1 -0.00018 0.00048 0.00412
Cl2 -0.00015 -0.00018 -0.00049
Cl3 -0.00404 0.00123 0.00251
Cl4 -0.00005 -0.00019 0.00191
Cl5 -0.00056 -0.00112 0.00117
Cl6 0.00012 0.00080 -0.00102
Cl7 0.00238 -0.00174 0.00402
Cl8 0.00039 0.00029 0.00095
Cl9 0.01015 0.03086 -0.08839
Cl10 0.00098 0.00324 0.00053
Cl11 -0.00019 -0.00047 -0.00087
Cl12 0.00023 -0.00141 -0.00056
Cl13 -0.00079 0.00012 0.00088
Cl14 -0.00206 -0.00201 -0.00051
Cl15 0.00094 -0.00174 -0.00195
Cl16 0.00003 0.00123 -0.00385
Cl17 -0.00052 0.00084 -0.00100
Cl18 0.00303 0.00249 0.00160
Cl19 0.00545 -0.00145 0.00022
Cl20 -0.00020 0.00008 -0.00104
Cl21 0.00003 -0.00073 0.00094
Cl22 0.00293 0.00928 0.00422
Cl23 -0.00347 0.00157 0.00802
Cl24 -0.00525 -0.01819 0.00459
Co1 0.00032 -0.00310 -0.00464
Co2 0.00000 0.00173 -0.00324
Co3 0.00075 -0.00241 0.00339
Co4 -0.00004 0.00347 0.00021
Rb1 -0.00052 -0.00050 0.00153
Rb2 -0.00037 0.00011 -0.00034
Rb3 0.00105 0.00009 -0.00146
Rb4 0.00015 0.00259 -0.00081
Cs1 -0.00333 -0.00062 0.00050
Cs2 0.00018 -0.00189 0.00166
Cs3 -0.00057 0.00141 -0.00150
Cs4 -0.00138 -0.00193 0.00013
Tl1 -0.00153 -0.00048 0.00122
Tl2 0.00128 -0.00616 -0.00053
Tl3 -0.00218 -0.00052 -0.00031
Tl4 -0.00301 -0.01509 0.06821

Cl9 moved by 0.00283 0.00777 -0.01252
Cl1 0.00032 0.00009 0.00153
Cl2 -0.00029 -0.00113 -0.00048
Cl3 0.00639 -0.00361 -0.00334
Cl4 0.00057 0.00135 -0.00230
Cl5 -0.00070 -0.00073 0.00198
Cl6 0.00000 0.00277 0.00012
Cl7 -0.00371 0.00440 -0.00388
Cl8 0.00088 -0.00041 0.00128
Cl9 -0.01130 -0.03366 0.09131
Cl10 0.00031 0.00328 0.00023
Cl11 0.00013 0.00000 -0.00015
Cl12 0.00002 -0.00144 -0.00117
Cl13 -0.00010 0.00106 0.00205
Cl14 -0.00194 -0.00177 -0.00024
Cl15 0.00132 -0.00119 -0.00237
Cl16 0.00109 0.00043 -0.00239
Cl17 -0.00067 -0.00109 0.00570
Cl18 0.00136 0.00039 -0.00087
Cl19 -0.00540 0.00246 -0.00204
Cl20 0.00018 0.00107 -0.00160
Cl21 -0.00051 -0.00003 -0.00144
Cl22 -0.00326 -0.00795 -0.00615
Cl23 0.00420 -0.00061 -0.00878
Cl24 0.00534 0.01603 -0.00468
Co1 0.00224 -0.00298 0.00426
Co2 -0.00109 0.00533 -0.00027
Co3 0.00096 -0.00437 -0.00074
Co4 -0.00051 0.00211 -0.00015
Rb1 0.00251 0.00057 -0.00070
Rb2 0.00037 0.00019 0.00183
Rb3 0.00013 -0.00082 0.00143
Rb4 0.00016 -0.00026 -0.00206
Cs1 0.00377 0.00385 -0.00138
Cs2 -0.00108 -0.00018 -0.00053
Cs3 0.00001 -0.00018 0.00172
Cs4 -0.00116 -0.00087 0.00088
Tl1 -0.00221 -0.00029 0.00302
Tl2 -0.00056 0.00323 0.00076
Tl3 0.00133 -0.00196 0.00119
Tl4 0.00091 0.01694 -0.07161

Cl10 moved by 0.01500 -0.00006 -0.00001
Cl1 0.00087 0.00157 0.00116
Cl2 -0.00037 -0.00055 -0.00048
Cl3 0.00094 -0.00110 -0.00073
Cl4 0.00043 0.00055 -0.00074
Cl5 -0.00204 0.00259 -0.00186
Cl6 0.00066 0.00245 0.00027
Cl7 0.00073 -0.00190 -0.00128
Cl8 0.00046 -0.00008 0.00071
Cl9 -0.00060 -0.00086 -0.00036
Cl10 -0.02299 -0.01855 -0.00483
Cl11 0.00000 -0.00021 -0.00015
Cl12 -0.00056 -0.00252 -0.00114
Cl13 0.00019 0.00062 0.00107
Cl14 0.00209 -0.00455 -0.00038
Cl15 0.00668 -0.00011 -0.00190
Cl16 0.00099 0.00098 -0.00299
Cl17 -0.00043 -0.00018 0.00243
Cl18 0.00184 0.00104 0.00014
Cl19 0.00029 0.00055 -0.00067
Cl20 0.00412 0.00076 -0.00105
Cl21 -0.00147 0.00082 0.00385
Cl22 0.00008 0.00056 -0.00061
Cl23 0.00088 0.00105 -0.00074
Cl24 -0.00012 -0.00141 0.00013
Co1 0.00075 -0.00231 0.00073
Co2 -0.00021 0.00349 -0.00064
Co3 0.00028 -0.00391 0.00089
Co4 -0.00330 0.00403 0.00047
Rb1 0.00049 -0.00045 0.00067
Rb2 0.00103 0.00035 0.00130
Rb3 0.00025 -0.00003 0.00137
Rb4 0.00188 0.00154 -0.00350
Cs1 0.00044 0.00159 -0.00055
Cs2 0.00060 -0.00131 0.00079
Cs3 -0.00060 0.00019 -0.00040
Cs4 -0.00130 -0.00168 0.00043
Tl1 -0.00267 -0.00057 0.00206
Tl2 0.00025 -0.00266 0.00024
Tl3 0.01050 0.01936 0.00621
Tl4 -0.00107 0.00085 0.00009

Cl10 moved by -0.01500 0.00006 0.00001
Cl1 -0.00074 -0.00103 0.00455
Cl2 -0.00008 -0.00077 -0.00049
Cl3 0.00129 -0.00124 -0.00006
Cl4 0.00009 0.00061 0.00036
Cl5 0.00074 -0.00449 0.00505
Cl6 -0.00055 0.00112 -0.00119
Cl7 -0.00215 0.00469 0.00134
Cl8 0.00082 -0.00004 0.00154
Cl9 -0.00055 -0.00107 -0.00129
Cl10 0.02457 0.02493 0.00562
Cl11 -0.00007 -0.00026 -0.00088
Cl12 0.00081 -0.00033 -0.00059
Cl13 -0.00109 0.00055 0.00184
Cl14 -0.00600 0.00069 -0.00037
Cl15 -0.00433 -0.00277 -0.00241
Cl16 0.00013 0.00070 -0.00326
Cl17 -0.00076 -0.00003 0.00209
Cl18 0.00254 0.00183 0.00059
Cl19 -0.00014 0.00044 -0.00114
Cl20 -0.00426 0.00039 -0.00159
Cl21 0.00096 -0.00161 -0.00440
Cl22 -0.00034 0.00096 -0.00126
Cl23 -0.00001 -0.00015 -0.00024
Cl24 0.00003 -0.00127 -0.00012
Co1 0.00182 -0.00376 -0.00110
Co2 -0.00089 0.00358 -0.00289
Co3 0.00145 -0.00288 0.00179
Co4 0.00275 0.00155 -0.00038
Rb1 0.00155 0.00053 0.00019
Rb2 -0.00101 -0.00008 0.00022
Rb3 0.00092 -0.00071 -0.00142
Rb4 -0.00157 0.00079 0.00057
Cs1 -0.00003 0.00164 -0.00035
Cs2 -0.00159 -0.00068 0.00029
Cs3 0.00003 0.00104 0.00061
Cs4 -0.00122 -0.00112 0.00058
Tl1 -0.00107 -0.00019 0.00217
Tl2 0.00048 -0.00023 -0.00006
Tl3 -0.01156 -0.02164 -0.00529
Tl4 -0.00098 0.00032 0.00137

Cl10 moved by -0.00460 0.01428 -0.00003
Cl1 0.00143 0.00175 -0.00002
Cl2 -0.00014 -0.00055 -0.00092
Cl3 0.00053 -0.00089 -0.00117
Cl4 -0.00007 0.00079 0.00067
Cl5 0.00292 0.00945 -0.00990
Cl6 0.00118 0.00235 0.00083
Cl7 -0.00665 0.00819 0.00288
Cl8 0.00086 -0.00011 -0.00037
Cl9 -0.00089 0.00045 -0.00016
Cl10 -0.01373 -0.07163 -0.01107
Cl11 -0.00003 -0.00009 0.00054
Cl12 -0.00079 -0.00477 -0.00153
Cl13 -0.00074 0.00002 0.00173
Cl14 -0.00723 -0.00031 -0.00026
Cl15 0.00378 -0.00279 -0.00236
Cl16 0.00191 0.00127 -0.00256
Cl17 -0.00072 -0.00030 0.00203
Cl18 0.00213 0.00293 -0.00005
Cl19 0.00058 0.00030 -0.00039
Cl20 0.00023 -0.00031 -0.00131
Cl21 0.00193 0.00016 0.00959
Cl22 -0.00024 0.00095 -0.00124
Cl23 0.00008 0.00293 -0.00166
Cl24 -0.00004 -0.00082 0.00041
Co1 0.00281 -0.00634 -0.00150
Co2 -0.00017 0.00321 0.00099
Co3 -0.00005 -0.00405 -0.00005
Co4 0.00048 0.00559 -0.00026
Rb1 -0.00018 -0.00056 0.00042
Rb2 0.00028 0.00063 0.00246
Rb3 0.00117 0.00077 -0.00007
Rb4 0.00053 0.00275 -0.00242
Cs1 0.00060 -0.00020 -0.00087
Cs2 -0.00165 0.00185 -0.00067
Cs3 -0.00088 0.00023 -0.00037
Cs4 -0.00132 -0.00212 0.00013
Tl1 -0.00188 -0.00064 0.00266
Tl2 -0.00097 -0.00506 0.00066
Tl3 0.01595 0.05497 0.01464
Tl4 -0.00099 0.00002 0.00056

Cl10 moved by 0.00460 -0.01428 0.00003
Cl1 -0.00133 -0.00119 0.00575
Cl2 -0.00031 -0.00076 -0.00004
Cl3 0.00170 -0.00145 0.00039
Cl4 0.00059 0.00037 -0.00104
Cl5 -0.00410 -0.01114 0.01277
Cl6 -0.00105 0.00123 -0.00175
Cl7 0.00507 -0.00527 -0.00278
Cl8 0.00042 -0.00002 0.00260
Cl9 -0.00024 -0.00241 -0.00150
Cl10 0.01366 0.07506 0.01096
Cl11 -0.00004 -0.00037 -0.00156
Cl12 0.00101 0.00179 -0.00022
Cl13 -0.00016 0.00117 0.00120
Cl14 0.00334 -0.00348 -0.00049
Cl15 -0.00154 -0.00015 -0.00196
Cl16 -0.00081 0.00040 -0.00369
Cl17 -0.00047 0.00009 0.00248
Cl18 0.00226 -0.00007 0.00078
Cl19 -0.00043 0.00069 -0.00142
Cl20 -0.00021 0.00147 -0.00134
Cl21 -0.00239 -0.00098 -0.00998
Cl22 -0.00001 0.00056 -0.00063
Cl23 0.00079 -0.00205 0.00071
Cl24 -0.00005 -0.00187 -0.00041
Co1 -0.00024 0.00026 0.00111
Co2 -0.00093 0.00386 -0.00451
Co3 0.00177 -0.00275 0.00273
Co4 -0.00103 -0.00005 0.00032
Rb1 0.00221 0.00066 0.00043
Rb2 -0.00026 -0.00037 -0.00093
Rb3 -0.00001 -0.00150 0.00006
Rb4 -0.00022 -0.00041 -0.00045
Cs1 -0.00018 0.00343 -0.00003
Cs2 0.00063 -0.00381 0.00171
Cs3 0.00031 0.00100 0.00059
Cs4 -0.00121 -0.00068 0.00088
Tl1 -0.00185 -0.00013 0.00158
Tl2 0.00172 0.00212 -0.00050
Tl3 -0.01534 -0.05439 -0.01273
Tl4 -0.00106 0.00116 0.00092

Cl10 moved by -0.00283 -0.00777 0.01252
Cl1 -0.00211 -0.00266 0.00613
Cl2 -0.00023 -0.00098 0.00025
Cl3 0.00143 -0.00143 0.00037
Cl4 0.00016 0.00068 0.00016
Cl5 -0.00356 -0.01300 0.00951
Cl6 0.00023 0.00226 -0.00058
Cl7 0.00046 0.00056 -0.00111
Cl8 0.00050 -0.00037 0.00237
Cl9 -0.00035 -0.00176 -0.00118
Cl10 0.01208 0.03970 -0.01384
Cl11 -0.00012 -0.00023 -0.00045
Cl12 0.00057 -0.00001 -0.00139
Cl13 -0.00065 0.00091 0.00123
Cl14 -0.00108 -0.00165 -0.00119
Cl15 -0.00094 -0.00131 -0.00296
Cl16 -0.00005 0.00061 -0.00341
Cl17 -0.00045 -0.00008 0.00258
Cl18 0.00223 0.00084 0.00046
Cl19 0.00008 0.00051 -0.00076
Cl20 -0.00156 0.00096 -0.00177
Cl21 0.00145 0.00379 0.00262
Cl22 0.00008 0.00045 -0.00053
Cl23 0.00042 -0.00053 -0.00009
Cl24 0.00011 -0.00116 0.00003
Co1 0.00105 -0.00199 -0.00026
Co2 -0.00075 0.00413 -0.00436
Co3 0.00094 -0.00356 0.00151
Co4 0.00045 0.00123 0.00071
Rb1 0.00200 0.00068 0.00041
Rb2 -0.00043 0.00048 0.00054
Rb3 0.00178 -0.00115 -0.00126
Rb4 -0.00141 -0.00004 0.00199
Cs1 -0.00005 0.00272 -0.00012
Cs2 -0.00006 -0.00263 0.00201
Cs3 -0.00050 0.00044 0.00014
Cs4 -0.00119 -0.00161 0.00026
Tl1 -0.00141 -0.00016 0.00209
Tl2 0.00082 -0.00007 0.00043
Tl3 -0.00839 -0.02542 -0.00095
Tl4 -0.00154 0.00085 0.00038

Cl10 moved by 0.00283 0.00777 -0.01252
Cl1 0.00216 0.00314 -0.00034
Cl2 -0.00022 -0.00034 -0.00123
Cl3 0.00079 -0.00091 -0.00115
Cl4 0.00037 0.00047 -0.00057
Cl5 0.00237 0.01145 -0.00650
Cl6 -0.00010 0.00132 -0.00031
Cl7 -0.00185 0.00216 0.00113
Cl8 0.00077 0.00024 -0.00014
Cl9 -0.00079 -0.00018 -0.00047
Cl10 -0.01097 -0.03358 0.01458
Cl11 0.00007 -0.00024 -0.00058
Cl12 -0.00031 -0.00284 -0.00033
Cl13 -0.00025 0.00027 0.00170
Cl14 -0.00293 -0.00210 0.00044
Cl15 0.00317 -0.00163 -0.00135
Cl16 0.00115 0.00105 -0.00285
Cl17 -0.00074 -0.00013 0.00194
Cl18 0.00214 0.00201 0.00027
Cl19 0.00008 0.00049 -0.00106
Cl20 0.00153 0.00022 -0.00089
Cl21 -0.00192 -0.00450 -0.00319
Cl22 -0.00033 0.00107 -0.00134
Cl23 0.00047 0.00141 -0.00087
Cl24 -0.00020 -0.00152 -0.00002
Co1 0.00150 -0.00405 -0.00009
Co2 -0.00034 0.00295 0.00082
Co3 0.00078 -0.00324 0.00117
Co4 -0.00099 0.00433 -0.00064
Rb1 0.00002 -0.00059 0.00044
Rb2 0.00048 -0.00023 0.00103
Rb3 -0.00060 0.00040 0.00122
Rb4 0.00184 0.00235 -0.00510
Cs1 0.00047 0.00050 -0.00079
Cs2 -0.00093 0.00065 -0.00093
Cs3 -0.00007 0.00079 0.00008
Cs4 -0.00135 -0.00119 0.00075
Tl1 -0.00231 -0.00061 0.00216
Tl2 -0.00008 -0.00282 -0.00026
Tl3 0.00763 0.02313 0.00218
Tl4 -0.00050 0.00033 0.00108

Cl11 moved by 0.01500 -0.00006 -0.00001
Cl1 0.00001 0.00059 0.00331
Cl2 0.00020 0.00001 -0.00063
Cl3 0.00188 0.00025 -0.00003
Cl4 0.00199 -0.00163 0.00297
Cl5 -0.00074 -0.00066 0.00144
Cl6 0.00789 0.00654 0.00076
Cl7 -0.00118 0.00162 0.00045
Cl8 0.00042 -0.00028 0.00106
Cl9 0.00021 -0.00081 -0.00072
Cl10 0.00069 0.00329 0.00029
Cl11 -0.12759 0.01477 -0.03914
Cl12 -0.00014 -0.00126 -0.00106
Cl13 -0.00103 -0.00039 0.00095
Cl14 -0.00212 -0.00231 -0.00147
Cl15 0.00143 -0.00176 -0.00239
Cl16 0.00219 -0.00138 0.00365
Cl17 0.00021 0.00023 0.00221
Cl18 0.00235 0.00100 0.00032
Cl19 0.00847 -0.00497 -0.00247
Cl20 -0.00029 0.00092 -0.00110
Cl21 -0.00001 -0.00019 -0.00329
Cl22 0.00032 -0.00006 -0.00108
Cl23 0.00120 0.00001 0.00021
Cl24 0.00471 0.00086 0.00043
Co1 0.00126 -0.00246 -0.00189
Co2 -0.00027 0.00264 -0.00226
Co3 0.10517 -0.01811 0.03728
Co4 0.00048 0.00346 0.00083
Rb1 0.00112 0.00105 0.00017
Rb2 0.00013 0.00046 0.00130
Rb3 0.00087 -0.00078 -0.00073
Rb4 -0.00178 0.00208 -0.00104
Cs1 0.00179 0.00240 -0.00106
Cs2 -0.00035 -0.00197 0.00025
Cs3 -0.00133 0.00051 0.00078
Cs4 0.00122 0.00087 -0.00064
Tl1 -0.00124 -0.00103 0.00141
Tl2 -0.00127 -0.00119 -0.00083
Tl3 -0.00004 -0.00194 0.00139
Tl4 -0.00679 -0.00037 0.00041

Cl11 moved by -0.01500 0.00006 0.00001
Cl1 0.00013 -0.00004 0.00237
Cl2 -0.00066 -0.00132 -0.00034
Cl3 0.00037 -0.00260 -0.00076
Cl4 -0.00150 0.00283 -0.00342
Cl5 -0.00052 -0.00120 0.00171
Cl6 -0.00768 -0.00293 -0.00165
Cl7 -0.00025 0.00114 -0.00041
Cl8 0.00086 0.00015 0.00118
Cl9 -0.00136 -0.00113 -0.00090
Cl10 0.00061 0.00326 0.00047
Cl11 0.12079 -0.01389 0.03521
Cl12 0.00039 -0.00159 -0.00066
Cl13 0.00015 0.00156 0.00197
Cl14 -0.00189 -0.00145 0.00072
Cl15 0.00084 -0.00116 -0.00193
Cl16 -0.00111 0.00305 -0.00991
Cl17 -0.00140 -0.00045 0.00229
Cl18 0.00205 0.00186 0.00041
Cl19 -0.00827 0.00589 0.00067
Cl20 0.00027 0.00021 -0.00155
Cl21 -0.00047 -0.00058 0.00279
Cl22 -0.00058 0.00155 -0.00080
Cl23 -0.00033 0.00091 -0.00119
Cl24 -0.00495 -0.00360 -0.00043
Co1 0.00130 -0.00361 0.00154
Co2 -0.00083 0.00443 -0.00126
Co3 -0.09660 0.01004 -0.03161
Co4 -0.00103 0.00212 -0.00075
Rb1 0.00092 -0.00096 0.00068
Rb2 -0.00012 -0.00017 0.00019
Rb3 0.00027 0.00003 0.00065
Rb4 0.00209 0.00024 -0.00183
Cs1 -0.00140 0.00079 0.00020
Cs2 -0.00056 -0.00006 0.00090
Cs3 0.00077 0.00072 -0.00056
Cs4 -0.00376 -0.00363 0.00163
Tl1 -0.00249 0.00027 0.00283
Tl2 0.00201 -0.00172 0.00100
Tl3 -0.00080 -0.00055 -0.00055
Tl4 0.00473 0.00160 0.00106

Cl11 moved by -0.00460 0.01428 -0.00003
Cl1 0.00010 0.00032 0.00286
Cl2 -0.00006 -0.00025 -0.00052
Cl3 0.00208 -0.00043 -0.00015
Cl4 -0.00163 0.00216 -0.00304
Cl5 -0.00062 -0.00064 0.00136
Cl6 0.00119 0.00026 -0.00025
Cl7 -0.00043 0.00125 -0.00031
Cl8 0.00053 0.00047 0.00107
Cl9 -0.00075 -0.00083 -0.00099
Cl10 0.00066 0.00341 0.00051
Cl11 0.05119 -0.02466 0.02188
Cl12 0.00015 -0.00160 -0.00133
Cl13 -0.00058 0.00376 0.00325
Cl14 -0.00225 -0.00220 0.00060
Cl15 0.00070 -0.00116 -0.00180
Cl16 -0.00192 0.00040 -0.00850
Cl17 -0.00090 -0.00027 0.00262
Cl18 0.00214 0.00179 -0.00027
Cl19 -0.00779 0.00371 0.00040
Cl20 0.00034 0.00032 -0.00088
Cl21 -0.00039 -0.00099 0.00113
Cl22 -0.00003 0.00238 -0.00062
Cl23 -0.00004 0.00080 -0.00105
Cl24 -0.00149 -0.00300 -0.00024
Co1 0.00122 -0.00355 0.00137
Co2 -0.00039 0.00270 -0.00191
Co3 -0.04404 0.00975 -0.01429
Co4 -0.00035 0.00253 -0.00219
Rb1 0.00126 -0.00118 0.00080
Rb2 0.00011 -0.00014 0.00012
Rb3 0.00094 0.00109 0.00118
Rb4 0.00145 0.00055 -0.00168
Cs1 0.00111 0.00443 -0.00290
Cs2 -0.00090 -0.00143 0.00049
Cs3 -0.00006 0.00098 0.00006
Cs4 -0.00082 0.00121 -0.00068
Tl1 -0.00234 0.00003 0.00248
Tl2 0.00127 -0.00125 0.00044
Tl3 -0.00039 -0.00123 0.00032
Tl4 0.00171 0.00050 0.00063

Cl11 moved by 0.00460 -0.01428 0.00003
Cl1 0.00002 0.00025 0.00284
Cl2 -0.00038 -0.00106 -0.00047
Cl3 0.00012 -0.00193 -0.00063
Cl4 0.00211 -0.00096 0.00258
Cl5 -0.00064 -0.00122 0.00179
Cl6 -0.00112 0.00327 -0.00065
Cl7 -0.00100 0.00151 0.00035
Cl8 0.00074 -0.00060 0.00116
Cl9 -0.00039 -0.00111 -0.00065
Cl10 0.00064 0.00314 0.00025
Cl11 -0.05221 0.02350 -0.02328
Cl12 0.00010 -0.00125 -0.00040
Cl13 -0.00033 -0.00249 -0.00027
Cl14 -0.00175 -0.00158 -0.00134
Cl15 0.00155 -0.00179 -0.00252
Cl16 0.00303 0.00129 0.00224
Cl17 -0.00029 0.00005 0.00189
Cl18 0.00223 0.00107 0.00099
Cl19 0.00804 -0.00273 -0.00222
Cl20 -0.00035 0.00085 -0.00177
Cl21 -0.00010 0.00023 -0.00160
Cl22 -0.00022 -0.00086 -0.00126
Cl23 0.00091 0.00011 0.00007
Cl24 0.00139 0.00029 0.00025
Co1 0.00134 -0.00253 -0.00171
Co2 -0.00070 0.00437 -0.00161
Co3 0.04675 -0.01610 0.01740
Co4 -0.00021 0.00305 0.00224
Rb1 0.00077 0.00126 0.00005
Rb2 -0.00010 0.00044 0.00136
Rb3 0.00023 -0.00181 -0.00122
Rb4 -0.00113 0.00179 -0.00118
Cs1 -0.00075 -0.00122 0.00206
Cs2 -0.00002 -0.00060 0.00066
Cs3 -0.00051 0.00025 0.00015
Cs4 -0.00165 -0.00386 0.00159
Tl1 -0.00140 -0.00080 0.00177
Tl2 -0.00052 -0.00166 -0.00026
Tl3 -0.00044 -0.00125 0.00053
Tl4 -0.00377 0.00068 0.00082

Cl11 moved by -0.00283 -0.00777 0.01252
Cl1 0.00021 0.00047 0.00303
Cl2 -0.00045 -0.00110 -0.00048
Cl3 0.00063 -0.00177 -0.00086
Cl4 0.00206 -0.00091 0.00180
Cl5 -0.00059 -0.00144 0.00175
Cl6 -0.00159 0.00188 -0.00250
Cl7 -0.00054 0.00109 0.00042
Cl8 0.00071 -0.00032 0.00109
Cl9 -0.00088 -0.00115 -0.00118
Cl10 0.00093 0.00420 0.00110
Cl11 -0.01478 0.01747 -0.03114
Cl12 -0.00007 -0.00259 -0.00015
Cl13 -0.00030 0.00018 0.00054
Cl14 -0.00216 -0.00101 0.00034
Cl15 0.00046 -0.00119 -0.00181
Cl16 0.00597 -0.00065 0.00332
Cl17 -0.00049 0.00010 0.00218
Cl18 0.00208 0.00100 0.00133
Cl19 0.00128 0.00065 -0.00235
Cl20 0.00011 0.00100 -0.00121
Cl21 -0.00208 -0.00063 0.00596
Cl22 -0.00039 -0.00013 -0.00116
Cl23 0.00099 -0.00001 0.00010
Cl24 -0.00055 -0.00105 -0.00033
Co1 0.00121 -0.00220 -0.00141
Co2 -0.00074 0.00419 -0.00168
Co3 0.01713 -0.00950 0.01322
Co4 -0.00044 0.00129 0.00031
Rb1 0.00074 0.00092 0.00036
Rb2 0.00017 -0.00018 0.00070
Rb3 0.00061 -0.00063 0.00152
Rb4 0.00002 0.00114 -0.00110
Cs1 -0.00233 -0.00282 0.00507
Cs2 -0.00035 -0.00068 0.00070
Cs3 0.00000 0.00053 0.00011
Cs4 -0.00276 -0.00454 0.00308
Tl1 -0.00171 -0.00074 0.00093
Tl2 -0.00064 -0.00188 -0.00031
Tl3 -0.00059 0.00003 -0.00261
Tl4 -0.00093 0.00100 0.00131

Cl11 moved by 0.00283 0.00777 -0.01252
Cl1 -0.00008 0.00009 0.00266
Cl2 0.00001 -0.00022 -0.00049
Cl3 0.00159 -0.00057 0.00008
Cl4 -0.00159 0.00210 -0.00222
Cl5 -0.00068 -0.00042 0.00140
Cl6 0.00167 0.00165 0.00160
Cl7 -0.00089 0.00167 -0.00038
Cl8 0.00056 0.00020 0.00114
Cl9 -0.00027 -0.00079 -0.00047
Cl10 0.00036 0.00233 -0.00035
Cl11 0.01510 -0.01809 0.03035
Cl12 0.00032 -0.00025 -0.00158
Cl13 -0.00060 0.00098 0.00237
Cl14 -0.00185 -0.00276 -0.00108
Cl15 0.00181 -0.00175 -0.00252
Cl16 -0.00477 0.00232 -0.00952
Cl17 -0.00070 -0.00032 0.00234
Cl18 0.00229 0.00188 -0.00060
Cl19 -0.00119 0.00039 0.00056
Cl20 -0.00012 0.00016 -0.00143
Cl21 0.00166 -0.00015 -0.00659
Cl22 0.00013 0.00166 -0.00071
Cl23 -0.00012 0.00091 -0.00108
Cl24 0.00045 -0.00163 0.00034
Co1 0.00136 -0.00387 0.00105
Co2 -0.00035 0.00288 -0.00185
Co3 -0.01566 0.00290 -0.01085
Co4 -0.00013 0.00430 -0.00023
Rb1 0.00128 -0.00083 0.00050
Rb2 -0.00017 0.00048 0.00078
Rb3 0.00053 -0.00013 -0.00161
Rb4 0.00028 0.00120 -0.00176
Cs1 0.00252 0.00572 -0.00559
Cs2 -0.00057 -0.00134 0.00045
Cs3 -0.00058 0.00070 0.00009
Cs4 0.00034 0.00205 -0.00225
Tl1 -0.00203 -0.00003 0.00331
Tl2 0.00139 -0.00104 0.00050
Tl3 -0.00024 -0.00252 0.00349
Tl4 -0.00109 0.00016 0.00015

Cl12 moved by 0.01500 -0.00006 -0.00001
Cl1 0.00047 0.00043 0.00302
Cl2 0.00018 -0.00015 0.00005
Cl3 0.00132 -0.00112 -0.00017
Cl4 0.00089 0.00059 -0.00060
Cl5 -0.00152 0.00032 0.00560
Cl6 -0.00009 0.00193 -0.00044
Cl7 0.00574 0.00273 0.00008
Cl8 0.00059 -0.00008 0.00149
Cl9 -0.00038 -0.00103 -0.00070
Cl10 -0.00003 0.00212 0.00003
Cl11 -0.00030 -0.00030 -0.00084
Cl12 -0.02716 -0.02009 -0.00687
Cl13 -0.00025 0.00054 0.00073
Cl14 -0.00236 -0.00239 -0.00058
Cl15 0.00341 -0.00652 -0.00390
Cl16 0.00127 0.00209 -0.00464
Cl17 -0.00062 -0.00005 0.00273
Cl18 0.00440 -0.00008 0.00023
Cl19 -0.00013 0.00057 -0.00127
Cl20 0.00050 0.00109 -0.00155
Cl21 -0.00122 0.00272 -0.00322
Cl22 -0.00020 0.00062 -0.00084
Cl23 0.00501 0.00070 -0.00014
Cl24 0.00025 -0.00157 0.00040
Co1 -0.00157 -0.00149 0.00035
Co2 -0.00104 0.00313 -0.00226
Co3 0.00126 -0.00343 0.00240
Co4 -0.00086 0.00381 0.00113
Rb1 0.00071 0.00035 0.00191
Rb2 0.00022 0.00008 0.00063
Rb3 0.00006 -0.00083 0.00022
Rb4 0.00013 0.00087 -0.00151
Cs1 0.00260 0.00042 0.00245
Cs2 -0.00080 -0.00144 0.00014
Cs3 0.00116 -0.00006 0.00081
Cs4 0.00093 -0.00132 -0.00313
Tl1 -0.00190 -0.00162 0.00221
Tl2 -0.00028 -0.00165 0.00008
Tl3 0.01075 0.01928 0.00590
Tl4 -0.00110 0.00086 0.00010

Cl12 moved by -0.01500 0.00006 0.00001
Cl1 -0.00034 0.00013 0.00267
Cl2 -0.00062 -0.00115 -0.00101
Cl3 0.00091 -0.00122 -0.00061
Cl4 -0.00037 0.00057 0.00021
Cl5 0.00029 -0.00215 -0.00241
Cl6 0.00021 0.00164 -0.00047
Cl7 -0.00731 -0.00003 -0.00006
Cl8 0.00069 -0.00004 0.00075
Cl9 -0.00076 -0.00090 -0.00095
Cl10 0.00134 0.00442 0.00073
Cl11 0.00023 -0.00017 -0.00018
Cl12 0.02713 0.01748 0.00515
Cl13 -0.00065 0.00064 0.00219
Cl14 -0.00165 -0.00138 -0.00017
Cl15 -0.00115 0.00353 -0.00043
Cl16 -0.00015 -0.00041 -0.00163
Cl17 -0.00057 -0.00016 0.00180
Cl18 -0.00005 0.00299 0.00051
Cl19 0.00028 0.00041 -0.00054
Cl20 -0.00051 0.00007 -0.00110
Cl21 0.00078 -0.00345 0.00270
Cl22 -0.00006 0.00090 -0.00103
Cl23 -0.00399 0.00023 -0.00083
Cl24 -0.00034 -0.00113 -0.00039
Co1 0.00413 -0.00458 -0.00072
Co2 -0.00006 0.00394 -0.00127
Co3 0.00046 -0.00336 0.00029
Co4 0.00031 0.00175 -0.00105
Rb1 0.00134 -0.00026 -0.00106
Rb2 -0.00022 0.00021 0.00086
Rb3 0.00111 0.00010 -0.00026
Rb4 0.00017 0.00147 -0.00136
Cs1 -0.00220 0.00286 -0.00344
Cs2 -0.00012 -0.00059 0.00101
Cs3 -0.00167 0.00124 -0.00052
Cs4 -0.00346 -0.00147 0.00423
Tl1 -0.00183 0.00083 0.00203
Tl2 0.00102 -0.00127 0.00010
Tl3 -0.01137 -0.02201 -0.00510
Tl4 -0.00095 0.00032 0.00136

Cl12 moved by -0.00460 0.01428 -0.00003
Cl1 0.00122 0.00072 0.00334
Cl2 0.00064 -0.00027 0.00056
Cl3 0.00152 -0.00151 -0.00020
Cl4 -0.00009 0.00008 -0.00002
Cl5 0.00167 -0.00011 0.01098
Cl6 0.00027 0.00197 -0.00080
Cl7 0.00195 -0.00043 -0.00038
Cl8 0.00052 0.00000 0.00219
Cl9 -0.00087 -0.00119 -0.00104
Cl10 -0.00018 0.00007 -0.00037
Cl11 0.00020 -0.00034 -0.00179
Cl12 -0.00909 -0.07288 -0.00923
Cl13 -0.00084 0.00085 0.00262
Cl14 -0.00197 -0.00025 -0.00069
Cl15 -0.00689 0.00769 0.00118
Cl16 0.00193 0.00240 -0.00573
Cl17 -0.00099 0.00111 0.00259
Cl18 -0.00124 0.00234 0.00069
Cl19 -0.00053 0.00067 -0.00181
Cl20 -0.00054 0.00297 -0.00240
Cl21 0.00303 0.00848 -0.00995
Cl22 -0.00015 0.00124 -0.00060
Cl23 0.00094 -0.00042 -0.00046
Cl24 -0.00038 -0.00120 -0.00050
Co1 0.00185 -0.00049 -0.00032
Co2 -0.00143 0.00319 -0.00307
Co3 0.00098 -0.00353 0.00379
Co4 0.00107 -0.00093 -0.00153
Rb1 0.00140 0.00143 0.00052
Rb2 0.00037 -0.00150 0.00041
Rb3 -0.00051 -0.00082 0.00012
Rb4 0.00013 0.00038 -0.00184
Cs1 -0.00105 0.00337 -0.00145
Cs2 -0.00104 -0.00134 0.00012
Cs3 -0.00183 0.00370 -0.00147
Cs4 -0.00114 -0.00019 0.00023
Tl1 -0.00293 -0.00441 0.00254
Tl2 0.00022 -0.00182 0.00044
Tl3 0.01451 0.05079 0.01242
Tl4 -0.00072 0.00019 0.00092

Cl12 moved by 0.00460 -0.01428 0.00003
Cl1 -0.00107 -0.00017 0.00235
Cl2 -0.00108 -0.00105 -0.00153
Cl3 0.00070 -0.00083 -0.00058
Cl4 0.00061 0.00108 -0.00038
Cl5 -0.00294 -0.00170 -0.00793
Cl6 -0.00014 0.00161 -0.00011
Cl7 -0.00334 0.00320 0.00043
Cl8 0.00076 -0.00013 0.00005
Cl9 -0.00028 -0.00075 -0.00059
Cl10 0.00151 0.00660 0.00115
Cl11 -0.00028 -0.00013 0.00077
Cl12 0.01061 0.07318 0.00843
Cl13 -0.00006 0.00034 0.00028
Cl14 -0.00204 -0.00353 -0.00006
Cl15 0.00937 -0.01087 -0.00559
Cl16 -0.00078 -0.00071 -0.00055
Cl17 -0.00021 -0.00130 0.00194
Cl18 0.00554 0.00054 0.00004
Cl19 0.00069 0.00031 0.00000
Cl20 0.00054 -0.00178 -0.00025
Cl21 -0.00358 -0.00937 0.00968
Cl22 -0.00011 0.00027 -0.00127
Cl23 -0.00011 0.00131 -0.00053
Cl24 0.00028 -0.00148 0.00051
Co1 0.00074 -0.00556 -0.00003
Co2 0.00033 0.00390 -0.00046
Co3 0.00074 -0.00326 -0.00111
Co4 -0.00161 0.00651 0.00164
Rb1 0.00065 -0.00134 0.00030
Rb2 -0.00036 0.00180 0.00108
Rb3 0.00168 0.00008 -0.00015
Rb4 0.00018 0.00196 -0.00102
Cs1 0.00140 -0.00009 0.00044
Cs2 0.00012 -0.00070 0.00102
Cs3 0.00135 -0.00253 0.00179
Cs4 -0.00139 -0.00262 0.00078
Tl1 -0.00082 0.00363 0.00172
Tl2 0.00052 -0.00109 -0.00026
Tl3 -0.01679 -0.05629 -0.01253
Tl4 -0.00133 0.00099 0.00052

Cl12 moved by -0.00283 -0.00777 0.01252
Cl1 -0.00048 0.00003 0.00260
Cl2 -0.00012 -0.00026 -0.00063
Cl3 0.00112 -0.00107 -0.00013
Cl4 0.00011 0.00087 -0.00039
Cl5 0.00086 0.00274 0.00380
Cl6 0.00003 0.00143 0.00023
Cl7 -0.00313 0.00166 -0.00078
Cl8 0.00055 -0.00003 0.00116
Cl9 -0.00033 -0.00091 -0.00045
Cl10 0.00112 0.00481 -0.00007
Cl11 -0.00023 -0.00062 0.00069
Cl12 0.01025 0.03584 -0.01967
Cl13 -0.00064 0.00068 0.00196
Cl14 -0.00201 -0.00260 -0.00035
Cl15 0.00284 -0.00267 -0.00355
Cl16 -0.00123 -0.00176 -0.00049
Cl17 -0.00033 -0.00080 0.00200
Cl18 0.00265 0.00174 -0.00024
Cl19 0.00044 0.00026 -0.00008
Cl20 0.00002 -0.00035 -0.00095
Cl21 -0.00299 -0.01070 0.00674
Cl22 0.00005 0.00105 -0.00085
Cl23 -0.00124 0.00081 -0.00098
Cl24 0.00036 -0.00171 0.00063
Co1 0.00201 -0.00451 0.00037
Co2 -0.00040 0.00334 -0.00167
Co3 0.00078 -0.00290 -0.00096
Co4 -0.00043 0.00401 -0.00007
Rb1 0.00231 -0.00080 -0.00088
Rb2 -0.00026 0.00121 0.00102
Rb3 0.00152 0.00020 -0.00012
Rb4 0.00026 0.00099 -0.00167
Cs1 0.00196 0.00005 0.00256
Cs2 -0.00070 -0.00121 0.00059
Cs3 0.00078 -0.00146 0.00213
Cs4 -0.00433 -0.00191 0.00695
Tl1 -0.00150 0.00129 0.00251
Tl2 0.00075 -0.00120 0.00014
Tl3 -0.00871 -0.02627 -0.00125
Tl4 -0.00171 0.00074 0.00014

Cl12 moved by 0.00283 0.00777 -0.01252
Cl1 0.00062 0.00053 0.00309
Cl2 -0.00033 -0.00106 -0.00035
Cl3 0.00111 -0.00129 -0.00066
Cl4 0.00042 0.00030 -0.00001
Cl5 -0.00214 -0.00463 -0.00058
Cl6 0.00009 0.00215 -0.00114
Cl7 0.00173 0.00110 0.00081
Cl8 0.00072 -0.00009 0.00109
Cl9 -0.00082 -0.00103 -0.00119
Cl10 0.00018 0.00173 0.00082
Cl11 0.00017 0.00014 -0.00172
Cl12 -0.00969 -0.03839 0.01802
Cl13 -0.00027 0.00050 0.00097
Cl14 -0.00198 -0.00117 -0.00039
Cl15 -0.00064 -0.00021 -0.00077
Cl16 0.00240 0.00352 -0.00583
Cl17 -0.00086 0.00060 0.00252
Cl18 0.00173 0.00112 0.00097
Cl19 -0.00027 0.00073 -0.00173
Cl20 -0.00004 0.00155 -0.00170
Cl21 0.00245 0.00970 -0.00712
Cl22 -0.00031 0.00046 -0.00102
Cl23 0.00213 0.00007 0.00001
Cl24 -0.00046 -0.00098 -0.00062
Co1 0.00054 -0.00154 -0.00073
Co2 -0.00070 0.00374 -0.00187
Co3 0.00093 -0.00390 0.00365
Co4 -0.00011 0.00154 0.00013
Rb1 -0.00027 0.00090 0.00172
Rb2 0.00026 -0.00091 0.00047
Rb3 -0.00034 -0.00093 0.00009
Rb4 0.00004 0.00134 -0.00119
Cs1 -0.00168 0.00330 -0.00365
Cs2 -0.00022 -0.00083 0.00055
Cs3 -0.00125 0.00263 -0.00183
Cs4 0.00164 -0.00084 -0.00563
Tl1 -0.00224 -0.00207 0.00173
Tl2 -0.00002 -0.00171 0.00003
Tl3 0.00780 0.02351 0.00173
Tl4 -0.00034 0.00045 0.00132

Cl13 moved by 0.01500 -0.00006 -0.00001
Cl1 0.00029 0.00008 0.00321
Cl2 0.00055 -0.00073 -0.00063
Cl3 0.00142 -0.00120 -0.00047
Cl4 -0.00003 0.00065 0.00054
Cl5 0.00070 -0.00108 0.00141
Cl6 0.00085 0.00119 -0.00065
Cl7 -0.00054 0.00165 0.00043
Cl8 0.00233 -0.00170 0.00301
Cl9 -0.00063 -0.00040 -0.00090
Cl10 0.00129 0.00317 0.00022
Cl11 -0.00063 -0.00057 -0.00067
Cl12 0.00033 -0.00177 -0.00126
Cl13 -0.03255 -0.00164 0.00785
Cl14 -0.00250 0.00091 -0.00290
Cl15 0.00105 -0.00372 -0.00742
Cl16 0.00059 0.00059 -0.00305
Cl17 -0.00060 0.00016 0.00213
Cl18 0.00217 0.00169 0.00029
Cl19 -0.00007 0.00043 -0.00092
Cl20 0.00117 -0.00168 0.00371
Cl21 -0.00003 -0.00055 -0.00045
Cl22 0.00034 0.00223 -0.00180
Cl23 0.00040 0.00039 -0.00039
Cl24 0.00022 -0.00067 0.00013
Co1 0.00157 -0.00316 -0.00071
Co2 -0.00164 0.00362 -0.00196
Co3 0.00108 -0.00244 0.00141
Co4 0.00699 0.00416 -0.00300
Rb1 0.00227 -0.00103 -0.00001
Rb2 0.00004 0.00015 0.00099
Rb3 0.00050 -0.00052 -0.00027
Rb4 0.00969 0.00385 -0.00025
Cs1 0.00019 0.00133 -0.00054
Cs2 0.00790 0.00108 0.00174
Cs3 -0.00053 0.00065 0.00027
Cs4 0.00059 -0.00229 -0.00310
Tl1 -0.00132 0.00016 0.00209
Tl2 0.00010 -0.00155 -0.00005
Tl3 -0.00203 -0.00062 0.00118
Tl4 -0.00155 -0.00079 0.00079

Cl13 moved by -0.01500 0.00006 0.00001
Cl1 -0.00017 0.00049 0.00248
Cl2 -0.00099 -0.00058 -0.00036
Cl3 0.00080 -0.00114 -0.00031
Cl4 0.00055 0.00051 -0.00093
Cl5 -0.00195 -0.00077 0.00176
Cl6 -0.00074 0.00237 -0.00025
Cl7 -0.00089 0.00112 -0.00038
Cl8 -0.00107 0.00161 -0.00080
Cl9 -0.00052 -0.00153 -0.00074
Cl10 0.00002 0.00337 0.00055
Cl11 0.00056 0.00010 -0.00035
Cl12 -0.00007 -0.00108 -0.00047
Cl13 0.03165 0.00265 -0.00425
Cl14 -0.00146 -0.00467 0.00215
Cl15 0.00127 0.00076 0.00308
Cl16 0.00053 0.00108 -0.00319
Cl17 -0.00059 -0.00037 0.00238
Cl18 0.00221 0.00119 0.00044
Cl19 0.00023 0.00057 -0.00088
Cl20 -0.00121 0.00285 -0.00633
Cl21 -0.00044 -0.00021 -0.00005
Cl22 -0.00060 -0.00070 -0.00008
Cl23 0.00047 0.00051 -0.00059
Cl24 -0.00031 -0.00203 -0.00013
Co1 0.00101 -0.00291 0.00035
Co2 0.00054 0.00344 -0.00156
Co3 0.00065 -0.00434 0.00126
Co4 -0.00747 0.00160 0.00255
Rb1 -0.00023 0.00112 0.00085
Rb2 -0.00004 0.00014 0.00050
Rb3 0.00068 -0.00021 0.00023
Rb4 -0.01008 -0.00172 -0.00274
Cs1 0.00023 0.00188 -0.00036
Cs2 -0.00825 -0.00295 -0.00052
Cs3 -0.00005 0.00059 -0.00004
Cs4 -0.00314 -0.00053 0.00404
Tl1 -0.00241 -0.00093 0.00216
Tl2 0.00063 -0.00137 0.00023
Tl3 0.00117 -0.00187 -0.00035
Tl4 -0.00050 0.00197 0.00068

Cl13 moved by -0.00460 0.01428 -0.00003
Cl1 -0.00036 0.00054 0.00220
Cl2 -0.00050 -0.00086 -0.00056
Cl3 0.00109 -0.00089 -0.00038
Cl4 0.00039 0.00044 -0.00009
Cl5 -0.00123 -0.00097 0.00219
Cl6 -0.00061 0.00189 -0.00029
Cl7 -0.00080 0.00135 0.00017
Cl8 -0.00212 0.00159 -0.00138
Cl9 -0.00018 -0.00055 -0.00089
Cl10 0.00048 0.00273 0.00045
Cl11 -0.00076 0.00264 0.00062
Cl12 0.00002 -0.00108 -0.00050
Cl13 0.00738 -0.03005 0.02834
Cl14 0.00041 0.00038 -0.00387
Cl15 -0.00051 -0.00175 0.00306
Cl16 0.00035 0.00172 -0.00317
Cl17 -0.00047 0.00011 0.00174
Cl18 0.00247 0.00173 0.00022
Cl19 -0.00017 0.00116 -0.00096
Cl20 -0.00278 0.00066 -0.00618
Cl21 -0.00043 -0.00042 -0.00006
Cl22 0.00092 0.00235 -0.00220
Cl23 0.00071 0.00067 -0.00029
Cl24 0.00005 -0.00103 0.00003
Co1 0.00092 -0.00310 -0.00040
Co2 0.00073 0.00340 -0.00125
Co3 0.00227 -0.00486 0.00146
Co4 -0.00086 0.01893 -0.02673
Rb1 -0.00069 0.00597 0.00188
Rb2 -0.00018 0.00009 0.00136
Rb3 0.00059 -0.00034 0.00007
Rb4 -0.00002 0.00184 -0.00167
Cs1 0.00015 0.00071 -0.00049
Cs2 -0.00111 -0.00045 0.00020
Cs3 -0.00027 0.00058 -0.00017
Cs4 -0.00273 -0.00015 0.00381
Tl1 -0.00157 -0.00126 0.00302
Tl2 0.00027 -0.00192 0.00012
Tl3 0.00052 -0.00098 -0.00060
Tl4 -0.00135 -0.00081 0.00117

Cl13 moved by 0.00460 -0.01428 0.00003
Cl1 0.00049 0.00002 0.00348
Cl2 0.00006 -0.00046 -0.00041
Cl3 0.00113 -0.00145 -0.00040
Cl4 0.00013 0.00072 -0.00029
Cl5 -0.00005 -0.00089 0.00097
Cl6 0.00074 0.00169 -0.00062
Cl7 -0.00063 0.00141 -0.00013
Cl8 0.00334 -0.00167 0.00355
Cl9 -0.00096 -0.00138 -0.00076
Cl10 0.00082 0.00380 0.00030
Cl11 0.00070 -0.00320 -0.00168
Cl12 0.00023 -0.00177 -0.00123
Cl13 -0.00800 0.03040 -0.02574
Cl14 -0.00443 -0.00414 0.00314
Cl15 0.00279 -0.00123 -0.00738
Cl16 0.00076 -0.00004 -0.00307
Cl17 -0.00071 -0.00032 0.00277
Cl18 0.00191 0.00114 0.00051
Cl19 0.00034 -0.00017 -0.00085
Cl20 0.00276 0.00054 0.00355
Cl21 -0.00004 -0.00034 -0.00044
Cl22 -0.00116 -0.00081 0.00030
Cl23 0.00017 0.00023 -0.00069
Cl24 -0.00014 -0.00166 -0.00002
Co1 0.00165 -0.00297 0.00004
Co2 -0.00181 0.00367 -0.00227
Co3 -0.00056 -0.00194 0.00122
Co4 0.00016 -0.01305 0.02712
Rb1 0.00261 -0.00539 -0.00091
Rb2 0.00018 0.00021 0.00013
Rb3 0.00059 -0.00039 -0.00011
Rb4 0.00038 0.00052 -0.00119
Cs1 0.00027 0.00251 -0.00042
Cs2 0.00015 -0.00159 0.00094
Cs3 -0.00031 0.00065 0.00038
Cs4 0.00020 -0.00263 -0.00283
Tl1 -0.00216 0.00049 0.00122
Tl2 0.00047 -0.00100 0.00005
Tl3 -0.00136 -0.00150 0.00146
Tl4 -0.00071 0.00198 0.00029

Cl13 moved by -0.00283 -0.00777 0.01252
Cl1 0.00075 -0.00019 0.00409
Cl2 -0.00034 -0.00063 -0.00016
Cl3 0.00114 -0.00154 -0.00044
Cl4 0.00081 0.00091 0.00071
Cl5 -0.00112 -0.00066 0.00047
Cl6 -0.00018 0.00231 -0.00083
Cl7 -0.00087 0.00165 -0.00001
Cl8 0.00434 -0.00233 0.00366
Cl9 -0.00081 -0.00155 -0.00145
Cl10 0.00019 0.00373 0.00017
Cl11 0.00015 -0.00030 -0.00121
Cl12 -0.00050 -0.00067 -0.00006
Cl13 0.01192 0.04410 -0.12203
Cl14 -0.00518 -0.00866 0.00487
Cl15 -0.00478 0.00473 0.00638
Cl16 0.00071 0.00033 -0.00370
Cl17 -0.00072 -0.00082 0.00422
Cl18 0.00195 0.00060 0.00108
Cl19 0.00022 0.00008 -0.00084
Cl20 0.00585 -0.00196 0.00498
Cl21 -0.00077 0.00002 0.00080
Cl22 -0.00228 -0.00368 0.00088
Cl23 0.00063 0.00041 -0.00041
Cl24 -0.00004 -0.00134 0.00008
Co1 0.00127 -0.00274 -0.00111
Co2 -0.00212 0.00401 -0.00283
Co3 0.00049 -0.00348 0.00214
Co4 -0.00581 -0.03243 0.09323
Rb1 0.00089 -0.00092 0.00158
Rb2 0.00040 0.00064 -0.00072
Rb3 0.00038 -0.00076 -0.00081
Rb4 -0.00304 -0.00030 -0.00053
Cs1 0.00026 0.00264 0.00010
Cs2 -0.00127 -0.00186 0.00186
Cs3 -0.00030 0.00002 -0.00075
Cs4 -0.00356 -0.00029 0.00538
Tl1 -0.00247 0.00138 0.00023
Tl2 0.00058 -0.00075 0.00028
Tl3 0.00347 -0.00321 0.00058
Tl4 -0.00024 0.00350 0.00013

Cl13 moved by 0.00283 0.00777 -0.01252
Cl1 -0.00062 0.00075 0.00159
Cl2 -0.00011 -0.00068 -0.00081
Cl3 0.00109 -0.00079 -0.00034
Cl4 -0.00030 0.00024 -0.00109
Cl5 -0.00014 -0.00120 0.00267
Cl6 0.00030 0.00126 -0.00007
Cl7 -0.00056 0.00111 0.00005
Cl8 -0.00314 0.00224 -0.00146
Cl9 -0.00033 -0.00039 -0.00019
Cl10 0.00111 0.00281 0.00059
Cl11 -0.00023 -0.00015 0.00019
Cl12 0.00075 -0.00219 -0.00168
Cl13 -0.01277 -0.04072 0.11816
Cl14 0.00113 0.00481 -0.00555
Cl15 0.00702 -0.00761 -0.01065
Cl16 0.00041 0.00133 -0.00255
Cl17 -0.00047 0.00062 0.00028
Cl18 0.00243 0.00227 -0.00035
Cl19 -0.00008 0.00091 -0.00096
Cl20 -0.00583 0.00312 -0.00760
Cl21 0.00029 -0.00079 -0.00130
Cl22 0.00209 0.00531 -0.00281
Cl23 0.00024 0.00050 -0.00057
Cl24 -0.00005 -0.00134 -0.00007
Co1 0.00131 -0.00333 0.00075
Co2 0.00104 0.00306 -0.00069
Co3 0.00124 -0.00332 0.00053
Co4 0.00511 0.03575 -0.08611
Rb1 0.00113 0.00103 -0.00072
Rb2 -0.00039 -0.00035 0.00221
Rb3 0.00080 0.00003 0.00077
Rb4 0.00335 0.00266 -0.00236
Cs1 0.00016 0.00059 -0.00100
Cs2 0.00035 -0.00017 -0.00071
Cs3 -0.00028 0.00121 0.00096
Cs4 0.00115 -0.00262 -0.00463
Tl1 -0.00128 -0.00215 0.00401
Tl2 0.00016 -0.00216 -0.00010
Tl3 -0.00430 0.00073 0.00031
Tl4 -0.00182 -0.00236 0.00130

Cl14 moved by 0.01500 -0.00006 -0.00001
Cl1 0.00247 0.00063 0.00288
Cl2 0.00025 -0.00098 0.00012
Cl3 0.00110 -0.00096 -0.00009
Cl4 0.00031 0.00087 -0.00042
Cl5 -0.00086 -0.00110 0.00167
Cl6 0.00045 0.00169 -0.00050
Cl7 -0.00046 0.00162 0.00010
Cl8 0.00081 0.00003 0.00100
Cl9 -0.00051 -0.00057 -0.00062
Cl10 0.00464 -0.00092 -0.00023
Cl11 -0.00016 -0.00053 -0.00092
Cl12 -0.00024 -0.00152 -0.00102
Cl13 -0.00099 0.00295 -0.00091
Cl14 -0.05695 -0.05368 0.01297
Cl15 -0.00145 -0.00059 -0.00181
Cl16 0.00199 0.00060 -0.00349
Cl17 -0.00076 0.00022 0.00362
Cl18 0.00369 0.00482 -0.00121
Cl19 0.00007 0.00038 -0.00113
Cl20 0.00833 0.00425 0.00076
Cl21 -0.00037 -0.00077 -0.00050
Cl22 -0.00039 0.00092 -0.00073
Cl23 0.00103 0.00095 -0.00066
Cl24 0.00041 -0.00029 0.00072
Co1 0.00038 -0.00417 -0.00024
Co2 -0.00112 0.00346 -0.00247
Co3 0.00041 -0.00314 0.00197
Co4 0.03950 0.04997 -0.00950
Rb1 0.00113 -0.00034 0.00043
Rb2 0.00129 0.00005 -0.00050
Rb3 0.00018 -0.00079 -0.00048
Rb4 0.00028 0.00226 -0.00292
Cs1 0.00054 -0.00063 -0.00154
Cs2 -0.00134 -0.00150 0.00076
Cs3 -0.00037 0.00060 -0.00005
Cs4 -0.00107 -0.00122 0.00098
Tl1 0.00004 -0.00070 0.00321
Tl2 -0.00252 -0.00260 0.00041
Tl3 0.00143 0.00110 0.00100
Tl4 -0.00117 -0.00035 -0.00065

Cl14 moved by -0.01500 0.00006 0.00001
Cl1 -0.00233 -0.00007 0.00281
Cl2 -0.00070 -0.00034 -0.00108
Cl3 0.00112 -0.00138 -0.00069
Cl4 0.00021 0.00029 0.00003
Cl5 -0.00040 -0.00075 0.00148
Cl6 -0.00033 0.00188 -0.00042
Cl7 -0.00097 0.00115 -0.00005
Cl8 0.00047 -0.00016 0.00124
Cl9 -0.00063 -0.00137 -0.00102
Cl10 -0.00345 0.00758 0.00100
Cl11 0.00008 0.00006 -0.00010
Cl12 0.00049 -0.00134 -0.00071
Cl13 0.00005 -0.00178 0.00388
Cl14 0.05208 0.04768 -0.01361
Cl15 0.00372 -0.00245 -0.00254
Cl16 -0.00089 0.00107 -0.00276
Cl17 -0.00044 -0.00043 0.00088
Cl18 0.00069 -0.00200 0.00197
Cl19 0.00009 0.00061 -0.00067
Cl20 -0.00822 -0.00298 -0.00340
Cl21 -0.00011 0.00001 0.00001
Cl22 0.00013 0.00060 -0.00114
Cl23 -0.00016 -0.00006 -0.00032
Cl24 -0.00051 -0.00240 -0.00071
Co1 0.00219 -0.00190 -0.00013
Co2 0.00002 0.00362 -0.00106
Co3 0.00132 -0.00365 0.00071
Co4 -0.03924 -0.04221 0.00917
Rb1 0.00090 0.00044 0.00042
Rb2 -0.00132 0.00025 0.00206
Rb3 0.00100 0.00005 0.00044
Rb4 0.00000 0.00009 0.00005
Cs1 -0.00015 0.00392 0.00066
Cs2 0.00043 -0.00053 0.00039
Cs3 -0.00020 0.00064 0.00027
Cs4 -0.00146 -0.00158 0.00002
Tl1 -0.00361 -0.00015 0.00117
Tl2 0.00327 -0.00029 -0.00023
Tl3 -0.00231 -0.00361 -0.00014
Tl4 -0.00088 0.00153 0.00212

Cl14 moved by -0.00460 0.01428 -0.00003
Cl1 -0.00230 -0.00053 0.00239
Cl2 -0.00049 -0.00010 -0.00121
Cl3 0.00132 -0.00102 -0.00008
Cl4 0.00045 0.00087 -0.00070
Cl5 -0.00119 0.00036 0.00109
Cl6 -0.00012 0.00129 -0.00037
Cl7 -0.00108 0.00219 0.00027
Cl8 0.00018 0.00015 0.00065
Cl9 -0.00014 -0.00065 -0.00065
Cl10 -0.00313 0.00536 0.00075
Cl11 -0.00041 -0.00060 0.00024
Cl12 -0.00023 0.00009 -0.00081
Cl13 0.00239 0.00297 -0.00295
Cl14 -0.03476 -0.08231 0.00455
Cl15 -0.00004 0.00891 0.00070
Cl16 -0.00004 0.00093 -0.00241
Cl17 -0.00016 -0.00067 0.00321
Cl18 0.00471 0.00571 -0.00181
Cl19 -0.00003 0.00065 -0.00064
Cl20 0.00266 -0.00143 -0.00035
Cl21 -0.00058 -0.00022 0.00034
Cl22 0.00012 0.00086 -0.00128
Cl23 0.00082 0.00112 -0.00045
Cl24 0.00024 -0.00127 0.00046
Co1 0.00045 -0.00479 -0.00024
Co2 0.00019 0.00310 -0.00082
Co3 0.00155 -0.00282 0.00036
Co4 0.03067 0.05359 -0.00930
Rb1 0.00106 -0.00136 0.00085
Rb2 -0.00082 0.00145 0.00250
Rb3 0.00058 -0.00020 -0.00052
Rb4 0.00106 0.00164 -0.00013
Cs1 -0.00066 0.01209 0.00368
Cs2 -0.00100 -0.00158 0.00096
Cs3 -0.00046 0.00016 -0.00062
Cs4 -0.00141 -0.00153 0.00124
Tl1 -0.00053 0.00259 0.00150
Tl2 -0.00027 -0.00114 -0.00015
Tl3 0.00293 -0.00449 -0.00007
Tl4 -0.00152 0.00062 -0.00022

Cl14 moved by 0.00460 -0.01428 0.00003
Cl1 0.00246 0.00110 0.00331
Cl2 0.00006 -0.00122 0.00023
Cl3 0.00088 -0.00134 -0.00072
Cl4 0.00006 0.00029 0.00031
Cl5 -0.00007 -0.00224 0.00207
Cl6 0.00023 0.00229 -0.00053
Cl7 -0.00034 0.00057 -0.00022
Cl8 0.00109 -0.00027 0.00158
Cl9 -0.00101 -0.00128 -0.00100
Cl10 0.00434 0.00120 0.00001
Cl11 0.00035 0.00012 -0.00127
Cl12 0.00049 -0.00295 -0.00091
Cl13 -0.00328 -0.00182 0.00587
Cl14 0.02895 0.07755 -0.00471
Cl15 0.00232 -0.01168 -0.00499
Cl16 0.00117 0.00074 -0.00384
Cl17 -0.00104 0.00046 0.00129
Cl18 -0.00041 -0.00293 0.00260
Cl19 0.00020 0.00035 -0.00117
Cl20 -0.00275 0.00259 -0.00232
Cl21 0.00010 -0.00055 -0.00084
Cl22 -0.00038 0.00066 -0.00059
Cl23 0.00006 -0.00022 -0.00054
Cl24 -0.00034 -0.00142 -0.00045
Co1 0.00213 -0.00127 -0.00013
Co2 -0.00130 0.00398 -0.00270
Co3 0.00017 -0.00398 0.00231
Co4 -0.02932 -0.04644 0.00895
Rb1 0.00097 0.00145 0.00001
Rb2 0.00082 -0.00118 -0.00099
Rb3 0.00060 -0.00053 0.00048
Rb4 -0.00077 0.00072 -0.00276
Cs1 0.00110 -0.00946 -0.00485
Cs2 0.00009 -0.00045 0.00018
Cs3 -0.00011 0.00107 0.00082
Cs4 -0.00112 -0.00128 -0.00023
Tl1 -0.00315 -0.00342 0.00280
Tl2 0.00100 -0.00180 0.00033
Tl3 -0.00375 0.00202 0.00092
Tl4 -0.00052 0.00055 0.00170

Cl14 moved by -0.00283 -0.00777 0.01252
Cl1 0.00205 0.00102 0.00336
Cl2 -0.00002 -0.00125 0.00032
Cl3 0.00103 -0.00114 -0.00031
Cl4 0.00008 0.00016 0.00070
Cl5 -0.00027 -0.00146 0.00154
Cl6 -0.00010 0.00214 -0.00046
Cl7 -0.00054 0.00066 -0.00028
Cl8 0.00090 -0.00064 0.00197
Cl9 -0.00070 -0.00124 -0.00106
Cl10 0.00126 0.00374 -0.00035
Cl11 -0.00070 0.00062 0.00006
Cl12 0.00028 -0.00256 -0.00106
Cl13 -0.00390 -0.00525 0.00709
Cl14 0.04499 0.06616 -0.02433
Cl15 0.00295 -0.00615 -0.00523
Cl16 0.00017 0.00096 -0.00415
Cl17 -0.00024 0.00052 0.00343
Cl18 -0.00119 -0.00491 0.00294
Cl19 -0.00005 0.00080 -0.00062
Cl20 -0.00414 0.00100 -0.00461
Cl21 -0.00007 -0.00011 -0.00046
Cl22 -0.00030 0.00028 -0.00034
Cl23 -0.00002 -0.00012 -0.00059
Cl24 0.00013 -0.00055 0.00016
Co1 0.00245 -0.00086 -0.00032
Co2 -0.00091 0.00395 -0.00294
Co3 0.00173 -0.00444 0.00180
Co4 -0.03609 -0.04874 0.01567
Rb1 0.00094 0.00134 0.00025
Rb2 -0.00206 0.00003 0.00457
Rb3 0.00063 -0.00065 0.00022
Rb4 -0.00151 0.00133 -0.00263
Cs1 0.00011 0.00013 -0.00069
Cs2 0.00050 -0.00035 0.00029
Cs3 -0.00021 0.00075 0.00036
Cs4 -0.00098 -0.00112 -0.00078
Tl1 -0.00403 -0.00287 0.00425
Tl2 0.00160 -0.00129 0.00100
Tl3 -0.00287 -0.00019 0.00117
Tl4 -0.00091 0.00028 0.00007

Cl14 moved by 0.00283 0.00777 -0.01252
Cl1 -0.00190 -0.00046 0.00232
Cl2 -0.00044 -0.00006 -0.00128
Cl3 0.00120 -0.00119 -0.00047
Cl4 0.00043 0.00099 -0.00108
Cl5 -0.00099 -0.00039 0.00161
Cl6 0.00023 0.00142 -0.00046
Cl7 -0.00088 0.00208 0.00032
Cl8 0.00038 0.00051 0.00028
Cl9 -0.00043 -0.00070 -0.00058
Cl10 0.00007 0.00278 0.00111
Cl11 0.00063 -0.00109 -0.00109
Cl12 -0.00003 -0.00029 -0.00067
Cl13 0.00307 0.00654 -0.00424
Cl14 -0.05080 -0.07237 0.02309
Cl15 -0.00067 0.00318 0.00093
Cl16 0.00094 0.00072 -0.00209
Cl17 -0.00095 -0.00073 0.00109
Cl18 0.00547 0.00757 -0.00212
Cl19 0.00020 0.00018 -0.00119
Cl20 0.00406 0.00012 0.00198
Cl21 -0.00041 -0.00065 -0.00004
Cl22 0.00005 0.00124 -0.00153
Cl23 0.00088 0.00104 -0.00040
Cl24 -0.00022 -0.00213 -0.00015
Co1 0.00014 -0.00519 -0.00004
Co2 -0.00019 0.00312 -0.00058
Co3 0.00000 -0.00235 0.00087
Co4 0.03749 0.05684 -0.01545
Rb1 0.00109 -0.00126 0.00060
Rb2 0.00192 0.00031 -0.00283
Rb3 0.00055 -0.00009 -0.00026
Rb4 0.00179 0.00105 -0.00028
Cs1 0.00030 0.00313 -0.00021
Cs2 -0.00142 -0.00168 0.00085
Cs3 -0.00037 0.00048 -0.00014
Cs4 -0.00155 -0.00169 0.00179
Tl1 0.00035 0.00206 0.00005
Tl2 -0.00086 -0.00163 -0.00080
Tl3 0.00202 -0.00228 -0.00030
Tl4 -0.00115 0.00089 0.00138

Cl15 moved by 0.01500 -0.00006 -0.00001
Cl1 0.00045 0.00037 0.00309
Cl2 -0.00012 -0.00058 -0.00035
Cl3 0.00199 -0.00166 0.00013
Cl4 0.00044 0.00057 -0.00038
Cl5 0.00356 -0.00333 0.00677
Cl6 0.00017 0.00174 -0.00046
Cl7 0.00207 0.00048 -0.00036
Cl8 0.00011 0.00008 0.00137
Cl9 -0.00041 -0.00069 -0.00084
Cl10 0.00610 0.00778 0.00198
Cl11 0.00026 -0.00059 -0.00146
Cl12 0.00239 -0.00919 -0.00311
Cl13 -0.00060 -0.00119 -0.00675
Cl14 -0.00459 -0.00396 -0.00008
Cl15 -0.05632 0.03178 0.01376
Cl16 0.00056 0.00051 -0.00326
Cl17 -0.00028 -0.00130 0.00558
Cl18 0.00240 0.00113 0.00035
Cl19 -0.00057 0.00093 -0.00115
Cl20 0.00673 -0.00548 -0.00046
Cl21 0.00401 -0.00033 -0.00588
Cl22 -0.00027 0.00031 -0.00087
Cl23 0.00120 0.00215 -0.00028
Cl24 0.00015 -0.00094 0.00031
Co1 0.00010 -0.00280 0.00004
Co2 -0.00047 0.00356 -0.00239
Co3 0.00100 -0.00325 0.00202
Co4 0.01584 -0.01362 -0.01011
Rb1 0.00242 -0.00047 0.00013
Rb2 0.00073 -0.00085 0.00097
Rb3 -0.00110 -0.00066 -0.00047
Rb4 0.00135 0.00050 -0.00212
Cs1 -0.00021 0.00293 -0.00070
Cs2 -0.00291 -0.00150 0.00086
Cs3 0.00050 0.00064 0.00118
Cs4 -0.00190 -0.00056 0.00197
Tl1 -0.00179 0.00202 0.00115
Tl2 -0.00001 -0.00227 0.00022
Tl3 0.01817 -0.00286 0.00065
Tl4 -0.00117 0.00059 -0.00105

Cl15 moved by -0.01500 0.00006 0.00001
Cl1 -0.00033 0.00019 0.00261
Cl2 -0.00032 -0.00074 -0.00063
Cl3 0.00021 -0.00068 -0.00092
Cl4 0.00008 0.00058 -0.00001
Cl5 -0.00490 0.00154 -0.00378
Cl6 -0.00005 0.00184 -0.00045
Cl7 -0.00348 0.00228 0.00040
Cl8 0.00117 -0.00021 0.00086
Cl9 -0.00074 -0.00125 -0.00080
Cl10 -0.00493 -0.00137 -0.00126
Cl11 -0.00033 0.00012 0.00044
Cl12 -0.00216 0.00652 0.00143
Cl13 -0.00038 0.00237 0.00973
Cl14 0.00062 0.00029 -0.00065
Cl15 0.06079 -0.03434 -0.01766
Cl16 0.00055 0.00115 -0.00299
Cl17 -0.00093 0.00109 -0.00107
Cl18 0.00197 0.00174 0.00038
Cl19 0.00075 0.00006 -0.00066
Cl20 -0.00670 0.00658 -0.00221
Cl21 -0.00458 -0.00045 0.00556
Cl22 0.00002 0.00120 -0.00101
Cl23 -0.00033 -0.00125 -0.00069
Cl24 -0.00025 -0.00175 -0.00030
Co1 0.00248 -0.00327 -0.00041
Co2 -0.00063 0.00352 -0.00113
Co3 0.00071 -0.00354 0.00065
Co4 -0.01611 0.01820 0.00963
Rb1 -0.00041 0.00056 0.00073
Rb2 -0.00075 0.00114 0.00052
Rb3 0.00229 -0.00007 0.00043
Rb4 -0.00106 0.00184 -0.00074
Cs1 0.00064 0.00028 -0.00020
Cs2 0.00201 -0.00054 0.00030
Cs3 -0.00111 0.00058 -0.00101
Cs4 -0.00062 -0.00226 -0.00098
Tl1 -0.00193 -0.00280 0.00309
Tl2 0.00074 -0.00063 -0.00004
Tl3 -0.02112 0.00091 0.00031
Tl4 -0.00088 0.00058 0.00253

Cl15 moved by -0.00460 0.01428 -0.00003
Cl1 -0.00031 0.00047 0.00246
Cl2 -0.00024 -0.00026 -0.00049
Cl3 0.00037 -0.00070 -0.00083
Cl4 0.00047 0.00061 0.00022
Cl5 -0.00431 -0.00019 -0.00239
Cl6 -0.00025 0.00192 0.00002
Cl7 -0.00225 0.00165 0.00017
Cl8 0.00099 -0.00018 0.00076
Cl9 -0.00043 -0.00096 -0.00103
Cl10 0.00023 0.00096 -0.00022
Cl11 -0.00040 0.00009 0.00018
Cl12 -0.00540 0.00889 0.00222
Cl13 -0.00254 0.00021 0.00995
Cl14 -0.00028 0.00925 0.00098
Cl15 0.04932 -0.08187 -0.03727
Cl16 0.00049 0.00151 -0.00296
Cl17 -0.00169 0.00134 -0.00237
Cl18 0.00238 0.00239 0.00023
Cl19 0.00069 0.00044 -0.00108
Cl20 -0.00620 0.00452 -0.00218
Cl21 -0.00243 -0.00171 0.00258
Cl22 0.00004 0.00107 -0.00117
Cl23 0.00165 0.00176 -0.00031
Cl24 -0.00003 -0.00177 -0.00014
Co1 0.00078 -0.00338 -0.00071
Co2 -0.00066 0.00312 -0.00110
Co3 0.00114 -0.00372 0.00093
Co4 -0.02563 0.04993 0.02527
Rb1 0.00066 0.00416 -0.00306
Rb2 -0.00103 0.00014 0.00173
Rb3 0.00155 0.00018 0.00038
Rb4 -0.00123 0.00166 -0.00213
Cs1 0.00072 -0.00017 -0.00023
Cs2 0.00121 -0.00015 0.00030
Cs3 -0.00031 0.00292 0.00454
Cs4 -0.00052 -0.00206 -0.00107
Tl1 -0.00119 -0.00325 0.00343
Tl2 0.00008 -0.00211 0.00023
Tl3 -0.00413 0.00273 0.00100
Tl4 -0.00132 0.00054 0.00313

Cl15 moved by 0.00460 -0.01428 0.00003
Cl1 0.00044 0.00007 0.00322
Cl2 -0.00020 -0.00106 -0.00047
Cl3 0.00185 -0.00164 0.00003
Cl4 0.00003 0.00055 -0.00061
Cl5 0.00301 -0.00167 0.00548
Cl6 0.00036 0.00166 -0.00094
Cl7 0.00084 0.00110 -0.00012
Cl8 0.00029 0.00006 0.00148
Cl9 -0.00071 -0.00097 -0.00061
Cl10 0.00109 0.00560 0.00098
Cl11 0.00034 -0.00057 -0.00121
Cl12 0.00547 -0.01142 -0.00385
Cl13 0.00162 0.00101 -0.00701
Cl14 -0.00375 -0.01321 -0.00178
Cl15 -0.04880 0.08213 0.03538
Cl16 0.00063 0.00016 -0.00328
Cl17 0.00052 -0.00158 0.00695
Cl18 0.00199 0.00048 0.00050
Cl19 -0.00053 0.00055 -0.00073
Cl20 0.00626 -0.00339 -0.00047
Cl21 0.00198 0.00092 -0.00306
Cl22 -0.00030 0.00044 -0.00071
Cl23 -0.00076 -0.00085 -0.00068
Cl24 -0.00006 -0.00091 0.00015
Co1 0.00180 -0.00269 0.00034
Co2 -0.00044 0.00395 -0.00242
Co3 0.00057 -0.00307 0.00175
Co4 0.02730 -0.04778 -0.02760
Rb1 0.00141 -0.00395 0.00373
Rb2 0.00103 0.00015 -0.00024
Rb3 -0.00037 -0.00092 -0.00042
Rb4 0.00153 0.00067 -0.00074
Cs1 -0.00030 0.00339 -0.00067
Cs2 -0.00212 -0.00188 0.00085
Cs3 -0.00025 -0.00170 -0.00427
Cs4 -0.00200 -0.00074 0.00207
Tl1 -0.00255 0.00248 0.00080
Tl2 0.00065 -0.00080 -0.00005
Tl3 0.00283 -0.00519 -0.00012
Tl4 -0.00073 0.00063 -0.00168

Cl15 moved by -0.00283 -0.00777 0.01252
Cl1 0.00005 0.00013 0.00287
Cl2 -0.00015 -0.00032 -0.00033
Cl3 0.00163 -0.00151 -0.00013
Cl4 0.00045 0.00080 -0.00020
Cl5 0.00236 -0.00170 0.00259
Cl6 -0.00017 0.00186 -0.00022
Cl7 -0.00108 0.00157 -0.00012
Cl8 0.00101 -0.00019 0.00157
Cl9 -0.00086 -0.00128 -0.00065
Cl10 -0.00086 0.00281 -0.00070
Cl11 -0.00013 -0.00004 -0.00008
Cl12 0.00084 -0.00167 -0.00187
Cl13 -0.00361 0.00459 0.00921
Cl14 -0.00170 -0.00466 -0.00263
Cl15 0.00810 0.00337 -0.03273
Cl16 0.00057 0.00050 -0.00318
Cl17 0.00113 -0.00245 0.00723
Cl18 0.00210 0.00127 0.00038
Cl19 -0.00021 0.00007 -0.00024
Cl20 0.00019 0.00142 -0.00250
Cl21 -0.00401 0.00044 0.00257
Cl22 -0.00049 -0.00007 -0.00062
Cl23 -0.00018 -0.00041 -0.00091
Cl24 0.00006 -0.00112 0.00039
Co1 0.00170 -0.00315 0.00005
Co2 -0.00103 0.00372 -0.00197
Co3 0.00089 -0.00328 0.00092
Co4 -0.00298 0.00235 0.00491
Rb1 0.00012 -0.00472 0.00678
Rb2 0.00055 0.00146 0.00004
Rb3 0.00077 -0.00034 0.00004
Rb4 -0.00058 0.00045 -0.00181
Cs1 0.00007 0.00198 -0.00043
Cs2 0.00015 -0.00118 0.00052
Cs3 0.00060 0.00364 0.00731
Cs4 -0.00095 -0.00184 -0.00004
Tl1 -0.00220 -0.00014 0.00238
Tl2 0.00061 -0.00096 0.00004
Tl3 -0.00224 -0.00275 0.00309
Tl4 -0.00055 0.00135 -0.00152

Cl15 moved by 0.00283 0.00777 -0.01252
Cl1 0.00008 0.00043 0.00281
Cl2 -0.00030 -0.00099 -0.00064
Cl3 0.00061 -0.00083 -0.00065
Cl4 0.00007 0.00036 -0.00018
Cl5 -0.00366 -0.00016 0.00056
Cl6 0.00030 0.00172 -0.00069
Cl7 -0.00035 0.00118 0.00015
Cl8 0.00027 0.00006 0.00067
Cl9 -0.00028 -0.00065 -0.00099
Cl10 0.00217 0.00374 0.00145
Cl11 0.00006 -0.00043 -0.00094
Cl12 -0.00059 -0.00119 0.00014
Cl13 0.00275 -0.00348 -0.00639
Cl14 -0.00229 0.00090 0.00186
Cl15 -0.00597 -0.00718 0.02852
Cl16 0.00055 0.00117 -0.00305
Cl17 -0.00226 0.00217 -0.00259
Cl18 0.00229 0.00160 0.00035
Cl19 0.00036 0.00092 -0.00158
Cl20 -0.00022 -0.00025 -0.00015
Cl21 0.00345 -0.00119 -0.00302
Cl22 0.00024 0.00158 -0.00125
Cl23 0.00106 0.00134 -0.00007
Cl24 -0.00015 -0.00157 -0.00038
Co1 0.00087 -0.00292 -0.00041
Co2 -0.00007 0.00335 -0.00155
Co3 0.00083 -0.00351 0.00175
Co4 0.00225 0.00361 -0.00461
Rb1 0.00198 0.00522 -0.00639
Rb2 -0.00054 -0.00116 0.00145
Rb3 0.00041 -0.00040 -0.00008
Rb4 0.00088 0.00189 -0.00106
Cs1 0.00035 0.00124 -0.00048
Cs2 -0.00107 -0.00085 0.00062
Cs3 -0.00114 -0.00229 -0.00697
Cs4 -0.00158 -0.00097 0.00105
Tl1 -0.00153 -0.00063 0.00187
Tl2 0.00012 -0.00195 0.00014
Tl3 0.00157 0.00029 -0.00224
Tl4 -0.00151 -0.00017 0.00297

Cl16 moved by 0.01500 -0.00006 -0.00001
Cl1 -0.00155 0.00043 0.00430
Cl2 -0.00043 -0.00036 -0.00075
Cl3 0.00121 -0.00095 -0.00011
Cl4 0.00047 0.00023 0.00039
Cl5 -0.00054 -0.00024 0.00119
Cl6 -0.00028 0.00424 -0.00254
Cl7 -0.00038 0.00117 -0.00010
Cl8 0.00059 -0.00004 0.00129
Cl9 0.00031 -0.00140 -0.00153
Cl10 0.00109 0.00485 0.00073
Cl11 0.00165 -0.00229 0.00502
Cl12 0.00084 0.00022 -0.00184
Cl13 -0.00042 0.00037 0.00151
Cl14 -0.00055 -0.00205 -0.00061
Cl15 0.00113 -0.00154 -0.00219
Cl16 -0.03150 -0.00121 0.00079
Cl17 -0.00015 -0.00114 0.00144
Cl18 0.00435 -0.00019 0.00211
Cl19 -0.00035 -0.00086 -0.00466
Cl20 -0.00038 -0.00010 -0.00138
Cl21 -0.00017 -0.00010 -0.00001
Cl22 0.00010 0.00050 -0.00152
Cl23 0.00265 -0.00232 0.00238
Cl24 0.00032 -0.00170 -0.00051
Co1 0.00075 -0.00197 -0.00056
Co2 -0.00008 0.00352 -0.00228
Co3 0.00783 -0.00115 -0.00451
Co4 -0.00054 0.00346 0.00011
Rb1 0.00214 -0.00126 -0.00002
Rb2 -0.00054 -0.00022 0.00031
Rb3 0.00056 -0.00043 -0.00035
Rb4 -0.00022 0.00094 -0.00129
Cs1 0.00548 0.00305 0.00083
Cs2 -0.00037 -0.00116 0.00057
Cs3 -0.00017 0.00072 0.00028
Cs4 -0.00127 -0.00115 0.00039
Tl1 -0.00010 -0.00010 0.00070
Tl2 0.01174 0.00228 0.00004
Tl3 -0.00137 -0.00315 0.00018
Tl4 -0.00188 0.00109 0.00221

Cl16 moved by -0.01500 0.00006 0.00001
Cl1 0.00167 0.00014 0.00141
Cl2 -0.00002 -0.00096 -0.00023
Cl3 0.00102 -0.00139 -0.00068
Cl4 0.00004 0.00092 -0.00077
Cl5 -0.00071 -0.00161 0.00195
Cl6 0.00036 -0.00070 0.00164
Cl7 -0.00106 0.00158 0.00014
Cl8 0.00068 -0.00008 0.00095
Cl9 -0.00146 -0.00054 -0.00013
Cl10 0.00021 0.00172 0.00003
Cl11 -0.00166 0.00182 -0.00607
Cl12 -0.00059 -0.00308 0.00012
Cl13 -0.00048 0.00081 0.00140
Cl14 -0.00344 -0.00170 -0.00013
Cl15 0.00113 -0.00139 -0.00213
Cl16 0.03242 0.00301 -0.00765
Cl17 -0.00105 0.00092 0.00308
Cl18 0.00005 0.00302 -0.00133
Cl19 0.00044 0.00188 0.00289
Cl20 0.00037 0.00124 -0.00127
Cl21 -0.00031 -0.00066 -0.00047
Cl22 -0.00036 0.00101 -0.00035
Cl23 -0.00177 0.00317 -0.00330
Cl24 -0.00043 -0.00099 0.00051
Co1 0.00185 -0.00407 0.00019
Co2 -0.00102 0.00356 -0.00124
Co3 -0.00620 -0.00578 0.00755
Co4 -0.00003 0.00209 -0.00003
Rb1 -0.00012 0.00133 0.00088
Rb2 0.00053 0.00050 0.00115
Rb3 0.00062 -0.00031 0.00030
Rb4 0.00052 0.00140 -0.00156
Cs1 -0.00556 0.00005 -0.00178
Cs2 -0.00054 -0.00087 0.00058
Cs3 -0.00040 0.00051 -0.00008
Cs4 -0.00127 -0.00165 0.00060
Tl1 -0.00364 -0.00065 0.00360
Tl2 -0.01022 -0.00497 0.00028
Tl3 0.00053 0.00065 0.00067
Tl4 -0.00013 0.00008 -0.00073

Cl16 moved by -0.00460 0.01428 -0.00003
Cl1 0.00069 0.00021 0.00271
Cl2 0.00014 -0.00047 -0.00049
Cl3 0.00110 -0.00120 -0.00023
Cl4 0.00001 0.00089 -0.00083
Cl5 -0.00030 -0.00065 0.00152
Cl6 0.00296 0.00393 -0.00351
Cl7 -0.00074 0.00168 0.00006
Cl8 0.00096 0.00005 0.00143
Cl9 -0.00109 -0.00113 -0.00039
Cl10 0.00065 0.00326 0.00035
Cl11 -0.00266 -0.00074 -0.00511
Cl12 0.00110 0.00000 -0.00209
Cl13 -0.00069 0.00145 0.00131
Cl14 -0.00268 -0.00181 -0.00019
Cl15 0.00082 -0.00087 -0.00225
Cl16 0.00811 -0.03087 0.02482
Cl17 -0.00092 0.00036 0.00280
Cl18 0.00178 0.00125 0.00025
Cl19 -0.00127 0.00025 0.00309
Cl20 -0.00081 0.00370 -0.00001
Cl21 -0.00017 -0.00017 -0.00063
Cl22 -0.00034 0.00105 -0.00036
Cl23 -0.00377 0.00279 -0.00400
Cl24 -0.00019 -0.00174 0.00013
Co1 0.00263 -0.00315 0.00019
Co2 -0.00111 0.00345 -0.00203
Co3 0.00090 0.01295 -0.02500
Co4 0.00104 0.00152 0.00025
Rb1 -0.00019 0.00418 0.00176
Rb2 0.00016 0.00012 0.00057
Rb3 0.00055 -0.00042 0.00008
Rb4 -0.00002 0.00090 -0.00145
Cs1 -0.00058 0.00207 -0.00080
Cs2 -0.00051 -0.00181 0.00051
Cs3 -0.00042 0.00054 0.00068
Cs4 -0.00109 -0.00172 0.00100
Tl1 -0.00377 0.00174 0.00541
Tl2 0.00039 0.00004 0.00025
Tl3 -0.00052 -0.00231 0.00080
Tl4 -0.00018 0.00066 -0.00056

Cl16 moved by 0.00460 -0.01428 0.00003
Cl1 -0.00057 0.00035 0.00297
Cl2 -0.00060 -0.00084 -0.00048
Cl3 0.00114 -0.00113 -0.00055
Cl4 0.00052 0.00026 0.00044
Cl5 -0.00097 -0.00121 0.00164
Cl6 -0.00281 -0.00037 0.00258
Cl7 -0.00069 0.00108 -0.00002
Cl8 0.00031 -0.00018 0.00080
Cl9 -0.00004 -0.00080 -0.00126
Cl10 0.00065 0.00328 0.00041
Cl11 0.00259 0.00025 0.00407
Cl12 -0.00087 -0.00288 0.00038
Cl13 -0.00020 -0.00027 0.00161
Cl14 -0.00135 -0.00196 -0.00055
Cl15 0.00144 -0.00206 -0.00207
Cl16 -0.00723 0.03322 -0.03077
Cl17 -0.00027 -0.00059 0.00172
Cl18 0.00260 0.00162 0.00047
Cl19 0.00140 0.00077 -0.00490
Cl20 0.00078 -0.00246 -0.00259
Cl21 -0.00031 -0.00060 0.00014
Cl22 0.00009 0.00047 -0.00151
Cl23 0.00474 -0.00193 0.00312
Cl24 0.00010 -0.00095 -0.00011
Co1 -0.00008 -0.00293 -0.00055
Co2 0.00002 0.00361 -0.00149
Co3 0.00096 -0.01999 0.02729
Co4 -0.00158 0.00405 -0.00018
Rb1 0.00230 -0.00449 -0.00103
Rb2 -0.00016 0.00018 0.00092
Rb3 0.00063 -0.00032 -0.00012
Rb4 0.00032 0.00145 -0.00141
Cs1 0.00105 0.00115 -0.00009
Cs2 -0.00041 -0.00022 0.00064
Cs3 -0.00016 0.00069 -0.00048
Cs4 -0.00145 -0.00108 0.00000
Tl1 0.00001 -0.00251 -0.00108
Tl2 0.00027 -0.00298 -0.00008
Tl3 -0.00031 -0.00017 0.00006
Tl4 -0.00186 0.00051 0.00203

Cl16 moved by -0.00283 -0.00777 0.01252
Cl1 0.00151 0.00053 0.00335
Cl2 -0.00033 -0.00160 0.00039
Cl3 0.00114 -0.00087 -0.00025
Cl4 0.00060 0.00008 0.00096
Cl5 -0.00083 -0.00127 0.00110
Cl6 -0.00443 -0.00521 0.00395
Cl7 -0.00062 0.00102 -0.00006
Cl8 0.00088 0.00002 0.00123
Cl9 -0.00100 -0.00078 -0.00166
Cl10 0.00061 0.00324 0.00035
Cl11 0.00643 -0.00210 0.00591
Cl12 -0.00196 -0.00553 0.00091
Cl13 -0.00027 0.00018 0.00095
Cl14 -0.00247 -0.00134 -0.00116
Cl15 0.00119 -0.00166 -0.00213
Cl16 0.01120 0.04333 -0.10622
Cl17 -0.00168 0.00219 0.00470
Cl18 0.00175 0.00171 0.00012
Cl19 -0.00540 0.00562 0.00692
Cl20 0.00027 0.00081 -0.00243
Cl21 -0.00034 -0.00112 0.00128
Cl22 -0.00076 0.00159 0.00013
Cl23 0.00576 -0.00242 0.00283
Cl24 -0.00026 -0.00071 0.00001
Co1 -0.00025 -0.00280 -0.00100
Co2 -0.00075 0.00380 -0.00278
Co3 -0.00503 -0.03420 0.07680
Co4 -0.00055 0.00254 0.00097
Rb1 0.00092 -0.00103 0.00133
Rb2 0.00021 -0.00042 0.00001
Rb3 0.00014 -0.00090 -0.00091
Rb4 0.00058 0.00171 -0.00127
Cs1 -0.00067 0.00086 0.00070
Cs2 -0.00050 -0.00001 0.00101
Cs3 0.00015 0.00101 -0.00137
Cs4 -0.00131 -0.00017 -0.00086
Tl1 -0.00318 -0.00238 0.00478
Tl2 -0.00363 -0.00340 0.00170
Tl3 0.00020 0.00127 0.00008
Tl4 0.00268 -0.00157 -0.00039

Cl16 moved by 0.00283 0.00777 -0.01252
Cl1 -0.00136 0.00003 0.00233
Cl2 -0.00012 0.00029 -0.00135
Cl3 0.00109 -0.00146 -0.00053
Cl4 -0.00009 0.00108 -0.00134
Cl5 -0.00043 -0.00058 0.00205
Cl6 0.00461 0.00887 -0.00495
Cl7 -0.00082 0.00173 0.00011
Cl8 0.00040 -0.00014 0.00101
Cl9 -0.00015 -0.00115 0.00003
Cl10 0.00069 0.00329 0.00040
Cl11 -0.00655 0.00164 -0.00696
Cl12 0.00215 0.00256 -0.00258
Cl13 -0.00062 0.00101 0.00197
Cl14 -0.00156 -0.00243 0.00040
Cl15 0.00108 -0.00127 -0.00220
Cl16 -0.01036 -0.04384 0.10628
Cl17 0.00048 -0.00237 -0.00016
Cl18 0.00263 0.00117 0.00059
Cl19 0.00557 -0.00469 -0.00878
Cl20 -0.00028 0.00032 -0.00022
Cl21 -0.00014 0.00035 -0.00177
Cl22 0.00050 -0.00007 -0.00199
Cl23 -0.00476 0.00326 -0.00375
Cl24 0.00017 -0.00197 0.00001
Co1 0.00281 -0.00328 0.00064
Co2 -0.00035 0.00327 -0.00075
Co3 0.00704 0.02969 -0.08056
Co4 -0.00001 0.00304 -0.00089
Rb1 0.00111 0.00110 -0.00049
Rb2 -0.00020 0.00072 0.00148
Rb3 0.00104 0.00016 0.00087
Rb4 -0.00028 0.00064 -0.00160
Cs1 0.00110 0.00237 -0.00160
Cs2 -0.00041 -0.00202 0.00013
Cs3 -0.00073 0.00022 0.00158
Cs4 -0.00122 -0.00264 0.00187
Tl1 -0.00062 0.00165 -0.00039
Tl2 0.00436 0.00046 -0.00147
Tl3 -0.00103 -0.00373 0.00080
Tl4 -0.00474 0.00274 0.00181

Cl17 moved by 0.01500 -0.00006 -0.00001
Cl1 0.00061 0.00004 0.00246
Cl2 -0.00046 -0.00133 -0.00052
Cl3 0.00488 -0.00364 0.00259
Cl4 0.00019 0.00097 -0.00024
Cl5 -0.00052 -0.00105 0.00185
Cl6 -0.00010 0.00146 -0.00062
Cl7 -0.00052 0.00155 -0.00015
Cl8 0.00140 -0.00001 0.00105
Cl9 -0.00105 -0.00119 -0.00096
Cl10 0.00081 0.00319 0.00054
Cl11 0.00077 -0.00030 -0.00025
Cl12 0.00010 -0.00185 -0.00081
Cl13 -0.00046 0.00071 0.00138
Cl14 -0.00216 -0.00148 0.00027
Cl15 0.00145 -0.00252 -0.00071
Cl16 0.00101 0.00064 -0.00445
Cl17 -0.02689 -0.00302 0.00462
Cl18 0.00227 0.00183 0.00049
Cl19 0.00435 -0.00111 -0.00550
Cl20 0.00065 0.00057 -0.00472
Cl21 0.00066 -0.00062 0.00007
Cl22 -0.00118 0.00445 -0.00337
Cl23 0.00035 0.00037 -0.00047
Cl24 -0.00082 0.00063 0.00252
Co1 0.00120 -0.00345 0.00005
Co2 -0.00162 0.00508 -0.00121
Co3 -0.00009 -0.00176 0.00236
Co4 0.00044 0.00272 -0.00022
Rb1 0.00088 -0.00013 0.00073
Rb2 0.00362 0.00142 0.00066
Rb3 0.00889 0.00192 0.00063
Rb4 0.00012 0.00103 -0.00153
Cs1 0.00014 0.00145 -0.00080
Cs2 -0.00025 -0.00095 0.00074
Cs3 0.00079 -0.00140 -0.00005
Cs4 -0.00139 -0.00157 0.00040
Tl1 -0.00077 -0.00154 0.00231
Tl2 0.00029 -0.00139 0.00016
Tl3 -0.00098 -0.00066 -0.00024
Tl4 0.00336 0.00095 0.00096

Cl17 moved by -0.01500 0.00006 0.00001
Cl1 -0.00049 0.00051 0.00322
Cl2 0.00000 0.00002 -0.00045
Cl3 -0.00262 0.00127 -0.00330
Cl4 0.00032 0.00019 -0.00014
Cl5 -0.00074 -0.00080 0.00130
Cl6 0.00023 0.00211 -0.00029
Cl7 -0.00092 0.00121 0.00019
Cl8 -0.00012 -0.00012 0.00119
Cl9 -0.00010 -0.00075 -0.00065
Cl10 0.00048 0.00335 0.00021
Cl11 -0.00084 -0.00016 -0.00077
Cl12 0.00015 -0.00100 -0.00092
Cl13 -0.00044 0.00047 0.00153
Cl14 -0.00185 -0.00230 -0.00103
Cl15 0.00081 -0.00040 -0.00363
Cl16 0.00011 0.00103 -0.00179
Cl17 0.02545 0.00265 0.00024
Cl18 0.00211 0.00103 0.00024
Cl19 -0.00424 0.00211 0.00378
Cl20 -0.00065 0.00059 0.00203
Cl21 -0.00114 -0.00013 -0.00057
Cl22 0.00097 -0.00286 0.00148
Cl23 0.00053 0.00054 -0.00051
Cl24 0.00069 -0.00336 -0.00255
Co1 0.00137 -0.00262 -0.00041
Co2 0.00053 0.00200 -0.00232
Co3 0.00180 -0.00503 0.00031
Co4 -0.00099 0.00286 0.00031
Rb1 0.00115 0.00022 0.00012
Rb2 -0.00394 -0.00127 0.00078
Rb3 -0.00715 -0.00245 -0.00066
Rb4 0.00018 0.00132 -0.00133
Cs1 0.00028 0.00177 -0.00010
Cs2 -0.00066 -0.00108 0.00042
Cs3 -0.00135 0.00263 0.00025
Cs4 -0.00114 -0.00124 0.00060
Tl1 -0.00297 0.00078 0.00193
Tl2 0.00044 -0.00152 0.00003
Tl3 0.00015 -0.00184 0.00111
Tl4 -0.00542 0.00030 0.00010

Cl17 moved by -0.00460 0.01428 -0.00003
Cl1 -0.00057 -0.00002 0.00285
Cl2 -0.00028 0.00087 -0.00043
Cl3 -0.00209 -0.00042 -0.00262
Cl4 0.00084 0.00106 -0.00037
Cl5 -0.00075 -0.00075 0.00134
Cl6 -0.00030 0.00183 0.00002
Cl7 -0.00057 0.00142 -0.00017
Cl8 0.00062 0.00009 0.00109
Cl9 -0.00065 -0.00176 -0.00024
Cl10 0.00053 0.00307 0.00020
Cl11 0.00004 -0.00027 -0.00031
Cl12 0.00018 -0.00009 -0.00091
Cl13 -0.00019 0.00085 0.00090
Cl14 -0.00166 -0.00248 -0.00008
Cl15 -0.00011 -0.00003 -0.00485
Cl16 -0.00055 0.00106 -0.00027
Cl17 0.00470 -0.03369 0.01680
Cl18 0.00257 0.00179 0.00040
Cl19 -0.00213 0.00007 0.00146
Cl20 -0.00005 -0.00053 -0.00056
Cl21 -0.00064 -0.00009 -0.00086
Cl22 0.00355 0.00967 -0.00653
Cl23 0.00052 0.00093 -0.00084
Cl24 0.00160 -0.00041 0.00428
Co1 0.00091 -0.00373 0.00030
Co2 -0.00016 0.00247 -0.00182
Co3 0.00134 -0.00329 0.00007
Co4 -0.00049 0.00345 0.00120
Rb1 0.00089 0.00008 0.00080
Rb2 0.00077 0.00151 0.00070
Rb3 -0.00005 0.00015 -0.00009
Rb4 0.00002 0.00068 -0.00161
Cs1 -0.00018 0.00171 -0.00070
Cs2 -0.00021 -0.00136 0.00113
Cs3 -0.00290 0.00854 0.00128
Cs4 -0.00123 -0.00245 0.00039
Tl1 -0.00228 0.00556 0.00197
Tl2 0.00084 -0.00148 -0.00035
Tl3 0.00014 -0.00213 0.00139
Tl4 -0.00201 0.00811 -0.01497

Cl17 moved by 0.00460 -0.01428 0.00003
Cl1 0.00071 0.00058 0.00284
Cl2 -0.00016 -0.00215 -0.00053
Cl3 0.00432 -0.00190 0.00187
Cl4 -0.00032 0.00010 -0.00001
Cl5 -0.00051 -0.00110 0.00180
Cl6 0.00042 0.00173 -0.00093
Cl7 -0.00086 0.00133 0.00021
Cl8 0.00066 -0.00021 0.00115
Cl9 -0.00049 -0.00018 -0.00138
Cl10 0.00077 0.00347 0.00056
Cl11 -0.00011 -0.00020 -0.00071
Cl12 0.00006 -0.00278 -0.00082
Cl13 -0.00071 0.00033 0.00202
Cl14 -0.00235 -0.00130 -0.00066
Cl15 0.00235 -0.00288 0.00048
Cl16 0.00168 0.00061 -0.00603
Cl17 -0.00571 0.03317 -0.01221
Cl18 0.00182 0.00108 0.00033
Cl19 0.00233 0.00088 -0.00329
Cl20 0.00003 0.00168 -0.00207
Cl21 0.00015 -0.00068 0.00037
Cl22 -0.00388 -0.00822 0.00478
Cl23 0.00037 -0.00002 -0.00015
Cl24 -0.00170 -0.00237 -0.00429
Co1 0.00166 -0.00234 -0.00066
Co2 -0.00094 0.00458 -0.00172
Co3 0.00038 -0.00348 0.00263
Co4 -0.00005 0.00213 -0.00110
Rb1 0.00113 0.00001 0.00007
Rb2 -0.00076 -0.00120 0.00078
Rb3 0.00119 -0.00090 0.00003
Rb4 0.00028 0.00167 -0.00125
Cs1 0.00061 0.00151 -0.00019
Cs2 -0.00071 -0.00068 0.00002
Cs3 0.00216 -0.00674 -0.00101
Cs4 -0.00129 -0.00036 0.00062
Tl1 -0.00136 -0.00667 0.00209
Tl2 -0.00012 -0.00143 0.00053
Tl3 -0.00096 -0.00034 -0.00052
Tl4 -0.00009 -0.00673 0.01637

Cl17 moved by -0.00283 -0.00777 0.01252
Cl1 -0.00047 0.00066 0.00209
Cl2 -0.00023 -0.00163 -0.00100
Cl3 0.00631 -0.00314 0.00046
Cl4 -0.00008 0.00014 -0.00085
Cl5 -0.00031 -0.00125 0.00269
Cl6 0.00011 0.00229 -0.00040
Cl7 -0.00086 0.00107 0.00021
Cl8 0.00035 -0.00035 0.00084
Cl9 -0.00034 0.00012 -0.00416
Cl10 0.00080 0.00325 0.00067
Cl11 -0.00039 0.00012 -0.00061
Cl12 0.00049 -0.00159 -0.00077
Cl13 -0.00070 -0.00008 0.00344
Cl14 -0.00099 -0.00051 0.00142
Cl15 0.00439 -0.00499 0.00226
Cl16 0.00032 0.00104 -0.00177
Cl17 0.00771 0.03269 -0.09037
Cl18 0.00209 0.00133 0.00015
Cl19 -0.00575 0.00300 0.00258
Cl20 -0.00395 0.00168 0.00661
Cl21 -0.00004 -0.00064 -0.00066
Cl22 -0.00539 -0.01748 0.00466
Cl23 0.00022 0.00001 -0.00026
Cl24 0.00310 0.00702 0.00494
Co1 0.00155 -0.00238 0.00005
Co2 -0.00062 0.00453 0.00021
Co3 0.00133 -0.00524 -0.00031
Co4 -0.00113 0.00282 -0.00459
Rb1 0.00148 0.00055 -0.00105
Rb2 -0.00281 -0.00193 0.00213
Rb3 -0.00029 -0.00076 0.00122
Rb4 0.00003 0.00051 -0.00183
Cs1 -0.00016 0.00154 -0.00162
Cs2 -0.00074 -0.00019 -0.00104
Cs3 0.00042 -0.00029 0.00125
Cs4 -0.00129 -0.00013 0.00111
Tl1 -0.00062 -0.00521 0.00153
Tl2 0.00066 -0.00162 -0.00077
Tl3 -0.00243 -0.00052 -0.00027
Tl4 -0.00177 -0.01444 0.07178

Cl17 moved by 0.00283 0.00777 -0.01252
Cl1 0.00059 -0.00010 0.00360
Cl2 -0.00022 0.00032 0.00002
Cl3 -0.00399 0.00077 -0.00124
Cl4 0.00060 0.00102 0.00046
Cl5 -0.00095 -0.00060 0.00046
Cl6 0.00001 0.00127 -0.00051
Cl7 -0.00057 0.00169 -0.00017
Cl8 0.00092 0.00023 0.00138
Cl9 -0.00079 -0.00201 0.00234
Cl10 0.00050 0.00329 0.00009
Cl11 0.00033 -0.00058 -0.00041
Cl12 -0.00024 -0.00124 -0.00096
Cl13 -0.00020 0.00126 -0.00051
Cl14 -0.00303 -0.00329 -0.00217
Cl15 -0.00224 0.00218 -0.00671
Cl16 0.00079 0.00063 -0.00444
Cl17 -0.00894 -0.03209 0.09044
Cl18 0.00229 0.00154 0.00057
Cl19 0.00577 -0.00197 -0.00433
Cl20 0.00408 -0.00058 -0.00946
Cl21 -0.00044 -0.00013 0.00017
Cl22 0.00496 0.01843 -0.00640
Cl23 0.00066 0.00091 -0.00072
Cl24 -0.00313 -0.00954 -0.00488
Co1 0.00102 -0.00370 -0.00040
Co2 -0.00047 0.00253 -0.00371
Co3 0.00038 -0.00155 0.00296
Co4 0.00058 0.00277 0.00469
Rb1 0.00055 -0.00047 0.00190
Rb2 0.00277 0.00221 -0.00066
Rb3 0.00150 0.00004 -0.00125
Rb4 0.00027 0.00183 -0.00103
Cs1 0.00058 0.00168 0.00071
Cs2 -0.00019 -0.00185 0.00218
Cs3 -0.00101 0.00154 -0.00102
Cs4 -0.00124 -0.00266 -0.00009
Tl1 -0.00309 0.00446 0.00266
Tl2 0.00008 -0.00128 0.00094
Tl3 0.00162 -0.00198 0.00111
Tl4 -0.00014 0.01503 -0.06559

Cl18 moved by 0.01500 -0.00006 -0.00001
Cl1 0.00167 -0.00010 0.00245
Cl2 0.00023 -0.00074 -0.00057
Cl3 0.00116 -0.00136 -0.00073
Cl4 -0.00002 0.00328 -0.00279
Cl5 -0.00075 -0.00130 0.00148
Cl6 0.00065 0.00140 0.00023
Cl7 -0.00328 0.00232 0.00047
Cl8 0.00058 -0.00048 0.00032
Cl9 -0.00077 -0.00070 0.00030
Cl10 0.00030 0.00308 0.00023
Cl11 0.00012 -0.00024 -0.00060
Cl12 0.00238 -0.00431 -0.00158
Cl13 -0.00047 0.00088 0.00134
Cl14 -0.00050 0.00128 -0.00205
Cl15 0.00134 -0.00120 -0.00206
Cl16 0.00272 0.00110 -0.00300
Cl17 -0.00051 0.00031 0.00242
Cl18 -0.04965 -0.04684 0.00967
Cl19 0.00005 0.00070 -0.00065
Cl20 0.00055 0.00113 -0.00149
Cl21 -0.00044 -0.00053 -0.00038
Cl22 0.00042 0.00194 -0.00008
Cl23 0.00843 0.00399 0.00205
Cl24 -0.00025 -0.00110 0.00018
Co1 0.03879 0.04053 -0.00558
Co2 -0.00115 0.00385 -0.00099
Co3 0.00029 -0.00340 0.00062
Co4 -0.00111 0.00169 -0.00004
Rb1 0.00065 -0.00033 -0.00004
Rb2 0.00065 -0.00196 -0.00019
Rb3 0.00068 -0.00078 0.00001
Rb4 0.00030 0.00133 -0.00094
Cs1 0.00194 0.00140 -0.00251
Cs2 -0.00061 -0.00108 0.00033
Cs3 -0.00121 0.00011 0.00033
Cs4 -0.00014 -0.00105 0.00044
Tl1 -0.00470 -0.00143 0.00253
Tl2 0.00159 -0.00130 0.00056
Tl3 0.00134 0.00049 0.00089
Tl4 -0.00125 -0.00054 -0.00061

Cl18 moved by -0.01500 0.00006 0.00001
Cl1 -0.00154 0.00066 0.00324
Cl2 -0.00067 -0.00058 -0.00039
Cl3 0.00107 -0.00098 -0.00006
Cl4 0.00058 -0.00211 0.00237
Cl5 -0.00051 -0.00056 0.00167
Cl6 -0.00053 0.00217 -0.00115
Cl7 0.00183 0.00054 -0.00039
Cl8 0.00071 0.00036 0.00192
Cl9 -0.00037 -0.00123 -0.00193
Cl10 0.00100 0.00347 0.00053
Cl11 -0.00019 -0.00023 -0.00043
Cl12 -0.00207 0.00138 -0.00016
Cl13 -0.00042 0.00031 0.00157
Cl14 -0.00351 -0.00502 0.00128
Cl15 0.00092 -0.00174 -0.00227
Cl16 -0.00160 0.00057 -0.00325
Cl17 -0.00068 -0.00052 0.00210
Cl18 0.05487 0.05189 -0.00893
Cl19 0.00011 0.00029 -0.00116
Cl20 -0.00056 0.00005 -0.00115
Cl21 -0.00004 -0.00024 -0.00011
Cl22 -0.00068 -0.00041 -0.00179
Cl23 -0.00768 -0.00319 -0.00305
Cl24 0.00016 -0.00158 -0.00017
Co1 -0.03699 -0.04875 0.00544
Co2 0.00004 0.00323 -0.00253
Co3 0.00143 -0.00339 0.00205
Co4 0.00055 0.00389 0.00012
Rb1 0.00138 0.00042 0.00089
Rb2 -0.00062 0.00221 0.00165
Rb3 0.00050 0.00003 -0.00005
Rb4 0.00000 0.00101 -0.00192
Cs1 -0.00149 0.00183 0.00153
Cs2 -0.00031 -0.00096 0.00081
Cs3 0.00063 0.00111 -0.00012
Cs4 -0.00236 -0.00178 0.00061
Tl1 0.00094 0.00065 0.00171
Tl2 -0.00097 -0.00154 -0.00050
Tl3 -0.00213 -0.00296 -0.00003
Tl4 -0.00080 0.00172 0.00206

Cl18 moved by -0.00460 0.01428 -0.00003
Cl1 -0.00097 0.00053 0.00357
Cl2 -0.00048 -0.00125 -0.00039
Cl3 0.00097 -0.00095 -0.00011
Cl4 0.00315 0.00311 -0.00439
Cl5 -0.00093 -0.00076 0.00212
Cl6 -0.00033 0.00241 -0.00129
Cl7 -0.00236 0.01151 0.00350
Cl8 -0.00001 -0.00035 0.00235
Cl9 -0.00026 -0.00153 -0.00021
Cl10 0.00039 0.00471 0.00053
Cl11 -0.00049 0.00000 -0.00094
Cl12 -0.00199 -0.00013 -0.00036
Cl13 -0.00021 0.00088 0.00083
Cl14 0.00083 0.00256 -0.00294
Cl15 0.00078 -0.00068 -0.00190
Cl16 -0.00165 0.00007 -0.00362
Cl17 -0.00024 0.00024 0.00247
Cl18 -0.02817 -0.07753 0.00224
Cl19 0.00020 0.00070 -0.00070
Cl20 0.00040 0.00125 -0.00132
Cl21 -0.00073 0.00077 -0.00060
Cl22 0.00021 0.00088 -0.00037
Cl23 0.00320 -0.00146 0.00053
Cl24 0.00023 -0.00111 -0.00033
Co1 0.02986 0.04690 -0.00585
Co2 0.00040 0.00417 -0.00284
Co3 0.00158 -0.00387 0.00225
Co4 -0.00120 0.00086 0.00012
Rb1 0.00099 0.00015 -0.00010
Rb2 -0.00086 0.00945 0.00419
Rb3 0.00059 -0.00183 0.00034
Rb4 0.00003 0.00118 -0.00071
Cs1 -0.00088 0.00301 0.00176
Cs2 -0.00061 -0.00139 -0.00005
Cs3 -0.00080 0.00007 0.00042
Cs4 -0.00147 0.00027 0.00007
Tl1 -0.00257 -0.00013 0.00198
Tl2 0.00207 0.00115 0.00010
Tl3 0.00275 -0.00422 -0.00024
Tl4 -0.00143 0.00034 -0.00012

Cl18 moved by 0.00460 -0.01428 0.00003
Cl1 0.00107 0.00003 0.00213
Cl2 0.00003 -0.00005 -0.00059
Cl3 0.00127 -0.00138 -0.00067
Cl4 -0.00265 -0.00194 0.00400
Cl5 -0.00033 -0.00109 0.00103
Cl6 0.00046 0.00116 0.00038
Cl7 0.00089 -0.00892 -0.00352
Cl8 0.00129 0.00020 -0.00011
Cl9 -0.00088 -0.00041 -0.00143
Cl10 0.00091 0.00183 0.00022
Cl11 0.00042 -0.00046 -0.00008
Cl12 0.00229 -0.00273 -0.00138
Cl13 -0.00069 0.00031 0.00209
Cl14 -0.00478 -0.00624 0.00212
Cl15 0.00148 -0.00224 -0.00241
Cl16 0.00274 0.00159 -0.00262
Cl17 -0.00095 -0.00046 0.00205
Cl18 0.03441 0.08151 -0.00198
Cl19 -0.00006 0.00028 -0.00111
Cl20 -0.00041 -0.00011 -0.00132
Cl21 0.00025 -0.00152 0.00010
Cl22 -0.00047 0.00063 -0.00150
Cl23 -0.00225 0.00240 -0.00148
Cl24 -0.00032 -0.00158 0.00034
Co1 -0.02923 -0.05465 0.00576
Co2 -0.00149 0.00290 -0.00069
Co3 0.00014 -0.00292 0.00042
Co4 0.00064 0.00469 -0.00005
Rb1 0.00104 -0.00007 0.00094
Rb2 0.00084 -0.00856 -0.00246
Rb3 0.00059 0.00109 -0.00039
Rb4 0.00027 0.00116 -0.00215
Cs1 0.00131 0.00024 -0.00268
Cs2 -0.00031 -0.00064 0.00121
Cs3 0.00022 0.00115 -0.00020
Cs4 -0.00101 -0.00312 0.00103
Tl1 -0.00116 -0.00062 0.00225
Tl2 -0.00137 -0.00401 0.00003
Tl3 -0.00359 0.00170 0.00111
Tl4 -0.00063 0.00084 0.00156

Cl18 moved by -0.00283 -0.00777 0.01252
Cl1 -0.00017 0.00040 0.00181
Cl2 -0.00033 -0.00023 -0.00048
Cl3 0.00107 -0.00081 -0.00003
Cl4 -0.00318 -0.00528 0.00489
Cl5 -0.00050 -0.00070 0.00152
Cl6 0.00042 0.00108 0.00051
Cl7 0.00111 -0.00267 -0.00312
Cl8 -0.00035 0.00106 0.00221
Cl9 -0.00042 -0.00053 -0.00012
Cl10 0.00073 0.00213 0.00014
Cl11 0.00012 -0.00092 0.00036
Cl12 0.00038 -0.00087 -0.00137
Cl13 -0.00063 0.00019 0.00245
Cl14 -0.00535 -0.00767 0.00231
Cl15 0.00123 -0.00210 -0.00240
Cl16 0.00241 0.00152 -0.00257
Cl17 -0.00072 -0.00038 0.00194
Cl18 0.04630 0.06774 -0.02206
Cl19 -0.00002 0.00053 -0.00079
Cl20 -0.00043 0.00000 -0.00136
Cl21 0.00006 -0.00094 -0.00042
Cl22 0.00003 0.00148 -0.00088
Cl23 -0.00300 0.00097 -0.00371
Cl24 -0.00023 -0.00189 0.00061
Co1 -0.03264 -0.05288 0.01075
Co2 0.00037 0.00239 -0.00118
Co3 0.00057 -0.00292 0.00014
Co4 0.00085 0.00491 -0.00032
Rb1 0.00110 -0.00025 0.00057
Rb2 -0.00011 -0.00130 0.00070
Rb3 0.00051 0.00090 -0.00013
Rb4 0.00043 0.00135 -0.00265
Cs1 -0.00250 0.00176 0.00425
Cs2 -0.00043 -0.00091 0.00068
Cs3 0.00056 0.00127 -0.00005
Cs4 -0.00127 -0.00284 0.00179
Tl1 -0.00067 -0.00018 0.00289
Tl2 -0.00180 -0.00358 0.00162
Tl3 -0.00253 -0.00014 0.00115
Tl4 -0.00100 0.00033 0.00031

Cl18 moved by 0.00283 0.00777 -0.01252
Cl1 0.00031 0.00016 0.00388
Cl2 -0.00011 -0.00108 -0.00049
Cl3 0.00115 -0.00153 -0.00076
Cl4 0.00363 0.00634 -0.00523
Cl5 -0.00077 -0.00116 0.00164
Cl6 -0.00029 0.00249 -0.00143
Cl7 -0.00256 0.00548 0.00315
Cl8 0.00162 -0.00118 0.00004
Cl9 -0.00072 -0.00141 -0.00152
Cl10 0.00057 0.00441 0.00062
Cl11 -0.00019 0.00046 -0.00139
Cl12 -0.00014 -0.00197 -0.00036
Cl13 -0.00026 0.00100 0.00046
Cl14 0.00145 0.00410 -0.00316
Cl15 0.00102 -0.00082 -0.00191
Cl16 -0.00132 0.00014 -0.00367
Cl17 -0.00048 0.00016 0.00257
Cl18 -0.04058 -0.06281 0.02340
Cl19 0.00018 0.00045 -0.00102
Cl20 0.00042 0.00116 -0.00127
Cl21 -0.00054 0.00017 -0.00008
Cl22 -0.00029 0.00003 -0.00100
Cl23 0.00394 -0.00003 0.00272
Cl24 0.00013 -0.00081 -0.00060
Co1 0.03361 0.04471 -0.01147
Co2 -0.00148 0.00468 -0.00234
Co3 0.00114 -0.00386 0.00254
Co4 -0.00142 0.00064 0.00039
Rb1 0.00093 0.00034 0.00028
Rb2 0.00012 0.00157 0.00078
Rb3 0.00067 -0.00163 0.00009
Rb4 -0.00013 0.00099 -0.00021
Cs1 0.00307 0.00141 -0.00542
Cs2 -0.00048 -0.00113 0.00046
Cs3 -0.00114 -0.00005 0.00027
Cs4 -0.00117 -0.00006 -0.00065
Tl1 -0.00306 -0.00058 0.00134
Tl2 0.00249 0.00071 -0.00151
Tl3 0.00172 -0.00237 -0.00030
Tl4 -0.00104 0.00087 0.00115

Cl19 moved by 0.01500 -0.00006 -0.00001
Cl1 0.00025 0.00032 0.00293
Cl2 0.00005 -0.00088 -0.00043
Cl3 0.00362 -0.00198 -0.00070
Cl4 0.00057 0.00072 -0.00014
Cl5 -0.00044 -0.00077 0.00143
Cl6 -0.00290 -0.00002 -0.00052
Cl7 0.00023 0.00083 0.00045
Cl8 0.00142 0.00142 0.00153
Cl9 0.00327 -0.00331 0.00520
Cl10 0.00087 0.00388 0.00081
Cl11 0.00830 -0.00581 -0.00063
Cl12 -0.00009 -0.00214 -0.00093
Cl13 -0.00060 0.00027 0.00141
Cl14 -0.00202 -0.00201 -0.00060
Cl15 0.00047 -0.00103 -0.00238
Cl16 0.00018 -0.00071 -0.01080
Cl17 0.00374 -0.00108 -0.00439
Cl18 0.00215 0.00155 0.00032
Cl19 -0.06134 0.03270 0.01230
Cl20 0.00035 0.00027 -0.00233
Cl21 0.00014 -0.00207 0.00410
Cl22 0.00174 -0.00718 -0.00284
Cl23 -0.00007 0.00067 -0.00024
Cl24 0.00598 0.00348 0.00166
Co1 0.00133 -0.00299 -0.00066
Co2 -0.00181 0.00383 -0.00161
Co3 0.01531 -0.01626 -0.00717
Co4 -0.00007 0.00283 0.00084
Rb1 0.00242 -0.00035 0.00010
Rb2 0.00125 -0.00002 0.00125
Rb3 -0.00119 -0.00070 -0.00047
Rb4 0.00010 0.00056 -0.00157
Cs1 -0.00191 0.00118 -0.00021
Cs2 -0.00092 0.00026 0.00030
Cs3 0.00062 -0.00029 0.00031
Cs4 -0.00115 0.00015 0.00010
Tl1 -0.00292 0.00122 0.00415
Tl2 0.00216 -0.00238 -0.00044
Tl3 -0.00039 -0.00094 -0.00148
Tl4 0.02129 -0.00324 0.00134

Cl19 moved by -0.01500 0.00006 0.00001
Cl1 -0.00011 0.00023 0.00276
Cl2 -0.00049 -0.00043 -0.00054
Cl3 -0.00142 -0.00035 -0.00008
Cl4 -0.00006 0.00045 -0.00025
Cl5 -0.00082 -0.00109 0.00172
Cl6 0.00299 0.00349 -0.00041
Cl7 -0.00165 0.00193 -0.00040
Cl8 -0.00013 -0.00155 0.00071
Cl9 -0.00435 0.00132 -0.00669
Cl10 0.00043 0.00266 -0.00004
Cl11 -0.00844 0.00543 -0.00037
Cl12 0.00034 -0.00071 -0.00080
Cl13 -0.00030 0.00091 0.00151
Cl14 -0.00198 -0.00177 -0.00014
Cl15 0.00178 -0.00189 -0.00195
Cl16 0.00099 0.00238 0.00450
Cl17 -0.00484 0.00086 0.00872
Cl18 0.00222 0.00132 0.00041
Cl19 0.05928 -0.03181 -0.01454
Cl20 -0.00037 0.00089 -0.00032
Cl21 -0.00059 0.00130 -0.00459
Cl22 -0.00199 0.00852 0.00093
Cl23 0.00094 0.00023 -0.00074
Cl24 -0.00592 -0.00603 -0.00161
Co1 0.00124 -0.00308 0.00029
Co2 0.00071 0.00324 -0.00191
Co3 -0.01384 0.01032 0.01041
Co4 -0.00048 0.00275 -0.00076
Rb1 -0.00037 0.00043 0.00075
Rb2 -0.00122 0.00031 0.00024
Rb3 0.00235 -0.00004 0.00043
Rb4 0.00021 0.00177 -0.00129
Cs1 0.00232 0.00205 -0.00070
Cs2 0.00000 -0.00228 0.00085
Cs3 -0.00118 0.00153 -0.00012
Cs4 -0.00139 -0.00295 0.00091
Tl1 -0.00083 -0.00197 0.00011
Tl2 -0.00140 -0.00054 0.00063
Tl3 -0.00044 -0.00154 0.00232
Tl4 -0.02119 0.00374 0.00006

Cl19 moved by -0.00460 0.01428 -0.00003
Cl1 0.00021 0.00028 0.00326
Cl2 -0.00010 0.00028 -0.00066
Cl3 -0.00038 -0.00093 -0.00028
Cl4 0.00016 0.00080 -0.00044
Cl5 -0.00046 -0.00083 0.00135
Cl6 0.00288 0.01254 0.00242
Cl7 -0.00147 0.00189 -0.00034
Cl8 0.00195 0.00100 0.00138
Cl9 -0.00406 -0.00029 -0.00538
Cl10 0.00063 0.00291 0.00017
Cl11 -0.00781 0.00307 -0.00051
Cl12 0.00027 -0.00100 -0.00097
Cl13 -0.00047 0.00134 0.00139
Cl14 -0.00211 -0.00173 0.00010
Cl15 0.00175 -0.00152 -0.00243
Cl16 -0.00061 0.00061 0.00435
Cl17 -0.00344 -0.00069 0.00617
Cl18 0.00240 0.00167 0.00064
Cl19 0.04957 -0.07678 -0.03550
Cl20 -0.00045 0.00080 -0.00051
Cl21 -0.00148 0.00135 -0.00557
Cl22 -0.00529 0.01133 0.00168
Cl23 0.00082 0.00020 -0.00078
Cl24 -0.00093 -0.00410 -0.00069
Co1 0.00110 -0.00341 0.00032
Co2 -0.00121 0.00324 -0.00236
Co3 -0.02283 0.04004 0.02834
Co4 -0.00013 0.00248 -0.00041
Rb1 0.00072 0.00403 -0.00253
Rb2 -0.00040 0.00197 0.00285
Rb3 0.00163 0.00023 0.00045
Rb4 -0.00036 0.00078 -0.00129
Cs1 0.00165 0.00242 -0.00076
Cs2 0.00017 -0.00281 0.00087
Cs3 -0.00140 0.00065 0.00121
Cs4 -0.00102 -0.00345 0.00112
Tl1 -0.00093 -0.00157 0.00007
Tl2 -0.00139 -0.00047 -0.00071
Tl3 -0.00087 -0.00174 0.00267
Tl4 -0.00632 0.00539 0.00130

Cl19 moved by 0.00460 -0.01428 0.00003
Cl1 -0.00007 0.00027 0.00242
Cl2 -0.00035 -0.00158 -0.00031
Cl3 0.00260 -0.00139 -0.00051
Cl4 0.00035 0.00036 0.00006
Cl5 -0.00080 -0.00102 0.00180
Cl6 -0.00270 -0.00881 -0.00327
Cl7 0.00003 0.00086 0.00039
Cl8 -0.00068 -0.00114 0.00086
Cl9 0.00294 -0.00164 0.00381
Cl10 0.00067 0.00363 0.00059
Cl11 0.00763 -0.00350 -0.00049
Cl12 -0.00001 -0.00185 -0.00076
Cl13 -0.00043 -0.00015 0.00153
Cl14 -0.00191 -0.00204 -0.00085
Cl15 0.00052 -0.00141 -0.00189
Cl16 0.00174 0.00103 -0.01062
Cl17 0.00224 0.00050 -0.00168
Cl18 0.00199 0.00120 0.00009
Cl19 -0.04817 0.07526 0.03131
Cl20 0.00043 0.00034 -0.00212
Cl21 0.00099 -0.00210 0.00500
Cl22 0.00521 -0.01017 -0.00365
Cl23 0.00005 0.00072 -0.00020
Cl24 0.00082 0.00141 0.00070
Co1 0.00147 -0.00267 -0.00068
Co2 0.00010 0.00382 -0.00117
Co3 0.02268 -0.04400 -0.02330
Co4 -0.00042 0.00309 0.00047
Rb1 0.00127 -0.00408 0.00356
Rb2 0.00039 -0.00169 -0.00145
Rb3 -0.00046 -0.00096 -0.00049
Rb4 0.00066 0.00157 -0.00156
Cs1 -0.00123 0.00081 -0.00014
Cs2 -0.00109 0.00077 0.00027
Cs3 0.00082 0.00060 -0.00100
Cs4 -0.00151 0.00064 -0.00011
Tl1 -0.00281 0.00080 0.00417
Tl2 0.00213 -0.00244 0.00089
Tl3 0.00003 -0.00075 -0.00181
Tl4 0.00487 -0.00427 0.00014

Cl19 moved by -0.00283 -0.00777 0.01252
Cl1 0.00013 0.00046 0.00292
Cl2 -0.00030 -0.00090 -0.00051
Cl3 0.00078 -0.00099 -0.00049
Cl4 0.00012 0.00040 -0.00014
Cl5 -0.00093 -0.00117 0.00176
Cl6 0.00027 0.00000 -0.00280
Cl7 -0.00011 0.00097 0.00029
Cl8 0.00002 -0.00076 0.00064
Cl9 0.00257 -0.00179 0.00049
Cl10 0.00078 0.00376 0.00086
Cl11 -0.00009 0.00069 -0.00176
Cl12 -0.00018 -0.00229 -0.00058
Cl13 -0.00040 0.00024 0.00153
Cl14 -0.00212 -0.00176 -0.00020
Cl15 0.00081 -0.00182 -0.00146
Cl16 -0.00181 0.00402 0.00424
Cl17 -0.00440 0.00139 0.00553
Cl18 0.00230 0.00152 0.00055
Cl19 0.00605 0.00508 -0.02974
Cl20 -0.00012 0.00080 -0.00087
Cl21 0.00197 -0.00327 0.00602
Cl22 0.00063 0.00047 -0.00199
Cl23 0.00070 0.00028 -0.00009
Cl24 -0.00170 -0.00184 -0.00103
Co1 0.00097 -0.00273 -0.00040
Co2 -0.00007 0.00348 -0.00164
Co3 -0.00319 -0.00091 0.00814
Co4 -0.00029 0.00287 -0.00049
Rb1 -0.00003 -0.00503 0.00649
Rb2 0.00031 0.00137 0.00412
Rb3 0.00080 -0.00036 0.00009
Rb4 0.00034 0.00151 -0.00142
Cs1 0.00067 0.00147 -0.00051
Cs2 -0.00062 -0.00067 0.00056
Cs3 0.00036 0.00204 -0.00060
Cs4 -0.00143 -0.00119 0.00068
Tl1 -0.00131 -0.00144 0.00101
Tl2 -0.00055 -0.00222 -0.00053
Tl3 0.00014 -0.00050 -0.00201
Tl4 -0.00108 -0.00115 0.00335

Cl19 moved by 0.00283 0.00777 -0.01252
Cl1 0.00000 0.00010 0.00277
Cl2 -0.00015 -0.00041 -0.00046
Cl3 0.00143 -0.00134 -0.00029
Cl4 0.00040 0.00076 -0.00024
Cl5 -0.00034 -0.00069 0.00139
Cl6 -0.00017 0.00354 0.00190
Cl7 -0.00133 0.00180 -0.00025
Cl8 0.00125 0.00063 0.00160
Cl9 -0.00367 -0.00015 -0.00213
Cl10 0.00052 0.00276 -0.00011
Cl11 0.00005 -0.00117 0.00074
Cl12 0.00044 -0.00055 -0.00114
Cl13 -0.00049 0.00094 0.00138
Cl14 -0.00188 -0.00202 -0.00055
Cl15 0.00144 -0.00112 -0.00286
Cl16 0.00289 -0.00230 -0.01040
Cl17 0.00328 -0.00163 -0.00106
Cl18 0.00208 0.00135 0.00018
Cl19 -0.00570 -0.00344 0.02796
Cl20 0.00010 0.00036 -0.00177
Cl21 -0.00254 0.00260 -0.00667
Cl22 -0.00089 0.00106 0.00012
Cl23 0.00018 0.00063 -0.00090
Cl24 0.00159 -0.00086 0.00105
Co1 0.00160 -0.00335 0.00004
Co2 -0.00102 0.00359 -0.00189
Co3 0.00503 -0.00614 -0.00573
Co4 -0.00026 0.00271 0.00056
Rb1 0.00198 0.00471 -0.00523
Rb2 -0.00033 -0.00113 -0.00269
Rb3 0.00038 -0.00038 -0.00013
Rb4 -0.00003 0.00084 -0.00144
Cs1 -0.00025 0.00175 -0.00039
Cs2 -0.00029 -0.00136 0.00059
Cs3 -0.00094 -0.00080 0.00079
Cs4 -0.00110 -0.00162 0.00033
Tl1 -0.00242 0.00067 0.00322
Tl2 0.00129 -0.00069 0.00072
Tl3 -0.00098 -0.00199 0.00288
Tl4 -0.00115 0.00233 -0.00190

Cl20 moved by 0.01500 -0.00006 -0.00001
Cl1 0.00224 -0.00332 0.00709
Cl2 -0.00040 -0.00089 -0.00078
Cl3 0.00060 -0.00094 -0.00002
Cl4 0.00021 0.00087 0.00018
Cl5 0.00008 -0.00073 0.00173
Cl6 0.00017 0.00120 -0.00169
Cl7 -0.00003 0.00280 0.00034
Cl8 0.00142 -0.00035 0.00182
Cl9 -0.00067 -0.00090 -0.00103
Cl10 0.00491 0.00488 0.00045
Cl11 -0.00031 0.00004 -0.00027
Cl12 0.00063 -0.00183 -0.00096
Cl13 0.00075 -0.00193 0.00719
Cl14 0.00623 0.00360 0.00000
Cl15 0.00783 -0.00585 -0.00314
Cl16 0.00018 -0.00013 -0.00348
Cl17 0.00006 0.00006 -0.00229
Cl18 0.00275 0.00204 0.00036
Cl19 0.00044 0.00014 -0.00117
Cl20 -0.11583 0.01389 -0.03105
Cl21 0.00051 -0.00012 -0.00037
Cl22 -0.00028 0.00097 -0.00125
Cl23 0.00022 0.00021 -0.00052
Cl24 -0.00013 -0.00154 -0.00019
Co1 0.00158 -0.00386 -0.00062
Co2 -0.00025 0.00405 -0.00349
Co3 0.00165 -0.00259 0.00208
Co4 0.08959 -0.01328 0.03013
Rb1 0.00106 0.00097 0.00019
Rb2 -0.00094 0.00009 0.00130
Rb3 0.00068 -0.00095 -0.00119
Rb4 -0.00107 0.00126 -0.00189
Cs1 0.00023 0.00075 -0.00079
Cs2 0.00096 -0.00034 0.00005
Cs3 -0.00014 0.00092 0.00068
Cs4 -0.00097 -0.00168 0.00020
Tl1 0.00335 0.00474 -0.00049
Tl2 -0.00132 -0.00012 0.00050
Tl3 -0.00545 -0.00232 0.00026
Tl4 -0.00052 0.00017 0.00217

Cl20 moved by -0.01500 0.00006 0.00001
Cl1 -0.00208 0.00381 -0.00131
Cl2 -0.00006 -0.00042 -0.00019
Cl3 0.00162 -0.00140 -0.00076
Cl4 0.00031 0.00029 -0.00056
Cl5 -0.00135 -0.00112 0.00141
Cl6 -0.00005 0.00236 0.00076
Cl7 -0.00141 -0.00003 -0.00029
Cl8 -0.00014 0.00022 0.00042
Cl9 -0.00047 -0.00103 -0.00061
Cl10 -0.00347 0.00171 0.00030
Cl11 0.00025 -0.00051 -0.00075
Cl12 -0.00037 -0.00100 -0.00076
Cl13 -0.00162 0.00311 -0.00425
Cl14 -0.01036 -0.00744 -0.00077
Cl15 -0.00561 0.00295 -0.00120
Cl16 0.00093 0.00181 -0.00275
Cl17 -0.00125 -0.00027 0.00684
Cl18 0.00164 0.00083 0.00037
Cl19 -0.00028 0.00084 -0.00064
Cl20 0.12201 -0.01412 0.03097
Cl21 -0.00099 -0.00064 -0.00011
Cl22 0.00002 0.00054 -0.00064
Cl23 0.00066 0.00070 -0.00046
Cl24 0.00004 -0.00116 0.00020
Co1 0.00100 -0.00222 0.00025
Co2 -0.00083 0.00302 -0.00005
Co3 0.00007 -0.00420 0.00058
Co4 -0.09641 0.02033 -0.03274
Rb1 0.00097 -0.00088 0.00067
Rb2 0.00094 0.00021 0.00018
Rb3 0.00053 0.00023 0.00117
Rb4 0.00136 0.00108 -0.00096
Cs1 0.00018 0.00248 -0.00012
Cs2 -0.00186 -0.00167 0.00107
Cs3 -0.00044 0.00031 -0.00047
Cs4 -0.00156 -0.00113 0.00081
Tl1 -0.00705 -0.00559 0.00478
Tl2 0.00205 -0.00276 -0.00032
Tl3 0.00462 -0.00022 0.00059
Tl4 -0.00152 0.00101 -0.00068

Cl20 moved by -0.00460 0.01428 -0.00003
Cl1 -0.00306 0.00259 -0.00092
Cl2 -0.00049 -0.00009 -0.00169
Cl3 0.00145 -0.00144 -0.00077
Cl4 0.00023 0.00072 -0.00023
Cl5 -0.00077 -0.00067 0.00160
Cl6 -0.00031 0.00143 0.00040
Cl7 0.00043 0.00258 0.00037
Cl8 0.00001 0.00025 0.00041
Cl9 -0.00060 -0.00053 -0.00104
Cl10 -0.00046 0.00196 0.00031
Cl11 0.00039 -0.00046 -0.00013
Cl12 0.00046 0.00122 -0.00024
Cl13 -0.00299 0.00071 -0.00408
Cl14 -0.00107 -0.00445 0.00023
Cl15 -0.00669 0.00199 -0.00089
Cl16 0.00004 0.00395 -0.00112
Cl17 -0.00080 -0.00126 0.00421
Cl18 0.00252 0.00208 0.00035
Cl19 -0.00031 0.00073 -0.00057
Cl20 0.05034 -0.02736 0.02238
Cl21 -0.00049 -0.00037 -0.00002
Cl22 0.00003 0.00025 -0.00203
Cl23 0.00025 0.00116 -0.00057
Cl24 0.00001 -0.00121 0.00017
Co1 0.00159 -0.00430 -0.00029
Co2 -0.00036 0.00333 0.00005
Co3 0.00074 -0.00338 -0.00072
Co4 -0.04243 0.01720 -0.01507
Rb1 0.00124 -0.00129 0.00081
Rb2 0.00016 0.00063 0.00065
Rb3 0.00052 0.00086 0.00041
Rb4 0.00084 0.00141 -0.00115
Cs1 -0.00025 0.00126 -0.00075
Cs2 -0.00006 0.00140 -0.00135
Cs3 -0.00012 0.00010 -0.00060
Cs4 -0.00182 -0.00174 0.00124
Tl1 -0.00099 0.00416 0.00037
Tl2 0.00180 -0.00223 -0.00026
Tl3 0.00209 -0.00218 -0.00003
Tl4 -0.00105 0.00100 0.00057

Cl20 moved by 0.00460 -0.01428 0.00003
Cl1 0.00327 -0.00208 0.00672
Cl2 0.00005 -0.00122 0.00072
Cl3 0.00077 -0.00089 -0.00001
Cl4 0.00029 0.00044 -0.00016
Cl5 -0.00050 -0.00119 0.00154
Cl6 0.00043 0.00215 -0.00131
Cl7 -0.00184 0.00019 -0.00032
Cl8 0.00128 -0.00038 0.00183
Cl9 -0.00054 -0.00140 -0.00060
Cl10 0.00175 0.00458 0.00045
Cl11 -0.00046 0.00000 -0.00089
Cl12 -0.00021 -0.00408 -0.00149
Cl13 0.00209 0.00044 0.00701
Cl14 -0.00286 0.00073 -0.00098
Cl15 0.00887 -0.00491 -0.00343
Cl16 0.00108 -0.00239 -0.00519
Cl17 -0.00037 0.00105 0.00026
Cl18 0.00185 0.00078 0.00038
Cl19 0.00047 0.00025 -0.00125
Cl20 -0.04915 0.02924 -0.02468
Cl21 0.00001 -0.00040 -0.00047
Cl22 -0.00029 0.00127 0.00017
Cl23 0.00063 -0.00026 -0.00041
Cl24 -0.00010 -0.00149 -0.00016
Co1 0.00097 -0.00176 -0.00007
Co2 -0.00073 0.00373 -0.00359
Co3 0.00098 -0.00342 0.00341
Co4 0.04064 -0.01194 0.01463
Rb1 0.00079 0.00138 0.00005
Rb2 -0.00016 -0.00033 0.00084
Rb3 0.00067 -0.00160 -0.00043
Rb4 -0.00055 0.00094 -0.00172
Cs1 0.00067 0.00196 -0.00015
Cs2 -0.00080 -0.00338 0.00241
Cs3 -0.00046 0.00113 0.00081
Cs4 -0.00071 -0.00106 -0.00024
Tl1 -0.00287 -0.00524 0.00407
Tl2 -0.00108 -0.00068 0.00044
Tl3 -0.00290 -0.00029 0.00089
Tl4 -0.00100 0.00016 0.00091

Cl20 moved by -0.00283 -0.00777 0.01252
Cl1 0.00332 -0.00184 0.00556
Cl2 0.00000 -0.00130 0.00108
Cl3 0.00128 -0.00130 0.00004
Cl4 0.00037 0.00063 -0.00010
Cl5 -0.00092 -0.00129 0.00112
Cl6 -0.00041 0.00289 0.00059
Cl7 -0.00143 0.00037 -0.00056
Cl8 0.00128 -0.00046 0.00180
Cl9 -0.00049 -0.00154 -0.00053
Cl10 -0.00001 0.00350 0.00005
Cl11 0.00003 0.00025 -0.00037
Cl12 -0.00043 -0.00375 -0.00146
Cl13 0.00464 -0.00148 0.00786
Cl14 -0.00366 -0.00100 -0.00286
Cl15 0.00374 -0.00234 -0.00384
Cl16 0.00093 0.00058 -0.00453
Cl17 -0.00357 0.00025 0.01014
Cl18 0.00166 0.00082 0.00027
Cl19 -0.00067 0.00093 -0.00046
Cl20 -0.01066 0.02351 -0.03514
Cl21 -0.00016 -0.00047 -0.00038
Cl22 -0.00057 -0.00022 0.00053
Cl23 0.00060 0.00006 -0.00054
Cl24 0.00025 -0.00042 0.00064
Co1 0.00098 -0.00196 -0.00004
Co2 -0.00095 0.00395 -0.00314
Co3 0.00076 -0.00530 0.00150
Co4 0.01228 -0.00389 0.01082
Rb1 0.00076 0.00116 0.00024
Rb2 0.00030 -0.00011 0.00089
Rb3 0.00066 -0.00065 0.00166
Rb4 -0.00040 0.00080 -0.00177
Cs1 0.00041 0.00190 -0.00008
Cs2 -0.00190 -0.00455 0.00475
Cs3 -0.00020 0.00052 0.00020
Cs4 -0.00078 -0.00095 -0.00082
Tl1 -0.00521 -0.00730 0.00730
Tl2 0.00012 -0.00156 0.00071
Tl3 -0.00057 0.00033 0.00140
Tl4 -0.00135 0.00122 -0.00255

Cl20 moved by 0.00283 0.00777 -0.01252
Cl1 -0.00312 0.00237 0.00018
Cl2 -0.00042 -0.00002 -0.00206
Cl3 0.00094 -0.00104 -0.00082
Cl4 0.00016 0.00053 -0.00030
Cl5 -0.00033 -0.00057 0.00204
Cl6 0.00053 0.00067 -0.00150
Cl7 0.00000 0.00239 0.00061
Cl8 0.00000 0.00034 0.00043
Cl9 -0.00065 -0.00039 -0.00110
Cl10 0.00131 0.00303 0.00071
Cl11 -0.00009 -0.00073 -0.00066
Cl12 0.00067 0.00085 -0.00028
Cl13 -0.00563 0.00266 -0.00496
Cl14 -0.00026 -0.00274 0.00210
Cl15 -0.00142 -0.00066 -0.00049
Cl16 0.00018 0.00111 -0.00173
Cl17 0.00228 -0.00043 -0.00545
Cl18 0.00270 0.00205 0.00046
Cl19 0.00083 0.00007 -0.00134
Cl20 0.01053 -0.02189 0.03208
Cl21 -0.00032 -0.00030 -0.00012
Cl22 0.00031 0.00174 -0.00239
Cl23 0.00028 0.00084 -0.00044
Cl24 -0.00034 -0.00226 -0.00062
Co1 0.00159 -0.00410 -0.00033
Co2 -0.00015 0.00311 -0.00038
Co3 0.00096 -0.00150 0.00116
Co4 -0.01271 0.00931 -0.01053
Rb1 0.00127 -0.00107 0.00060
Rb2 -0.00029 0.00040 0.00061
Rb3 0.00055 -0.00006 -0.00165
Rb4 0.00069 0.00154 -0.00110
Cs1 0.00001 0.00131 -0.00082
Cs2 0.00119 0.00284 -0.00398
Cs3 -0.00038 0.00072 0.00002
Cs4 -0.00174 -0.00184 0.00182
Tl1 0.00125 0.00592 -0.00273
Tl2 0.00062 -0.00136 -0.00053
Tl3 -0.00029 -0.00278 -0.00054
Tl4 -0.00071 -0.00006 0.00400

Cl21 moved by 0.01500 -0.00006 -0.00001
Cl1 0.00021 0.00073 0.00287
Cl2 -0.00013 -0.00011 -0.00037
Cl3 0.00133 -0.00095 -0.00058
Cl4 0.00141 0.00045 -0.00060
Cl5 -0.00114 -0.00114 0.00157
Cl6 -0.00006 0.00185 -0.00011
Cl7 0.00341 -0.00157 0.00287
Cl8 0.00052 -0.00006 0.00110
Cl9 -0.00047 -0.00104 -0.00052
Cl10 -0.00054 0.00518 0.00330
Cl11 0.00020 -0.00032 -0.00274
Cl12 -0.00089 0.00164 -0.00237
Cl13 -0.00024 0.00045 0.00078
Cl14 -0.00213 -0.00229 -0.00045
Cl15 0.00544 -0.00241 -0.00629
Cl16 0.00063 0.00093 -0.00317
Cl17 0.00030 -0.00024 0.00263
Cl18 0.00198 0.00085 0.00032
Cl19 0.00045 -0.00069 0.00117
Cl20 0.00074 0.00056 -0.00107
Cl21 -0.03136 -0.00533 -0.00007
Cl22 -0.00012 0.00058 -0.00086
Cl23 0.00116 0.00055 -0.00062
Cl24 0.00018 -0.00153 0.00016
Co1 0.00014 -0.00148 0.00065
Co2 -0.00067 0.00302 -0.00149
Co3 0.00144 -0.00337 0.00124
Co4 -0.00125 0.00453 0.00071
Rb1 0.00095 -0.00021 0.00074
Rb2 0.00115 -0.00165 0.00058
Rb3 0.01026 0.00167 -0.00009
Rb4 0.00020 0.00117 -0.00157
Cs1 0.00040 0.00171 -0.00032
Cs2 -0.00065 -0.00123 0.00013
Cs3 0.00717 0.00395 0.00072
Cs4 -0.00052 -0.00233 0.00011
Tl1 -0.00219 -0.00056 0.00210
Tl2 0.00025 -0.00168 -0.00004
Tl3 0.00396 -0.00058 -0.00051
Tl4 -0.00151 0.00096 0.00006

Cl21 moved by -0.01500 0.00006 0.00001
Cl1 -0.00008 -0.00017 0.00281
Cl2 -0.00032 -0.00120 -0.00061
Cl3 0.00090 -0.00139 -0.00021
Cl4 -0.00087 0.00072 0.00021
Cl5 -0.00012 -0.00071 0.00154
Cl6 0.00018 0.00172 -0.00079
Cl7 -0.00488 0.00437 -0.00290
Cl8 0.00076 -0.00007 0.00113
Cl9 -0.00067 -0.00089 -0.00112
Cl10 0.00188 0.00142 -0.00248
Cl11 -0.00027 -0.00015 0.00174
Cl12 0.00111 -0.00457 0.00065
Cl13 -0.00065 0.00073 0.00214
Cl14 -0.00188 -0.00148 -0.00030
Cl15 -0.00313 -0.00052 0.00189
Cl16 0.00049 0.00074 -0.00307
Cl17 -0.00150 0.00001 0.00189
Cl18 0.00240 0.00202 0.00041
Cl19 -0.00029 0.00167 -0.00295
Cl20 -0.00076 0.00059 -0.00157
Cl21 0.03115 0.00465 -0.00089
Cl22 -0.00014 0.00093 -0.00101
Cl23 -0.00028 0.00036 -0.00037
Cl24 -0.00027 -0.00116 -0.00014
Co1 0.00242 -0.00460 -0.00100
Co2 -0.00043 0.00405 -0.00203
Co3 0.00028 -0.00342 0.00142
Co4 0.00069 0.00106 -0.00064
Rb1 0.00108 0.00030 0.00011
Rb2 -0.00116 0.00194 0.00092
Rb3 -0.00975 -0.00260 0.00010
Rb4 0.00011 0.00117 -0.00130
Cs1 0.00002 0.00152 -0.00059
Cs2 -0.00027 -0.00080 0.00102
Cs3 -0.00731 -0.00250 -0.00043
Cs4 -0.00200 -0.00049 0.00091
Tl1 -0.00155 -0.00019 0.00214
Tl2 0.00048 -0.00124 0.00022
Tl3 -0.00481 -0.00202 0.00178
Tl4 -0.00053 0.00023 0.00138

Cl21 moved by -0.00460 0.01428 -0.00003
Cl1 0.00072 0.00078 0.00291
Cl2 0.00017 -0.00028 -0.00041
Cl3 0.00125 -0.00113 -0.00053
Cl4 -0.00006 0.00047 0.00017
Cl5 -0.00066 -0.00197 0.00255
Cl6 0.00014 0.00149 -0.00033
Cl7 -0.00476 0.00271 -0.00241
Cl8 0.00085 0.00034 0.00084
Cl9 -0.00074 -0.00077 -0.00124
Cl10 0.00218 0.00367 0.00505
Cl11 0.00008 -0.00075 -0.00042
Cl12 0.00344 0.00755 -0.00527
Cl13 -0.00067 0.00055 0.00205
Cl14 -0.00234 -0.00171 -0.00010
Cl15 -0.00014 -0.00246 -0.00076
Cl16 0.00080 0.00111 -0.00370
Cl17 -0.00110 0.00016 0.00194
Cl18 0.00212 0.00271 0.00040
Cl19 -0.00163 0.00205 -0.00447
Cl20 0.00001 0.00068 -0.00137
Cl21 0.00438 -0.03313 0.01867
Cl22 -0.00014 0.00168 -0.00097
Cl23 0.00036 0.00079 -0.00060
Cl24 -0.00015 -0.00153 -0.00013
Co1 0.00191 -0.00429 -0.00062
Co2 -0.00101 0.00290 -0.00144
Co3 0.00086 -0.00282 0.00242
Co4 0.00021 0.00280 -0.00038
Rb1 0.00088 0.00012 0.00089
Rb2 -0.00178 0.00577 0.00136
Rb3 -0.00072 -0.00003 -0.00020
Rb4 0.00027 0.00119 -0.00179
Cs1 0.00044 0.00115 0.00026
Cs2 -0.00062 -0.00079 0.00065
Cs3 0.00097 0.00197 0.00004
Cs4 -0.00227 0.00458 0.00186
Tl1 -0.00205 -0.00152 0.00202
Tl2 0.00026 -0.00213 0.00004
Tl3 -0.00112 0.00812 -0.01852
Tl4 -0.00035 0.00002 0.00156

Cl21 moved by 0.00460 -0.01428 0.00003
Cl1 -0.00060 -0.00022 0.00278
Cl2 -0.00061 -0.00104 -0.00057
Cl3 0.00098 -0.00120 -0.00025
Cl4 0.00057 0.00069 -0.00056
Cl5 -0.00060 0.00011 0.00058
Cl6 -0.00001 0.00209 -0.00057
Cl7 0.00329 0.00004 0.00241
Cl8 0.00042 -0.00048 0.00140
Cl9 -0.00040 -0.00116 -0.00040
Cl10 -0.00087 0.00295 -0.00429
Cl11 -0.00014 0.00030 -0.00062
Cl12 -0.00313 -0.01031 0.00345
Cl13 -0.00023 0.00064 0.00089
Cl14 -0.00167 -0.00205 -0.00065
Cl15 0.00236 -0.00045 -0.00354
Cl16 0.00032 0.00056 -0.00255
Cl17 -0.00008 -0.00037 0.00257
Cl18 0.00226 0.00014 0.00032
Cl19 0.00182 -0.00110 0.00273
Cl20 -0.00003 0.00048 -0.00127
Cl21 -0.00506 0.03265 -0.01916
Cl22 -0.00011 -0.00016 -0.00090
Cl23 0.00051 0.00012 -0.00038
Cl24 0.00006 -0.00115 0.00014
Co1 0.00067 -0.00176 0.00026
Co2 -0.00007 0.00417 -0.00208
Co3 0.00086 -0.00398 0.00024
Co4 -0.00076 0.00275 0.00044
Rb1 0.00115 -0.00003 -0.00004
Rb2 0.00193 -0.00599 0.00009
Rb3 0.00197 -0.00071 0.00016
Rb4 0.00004 0.00116 -0.00108
Cs1 -0.00002 0.00207 -0.00117
Cs2 -0.00030 -0.00124 0.00049
Cs3 -0.00158 -0.00077 0.00017
Cs4 -0.00032 -0.00702 -0.00068
Tl1 -0.00169 0.00075 0.00222
Tl2 0.00047 -0.00079 0.00015
Tl3 0.00035 -0.01085 0.01935
Tl4 -0.00172 0.00115 -0.00011

Cl21 moved by -0.00283 -0.00777 0.01252
Cl1 -0.00063 -0.00040 0.00211
Cl2 -0.00040 -0.00085 -0.00063
Cl3 0.00085 -0.00147 -0.00017
Cl4 0.00005 0.00115 -0.00103
Cl5 -0.00048 0.00026 -0.00278
Cl6 0.00100 0.00284 0.00056
Cl7 0.00419 -0.00064 0.00066
Cl8 0.00044 -0.00055 0.00132
Cl9 -0.00026 -0.00114 0.00049
Cl10 0.00369 0.01201 0.00648
Cl11 -0.00275 0.00049 0.00625
Cl12 -0.00375 -0.01657 0.00254
Cl13 -0.00057 0.00079 0.00247
Cl14 -0.00198 -0.00138 -0.00047
Cl15 -0.00441 0.00033 0.00080
Cl16 0.00059 0.00038 -0.00140
Cl17 -0.00038 -0.00065 0.00166
Cl18 0.00218 0.00060 -0.00004
Cl19 0.00457 -0.00346 0.00542
Cl20 -0.00039 0.00070 -0.00144
Cl21 0.00868 0.03529 -0.09348
Cl22 0.00017 0.00027 -0.00085
Cl23 0.00034 0.00036 -0.00083
Cl24 0.00009 -0.00119 0.00035
Co1 0.00116 -0.00221 0.00164
Co2 -0.00017 0.00431 -0.00154
Co3 -0.00023 -0.00395 -0.00285
Co4 0.00025 0.00095 -0.00110
Rb1 0.00132 0.00063 -0.00097
Rb2 0.00018 0.00002 0.00201
Rb3 -0.00075 -0.00089 0.00108
Rb4 0.00042 0.00099 -0.00236
Cs1 -0.00002 0.00233 -0.00204
Cs2 -0.00075 -0.00089 -0.00043
Cs3 -0.00399 -0.00195 0.00087
Cs4 -0.00118 -0.00461 0.00085
Tl1 -0.00147 0.00094 0.00252
Tl2 -0.00003 -0.00209 -0.00004
Tl3 -0.00238 -0.02227 0.07431
Tl4 -0.00319 0.00153 0.00006

Cl21 moved by 0.00283 0.00777 -0.01252
Cl1 0.00075 0.00097 0.00360
Cl2 -0.00004 -0.00047 -0.00035
Cl3 0.00137 -0.00088 -0.00060
Cl4 0.00048 0.00000 0.00064
Cl5 -0.00078 -0.00217 0.00613
Cl6 -0.00089 0.00074 -0.00146
Cl7 -0.00571 0.00343 -0.00063
Cl8 0.00083 0.00042 0.00091
Cl9 -0.00088 -0.00079 -0.00212
Cl10 -0.00246 -0.00568 -0.00579
Cl11 0.00260 -0.00092 -0.00712
Cl12 0.00414 0.01420 -0.00432
Cl13 -0.00034 0.00040 0.00045
Cl14 -0.00201 -0.00239 -0.00027
Cl15 0.00680 -0.00331 -0.00518
Cl16 0.00052 0.00129 -0.00486
Cl17 -0.00082 0.00045 0.00286
Cl18 0.00219 0.00226 0.00078
Cl19 -0.00426 0.00433 -0.00706
Cl20 0.00038 0.00047 -0.00121
Cl21 -0.00917 -0.03721 0.09792
Cl22 -0.00043 0.00123 -0.00102
Cl23 0.00054 0.00054 -0.00013
Cl24 -0.00018 -0.00149 -0.00034
Co1 0.00140 -0.00385 -0.00202
Co2 -0.00092 0.00277 -0.00200
Co3 0.00193 -0.00285 0.00552
Co4 -0.00079 0.00463 0.00118
Rb1 0.00071 -0.00054 0.00183
Rb2 -0.00016 0.00022 -0.00054
Rb3 0.00187 0.00014 -0.00114
Rb4 -0.00012 0.00134 -0.00050
Cs1 0.00045 0.00090 0.00114
Cs2 -0.00016 -0.00114 0.00158
Cs3 0.00345 0.00319 -0.00063
Cs4 -0.00135 0.00180 0.00017
Tl1 -0.00227 -0.00173 0.00172
Tl2 0.00076 -0.00082 0.00022
Tl3 0.00144 0.02087 -0.07875
Tl4 0.00112 -0.00034 0.00142

Cl22 moved by 0.01500 -0.00006 -0.00001
Cl1 0.00047 0.00023 0.00269
Cl2 0.00228 -0.00236 -0.00074
Cl3 0.00758 -0.00009 -0.00040
Cl4 0.00053 0.00076 -0.00003
Cl5 -0.00041 -0.00094 0.00171
Cl6 -0.00026 0.00127 -0.00067
Cl7 -0.00054 0.00149 0.00025
Cl8 0.00630 0.00012 0.00161
Cl9 -0.00148 0.00043 0.00350
Cl10 0.00086 0.00322 0.00064
Cl11 0.00043 0.00000 -0.00057
Cl12 0.00005 -0.00147 -0.00070
Cl13 0.00002 0.00182 -0.00026
Cl14 -0.00225 -0.00171 -0.00052
Cl15 0.00098 -0.00134 -0.00255
Cl16 0.00078 0.00068 -0.00393
Cl17 -0.00169 0.00339 -0.00191
Cl18 0.00273 0.00197 0.00100
Cl19 0.00196 -0.00444 -0.00263
Cl20 -0.00016 0.00071 -0.00180
Cl21 -0.00022 -0.00039 0.00011
Cl22 -0.02634 -0.02516 -0.01013
Cl23 0.00039 0.00048 -0.00007
Cl24 -0.00097 -0.00291 -0.00041
Co1 0.00078 -0.00352 -0.00068
Co2 -0.00358 0.00506 -0.00134
Co3 0.00024 -0.00251 0.00252
Co4 0.00015 0.00265 0.00133
Rb1 0.00073 0.00037 0.00190
Rb2 0.00062 0.00024 0.00050
Rb3 0.00012 -0.00087 0.00016
Rb4 -0.00024 0.00108 -0.00141
Cs1 -0.00008 0.00124 -0.00089
Cs2 0.00179 -0.00197 0.00320
Cs3 -0.00005 0.00054 -0.00003
Cs4 -0.00157 -0.00141 0.00056
Tl1 -0.00149 -0.00003 0.00262
Tl2 0.00036 -0.00188 -0.00014
Tl3 -0.00054 -0.00119 -0.00011
Tl4 0.01174 0.02645 0.00763

Cl22 moved by -0.01500 0.00006 0.00001
Cl1 -0.00035 0.00033 0.00299
Cl2 -0.00267 0.00099 -0.00025
Cl3 -0.00523 -0.00220 -0.00037
Cl4 0.00000 0.00039 -0.00036
Cl5 -0.00085 -0.00092 0.00145
Cl6 0.00037 0.00230 -0.00024
Cl7 -0.00089 0.00127 -0.00021
Cl8 -0.00520 -0.00027 0.00062
Cl9 0.00031 -0.00239 -0.00518
Cl10 0.00044 0.00332 0.00012
Cl11 -0.00049 -0.00048 -0.00045
Cl12 0.00020 -0.00138 -0.00103
Cl13 -0.00092 -0.00065 0.00320
Cl14 -0.00174 -0.00207 -0.00022
Cl15 0.00127 -0.00160 -0.00178
Cl16 0.00033 0.00099 -0.00231
Cl17 0.00046 -0.00363 0.00645
Cl18 0.00164 0.00089 -0.00028
Cl19 -0.00179 0.00548 0.00084
Cl20 0.00014 0.00047 -0.00083
Cl21 -0.00025 -0.00037 -0.00061
Cl22 0.02640 0.02629 0.00812
Cl23 0.00049 0.00042 -0.00091
Cl24 0.00087 0.00023 0.00043
Co1 0.00179 -0.00255 0.00032
Co2 0.00250 0.00202 -0.00216
Co3 0.00148 -0.00427 0.00015
Co4 -0.00071 0.00293 -0.00127
Rb1 0.00128 -0.00028 -0.00104
Rb2 -0.00068 0.00009 0.00092
Rb3 0.00107 0.00013 -0.00019
Rb4 0.00054 0.00126 -0.00145
Cs1 0.00051 0.00199 -0.00001
Cs2 -0.00267 -0.00011 -0.00197
Cs3 -0.00053 0.00070 0.00024
Cs4 -0.00095 -0.00135 0.00047
Tl1 -0.00223 -0.00073 0.00160
Tl2 0.00038 -0.00102 0.00032
Tl3 -0.00029 -0.00130 0.00097
Tl4 -0.01401 -0.02490 -0.00608

Cl22 moved by -0.00460 0.01428 -0.00003
Cl1 -0.00032 -0.00014 0.00319
Cl2 -0.00383 0.00029 -0.00001
Cl3 0.00389 -0.00291 -0.00076
Cl4 0.00091 0.00104 0.00018
Cl5 -0.00092 -0.00114 0.00141
Cl6 0.00034 0.00356 -0.00062
Cl7 -0.00042 0.00111 0.00012
Cl8 0.00124 -0.00113 0.00119
Cl9 0.00157 0.00007 0.00905
Cl10 0.00039 0.00341 -0.00002
Cl11 -0.00094 0.00106 -0.00083
Cl12 0.00002 -0.00097 -0.00034
Cl13 0.00080 0.00224 -0.00154
Cl14 -0.00177 -0.00180 -0.00074
Cl15 0.00074 -0.00133 -0.00297
Cl16 0.00025 0.00109 -0.00185
Cl17 0.00329 0.00893 -0.01002
Cl18 0.00314 0.00176 0.00155
Cl19 -0.00803 0.01050 0.00284
Cl20 0.00024 0.00010 -0.00252
Cl21 -0.00040 0.00048 -0.00041
Cl22 -0.01759 -0.08815 -0.01180
Cl23 0.00034 0.00055 0.00058
Cl24 -0.00133 -0.00524 -0.00080
Co1 0.00031 -0.00340 -0.00143
Co2 -0.00014 0.00616 -0.00200
Co3 0.00188 -0.00683 -0.00081
Co4 -0.00016 0.00250 0.00284
Rb1 0.00117 0.00171 0.00078
Rb2 -0.00098 0.00282 -0.00034
Rb3 -0.00037 -0.00091 0.00009
Rb4 0.00003 0.00076 -0.00113
Cs1 -0.00027 0.00139 -0.00094
Cs2 -0.00114 0.00045 0.00033
Cs3 0.00006 -0.00116 -0.00021
Cs4 -0.00084 0.00516 0.00217
Tl1 -0.00127 0.00193 0.00080
Tl2 0.00039 -0.00252 -0.00080
Tl3 -0.00016 -0.00181 0.00082
Tl4 0.01989 0.06038 0.01496

Cl22 moved by 0.00460 -0.01428 0.00003
Cl1 0.00045 0.00071 0.00251
Cl2 0.00347 -0.00161 -0.00097
Cl3 -0.00170 0.00056 -0.00003
Cl4 -0.00040 0.00011 -0.00057
Cl5 -0.00034 -0.00071 0.00173
Cl6 -0.00020 0.00001 -0.00028
Cl7 -0.00102 0.00165 -0.00008
Cl8 0.00009 0.00101 0.00105
Cl9 -0.00269 -0.00204 -0.01059
Cl10 0.00091 0.00312 0.00077
Cl11 0.00086 -0.00153 -0.00018
Cl12 0.00024 -0.00188 -0.00140
Cl13 -0.00171 -0.00106 0.00449
Cl14 -0.00224 -0.00198 0.00000
Cl15 0.00151 -0.00160 -0.00135
Cl16 0.00087 0.00057 -0.00438
Cl17 -0.00440 -0.00902 0.01428
Cl18 0.00125 0.00112 -0.00082
Cl19 0.00795 -0.00924 -0.00456
Cl20 -0.00026 0.00105 -0.00012
Cl21 -0.00007 -0.00125 -0.00010
Cl22 0.01590 0.08697 0.00918
Cl23 0.00054 0.00037 -0.00156
Cl24 0.00119 0.00242 0.00078
Co1 0.00226 -0.00268 0.00108
Co2 -0.00097 0.00088 -0.00154
Co3 -0.00017 0.00003 0.00345
Co4 -0.00039 0.00308 -0.00277
Rb1 0.00084 -0.00162 0.00011
Rb2 0.00091 -0.00246 0.00173
Rb3 0.00155 0.00019 -0.00014
Rb4 0.00028 0.00158 -0.00173
Cs1 0.00070 0.00184 0.00004
Cs2 0.00028 -0.00254 0.00091
Cs3 -0.00064 0.00239 0.00042
Cs4 -0.00176 -0.00846 -0.00128
Tl1 -0.00246 -0.00270 0.00343
Tl2 0.00035 -0.00040 0.00098
Tl3 -0.00067 -0.00068 0.00006
Tl4 -0.02029 -0.05618 -0.01256

Cl22 moved by -0.00283 -0.00777 0.01252
Cl1 -0.00034 0.00049 0.00262
Cl2 0.00031 -0.00037 -0.00111
Cl3 -0.00139 -0.00077 -0.00105
Cl4 -0.00007 0.00031 -0.00035
Cl5 -0.00042 -0.00086 0.00187
Cl6 -0.00003 0.00093 -0.00043
Cl7 -0.00073 0.00149 0.00032
Cl8 -0.00131 0.00037 0.00053
Cl9 0.00078 0.00274 0.00088
Cl10 0.00099 0.00303 0.00086
Cl11 0.00018 -0.00079 -0.00042
Cl12 0.00029 -0.00134 -0.00091
Cl13 -0.00205 -0.00212 0.00462
Cl14 -0.00186 -0.00225 0.00037
Cl15 0.00144 -0.00177 -0.00137
Cl16 0.00016 0.00109 -0.00236
Cl17 -0.00430 -0.01170 0.01186
Cl18 0.00219 0.00180 0.00017
Cl19 0.00223 -0.00132 -0.00258
Cl20 -0.00035 -0.00024 0.00025
Cl21 -0.00009 -0.00086 -0.00020
Cl22 0.01062 0.04575 -0.01074
Cl23 0.00037 0.00048 -0.00051
Cl24 0.00061 0.00049 -0.00034
Co1 0.00151 -0.00316 -0.00007
Co2 0.00020 0.00207 -0.00131
Co3 0.00076 -0.00206 0.00148
Co4 -0.00058 0.00347 -0.00270
Rb1 0.00222 -0.00090 -0.00059
Rb2 0.00020 -0.00134 0.00197
Rb3 0.00151 0.00022 -0.00002
Rb4 0.00031 0.00147 -0.00148
Cs1 0.00000 0.00138 -0.00038
Cs2 0.00083 -0.00225 0.00296
Cs3 -0.00055 0.00177 0.00039
Cs4 -0.00133 -0.00386 -0.00022
Tl1 -0.00085 -0.00134 0.00085
Tl2 0.00072 -0.00176 -0.00020
Tl3 -0.00100 -0.00101 -0.00028
Tl4 -0.01119 -0.02729 -0.00238

Cl22 moved by 0.00283 0.00777 -0.01252
Cl1 0.00047 0.00007 0.00308
Cl2 -0.00076 -0.00093 0.00013
Cl3 0.00358 -0.00158 0.00028
Cl4 0.00059 0.00085 -0.00004
Cl5 -0.00084 -0.00099 0.00128
Cl6 0.00014 0.00263 -0.00047
Cl7 -0.00070 0.00128 -0.00027
Cl8 0.00258 -0.00048 0.00170
Cl9 -0.00191 -0.00464 -0.00259
Cl10 0.00032 0.00351 -0.00010
Cl11 -0.00024 0.00031 -0.00061
Cl12 -0.00004 -0.00151 -0.00082
Cl13 0.00110 0.00321 -0.00162
Cl14 -0.00213 -0.00153 -0.00111
Cl15 0.00080 -0.00117 -0.00296
Cl16 0.00096 0.00057 -0.00390
Cl17 0.00322 0.01181 -0.00754
Cl18 0.00218 0.00108 0.00056
Cl19 -0.00203 0.00226 0.00076
Cl20 0.00033 0.00141 -0.00290
Cl21 -0.00039 0.00010 -0.00030
Cl22 -0.01110 -0.04471 0.00857
Cl23 0.00051 0.00042 -0.00048
Cl24 -0.00070 -0.00317 0.00037
Co1 0.00106 -0.00292 -0.00028
Co2 -0.00128 0.00499 -0.00221
Co3 0.00095 -0.00470 0.00121
Co4 0.00003 0.00211 0.00276
Rb1 -0.00021 0.00098 0.00147
Rb2 -0.00028 0.00169 -0.00056
Rb3 -0.00034 -0.00095 -0.00002
Rb4 0.00000 0.00088 -0.00138
Cs1 0.00043 0.00185 -0.00052
Cs2 -0.00162 0.00011 -0.00164
Cs3 -0.00002 -0.00055 -0.00018
Cs4 -0.00120 0.00102 0.00120
Tl1 -0.00287 0.00058 0.00334
Tl2 0.00001 -0.00114 0.00038
Tl3 0.00017 -0.00148 0.00113
Tl4 0.00924 0.02875 0.00427

Cl23 moved by 0.01500 -0.00006 -0.00001
Cl1 -0.00035 -0.00063 0.00251
Cl2 -0.00016 -0.00119 -0.00168
Cl3 0.00146 -0.00152 -0.00064
Cl4 0.00114 -0.00199 0.00554
Cl5 0.00007 -0.00070 0.00149
Cl6 -0.00015 0.00152 -0.00076
Cl7 0.00616 -0.00328 -0.00120
Cl8 0.00032 0.00023 0.00138
Cl9 0.00005 -0.00075 -0.00516
Cl10 0.00109 0.00302 0.00030
Cl11 0.00073 -0.00048 0.00017
Cl12 0.00455 0.00056 -0.00062
Cl13 -0.00048 0.00086 0.00185
Cl14 -0.00142 -0.00130 -0.00041
Cl15 0.00190 0.00003 -0.00180
Cl16 0.00275 -0.00289 0.00131
Cl17 -0.00068 -0.00006 0.00201
Cl18 0.01032 0.00694 0.00145
Cl19 -0.00043 0.00073 -0.00056
Cl20 -0.00023 0.00030 -0.00134
Cl21 0.00048 -0.00023 -0.00010
Cl22 -0.00018 0.00063 -0.00111
Cl23 -0.12322 0.01658 -0.03746
Cl24 -0.00023 -0.00124 -0.00026
Co1 0.09979 -0.02136 0.03573
Co2 0.00026 0.00434 -0.00102
Co3 0.00113 -0.00289 -0.00044
Co4 0.00001 0.00194 -0.00041
Rb1 0.00095 -0.00064 -0.00098
Rb2 0.00009 -0.00073 0.00043
Rb3 0.00061 0.00058 -0.00024
Rb4 0.00048 0.00088 -0.00176
Cs1 -0.00078 0.00153 0.00011
Cs2 -0.00032 -0.00072 0.00111
Cs3 0.00106 0.00101 -0.00009
Cs4 -0.00259 -0.00124 -0.00003
Tl1 -0.00353 0.00100 0.00253
Tl2 0.00531 0.00320 -0.00221
Tl3 -0.00542 -0.00221 0.00030
Tl4 -0.00057 0.00016 0.00204

Cl23 moved by -0.01500 0.00006 0.00001
Cl1 0.00049 0.00117 0.00317
Cl2 -0.00028 -0.00012 0.00072
Cl3 0.00077 -0.00082 -0.00015
Cl4 -0.00065 0.00315 -0.00595
Cl5 -0.00133 -0.00116 0.00165
Cl6 0.00028 0.00204 -0.00015
Cl7 -0.00756 0.00601 0.00126
Cl8 0.00095 -0.00036 0.00085
Cl9 -0.00120 -0.00119 0.00349
Cl10 0.00020 0.00350 0.00045
Cl11 -0.00080 0.00002 -0.00119
Cl12 -0.00446 -0.00346 -0.00111
Cl13 -0.00042 0.00032 0.00107
Cl14 -0.00260 -0.00248 -0.00034
Cl15 0.00037 -0.00298 -0.00253
Cl16 -0.00166 0.00463 -0.00766
Cl17 -0.00051 -0.00015 0.00251
Cl18 -0.00582 -0.00401 -0.00068
Cl19 0.00059 0.00025 -0.00125
Cl20 0.00021 0.00085 -0.00130
Cl21 -0.00096 -0.00054 -0.00038
Cl22 -0.00008 0.00088 -0.00076
Cl23 0.11792 -0.01423 0.03370
Cl24 0.00013 -0.00145 0.00028
Co1 -0.09095 0.01377 -0.03320
Co2 -0.00136 0.00273 -0.00249
Co3 0.00058 -0.00390 0.00313
Co4 -0.00056 0.00364 0.00049
Rb1 0.00105 0.00072 0.00182
Rb2 -0.00008 0.00103 0.00106
Rb3 0.00057 -0.00132 0.00020
Rb4 -0.00018 0.00146 -0.00110
Cs1 0.00121 0.00169 -0.00101
Cs2 -0.00059 -0.00132 0.00004
Cs3 -0.00166 0.00019 0.00032
Cs4 0.00007 -0.00157 0.00103
Tl1 -0.00020 -0.00179 0.00171
Tl2 -0.00460 -0.00601 0.00234
Tl3 0.00459 -0.00023 0.00057
Tl4 -0.00149 0.00101 -0.00061

Cl23 moved by -0.00460 0.01428 -0.00003
Cl1 -0.00033 0.00333 0.00476
Cl2 -0.00056 -0.00102 0.00039
Cl3 0.00068 -0.00090 -0.00006
Cl4 -0.00223 0.00087 -0.00611
Cl5 -0.00083 -0.00081 0.00169
Cl6 -0.00024 0.00236 -0.00167
Cl7 -0.00828 0.00496 0.00151
Cl8 0.00106 -0.00033 0.00149
Cl9 -0.00080 -0.00206 0.00110
Cl10 0.00110 0.00602 0.00108
Cl11 -0.00070 0.00004 -0.00121
Cl12 -0.00103 -0.00283 -0.00095
Cl13 -0.00050 0.00071 0.00140
Cl14 -0.00169 -0.00125 -0.00040
Cl15 0.00250 -0.00011 -0.00177
Cl16 -0.00277 0.00354 -0.00745
Cl17 -0.00064 0.00033 0.00209
Cl18 0.00309 -0.00109 0.00087
Cl19 0.00044 0.00023 -0.00128
Cl20 -0.00017 0.00130 -0.00142
Cl21 -0.00036 -0.00007 -0.00014
Cl22 -0.00008 0.00090 -0.00078
Cl23 0.05144 -0.02713 0.02423
Cl24 0.00008 -0.00181 -0.00100
Co1 -0.04131 0.01194 -0.01632
Co2 -0.00067 0.00352 -0.00386
Co3 0.00099 -0.00357 0.00319
Co4 0.00004 0.00153 -0.00003
Rb1 0.00089 0.00120 0.00074
Rb2 -0.00044 -0.00009 0.00049
Rb3 0.00086 -0.00173 0.00034
Rb4 -0.00036 0.00101 -0.00075
Cs1 0.00038 0.00215 -0.00058
Cs2 -0.00026 -0.00153 -0.00011
Cs3 -0.00015 0.00264 -0.00128
Cs4 -0.00056 -0.00113 0.00079
Tl1 -0.00040 -0.00131 0.00179
Tl2 0.00103 0.00176 -0.00112
Tl3 0.00181 -0.00250 -0.00018
Tl4 -0.00101 0.00092 0.00052

Cl23 moved by 0.00460 -0.01428 0.00003
Cl1 0.00046 -0.00268 0.00097
Cl2 0.00012 -0.00030 -0.00135
Cl3 0.00153 -0.00144 -0.00072
Cl4 0.00275 0.00033 0.00572
Cl5 -0.00043 -0.00104 0.00145
Cl6 0.00036 0.00122 0.00074
Cl7 0.00692 -0.00220 -0.00146
Cl8 0.00022 0.00021 0.00075
Cl9 -0.00036 0.00013 -0.00270
Cl10 0.00021 0.00053 -0.00032
Cl11 0.00062 -0.00052 0.00018
Cl12 0.00129 -0.00002 -0.00078
Cl13 -0.00040 0.00047 0.00151
Cl14 -0.00230 -0.00252 -0.00034
Cl15 -0.00027 -0.00284 -0.00256
Cl16 0.00380 -0.00180 0.00109
Cl17 -0.00055 -0.00054 0.00243
Cl18 0.00122 0.00391 -0.00014
Cl19 -0.00028 0.00075 -0.00053
Cl20 0.00015 -0.00014 -0.00122
Cl21 -0.00011 -0.00069 -0.00034
Cl22 -0.00017 0.00062 -0.00109
Cl23 -0.05176 0.02734 -0.02561
Cl24 -0.00017 -0.00089 0.00100
Co1 0.04514 -0.01768 0.01650
Co2 -0.00043 0.00357 0.00032
Co3 0.00073 -0.00322 -0.00051
Co4 -0.00058 0.00404 0.00011
Rb1 0.00113 -0.00110 0.00010
Rb2 0.00044 0.00040 0.00099
Rb3 0.00032 0.00099 -0.00038
Rb4 0.00066 0.00133 -0.00210
Cs1 0.00004 0.00108 -0.00033
Cs2 -0.00065 -0.00051 0.00126
Cs3 -0.00048 -0.00146 0.00157
Cs4 -0.00197 -0.00168 0.00023
Tl1 -0.00332 0.00054 0.00244
Tl2 -0.00019 -0.00442 0.00114
Tl3 -0.00265 -0.00001 0.00104
Tl4 -0.00104 0.00027 0.00091

Cl23 moved by -0.00283 -0.00777 0.01252
Cl1 0.00040 0.00000 0.00153
Cl2 -0.00067 0.00044 0.00056
Cl3 0.00037 -0.00073 0.00004
Cl4 0.00548 -0.00188 0.00678
Cl5 -0.00058 -0.00109 0.00162
Cl6 0.00031 0.00114 0.00111
Cl7 0.00166 0.00059 -0.00167
Cl8 0.00071 0.00045 0.00125
Cl9 -0.00333 -0.00087 0.00711
Cl10 0.00004 0.00077 -0.00031
Cl11 0.00064 -0.00060 0.00016
Cl12 -0.00056 -0.00125 -0.00125
Cl13 -0.00032 0.00064 0.00158
Cl14 -0.00252 -0.00245 -0.00048
Cl15 0.00028 -0.00253 -0.00274
Cl16 0.00388 -0.00161 -0.00006
Cl17 -0.00052 -0.00066 0.00249
Cl18 0.00090 0.00239 -0.00205
Cl19 0.00026 0.00036 -0.00049
Cl20 0.00013 0.00020 -0.00137
Cl21 -0.00053 -0.00073 -0.00080
Cl22 0.00022 0.00177 -0.00025
Cl23 -0.01436 0.02186 -0.03403
Cl24 -0.00051 -0.00247 0.00130
Co1 0.01668 -0.01001 0.01167
Co2 -0.00065 0.00162 -0.00157
Co3 0.00054 -0.00300 -0.00004
Co4 -0.00055 0.00382 0.00011
Rb1 0.00091 -0.00038 0.00167
Rb2 0.00015 0.00035 0.00103
Rb3 0.00030 0.00076 -0.00017
Rb4 0.00055 0.00145 -0.00265
Cs1 0.00052 0.00132 -0.00027
Cs2 -0.00038 -0.00113 0.00064
Cs3 -0.00157 -0.00241 0.00378
Cs4 -0.00180 -0.00180 0.00020
Tl1 -0.00213 -0.00042 0.00271
Tl2 -0.00228 -0.00577 0.00400
Tl3 -0.00036 0.00048 0.00140
Tl4 -0.00132 0.00139 -0.00254

Cl23 moved by 0.00283 0.00777 -0.01252
Cl1 -0.00027 0.00054 0.00416
Cl2 0.00022 -0.00174 -0.00153
Cl3 0.00187 -0.00162 -0.00082
Cl4 -0.00486 0.00302 -0.00713
Cl5 -0.00068 -0.00076 0.00153
Cl6 -0.00021 0.00244 -0.00203
Cl7 -0.00316 0.00223 0.00171
Cl8 0.00057 -0.00058 0.00098
Cl9 0.00229 -0.00109 -0.00894
Cl10 0.00127 0.00581 0.00108
Cl11 -0.00071 0.00013 -0.00119
Cl12 0.00081 -0.00159 -0.00047
Cl13 -0.00057 0.00054 0.00134
Cl14 -0.00148 -0.00133 -0.00027
Cl15 0.00198 -0.00040 -0.00158
Cl16 -0.00285 0.00334 -0.00624
Cl17 -0.00067 0.00044 0.00202
Cl18 0.00340 0.00043 0.00278
Cl19 -0.00011 0.00063 -0.00132
Cl20 -0.00015 0.00097 -0.00127
Cl21 0.00005 -0.00003 0.00030
Cl22 -0.00048 -0.00027 -0.00163
Cl23 0.01530 -0.02136 0.03349
Cl24 0.00042 -0.00022 -0.00130
Co1 -0.01417 0.00411 -0.01228
Co2 -0.00046 0.00546 -0.00193
Co3 0.00119 -0.00378 0.00272
Co4 0.00000 0.00175 -0.00004
Rb1 0.00109 0.00045 -0.00086
Rb2 -0.00015 -0.00004 0.00045
Rb3 0.00087 -0.00151 0.00014
Rb4 -0.00026 0.00088 -0.00020
Cs1 -0.00010 0.00192 -0.00065
Cs2 -0.00054 -0.00091 0.00050
Cs3 0.00081 0.00335 -0.00325
Cs4 -0.00072 -0.00101 0.00082
Tl1 -0.00161 -0.00034 0.00153
Tl2 0.00321 0.00337 -0.00409
Tl3 -0.00044 -0.00301 -0.00055
Tl4 -0.00072 -0.00020 0.00401

Cl24 moved by 0.01500 -0.00006 -0.00001
Cl1 0.00028 0.00012 0.00211
Cl2 -0.00051 -0.00115 -0.00066
Cl3 0.00279 -0.00562 -0.00193
Cl4 0.00094 0.00230 -0.00250
Cl5 -0.00059 -0.00102 0.00186
Cl6 0.00321 -0.00043 -0.00093
Cl7 -0.00082 0.00144 -0.00036
Cl8 0.00104 0.00019 0.00111
Cl9 -0.00139 0.00271 -0.00501
Cl10 0.00058 0.00325 0.00053
Cl11 0.00485 -0.00017 0.00001
Cl12 0.00042 -0.00168 -0.00046
Cl13 -0.00018 0.00078 0.00164
Cl14 -0.00155 -0.00143 0.00022
Cl15 0.00133 -0.00138 -0.00193
Cl16 0.00094 0.00081 -0.00331
Cl17 -0.00134 0.00139 0.00671
Cl18 0.00199 0.00165 0.00024
Cl19 0.00595 0.00148 -0.00091
Cl20 -0.00009 0.00060 -0.00096
Cl21 -0.00001 -0.00042 -0.00007
Cl22 -0.00104 -0.00085 -0.00136
Cl23 0.00026 0.00053 -0.00105
Cl24 -0.02783 -0.02575 -0.00935
Co1 0.00171 -0.00320 0.00122
Co2 -0.00125 0.00433 -0.00076
Co3 -0.00208 -0.00204 0.00181
Co4 -0.00072 0.00235 -0.00052
Rb1 0.00049 -0.00042 0.00061
Rb2 -0.00028 -0.00025 0.00033
Rb3 0.00036 -0.00001 0.00141
Rb4 0.00009 0.00049 -0.00152
Cs1 0.00156 0.00116 0.00009
Cs2 -0.00024 -0.00109 0.00046
Cs3 0.00213 -0.00035 0.00282
Cs4 -0.00169 -0.00150 0.00051
Tl1 -0.00183 -0.00087 0.00188
Tl2 0.00081 -0.00100 0.00058
Tl3 -0.00061 -0.00107 -0.00010
Tl4 0.01235 0.02614 0.00754

Cl24 moved by -0.01500 0.00006 0.00001
Cl1 -0.00015 0.00043 0.00357
Cl2 0.00006 -0.00016 -0.00031
Cl3 -0.00057 0.00325 0.00114
Cl4 -0.00042 -0.00112 0.00208
Cl5 -0.00067 -0.00084 0.00129
Cl6 -0.00314 0.00407 0.00003
Cl7 -0.00062 0.00132 0.00040
Cl8 0.00024 -0.00032 0.00113
Cl9 0.00029 -0.00461 0.00335
Cl10 0.00072 0.00329 0.00022
Cl11 -0.00478 -0.00027 -0.00103
Cl12 -0.00017 -0.00118 -0.00126
Cl13 -0.00071 0.00041 0.00128
Cl14 -0.00246 -0.00233 -0.00096
Cl15 0.00094 -0.00155 -0.00238
Cl16 0.00019 0.00086 -0.00293
Cl17 0.00018 -0.00159 -0.00217
Cl18 0.00240 0.00121 0.00049
Cl19 -0.00592 -0.00054 -0.00091
Cl20 0.00007 0.00054 -0.00167
Cl21 -0.00046 -0.00034 -0.00043
Cl22 0.00079 0.00236 -0.00051
Cl23 0.00062 0.00039 0.00006
Cl24 0.02747 0.02346 0.00950
Co1 0.00087 -0.00287 -0.00157
Co2 0.00015 0.00273 -0.00276
Co3 0.00379 -0.00475 0.00084
Co4 0.00017 0.00322 0.00058
Rb1 0.00153 0.00051 0.00024
Rb2 0.00028 0.00055 0.00116
Rb3 0.00084 -0.00073 -0.00146
Rb4 0.00022 0.00182 -0.00135
Cs1 -0.00107 0.00202 -0.00092
Cs2 -0.00068 -0.00094 0.00069
Cs3 -0.00274 0.00163 -0.00269
Cs4 -0.00084 -0.00131 0.00050
Tl1 -0.00190 0.00010 0.00236
Tl2 -0.00008 -0.00191 -0.00037
Tl3 -0.00022 -0.00142 0.00097
Tl4 -0.01419 -0.02538 -0.00619

Cl24 moved by -0.00460 0.01428 -0.00003
Cl1 -0.00030 0.00051 0.00416
Cl2 0.00007 0.00119 -0.00066
Cl3 -0.00664 0.00818 0.00312
Cl4 0.00198 0.00285 -0.00420
Cl5 -0.00072 -0.00025 0.00132
Cl6 -0.00481 0.00305 0.00027
Cl7 -0.00096 0.00142 -0.00079
Cl8 -0.00018 0.00104 0.00095
Cl9 0.00312 0.00745 -0.01218
Cl10 0.00061 0.00378 0.00084
Cl11 0.00058 -0.00121 -0.00046
Cl12 -0.00018 -0.00128 -0.00141
Cl13 0.00013 0.00106 0.00188
Cl14 -0.00115 -0.00163 0.00082
Cl15 0.00146 -0.00179 -0.00207
Cl16 0.00011 0.00034 -0.00274
Cl17 0.00153 0.00106 0.01169
Cl18 0.00249 0.00168 0.00003
Cl19 0.00278 -0.00111 -0.00125
Cl20 -0.00016 0.00064 -0.00037
Cl21 -0.00048 -0.00062 -0.00032
Cl22 -0.00134 -0.00300 -0.00172
Cl23 0.00059 0.00002 -0.00185
Cl24 -0.01458 -0.08203 -0.00736
Co1 0.00143 -0.00347 0.00279
Co2 0.00058 0.00012 -0.00384
Co3 0.00144 -0.00052 0.00108
Co4 -0.00104 0.00249 -0.00127
Rb1 0.00007 -0.00048 0.00055
Rb2 -0.00047 -0.00011 0.00032
Rb3 0.00072 0.00133 0.00035
Rb4 0.00031 0.00368 -0.00085
Cs1 -0.00136 0.00468 -0.00218
Cs2 -0.00015 -0.00276 0.00029
Cs3 -0.00104 0.00225 -0.00014
Cs4 -0.00140 -0.00192 0.00082
Tl1 -0.00175 -0.00141 0.00123
Tl2 0.00111 0.00080 -0.00136
Tl3 -0.00037 -0.00181 0.00080
Tl4 0.01799 0.05576 0.01370

Cl24 moved by 0.00460 -0.01428 0.00003
Cl1 0.00043 0.00005 0.00152
Cl2 -0.00052 -0.00250 -0.00032
Cl3 0.00908 -0.01078 -0.00399
Cl4 -0.00143 -0.00168 0.00376
Cl5 -0.00054 -0.00159 0.00184
Cl6 0.00482 0.00053 -0.00116
Cl7 -0.00047 0.00133 0.00083
Cl8 0.00147 -0.00116 0.00128
Cl9 -0.00434 -0.00950 0.01077
Cl10 0.00069 0.00276 -0.00007
Cl11 -0.00069 0.00073 -0.00057
Cl12 0.00043 -0.00157 -0.00033
Cl13 -0.00102 0.00012 0.00105
Cl14 -0.00286 -0.00215 -0.00156
Cl15 0.00080 -0.00114 -0.00225
Cl16 0.00101 0.00132 -0.00352
Cl17 -0.00274 -0.00123 -0.00726
Cl18 0.00190 0.00119 0.00070
Cl19 -0.00260 0.00210 -0.00056
Cl20 0.00015 0.00051 -0.00227
Cl21 0.00000 -0.00015 -0.00017
Cl22 0.00112 0.00464 -0.00013
Cl23 0.00028 0.00090 0.00087
Cl24 0.01594 0.08206 0.00815
Co1 0.00114 -0.00260 -0.00314
Co2 -0.00167 0.00695 0.00034
Co3 0.00029 -0.00624 0.00160
Co4 0.00049 0.00309 0.00133
Rb1 0.00196 0.00056 0.00031
Rb2 0.00047 0.00041 0.00116
Rb3 0.00049 -0.00207 -0.00043
Rb4 0.00004 -0.00100 -0.00194
Cs1 0.00186 -0.00151 0.00139
Cs2 -0.00076 0.00073 0.00086
Cs3 0.00041 -0.00097 0.00026
Cs4 -0.00113 -0.00089 0.00019
Tl1 -0.00199 0.00065 0.00300
Tl2 -0.00038 -0.00371 0.00155
Tl3 -0.00046 -0.00068 0.00005
Tl4 -0.02167 -0.05751 -0.01316

Cl24 moved by -0.00283 -0.00777 0.01252
Cl1 -0.00032 0.00055 0.00361
Cl2 -0.00032 -0.00151 -0.00048
Cl3 0.00313 -0.00283 -0.00193
Cl4 -0.00187 -0.00303 0.00393
Cl5 -0.00053 -0.00132 0.00161
Cl6 0.00066 0.00221 -0.00115
Cl7 -0.00052 0.00116 0.00080
Cl8 0.00082 -0.00056 0.00116
Cl9 -0.00417 -0.01191 0.00821
Cl10 0.00080 0.00339 0.00037
Cl11 -0.00173 0.00017 -0.00105
Cl12 0.00051 -0.00176 -0.00023
Cl13 -0.00074 0.00032 0.00130
Cl14 -0.00203 -0.00160 -0.00057
Cl15 0.00113 -0.00137 -0.00187
Cl16 0.00025 0.00108 -0.00339
Cl17 0.00064 0.00318 0.00369
Cl18 0.00225 0.00098 0.00107
Cl19 -0.00213 0.00084 -0.00156
Cl20 -0.00006 0.00063 -0.00131
Cl21 -0.00006 -0.00032 0.00006
Cl22 0.00051 0.00260 -0.00130
Cl23 0.00018 -0.00029 0.00111
Cl24 0.01030 0.04301 -0.01090
Co1 0.00099 -0.00231 -0.00299
Co2 -0.00063 0.00484 -0.00166
Co3 0.00152 -0.00484 0.00184
Co4 -0.00010 0.00271 0.00014
Rb1 0.00189 0.00062 0.00043
Rb2 -0.00022 -0.00003 0.00083
Rb3 0.00180 -0.00134 -0.00105
Rb4 0.00014 0.00032 -0.00150
Cs1 0.00137 -0.00053 0.00158
Cs2 -0.00069 0.00008 0.00083
Cs3 0.00095 -0.00062 0.00230
Cs4 -0.00111 -0.00106 0.00045
Tl1 -0.00151 -0.00071 0.00183
Tl2 0.00120 -0.00251 -0.00103
Tl3 -0.00089 -0.00101 -0.00028
Tl4 -0.01142 -0.02721 -0.00289

Cl24 moved by 0.00283 0.00777 -0.01252
Cl1 0.00045 0.00001 0.00209
Cl2 -0.00013 0.00021 -0.00049
Cl3 -0.00093 0.00054 0.00116
Cl4 0.00245 0.00430 -0.00442
Cl5 -0.00073 -0.00053 0.00154
Cl6 -0.00052 0.00134 0.00024
Cl7 -0.00090 0.00160 -0.00076
Cl8 0.00045 0.00044 0.00108
Cl9 0.00293 0.00969 -0.00968
Cl10 0.00050 0.00315 0.00039
Cl11 0.00167 -0.00065 0.00003
Cl12 -0.00026 -0.00109 -0.00151
Cl13 -0.00015 0.00086 0.00162
Cl14 -0.00198 -0.00218 -0.00018
Cl15 0.00113 -0.00157 -0.00245
Cl16 0.00087 0.00059 -0.00286
Cl17 -0.00184 -0.00342 0.00089
Cl18 0.00214 0.00190 -0.00035
Cl19 0.00230 0.00015 -0.00026
Cl20 0.00004 0.00053 -0.00132
Cl21 -0.00042 -0.00045 -0.00055
Cl22 -0.00077 -0.00109 -0.00059
Cl23 0.00069 0.00119 -0.00209
Cl24 -0.01022 -0.04528 0.01124
Co1 0.00158 -0.00376 0.00264
Co2 -0.00046 0.00221 -0.00187
Co3 0.00019 -0.00194 0.00084
Co4 -0.00045 0.00288 -0.00007
Rb1 0.00014 -0.00053 0.00043
Rb2 0.00022 0.00032 0.00066
Rb3 -0.00060 0.00061 0.00098
Rb4 0.00017 0.00205 -0.00135
Cs1 -0.00085 0.00369 -0.00239
Cs2 -0.00022 -0.00211 0.00032
Cs3 -0.00165 0.00194 -0.00225
Cs4 -0.00143 -0.00175 0.00056
Tl1 -0.00222 -0.00006 0.00240
Tl2 -0.00049 -0.00041 0.00126
Tl3 0.00005 -0.00147 0.00115
Tl4 0.00926 0.02811 0.00392

Co1 moved by 0.01500 -0.00006 -0.00001
Cl1 -0.00001 0.00153 0.00323
Cl2 -0.00099 -0.00003 0.00068
Cl3 0.00134 -0.00096 -0.00021
Cl4 0.00769 0.00353 -0.00733
Cl5 -0.00159 -0.00070 0.00202
Cl6 -0.00032 0.00234 -0.00052
Cl7 0.01528 -0.01974 -0.01389
Cl8 0.00150 0.00011 0.00113
Cl9 0.00004 -0.00094 -0.00181
Cl10 0.00013 0.00470 0.00088
Cl11 -0.00005 -0.00031 -0.00065
Cl12 -0.00274 -0.00177 -0.00083
Cl13 -0.00017 0.00029 0.00132
Cl14 -0.00290 -0.00305 0.00007
Cl15 -0.00006 -0.00239 -0.00251
Cl16 0.00001 0.00208 -0.00431
Cl17 -0.00068 -0.00052 0.00230
Cl18 0.04043 0.04548 -0.00394
Cl19 0.00013 0.00033 -0.00137
Cl20 0.00029 0.00101 -0.00136
Cl21 -0.00138 -0.00009 -0.00048
Cl22 -0.00064 -0.00043 -0.00151
Cl23 0.09268 -0.01349 0.02905
Cl24 0.00037 -0.00106 -0.00008
Co1 -0.15737 -0.01240 -0.00740
Co2 -0.00097 0.00215 -0.00314
Co3 0.00089 -0.00378 0.00254
Co4 -0.00028 0.00407 0.00026
Rb1 0.00233 0.00124 0.00278
Rb2 -0.00034 0.00180 0.00161
Rb3 -0.00031 -0.00119 0.00129
Rb4 0.00016 0.00091 -0.00224
Cs1 0.00152 0.00236 -0.00294
Cs2 -0.00087 -0.00143 -0.00086
Cs3 0.00295 0.00334 -0.00261
Cs4 0.00177 -0.00191 0.00490
Tl1 0.00024 -0.00102 0.00204
Tl2 -0.00452 -0.00784 0.00249
Tl3 0.00711 -0.00350 -0.00039
Tl4 -0.00070 0.00130 0.00179

Co1 moved by -0.01500 0.00006 0.00001
Cl1 0.00014 -0.00099 0.00246
Cl2 0.00055 -0.00129 -0.00166
Cl3 0.00089 -0.00139 -0.00059
Cl4 -0.00702 -0.00211 0.00629
Cl5 0.00034 -0.00115 0.00113
Cl6 0.00044 0.00123 -0.00040
Cl7 -0.01642 0.02165 0.01342
Cl8 -0.00023 -0.00023 0.00111
Cl9 -0.00119 -0.00099 0.00018
Cl10 0.00118 0.00181 -0.00013
Cl11 -0.00001 -0.00017 -0.00037
Cl12 0.00298 -0.00107 -0.00089
Cl13 -0.00072 0.00088 0.00160
Cl14 -0.00109 -0.00071 -0.00082
Cl15 0.00233 -0.00054 -0.00182
Cl16 0.00111 -0.00040 -0.00194
Cl17 -0.00051 0.00031 0.00222
Cl18 -0.03534 -0.04061 0.00444
Cl19 0.00003 0.00067 -0.00043
Cl20 -0.00031 0.00016 -0.00128
Cl21 0.00091 -0.00066 -0.00001
Cl22 0.00038 0.00194 -0.00036
Cl23 -0.09810 0.01590 -0.03291
Cl24 -0.00047 -0.00164 0.00009
Co1 0.16512 0.00342 0.01126
Co2 -0.00012 0.00495 -0.00037
Co3 0.00082 -0.00303 0.00013
Co4 -0.00028 0.00152 -0.00018
Rb1 -0.00031 -0.00115 -0.00194
Rb2 0.00035 -0.00151 -0.00013
Rb3 0.00148 0.00047 -0.00133
Rb4 0.00014 0.00143 -0.00063
Cs1 -0.00110 0.00087 0.00203
Cs2 -0.00004 -0.00060 0.00201
Cs3 -0.00355 -0.00214 0.00285
Cs4 -0.00428 -0.00090 -0.00383
Tl1 -0.00399 0.00025 0.00220
Tl2 0.00528 0.00494 -0.00231
Tl3 -0.00802 0.00098 0.00124
Tl4 -0.00135 -0.00011 -0.00033

Co1 moved by -0.00460 0.01428 -0.00003
Cl1 0.00087 -0.00123 0.00198
Cl2 0.00038 -0.00011 -0.00151
Cl3 0.00120 -0.00156 -0.00050
Cl4 0.00040 0.01775 -0.02769
Cl5 0.00116 -0.00063 0.00002
Cl6 0.00023 0.00100 0.00005
Cl7 -0.01781 0.04256 0.02348
Cl8 0.00117 -0.00023 -0.00067
Cl9 -0.00083 -0.00043 -0.00025
Cl10 0.00149 -0.00026 -0.00036
Cl11 0.00052 -0.00054 0.00041
Cl12 0.00248 0.00169 -0.00036
Cl13 -0.00064 0.00058 0.00175
Cl14 -0.00282 -0.00362 0.00040
Cl15 0.00173 -0.00145 -0.00230
Cl16 0.00173 0.00067 -0.00212
Cl17 -0.00096 -0.00080 0.00240
Cl18 0.03421 0.05351 -0.00441
Cl19 0.00009 0.00018 -0.00062
Cl20 -0.00088 -0.00108 -0.00121
Cl21 0.00159 -0.00125 0.00062
Cl22 -0.00043 0.00061 -0.00131
Cl23 -0.04611 0.01421 -0.01623
Cl24 -0.00034 -0.00193 0.00052
Co1 0.04137 -0.13461 0.03109
Co2 -0.00194 0.00406 0.00031
Co3 0.00029 -0.00273 -0.00019
Co4 0.00089 0.00416 -0.00008
Rb1 0.00039 -0.00098 -0.00044
Rb2 -0.00005 0.00346 0.00143
Rb3 0.00074 0.00389 -0.00234
Rb4 0.00042 0.00109 -0.00199
Cs1 0.00080 0.00006 -0.00189
Cs2 0.00025 -0.00009 0.00320
Cs3 0.00055 -0.00042 0.00073
Cs4 -0.00247 -0.00405 0.00018
Tl1 -0.00131 0.00091 0.00196
Tl2 -0.00225 0.00433 -0.00542
Tl3 -0.01523 0.00163 0.00127
Tl4 -0.00085 0.00167 0.00009

Co1 moved by 0.00460 -0.01428 0.00003
Cl1 -0.00072 0.00177 0.00370
Cl2 -0.00083 -0.00119 0.00054
Cl3 0.00104 -0.00077 -0.00030
Cl4 -0.00004 -0.01631 0.02756
Cl5 -0.00243 -0.00122 0.00311
Cl6 -0.00010 0.00257 -0.00097
Cl7 0.01851 -0.04275 -0.02564
Cl8 0.00011 0.00009 0.00290
Cl9 -0.00031 -0.00150 -0.00139
Cl10 -0.00018 0.00677 0.00111
Cl11 -0.00059 0.00008 -0.00143
Cl12 -0.00223 -0.00454 -0.00137
Cl13 -0.00025 0.00060 0.00117
Cl14 -0.00119 -0.00014 -0.00115
Cl15 0.00054 -0.00148 -0.00202
Cl16 -0.00061 0.00101 -0.00412
Cl17 -0.00022 0.00058 0.00211
Cl18 -0.02794 -0.04903 0.00490
Cl19 0.00005 0.00080 -0.00119
Cl20 0.00087 0.00223 -0.00142
Cl21 -0.00208 0.00049 -0.00109
Cl22 0.00018 0.00090 -0.00056
Cl23 0.04585 -0.01365 0.01477
Cl24 0.00024 -0.00077 -0.00051
Co1 -0.04150 0.12995 -0.02873
Co2 0.00083 0.00301 -0.00381
Co3 0.00143 -0.00406 0.00286
Co4 -0.00145 0.00142 0.00015
Rb1 0.00164 0.00107 0.00130
Rb2 0.00007 -0.00315 0.00006
Rb3 0.00044 -0.00466 0.00233
Rb4 -0.00011 0.00124 -0.00088
Cs1 -0.00038 0.00317 0.00099
Cs2 -0.00117 -0.00195 -0.00206
Cs3 -0.00112 0.00166 -0.00052
Cs4 -0.00008 0.00125 0.00082
Tl1 -0.00243 -0.00169 0.00228
Tl2 0.00297 -0.00721 0.00555
Tl3 0.01439 -0.00413 -0.00042
Tl4 -0.00120 -0.00049 0.00138

Co1 moved by -0.00283 -0.00777 0.01252
Cl1 -0.00032 0.00085 0.00425
Cl2 0.00037 -0.00194 -0.00026
Cl3 0.00154 -0.00119 -0.00086
Cl4 -0.00796 -0.03646 0.09195
Cl5 -0.00076 -0.00132 0.00101
Cl6 -0.00003 0.00224 -0.00142
Cl7 -0.00438 0.00334 0.00686
Cl8 0.00060 -0.00179 0.00142
Cl9 -0.00077 -0.00025 -0.00458
Cl10 0.00114 0.00377 0.00013
Cl11 -0.00176 0.00084 -0.00196
Cl12 0.00030 -0.00299 -0.00049
Cl13 -0.00088 0.00036 0.00011
Cl14 -0.00128 -0.00058 -0.00115
Cl15 0.00142 -0.00155 -0.00195
Cl16 -0.00019 0.00072 -0.00400
Cl17 -0.00017 0.00091 0.00274
Cl18 -0.03208 -0.04741 0.01055
Cl19 -0.00034 0.00103 -0.00100
Cl20 0.00000 0.00112 -0.00143
Cl21 -0.00014 -0.00017 0.00126
Cl22 -0.00020 0.00002 -0.00128
Cl23 0.02040 -0.00713 0.01241
Cl24 0.00113 0.00184 -0.00095
Co1 0.02783 0.09570 -0.12711
Co2 -0.00086 0.00524 -0.00301
Co3 0.00223 -0.00433 0.00264
Co4 -0.00077 0.00163 0.00112
Rb1 0.00153 0.00060 0.00115
Rb2 0.00026 -0.00215 -0.00039
Rb3 0.00180 -0.00488 -0.00096
Rb4 -0.00136 0.00211 0.00247
Cs1 -0.00151 0.00109 0.00240
Cs2 -0.00055 -0.00031 0.00127
Cs3 -0.00498 -0.00056 -0.00070
Cs4 0.00291 0.00113 -0.00010
Tl1 -0.00280 -0.00139 0.00191
Tl2 0.00419 -0.00561 0.00383
Tl3 -0.00162 -0.00024 0.00032
Tl4 -0.00196 -0.00230 0.00383

Co1 moved by 0.00283 0.00777 -0.01252
Cl1 0.00046 -0.00029 0.00144
Cl2 -0.00082 0.00063 -0.00070
Cl3 0.00068 -0.00115 0.00007
Cl4 0.00798 0.03506 -0.08528
Cl5 -0.00049 -0.00054 0.00213
Cl6 0.00015 0.00133 0.00050
Cl7 0.00275 -0.00026 -0.00652
Cl8 0.00068 0.00165 0.00082
Cl9 -0.00036 -0.00169 0.00301
Cl10 0.00016 0.00276 0.00063
Cl11 0.00168 -0.00131 0.00093
Cl12 -0.00005 0.00014 -0.00124
Cl13 -0.00002 0.00082 0.00280
Cl14 -0.00272 -0.00319 0.00039
Cl15 0.00084 -0.00139 -0.00238
Cl16 0.00131 0.00097 -0.00225
Cl17 -0.00102 -0.00112 0.00178
Cl18 0.03804 0.05231 -0.00949
Cl19 0.00050 -0.00005 -0.00080
Cl20 -0.00001 0.00003 -0.00121
Cl21 -0.00034 -0.00060 -0.00174
Cl22 -0.00005 0.00150 -0.00058
Cl23 -0.01926 0.00780 -0.01304
Cl24 -0.00123 -0.00453 0.00096
Co1 -0.02636 -0.10138 0.11872
Co2 -0.00023 0.00183 -0.00052
Co3 -0.00051 -0.00246 0.00004
Co4 0.00021 0.00395 -0.00103
Rb1 0.00049 -0.00051 -0.00029
Rb2 -0.00026 0.00244 0.00187
Rb3 -0.00061 0.00413 0.00092
Rb4 0.00166 0.00023 -0.00531
Cs1 0.00195 0.00214 -0.00330
Cs2 -0.00036 -0.00173 -0.00011
Cs3 0.00437 0.00179 0.00091
Cs4 -0.00543 -0.00393 0.00110
Tl1 -0.00094 0.00062 0.00233
Tl2 -0.00349 0.00274 -0.00365
Tl3 0.00073 -0.00223 0.00054
Tl4 -0.00009 0.00349 -0.00242

Co2 moved by 0.01500 -0.00006 -0.00001
Cl1 0.00742 0.00285 -0.00205
Cl2 0.03929 0.04434 -0.00637
Cl3 0.01680 -0.02169 -0.01440
Cl4 0.00054 0.00213 0.00026
Cl5 -0.00002 -0.00073 0.00054
Cl6 -0.00082 0.00026 0.00017
Cl7 -0.00054 0.00171 0.00027
Cl8 0.10644 -0.01623 0.03455
Cl9 -0.00160 -0.00081 -0.00029
Cl10 0.00099 0.00378 0.00053
Cl11 0.00025 0.00002 -0.00052
Cl12 -0.00037 -0.00251 -0.00147
Cl13 -0.00153 0.00157 -0.00007
Cl14 -0.00257 -0.00128 -0.00056
Cl15 0.00122 -0.00156 -0.00278
Cl16 0.00103 0.00039 -0.00353
Cl17 -0.00168 -0.00005 0.00195
Cl18 0.00160 0.00224 0.00185
Cl19 -0.00120 -0.00061 -0.00130
Cl20 0.00027 0.00086 -0.00155
Cl21 -0.00036 -0.00091 -0.00015
Cl22 -0.00317 0.00019 -0.00108
Cl23 0.00125 0.00059 -0.00033
Cl24 -0.00075 -0.00036 0.00035
Co1 0.00085 -0.00464 -0.00167
Co2 -0.17477 -0.00742 -0.01136
Co3 0.00102 -0.00194 0.00168
Co4 -0.00026 0.00218 0.00151
Rb1 0.00268 0.00147 0.00342
Rb2 0.00327 0.00296 -0.00237
Rb3 -0.00033 -0.00125 0.00116
Rb4 -0.00254 -0.00155 -0.00056
Cs1 -0.00018 0.00130 -0.00187
Cs2 0.00101 -0.00050 -0.00194
Cs3 -0.00064 0.00229 0.00112
Cs4 0.00151 -0.00168 0.00044
Tl1 -0.00114 -0.00189 0.00604
Tl2 0.00031 -0.00158 -0.00113
Tl3 -0.00007 -0.00089 0.00147
Tl4 0.00678 -0.00106 0.00005

Co2 moved by -0.01500 0.00006 0.00001
Cl1 -0.00741 -0.00254 0.00832
Cl2 -0.04063 -0.04784 0.00570
Cl3 -0.01482 0.02016 0.01413
Cl4 -0.00003 -0.00095 -0.00064
Cl5 -0.00124 -0.00112 0.00260
Cl6 0.00093 0.00330 -0.00109
Cl7 -0.00089 0.00106 -0.00021
Cl8 -0.09816 0.01481 -0.02942
Cl9 0.00045 -0.00114 -0.00135
Cl10 0.00031 0.00276 0.00023
Cl11 -0.00032 -0.00050 -0.00050
Cl12 0.00062 -0.00034 -0.00026
Cl13 0.00064 -0.00040 0.00299
Cl14 -0.00143 -0.00249 -0.00018
Cl15 0.00105 -0.00138 -0.00156
Cl16 0.00009 0.00129 -0.00271
Cl17 0.00048 -0.00017 0.00255
Cl18 0.00278 0.00064 -0.00111
Cl19 0.00134 0.00159 -0.00051
Cl20 -0.00031 0.00029 -0.00108
Cl21 -0.00012 0.00014 -0.00034
Cl22 0.00292 0.00131 -0.00080
Cl23 -0.00036 0.00031 -0.00066
Cl24 0.00065 -0.00231 -0.00033
Co1 0.00170 -0.00145 0.00128
Co2 0.16787 0.01736 0.00355
Co3 0.00070 -0.00485 0.00100
Co4 -0.00028 0.00341 -0.00142
Rb1 -0.00064 -0.00138 -0.00255
Rb2 -0.00323 -0.00264 0.00382
Rb3 0.00151 0.00050 -0.00119
Rb4 0.00283 0.00388 -0.00230
Cs1 0.00059 0.00193 0.00096
Cs2 -0.00192 -0.00154 0.00309
Cs3 0.00006 -0.00105 -0.00090
Cs4 -0.00404 -0.00113 0.00057
Tl1 -0.00258 0.00113 -0.00183
Tl2 0.00042 -0.00132 0.00132
Tl3 -0.00077 -0.00160 -0.00061
Tl4 -0.00876 0.00227 0.00143

Co2 moved by -0.00460 0.01428 -0.00003
Cl1 0.00068 0.01712 -0.02131
Cl2 0.02955 0.04812 -0.00625
Cl3 -0.01837 0.04364 0.02724
Cl4 0.00107 -0.00123 -0.00104
Cl5 -0.00076 -0.00048 0.00219
Cl6 -0.00063 0.00000 0.00037
Cl7 -0.00062 0.00100 -0.00008
Cl8 -0.04412 0.01377 -0.01327
Cl9 0.00119 -0.00037 -0.00229
Cl10 0.00050 0.00277 0.00079
Cl11 -0.00099 -0.00142 -0.00065
Cl12 -0.00011 -0.00157 -0.00129
Cl13 -0.00003 0.00018 0.00242
Cl14 -0.00191 -0.00254 -0.00015
Cl15 0.00113 -0.00185 -0.00201
Cl16 0.00039 0.00089 -0.00275
Cl17 0.00120 -0.00070 0.00344
Cl18 0.00267 0.00191 -0.00088
Cl19 0.00074 0.00063 -0.00091
Cl20 0.00039 0.00044 -0.00069
Cl21 -0.00070 -0.00101 0.00000
Cl22 0.00227 0.00403 -0.00030
Cl23 0.00095 0.00064 -0.00241
Cl24 0.00091 -0.00479 -0.00040
Co1 0.00009 -0.00245 0.00196
Co2 0.04115 -0.12539 0.02052
Co3 0.00217 -0.00224 0.00128
Co4 -0.00057 0.00363 -0.00125
Rb1 0.00027 -0.00102 -0.00070
Rb2 0.00038 -0.00107 0.00168
Rb3 0.00072 0.00377 -0.00215
Rb4 -0.00096 0.00476 -0.00468
Cs1 0.00090 0.00233 0.00202
Cs2 0.00014 -0.00255 -0.00093
Cs3 -0.00037 0.00418 0.00082
Cs4 -0.00019 -0.00056 0.00062
Tl1 -0.00370 -0.00260 0.00131
Tl2 0.00080 -0.00288 -0.00091
Tl3 -0.00036 -0.00012 -0.00017
Tl4 -0.01588 0.00303 0.00079

Co2 moved by 0.00460 -0.01428 0.00003
Cl1 -0.00040 -0.01680 0.02669
Cl2 -0.03181 -0.05082 0.00555
Cl3 0.01852 -0.04309 -0.02576
Cl4 -0.00057 0.00240 0.00066
Cl5 -0.00050 -0.00138 0.00096
Cl6 0.00075 0.00356 -0.00129
Cl7 -0.00082 0.00176 0.00014
Cl8 0.04631 -0.01346 0.01587
Cl9 -0.00233 -0.00157 0.00067
Cl10 0.00080 0.00378 -0.00003
Cl11 0.00091 0.00095 -0.00037
Cl12 0.00036 -0.00128 -0.00044
Cl13 -0.00086 0.00100 0.00050
Cl14 -0.00210 -0.00123 -0.00061
Cl15 0.00114 -0.00109 -0.00231
Cl16 0.00072 0.00079 -0.00350
Cl17 -0.00238 0.00049 0.00105
Cl18 0.00171 0.00095 0.00161
Cl19 -0.00059 0.00035 -0.00089
Cl20 -0.00041 0.00072 -0.00195
Cl21 0.00022 0.00025 -0.00049
Cl22 -0.00252 -0.00252 -0.00157
Cl23 -0.00007 0.00028 0.00145
Cl24 -0.00101 0.00214 0.00042
Co1 0.00249 -0.00363 -0.00236
Co2 -0.03941 0.13073 -0.02669
Co3 -0.00044 -0.00455 0.00141
Co4 0.00002 0.00195 0.00133
Rb1 0.00175 0.00111 0.00155
Rb2 -0.00038 0.00136 -0.00019
Rb3 0.00045 -0.00447 0.00209
Rb4 0.00127 -0.00244 0.00186
Cs1 -0.00048 0.00090 -0.00292
Cs2 -0.00105 0.00051 0.00207
Cs3 -0.00022 -0.00296 -0.00061
Cs4 -0.00233 -0.00225 0.00039
Tl1 -0.00002 0.00182 0.00294
Tl2 -0.00007 -0.00002 0.00110
Tl3 -0.00046 -0.00237 0.00101
Tl4 0.01384 -0.00185 0.00068

Co2 moved by -0.00283 -0.00777 0.01252
Cl1 -0.00877 -0.03316 0.07494
Cl2 -0.03724 -0.05208 0.01067
Cl3 -0.00204 0.00126 0.00624
Cl4 -0.00027 0.00115 0.00101
Cl5 -0.00093 -0.00031 -0.00249
Cl6 0.00067 0.00334 -0.00147
Cl7 -0.00022 0.00125 -0.00044
Cl8 0.01661 -0.00637 0.01227
Cl9 -0.00047 -0.00215 -0.00202
Cl10 0.00156 0.00608 -0.00058
Cl11 -0.00004 0.00005 -0.00061
Cl12 0.00001 -0.00224 -0.00121
Cl13 -0.00046 0.00084 0.00061
Cl14 -0.00243 -0.00112 -0.00134
Cl15 0.00057 -0.00083 -0.00211
Cl16 0.00005 0.00059 -0.00452
Cl17 -0.00073 0.00031 0.00384
Cl18 0.00277 0.00015 0.00078
Cl19 0.00029 0.00033 -0.00090
Cl20 -0.00176 0.00169 -0.00258
Cl21 0.00028 0.00050 0.00008
Cl22 0.00000 -0.00092 -0.00076
Cl23 0.00048 -0.00133 -0.00020
Cl24 0.00051 -0.00135 -0.00057
Co1 0.00094 -0.00137 -0.00145
Co2 0.03308 0.09626 -0.10895
Co3 0.00032 -0.00451 0.00253
Co4 0.00086 0.00147 0.00107
Rb1 0.00163 0.00058 0.00115
Rb2 -0.00377 -0.00054 -0.00012
Rb3 0.00167 -0.00416 -0.00110
Rb4 0.00204 -0.00176 0.00119
Cs1 0.00007 0.00254 0.00037
Cs2 -0.00233 -0.00149 0.00354
Cs3 -0.00004 -0.00182 -0.00107
Cs4 -0.00280 -0.00218 0.00016
Tl1 0.00528 0.00147 0.00315
Tl2 -0.00167 0.00177 0.00602
Tl3 -0.00100 -0.00400 0.00374
Tl4 -0.00272 0.00210 0.00111

Co2 moved by 0.00283 0.00777 -0.01252
Cl1 0.00934 0.03612 -0.07566
Cl2 0.03507 0.04870 -0.01193
Cl3 0.00446 -0.00389 -0.00733
Cl4 0.00078 0.00001 -0.00140
Cl5 -0.00034 -0.00155 0.00556
Cl6 -0.00055 0.00023 0.00056
Cl7 -0.00120 0.00150 0.00049
Cl8 -0.01582 0.00648 -0.01040
Cl9 -0.00068 0.00022 0.00039
Cl10 -0.00026 0.00047 0.00135
Cl11 -0.00003 -0.00052 -0.00041
Cl12 0.00024 -0.00062 -0.00053
Cl13 -0.00044 0.00033 0.00231
Cl14 -0.00158 -0.00266 0.00060
Cl15 0.00168 -0.00211 -0.00223
Cl16 0.00107 0.00109 -0.00172
Cl17 -0.00046 -0.00052 0.00066
Cl18 0.00161 0.00272 -0.00005
Cl19 -0.00014 0.00065 -0.00090
Cl20 0.00174 -0.00053 -0.00005
Cl21 -0.00076 -0.00127 -0.00058
Cl22 -0.00025 0.00243 -0.00111
Cl23 0.00040 0.00224 -0.00079
Cl24 -0.00060 -0.00132 0.00058
Co1 0.00162 -0.00471 0.00109
Co2 -0.03263 -0.08941 0.11280
Co3 0.00141 -0.00228 0.00014
Co4 -0.00141 0.00411 -0.00099
Rb1 0.00041 -0.00049 -0.00032
Rb2 0.00380 0.00084 0.00161
Rb3 -0.00050 0.00345 0.00107
Rb4 -0.00172 0.00406 -0.00404
Cs1 0.00035 0.00069 -0.00128
Cs2 0.00140 -0.00055 -0.00239
Cs3 -0.00054 0.00306 0.00129
Cs4 0.00027 -0.00062 0.00086
Tl1 -0.00904 -0.00224 0.00109
Tl2 0.00241 -0.00467 -0.00585
Tl3 0.00018 0.00150 -0.00284
Tl4 0.00072 -0.00094 0.00035

Co3 moved by 0.01500 -0.00006 -0.00001
Cl1 0.00051 -0.00017 0.00243
Cl2 -0.00097 -0.00216 0.00021
Cl3 -0.00004 -0.00216 -0.00073
Cl4 -0.00082 0.00151 -0.00154
Cl5 -0.00075 -0.00148 0.00162
Cl6 0.04310 0.05003 -0.00486
Cl7 -0.00063 0.00123 -0.00055
Cl8 0.00090 0.00027 0.00108
Cl9 -0.00167 -0.00084 -0.00112
Cl10 0.00006 0.00212 -0.00037
Cl11 0.09742 -0.01479 0.03107
Cl12 0.00052 -0.00117 -0.00071
Cl13 -0.00023 0.00215 0.00203
Cl14 -0.00246 -0.00131 0.00091
Cl15 0.00128 -0.00112 -0.00189
Cl16 0.00763 0.00312 -0.00761
Cl17 -0.00154 0.00010 0.00274
Cl18 0.00163 0.00201 0.00025
Cl19 0.01469 -0.01924 -0.01481
Cl20 0.00077 0.00071 -0.00117
Cl21 0.00034 -0.00020 -0.00129
Cl22 -0.00074 0.00164 -0.00064
Cl23 0.00072 0.00068 -0.00067
Cl24 -0.00299 -0.00170 -0.00008
Co1 0.00132 -0.00363 0.00110
Co2 -0.00039 0.00496 -0.00150
Co3 -0.16670 -0.01943 -0.00822
Co4 -0.00061 0.00142 -0.00154
Rb1 0.00011 -0.00077 0.00148
Rb2 -0.00032 -0.00024 -0.00062
Rb3 0.00227 0.00100 0.00283
Rb4 0.00282 0.00099 -0.00150
Cs1 0.00338 0.00440 -0.00353
Cs2 -0.00100 0.00072 0.00148
Cs3 0.00106 0.00115 -0.00258
Cs4 -0.00379 -0.00427 0.00157
Tl1 -0.00199 -0.00045 0.00109
Tl2 0.00127 -0.00299 0.00421
Tl3 -0.00009 -0.00067 0.00149
Tl4 0.00597 -0.00140 -0.00009

Co3 moved by -0.01500 0.00006 0.00001
Cl1 -0.00037 0.00071 0.00326
Cl2 0.00053 0.00086 -0.00118
Cl3 0.00227 -0.00017 -0.00006
Cl4 0.00134 -0.00034 0.00115
Cl5 -0.00051 -0.00037 0.00153
Cl6 -0.04189 -0.04408 0.00372
Cl7 -0.00081 0.00154 0.00061
Cl8 0.00037 -0.00039 0.00116
Cl9 0.00054 -0.00109 -0.00051
Cl10 0.00124 0.00441 0.00113
Cl11 -0.10435 0.01557 -0.03506
Cl12 -0.00027 -0.00168 -0.00102
Cl13 -0.00066 -0.00099 0.00089
Cl14 -0.00155 -0.00246 -0.00167
Cl15 0.00099 -0.00182 -0.00245
Cl16 -0.00641 -0.00120 0.00075
Cl17 0.00036 -0.00030 0.00177
Cl18 0.00275 0.00086 0.00047
Cl19 -0.01441 0.01959 0.01259
Cl20 -0.00080 0.00046 -0.00146
Cl21 -0.00083 -0.00056 0.00080
Cl22 0.00050 -0.00015 -0.00123
Cl23 0.00017 0.00023 -0.00031
Cl24 0.00289 -0.00098 0.00010
Co1 0.00125 -0.00246 -0.00149
Co2 -0.00071 0.00212 -0.00203
Co3 0.17405 0.00944 0.01513
Co4 0.00008 0.00417 0.00163
Rb1 0.00191 0.00088 -0.00063
Rb2 0.00033 0.00054 0.00210
Rb3 -0.00110 -0.00174 -0.00288
Rb4 -0.00253 0.00135 -0.00137
Cs1 -0.00298 -0.00119 0.00265
Cs2 0.00009 -0.00276 -0.00034
Cs3 -0.00164 0.00008 0.00279
Cs4 0.00127 0.00146 -0.00056
Tl1 -0.00174 -0.00033 0.00313
Tl2 -0.00054 0.00007 -0.00401
Tl3 -0.00074 -0.00182 -0.00062
Tl4 -0.00808 0.00254 0.00152

Co3 moved by -0.00460 0.01428 -0.00003
Cl1 -0.00005 0.00033 0.00313
Cl2 -0.00092 -0.00237 0.00035
Cl3 0.00178 -0.00106 -0.00042
Cl4 0.00067 0.00023 0.00065
Cl5 -0.00107 -0.00150 0.00180
Cl6 0.03172 0.04979 -0.00434
Cl7 -0.00077 0.00108 0.00016
Cl8 -0.00034 -0.00129 0.00096
Cl9 0.00126 -0.00162 0.00035
Cl10 0.00034 0.00282 -0.00018
Cl11 -0.04482 0.01281 -0.01560
Cl12 -0.00003 -0.00166 -0.00043
Cl13 0.00040 -0.00107 0.00067
Cl14 -0.00162 -0.00140 -0.00150
Cl15 0.00123 -0.00185 -0.00226
Cl16 0.00062 0.01750 -0.02706
Cl17 0.00125 0.00043 0.00072
Cl18 0.00235 0.00078 0.00064
Cl19 -0.01592 0.04296 0.02583
Cl20 0.00051 0.00081 -0.00319
Cl21 -0.00039 0.00015 -0.00017
Cl22 0.00089 -0.00269 -0.00130
Cl23 0.00084 0.00036 0.00011
Cl24 0.00216 0.00205 0.00071
Co1 0.00092 -0.00232 -0.00139
Co2 0.00078 0.00470 -0.00181
Co3 0.03762 -0.12826 0.02336
Co4 -0.00144 0.00331 0.00216
Rb1 0.00124 0.00413 -0.00170
Rb2 0.00068 0.00105 0.00320
Rb3 -0.00016 -0.00139 -0.00113
Rb4 0.00132 0.00201 -0.00140
Cs1 0.00062 0.00050 0.00039
Cs2 -0.00062 0.00248 0.00120
Cs3 0.00020 -0.00097 -0.00140
Cs4 -0.00229 0.00229 -0.00289
Tl1 -0.00136 -0.00184 0.00126
Tl2 -0.00152 -0.00386 -0.00050
Tl3 -0.00032 -0.00024 0.00034
Tl4 -0.01575 0.00285 0.00070

Co3 moved by 0.00460 -0.01428 0.00003
Cl1 0.00018 0.00022 0.00256
Cl2 0.00047 0.00107 -0.00131
Cl3 0.00045 -0.00128 -0.00037
Cl4 -0.00016 0.00094 -0.00104
Cl5 -0.00019 -0.00035 0.00135
Cl6 -0.02986 -0.04501 0.00328
Cl7 -0.00066 0.00168 -0.00012
Cl8 0.00163 0.00117 0.00128
Cl9 -0.00242 -0.00032 -0.00197
Cl10 0.00096 0.00372 0.00094
Cl11 0.04387 -0.01371 0.01421
Cl12 0.00028 -0.00120 -0.00129
Cl13 -0.00128 0.00224 0.00224
Cl14 -0.00239 -0.00236 0.00075
Cl15 0.00104 -0.00108 -0.00207
Cl16 0.00036 -0.01557 0.02108
Cl17 -0.00244 -0.00064 0.00377
Cl18 0.00203 0.00209 0.00009
Cl19 0.01795 -0.04485 -0.03000
Cl20 -0.00053 0.00034 0.00054
Cl21 -0.00009 -0.00091 -0.00032
Cl22 -0.00114 0.00417 -0.00058
Cl23 0.00004 0.00055 -0.00109
Cl24 -0.00226 -0.00473 -0.00069
Co1 0.00165 -0.00376 0.00102
Co2 -0.00189 0.00238 -0.00171
Co3 -0.03849 0.12335 -0.01800
Co4 0.00088 0.00227 -0.00206
Rb1 0.00079 -0.00408 0.00257
Rb2 -0.00067 -0.00076 -0.00172
Rb3 0.00134 0.00066 0.00109
Rb4 -0.00102 0.00033 -0.00146
Cs1 -0.00019 0.00274 -0.00130
Cs2 -0.00028 -0.00450 -0.00006
Cs3 -0.00078 0.00220 0.00162
Cs4 -0.00024 -0.00507 0.00386
Tl1 -0.00237 0.00106 0.00298
Tl2 0.00223 0.00096 0.00066
Tl3 -0.00052 -0.00225 0.00053
Tl4 0.01369 -0.00168 0.00074

Co3 moved by -0.00283 -0.00777 0.01252
Cl1 -0.00048 0.00002 0.00149
Cl2 0.00034 0.00082 -0.00144
Cl3 0.00132 -0.00133 -0.00037
Cl4 0.00027 0.00085 -0.00109
Cl5 -0.00019 -0.00017 0.00198
Cl6 -0.03466 -0.04436 0.00881
Cl7 -0.00118 0.00200 0.00009
Cl8 0.00059 0.00015 0.00104
Cl9 -0.00066 -0.00058 0.00088
Cl10 0.00065 0.00258 0.00021
Cl11 0.01715 -0.00679 0.01169
Cl12 0.00096 0.00103 -0.00174
Cl13 -0.00091 0.00106 0.00259
Cl14 -0.00154 -0.00303 -0.00006
Cl15 0.00160 -0.00155 -0.00261
Cl16 -0.00726 -0.03456 0.07701
Cl17 -0.00041 -0.00132 0.00095
Cl18 0.00172 0.00219 -0.00071
Cl19 -0.00320 0.00388 0.00678
Cl20 0.00004 -0.00121 -0.00104
Cl21 -0.00043 0.00019 -0.00351
Cl22 0.00052 0.00075 -0.00145
Cl23 -0.00136 0.00157 -0.00177
Cl24 0.00020 -0.00316 0.00019
Co1 0.00248 -0.00423 0.00092
Co2 -0.00105 0.00243 -0.00055
Co3 0.03030 0.08545 -0.11444
Co4 -0.00067 0.00435 -0.00117
Rb1 0.00192 -0.00373 -0.00065
Rb2 -0.00011 0.00092 0.00150
Rb3 0.00115 0.00016 0.00078
Rb4 -0.00136 0.00036 -0.00167
Cs1 -0.00347 0.00078 -0.00127
Cs2 -0.00010 -0.00337 -0.00053
Cs3 -0.00214 0.00008 0.00317
Cs4 0.00050 -0.00448 0.00324
Tl1 -0.00405 0.00286 0.00774
Tl2 0.00754 0.00089 0.00104
Tl3 -0.00101 -0.00383 0.00308
Tl4 -0.00301 0.00232 0.00088

Co3 moved by 0.00283 0.00777 -0.01252
Cl1 0.00061 0.00053 0.00419
Cl2 -0.00079 -0.00213 0.00047
Cl3 0.00091 -0.00101 -0.00042
Cl4 0.00024 0.00032 0.00069
Cl5 -0.00107 -0.00168 0.00117
Cl6 0.03634 0.04969 -0.00933
Cl7 -0.00024 0.00076 -0.00003
Cl8 0.00068 -0.00028 0.00120
Cl9 -0.00048 -0.00136 -0.00251
Cl10 0.00065 0.00396 0.00056
Cl11 -0.01678 0.00609 -0.01235
Cl12 -0.00071 -0.00389 0.00001
Cl13 0.00002 0.00012 0.00033
Cl14 -0.00247 -0.00074 -0.00068
Cl15 0.00066 -0.00139 -0.00172
Cl16 0.00808 0.03392 -0.07678
Cl17 -0.00078 0.00111 0.00356
Cl18 0.00267 0.00068 0.00143
Cl19 0.00318 -0.00261 -0.00829
Cl20 -0.00006 0.00236 -0.00159
Cl21 -0.00004 -0.00095 0.00307
Cl22 -0.00077 0.00075 -0.00042
Cl23 0.00224 -0.00066 0.00078
Cl24 -0.00030 0.00047 -0.00017
Co1 0.00009 -0.00185 -0.00129
Co2 -0.00005 0.00464 -0.00298
Co3 -0.03009 -0.09178 0.10958
Co4 0.00013 0.00122 0.00124
Rb1 0.00012 0.00379 0.00150
Rb2 0.00012 -0.00062 0.00000
Rb3 0.00002 -0.00089 -0.00081
Rb4 0.00166 0.00198 -0.00120
Cs1 0.00386 0.00244 0.00036
Cs2 -0.00081 0.00133 0.00167
Cs3 0.00159 0.00116 -0.00296
Cs4 -0.00305 0.00171 -0.00224
Tl1 0.00032 -0.00364 -0.00349
Tl2 -0.00678 -0.00379 -0.00086
Tl3 0.00018 0.00134 -0.00225
Tl4 0.00091 -0.00112 0.00057

Co4 moved by 0.01500 -0.00006 -0.00001
Cl1 -0.00048 0.00150 0.00175
Cl2 -0.00056 -0.00019 -0.00048
Cl3 0.00121 -0.00135 -0.00092
Cl4 0.00047 0.00025 -0.00026
Cl5 -0.00177 -0.00069 0.00123
Cl6 -0.00068 0.00240 0.00066
Cl7 -0.00185 0.00047 -0.00026
Cl8 0.00058 -0.00019 0.00098
Cl9 -0.00064 -0.00136 -0.00080
Cl10 -0.00237 0.00306 0.00043
Cl11 0.00072 -0.00007 -0.00041
Cl12 -0.00047 -0.00018 -0.00043
Cl13 0.00675 0.00219 -0.00189
Cl14 0.03698 0.04108 -0.00782
Cl15 0.01700 -0.02396 -0.01568
Cl16 0.00031 0.00215 -0.00270
Cl17 0.00012 -0.00011 0.00139
Cl18 0.00136 0.00020 0.00076
Cl19 0.00028 0.00072 -0.00073
Cl20 0.09616 -0.01384 0.02757
Cl21 -0.00122 -0.00019 0.00028
Cl22 0.00030 0.00102 -0.00105
Cl23 0.00074 0.00088 -0.00050
Cl24 -0.00050 -0.00229 -0.00047
Co1 0.00128 -0.00181 -0.00001
Co2 -0.00054 0.00323 -0.00058
Co3 0.00051 -0.00474 -0.00006
Co4 -0.16178 -0.00173 -0.00740
Rb1 0.00023 -0.00088 0.00166
Rb2 0.00129 0.00073 -0.00155
Rb3 0.00188 0.00085 0.00243
Rb4 0.00241 0.00077 0.00221
Cs1 -0.00013 0.00313 0.00040
Cs2 0.00273 0.00180 -0.00234
Cs3 -0.00069 0.00019 -0.00137
Cs4 -0.00132 -0.00162 -0.00020
Tl1 -0.00709 -0.00695 0.00493
Tl2 0.00259 -0.00195 0.00004
Tl3 0.00684 -0.00366 -0.00046
Tl4 -0.00068 0.00117 0.00162

Co4 moved by -0.01500 0.00006 0.00001
Cl1 0.00062 -0.00096 0.00393
Cl2 0.00011 -0.00112 -0.00047
Cl3 0.00102 -0.00100 0.00012
Cl4 0.00004 0.00091 -0.00013
Cl5 0.00050 -0.00118 0.00191
Cl6 0.00079 0.00118 -0.00157
Cl7 0.00042 0.00229 0.00031
Cl8 0.00068 0.00007 0.00126
Cl9 -0.00050 -0.00057 -0.00084
Cl10 0.00369 0.00346 0.00032
Cl11 -0.00078 -0.00041 -0.00061
Cl12 0.00071 -0.00265 -0.00130
Cl13 -0.00774 -0.00127 0.00552
Cl14 -0.04174 -0.04690 0.00747
Cl15 -0.01491 0.02180 0.01178
Cl16 0.00081 -0.00045 -0.00355
Cl17 -0.00130 -0.00010 0.00312
Cl18 0.00302 0.00266 -0.00003
Cl19 -0.00013 0.00028 -0.00107
Cl20 -0.08987 0.01353 -0.02753
Cl21 0.00073 -0.00058 -0.00078
Cl22 -0.00056 0.00050 -0.00082
Cl23 0.00015 0.00003 -0.00049
Cl24 0.00040 -0.00039 0.00049
Co1 0.00129 -0.00427 -0.00037
Co2 -0.00056 0.00385 -0.00294
Co3 0.00120 -0.00207 0.00273
Co4 0.15587 0.01026 0.00330
Rb1 0.00180 0.00095 -0.00081
Rb2 -0.00128 -0.00044 0.00304
Rb3 -0.00070 -0.00158 -0.00246
Rb4 -0.00212 0.00157 -0.00513
Cs1 0.00055 0.00010 -0.00130
Cs2 -0.00361 -0.00380 0.00345
Cs3 0.00011 0.00104 0.00158
Cs4 -0.00122 -0.00119 0.00122
Tl1 0.00333 0.00618 -0.00069
Tl2 -0.00185 -0.00096 0.00014
Tl3 -0.00761 0.00122 0.00134
Tl4 -0.00137 0.00001 -0.00017

Co4 moved by -0.00460 0.01428 -0.00003
Cl1 0.00129 0.00009 0.00386
Cl2 -0.00005 -0.00146 0.00002
Cl3 0.00112 -0.00147 -0.00014
Cl4 0.00000 0.00057 0.00007
Cl5 0.00135 -0.00171 0.00247
Cl6 0.00066 0.00224 -0.00146
Cl7 -0.00009 0.00137 -0.00012
Cl8 0.00111 -0.00042 0.00207
Cl9 -0.00099 -0.00163 -0.00064
Cl10 0.00277 0.00653 0.00086
Cl11 0.00037 -0.00035 -0.00215
Cl12 0.00127 -0.00519 -0.00149
Cl13 -0.00132 0.01628 -0.02605
Cl14 0.02909 0.04803 -0.00820
Cl15 -0.01983 0.05126 0.02644
Cl16 0.00127 -0.00061 -0.00405
Cl17 -0.00088 0.00053 0.00294
Cl18 0.00138 -0.00044 0.00103
Cl19 0.00006 0.00014 -0.00103
Cl20 -0.04396 0.01437 -0.01485
Cl21 0.00171 0.00011 -0.00178
Cl22 -0.00039 0.00034 -0.00036
Cl23 -0.00046 -0.00120 -0.00043
Cl24 -0.00032 -0.00148 -0.00031
Co1 0.00250 -0.00165 -0.00019
Co2 -0.00113 0.00428 -0.00336
Co3 -0.00034 -0.00289 0.00331
Co4 0.04361 -0.13688 0.02711
Rb1 0.00118 0.00418 -0.00200
Rb2 0.00073 -0.00117 -0.00085
Rb3 -0.00002 -0.00146 -0.00096
Rb4 -0.00091 -0.00099 -0.00174
Cs1 0.00014 0.00504 0.00025
Cs2 0.00034 -0.00215 0.00121
Cs3 0.00040 0.00152 0.00289
Cs4 -0.00106 -0.00128 0.00006
Tl1 -0.00487 0.00555 -0.00346
Tl2 0.00101 -0.00018 0.00005
Tl3 -0.01595 0.00070 0.00098
Tl4 -0.00080 0.00148 -0.00002

Co4 moved by 0.00460 -0.01428 0.00003
Cl1 -0.00117 0.00046 0.00183
Cl2 -0.00040 0.00015 -0.00099
Cl3 0.00111 -0.00087 -0.00065
Cl4 0.00051 0.00059 -0.00046
Cl5 -0.00261 -0.00014 0.00066
Cl6 -0.00054 0.00132 0.00054
Cl7 -0.00134 0.00139 0.00016
Cl8 0.00016 0.00029 0.00017
Cl9 -0.00016 -0.00031 -0.00100
Cl10 -0.00147 0.00000 -0.00010
Cl11 -0.00044 -0.00012 0.00114
Cl12 -0.00102 0.00237 -0.00023
Cl13 0.00057 -0.01541 0.02879
Cl14 -0.03494 -0.05329 0.00786
Cl15 0.01985 -0.05071 -0.02838
Cl16 -0.00017 0.00230 -0.00219
Cl17 -0.00031 -0.00075 0.00158
Cl18 0.00299 0.00330 -0.00030
Cl19 0.00009 0.00085 -0.00076
Cl20 0.04507 -0.01288 0.01265
Cl21 -0.00219 -0.00088 0.00130
Cl22 0.00014 0.00117 -0.00152
Cl23 0.00134 0.00210 -0.00055
Cl24 0.00023 -0.00120 0.00032
Co1 0.00008 -0.00442 -0.00017
Co2 0.00004 0.00279 -0.00016
Co3 0.00207 -0.00390 -0.00066
Co4 -0.04136 0.14042 -0.03016
Rb1 0.00084 -0.00406 0.00283
Rb2 -0.00072 0.00147 0.00233
Rb3 0.00120 0.00072 0.00092
Rb4 0.00123 0.00332 -0.00111
Cs1 0.00027 -0.00182 -0.00115
Cs2 -0.00127 0.00010 -0.00006
Cs3 -0.00098 -0.00028 -0.00267
Cs4 -0.00147 -0.00153 0.00095
Tl1 0.00115 -0.00635 0.00776
Tl2 -0.00026 -0.00272 0.00013
Tl3 0.01512 -0.00318 -0.00010
Tl4 -0.00124 -0.00030 0.00146

Co4 moved by -0.00283 -0.00777 0.01252
Cl1 -0.00080 0.00012 0.00193
Cl2 -0.00032 -0.00017 -0.00140
Cl3 0.00056 -0.00056 -0.00047
Cl4 -0.00010 0.00036 -0.00155
Cl5 -0.00079 -0.00055 0.00305
Cl6 0.00064 0.00069 -0.00017
Cl7 -0.00048 0.00135 0.00023
Cl8 -0.00112 0.00116 -0.00036
Cl9 -0.00013 0.00001 -0.00041
Cl10 0.00093 0.00142 0.00077
Cl11 0.00013 -0.00197 -0.00032
Cl12 0.00061 -0.00089 -0.00126
Cl13 -0.00482 -0.03176 0.08820
Cl14 -0.04226 -0.05694 0.01394
Cl15 -0.00177 -0.00082 0.00329
Cl16 0.00031 0.00137 -0.00170
Cl17 -0.00092 0.00048 -0.00195
Cl18 0.00284 0.00294 -0.00048
Cl19 0.00070 0.00044 -0.00137
Cl20 0.01718 -0.00640 0.00998
Cl21 -0.00040 -0.00090 -0.00071
Cl22 0.00096 0.00370 -0.00194
Cl23 0.00045 0.00101 -0.00064
Cl24 -0.00020 -0.00223 -0.00046
Co1 0.00081 -0.00428 0.00084
Co2 0.00098 0.00252 -0.00046
Co3 0.00032 -0.00178 0.00014
Co4 0.02962 0.10426 -0.12228
Rb1 0.00203 -0.00443 -0.00037
Rb2 -0.00170 -0.00034 0.00349
Rb3 0.00118 0.00024 0.00066
Rb4 0.00417 0.00337 -0.00171
Cs1 0.00048 -0.00075 -0.00167
Cs2 -0.00514 -0.00216 0.00001
Cs3 -0.00045 0.00137 0.00067
Cs4 -0.00281 -0.00073 0.00437
Tl1 0.00267 -0.00466 0.00587
Tl2 -0.00079 -0.00252 -0.00014
Tl3 -0.00072 0.00004 0.00007
Tl4 -0.00186 -0.00203 0.00431

Co4 moved by 0.00283 0.00777 -0.01252
Cl1 0.00093 0.00042 0.00377
Cl2 -0.00012 -0.00115 0.00042
Cl3 0.00165 -0.00179 -0.00032
Cl4 0.00061 0.00081 0.00118
Cl5 -0.00048 -0.00130 0.00009
Cl6 -0.00053 0.00289 -0.00074
Cl7 -0.00095 0.00143 -0.00018
Cl8 0.00240 -0.00128 0.00260
Cl9 -0.00101 -0.00195 -0.00123
Cl10 0.00037 0.00512 -0.00001
Cl11 -0.00020 0.00150 -0.00071
Cl12 -0.00037 -0.00194 -0.00047
Cl13 0.00408 0.03525 -0.09235
Cl14 0.03632 0.05068 -0.01480
Cl15 0.00424 -0.00254 -0.00792
Cl16 0.00080 0.00030 -0.00455
Cl17 -0.00028 -0.00069 0.00639
Cl18 0.00152 -0.00008 0.00121
Cl19 -0.00052 0.00055 -0.00043
Cl20 -0.01753 0.00780 -0.01295
Cl21 -0.00009 0.00013 0.00023
Cl22 -0.00122 -0.00218 0.00007
Cl23 0.00043 -0.00011 -0.00034
Cl24 0.00010 -0.00047 0.00046
Co1 0.00177 -0.00181 -0.00122
Co2 -0.00208 0.00457 -0.00307
Co3 0.00140 -0.00502 0.00254
Co4 -0.02834 -0.09830 0.13020
Rb1 -0.00001 0.00454 0.00123
Rb2 0.00169 0.00062 -0.00201
Rb3 0.00000 -0.00097 -0.00071
Rb4 -0.00388 -0.00104 -0.00114
Cs1 -0.00006 0.00398 0.00078
Cs2 0.00425 0.00013 0.00114
Cs3 -0.00013 -0.00014 -0.00046
Cs4 0.00028 -0.00208 -0.00337
Tl1 -0.00636 0.00386 -0.00163
Tl2 0.00153 -0.00039 0.00032
Tl3 -0.00005 -0.00254 0.00079
Tl4 -0.00019 0.00320 -0.00281

Rb1 moved by 0.01500 -0.00006 -0.00001
Cl1 0.00000 0.00023 0.00229
Cl2 -0.00071 -0.00083 -0.00056
Cl3 -0.00066 -0.00060 -0.00023
Cl4 0.00017 0.00054 -0.00044
Cl5 0.00901 0.00167 0.00360
Cl6 0.00012 0.00183 -0.00045
Cl7 -0.00233 0.00191 0.00018
Cl8 0.00105 0.00050 0.00173
Cl9 0.00948 0.00172 0.00116
Cl10 0.00012 0.00185 0.00056
Cl11 0.00006 0.00006 -0.00064
Cl12 -0.00020 -0.00114 0.00080
Cl13 0.00079 -0.00077 0.00076
Cl14 -0.00189 -0.00181 -0.00039
Cl15 0.00254 -0.00141 -0.00291
Cl16 0.00170 -0.00013 -0.00357
Cl17 -0.00073 -0.00028 0.00268
Cl18 0.00182 0.00129 0.00030
Cl19 0.00148 0.00063 -0.00167
Cl20 0.00003 0.00084 -0.00146
Cl21 -0.00031 -0.00054 0.00000
Cl22 -0.00039 0.00084 0.00051
Cl23 0.00040 0.00031 -0.00068
Cl24 -0.00057 -0.00250 0.00022
Co1 0.00259 -0.00325 0.00060
Co2 0.00112 0.00329 -0.00081
Co3 -0.00004 -0.00347 0.00219
Co4 -0.00106 0.00270 0.00104
Rb1 -0.02861 -0.00697 0.00192
Rb2 -0.00046 0.00018 0.00061
Rb3 0.00088 -0.00041 -0.00005
Rb4 0.00023 0.00250 -0.00100
Cs1 0.00240 0.00029 -0.00051
Cs2 0.00199 -0.00238 0.00063
Cs3 -0.00067 0.00069 -0.00010
Cs4 -0.00117 -0.00183 0.00005
Tl1 -0.00172 -0.00081 0.00170
Tl2 0.00013 0.00035 0.00077
Tl3 0.00168 0.00148 -0.00462
Tl4 0.00172 0.00343 -0.00418

Rb1 moved by -0.01500 0.00006 0.00001
Cl1 0.00013 0.00033 0.00340
Cl2 0.00026 -0.00048 -0.00041
Cl3 0.00288 -0.00173 -0.00054
Cl4 0.00036 0.00062 0.00005
Cl5 -0.01095 -0.00377 -0.00044
Cl6 0.00000 0.00175 -0.00045
Cl7 0.00090 0.00085 -0.00015
Cl8 0.00020 -0.00065 0.00046
Cl9 -0.00997 -0.00340 -0.00278
Cl10 0.00118 0.00470 0.00020
Cl11 -0.00014 -0.00053 -0.00039
Cl12 0.00043 -0.00172 -0.00253
Cl13 -0.00171 0.00195 0.00216
Cl14 -0.00212 -0.00198 -0.00036
Cl15 -0.00028 -0.00150 -0.00143
Cl16 -0.00056 0.00180 -0.00268
Cl17 -0.00046 0.00006 0.00184
Cl18 0.00256 0.00158 0.00043
Cl19 -0.00132 0.00034 -0.00012
Cl20 -0.00004 0.00032 -0.00118
Cl21 -0.00017 -0.00022 -0.00050
Cl22 0.00016 0.00068 -0.00239
Cl23 0.00050 0.00061 -0.00028
Cl24 0.00048 -0.00019 -0.00020
Co1 -0.00003 -0.00281 -0.00096
Co2 -0.00220 0.00377 -0.00272
Co3 0.00176 -0.00333 0.00049
Co4 0.00050 0.00288 -0.00098
Rb1 0.03065 0.00708 -0.00106
Rb2 0.00046 0.00012 0.00088
Rb3 0.00030 -0.00033 0.00001
Rb4 0.00008 -0.00017 -0.00187
Cs1 -0.00198 0.00296 -0.00039
Cs2 -0.00289 0.00032 0.00052
Cs3 0.00009 0.00053 0.00031
Cs4 -0.00136 -0.00098 0.00097
Tl1 -0.00201 0.00005 0.00253
Tl2 0.00059 -0.00326 -0.00059
Tl3 -0.00250 -0.00399 0.00553
Tl4 -0.00378 -0.00222 0.00559

Rb1 moved by -0.00460 0.01428 -0.00003
Cl1 0.00000 0.00024 0.00237
Cl2 -0.00031 -0.00069 -0.00075
Cl3 0.00131 -0.00082 -0.00018
Cl4 0.00015 0.00056 -0.00057
Cl5 -0.00110 -0.00050 0.00172
Cl6 -0.00043 0.00030 -0.00020
Cl7 -0.00055 0.00171 0.00025
Cl8 0.00024 0.00123 0.00163
Cl9 -0.00091 -0.00050 -0.00067
Cl10 0.00034 0.00294 0.00047
Cl11 0.00089 -0.00123 0.00018
Cl12 0.00051 -0.00003 -0.00135
Cl13 -0.00177 0.00610 0.00360
Cl14 -0.00242 -0.00343 0.00008
Cl15 0.00021 0.00236 -0.00522
Cl16 -0.00104 0.00528 -0.00197
Cl17 -0.00072 -0.00007 0.00266
Cl18 0.00196 0.00147 -0.00003
Cl19 -0.00069 0.00445 -0.00394
Cl20 0.00086 -0.00055 -0.00046
Cl21 -0.00046 -0.00034 0.00029
Cl22 0.00028 0.00249 -0.00129
Cl23 -0.00018 0.00145 -0.00046
Cl24 -0.00033 -0.00165 0.00008
Co1 0.00201 -0.00363 0.00006
Co2 0.00029 0.00298 -0.00153
Co3 0.00037 0.00050 -0.00101
Co4 -0.00089 0.00663 -0.00317
Rb1 0.00330 -0.02598 0.00602
Rb2 0.00009 -0.00001 0.00033
Rb3 0.00047 -0.00034 -0.00042
Rb4 0.00140 0.00231 -0.00093
Cs1 -0.00155 0.00205 -0.00014
Cs2 -0.00248 -0.00062 0.00074
Cs3 -0.00021 0.00053 -0.00041
Cs4 -0.00164 -0.00087 0.00132
Tl1 -0.00242 0.00072 0.00314
Tl2 0.00213 -0.00036 0.00099
Tl3 0.00201 -0.00306 -0.00076
Tl4 0.00129 -0.00161 -0.00046

Rb1 moved by 0.00460 -0.01428 0.00003
Cl1 0.00013 0.00032 0.00331
Cl2 -0.00014 -0.00063 -0.00022
Cl3 0.00092 -0.00152 -0.00060
Cl4 0.00037 0.00060 0.00018
Cl5 -0.00012 -0.00134 0.00144
Cl6 0.00055 0.00326 -0.00070
Cl7 -0.00089 0.00105 -0.00021
Cl8 0.00102 -0.00135 0.00060
Cl9 -0.00029 -0.00144 -0.00099
Cl10 0.00095 0.00359 0.00029
Cl11 -0.00095 0.00076 -0.00119
Cl12 -0.00027 -0.00281 -0.00037
Cl13 0.00098 -0.00544 -0.00080
Cl14 -0.00158 -0.00033 -0.00083
Cl15 0.00202 -0.00541 0.00104
Cl16 0.00208 -0.00319 -0.00415
Cl17 -0.00047 -0.00014 0.00185
Cl18 0.00243 0.00140 0.00076
Cl19 0.00088 -0.00333 0.00198
Cl20 -0.00088 0.00172 -0.00219
Cl21 -0.00002 -0.00042 -0.00078
Cl22 -0.00052 -0.00099 -0.00059
Cl23 0.00107 -0.00054 -0.00052
Cl24 0.00024 -0.00103 -0.00007
Co1 0.00055 -0.00244 -0.00042
Co2 -0.00137 0.00409 -0.00198
Co3 0.00136 -0.00725 0.00365
Co4 0.00034 -0.00109 0.00329
Rb1 -0.00131 0.02615 -0.00518
Rb2 -0.00009 0.00031 0.00116
Rb3 0.00071 -0.00039 0.00037
Rb4 -0.00111 0.00003 -0.00193
Cs1 0.00195 0.00117 -0.00076
Cs2 0.00159 -0.00141 0.00041
Cs3 -0.00037 0.00070 0.00062
Cs4 -0.00089 -0.00194 -0.00032
Tl1 -0.00132 -0.00149 0.00111
Tl2 -0.00138 -0.00255 -0.00081
Tl3 -0.00284 0.00058 0.00160
Tl4 -0.00335 0.00276 0.00195

Rb1 moved by -0.00283 -0.00777 0.01252
Cl1 -0.00017 0.00035 0.00233
Cl2 -0.00046 -0.00121 -0.00052
Cl3 0.00124 -0.00125 -0.00036
Cl4 0.00017 0.00061 -0.00073
Cl5 -0.00380 -0.00225 0.00189
Cl6 0.00042 0.00289 -0.00039
Cl7 -0.00053 0.00124 -0.00005
Cl8 0.00029 0.00011 0.00318
Cl9 -0.00327 -0.00203 -0.00030
Cl10 0.00121 0.00401 0.00033
Cl11 -0.00078 0.00047 -0.00080
Cl12 0.00127 -0.00180 -0.00189
Cl13 -0.00050 -0.00097 0.00228
Cl14 -0.00181 -0.00070 -0.00055
Cl15 0.00082 -0.00687 0.00467
Cl16 0.00064 -0.00003 -0.00205
Cl17 -0.00023 0.00033 0.00072
Cl18 0.00206 0.00088 0.00030
Cl19 -0.00023 -0.00422 0.00486
Cl20 -0.00070 0.00138 -0.00180
Cl21 0.00017 0.00014 -0.00167
Cl22 0.00098 0.00047 -0.00160
Cl23 -0.00036 -0.00012 0.00053
Cl24 0.00045 -0.00061 0.00002
Co1 0.00239 -0.00275 0.00050
Co2 0.00091 0.00374 -0.00104
Co3 0.00231 -0.00706 0.00045
Co4 0.00137 -0.00110 -0.00025
Rb1 0.01156 0.02207 -0.01719
Rb2 0.00004 -0.00015 0.00238
Rb3 0.00052 -0.00072 0.00057
Rb4 -0.00030 0.00054 -0.00229
Cs1 0.00012 0.00200 -0.00132
Cs2 -0.00042 -0.00065 -0.00032
Cs3 -0.00024 0.00031 0.00174
Cs4 -0.00126 -0.00099 0.00082
Tl1 -0.00170 -0.00042 0.00245
Tl2 -0.00001 -0.00170 -0.00109
Tl3 -0.00575 -0.00284 0.00314
Tl4 -0.00645 -0.00113 0.00304

Rb1 moved by 0.00283 0.00777 -0.01252
Cl1 0.00030 0.00021 0.00336
Cl2 0.00001 -0.00010 -0.00045
Cl3 0.00099 -0.00109 -0.00042
Cl4 0.00035 0.00054 0.00034
Cl5 0.00248 0.00039 0.00125
Cl6 -0.00030 0.00067 -0.00052
Cl7 -0.00091 0.00151 0.00009
Cl8 0.00095 -0.00028 -0.00101
Cl9 0.00216 0.00011 -0.00133
Cl10 0.00010 0.00253 0.00043
Cl11 0.00072 -0.00093 -0.00023
Cl12 -0.00101 -0.00106 0.00018
Cl13 -0.00040 0.00214 0.00065
Cl14 -0.00220 -0.00307 -0.00019
Cl15 0.00137 0.00351 -0.00852
Cl16 0.00048 0.00170 -0.00420
Cl17 -0.00097 -0.00055 0.00380
Cl18 0.00233 0.00198 0.00043
Cl19 0.00046 0.00562 -0.00709
Cl20 0.00067 -0.00022 -0.00084
Cl21 -0.00065 -0.00091 0.00117
Cl22 -0.00123 0.00104 -0.00030
Cl23 0.00126 0.00105 -0.00147
Cl24 -0.00055 -0.00208 -0.00001
Co1 0.00017 -0.00331 -0.00086
Co2 -0.00199 0.00332 -0.00248
Co3 -0.00061 0.00030 0.00225
Co4 -0.00191 0.00664 0.00030
Rb1 -0.00952 -0.02193 0.01804
Rb2 -0.00003 0.00044 -0.00090
Rb3 0.00065 -0.00002 -0.00061
Rb4 0.00060 0.00180 -0.00057
Cs1 0.00031 0.00122 0.00042
Cs2 -0.00051 -0.00137 0.00147
Cs3 -0.00034 0.00092 -0.00152
Cs4 -0.00128 -0.00181 0.00019
Tl1 -0.00203 -0.00035 0.00179
Tl2 0.00073 -0.00122 0.00127
Tl3 0.00486 0.00034 -0.00228
Tl4 0.00446 0.00231 -0.00158

Rb2 moved by 0.01500 -0.00006 -0.00001
Cl1 0.00308 0.00033 0.00341
Cl2 -0.00114 -0.00135 -0.00029
Cl3 -0.00101 -0.00027 0.00022
Cl4 0.00025 0.00049 -0.00019
Cl5 -0.00049 -0.00063 0.00159
Cl6 -0.00010 0.00161 -0.00058
Cl7 -0.00111 0.00176 0.00003
Cl8 0.00197 0.00087 0.00011
Cl9 -0.00065 -0.00141 -0.00156
Cl10 0.00166 0.00389 0.00043
Cl11 0.00009 -0.00008 -0.00019
Cl12 0.00035 -0.00096 -0.00085
Cl13 -0.00041 0.00041 0.00183
Cl14 -0.00068 -0.00234 -0.00279
Cl15 0.00187 -0.00231 -0.00187
Cl16 0.00002 0.00083 -0.00299
Cl17 0.00336 0.00199 0.00104
Cl18 0.00282 0.00073 -0.00006
Cl19 0.00132 0.00047 -0.00027
Cl20 -0.00095 0.00045 -0.00126
Cl21 0.00092 -0.00197 -0.00078
Cl22 0.00055 -0.00006 -0.00095
Cl23 0.00052 0.00002 -0.00056
Cl24 -0.00032 -0.00193 -0.00068
Co1 0.00094 -0.00322 -0.00006
Co2 0.00269 0.00496 -0.00464
Co3 0.00054 -0.00280 0.00149
Co4 0.00101 0.00397 -0.00098
Rb1 0.00055 -0.00001 0.00033
Rb2 -0.02142 -0.00081 0.00151
Rb3 0.00265 -0.00144 -0.00028
Rb4 -0.00006 0.00171 -0.00160
Cs1 0.00031 0.00114 -0.00061
Cs2 0.00004 -0.00121 0.00087
Cs3 -0.00038 0.00158 0.00018
Cs4 -0.00130 -0.00207 0.00041
Tl1 0.00227 -0.00137 0.00147
Tl2 0.00051 0.00011 0.00223
Tl3 -0.00194 -0.00296 0.00093
Tl4 0.00165 0.00190 0.00593

Rb2 moved by -0.01500 0.00006 0.00001
Cl1 -0.00339 0.00013 0.00221
Cl2 0.00069 0.00005 -0.00069
Cl3 0.00324 -0.00207 -0.00101
Cl4 0.00027 0.00066 -0.00019
Cl5 -0.00078 -0.00123 0.00156
Cl6 0.00022 0.00197 -0.00033
Cl7 -0.00032 0.00099 0.00001
Cl8 -0.00073 -0.00103 0.00216
Cl9 -0.00049 -0.00053 -0.00009
Cl10 -0.00039 0.00267 0.00030
Cl11 -0.00016 -0.00039 -0.00084
Cl12 -0.00009 -0.00189 -0.00088
Cl13 -0.00048 0.00077 0.00109
Cl14 -0.00329 -0.00143 0.00195
Cl15 0.00040 -0.00062 -0.00245
Cl16 0.00109 0.00084 -0.00325
Cl17 -0.00421 -0.00204 0.00351
Cl18 0.00154 0.00217 0.00080
Cl19 -0.00117 0.00050 -0.00156
Cl20 0.00093 0.00070 -0.00137
Cl21 -0.00139 0.00123 0.00027
Cl22 -0.00074 0.00153 -0.00085
Cl23 0.00035 0.00089 -0.00042
Cl24 0.00023 -0.00076 0.00069
Co1 0.00164 -0.00284 -0.00031
Co2 -0.00380 0.00207 0.00116
Co3 0.00119 -0.00399 0.00117
Co4 -0.00157 0.00160 0.00104
Rb1 0.00148 0.00010 0.00052
Rb2 0.02146 0.00110 -0.00002
Rb3 -0.00148 0.00073 0.00024
Rb4 0.00036 0.00063 -0.00126
Cs1 0.00011 0.00208 -0.00029
Cs2 -0.00096 -0.00082 0.00028
Cs3 -0.00020 -0.00035 0.00003
Cs4 -0.00123 -0.00074 0.00059
Tl1 -0.00598 0.00059 0.00275
Tl2 0.00024 -0.00303 -0.00206
Tl3 0.00111 0.00046 -0.00005
Tl4 -0.00371 -0.00071 -0.00442

Rb2 moved by -0.00460 0.01428 -0.00003
Cl1 -0.00021 0.00122 0.00267
Cl2 -0.00043 -0.00108 -0.00044
Cl3 0.00133 -0.00079 -0.00046
Cl4 -0.00002 -0.00032 0.00029
Cl5 -0.00059 -0.00139 0.00213
Cl6 -0.00002 0.00155 -0.00064
Cl7 0.00064 -0.00018 -0.00018
Cl8 0.00046 0.00235 -0.00062
Cl9 -0.00072 -0.00072 -0.00061
Cl10 0.00053 0.00367 0.00115
Cl11 0.00023 -0.00048 -0.00105
Cl12 -0.00001 -0.00324 -0.00072
Cl13 -0.00046 0.00059 0.00188
Cl14 -0.00248 -0.00046 0.00096
Cl15 -0.00005 -0.00152 -0.00116
Cl16 0.00038 0.00069 -0.00398
Cl17 -0.00048 0.00103 0.00167
Cl18 0.00006 0.00971 0.00349
Cl19 -0.00044 0.00229 0.00142
Cl20 0.00023 0.00109 -0.00136
Cl21 -0.00235 0.00571 0.00276
Cl22 -0.00022 0.00364 -0.00095
Cl23 -0.00043 0.00007 -0.00076
Cl24 -0.00034 -0.00154 -0.00031
Co1 0.00298 0.00082 -0.00011
Co2 0.00113 0.00274 -0.00128
Co3 0.00060 -0.00280 0.00257
Co4 -0.00012 0.00128 -0.00078
Rb1 0.00118 -0.00009 0.00002
Rb2 0.00563 -0.02626 -0.00555
Rb3 -0.00120 0.00005 0.00020
Rb4 0.00049 0.00134 -0.00197
Cs1 -0.00024 0.00185 0.00026
Cs2 -0.00083 -0.00067 0.00008
Cs3 0.00070 0.00174 0.00038
Cs4 -0.00194 0.00035 0.00023
Tl1 -0.00365 -0.00069 0.00276
Tl2 0.00183 -0.00218 0.00137
Tl3 -0.00103 0.00347 -0.00434
Tl4 -0.00013 -0.00283 0.00099

Rb2 moved by 0.00460 -0.01428 0.00003
Cl1 0.00035 -0.00066 0.00302
Cl2 -0.00002 -0.00024 -0.00054
Cl3 0.00090 -0.00155 -0.00032
Cl4 0.00055 0.00148 -0.00068
Cl5 -0.00067 -0.00046 0.00103
Cl6 0.00015 0.00202 -0.00027
Cl7 -0.00207 0.00293 0.00022
Cl8 0.00077 -0.00251 0.00292
Cl9 -0.00042 -0.00122 -0.00104
Cl10 0.00075 0.00291 -0.00042
Cl11 -0.00030 0.00001 0.00002
Cl12 0.00026 0.00038 -0.00101
Cl13 -0.00044 0.00060 0.00104
Cl14 -0.00153 -0.00330 -0.00171
Cl15 0.00230 -0.00141 -0.00315
Cl16 0.00074 0.00097 -0.00227
Cl17 -0.00072 -0.00126 0.00286
Cl18 0.00435 -0.00747 -0.00301
Cl19 0.00061 -0.00129 -0.00316
Cl20 -0.00024 0.00007 -0.00128
Cl21 0.00172 -0.00593 -0.00318
Cl22 0.00002 -0.00218 -0.00086
Cl23 0.00131 0.00084 -0.00022
Cl24 0.00025 -0.00114 0.00032
Co1 -0.00041 -0.00692 -0.00026
Co2 -0.00221 0.00434 -0.00225
Co3 0.00113 -0.00400 0.00011
Co4 -0.00044 0.00427 0.00086
Rb1 0.00085 0.00018 0.00082
Rb2 -0.00550 0.02666 0.00713
Rb3 0.00235 -0.00079 -0.00023
Rb4 -0.00019 0.00100 -0.00089
Cs1 0.00066 0.00137 -0.00117
Cs2 -0.00008 -0.00137 0.00106
Cs3 -0.00126 -0.00051 -0.00016
Cs4 -0.00058 -0.00317 0.00079
Tl1 -0.00007 -0.00006 0.00148
Tl2 -0.00110 -0.00072 -0.00119
Tl3 0.00019 -0.00593 0.00514
Tl4 -0.00194 0.00402 0.00044

Rb2 moved by -0.00283 -0.00777 0.01252
Cl1 0.00001 -0.00025 0.00430
Cl2 0.00055 0.00016 -0.00044
Cl3 0.00193 -0.00192 -0.00067
Cl4 0.00032 0.00104 0.00003
Cl5 -0.00060 -0.00018 0.00015
Cl6 -0.00011 0.00139 -0.00066
Cl7 -0.00144 0.00213 0.00015
Cl8 0.00002 -0.00366 0.00575
Cl9 -0.00078 -0.00122 -0.00201
Cl10 0.00078 0.00450 0.00075
Cl11 0.00024 -0.00054 -0.00051
Cl12 0.00003 -0.00093 -0.00090
Cl13 -0.00025 0.00126 0.00006
Cl14 -0.00320 -0.00132 0.00380
Cl15 0.00170 -0.00022 -0.00289
Cl16 0.00050 0.00064 -0.00368
Cl17 -0.00205 -0.00150 0.00439
Cl18 0.00238 -0.00031 0.00019
Cl19 0.00036 0.00159 0.00242
Cl20 0.00066 0.00041 -0.00104
Cl21 0.00031 -0.00244 -0.00012
Cl22 -0.00044 -0.00154 -0.00023
Cl23 0.00062 0.00052 -0.00028
Cl24 -0.00013 -0.00151 0.00013
Co1 0.00122 -0.00424 -0.00071
Co2 -0.00522 0.00344 -0.00246
Co3 -0.00001 -0.00214 0.00222
Co4 -0.00273 0.00117 0.00190
Rb1 0.00098 -0.00026 0.00205
Rb2 0.00523 0.00962 -0.01535
Rb3 0.00079 0.00000 -0.00068
Rb4 0.00003 0.00047 -0.00011
Cs1 0.00028 0.00224 -0.00004
Cs2 -0.00017 -0.00151 0.00142
Cs3 -0.00072 -0.00013 -0.00055
Cs4 -0.00092 -0.00254 0.00039
Tl1 -0.00337 0.00044 0.00109
Tl2 0.00131 0.00002 0.00004
Tl3 0.00058 -0.00628 0.00214
Tl4 0.00131 0.00359 -0.00006

Rb2 moved by 0.00283 0.00777 -0.01252
Cl1 0.00013 0.00081 0.00140
Cl2 -0.00099 -0.00147 -0.00053
Cl3 0.00030 -0.00043 -0.00011
Cl4 0.00020 0.00012 -0.00042
Cl5 -0.00066 -0.00168 0.00300
Cl6 0.00023 0.00218 -0.00025
Cl7 0.00001 0.00062 -0.00011
Cl8 0.00105 0.00323 -0.00316
Cl9 -0.00036 -0.00071 0.00036
Cl10 0.00047 0.00208 -0.00009
Cl11 -0.00031 0.00008 -0.00051
Cl12 0.00023 -0.00193 -0.00084
Cl13 -0.00065 -0.00008 0.00286
Cl14 -0.00066 -0.00249 -0.00482
Cl15 0.00055 -0.00273 -0.00143
Cl16 0.00062 0.00103 -0.00256
Cl17 0.00088 0.00128 0.00015
Cl18 0.00200 0.00320 0.00054
Cl19 -0.00019 -0.00053 -0.00415
Cl20 -0.00068 0.00075 -0.00161
Cl21 -0.00081 0.00174 -0.00037
Cl22 0.00025 0.00300 -0.00157
Cl23 0.00025 0.00039 -0.00070
Cl24 0.00004 -0.00118 -0.00012
Co1 0.00136 -0.00182 0.00034
Co2 0.00408 0.00363 -0.00109
Co3 0.00173 -0.00466 0.00045
Co4 0.00220 0.00439 -0.00185
Rb1 0.00106 0.00035 -0.00119
Rb2 -0.00518 -0.00914 0.01666
Rb3 0.00040 -0.00074 0.00064
Rb4 0.00027 0.00186 -0.00275
Cs1 0.00014 0.00099 -0.00086
Cs2 -0.00074 -0.00052 -0.00027
Cs3 0.00015 0.00136 0.00077
Cs4 -0.00161 -0.00027 0.00062
Tl1 -0.00036 -0.00120 0.00315
Tl2 -0.00057 -0.00293 0.00016
Tl3 -0.00143 0.00383 -0.00126
Tl4 -0.00337 -0.00240 0.00149

Rb3 moved by 0.01500 -0.00006 -0.00001
Cl1 0.00142 -0.00076 0.00237
Cl2 -0.00014 -0.00059 -0.00050
Cl3 0.00255 -0.00098 -0.00130
Cl4 0.00154 -0.00118 -0.00111
Cl5 -0.00070 -0.00109 0.00179
Cl6 -0.00042 0.00164 -0.00047
Cl7 0.00083 0.00142 -0.00082
Cl8 0.00067 0.00025 0.00099
Cl9 -0.00069 -0.00111 -0.00040
Cl10 0.00032 0.00378 0.00206
Cl11 0.00029 0.00024 -0.00008
Cl12 -0.00041 -0.00275 -0.00068
Cl13 -0.00054 0.00056 0.00118
Cl14 -0.00241 -0.00204 -0.00051
Cl15 -0.00057 -0.00101 -0.00204
Cl16 0.00053 0.00078 -0.00370
Cl17 0.00714 0.00173 0.00419
Cl18 0.00228 0.00147 0.00031
Cl19 -0.00168 0.00102 -0.00073
Cl20 0.00006 0.00053 -0.00129
Cl21 0.01012 0.00154 0.00156
Cl22 -0.00060 -0.00040 -0.00066
Cl23 0.00046 0.00075 -0.00065
Cl24 -0.00031 -0.00131 0.00143
Co1 0.00040 -0.00319 0.00100
Co2 -0.00146 0.00338 -0.00075
Co3 0.00253 -0.00364 0.00224
Co4 0.00101 0.00256 0.00089
Rb1 0.00130 0.00001 0.00040
Rb2 0.00208 -0.00106 0.00069
Rb3 -0.02759 -0.00560 0.00199
Rb4 0.00025 0.00075 -0.00189
Cs1 -0.00022 0.00168 -0.00059
Cs2 -0.00084 -0.00095 0.00041
Cs3 0.00213 -0.00067 0.00017
Cs4 -0.00114 0.00001 0.00091
Tl1 -0.00225 0.00146 0.00280
Tl2 0.00050 -0.00197 -0.00039
Tl3 0.00182 0.00134 -0.00467
Tl4 0.00175 0.00340 -0.00414

Rb3 moved by -0.01500 0.00006 0.00001
Cl1 -0.00130 0.00132 0.00333
Cl2 -0.00030 -0.00074 -0.00048
Cl3 -0.00034 -0.00135 0.00050
Cl4 -0.00100 0.00235 0.00071
Cl5 -0.00056 -0.00077 0.00137
Cl6 0.00054 0.00194 -0.00044
Cl7 -0.00226 0.00133 0.00088
Cl8 0.00061 -0.00036 0.00124
Cl9 -0.00045 -0.00082 -0.00125
Cl10 0.00099 0.00276 -0.00129
Cl11 -0.00032 -0.00070 -0.00090
Cl12 0.00066 -0.00011 -0.00104
Cl13 -0.00037 0.00062 0.00175
Cl14 -0.00159 -0.00174 -0.00023
Cl15 0.00282 -0.00193 -0.00228
Cl16 0.00059 0.00088 -0.00255
Cl17 -0.00890 -0.00216 0.00030
Cl18 0.00209 0.00140 0.00042
Cl19 0.00185 -0.00003 -0.00108
Cl20 -0.00010 0.00064 -0.00138
Cl21 -0.00990 -0.00210 -0.00208
Cl22 0.00035 0.00192 -0.00121
Cl23 0.00042 0.00015 -0.00033
Cl24 0.00018 -0.00138 -0.00140
Co1 0.00218 -0.00289 -0.00135
Co2 0.00036 0.00371 -0.00278
Co3 -0.00082 -0.00314 0.00044
Co4 -0.00155 0.00301 -0.00082
Rb1 0.00073 0.00007 0.00046
Rb2 -0.00206 0.00134 0.00079
Rb3 0.02865 0.00486 -0.00201
Rb4 0.00005 0.00159 -0.00098
Cs1 0.00064 0.00155 -0.00032
Cs2 -0.00008 -0.00108 0.00074
Cs3 -0.00272 0.00192 0.00004
Cs4 -0.00140 -0.00282 0.00011
Tl1 -0.00148 -0.00223 0.00143
Tl2 0.00023 -0.00095 0.00058
Tl3 -0.00266 -0.00380 0.00548
Tl4 -0.00379 -0.00226 0.00565

Rb3 moved by -0.00460 0.01428 -0.00003
Cl1 -0.00175 0.00437 0.00391
Cl2 -0.00068 -0.00218 -0.00022
Cl3 0.00037 0.00307 -0.00355
Cl4 -0.00176 0.00797 0.00245
Cl5 -0.00081 -0.00085 0.00211
Cl6 -0.00003 0.00176 -0.00074
Cl7 -0.00163 0.00496 -0.00230
Cl8 0.00155 -0.00106 0.00180
Cl9 -0.00069 -0.00095 -0.00048
Cl10 0.00108 0.00434 -0.00018
Cl11 -0.00050 0.00094 -0.00019
Cl12 -0.00016 -0.00161 -0.00074
Cl13 -0.00057 0.00058 0.00105
Cl14 -0.00227 -0.00181 -0.00071
Cl15 0.00137 -0.00115 -0.00194
Cl16 0.00051 0.00078 -0.00360
Cl17 -0.00096 0.00050 0.00242
Cl18 0.00176 -0.00016 0.00075
Cl19 0.00031 0.00083 -0.00071
Cl20 -0.00059 0.00165 -0.00115
Cl21 -0.00130 0.00006 -0.00032
Cl22 -0.00046 0.00041 -0.00090
Cl23 0.00133 -0.00071 0.00040
Cl24 0.00037 0.00046 -0.00033
Co1 0.00078 0.00105 -0.00337
Co2 -0.00109 0.00742 -0.00418
Co3 0.00163 -0.00392 0.00157
Co4 0.00048 0.00213 0.00028
Rb1 0.00089 0.00007 0.00004
Rb2 -0.00166 0.00060 0.00099
Rb3 0.00417 -0.02794 0.00457
Rb4 -0.00022 0.00171 -0.00059
Cs1 0.00033 0.00152 -0.00091
Cs2 -0.00037 -0.00113 0.00009
Cs3 -0.00236 0.00096 0.00025
Cs4 0.00005 -0.00016 0.00096
Tl1 -0.00002 0.00073 0.00304
Tl2 -0.00016 -0.00031 0.00120
Tl3 0.00173 -0.00324 -0.00035
Tl4 0.00127 -0.00169 -0.00042

Rb3 moved by 0.00460 -0.01428 0.00003
Cl1 0.00198 -0.00423 0.00166
Cl2 0.00024 0.00087 -0.00076
Cl3 0.00182 -0.00555 0.00293
Cl4 0.00214 -0.00623 -0.00269
Cl5 -0.00046 -0.00101 0.00104
Cl6 0.00015 0.00181 -0.00017
Cl7 0.00022 -0.00209 0.00222
Cl8 -0.00028 0.00094 0.00042
Cl9 -0.00046 -0.00098 -0.00116
Cl10 0.00022 0.00219 0.00093
Cl11 0.00044 -0.00141 -0.00083
Cl12 0.00041 -0.00123 -0.00098
Cl13 -0.00033 0.00061 0.00186
Cl14 -0.00174 -0.00197 -0.00003
Cl15 0.00089 -0.00178 -0.00238
Cl16 0.00061 0.00089 -0.00264
Cl17 -0.00019 -0.00071 0.00211
Cl18 0.00261 0.00302 -0.00002
Cl19 -0.00016 0.00015 -0.00110
Cl20 0.00057 -0.00050 -0.00150
Cl21 0.00078 -0.00082 -0.00019
Cl22 0.00020 0.00110 -0.00098
Cl23 -0.00045 0.00161 -0.00137
Cl24 -0.00047 -0.00314 0.00035
Co1 0.00179 -0.00708 0.00297
Co2 -0.00001 -0.00038 0.00069
Co3 0.00007 -0.00287 0.00109
Co4 -0.00102 0.00343 -0.00020
Rb1 0.00114 0.00002 0.00082
Rb2 0.00168 -0.00030 0.00049
Rb3 -0.00292 0.02707 -0.00467
Rb4 0.00052 0.00063 -0.00226
Cs1 0.00009 0.00170 0.00000
Cs2 -0.00055 -0.00091 0.00106
Cs3 0.00177 0.00026 -0.00004
Cs4 -0.00257 -0.00264 0.00005
Tl1 -0.00374 -0.00149 0.00119
Tl2 0.00089 -0.00260 -0.00103
Tl3 -0.00257 0.00073 0.00124
Tl4 -0.00332 0.00288 0.00185

Rb3 moved by -0.00283 -0.00777 0.01252
Cl1 0.00016 -0.00062 0.00391
Cl2 0.00010 0.00047 -0.00046
Cl3 0.00050 -0.00691 0.00618
Cl4 0.00034 -0.00121 0.00054
Cl5 -0.00031 -0.00048 0.00026
Cl6 -0.00013 0.00121 -0.00055
Cl7 -0.00107 -0.00278 0.00515
Cl8 -0.00006 0.00062 0.00083
Cl9 -0.00022 -0.00050 -0.00228
Cl10 0.00170 0.00282 -0.00069
Cl11 -0.00044 -0.00016 0.00117
Cl12 0.00067 -0.00067 -0.00094
Cl13 -0.00056 0.00062 0.00095
Cl14 -0.00210 -0.00244 -0.00034
Cl15 0.00123 -0.00157 -0.00221
Cl16 0.00033 0.00088 -0.00361
Cl17 -0.00271 -0.00100 0.00291
Cl18 0.00242 0.00261 0.00028
Cl19 0.00020 0.00041 -0.00087
Cl20 -0.00072 0.00005 0.00001
Cl21 -0.00329 -0.00145 0.00012
Cl22 0.00037 0.00151 -0.00093
Cl23 -0.00024 0.00124 -0.00096
Cl24 0.00100 -0.00161 -0.00059
Co1 0.00295 -0.00688 -0.00060
Co2 0.00105 -0.00009 -0.00262
Co3 0.00221 -0.00322 0.00210
Co4 0.00090 0.00306 0.00064
Rb1 0.00095 -0.00031 0.00102
Rb2 -0.00004 0.00045 -0.00001
Rb3 0.01035 0.02109 -0.01691
Rb4 0.00019 0.00154 -0.00117
Cs1 0.00023 0.00123 0.00130
Cs2 -0.00043 -0.00131 0.00220
Cs3 -0.00024 0.00097 -0.00080
Cs4 -0.00176 -0.00209 -0.00038
Tl1 -0.00219 -0.00053 0.00082
Tl2 0.00052 -0.00142 0.00039
Tl3 -0.00532 -0.00240 0.00309
Tl4 -0.00655 -0.00111 0.00305

Rb3 moved by 0.00283 0.00777 -0.01252
Cl1 -0.00003 0.00119 0.00179
Cl2 -0.00054 -0.00177 -0.00051
Cl3 0.00164 0.00413 -0.00652
Cl4 0.00018 0.00237 -0.00093
Cl5 -0.00095 -0.00138 0.00289
Cl6 0.00025 0.00236 -0.00036
Cl7 -0.00028 0.00592 -0.00551
Cl8 0.00133 -0.00075 0.00141
Cl9 -0.00092 -0.00143 0.00064
Cl10 -0.00041 0.00373 0.00145
Cl11 0.00041 -0.00028 -0.00214
Cl12 -0.00042 -0.00218 -0.00079
Cl13 -0.00034 0.00057 0.00197
Cl14 -0.00191 -0.00134 -0.00041
Cl15 0.00103 -0.00136 -0.00212
Cl16 0.00079 0.00078 -0.00264
Cl17 0.00150 0.00078 0.00160
Cl18 0.00197 0.00024 0.00045
Cl19 -0.00005 0.00058 -0.00094
Cl20 0.00068 0.00108 -0.00270
Cl21 0.00286 0.00069 -0.00061
Cl22 -0.00062 0.00000 -0.00094
Cl23 0.00112 -0.00033 -0.00002
Cl24 -0.00111 -0.00108 0.00063
Co1 -0.00040 0.00084 0.00027
Co2 -0.00213 0.00713 -0.00092
Co3 -0.00050 -0.00356 0.00058
Co4 -0.00145 0.00251 -0.00058
Rb1 0.00108 0.00040 -0.00016
Rb2 0.00004 -0.00014 0.00149
Rb3 -0.00917 -0.02178 0.01679
Rb4 0.00011 0.00080 -0.00169
Cs1 0.00019 0.00199 -0.00219
Cs2 -0.00049 -0.00072 -0.00106
Cs3 -0.00032 0.00025 0.00101
Cs4 -0.00078 -0.00073 0.00139
Tl1 -0.00154 -0.00023 0.00342
Tl2 0.00021 -0.00148 -0.00021
Tl3 0.00455 -0.00009 -0.00222
Tl4 0.00443 0.00228 -0.00159

Rb4 moved by 0.01500 -0.00006 -0.00001
Cl1 0.00007 0.00047 0.00288
Cl2 0.00151 -0.00005 -0.00042
Cl3 0.00118 -0.00083 -0.00035
Cl4 0.00182 -0.00039 -0.00250
Cl5 0.00030 -0.00185 0.00146
Cl6 -0.00159 0.00003 -0.00051
Cl7 -0.00134 0.00193 0.00058
Cl8 0.00294 0.00016 0.00120
Cl9 -0.00069 -0.00100 -0.00087
Cl10 0.00237 0.00422 -0.00055
Cl11 -0.00197 0.00050 -0.00065
Cl12 0.00011 -0.00145 -0.00075
Cl13 0.00979 0.00368 0.00177
Cl14 -0.00184 -0.00088 -0.00169
Cl15 0.00233 -0.00254 -0.00343
Cl16 0.00019 0.00054 -0.00288
Cl17 -0.00063 -0.00025 0.00202
Cl18 0.00234 0.00136 0.00068
Cl19 0.00002 -0.00006 -0.00104
Cl20 -0.00122 0.00092 -0.00205
Cl21 -0.00019 -0.00024 0.00018
Cl22 -0.00052 0.00050 -0.00100
Cl23 0.00077 0.00003 -0.00020
Cl24 -0.00011 -0.00124 0.00004
Co1 0.00130 -0.00276 -0.00181
Co2 -0.00322 0.00148 -0.00137
Co3 0.00354 -0.00131 0.00144
Co4 0.00200 0.00241 0.00517
Rb1 0.00108 0.00139 0.00074
Rb2 -0.00021 0.00044 0.00073
Rb3 0.00069 -0.00073 -0.00017
Rb4 -0.02064 -0.00029 0.00026
Cs1 0.00018 0.00091 -0.00050
Cs2 0.00274 -0.00230 -0.00029
Cs3 -0.00034 0.00169 0.00210
Cs4 0.00076 -0.00150 -0.00043
Tl1 -0.00126 -0.00093 0.00271
Tl2 0.00036 -0.00049 -0.00072
Tl3 -0.00197 -0.00261 -0.00088
Tl4 -0.00062 0.00108 0.00110

Rb4 moved by -0.01500 0.00006 0.00001
Cl1 0.00005 0.00009 0.00281
Cl2 -0.00206 -0.00121 -0.00064
Cl3 0.00105 -0.00151 -0.00044
Cl4 -0.00130 0.00153 0.00204
Cl5 -0.00155 0.00000 0.00170
Cl6 0.00162 0.00351 -0.00040
Cl7 -0.00009 0.00083 -0.00054
Cl8 -0.00165 -0.00027 0.00103
Cl9 -0.00046 -0.00094 -0.00076
Cl10 -0.00108 0.00233 0.00138
Cl11 0.00190 -0.00096 -0.00037
Cl12 0.00015 -0.00140 -0.00097
Cl13 -0.00997 -0.00227 0.00127
Cl14 -0.00214 -0.00288 0.00095
Cl15 -0.00006 -0.00040 -0.00090
Cl16 0.00093 0.00114 -0.00337
Cl17 -0.00056 0.00004 0.00249
Cl18 0.00205 0.00151 0.00004
Cl19 0.00013 0.00105 -0.00077
Cl20 0.00120 0.00024 -0.00061
Cl21 -0.00028 -0.00052 -0.00067
Cl22 0.00026 0.00101 -0.00087
Cl23 0.00011 0.00088 -0.00079
Cl24 0.00001 -0.00145 -0.00003
Co1 0.00127 -0.00332 0.00146
Co2 0.00214 0.00558 -0.00215
Co3 -0.00183 -0.00549 0.00124
Co4 -0.00254 0.00316 -0.00503
Rb1 0.00094 -0.00129 0.00011
Rb2 0.00021 -0.00014 0.00075
Rb3 0.00049 -0.00001 0.00013
Rb4 0.02038 0.00234 -0.00320
Cs1 0.00024 0.00231 -0.00041
Cs2 -0.00367 0.00029 0.00145
Cs3 -0.00023 -0.00046 -0.00189
Cs4 -0.00328 -0.00130 0.00143
Tl1 -0.00247 0.00016 0.00153
Tl2 0.00038 -0.00242 0.00090
Tl3 0.00114 0.00011 0.00171
Tl4 -0.00141 0.00012 0.00036

Rb4 moved by -0.00460 0.01428 -0.00003
Cl1 0.00032 -0.00001 0.00402
Cl2 -0.00061 0.00031 -0.00051
Cl3 0.00263 -0.00285 -0.00081
Cl4 -0.00093 0.00209 0.00204
Cl5 -0.00195 0.00506 0.00115
Cl6 -0.00001 0.00266 -0.00048
Cl7 0.00031 0.00075 -0.00077
Cl8 0.00120 0.00080 0.00119
Cl9 -0.00075 -0.00202 0.00011
Cl10 0.00049 0.00469 0.00044
Cl11 0.00142 -0.00079 -0.00051
Cl12 -0.00016 -0.00230 -0.00171
Cl13 -0.00085 0.00119 0.00123
Cl14 -0.00101 -0.00141 0.00093
Cl15 0.00013 -0.00084 -0.00256
Cl16 0.00045 0.00058 -0.00285
Cl17 -0.00073 -0.00061 0.00121
Cl18 0.00230 0.00152 0.00055
Cl19 -0.00049 0.00008 -0.00098
Cl20 0.00046 0.00073 -0.00133
Cl21 -0.00026 -0.00041 -0.00056
Cl22 -0.00009 0.00040 -0.00087
Cl23 0.00006 0.00034 -0.00048
Cl24 -0.00068 0.00058 0.00015
Co1 0.00103 -0.00327 0.00124
Co2 -0.00230 0.00694 -0.00408
Co3 -0.00013 -0.00324 0.00084
Co4 -0.00138 0.00063 -0.00054
Rb1 0.00227 0.00118 0.00087
Rb2 0.00058 0.00039 0.00027
Rb3 0.00017 0.00015 0.00061
Rb4 0.00523 -0.01657 -0.00775
Cs1 -0.00036 0.00329 -0.00090
Cs2 -0.00273 -0.00080 0.00117
Cs3 0.00074 -0.00009 0.00117
Cs4 -0.00203 -0.00202 0.00085
Tl1 -0.00263 0.00018 0.00150
Tl2 0.00112 -0.00126 -0.00107
Tl3 -0.00060 -0.00158 0.00561
Tl4 -0.00026 0.00555 0.00159

Rb4 moved by 0.00460 -0.01428 0.00003
Cl1 -0.00020 0.00057 0.00168
Cl2 0.00010 -0.00157 -0.00053
Cl3 -0.00040 0.00051 0.00003
Cl4 0.00146 -0.00092 -0.00250
Cl5 0.00060 -0.00651 0.00216
Cl6 0.00013 0.00089 -0.00043
Cl7 -0.00174 0.00201 0.00080
Cl8 0.00011 -0.00081 0.00097
Cl9 -0.00039 0.00009 -0.00175
Cl10 0.00082 0.00187 0.00031
Cl11 -0.00151 0.00033 -0.00051
Cl12 0.00041 -0.00056 -0.00003
Cl13 -0.00009 -0.00001 0.00169
Cl14 -0.00299 -0.00239 -0.00166
Cl15 0.00213 -0.00208 -0.00176
Cl16 0.00066 0.00108 -0.00340
Cl17 -0.00046 0.00040 0.00331
Cl18 0.00208 0.00135 0.00018
Cl19 0.00064 0.00091 -0.00083
Cl20 -0.00047 0.00042 -0.00131
Cl21 -0.00022 -0.00035 0.00007
Cl22 -0.00016 0.00112 -0.00100
Cl23 0.00082 0.00057 -0.00050
Cl24 0.00053 -0.00362 -0.00022
Co1 0.00154 -0.00280 -0.00159
Co2 0.00120 0.00014 0.00052
Co3 0.00186 -0.00353 0.00184
Co4 0.00081 0.00496 0.00058
Rb1 -0.00023 -0.00110 -0.00001
Rb2 -0.00058 -0.00009 0.00121
Rb3 0.00102 -0.00088 -0.00066
Rb4 -0.00471 0.01871 0.00498
Cs1 0.00078 -0.00007 0.00000
Cs2 0.00179 -0.00125 -0.00002
Cs3 -0.00131 0.00133 -0.00095
Cs4 -0.00050 -0.00079 0.00017
Tl1 -0.00111 -0.00094 0.00274
Tl2 -0.00039 -0.00165 0.00125
Tl3 -0.00023 -0.00094 -0.00472
Tl4 -0.00180 -0.00439 -0.00014

Rb4 moved by -0.00283 -0.00777 0.01252
Cl1 -0.00016 0.00078 0.00110
Cl2 -0.00037 -0.00110 0.00038
Cl3 -0.00001 0.00002 0.00015
Cl4 -0.00185 0.00207 0.00403
Cl5 -0.00055 -0.00277 0.00279
Cl6 0.00066 0.00190 0.00025
Cl7 0.00016 0.00054 -0.00069
Cl8 -0.00090 -0.00044 0.00194
Cl9 -0.00052 -0.00053 -0.00079
Cl10 -0.00164 0.00076 0.00309
Cl11 0.00019 -0.00030 -0.00013
Cl12 0.00022 -0.00132 -0.00093
Cl13 -0.00273 -0.00068 0.00274
Cl14 -0.00382 -0.00177 -0.00158
Cl15 0.00067 -0.00222 -0.00249
Cl16 0.00086 0.00109 -0.00316
Cl17 -0.00060 0.00003 0.00237
Cl18 0.00249 0.00218 -0.00050
Cl19 0.00029 0.00100 -0.00079
Cl20 -0.00022 0.00050 -0.00140
Cl21 -0.00036 -0.00077 -0.00140
Cl22 0.00001 0.00131 -0.00083
Cl23 0.00026 0.00118 -0.00157
Cl24 0.00023 -0.00210 0.00007
Co1 0.00075 -0.00371 0.00293
Co2 0.00205 -0.00021 0.00049
Co3 0.00039 -0.00420 0.00133
Co4 0.00258 0.00483 -0.00064
Rb1 0.00067 -0.00051 -0.00036
Rb2 -0.00038 -0.00060 0.00197
Rb3 0.00041 0.00009 0.00024
Rb4 0.00616 0.00608 -0.01560
Cs1 0.00046 0.00071 -0.00044
Cs2 -0.00096 -0.00028 -0.00028
Cs3 0.00090 0.00221 0.00071
Cs4 -0.00228 -0.00100 0.00069
Tl1 -0.00099 -0.00095 0.00309
Tl2 -0.00066 -0.00329 0.00155
Tl3 -0.00030 0.00334 0.00133
Tl4 -0.00112 -0.00188 0.00032

Rb4 moved by 0.00283 0.00777 -0.01252
Cl1 0.00029 -0.00022 0.00459
Cl2 -0.00014 -0.00015 -0.00143
Cl3 0.00225 -0.00237 -0.00094
Cl4 0.00249 -0.00102 -0.00469
Cl5 -0.00071 0.00089 0.00037
Cl6 -0.00055 0.00165 -0.00116
Cl7 -0.00159 0.00221 0.00073
Cl8 0.00225 0.00051 0.00018
Cl9 -0.00063 -0.00141 -0.00084
Cl10 0.00282 0.00579 -0.00209
Cl11 -0.00025 -0.00017 -0.00090
Cl12 0.00003 -0.00153 -0.00079
Cl13 0.00182 0.00185 0.00021
Cl14 -0.00018 -0.00203 0.00087
Cl15 0.00159 -0.00072 -0.00182
Cl16 0.00026 0.00057 -0.00308
Cl17 -0.00059 -0.00025 0.00214
Cl18 0.00189 0.00069 0.00123
Cl19 -0.00014 -0.00002 -0.00102
Cl20 0.00020 0.00065 -0.00124
Cl21 -0.00012 0.00000 0.00090
Cl22 -0.00027 0.00020 -0.00105
Cl23 0.00062 -0.00026 0.00059
Cl24 -0.00034 -0.00064 -0.00008
Co1 0.00182 -0.00238 -0.00330
Co2 -0.00319 0.00730 -0.00403
Co3 0.00132 -0.00258 0.00134
Co4 -0.00312 0.00077 0.00068
Rb1 0.00136 0.00059 0.00121
Rb2 0.00039 0.00090 -0.00048
Rb3 0.00077 -0.00082 -0.00028
Rb4 -0.00585 -0.00381 0.01295
Cs1 -0.00003 0.00251 -0.00046
Cs2 0.00005 -0.00176 0.00142
Cs3 -0.00147 -0.00098 -0.00048
Cs4 -0.00024 -0.00182 0.00033
Tl1 -0.00275 0.00018 0.00115
Tl2 0.00138 0.00035 -0.00137
Tl3 -0.00052 -0.00580 -0.00049
Tl4 -0.00093 0.00308 0.00114

Cs1 moved by 0.01500 -0.00006 -0.00001
Cl1 -0.00054 0.00029 0.00308
Cl2 -0.00035 -0.00083 -0.00059
Cl3 0.00218 -0.00094 0.00083
Cl4 0.00028 0.00045 0.00013
Cl5 0.00039 -0.00298 0.00111
Cl6 -0.00091 0.00107 -0.00028
Cl7 0.00014 0.00040 0.00038
Cl8 0.00076 0.00010 0.00149
Cl9 0.00649 0.00235 -0.00132
Cl10 0.00088 0.00376 0.00043
Cl11 0.00158 0.00127 -0.00214
Cl12 0.00255 -0.00197 0.00159
Cl13 -0.00046 0.00053 0.00147
Cl14 -0.00165 -0.00277 -0.00095
Cl15 0.00071 -0.00105 -0.00217
Cl16 0.00633 0.00183 -0.00232
Cl17 -0.00067 -0.00055 0.00153
Cl18 0.00389 0.00082 -0.00292
Cl19 -0.00204 0.00132 -0.00031
Cl20 0.00002 0.00009 -0.00137
Cl21 -0.00005 -0.00008 -0.00030
Cl22 -0.00043 0.00015 -0.00163
Cl23 -0.00056 0.00032 -0.00043
Cl24 0.00123 -0.00260 0.00081
Co1 0.00261 -0.00198 -0.00129
Co2 -0.00093 0.00413 -0.00165
Co3 0.00404 -0.00193 -0.00146
Co4 -0.00063 0.00259 0.00018
Rb1 0.00321 -0.00111 0.00010
Rb2 0.00010 -0.00030 0.00057
Rb3 0.00016 -0.00038 -0.00010
Rb4 0.00013 0.00056 -0.00152
Cs1 -0.02920 0.00058 -0.00278
Cs2 -0.00050 0.00002 0.00068
Cs3 0.00022 0.00044 0.00042
Cs4 -0.00149 -0.00088 0.00034
Tl1 -0.00167 0.00130 0.00425
Tl2 0.00453 -0.00251 -0.00064
Tl3 -0.00215 -0.00330 0.00082
Tl4 0.00181 0.00176 0.00599

Cs1 moved by -0.01500 0.00006 0.00001
Cl1 0.00067 0.00027 0.00260
Cl2 -0.00010 -0.00048 -0.00039
Cl3 0.00006 -0.00139 -0.00158
Cl4 0.00024 0.00070 -0.00053
Cl5 -0.00167 0.00110 0.00206
Cl6 0.00103 0.00248 -0.00062
Cl7 -0.00158 0.00236 -0.00034
Cl8 0.00052 -0.00023 0.00075
Cl9 -0.00811 -0.00450 -0.00038
Cl10 0.00041 0.00277 0.00033
Cl11 -0.00161 -0.00169 0.00107
Cl12 -0.00226 -0.00093 -0.00323
Cl13 -0.00043 0.00066 0.00145
Cl14 -0.00233 -0.00105 0.00018
Cl15 0.00155 -0.00188 -0.00215
Cl16 -0.00471 -0.00002 -0.00386
Cl17 -0.00052 0.00033 0.00299
Cl18 0.00046 0.00205 0.00375
Cl19 0.00219 -0.00033 -0.00149
Cl20 -0.00003 0.00106 -0.00128
Cl21 -0.00043 -0.00069 -0.00019
Cl22 0.00017 0.00137 -0.00023
Cl23 0.00143 0.00060 -0.00055
Cl24 -0.00140 -0.00004 -0.00088
Co1 -0.00003 -0.00408 0.00095
Co2 -0.00017 0.00294 -0.00187
Co3 -0.00231 -0.00482 0.00408
Co4 0.00006 0.00297 -0.00010
Rb1 -0.00117 0.00117 0.00075
Rb2 -0.00010 0.00059 0.00091
Rb3 0.00102 -0.00035 0.00007
Rb4 0.00018 0.00179 -0.00134
Cs1 0.02964 0.00269 0.00187
Cs2 -0.00041 -0.00205 0.00047
Cs3 -0.00080 0.00078 -0.00022
Cs4 -0.00104 -0.00193 0.00067
Tl1 -0.00208 -0.00206 0.00001
Tl2 -0.00383 -0.00039 0.00084
Tl3 0.00132 0.00083 0.00002
Tl4 -0.00385 -0.00059 -0.00459

Cs1 moved by -0.00460 0.01428 -0.00003
Cl1 -0.00015 0.00013 0.00192
Cl2 -0.00034 -0.00089 -0.00075
Cl3 0.00080 0.00097 0.00276
Cl4 0.00022 0.00055 0.00029
Cl5 -0.00277 0.00576 0.00472
Cl6 -0.00014 0.00131 -0.00038
Cl7 -0.00195 0.00135 0.00116
Cl8 0.00089 -0.00026 0.00052
Cl9 -0.00015 -0.00006 -0.00142
Cl10 0.00055 0.00130 0.00049
Cl11 0.00028 0.00240 -0.00284
Cl12 -0.00174 0.00005 -0.00282
Cl13 -0.00072 -0.00037 0.00196
Cl14 -0.00424 0.00877 0.00401
Cl15 0.00251 -0.00297 -0.00231
Cl16 0.00028 0.00147 -0.00333
Cl17 -0.00073 0.00008 0.00240
Cl18 0.00147 0.00293 0.00235
Cl19 0.00032 0.00091 -0.00092
Cl20 -0.00084 0.00012 -0.00154
Cl21 -0.00021 -0.00091 0.00034
Cl22 -0.00040 0.00060 -0.00128
Cl23 0.00067 0.00101 -0.00055
Cl24 -0.00089 0.00204 -0.00095
Co1 0.00159 -0.00467 -0.00110
Co2 -0.00073 0.00397 -0.00043
Co3 0.00254 -0.00411 0.00168
Co4 0.00129 0.00675 0.00005
Rb1 -0.00091 0.00043 0.00071
Rb2 -0.00047 0.00038 0.00147
Rb3 0.00079 -0.00043 -0.00046
Rb4 -0.00050 0.00283 -0.00167
Cs1 0.00804 -0.02977 -0.00562
Cs2 0.00059 0.00018 0.00085
Cs3 -0.00067 0.00097 -0.00044
Cs4 -0.00093 -0.00126 -0.00010
Tl1 -0.00022 -0.00101 0.00348
Tl2 -0.00163 -0.00173 0.00080
Tl3 -0.00118 0.00403 -0.00398
Tl4 -0.00033 -0.00286 0.00094

Cs1 moved by 0.00460 -0.01428 0.00003
Cl1 0.00028 0.00043 0.00377
Cl2 -0.00011 -0.00042 -0.00022
Cl3 0.00141 -0.00332 -0.00361
Cl4 0.00030 0.00060 -0.00068
Cl5 0.00165 -0.00816 -0.00167
Cl6 0.00027 0.00226 -0.00053
Cl7 0.00052 0.00140 -0.00112
Cl8 0.00038 0.00014 0.00172
Cl9 -0.00096 -0.00186 -0.00023
Cl10 0.00076 0.00525 0.00027
Cl11 -0.00030 -0.00283 0.00175
Cl12 0.00206 -0.00297 0.00121
Cl13 -0.00019 0.00155 0.00097
Cl14 0.00020 -0.01191 -0.00447
Cl15 -0.00026 0.00004 -0.00202
Cl16 0.00081 0.00020 -0.00291
Cl17 -0.00046 -0.00029 0.00211
Cl18 0.00292 -0.00008 -0.00161
Cl19 -0.00017 0.00007 -0.00089
Cl20 0.00082 0.00104 -0.00110
Cl21 -0.00027 0.00014 -0.00084
Cl22 0.00014 0.00091 -0.00060
Cl23 0.00021 -0.00010 -0.00043
Cl24 0.00072 -0.00467 0.00088
Co1 0.00098 -0.00138 0.00074
Co2 -0.00038 0.00311 -0.00310
Co3 -0.00084 -0.00269 0.00100
Co4 -0.00183 -0.00115 0.00003
Rb1 0.00296 -0.00034 0.00014
Rb2 0.00048 -0.00008 0.00002
Rb3 0.00039 -0.00030 0.00042
Rb4 0.00080 -0.00048 -0.00120
Cs1 -0.00777 0.03292 0.00455
Cs2 -0.00151 -0.00222 0.00029
Cs3 0.00010 0.00026 0.00066
Cs4 -0.00161 -0.00155 0.00111
Tl1 -0.00351 0.00023 0.00076
Tl2 0.00235 -0.00120 -0.00062
Tl3 0.00035 -0.00655 0.00490
Tl4 -0.00171 0.00403 0.00054

Cs1 moved by -0.00283 -0.00777 0.01252
Cl1 0.00004 0.00009 0.00228
Cl2 -0.00036 -0.00105 -0.00064
Cl3 0.00179 0.00064 0.00434
Cl4 0.00053 0.00126 -0.00168
Cl5 0.00009 -0.00319 0.00171
Cl6 0.00081 0.00265 -0.00038
Cl7 -0.00012 0.00277 -0.00080
Cl8 0.00092 -0.00045 0.00110
Cl9 -0.00296 -0.00257 0.00076
Cl10 0.00054 0.00378 0.00038
Cl11 -0.00118 -0.00437 0.00487
Cl12 0.00284 -0.00215 0.00312
Cl13 -0.00038 0.00108 0.00168
Cl14 -0.00181 -0.00379 -0.00079
Cl15 0.00031 -0.00067 -0.00202
Cl16 -0.00018 0.00020 -0.00187
Cl17 -0.00079 -0.00037 0.00102
Cl18 0.00022 0.00227 0.00594
Cl19 0.00090 -0.00023 -0.00125
Cl20 0.00016 0.00066 -0.00110
Cl21 -0.00021 0.00046 -0.00170
Cl22 -0.00025 0.00051 -0.00085
Cl23 0.00114 0.00024 -0.00015
Cl24 0.00029 -0.00412 0.00135
Co1 -0.00144 -0.00443 0.00191
Co2 -0.00149 0.00487 -0.00086
Co3 -0.00374 -0.00362 0.00069
Co4 -0.00030 0.00153 -0.00055
Rb1 0.00124 0.00050 -0.00033
Rb2 0.00010 0.00077 0.00115
Rb3 0.00052 -0.00076 0.00169
Rb4 0.00048 0.00008 -0.00152
Cs1 0.00434 0.01388 -0.02340
Cs2 -0.00092 -0.00176 -0.00014
Cs3 0.00001 0.00010 0.00103
Cs4 -0.00136 -0.00214 0.00202
Tl1 -0.00100 0.00105 0.00199
Tl2 -0.00107 -0.00065 -0.00105
Tl3 0.00078 -0.00671 0.00179
Tl4 0.00150 0.00364 0.00026

Cs1 moved by 0.00283 0.00777 -0.01252
Cl1 0.00009 0.00047 0.00341
Cl2 -0.00009 -0.00026 -0.00033
Cl3 0.00041 -0.00307 -0.00524
Cl4 -0.00001 -0.00010 0.00129
Cl5 -0.00133 0.00130 0.00144
Cl6 -0.00070 0.00091 -0.00053
Cl7 -0.00132 -0.00001 0.00085
Cl8 0.00036 0.00032 0.00114
Cl9 0.00181 0.00065 -0.00243
Cl10 0.00076 0.00276 0.00039
Cl11 0.00134 0.00423 -0.00628
Cl12 -0.00244 -0.00081 -0.00464
Cl13 -0.00052 0.00010 0.00124
Cl14 -0.00219 -0.00001 0.00004
Cl15 0.00195 -0.00226 -0.00229
Cl16 0.00129 0.00147 -0.00439
Cl17 -0.00040 0.00016 0.00350
Cl18 0.00401 0.00064 -0.00493
Cl19 -0.00076 0.00122 -0.00057
Cl20 -0.00017 0.00050 -0.00154
Cl21 -0.00027 -0.00122 0.00121
Cl22 -0.00001 0.00100 -0.00102
Cl23 -0.00025 0.00067 -0.00082
Cl24 -0.00047 0.00150 -0.00143
Co1 0.00398 -0.00163 -0.00226
Co2 0.00039 0.00220 -0.00266
Co3 0.00551 -0.00317 0.00200
Co4 -0.00026 0.00402 0.00063
Rb1 0.00078 -0.00040 0.00119
Rb2 -0.00009 -0.00047 0.00033
Rb3 0.00065 0.00002 -0.00175
Rb4 -0.00018 0.00227 -0.00134
Cs1 -0.00404 -0.01079 0.02261
Cs2 0.00000 -0.00027 0.00128
Cs3 -0.00058 0.00112 -0.00082
Cs4 -0.00117 -0.00066 -0.00101
Tl1 -0.00274 -0.00182 0.00223
Tl2 0.00181 -0.00226 0.00122
Tl3 -0.00159 0.00418 -0.00095
Tl4 -0.00354 -0.00248 0.00122

Cs2 moved by 0.01500 -0.00006 -0.00001
Cl1 0.00020 0.00018 0.00330
Cl2 0.00174 -0.00145 -0.00337
Cl3 0.00201 -0.00211 0.00002
Cl4 0.00004 0.00054 -0.00036
Cl5 0.00746 0.00249 0.00064
Cl6 0.00086 0.00036 -0.00113
Cl7 0.00037 0.00170 0.00154
Cl8 -0.00044 -0.00013 0.00113
Cl9 0.00044 -0.00306 -0.00115
Cl10 0.00178 0.00239 0.00066
Cl11 0.00007 -0.00065 -0.00062
Cl12 -0.00021 -0.00215 -0.00168
Cl13 0.00733 0.00245 0.00348
Cl14 -0.00290 -0.00274 0.00003
Cl15 -0.00131 -0.00051 -0.00139
Cl16 0.00064 0.00081 -0.00317
Cl17 -0.00039 0.00022 0.00218
Cl18 0.00204 0.00123 0.00023
Cl19 -0.00039 0.00101 -0.00089
Cl20 0.00139 0.00138 -0.00231
Cl21 -0.00043 -0.00061 -0.00079
Cl22 0.00209 0.00074 0.00098
Cl23 0.00057 0.00071 -0.00021
Cl24 0.00018 -0.00094 0.00002
Co1 0.00088 -0.00243 -0.00001
Co2 0.00091 0.00464 -0.00299
Co3 0.00031 -0.00376 0.00142
Co4 0.00288 0.00463 -0.00369
Rb1 0.00345 -0.00130 0.00019
Rb2 0.00050 -0.00008 0.00105
Rb3 0.00021 -0.00040 -0.00009
Rb4 0.00337 -0.00019 -0.00215
Cs1 0.00016 0.00270 -0.00034
Cs2 -0.03244 -0.00227 -0.00178
Cs3 -0.00017 0.00014 -0.00013
Cs4 -0.00141 -0.00034 0.00263
Tl1 -0.00206 0.00059 0.00164
Tl2 0.00028 -0.00223 -0.00005
Tl3 0.00290 -0.00010 0.00604
Tl4 -0.00291 -0.00148 0.00111

Cs2 moved by -0.01500 0.00006 0.00001
Cl1 -0.00007 0.00038 0.00240
Cl2 -0.00217 0.00014 0.00230
Cl3 0.00023 -0.00023 -0.00080
Cl4 0.00048 0.00061 -0.00002
Cl5 -0.00822 -0.00412 0.00257
Cl6 -0.00077 0.00324 0.00024
Cl7 -0.00182 0.00104 -0.00153
Cl8 0.00172 -0.00001 0.00111
Cl9 -0.00156 0.00115 -0.00050
Cl10 -0.00040 0.00410 0.00017
Cl11 -0.00014 0.00019 -0.00040
Cl12 0.00046 -0.00071 -0.00006
Cl13 -0.00881 -0.00144 -0.00064
Cl14 -0.00111 -0.00102 -0.00079
Cl15 0.00358 -0.00243 -0.00295
Cl16 0.00047 0.00085 -0.00307
Cl17 -0.00080 -0.00044 0.00234
Cl18 0.00234 0.00164 0.00050
Cl19 0.00054 -0.00002 -0.00092
Cl20 -0.00143 -0.00026 -0.00030
Cl21 -0.00005 -0.00015 0.00029
Cl22 -0.00238 0.00081 -0.00293
Cl23 0.00030 0.00020 -0.00077
Cl24 -0.00027 -0.00174 -0.00001
Co1 0.00170 -0.00365 -0.00035
Co2 -0.00202 0.00243 -0.00055
Co3 0.00142 -0.00301 0.00125
Co4 -0.00345 0.00090 0.00381
Rb1 -0.00143 0.00141 0.00067
Rb2 -0.00050 0.00038 0.00043
Rb3 0.00097 -0.00034 0.00005
Rb4 -0.00305 0.00250 -0.00072
Cs1 0.00025 0.00053 -0.00057
Cs2 0.03156 0.00025 0.00297
Cs3 -0.00041 0.00108 0.00035
Cs4 -0.00111 -0.00247 -0.00163
Tl1 -0.00167 -0.00135 0.00260
Tl2 0.00046 -0.00068 0.00023
Tl3 -0.00374 -0.00238 -0.00511
Tl4 0.00086 0.00265 0.00037

Cs2 moved by -0.00460 0.01428 -0.00003
Cl1 0.00011 0.00024 0.00317
Cl2 -0.00087 0.00096 0.00126
Cl3 -0.00008 -0.00115 0.00075
Cl4 0.00034 0.00056 -0.00076
Cl5 -0.00019 0.00002 0.00099
Cl6 -0.00270 0.01167 0.00325
Cl7 -0.00082 0.00361 0.00376
Cl8 0.00093 0.00025 0.00122
Cl9 -0.00291 0.00656 0.00200
Cl10 0.00007 0.00624 0.00010
Cl11 -0.00097 -0.00082 -0.00075
Cl12 -0.00017 -0.00165 -0.00121
Cl13 -0.00099 0.00118 0.00104
Cl14 -0.00219 -0.00235 -0.00028
Cl15 0.00142 -0.00104 -0.00225
Cl16 0.00039 0.00001 -0.00252
Cl17 -0.00060 -0.00053 0.00305
Cl18 0.00217 0.00111 0.00027
Cl19 0.00143 -0.00107 -0.00111
Cl20 0.00018 0.00290 -0.00343
Cl21 -0.00038 -0.00015 0.00012
Cl22 -0.00173 0.00201 -0.00238
Cl23 0.00068 -0.00005 -0.00090
Cl24 -0.00020 -0.00324 0.00014
Co1 0.00103 -0.00243 0.00098
Co2 -0.00051 0.00182 -0.00266
Co3 0.00270 0.00073 0.00151
Co4 0.00143 0.00196 0.00032
Rb1 -0.00103 0.00044 0.00061
Rb2 -0.00034 0.00051 0.00021
Rb3 0.00077 -0.00045 -0.00039
Rb4 -0.00205 0.00142 -0.00075
Cs1 0.00122 0.00280 -0.00016
Cs2 0.00809 -0.03260 -0.00544
Cs3 -0.00075 0.00090 0.00086
Cs4 -0.00022 -0.00214 0.00173
Tl1 -0.00144 0.00017 0.00127
Tl2 -0.00034 0.00063 0.00001
Tl3 0.00026 -0.00469 0.00033
Tl4 -0.00174 0.00570 -0.00395

Cs2 moved by 0.00460 -0.01428 0.00003
Cl1 0.00003 0.00032 0.00252
Cl2 0.00042 -0.00226 -0.00225
Cl3 0.00230 -0.00117 -0.00153
Cl4 0.00017 0.00060 0.00037
Cl5 -0.00110 -0.00190 0.00218
Cl6 0.00290 -0.00878 -0.00442
Cl7 -0.00060 -0.00084 -0.00365
Cl8 0.00034 -0.00037 0.00102
Cl9 0.00161 -0.00791 -0.00355
Cl10 0.00131 0.00023 0.00073
Cl11 0.00091 0.00035 -0.00027
Cl12 0.00043 -0.00120 -0.00052
Cl13 0.00013 0.00000 0.00189
Cl14 -0.00182 -0.00143 -0.00046
Cl15 0.00084 -0.00189 -0.00207
Cl16 0.00073 0.00167 -0.00373
Cl17 -0.00059 0.00031 0.00147
Cl18 0.00221 0.00176 0.00046
Cl19 -0.00127 0.00205 -0.00070
Cl20 -0.00024 -0.00179 0.00088
Cl21 -0.00009 -0.00061 -0.00061
Cl22 0.00141 -0.00043 0.00042
Cl23 0.00020 0.00096 -0.00009
Cl24 0.00010 0.00054 -0.00012
Co1 0.00156 -0.00365 -0.00134
Co2 -0.00059 0.00523 -0.00085
Co3 -0.00099 -0.00755 0.00115
Co4 -0.00196 0.00363 -0.00026
Rb1 0.00303 -0.00036 0.00024
Rb2 0.00034 -0.00021 0.00127
Rb3 0.00041 -0.00028 0.00034
Rb4 0.00237 0.00094 -0.00211
Cs1 -0.00079 0.00043 -0.00074
Cs2 -0.00891 0.03070 0.00672
Cs3 0.00017 0.00033 -0.00066
Cs4 -0.00231 -0.00065 -0.00072
Tl1 -0.00229 -0.00093 0.00297
Tl2 0.00108 -0.00355 0.00018
Tl3 -0.00111 0.00222 0.00050
Tl4 -0.00031 -0.00449 0.00533

Cs2 moved by -0.00283 -0.00777 0.01252
Cl1 0.00013 0.00089 0.00147
Cl2 -0.00230 0.00036 0.00443
Cl3 0.00166 0.00018 -0.00125
Cl4 0.00040 0.00039 -0.00076
Cl5 -0.00326 -0.00262 0.00324
Cl6 0.00045 -0.00058 -0.00094
Cl7 0.00019 0.00375 0.00586
Cl8 0.00134 -0.00007 0.00128
Cl9 0.00015 -0.00326 -0.00061
Cl10 0.00084 0.00093 0.00140
Cl11 0.00017 0.00007 -0.00038
Cl12 0.00004 -0.00156 -0.00077
Cl13 -0.00207 -0.00044 0.00245
Cl14 -0.00141 -0.00094 -0.00057
Cl15 0.00207 -0.00222 -0.00250
Cl16 0.00061 0.00123 -0.00303
Cl17 -0.00053 0.00053 0.00061
Cl18 0.00205 0.00107 0.00015
Cl19 -0.00072 0.00135 -0.00075
Cl20 -0.00115 -0.00293 0.00355
Cl21 -0.00046 -0.00048 -0.00138
Cl22 0.00202 0.00060 0.00210
Cl23 0.00070 0.00018 -0.00048
Cl24 -0.00014 -0.00074 -0.00002
Co1 0.00039 -0.00166 0.00074
Co2 -0.00318 0.00208 0.00041
Co3 0.00082 -0.00471 0.00078
Co4 -0.00478 0.00236 -0.00005
Rb1 0.00130 0.00047 -0.00037
Rb2 0.00025 -0.00032 0.00160
Rb3 0.00049 -0.00078 0.00151
Rb4 -0.00051 0.00180 -0.00238
Cs1 -0.00023 0.00085 -0.00117
Cs2 0.00434 0.01074 -0.02213
Cs3 -0.00026 0.00124 0.00057
Cs4 -0.00006 0.00019 0.00115
Tl1 -0.00218 -0.00210 0.00412
Tl2 0.00065 -0.00259 -0.00007
Tl3 0.00196 0.00160 -0.00022
Tl4 0.00023 -0.00484 0.00241

Cs2 moved by 0.00283 0.00777 -0.01252
Cl1 0.00000 -0.00032 0.00423
Cl2 0.00200 -0.00172 -0.00569
Cl3 0.00058 -0.00251 0.00046
Cl4 0.00012 0.00077 0.00037
Cl5 0.00201 0.00076 -0.00006
Cl6 -0.00033 0.00416 0.00003
Cl7 -0.00158 -0.00088 -0.00568
Cl8 -0.00007 -0.00006 0.00095
Cl9 -0.00131 0.00137 -0.00103
Cl10 0.00053 0.00555 -0.00058
Cl11 -0.00024 -0.00054 -0.00064
Cl12 0.00021 -0.00129 -0.00095
Cl13 0.00118 0.00163 0.00048
Cl14 -0.00258 -0.00283 -0.00018
Cl15 0.00020 -0.00073 -0.00182
Cl16 0.00050 0.00044 -0.00321
Cl17 -0.00066 -0.00074 0.00391
Cl18 0.00234 0.00180 0.00058
Cl19 0.00087 -0.00037 -0.00106
Cl20 0.00095 0.00376 -0.00582
Cl21 -0.00001 -0.00029 0.00088
Cl22 -0.00241 0.00101 -0.00416
Cl23 0.00017 0.00074 -0.00050
Cl24 0.00005 -0.00195 0.00002
Co1 0.00218 -0.00441 -0.00110
Co2 0.00211 0.00498 -0.00395
Co3 0.00091 -0.00206 0.00189
Co4 0.00416 0.00322 0.00010
Rb1 0.00074 -0.00039 0.00123
Rb2 -0.00025 0.00061 -0.00011
Rb3 0.00070 0.00005 -0.00154
Rb4 0.00081 0.00054 -0.00047
Cs1 0.00065 0.00237 0.00027
Cs2 -0.00514 -0.01264 0.02317
Cs3 -0.00032 -0.00001 -0.00035
Cs4 -0.00247 -0.00300 -0.00013
Tl1 -0.00156 0.00133 0.00012
Tl2 0.00009 -0.00033 0.00024
Tl3 -0.00281 -0.00408 0.00105
Tl4 -0.00231 0.00607 -0.00094

Cs3 moved by 0.01500 -0.00006 -0.00001
Cl1 0.00010 0.00022 0.00284
Cl2 0.00030 -0.00171 -0.00106
Cl3 0.00067 -0.00069 -0.00038
Cl4 0.01082 0.00311 0.00240
Cl5 -0.00081 -0.00111 0.00106
Cl6 0.00176 0.00111 -0.00331
Cl7 -0.00309 0.00242 0.00087
Cl8 0.00068 -0.00048 0.00096
Cl9 -0.00035 -0.00065 -0.00092
Cl10 0.00034 0.00255 -0.00039
Cl11 -0.00108 -0.00034 -0.00047
Cl12 0.00149 -0.00263 -0.00013
Cl13 -0.00069 0.00053 0.00136
Cl14 -0.00208 -0.00210 -0.00043
Cl15 0.00194 -0.00124 -0.00079
Cl16 0.00067 0.00073 -0.00264
Cl17 0.00046 -0.00246 0.00191
Cl18 0.00127 0.00059 0.00066
Cl19 0.00097 -0.00038 -0.00047
Cl20 0.00015 0.00081 -0.00104
Cl21 0.00678 0.00317 -0.00082
Cl22 0.00011 0.00120 -0.00092
Cl23 0.00181 0.00107 -0.00123
Cl24 0.00241 -0.00134 0.00218
Co1 0.00454 -0.00109 -0.00387
Co2 -0.00091 0.00332 -0.00166
Co3 0.00222 -0.00243 0.00001
Co4 -0.00068 0.00339 0.00013
Rb1 0.00063 0.00001 0.00038
Rb2 -0.00009 0.00114 0.00082
Rb3 0.00302 -0.00177 -0.00029
Rb4 0.00009 0.00224 0.00063
Cs1 0.00072 0.00137 -0.00013
Cs2 -0.00034 -0.00146 0.00036
Cs3 -0.03394 -0.00083 -0.00369
Cs4 0.00238 -0.00299 -0.00032
Tl1 -0.00193 -0.00102 0.00197
Tl2 0.00021 -0.00049 -0.00037
Tl3 0.00251 -0.00018 0.00579
Tl4 -0.00306 -0.00159 0.00102

Cs3 moved by -0.01500 0.00006 0.00001
Cl1 0.00003 0.00035 0.00285
Cl2 -0.00073 0.00036 0.00006
Cl3 0.00156 -0.00165 -0.00040
Cl4 -0.00961 -0.00175 -0.00269
Cl5 -0.00045 -0.00074 0.00210
Cl6 -0.00165 0.00246 0.00248
Cl7 0.00165 0.00034 -0.00081
Cl8 0.00060 0.00035 0.00127
Cl9 -0.00079 -0.00129 -0.00072
Cl10 0.00096 0.00400 0.00116
Cl11 0.00101 -0.00012 -0.00056
Cl12 -0.00133 -0.00017 -0.00169
Cl13 -0.00021 0.00065 0.00156
Cl14 -0.00193 -0.00168 -0.00032
Cl15 0.00034 -0.00167 -0.00348
Cl16 0.00044 0.00093 -0.00361
Cl17 -0.00167 0.00223 0.00262
Cl18 0.00311 0.00226 0.00008
Cl19 -0.00083 0.00137 -0.00134
Cl20 -0.00016 0.00034 -0.00160
Cl21 -0.00771 -0.00417 0.00025
Cl22 -0.00037 0.00030 -0.00095
Cl23 -0.00091 -0.00012 0.00022
Cl24 -0.00246 -0.00139 -0.00209
Co1 -0.00195 -0.00493 0.00347
Co2 -0.00020 0.00373 -0.00186
Co3 -0.00049 -0.00435 0.00268
Co4 0.00012 0.00219 -0.00005
Rb1 0.00139 0.00008 0.00048
Rb2 0.00010 -0.00085 0.00066
Rb3 -0.00183 0.00101 0.00025
Rb4 0.00020 0.00011 -0.00349
Cs1 -0.00030 0.00185 -0.00078
Cs2 -0.00058 -0.00057 0.00078
Cs3 0.03316 0.00203 0.00386
Cs4 -0.00495 0.00022 0.00135
Tl1 -0.00180 0.00025 0.00227
Tl2 0.00052 -0.00243 0.00054
Tl3 -0.00333 -0.00232 -0.00498
Tl4 0.00100 0.00278 0.00042

Cs3 moved by -0.00460 0.01428 -0.00003
Cl1 -0.00005 -0.00051 0.00343
Cl2 -0.00229 0.01039 0.00403
Cl3 0.00250 -0.00273 -0.00059
Cl4 -0.00057 0.00103 -0.00061
Cl5 -0.00079 -0.00074 0.00181
Cl6 -0.00040 0.00333 0.00132
Cl7 -0.00050 0.00182 -0.00005
Cl8 -0.00028 -0.00066 0.00089
Cl9 -0.00055 -0.00139 -0.00006
Cl10 0.00034 0.00297 0.00001
Cl11 0.00018 0.00013 -0.00044
Cl12 -0.00095 0.00190 -0.00181
Cl13 -0.00034 0.00059 0.00080
Cl14 -0.00200 -0.00229 -0.00049
Cl15 0.00091 0.00079 0.00220
Cl16 0.00062 0.00082 -0.00282
Cl17 -0.00273 0.00734 0.00520
Cl18 0.00200 0.00099 0.00049
Cl19 -0.00106 0.00050 0.00023
Cl20 0.00023 0.00008 -0.00171
Cl21 0.00062 0.00086 -0.00086
Cl22 -0.00028 -0.00118 -0.00076
Cl23 0.00044 0.00247 -0.00215
Cl24 -0.00171 -0.00008 -0.00147
Co1 0.00289 -0.00384 0.00008
Co2 0.00117 0.00770 -0.00167
Co3 0.00095 -0.00510 0.00036
Co4 -0.00056 0.00338 0.00125
Rb1 0.00121 0.00000 0.00008
Rb2 0.00095 0.00127 0.00096
Rb3 -0.00137 0.00001 0.00016
Rb4 0.00119 0.00046 -0.00026
Cs1 -0.00011 0.00199 -0.00098
Cs2 -0.00094 -0.00074 0.00134
Cs3 0.00847 -0.03225 -0.00733
Cs4 -0.00395 -0.00110 0.00126
Tl1 -0.00266 0.00164 0.00207
Tl2 0.00076 -0.00094 -0.00072
Tl3 0.00053 -0.00463 0.00079
Tl4 -0.00186 0.00576 -0.00400

Cs3 moved by 0.00460 -0.01428 0.00003
Cl1 0.00018 0.00107 0.00226
Cl2 0.00180 -0.01101 -0.00473
Cl3 -0.00028 0.00039 -0.00019
Cl4 0.00105 0.00013 0.00021
Cl5 -0.00047 -0.00112 0.00134
Cl6 0.00052 0.00023 -0.00222
Cl7 -0.00093 0.00094 0.00008
Cl8 0.00155 0.00053 0.00134
Cl9 -0.00060 -0.00054 -0.00159
Cl10 0.00096 0.00356 0.00075
Cl11 -0.00026 -0.00060 -0.00058
Cl12 0.00113 -0.00469 -0.00001
Cl13 -0.00055 0.00060 0.00212
Cl14 -0.00200 -0.00149 -0.00025
Cl15 0.00133 -0.00372 -0.00659
Cl16 0.00049 0.00085 -0.00342
Cl17 0.00170 -0.00815 -0.00079
Cl18 0.00239 0.00188 0.00024
Cl19 0.00122 0.00047 -0.00204
Cl20 -0.00025 0.00107 -0.00092
Cl21 -0.00108 -0.00160 0.00036
Cl22 0.00003 0.00270 -0.00112
Cl23 0.00048 -0.00151 0.00110
Cl24 0.00167 -0.00267 0.00158
Co1 -0.00034 -0.00225 -0.00042
Co2 -0.00226 -0.00060 -0.00184
Co3 0.00077 -0.00167 0.00231
Co4 0.00000 0.00221 -0.00119
Rb1 0.00082 0.00009 0.00078
Rb2 -0.00095 -0.00097 0.00052
Rb3 0.00257 -0.00074 -0.00021
Rb4 -0.00088 0.00187 -0.00261
Cs1 0.00053 0.00124 0.00008
Cs2 0.00002 -0.00130 -0.00019
Cs3 -0.00915 0.03337 0.00740
Cs4 0.00138 -0.00171 -0.00024
Tl1 -0.00108 -0.00240 0.00216
Tl2 -0.00003 -0.00197 0.00090
Tl3 -0.00134 0.00213 0.00010
Tl4 -0.00018 -0.00461 0.00552

Cs3 moved by -0.00283 -0.00777 0.01252
Cl1 0.00012 0.00064 0.00291
Cl2 0.00000 -0.00314 -0.00111
Cl3 0.00029 -0.00033 -0.00024
Cl4 -0.00185 -0.00050 0.00062
Cl5 -0.00092 -0.00103 0.00044
Cl6 -0.00195 0.00289 0.00528
Cl7 0.00006 0.00066 -0.00031
Cl8 0.00085 0.00029 0.00120
Cl9 -0.00053 -0.00029 -0.00243
Cl10 0.00051 0.00313 0.00044
Cl11 0.00078 -0.00025 -0.00034
Cl12 0.00070 -0.00400 0.00063
Cl13 -0.00029 0.00042 0.00090
Cl14 -0.00212 -0.00227 -0.00050
Cl15 0.00188 0.00134 0.00481
Cl16 0.00064 0.00143 -0.00455
Cl17 0.00012 -0.00254 0.00246
Cl18 0.00281 0.00230 0.00029
Cl19 0.00055 0.00182 -0.00169
Cl20 0.00029 0.00029 -0.00129
Cl21 -0.00280 -0.00226 0.00117
Cl22 -0.00024 0.00134 -0.00097
Cl23 -0.00012 -0.00200 0.00315
Cl24 0.00238 -0.00154 0.00332
Co1 -0.00300 -0.00348 -0.00043
Co2 -0.00051 0.00223 -0.00227
Co3 -0.00193 -0.00484 0.00364
Co4 -0.00121 0.00430 0.00089
Rb1 0.00087 -0.00043 0.00191
Rb2 -0.00042 -0.00056 0.00011
Rb3 0.00085 0.00007 -0.00082
Rb4 0.00128 0.00265 -0.00093
Cs1 0.00047 0.00110 0.00046
Cs2 -0.00044 -0.00041 0.00102
Cs3 0.00363 0.01146 -0.02348
Cs4 -0.00187 -0.00069 -0.00058
Tl1 -0.00155 -0.00144 0.00195
Tl2 0.00010 -0.00306 0.00204
Tl3 0.00226 0.00176 -0.00008
Tl4 0.00033 -0.00505 0.00241

Cs3 moved by 0.00283 0.00777 -0.01252
Cl1 0.00001 -0.00008 0.00277
Cl2 -0.00045 0.00181 0.00015
Cl3 0.00193 -0.00200 -0.00054
Cl4 0.00236 0.00166 -0.00102
Cl5 -0.00034 -0.00083 0.00272
Cl6 0.00194 0.00074 -0.00587
Cl7 -0.00150 0.00211 0.00035
Cl8 0.00043 -0.00042 0.00104
Cl9 -0.00062 -0.00164 0.00079
Cl10 0.00079 0.00341 0.00031
Cl11 -0.00083 -0.00022 -0.00067
Cl12 -0.00054 0.00122 -0.00245
Cl13 -0.00061 0.00077 0.00202
Cl14 -0.00189 -0.00151 -0.00025
Cl15 0.00035 -0.00441 -0.00930
Cl16 0.00048 0.00023 -0.00170
Cl17 -0.00129 0.00229 0.00205
Cl18 0.00156 0.00056 0.00044
Cl19 -0.00041 -0.00083 -0.00011
Cl20 -0.00030 0.00086 -0.00135
Cl21 0.00232 0.00150 -0.00170
Cl22 -0.00002 0.00017 -0.00089
Cl23 0.00117 0.00320 -0.00446
Cl24 -0.00233 -0.00125 -0.00312
Co1 0.00563 -0.00259 0.00010
Co2 -0.00059 0.00482 -0.00125
Co3 0.00362 -0.00195 -0.00095
Co4 0.00065 0.00128 -0.00082
Rb1 0.00116 0.00051 -0.00106
Rb2 0.00042 0.00086 0.00137
Rb3 0.00031 -0.00080 0.00078
Rb4 -0.00097 -0.00030 -0.00194
Cs1 -0.00005 0.00213 -0.00136
Cs2 -0.00048 -0.00163 0.00013
Cs3 -0.00428 -0.01030 0.02378
Cs4 -0.00064 -0.00212 0.00159
Tl1 -0.00218 0.00068 0.00230
Tl2 0.00063 0.00016 -0.00186
Tl3 -0.00308 -0.00427 0.00096
Tl4 -0.00235 0.00618 -0.00097

Cs4 moved by 0.01500 -0.00006 -0.00001
Cl1 -0.00036 0.00000 0.00302
Cl2 -0.00034 -0.00159 -0.00038
Cl3 0.00102 -0.00173 -0.00051
Cl4 0.01073 0.00380 -0.00013
Cl5 -0.00061 -0.00082 0.00196
Cl6 0.00209 0.00205 0.00015
Cl7 0.00054 0.00015 -0.00143
Cl8 -0.00136 0.00077 0.00101
Cl9 -0.00060 -0.00111 -0.00105
Cl10 0.00061 0.00320 0.00042
Cl11 0.00245 0.00099 -0.00102
Cl12 0.00232 -0.00061 -0.00347
Cl13 0.00142 -0.00035 -0.00150
Cl14 -0.00181 -0.00197 -0.00004
Cl15 0.00050 -0.00089 -0.00157
Cl16 0.00056 0.00102 -0.00306
Cl17 -0.00072 -0.00010 0.00219
Cl18 0.00328 0.00155 0.00061
Cl19 0.00019 0.00080 -0.00089
Cl20 0.00029 0.00009 -0.00098
Cl21 0.00050 -0.00119 -0.00048
Cl22 -0.00044 0.00110 -0.00085
Cl23 -0.00089 0.00077 -0.00124
Cl24 -0.00047 -0.00162 -0.00008
Co1 0.00430 -0.00329 0.00528
Co2 0.00224 0.00556 -0.00172
Co3 -0.00168 -0.00530 0.00172
Co4 -0.00032 0.00298 -0.00172
Rb1 0.00111 -0.00032 0.00023
Rb2 -0.00003 -0.00058 0.00070
Rb3 0.00072 0.00104 0.00030
Rb4 0.00216 0.00102 -0.00229
Cs1 -0.00002 0.00190 -0.00044
Cs2 -0.00062 0.00004 0.00264
Cs3 0.00339 -0.00103 -0.00082
Cs4 -0.02662 -0.00344 0.00311
Tl1 -0.00183 0.00067 0.00125
Tl2 0.00095 -0.00199 0.00072
Tl3 -0.00200 -0.00265 -0.00081
Tl4 -0.00067 0.00111 0.00115

Cs4 moved by -0.01500 0.00006 0.00001
Cl1 0.00049 0.00056 0.00268
Cl2 0.00005 0.00035 -0.00058
Cl3 0.00121 -0.00062 -0.00027
Cl4 -0.01092 -0.00287 -0.00035
Cl5 -0.00066 -0.00103 0.00118
Cl6 -0.00188 0.00147 -0.00098
Cl7 -0.00199 0.00262 0.00148
Cl8 0.00264 -0.00092 0.00122
Cl9 -0.00054 -0.00082 -0.00059
Cl10 0.00069 0.00334 0.00033
Cl11 -0.00252 -0.00148 0.00001
Cl12 -0.00206 -0.00226 0.00166
Cl13 -0.00232 0.00155 0.00450
Cl14 -0.00219 -0.00180 -0.00070
Cl15 0.00177 -0.00204 -0.00275
Cl16 0.00056 0.00064 -0.00318
Cl17 -0.00047 -0.00010 0.00233
Cl18 0.00106 0.00133 0.00007
Cl19 -0.00004 0.00019 -0.00092
Cl20 -0.00030 0.00107 -0.00166
Cl21 -0.00098 0.00043 -0.00003
Cl22 0.00018 0.00039 -0.00103
Cl23 0.00177 0.00014 0.00028
Cl24 0.00038 -0.00106 0.00008
Co1 -0.00175 -0.00277 -0.00573
Co2 -0.00333 0.00152 -0.00181
Co3 0.00338 -0.00148 0.00094
Co4 -0.00023 0.00260 0.00178
Rb1 0.00092 0.00041 0.00062
Rb2 0.00004 0.00088 0.00078
Rb3 0.00046 -0.00179 -0.00034
Rb4 -0.00187 0.00132 -0.00055
Cs1 0.00044 0.00133 -0.00046
Cs2 -0.00031 -0.00207 -0.00148
Cs3 -0.00393 0.00222 0.00102
Cs4 0.02461 0.00091 -0.00199
Tl1 -0.00191 -0.00143 0.00298
Tl2 -0.00021 -0.00092 -0.00054
Tl3 0.00118 0.00017 0.00169
Tl4 -0.00140 0.00005 0.00031

Cs4 moved by -0.00460 0.01428 -0.00003
Cl1 -0.00007 -0.00003 0.00314
Cl2 -0.00019 0.00032 -0.00054
Cl3 0.00059 -0.00163 -0.00045
Cl4 -0.00004 0.00110 -0.00058
Cl5 -0.00066 -0.00094 0.00115
Cl6 -0.00044 0.00287 -0.00079
Cl7 -0.00178 0.00211 -0.00043
Cl8 0.00229 -0.00070 0.00107
Cl9 -0.00069 -0.00151 -0.00174
Cl10 0.00039 0.00249 -0.00043
Cl11 0.00133 0.00252 -0.00157
Cl12 -0.00047 -0.00044 0.00009
Cl13 -0.00185 0.00183 0.00414
Cl14 -0.00189 -0.00194 -0.00015
Cl15 0.00212 -0.00204 -0.00290
Cl16 0.00079 0.00054 -0.00183
Cl17 -0.00072 -0.00120 0.00300
Cl18 0.00218 0.00324 -0.00014
Cl19 0.00151 -0.00116 -0.00130
Cl20 -0.00036 0.00031 -0.00123
Cl21 -0.00128 0.00519 -0.00067
Cl22 0.00001 0.00771 0.00055
Cl23 0.00101 0.00068 -0.00047
Cl24 -0.00001 -0.00181 0.00006
Co1 -0.00013 -0.00577 -0.00083
Co2 -0.00167 0.00367 -0.00225
Co3 -0.00108 -0.00002 -0.00118
Co4 -0.00047 0.00280 0.00132
Rb1 0.00059 0.00056 0.00112
Rb2 -0.00061 0.00194 0.00028
Rb3 0.00190 0.00087 0.00045
Rb4 -0.00056 0.00057 -0.00113
Cs1 0.00078 0.00183 -0.00100
Cs2 0.00060 -0.00176 0.00172
Cs3 -0.00292 0.00093 0.00074
Cs4 0.00434 -0.02656 -0.00448
Tl1 -0.00098 0.00003 0.00085
Tl2 -0.00038 -0.00089 -0.00066
Tl3 -0.00065 -0.00138 0.00545
Tl4 -0.00051 0.00568 0.00162

Cs4 moved by 0.00460 -0.01428 0.00003
Cl1 0.00020 0.00060 0.00256
Cl2 -0.00025 -0.00163 -0.00044
Cl3 0.00162 -0.00072 -0.00033
Cl4 0.00060 0.00007 0.00019
Cl5 -0.00060 -0.00092 0.00200
Cl6 0.00060 0.00067 -0.00005
Cl7 0.00036 0.00064 0.00047
Cl8 -0.00100 0.00058 0.00116
Cl9 -0.00045 -0.00043 0.00011
Cl10 0.00091 0.00406 0.00120
Cl11 -0.00146 -0.00317 0.00066
Cl12 0.00071 -0.00242 -0.00182
Cl13 0.00094 -0.00068 -0.00116
Cl14 -0.00211 -0.00185 -0.00059
Cl15 0.00013 -0.00090 -0.00142
Cl16 0.00032 0.00113 -0.00442
Cl17 -0.00047 0.00099 0.00151
Cl18 0.00215 -0.00031 0.00079
Cl19 -0.00136 0.00216 -0.00050
Cl20 0.00035 0.00086 -0.00140
Cl21 0.00087 -0.00633 0.00004
Cl22 -0.00018 -0.00567 -0.00228
Cl23 -0.00013 0.00022 -0.00051
Cl24 -0.00009 -0.00089 -0.00005
Co1 0.00272 -0.00031 0.00050
Co2 0.00056 0.00339 -0.00128
Co3 0.00280 -0.00679 0.00389
Co4 -0.00009 0.00279 -0.00126
Rb1 0.00144 -0.00048 -0.00026
Rb2 0.00061 -0.00163 0.00119
Rb3 -0.00073 -0.00161 -0.00050
Rb4 0.00087 0.00177 -0.00174
Cs1 -0.00036 0.00139 0.00010
Cs2 -0.00151 -0.00028 -0.00058
Cs3 0.00238 0.00031 -0.00054
Cs4 -0.00703 0.02378 0.00534
Tl1 -0.00274 -0.00080 0.00339
Tl2 0.00112 -0.00203 0.00084
Tl3 -0.00017 -0.00107 -0.00462
Tl4 -0.00153 -0.00448 -0.00016

Cs4 moved by -0.00283 -0.00777 0.01252
Cl1 0.00040 0.00056 0.00286
Cl2 -0.00009 -0.00086 0.00016
Cl3 0.00132 -0.00069 -0.00030
Cl4 -0.00249 -0.00089 0.00117
Cl5 -0.00074 -0.00132 0.00048
Cl6 0.00021 0.00098 0.00073
Cl7 -0.00121 0.00046 -0.00040
Cl8 0.00083 -0.00017 0.00154
Cl9 -0.00058 -0.00081 -0.00074
Cl10 0.00074 0.00337 0.00033
Cl11 -0.00269 -0.00368 0.00202
Cl12 -0.00332 -0.00350 0.00421
Cl13 -0.00338 0.00226 0.00677
Cl14 -0.00174 -0.00106 -0.00133
Cl15 0.00204 -0.00234 -0.00284
Cl16 0.00034 0.00134 -0.00498
Cl17 -0.00057 0.00036 0.00237
Cl18 0.00168 0.00002 0.00139
Cl19 -0.00109 0.00173 -0.00032
Cl20 -0.00017 0.00145 -0.00251
Cl21 -0.00024 -0.00222 0.00091
Cl22 -0.00002 -0.00146 -0.00147
Cl23 0.00016 0.00033 -0.00058
Cl24 0.00009 -0.00072 0.00012
Co1 0.00462 -0.00057 -0.00098
Co2 -0.00098 0.00282 -0.00181
Co3 0.00372 -0.00725 0.00387
Co4 -0.00075 0.00215 0.00334
Rb1 0.00083 0.00048 0.00072
Rb2 0.00027 -0.00083 0.00070
Rb3 0.00016 -0.00104 -0.00089
Rb4 -0.00096 0.00160 -0.00126
Cs1 -0.00016 0.00082 0.00097
Cs2 0.00080 0.00066 0.00127
Cs3 -0.00085 0.00146 -0.00089
Cs4 0.00691 0.00953 -0.02100
Tl1 -0.00297 -0.00234 0.00370
Tl2 0.00124 -0.00203 0.00118
Tl3 -0.00037 0.00334 0.00126
Tl4 -0.00097 -0.00195 0.00026

Cs4 moved by 0.00283 0.00777 -0.01252
Cl1 -0.00028 0.00000 0.00282
Cl2 -0.00034 -0.00044 -0.00113
Cl3 0.00090 -0.00165 -0.00048
Cl4 0.00302 0.00206 -0.00158
Cl5 -0.00052 -0.00054 0.00268
Cl6 -0.00002 0.00253 -0.00156
Cl7 -0.00021 0.00230 0.00043
Cl8 0.00044 0.00005 0.00070
Cl9 -0.00056 -0.00112 -0.00089
Cl10 0.00056 0.00316 0.00042
Cl11 0.00251 0.00289 -0.00285
Cl12 0.00373 0.00061 -0.00624
Cl13 0.00235 -0.00098 -0.00356
Cl14 -0.00226 -0.00272 0.00059
Cl15 0.00021 -0.00060 -0.00148
Cl16 0.00077 0.00034 -0.00127
Cl17 -0.00062 -0.00058 0.00214
Cl18 0.00262 0.00293 -0.00079
Cl19 0.00124 -0.00073 -0.00148
Cl20 0.00015 -0.00030 -0.00013
Cl21 -0.00024 0.00147 -0.00142
Cl22 -0.00023 0.00303 -0.00036
Cl23 0.00072 0.00059 -0.00040
Cl24 -0.00018 -0.00197 -0.00011
Co1 -0.00206 -0.00553 0.00065
Co2 -0.00011 0.00424 -0.00170
Co3 -0.00196 0.00042 -0.00118
Co4 0.00019 0.00344 -0.00326
Rb1 0.00120 -0.00040 0.00013
Rb2 -0.00027 0.00113 0.00078
Rb3 0.00102 0.00031 0.00084
Rb4 0.00125 0.00074 -0.00161
Cs1 0.00058 0.00240 -0.00188
Cs2 -0.00172 -0.00269 -0.00014
Cs3 0.00026 -0.00022 0.00111
Cs4 -0.00933 -0.01215 0.02184
Tl1 -0.00075 0.00160 0.00053
Tl2 -0.00050 -0.00088 -0.00100
Tl3 -0.00047 -0.00585 -0.00038
Tl4 -0.00108 0.00310 0.00119

Tl1 moved by 0.01500 -0.00006 -0.00001
Cl1 0.00986 0.00366 0.00254
Cl2 0.00097 0.00055 -0.00131
Cl3 0.00309 -0.00257 -0.00198
Cl4 0.00001 0.00042 -0.00017
Cl5 -0.00075 -0.00112 0.00112
Cl6 0.00005 0.00165 -0.00005
Cl7 -0.00103 0.00100 -0.00001
Cl8 -0.00101 0.00040 -0.00025
Cl9 -0.00065 -0.00048 -0.00013
Cl10 -0.00015 0.00299 0.00057
Cl11 0.00059 -0.00052 -0.00036
Cl12 0.00009 -0.00255 -0.00113
Cl13 0.00010 0.00108 0.00116
Cl14 -0.00027 0.00010 -0.00142
Cl15 0.00120 -0.00072 -0.00208
Cl16 0.00234 -0.00060 -0.00518
Cl17 0.00051 -0.00025 0.00393
Cl18 -0.00062 -0.00020 0.00014
Cl19 -0.00098 0.00115 -0.00006
Cl20 0.00517 0.00324 -0.00237
Cl21 -0.00056 -0.00067 -0.00002
Cl22 0.00024 0.00150 0.00083
Cl23 -0.00122 0.00147 -0.00056
Cl24 -0.00001 -0.00120 0.00054
Co1 0.00341 -0.00178 -0.00003
Co2 0.00016 0.00183 0.00599
Co3 0.00074 -0.00291 -0.00101
Co4 -0.00544 -0.00207 0.00128
Rb1 0.00116 -0.00049 0.00032
Rb2 0.00412 -0.00039 -0.00046
Rb3 0.00020 0.00147 0.00064
Rb4 0.00075 0.00057 -0.00061
Cs1 0.00043 0.00341 0.00174
Cs2 -0.00066 -0.00064 0.00040
Cs3 -0.00036 -0.00025 -0.00006
Cs4 -0.00122 -0.00047 -0.00022
Tl1 -0.02277 -0.00365 0.00279
Tl2 0.00431 -0.00258 -0.00260
Tl3 0.00070 -0.00025 0.00082
Tl4 -0.00250 -0.00009 -0.00275

Tl1 moved by -0.01500 0.00006 0.00001
Cl1 -0.00894 -0.00288 0.00328
Cl2 -0.00138 -0.00185 0.00036
Cl3 -0.00084 0.00023 0.00119
Cl4 0.00051 0.00074 -0.00023
Cl5 -0.00052 -0.00073 0.00202
Cl6 0.00008 0.00192 -0.00086
Cl7 -0.00041 0.00176 0.00005
Cl8 0.00227 -0.00053 0.00246
Cl9 -0.00049 -0.00144 -0.00151
Cl10 0.00145 0.00354 0.00019
Cl11 -0.00066 0.00006 -0.00066
Cl12 0.00015 -0.00034 -0.00061
Cl13 -0.00101 0.00010 0.00176
Cl14 -0.00392 -0.00381 0.00056
Cl15 0.00106 -0.00222 -0.00224
Cl16 -0.00119 0.00225 -0.00116
Cl17 -0.00170 0.00005 0.00061
Cl18 0.00501 0.00309 0.00059
Cl19 0.00113 -0.00017 -0.00175
Cl20 -0.00520 -0.00201 -0.00031
Cl21 0.00008 -0.00010 -0.00046
Cl22 -0.00051 0.00001 -0.00269
Cl23 0.00210 -0.00054 -0.00042
Cl24 -0.00008 -0.00149 -0.00052
Co1 -0.00085 -0.00432 -0.00033
Co2 -0.00128 0.00519 -0.00940
Co3 0.00098 -0.00389 0.00370
Co4 0.00496 0.00765 -0.00120
Rb1 0.00087 0.00059 0.00053
Rb2 -0.00413 0.00071 0.00197
Rb3 0.00097 -0.00219 -0.00068
Rb4 -0.00046 0.00177 -0.00225
Cs1 0.00002 -0.00020 -0.00265
Cs2 -0.00026 -0.00140 0.00075
Cs3 -0.00023 0.00148 0.00027
Cs4 -0.00130 -0.00234 0.00123
Tl1 0.01835 0.00257 0.00147
Tl2 -0.00357 -0.00035 0.00273
Tl3 -0.00151 -0.00220 0.00005
Tl4 0.00044 0.00127 0.00417

Tl1 moved by -0.00460 0.01428 -0.00003
Cl1 0.00098 0.00197 0.00326
Cl2 0.00080 -0.00070 0.00150
Cl3 -0.00039 0.00001 -0.00053
Cl4 0.00025 0.00009 0.00023
Cl5 -0.00078 -0.00150 0.00077
Cl6 0.00026 0.00238 -0.00040
Cl7 -0.00126 0.00062 -0.00011
Cl8 0.00141 0.00006 0.00139
Cl9 -0.00051 -0.00116 -0.00115
Cl10 0.00072 0.00304 0.00034
Cl11 -0.00084 0.00006 -0.00097
Cl12 -0.00104 -0.00550 -0.00187
Cl13 -0.00010 -0.00027 0.00325
Cl14 -0.00286 0.00047 -0.00117
Cl15 0.00339 -0.00383 -0.00271
Cl16 0.00031 0.00347 -0.00344
Cl17 -0.00207 0.00588 -0.00037
Cl18 0.00206 0.00185 0.00039
Cl19 0.00192 -0.00040 -0.00246
Cl20 0.00342 0.00627 -0.00365
Cl21 -0.00032 -0.00148 0.00042
Cl22 0.00010 0.00297 -0.00097
Cl23 0.00226 -0.00035 -0.00053
Cl24 -0.00053 -0.00257 -0.00137
Co1 0.00004 -0.00231 -0.00082
Co2 -0.00222 0.00139 -0.00403
Co3 0.00083 -0.00501 0.00483
Co4 -0.00493 0.00824 -0.00420
Rb1 0.00057 0.00118 0.00093
Rb2 -0.00220 -0.00031 0.00146
Rb3 0.00248 0.00075 0.00105
Rb4 -0.00055 0.00175 -0.00220
Cs1 0.00174 0.00097 0.00081
Cs2 0.00053 -0.00029 -0.00060
Cs3 -0.00086 0.00270 -0.00005
Cs4 -0.00028 -0.00095 -0.00083
Tl1 0.00143 -0.01984 0.00333
Tl2 -0.00207 -0.00253 0.00095
Tl3 -0.00031 0.00407 0.00148
Tl4 -0.00137 -0.00118 0.00805

Tl1 moved by 0.00460 -0.01428 0.00003
Cl1 -0.00083 -0.00142 0.00244
Cl2 -0.00124 -0.00065 -0.00246
Cl3 0.00260 -0.00233 -0.00024
Cl4 0.00027 0.00107 -0.00062
Cl5 -0.00048 -0.00035 0.00239
Cl6 -0.00014 0.00119 -0.00052
Cl7 -0.00016 0.00214 0.00016
Cl8 -0.00013 -0.00019 0.00086
Cl9 -0.00063 -0.00078 -0.00048
Cl10 0.00058 0.00351 0.00042
Cl11 0.00077 -0.00053 -0.00006
Cl12 0.00130 0.00262 0.00014
Cl13 -0.00079 0.00145 -0.00032
Cl14 -0.00124 -0.00417 0.00033
Cl15 -0.00113 0.00089 -0.00161
Cl16 0.00085 -0.00182 -0.00293
Cl17 0.00077 -0.00572 0.00501
Cl18 0.00231 0.00099 0.00034
Cl19 -0.00176 0.00138 0.00064
Cl20 -0.00328 -0.00471 0.00076
Cl21 -0.00016 0.00072 -0.00092
Cl22 -0.00036 -0.00142 -0.00087
Cl23 -0.00141 0.00126 -0.00046
Cl24 0.00043 -0.00013 0.00137
Co1 0.00254 -0.00374 0.00046
Co2 0.00112 0.00571 0.00045
Co3 0.00089 -0.00179 -0.00215
Co4 0.00434 -0.00262 0.00421
Rb1 0.00146 -0.00109 -0.00009
Rb2 0.00219 0.00059 0.00003
Rb3 -0.00128 -0.00149 -0.00109
Rb4 0.00086 0.00059 -0.00066
Cs1 -0.00132 0.00227 -0.00170
Cs2 -0.00144 -0.00174 0.00174
Cs3 0.00029 -0.00147 0.00027
Cs4 -0.00225 -0.00185 0.00185
Tl1 -0.00511 0.01829 0.00121
Tl2 0.00279 -0.00036 -0.00075
Tl3 -0.00054 -0.00661 -0.00064
Tl4 -0.00068 0.00230 -0.00652

Tl1 moved by -0.00283 -0.00777 0.01252
Cl1 -0.00405 -0.00176 0.00435
Cl2 -0.00214 -0.00009 -0.00257
Cl3 0.00073 -0.00215 -0.00113
Cl4 0.00025 0.00091 -0.00024
Cl5 -0.00060 -0.00059 0.00181
Cl6 0.00078 0.00247 -0.00153
Cl7 -0.00025 0.00213 0.00023
Cl8 0.00011 -0.00024 0.00095
Cl9 -0.00057 -0.00140 -0.00202
Cl10 0.00085 0.00396 0.00057
Cl11 -0.00041 -0.00017 -0.00156
Cl12 0.00085 0.00156 0.00042
Cl13 -0.00085 0.00166 -0.00082
Cl14 -0.00142 -0.00409 0.00245
Cl15 -0.00092 0.00044 -0.00126
Cl16 -0.00106 0.00231 0.00144
Cl17 -0.00006 -0.00322 0.00263
Cl18 0.00361 0.00177 0.00128
Cl19 0.00113 -0.00052 -0.00187
Cl20 -0.00575 -0.00535 0.00314
Cl21 -0.00010 0.00023 -0.00035
Cl22 0.00003 -0.00175 -0.00331
Cl23 0.00037 0.00036 0.00011
Cl24 0.00000 -0.00157 -0.00029
Co1 0.00114 -0.00404 -0.00022
Co2 0.00341 0.00569 -0.00132
Co3 0.00007 -0.00372 0.00505
Co4 0.00638 -0.00258 0.00356
Rb1 0.00086 0.00040 0.00092
Rb2 -0.00080 0.00098 -0.00013
Rb3 0.00028 -0.00064 -0.00138
Rb4 0.00081 0.00068 -0.00046
Cs1 0.00108 0.00310 -0.00053
Cs2 -0.00132 -0.00241 0.00264
Cs3 -0.00007 -0.00030 0.00000
Cs4 -0.00255 -0.00334 0.00208
Tl1 0.00410 0.01188 -0.01429
Tl2 -0.00185 -0.00047 -0.00069
Tl3 -0.00056 -0.00505 -0.00046
Tl4 -0.00149 0.00495 0.00280

Tl1 moved by 0.00283 0.00777 -0.01252
Cl1 0.00420 0.00230 0.00137
Cl2 0.00166 -0.00124 0.00160
Cl3 0.00149 -0.00019 0.00035
Cl4 0.00027 0.00025 -0.00014
Cl5 -0.00067 -0.00126 0.00134
Cl6 -0.00066 0.00112 0.00062
Cl7 -0.00119 0.00062 -0.00019
Cl8 0.00117 0.00010 0.00130
Cl9 -0.00057 -0.00054 0.00036
Cl10 0.00045 0.00259 0.00018
Cl11 0.00034 -0.00030 0.00054
Cl12 -0.00060 -0.00443 -0.00214
Cl13 -0.00003 -0.00048 0.00375
Cl14 -0.00269 0.00040 -0.00329
Cl15 0.00320 -0.00339 -0.00307
Cl16 0.00230 -0.00075 -0.00795
Cl17 -0.00114 0.00300 0.00193
Cl18 0.00077 0.00108 -0.00055
Cl19 -0.00097 0.00150 0.00006
Cl20 0.00601 0.00719 -0.00614
Cl21 -0.00038 -0.00099 -0.00014
Cl22 -0.00030 0.00321 0.00144
Cl23 0.00051 0.00054 -0.00109
Cl24 -0.00009 -0.00111 0.00031
Co1 0.00142 -0.00203 -0.00015
Co2 -0.00447 0.00144 -0.00226
Co3 0.00166 -0.00310 -0.00238
Co4 -0.00703 0.00820 -0.00352
Rb1 0.00117 -0.00030 -0.00007
Rb2 0.00081 -0.00068 0.00160
Rb3 0.00090 -0.00011 0.00135
Rb4 -0.00051 0.00166 -0.00240
Cs1 -0.00065 0.00014 -0.00035
Cs2 0.00041 0.00039 -0.00149
Cs3 -0.00050 0.00152 0.00021
Cs4 0.00001 0.00051 -0.00107
Tl1 -0.00807 -0.01329 0.01920
Tl2 0.00258 -0.00244 0.00089
Tl3 -0.00028 0.00256 0.00133
Tl4 -0.00054 -0.00371 -0.00138

Tl2 moved by 0.01500 -0.00006 -0.00001
Cl1 0.00203 -0.00126 0.00027
Cl2 -0.00023 -0.00074 -0.00013
Cl3 0.00020 -0.00054 0.00039
Cl4 0.00076 0.00097 -0.00036
Cl5 -0.00092 -0.00123 0.00193
Cl6 0.00137 0.00297 -0.00122
Cl7 -0.00058 0.00199 0.00007
Cl8 0.00126 -0.00037 0.00124
Cl9 0.00033 -0.00110 0.00041
Cl10 0.00054 0.00186 0.00000
Cl11 -0.00167 0.00017 -0.00183
Cl12 -0.00053 -0.00179 -0.00078
Cl13 -0.00072 0.00040 0.00154
Cl14 -0.00489 -0.00351 -0.00055
Cl15 0.00076 -0.00189 -0.00222
Cl16 0.01110 0.00431 -0.00327
Cl17 -0.00067 0.00037 0.00288
Cl18 0.00354 0.00362 -0.00049
Cl19 0.00185 -0.00078 -0.00239
Cl20 -0.00170 0.00155 -0.00140
Cl21 -0.00036 -0.00052 -0.00083
Cl22 -0.00014 0.00078 -0.00050
Cl23 0.00539 0.00264 -0.00124
Cl24 0.00041 -0.00042 0.00169
Co1 -0.00364 -0.00737 0.00064
Co2 -0.00059 0.00398 -0.00397
Co3 0.00177 -0.00503 0.00903
Co4 0.00196 0.00418 0.00001
Rb1 0.00079 0.00180 0.00103
Rb2 0.00013 0.00174 0.00289
Rb3 0.00073 -0.00088 -0.00012
Rb4 0.00014 0.00196 -0.00216
Cs1 0.00440 0.00085 -0.00170
Cs2 -0.00054 -0.00180 0.00041
Cs3 -0.00044 0.00098 -0.00002
Cs4 -0.00068 -0.00200 0.00131
Tl1 0.00207 -0.00166 -0.00042
Tl2 -0.02144 -0.00424 0.00098
Tl3 0.00075 0.00023 0.00104
Tl4 -0.00254 -0.00019 -0.00214

Tl2 moved by -0.01500 0.00006 0.00001
Cl1 -0.00193 0.00184 0.00552
Cl2 -0.00023 -0.00057 -0.00084
Cl3 0.00203 -0.00179 -0.00116
Cl4 -0.00023 0.00019 -0.00003
Cl5 -0.00034 -0.00061 0.00121
Cl6 -0.00129 0.00059 0.00029
Cl7 -0.00085 0.00077 -0.00003
Cl8 0.00003 0.00024 0.00099
Cl9 -0.00147 -0.00083 -0.00208
Cl10 0.00077 0.00472 0.00077
Cl11 0.00161 -0.00064 0.00084
Cl12 0.00078 -0.00105 -0.00095
Cl13 -0.00018 0.00078 0.00139
Cl14 0.00088 -0.00029 -0.00020
Cl15 0.00151 -0.00105 -0.00211
Cl16 -0.01085 -0.00288 -0.00313
Cl17 -0.00052 -0.00059 0.00163
Cl18 0.00097 -0.00080 0.00131
Cl19 -0.00172 0.00178 0.00060
Cl20 0.00168 -0.00042 -0.00125
Cl21 -0.00012 -0.00023 0.00035
Cl22 -0.00012 0.00073 -0.00138
Cl23 -0.00451 -0.00180 0.00030
Cl24 -0.00049 -0.00226 -0.00169
Co1 0.00615 0.00130 -0.00102
Co2 -0.00050 0.00310 0.00043
Co3 -0.00004 -0.00172 -0.00647
Co4 -0.00250 0.00142 0.00006
Rb1 0.00125 -0.00173 -0.00018
Rb2 -0.00014 -0.00144 -0.00140
Rb3 0.00045 0.00014 0.00008
Rb4 0.00015 0.00039 -0.00070
Cs1 -0.00396 0.00234 0.00078
Cs2 -0.00037 -0.00023 0.00073
Cs3 -0.00013 0.00026 0.00023
Cs4 -0.00184 -0.00081 -0.00029
Tl1 -0.00581 0.00091 0.00471
Tl2 0.02299 0.00164 -0.00077
Tl3 -0.00160 -0.00277 -0.00020
Tl4 0.00050 0.00137 0.00364

Tl2 moved by -0.00460 0.01428 -0.00003
Cl1 -0.00034 0.00319 0.00325
Cl2 -0.00004 -0.00012 -0.00038
Cl3 0.00294 -0.00211 -0.00189
Cl4 0.00058 -0.00024 0.00146
Cl5 -0.00078 -0.00228 0.00243
Cl6 0.00116 0.00209 0.00146
Cl7 0.00152 -0.00105 -0.00063
Cl8 -0.00023 0.00029 0.00070
Cl9 -0.00146 0.00451 -0.00328
Cl10 -0.00048 -0.00022 -0.00066
Cl11 0.00072 -0.00007 -0.00035
Cl12 0.00014 -0.00174 -0.00090
Cl13 -0.00045 0.00016 0.00192
Cl14 -0.00221 -0.00140 -0.00039
Cl15 0.00047 -0.00224 -0.00232
Cl16 0.00064 0.00236 -0.00290
Cl17 -0.00051 -0.00026 0.00188
Cl18 0.00196 0.00334 -0.00012
Cl19 -0.00133 0.00158 -0.00108
Cl20 0.00178 -0.00010 -0.00136
Cl21 -0.00042 -0.00108 -0.00130
Cl22 -0.00054 -0.00044 -0.00225
Cl23 0.00325 0.00412 -0.00158
Cl24 0.00025 0.00075 -0.00013
Co1 -0.00326 0.00209 -0.00417
Co2 -0.00066 0.00194 0.00162
Co3 -0.00089 -0.00578 -0.00047
Co4 -0.00143 0.00347 -0.00058
Rb1 0.00280 0.00115 0.00138
Rb2 0.00145 -0.00060 0.00194
Rb3 0.00007 0.00077 0.00055
Rb4 0.00107 0.00142 -0.00277
Cs1 -0.00207 0.00126 0.00025
Cs2 -0.00116 0.00108 0.00031
Cs3 0.00069 0.00131 -0.00098
Cs4 -0.00195 -0.00081 -0.00026
Tl1 -0.00414 -0.00143 0.00290
Tl2 0.00429 -0.01892 -0.00106
Tl3 0.00005 0.00507 0.00190
Tl4 -0.00148 -0.00105 0.00783

Tl2 moved by 0.00460 -0.01428 0.00003
Cl1 0.00042 -0.00260 0.00258
Cl2 -0.00041 -0.00119 -0.00059
Cl3 -0.00073 -0.00022 0.00112
Cl4 -0.00006 0.00140 -0.00186
Cl5 -0.00049 0.00041 0.00073
Cl6 -0.00104 0.00152 -0.00239
Cl7 -0.00296 0.00381 0.00066
Cl8 0.00151 -0.00042 0.00154
Cl9 0.00040 -0.00680 0.00151
Cl10 0.00179 0.00684 0.00143
Cl11 -0.00079 -0.00040 -0.00069
Cl12 0.00011 -0.00112 -0.00083
Cl13 -0.00044 0.00103 0.00101
Cl14 -0.00178 -0.00235 -0.00036
Cl15 0.00179 -0.00069 -0.00200
Cl16 0.00046 -0.00069 -0.00336
Cl17 -0.00068 0.00005 0.00263
Cl18 0.00250 -0.00054 0.00093
Cl19 0.00150 -0.00061 -0.00074
Cl20 -0.00177 0.00126 -0.00128
Cl21 -0.00006 0.00031 0.00080
Cl22 0.00029 0.00196 0.00040
Cl23 -0.00251 -0.00354 0.00079
Cl24 -0.00035 -0.00348 0.00012
Co1 0.00586 -0.00819 0.00387
Co2 -0.00044 0.00514 -0.00516
Co3 0.00261 -0.00104 0.00320
Co4 0.00087 0.00208 0.00065
Rb1 -0.00078 -0.00106 -0.00053
Rb2 -0.00145 0.00088 -0.00046
Rb3 0.00111 -0.00151 -0.00058
Rb4 -0.00077 0.00091 -0.00010
Cs1 0.00251 0.00199 -0.00116
Cs2 0.00024 -0.00311 0.00082
Cs3 -0.00126 -0.00009 0.00120
Cs4 -0.00058 -0.00200 0.00127
Tl1 0.00041 0.00064 0.00132
Tl2 -0.00360 0.01663 0.00098
Tl3 -0.00086 -0.00750 -0.00102
Tl4 -0.00057 0.00228 -0.00645

Tl2 moved by -0.00283 -0.00777 0.01252
Cl1 -0.00163 0.00209 0.00780
Cl2 0.00050 0.00011 -0.00158
Cl3 0.00224 -0.00218 -0.00140
Cl4 -0.00006 0.00169 -0.00243
Cl5 -0.00046 -0.00018 0.00117
Cl6 -0.00204 0.00216 -0.00259
Cl7 -0.00280 0.00340 0.00104
Cl8 0.00026 -0.00004 0.00002
Cl9 -0.00020 -0.00382 -0.00048
Cl10 0.00144 0.00627 0.00181
Cl11 -0.00063 -0.00040 -0.00067
Cl12 0.00034 -0.00083 -0.00063
Cl13 -0.00047 0.00089 0.00134
Cl14 -0.00060 -0.00169 0.00058
Cl15 0.00174 -0.00073 -0.00198
Cl16 -0.00351 -0.00116 -0.00161
Cl17 -0.00057 -0.00056 0.00117
Cl18 0.00238 -0.00028 0.00279
Cl19 -0.00023 -0.00049 -0.00153
Cl20 -0.00004 0.00040 -0.00070
Cl21 -0.00021 -0.00004 0.00033
Cl22 -0.00010 0.00055 -0.00123
Cl23 -0.00492 -0.00430 0.00320
Cl24 0.00003 -0.00395 -0.00230
Co1 0.00754 -0.00848 0.00333
Co2 -0.00150 0.00307 0.00213
Co3 0.00490 -0.00094 0.00171
Co4 -0.00048 0.00186 0.00011
Rb1 0.00069 -0.00021 -0.00076
Rb2 0.00096 0.00168 0.00072
Rb3 0.00043 0.00004 0.00044
Rb4 -0.00102 -0.00047 0.00010
Cs1 -0.00065 0.00250 -0.00140
Cs2 -0.00016 -0.00199 0.00052
Cs3 -0.00115 -0.00073 0.00209
Cs4 -0.00058 -0.00200 0.00154
Tl1 -0.00425 0.00067 0.00132
Tl2 0.00696 0.00885 -0.01586
Tl3 -0.00079 -0.00569 -0.00074
Tl4 -0.00138 0.00493 0.00264

Tl2 moved by 0.00283 0.00777 -0.01252
Cl1 0.00165 -0.00142 -0.00184
Cl2 -0.00095 -0.00143 0.00061
Cl3 -0.00001 -0.00015 0.00061
Cl4 0.00056 -0.00052 0.00204
Cl5 -0.00080 -0.00168 0.00197
Cl6 0.00220 0.00143 0.00165
Cl7 0.00134 -0.00063 -0.00099
Cl8 0.00102 -0.00010 0.00222
Cl9 -0.00093 0.00189 -0.00121
Cl10 -0.00014 0.00029 -0.00105
Cl11 0.00055 -0.00005 -0.00036
Cl12 -0.00009 -0.00203 -0.00109
Cl13 -0.00043 0.00030 0.00157
Cl14 -0.00342 -0.00207 -0.00133
Cl15 0.00053 -0.00219 -0.00234
Cl16 0.00460 0.00284 -0.00467
Cl17 -0.00062 0.00036 0.00336
Cl18 0.00211 0.00306 -0.00196
Cl19 0.00039 0.00148 -0.00029
Cl20 0.00002 0.00075 -0.00194
Cl21 -0.00027 -0.00072 -0.00082
Cl22 -0.00016 0.00095 -0.00065
Cl23 0.00555 0.00465 -0.00388
Cl24 -0.00011 0.00131 0.00231
Co1 -0.00488 0.00236 -0.00366
Co2 0.00039 0.00403 -0.00564
Co3 -0.00322 -0.00591 0.00102
Co4 -0.00006 0.00370 -0.00003
Rb1 0.00134 0.00031 0.00161
Rb2 -0.00096 -0.00139 0.00075
Rb3 0.00075 -0.00078 -0.00048
Rb4 0.00134 0.00283 -0.00296
Cs1 0.00106 0.00073 0.00051
Cs2 -0.00076 -0.00003 0.00063
Cs3 0.00057 0.00195 -0.00188
Cs4 -0.00196 -0.00080 -0.00053
Tl1 0.00051 -0.00143 0.00290
Tl2 -0.00600 -0.01126 0.01541
Tl3 -0.00004 0.00320 0.00159
Tl4 -0.00069 -0.00381 -0.00115

Tl3 moved by 0.01500 -0.00006 -0.00001
Cl1 -0.00091 -0.00016 0.00314
Cl2 -0.00047 -0.00113 -0.00096
Cl3 0.00097 -0.00150 -0.00011
Cl4 -0.00144 0.00089 0.00416
Cl5 0.00380 -0.00061 0.00184
Cl6 -0.00023 0.00125 -0.00100
Cl7 0.01308 0.00450 0.00419
Cl8 0.00115 0.00006 0.00098
Cl9 -0.00110 -0.00066 -0.00283
Cl10 0.01179 0.02292 0.00561
Cl11 0.00034 -0.00007 -0.00054
Cl12 0.01108 0.01847 0.00416
Cl13 -0.00205 0.00108 0.00609
Cl14 -0.00013 0.00227 -0.00033
Cl15 0.02188 0.00097 0.00163
Cl16 -0.00038 0.00043 -0.00286
Cl17 -0.00117 0.00030 -0.00007
Cl18 0.00393 0.00531 0.00063
Cl19 0.00011 0.00002 -0.00051
Cl20 -0.00505 0.00160 -0.00201
Cl21 0.00416 0.00029 -0.00133
Cl22 -0.00025 0.00099 -0.00152
Cl23 -0.00455 0.00117 -0.00112
Cl24 -0.00025 -0.00136 -0.00061
Co1 0.00876 -0.01612 -0.00802
Co2 -0.00020 0.00369 -0.00227
Co3 0.00118 -0.00319 0.00082
Co4 0.00694 -0.01133 -0.00751
Rb1 0.00310 0.00329 -0.00348
Rb2 -0.00153 -0.00098 0.00092
Rb3 0.00284 0.00260 -0.00355
Rb4 -0.00142 0.00049 -0.00209
Cs1 -0.00151 0.00021 -0.00026
Cs2 0.00288 0.00079 0.00527
Cs3 0.00262 0.00258 0.00520
Cs4 -0.00284 -0.00218 -0.00030
Tl1 -0.00076 0.00005 0.00251
Tl2 0.00154 -0.00060 0.00043
Tl3 -0.07495 -0.03646 -0.00907
Tl4 -0.00100 0.00015 0.00475

Tl3 moved by -0.01500 0.00006 0.00001
Cl1 0.00103 0.00071 0.00255
Cl2 0.00002 -0.00018 -0.00001
Cl3 0.00124 -0.00083 -0.00069
Cl4 0.00196 0.00027 -0.00460
Cl5 -0.00507 -0.00136 0.00176
Cl6 0.00035 0.00233 0.00009
Cl7 -0.01627 -0.00124 -0.00407
Cl8 0.00014 -0.00019 0.00124
Cl9 -0.00004 -0.00129 0.00122
Cl10 -0.01026 -0.01658 -0.00492
Cl11 -0.00042 -0.00039 -0.00047
Cl12 -0.01103 -0.02107 -0.00582
Cl13 0.00114 0.00011 -0.00311
Cl14 -0.00386 -0.00599 -0.00042
Cl15 -0.01747 -0.00436 -0.00600
Cl16 0.00150 0.00125 -0.00338
Cl17 -0.00003 -0.00049 0.00455
Cl18 0.00043 -0.00250 0.00010
Cl19 0.00007 0.00095 -0.00128
Cl20 0.00501 -0.00039 -0.00064
Cl21 -0.00462 -0.00093 0.00037
Cl22 0.00000 0.00053 -0.00035
Cl23 0.00545 -0.00031 0.00014
Cl24 0.00015 -0.00133 0.00062
Co1 -0.00628 0.01021 0.00775
Co2 -0.00089 0.00338 -0.00123
Co3 0.00054 -0.00360 0.00183
Co4 -0.00741 0.01674 0.00750
Rb1 -0.00109 -0.00317 0.00428
Rb2 0.00151 0.00131 0.00057
Rb3 -0.00164 -0.00337 0.00356
Rb4 0.00169 0.00188 -0.00075
Cs1 0.00196 0.00298 -0.00065
Cs2 -0.00377 -0.00284 -0.00418
Cs3 -0.00322 -0.00133 -0.00493
Cs4 0.00034 -0.00065 0.00129
Tl1 -0.00297 -0.00086 0.00174
Tl2 -0.00081 -0.00226 -0.00027
Tl3 0.07370 0.03387 0.00989
Tl4 -0.00106 0.00103 -0.00329

Tl3 moved by -0.00460 0.01428 -0.00003
Cl1 -0.00134 -0.00124 0.00437
Cl2 -0.00086 -0.00103 -0.00093
Cl3 0.00133 -0.00130 0.00023
Cl4 0.00138 0.00088 -0.00334
Cl5 -0.00142 0.00772 -0.01507
Cl6 -0.00089 0.00124 -0.00119
Cl7 -0.00808 0.00389 -0.00152
Cl8 0.00001 -0.00047 0.00231
Cl9 0.00014 -0.00192 0.00022
Cl10 0.01631 0.05673 0.01289
Cl11 -0.00082 -0.00049 0.00069
Cl12 0.01730 0.05381 0.01135
Cl13 0.00063 0.00089 -0.00178
Cl14 -0.00036 -0.00567 -0.00026
Cl15 -0.00647 0.00110 -0.00338
Cl16 -0.00097 -0.00070 -0.00179
Cl17 0.00013 -0.00094 0.00348
Cl18 0.00329 -0.00220 0.00041
Cl19 0.00037 0.00023 -0.00034
Cl20 0.00054 -0.00099 -0.00035
Cl21 -0.00090 0.00927 -0.01855
Cl22 -0.00004 0.00014 -0.00082
Cl23 0.00102 -0.00132 0.00052
Cl24 0.00018 -0.00185 0.00018
Co1 -0.00316 0.00321 0.00426
Co2 -0.00031 0.00471 -0.00389
Co3 0.00131 -0.00228 -0.00062
Co4 -0.00477 0.00830 0.00403
Rb1 0.00296 -0.00193 -0.00023
Rb2 -0.00115 0.00467 -0.00283
Rb3 0.00236 -0.00248 -0.00044
Rb4 -0.00067 0.00065 0.00322
Cs1 -0.00120 0.00671 -0.00429
Cs2 -0.00040 -0.00468 0.00067
Cs3 -0.00020 -0.00305 0.00031
Cs4 -0.00211 -0.00176 0.00533
Tl1 -0.00126 0.00511 0.00138
Tl2 0.00145 0.00503 -0.00058
Tl3 -0.01162 -0.13967 0.00819
Tl4 -0.00174 0.00171 -0.00187

Tl3 moved by 0.00460 -0.01428 0.00003
Cl1 0.00147 0.00181 0.00131
Cl2 0.00040 -0.00028 -0.00006
Cl3 0.00088 -0.00102 -0.00101
Cl4 -0.00085 0.00028 0.00294
Cl5 0.00021 -0.00983 0.01832
Cl6 0.00102 0.00234 0.00029
Cl7 0.00615 -0.00108 0.00160
Cl8 0.00127 0.00034 -0.00010
Cl9 -0.00128 -0.00001 -0.00185
Cl10 -0.01640 -0.05309 -0.01315
Cl11 0.00074 0.00002 -0.00169
Cl12 -0.01566 -0.05380 -0.01215
Cl13 -0.00153 0.00029 0.00471
Cl14 -0.00368 0.00192 -0.00048
Cl15 0.00914 -0.00403 -0.00096
Cl16 0.00208 0.00236 -0.00445
Cl17 -0.00133 0.00073 0.00103
Cl18 0.00111 0.00505 0.00032
Cl19 -0.00020 0.00074 -0.00146
Cl20 -0.00055 0.00214 -0.00229
Cl21 0.00036 -0.00977 0.01802
Cl22 -0.00021 0.00137 -0.00106
Cl23 -0.00015 0.00223 -0.00150
Cl24 -0.00027 -0.00083 -0.00016
Co1 0.00569 -0.00927 -0.00461
Co2 -0.00077 0.00235 0.00040
Co3 0.00041 -0.00451 0.00326
Co4 0.00426 -0.00271 -0.00397
Rb1 -0.00096 0.00201 0.00107
Rb2 0.00115 -0.00439 0.00436
Rb3 -0.00116 0.00175 0.00040
Rb4 0.00097 0.00170 -0.00610
Cs1 0.00162 -0.00346 0.00334
Cs2 -0.00049 0.00265 0.00047
Cs3 -0.00040 0.00426 -0.00010
Cs4 -0.00041 -0.00106 -0.00430
Tl1 -0.00247 -0.00589 0.00287
Tl2 -0.00072 -0.00793 0.00075
Tl3 0.01088 0.13715 -0.00732
Tl4 -0.00032 -0.00053 0.00333

Tl3 moved by -0.00283 -0.00777 0.01252
Cl1 0.00110 0.00173 0.00171
Cl2 -0.00086 -0.00159 -0.00155
Cl3 -0.00052 0.00069 -0.00246
Cl4 0.00060 -0.00039 -0.00027
Cl5 -0.00226 -0.02031 0.07296
Cl6 -0.00033 0.00096 -0.00108
Cl7 -0.00227 -0.00053 0.00246
Cl8 0.00183 0.00048 -0.00239
Cl9 -0.00118 0.00002 -0.00115
Cl10 -0.00735 -0.02022 -0.00084
Cl11 0.00106 0.00001 -0.00392
Cl12 -0.00813 -0.02528 -0.00158
Cl13 0.00016 -0.00044 0.00143
Cl14 -0.00309 -0.00158 0.00022
Cl15 -0.00155 -0.00328 0.00018
Cl16 0.00152 0.00206 -0.00420
Cl17 -0.00135 0.00087 0.00201
Cl18 0.00135 0.00156 0.00077
Cl19 -0.00166 0.00225 -0.00325
Cl20 0.00135 0.00064 -0.00095
Cl21 -0.00240 -0.02312 0.07843
Cl22 -0.00059 0.00120 -0.00148
Cl23 0.00178 0.00059 -0.00022
Cl24 -0.00054 -0.00088 -0.00057
Co1 0.00035 -0.00125 0.00025
Co2 0.00007 0.00260 0.00292
Co3 0.00139 -0.00386 0.00557
Co4 -0.00112 0.00503 0.00016
Rb1 -0.00501 -0.00242 0.00242
Rb2 0.00157 -0.00596 0.00192
Rb3 -0.00543 -0.00235 0.00189
Rb4 0.00009 0.00588 -0.00046
Cs1 0.00191 -0.00444 0.00066
Cs2 0.00299 0.00175 0.00016
Cs3 0.00311 0.00367 -0.00024
Cs4 -0.00126 0.00316 0.00128
Tl1 -0.00227 -0.00252 0.00220
Tl2 -0.00012 -0.00383 0.00018
Tl3 0.02423 0.09081 -0.15548
Tl4 0.00284 -0.00171 0.00231

Tl3 moved by 0.00283 0.00777 -0.01252
Cl1 -0.00096 -0.00116 0.00400
Cl2 0.00041 0.00029 0.00058
Cl3 0.00276 -0.00302 0.00169
Cl4 -0.00008 0.00154 -0.00010
Cl5 0.00082 0.01935 -0.07482
Cl6 0.00044 0.00260 0.00016
Cl7 0.00099 0.00328 -0.00243
Cl8 -0.00055 -0.00060 0.00464
Cl9 0.00004 -0.00196 -0.00050
Cl10 0.00862 0.02663 0.00122
Cl11 -0.00114 -0.00048 0.00288
Cl12 0.00844 0.02262 0.00024
Cl13 -0.00106 0.00163 0.00147
Cl14 -0.00091 -0.00221 -0.00097
Cl15 0.00364 0.00034 -0.00449
Cl16 -0.00041 -0.00040 -0.00206
Cl17 0.00016 -0.00108 0.00252
Cl18 0.00303 0.00132 -0.00003
Cl19 0.00181 -0.00127 0.00143
Cl20 -0.00136 0.00051 -0.00170
Cl21 0.00202 0.02128 -0.07371
Cl22 0.00033 0.00031 -0.00039
Cl23 -0.00091 0.00033 -0.00076
Cl24 0.00045 -0.00181 0.00058
Co1 0.00223 -0.00485 -0.00065
Co2 -0.00117 0.00446 -0.00646
Co3 0.00034 -0.00291 -0.00288
Co4 0.00056 0.00058 -0.00005
Rb1 0.00710 0.00253 -0.00157
Rb2 -0.00155 0.00621 -0.00045
Rb3 0.00656 0.00160 -0.00192
Rb4 0.00022 -0.00356 -0.00239
Cs1 -0.00150 0.00770 -0.00155
Cs2 -0.00391 -0.00380 0.00102
Cs3 -0.00369 -0.00243 0.00043
Cs4 -0.00127 -0.00595 -0.00028
Tl1 -0.00147 0.00173 0.00203
Tl2 0.00086 0.00094 0.00000
Tl3 -0.02500 -0.09315 0.15612
Tl4 -0.00489 0.00289 -0.00085

Tl4 moved by 0.01500 -0.00006 -0.00001
Cl1 -0.00094 0.00084 0.00746
Cl2 0.00190 0.00338 -0.00011
Cl3 0.02094 -0.00003 0.00454
Cl4 -0.00030 0.00001 0.00046
Cl5 -0.00120 -0.00041 -0.00064
Cl6 0.00252 0.00574 0.00006
Cl7 -0.00092 0.00110 0.00037
Cl8 -0.00502 0.00070 0.00046
Cl9 0.00372 -0.00024 -0.00196
Cl10 0.00061 0.00330 -0.00024
Cl11 -0.00578 0.00077 -0.00107
Cl12 0.00005 -0.00113 -0.00153
Cl13 -0.00097 0.00009 0.00196
Cl14 -0.00216 -0.00246 -0.00062
Cl15 0.00098 -0.00181 -0.00185
Cl16 -0.00031 0.00144 0.00149
Cl17 0.00380 0.00022 0.00276
Cl18 0.00198 0.00094 0.00004
Cl19 0.02024 0.00175 0.00453
Cl20 0.00050 0.00070 -0.00152
Cl21 -0.00073 0.00017 -0.00258
Cl22 0.01285 0.02556 0.00533
Cl23 0.00089 0.00062 -0.00064
Cl24 0.01312 0.02373 0.00623
Co1 0.00161 -0.00275 -0.00106
Co2 0.00721 -0.00969 -0.01030
Co3 0.00780 -0.01657 -0.00761
Co4 0.00007 0.00312 -0.00066
Rb1 0.00377 0.00335 -0.00339
Rb2 0.00269 0.00198 0.00525
Rb3 0.00336 0.00296 -0.00394
Rb4 0.00055 0.00207 -0.00087
Cs1 0.00303 0.00328 0.00425
Cs2 -0.00236 -0.00238 0.00084
Cs3 -0.00230 -0.00096 0.00031
Cs4 -0.00090 -0.00076 0.00105
Tl1 -0.00336 -0.00119 0.00070
Tl2 -0.00114 -0.00245 -0.00131
Tl3 -0.00039 -0.00198 0.00463
Tl4 -0.08543 -0.04303 -0.01084

Tl4 moved by -0.01500 0.00006 0.00001
Cl1 0.00106 -0.00027 -0.00170
Cl2 -0.00233 -0.00463 -0.00085
Cl3 -0.01668 -0.00291 -0.00536
Cl4 0.00083 0.00115 -0.00085
Cl5 -0.00006 -0.00143 0.00375
Cl6 -0.00242 -0.00223 -0.00098
Cl7 -0.00049 0.00164 -0.00031
Cl8 0.00627 -0.00079 0.00177
Cl9 -0.00483 -0.00159 -0.00012
Cl10 0.00070 0.00325 0.00100
Cl11 0.00574 -0.00128 0.00005
Cl12 0.00020 -0.00173 -0.00021
Cl13 0.00006 0.00109 0.00096
Cl14 -0.00185 -0.00132 -0.00013
Cl15 0.00126 -0.00110 -0.00248
Cl16 0.00143 0.00021 -0.00780
Cl17 -0.00499 -0.00054 0.00218
Cl18 0.00241 0.00193 0.00069
Cl19 -0.02227 -0.00015 -0.00634
Cl20 -0.00050 0.00045 -0.00114
Cl21 0.00025 -0.00095 0.00213
Cl22 -0.01289 -0.02444 -0.00730
Cl23 -0.00003 0.00030 -0.00032
Cl24 -0.01341 -0.02599 -0.00611
Co1 0.00095 -0.00331 0.00068
Co2 -0.00822 0.01662 0.00667
Co3 -0.00616 0.00992 0.01039
Co4 -0.00061 0.00245 0.00075
Rb1 -0.00173 -0.00330 0.00430
Rb2 -0.00267 -0.00170 -0.00382
Rb3 -0.00219 -0.00366 0.00384
Rb4 -0.00025 0.00024 -0.00199
Cs1 -0.00263 -0.00004 -0.00511
Cs2 0.00141 0.00038 0.00031
Cs3 0.00176 0.00216 -0.00011
Cs4 -0.00163 -0.00202 -0.00005
Tl1 -0.00042 0.00047 0.00357
Tl2 0.00191 -0.00051 0.00146
Tl3 -0.00044 -0.00051 -0.00377
Tl4 0.08348 0.04416 0.01232

Tl4 moved by -0.00460 0.01428 -0.00003
Cl1 0.00085 0.00032 -0.00081
Cl2 0.00054 -0.00441 -0.00093
Cl3 -0.00783 0.00193 -0.00239
Cl4 -0.00106 -0.00124 0.00187
Cl5 -0.00012 -0.00142 0.00326
Cl6 0.00105 -0.00195 -0.00107
Cl7 -0.00062 0.00137 0.00077
Cl8 0.00127 -0.00056 0.00127
Cl9 -0.00123 0.00679 -0.01401
Cl10 0.00091 0.00277 0.00062
Cl11 0.00080 -0.00094 -0.00031
Cl12 0.00040 -0.00184 -0.00064
Cl13 -0.00161 -0.00107 0.00321
Cl14 -0.00285 -0.00197 -0.00101
Cl15 0.00117 -0.00140 -0.00142
Cl16 0.00130 0.00087 -0.00676
Cl17 -0.00159 0.00719 -0.00992
Cl18 0.00118 0.00099 -0.00045
Cl19 -0.01001 0.00397 -0.00296
Cl20 -0.00056 0.00083 -0.00045
Cl21 0.00027 -0.00100 0.00135
Cl22 0.01981 0.05781 0.01139
Cl23 -0.00011 0.00060 0.00052
Cl24 0.02142 0.05695 0.01268
Co1 0.00185 -0.00183 -0.00228
Co2 -0.00447 0.00951 0.00341
Co3 -0.00317 0.00233 0.00668
Co4 0.00017 0.00374 -0.00194
Rb1 0.00287 -0.00229 -0.00056
Rb2 0.00041 -0.00344 0.00116
Rb3 0.00242 -0.00280 -0.00104
Rb4 0.00051 0.00601 -0.00114
Cs1 0.00042 -0.00199 -0.00007
Cs2 -0.00182 0.00386 -0.00337
Cs3 -0.00173 0.00562 -0.00405
Cs4 -0.00086 0.00364 0.00083
Tl1 -0.00207 -0.00207 0.00613
Tl2 0.00010 -0.00308 0.00413
Tl3 -0.00084 -0.00004 -0.00297
Tl4 -0.01721 -0.14177 0.00129

Tl4 moved by 0.00460 -0.01428 0.00003
Cl1 -0.00073 0.00024 0.00652
Cl2 -0.00101 0.00311 -0.00003
Cl3 0.01062 -0.00431 0.00157
Cl4 0.00157 0.00239 -0.00225
Cl5 -0.00115 -0.00043 -0.00012
Cl6 -0.00091 0.00550 0.00015
Cl7 -0.00080 0.00138 -0.00072
Cl8 0.00001 0.00043 0.00097
Cl9 0.00005 -0.00849 0.01218
Cl10 0.00039 0.00377 0.00014
Cl11 -0.00087 0.00048 -0.00071
Cl12 -0.00015 -0.00101 -0.00109
Cl13 0.00071 0.00226 -0.00030
Cl14 -0.00116 -0.00181 0.00025
Cl15 0.00108 -0.00152 -0.00291
Cl16 -0.00018 0.00080 0.00050
Cl17 0.00044 -0.00764 0.01463
Cl18 0.00321 0.00188 0.00119
Cl19 0.00961 -0.00296 0.00118
Cl20 0.00055 0.00032 -0.00221
Cl21 -0.00074 0.00024 -0.00183
Cl22 -0.02166 -0.05917 -0.01417
Cl23 0.00098 0.00031 -0.00147
Cl24 -0.01994 -0.05687 -0.01179
Co1 0.00071 -0.00424 0.00189
Co2 0.00341 -0.00243 -0.00694
Co3 0.00484 -0.00912 -0.00399
Co4 -0.00072 0.00183 0.00204
Rb1 -0.00082 0.00239 0.00143
Rb2 -0.00039 0.00374 0.00032
Rb3 -0.00126 0.00206 0.00099
Rb4 -0.00020 -0.00366 -0.00171
Cs1 -0.00003 0.00520 -0.00083
Cs2 0.00091 -0.00591 0.00457
Cs3 0.00115 -0.00437 0.00421
Cs4 -0.00168 -0.00645 0.00017
Tl1 -0.00168 0.00134 -0.00188
Tl2 0.00065 0.00014 -0.00396
Tl3 0.00001 -0.00245 0.00383
Tl4 0.01516 0.14307 0.00020

Tl4 moved by -0.00283 -0.00777 0.01252
Cl1 0.00127 -0.00057 0.00195
Cl2 -0.00098 -0.00017 0.00017
Cl3 -0.00045 -0.00281 0.00184
Cl4 0.00118 0.00211 -0.00167
Cl5 -0.00116 -0.00034 0.00117
Cl6 -0.00087 0.00226 0.00027
Cl7 -0.00211 0.00307 -0.00201
Cl8 0.00206 -0.00021 0.00161
Cl9 -0.00286 -0.01986 0.06981
Cl10 -0.00001 0.00320 -0.00021
Cl11 0.00129 -0.00038 -0.00001
Cl12 -0.00052 -0.00130 -0.00146
Cl13 0.00041 0.00208 0.00001
Cl14 -0.00264 -0.00285 -0.00160
Cl15 -0.00033 0.00025 -0.00424
Cl16 0.00168 -0.00016 -0.00407
Cl17 -0.00136 -0.01750 0.06683
Cl18 0.00170 0.00075 -0.00043
Cl19 -0.00148 -0.00106 0.00146
Cl20 0.00131 0.00063 -0.00459
Cl21 -0.00089 0.00031 -0.00074
Cl22 -0.01028 -0.02624 -0.00376
Cl23 0.00168 0.00049 -0.00389
Cl24 -0.01023 -0.02749 -0.00228
Co1 0.00174 -0.00406 0.00442
Co2 -0.00173 0.00484 -0.00138
Co3 -0.00011 -0.00206 0.00146
Co4 0.00010 0.00174 0.00484
Rb1 -0.00508 -0.00224 0.00226
Rb2 0.00315 0.00308 0.00013
Rb3 -0.00546 -0.00252 0.00188
Rb4 0.00013 -0.00095 -0.00159
Cs1 0.00350 0.00459 -0.00083
Cs2 0.00126 -0.00718 0.00192
Cs3 0.00145 -0.00563 0.00149
Cs4 -0.00127 -0.00348 0.00030
Tl1 -0.00409 0.00629 0.00528
Tl2 -0.00132 0.00527 0.00314
Tl3 0.00316 -0.00283 0.00239
Tl4 0.02815 0.09093 -0.13984

Tl4 moved by 0.00283 0.00777 -0.01252
Cl1 -0.00114 0.00114 0.00371
Cl2 0.00053 -0.00115 -0.00114
Cl3 0.00249 0.00049 -0.00262
Cl4 -0.00066 -0.00097 0.00126
Cl5 -0.00010 -0.00151 0.00199
Cl6 0.00099 0.00132 -0.00117
Cl7 0.00066 -0.00031 0.00204
Cl8 -0.00078 0.00007 0.00062
Cl9 0.00177 0.01726 -0.06669
Cl10 0.00131 0.00334 0.00097
Cl11 -0.00137 -0.00008 -0.00101
Cl12 0.00078 -0.00155 -0.00027
Cl13 -0.00131 -0.00088 0.00293
Cl14 -0.00136 -0.00091 0.00086
Cl15 0.00260 -0.00318 -0.00006
Cl16 -0.00057 0.00182 -0.00215
Cl17 0.00001 0.01787 -0.06694
Cl18 0.00268 0.00211 0.00115
Cl19 0.00184 0.00202 -0.00327
Cl20 -0.00132 0.00053 0.00195
Cl21 0.00041 -0.00107 0.00024
Cl22 0.00995 0.02753 0.00143
Cl23 -0.00081 0.00041 0.00290
Cl24 0.01021 0.02502 0.00274
Co1 0.00083 -0.00200 -0.00476
Co2 0.00062 0.00227 -0.00209
Co3 0.00184 -0.00476 0.00117
Co4 -0.00066 0.00383 -0.00479
Rb1 0.00705 0.00231 -0.00140
Rb2 -0.00315 -0.00280 0.00138
Rb3 0.00670 0.00180 -0.00192
Rb4 0.00018 0.00327 -0.00127
Cs1 -0.00307 -0.00135 -0.00010
Cs2 -0.00216 0.00511 -0.00078
Cs3 -0.00204 0.00690 -0.00127
Cs4 -0.00126 0.00069 0.00072
Tl1 0.00036 -0.00708 -0.00104
Tl2 0.00206 -0.00816 -0.00296
Tl3 -0.00399 0.00034 -0.00152
Tl4 -0.03012 -0.08966 0.14118
```

### The stretched cell

Its vectors, as rows in Å, are:

```
10.5069  -0.0107   0.0096
-3.6526  11.3525  -0.0152
-2.3136  -6.2979  10.1953
```

It returned this stress in GPa, positive in tension:

```
 0.1745  -0.0003  -0.0008
-0.0003   0.1810   0.0001
-0.0008   0.0001   0.1812
```

So its pressure is -0.1802 GPa from the relaxed cell's 0.0013, at a volume +1.20% from it. The largest force left on an atom is 4.1 meV/Å. Its displaced cells returned these forces in eV/Å, with the shifts in Å:

```
at rest
Cl1 0.00008 0.00017 0.00268
Cl2 -0.00027 -0.00099 -0.00039
Cl3 0.00098 -0.00141 -0.00067
Cl4 0.00021 0.00070 -0.00001
Cl5 -0.00070 -0.00084 0.00148
Cl6 0.00004 0.00213 -0.00058
Cl7 -0.00062 0.00159 0.00033
Cl8 0.00081 0.00012 0.00118
Cl9 -0.00055 -0.00101 -0.00069
Cl10 0.00056 0.00310 0.00037
Cl11 -0.00019 -0.00051 -0.00044
Cl12 0.00021 -0.00125 -0.00088
Cl13 -0.00047 0.00039 0.00123
Cl14 -0.00182 -0.00206 -0.00031
Cl15 0.00104 -0.00170 -0.00251
Cl16 0.00071 0.00096 -0.00293
Cl17 -0.00064 -0.00005 0.00212
Cl18 0.00203 0.00161 0.00027
Cl19 0.00024 0.00077 -0.00066
Cl20 0.00021 0.00093 -0.00123
Cl21 -0.00017 -0.00044 -0.00013
Cl22 -0.00019 0.00065 -0.00094
Cl23 0.00031 0.00023 -0.00067
Cl24 0.00000 -0.00122 0.00003
Co1 0.00149 -0.00318 -0.00032
Co2 -0.00075 0.00369 -0.00161
Co3 0.00089 -0.00365 0.00104
Co4 -0.00059 0.00292 0.00032
Rb1 0.00102 0.00004 0.00044
Rb2 0.00000 0.00019 0.00077
Rb3 0.00058 -0.00036 -0.00001
Rb4 -0.00010 0.00107 -0.00138
Cs1 0.00024 0.00155 -0.00048
Cs2 -0.00052 -0.00099 0.00061
Cs3 -0.00027 0.00059 0.00008
Cs4 -0.00094 -0.00128 0.00051
Tl1 -0.00186 -0.00034 0.00216
Tl2 0.00044 -0.00146 0.00008
Tl3 -0.00039 -0.00127 0.00035
Tl4 -0.00102 0.00057 0.00075

Cl1 moved by 0.01500 -0.00002 0.00001
Cl1 -0.02764 -0.00088 0.00929
Cl2 -0.00079 0.00111 -0.00220
Cl3 0.00104 -0.00292 -0.00496
Cl4 0.00021 0.00043 0.00010
Cl5 -0.00065 -0.00055 0.00163
Cl6 -0.00016 0.00239 -0.00079
Cl7 -0.00064 0.00145 0.00027
Cl8 0.00250 -0.00224 0.00722
Cl9 -0.00012 -0.00194 -0.00151
Cl10 0.00127 0.00457 -0.00076
Cl11 -0.00025 -0.00048 -0.00026
Cl12 0.00061 0.00002 -0.00063
Cl13 -0.00026 0.00002 0.00188
Cl14 0.00072 -0.00395 0.00167
Cl15 0.00145 -0.00201 -0.00261
Cl16 -0.00091 0.00110 -0.00156
Cl17 -0.00011 -0.00054 0.00127
Cl18 0.00351 0.00083 -0.00008
Cl19 0.00043 0.00098 -0.00041
Cl20 0.00203 -0.00141 0.00111
Cl21 -0.00001 0.00029 -0.00048
Cl22 0.00023 0.00043 -0.00143
Cl23 -0.00013 -0.00027 -0.00068
Cl24 0.00018 -0.00152 -0.00050
Co1 0.00151 -0.00225 -0.00031
Co2 0.00708 0.00675 -0.00924
Co3 0.00128 -0.00365 0.00052
Co4 -0.00107 0.00413 -0.00017
Rb1 0.00093 -0.00005 0.00009
Rb2 0.00245 0.00070 0.00175
Rb3 0.00197 -0.00180 -0.00051
Rb4 -0.00007 0.00138 -0.00149
Cs1 -0.00032 0.00115 -0.00081
Cs2 -0.00038 -0.00090 0.00077
Cs3 -0.00024 0.00050 0.00007
Cs4 -0.00136 -0.00152 0.00059
Tl1 0.00676 0.00368 0.00151
Tl2 0.00233 -0.00105 -0.00088
Tl3 -0.00135 -0.00296 0.00029
Tl4 -0.00204 0.00101 0.00226

Cl1 moved by -0.01500 0.00002 -0.00001
Cl1 0.02797 0.00112 -0.00341
Cl2 0.00027 -0.00304 0.00141
Cl3 0.00098 0.00009 0.00360
Cl4 0.00020 0.00097 -0.00011
Cl5 -0.00075 -0.00113 0.00131
Cl6 0.00024 0.00189 -0.00037
Cl7 -0.00060 0.00172 0.00039
Cl8 -0.00093 0.00246 -0.00482
Cl9 -0.00096 -0.00008 0.00012
Cl10 -0.00016 0.00166 0.00149
Cl11 -0.00014 -0.00054 -0.00062
Cl12 -0.00020 -0.00253 -0.00113
Cl13 -0.00067 0.00077 0.00057
Cl14 -0.00440 -0.00012 -0.00233
Cl15 0.00063 -0.00138 -0.00240
Cl16 0.00234 0.00082 -0.00431
Cl17 -0.00117 0.00045 0.00299
Cl18 0.00055 0.00235 0.00062
Cl19 0.00004 0.00056 -0.00090
Cl20 -0.00162 0.00331 -0.00361
Cl21 -0.00034 -0.00117 0.00022
Cl22 -0.00060 0.00087 -0.00043
Cl23 0.00074 0.00076 -0.00066
Cl24 -0.00018 -0.00092 0.00056
Co1 0.00150 -0.00410 -0.00033
Co2 -0.00845 0.00076 0.00570
Co3 0.00051 -0.00365 0.00157
Co4 -0.00013 0.00167 0.00082
Rb1 0.00110 0.00013 0.00080
Rb2 -0.00207 -0.00023 -0.00016
Rb3 -0.00080 0.00110 0.00048
Rb4 -0.00012 0.00075 -0.00124
Cs1 0.00081 0.00198 -0.00012
Cs2 -0.00066 -0.00109 0.00047
Cs3 -0.00030 0.00068 0.00009
Cs4 -0.00052 -0.00105 0.00042
Tl1 -0.01117 -0.00456 0.00268
Tl2 -0.00146 -0.00186 0.00100
Tl3 0.00058 0.00043 0.00043
Tl4 -0.00005 0.00015 -0.00078

Cl1 moved by -0.00459 0.01428 -0.00002
Cl1 0.00769 -0.03089 0.02797
Cl2 0.00224 0.00096 -0.00322
Cl3 -0.00056 -0.00178 0.00339
Cl4 -0.00004 0.00164 -0.00013
Cl5 -0.00064 -0.00063 0.00108
Cl6 0.00042 0.00232 -0.00057
Cl7 -0.00091 0.00222 0.00025
Cl8 -0.00202 -0.00031 -0.00370
Cl9 -0.00084 -0.00054 -0.00013
Cl10 0.00140 0.00422 -0.00088
Cl11 0.00015 -0.00038 -0.00011
Cl12 0.00022 -0.00114 -0.00091
Cl13 -0.00072 0.00070 0.00059
Cl14 -0.00221 -0.00220 -0.00039
Cl15 0.00100 -0.00139 -0.00248
Cl16 0.00135 0.00087 -0.00312
Cl17 -0.00105 -0.00026 0.00253
Cl18 0.00113 0.00200 0.00054
Cl19 0.00022 0.00072 -0.00051
Cl20 -0.00350 0.00268 -0.00410
Cl21 0.00022 -0.00002 -0.00034
Cl22 -0.00036 0.00029 -0.00082
Cl23 -0.00033 0.00263 0.00039
Cl24 -0.00020 -0.00094 0.00057
Co1 0.00263 -0.00459 -0.00012
Co2 -0.00050 0.02027 -0.02577
Co3 0.00033 -0.00374 0.00077
Co4 0.00072 0.00276 0.00070
Rb1 0.00100 0.00002 0.00059
Rb2 -0.00084 0.00102 0.00047
Rb3 -0.00075 0.00386 0.00128
Rb4 0.00009 0.00073 -0.00088
Cs1 0.00044 0.00154 -0.00067
Cs2 -0.00066 -0.00108 0.00119
Cs3 -0.00035 -0.00018 -0.00003
Cs4 -0.00104 -0.00160 0.00050
Tl1 -0.00160 0.00114 0.00236
Tl2 -0.00142 0.00080 0.00321
Tl3 -0.00050 -0.00235 0.00095
Tl4 -0.00020 0.00065 -0.00045

Cl1 moved by 0.00459 -0.01428 0.00002
Cl1 -0.00729 0.03057 -0.02293
Cl2 -0.00281 -0.00291 0.00246
Cl3 0.00253 -0.00106 -0.00474
Cl4 0.00046 -0.00022 0.00011
Cl5 -0.00076 -0.00104 0.00187
Cl6 -0.00034 0.00195 -0.00059
Cl7 -0.00032 0.00096 0.00041
Cl8 0.00364 0.00058 0.00609
Cl9 -0.00025 -0.00147 -0.00125
Cl10 -0.00026 0.00200 0.00160
Cl11 -0.00053 -0.00064 -0.00076
Cl12 0.00020 -0.00134 -0.00084
Cl13 -0.00022 0.00009 0.00186
Cl14 -0.00143 -0.00193 -0.00021
Cl15 0.00107 -0.00201 -0.00254
Cl16 0.00007 0.00105 -0.00273
Cl17 -0.00025 0.00016 0.00171
Cl18 0.00294 0.00121 0.00001
Cl19 0.00025 0.00082 -0.00080
Cl20 0.00383 -0.00078 0.00156
Cl21 -0.00055 -0.00086 0.00007
Cl22 -0.00001 0.00101 -0.00106
Cl23 0.00095 -0.00223 -0.00178
Cl24 0.00019 -0.00150 -0.00050
Co1 0.00035 -0.00178 -0.00051
Co2 -0.00115 -0.01266 0.02293
Co3 0.00145 -0.00355 0.00131
Co4 -0.00188 0.00308 -0.00006
Rb1 0.00103 0.00006 0.00030
Rb2 0.00081 -0.00063 0.00107
Rb3 0.00181 -0.00420 -0.00118
Rb4 -0.00028 0.00141 -0.00187
Cs1 0.00004 0.00157 -0.00029
Cs2 -0.00037 -0.00091 0.00005
Cs3 -0.00019 0.00136 0.00020
Cs4 -0.00084 -0.00097 0.00053
Tl1 -0.00206 -0.00177 0.00195
Tl2 0.00231 -0.00371 -0.00315
Tl3 -0.00029 -0.00020 -0.00023
Tl4 -0.00186 0.00051 0.00194

Cl1 moved by -0.00284 -0.00774 0.01253
Cl1 0.01151 0.04227 -0.10250
Cl2 -0.00410 -0.00734 0.00381
Cl3 -0.00531 0.00399 0.00730
Cl4 0.00042 0.00026 -0.00059
Cl5 -0.00077 -0.00157 0.00314
Cl6 -0.00007 0.00125 0.00026
Cl7 -0.00056 0.00139 0.00037
Cl8 0.00774 -0.00197 0.00810
Cl9 -0.00151 0.00115 0.00176
Cl10 -0.00135 -0.00066 0.00229
Cl11 0.00003 -0.00045 -0.00033
Cl12 0.00021 -0.00124 -0.00085
Cl13 -0.00011 -0.00008 0.00236
Cl14 -0.00236 -0.00174 -0.00058
Cl15 0.00112 -0.00203 -0.00257
Cl16 0.00211 0.00117 -0.00246
Cl17 -0.00093 0.00012 0.00125
Cl18 0.00160 0.00222 -0.00054
Cl19 0.00025 0.00110 -0.00050
Cl20 0.00466 -0.00110 0.00130
Cl21 -0.00042 -0.00086 -0.00060
Cl22 -0.00037 0.00118 -0.00091
Cl23 0.00056 0.00063 -0.00168
Cl24 -0.00054 -0.00036 0.00101
Co1 0.00120 -0.00345 0.00065
Co2 -0.00844 -0.02877 0.07619
Co3 0.00073 -0.00345 0.00003
Co4 -0.00201 0.00318 -0.00049
Rb1 0.00057 -0.00049 -0.00050
Rb2 0.00000 -0.00043 0.00220
Rb3 0.00041 -0.00127 0.00102
Rb4 -0.00022 0.00218 -0.00270
Cs1 0.00051 0.00097 -0.00127
Cs2 -0.00010 -0.00059 -0.00081
Cs3 -0.00023 0.00156 0.00058
Cs4 -0.00062 -0.00074 0.00075
Tl1 -0.00545 -0.00220 0.00368
Tl2 -0.00114 -0.00359 0.00234
Tl3 0.00025 0.00127 -0.00019
Tl4 0.00271 -0.00152 -0.00034

Cl1 moved by 0.00284 0.00774 -0.01253
Cl1 -0.01095 -0.03972 0.10173
Cl2 0.00351 0.00530 -0.00454
Cl3 0.00723 -0.00676 -0.00858
Cl4 0.00000 0.00115 0.00057
Cl5 -0.00062 -0.00010 -0.00020
Cl6 0.00014 0.00302 -0.00142
Cl7 -0.00067 0.00179 0.00029
Cl8 -0.00606 0.00221 -0.00571
Cl9 0.00042 -0.00320 -0.00317
Cl10 0.00253 0.00696 -0.00161
Cl11 -0.00042 -0.00057 -0.00055
Cl12 0.00022 -0.00125 -0.00091
Cl13 -0.00084 0.00087 0.00009
Cl14 -0.00127 -0.00239 -0.00002
Cl15 0.00095 -0.00138 -0.00244
Cl16 -0.00071 0.00074 -0.00340
Cl17 -0.00035 -0.00022 0.00298
Cl18 0.00246 0.00100 0.00110
Cl19 0.00022 0.00044 -0.00082
Cl20 -0.00434 0.00301 -0.00380
Cl21 0.00007 -0.00002 0.00034
Cl22 0.00000 0.00011 -0.00097
Cl23 0.00004 -0.00016 0.00036
Cl24 0.00053 -0.00207 -0.00096
Co1 0.00179 -0.00293 -0.00130
Co2 0.00649 0.03386 -0.07315
Co3 0.00107 -0.00384 0.00206
Co4 0.00083 0.00267 0.00112
Rb1 0.00146 0.00056 0.00139
Rb2 -0.00001 0.00081 -0.00066
Rb3 0.00074 0.00057 -0.00104
Rb4 0.00002 -0.00005 -0.00005
Cs1 -0.00004 0.00214 0.00031
Cs2 -0.00094 -0.00140 0.00203
Cs3 -0.00031 -0.00037 -0.00041
Cs4 -0.00125 -0.00183 0.00028
Tl1 0.00174 0.00156 0.00059
Tl2 0.00208 0.00064 -0.00233
Tl3 -0.00104 -0.00383 0.00088
Tl4 -0.00475 0.00268 0.00188

Cl2 moved by 0.01500 -0.00002 0.00001
Cl1 -0.00045 0.00262 -0.00045
Cl2 -0.05245 -0.05267 0.01079
Cl3 -0.00203 -0.00004 -0.00011
Cl4 0.00134 0.00004 -0.00058
Cl5 -0.00078 -0.00078 0.00277
Cl6 0.00094 0.00489 -0.00206
Cl7 -0.00056 0.00132 -0.00007
Cl8 0.00896 0.00439 0.00306
Cl9 -0.00065 -0.00143 -0.00088
Cl10 0.00041 0.00315 0.00037
Cl11 0.00026 -0.00023 -0.00039
Cl12 0.00058 -0.00030 -0.00011
Cl13 0.00031 0.00036 0.00129
Cl14 -0.00139 -0.00216 -0.00006
Cl15 0.00116 -0.00167 -0.00236
Cl16 0.00054 0.00129 -0.00295
Cl17 -0.00088 -0.00015 0.00199
Cl18 0.00242 0.00148 0.00014
Cl19 0.00049 0.00101 -0.00055
Cl20 0.00007 0.00059 -0.00124
Cl21 -0.00007 -0.00003 -0.00007
Cl22 0.00199 -0.00213 -0.00155
Cl23 0.00027 -0.00004 -0.00126
Cl24 -0.00029 -0.00104 -0.00003
Co1 0.00085 -0.00283 0.00054
Co2 0.03822 0.04877 -0.00807
Co3 0.00007 -0.00470 0.00094
Co4 -0.00092 0.00298 0.00014
Rb1 0.00051 -0.00022 -0.00011
Rb2 -0.00090 -0.00032 0.00117
Rb3 0.00066 -0.00077 0.00009
Rb4 0.00204 0.00109 -0.00071
Cs1 0.00013 0.00141 -0.00072
Cs2 0.00134 -0.00102 -0.00123
Cs3 0.00024 -0.00098 -0.00066
Cs4 -0.00238 -0.00178 0.00045
Tl1 -0.00085 0.00103 0.00109
Tl2 0.00048 -0.00124 0.00103
Tl3 -0.00063 -0.00195 -0.00085
Tl4 0.00096 0.00206 0.00123

Cl2 moved by -0.01500 0.00002 -0.00001
Cl1 0.00060 -0.00231 0.00583
Cl2 0.05106 0.04853 -0.01150
Cl3 0.00401 -0.00284 -0.00128
Cl4 -0.00093 0.00135 0.00055
Cl5 -0.00062 -0.00090 0.00017
Cl6 -0.00085 -0.00066 0.00092
Cl7 -0.00067 0.00186 0.00074
Cl8 -0.00724 -0.00407 -0.00067
Cl9 -0.00044 -0.00059 -0.00050
Cl10 0.00071 0.00306 0.00037
Cl11 -0.00065 -0.00079 -0.00048
Cl12 -0.00016 -0.00220 -0.00166
Cl13 -0.00124 0.00042 0.00118
Cl14 -0.00228 -0.00195 -0.00056
Cl15 0.00093 -0.00172 -0.00265
Cl16 0.00088 0.00063 -0.00291
Cl17 -0.00040 0.00006 0.00225
Cl18 0.00163 0.00172 0.00041
Cl19 -0.00004 0.00053 -0.00076
Cl20 0.00034 0.00124 -0.00121
Cl21 -0.00028 -0.00085 -0.00020
Cl22 -0.00242 0.00351 -0.00031
Cl23 0.00034 0.00052 -0.00009
Cl24 0.00029 -0.00140 0.00009
Co1 0.00215 -0.00355 -0.00117
Co2 -0.03889 -0.03918 0.00455
Co3 0.00173 -0.00258 0.00115
Co4 -0.00026 0.00286 0.00049
Rb1 0.00152 0.00029 0.00100
Rb2 0.00090 0.00070 0.00038
Rb3 0.00050 0.00006 -0.00012
Rb4 -0.00213 0.00098 -0.00194
Cs1 0.00035 0.00170 -0.00023
Cs2 -0.00240 -0.00096 0.00253
Cs3 -0.00081 0.00223 0.00085
Cs4 0.00044 -0.00081 0.00057
Tl1 -0.00289 -0.00171 0.00322
Tl2 0.00040 -0.00167 -0.00087
Tl3 -0.00015 -0.00058 0.00157
Tl4 -0.00305 -0.00094 0.00026

Cl2 moved by -0.00459 0.01428 -0.00002
Cl1 0.00224 0.00197 -0.00154
Cl2 -0.03366 -0.08056 0.00075
Cl3 -0.00047 0.00924 0.00284
Cl4 -0.00094 0.00101 0.00082
Cl5 -0.00059 -0.00117 0.00222
Cl6 0.00253 0.00623 -0.00284
Cl7 -0.00076 0.00180 0.00065
Cl8 0.00327 -0.00112 0.00171
Cl9 -0.00082 -0.00092 -0.00020
Cl10 0.00070 0.00319 0.00009
Cl11 0.00033 0.00002 -0.00040
Cl12 0.00055 -0.00104 -0.00027
Cl13 -0.00080 0.00017 0.00109
Cl14 -0.00226 -0.00157 -0.00082
Cl15 0.00108 -0.00129 -0.00190
Cl16 0.00101 0.00115 -0.00374
Cl17 -0.00121 0.00120 0.00170
Cl18 0.00184 0.00102 0.00038
Cl19 -0.00007 0.00156 -0.00048
Cl20 0.00002 0.00149 -0.00168
Cl21 0.00030 -0.00004 0.00006
Cl22 -0.00227 0.00180 -0.00056
Cl23 -0.00016 -0.00020 0.00027
Cl24 -0.00037 0.00046 0.00003
Co1 0.00230 -0.00257 -0.00149
Co2 0.03128 0.05541 -0.00832
Co3 -0.00028 -0.00557 0.00108
Co4 -0.00007 0.00227 0.00064
Rb1 0.00099 0.00002 -0.00011
Rb2 -0.00040 -0.00027 0.00104
Rb3 0.00062 -0.00174 0.00032
Rb4 -0.00023 0.00226 -0.00135
Cs1 0.00010 0.00129 -0.00107
Cs2 -0.00182 0.00041 0.00298
Cs3 -0.00100 0.01003 0.00333
Cs4 -0.00188 -0.00061 0.00043
Tl1 -0.00097 -0.00048 0.00367
Tl2 0.00038 -0.00096 0.00091
Tl3 -0.00074 -0.00151 -0.00071
Tl4 0.00222 -0.00238 0.00045

Cl2 moved by 0.00459 -0.01428 0.00002
Cl1 -0.00205 -0.00166 0.00688
Cl2 0.03119 0.07758 -0.00111
Cl3 0.00247 -0.01184 -0.00413
Cl4 0.00137 0.00039 -0.00085
Cl5 -0.00081 -0.00051 0.00072
Cl6 -0.00250 -0.00205 0.00173
Cl7 -0.00047 0.00137 0.00001
Cl8 -0.00172 0.00131 0.00064
Cl9 -0.00027 -0.00110 -0.00118
Cl10 0.00042 0.00302 0.00065
Cl11 -0.00071 -0.00103 -0.00048
Cl12 -0.00014 -0.00145 -0.00149
Cl13 -0.00012 0.00062 0.00136
Cl14 -0.00140 -0.00254 0.00021
Cl15 0.00100 -0.00211 -0.00313
Cl16 0.00041 0.00077 -0.00211
Cl17 -0.00007 -0.00131 0.00254
Cl18 0.00222 0.00219 0.00017
Cl19 0.00054 -0.00004 -0.00084
Cl20 0.00040 0.00035 -0.00077
Cl21 -0.00065 -0.00084 -0.00034
Cl22 0.00185 -0.00049 -0.00131
Cl23 0.00077 0.00069 -0.00163
Cl24 0.00036 -0.00290 0.00003
Co1 0.00068 -0.00380 0.00086
Co2 -0.03086 -0.04644 0.00478
Co3 0.00208 -0.00170 0.00101
Co4 -0.00112 0.00357 0.00000
Rb1 0.00104 0.00005 0.00101
Rb2 0.00040 0.00066 0.00050
Rb3 0.00054 0.00102 -0.00034
Rb4 0.00010 -0.00017 -0.00133
Cs1 0.00038 0.00182 0.00011
Cs2 0.00078 -0.00242 -0.00173
Cs3 0.00047 -0.00942 -0.00340
Cs4 0.00000 -0.00198 0.00059
Tl1 -0.00277 -0.00018 0.00063
Tl2 0.00050 -0.00195 -0.00076
Tl3 -0.00003 -0.00103 0.00143
Tl4 -0.00426 0.00355 0.00104

Cl2 moved by -0.00284 -0.00774 0.01253
Cl1 -0.00238 -0.00462 0.00804
Cl2 0.04425 0.06264 -0.02049
Cl3 0.00280 -0.00555 -0.00387
Cl4 0.00021 0.00092 -0.00059
Cl5 -0.00034 -0.00040 0.00225
Cl6 -0.00306 -0.00371 0.00198
Cl7 -0.00066 0.00197 0.00079
Cl8 -0.00267 -0.00022 -0.00146
Cl9 -0.00047 -0.00056 -0.00071
Cl10 0.00054 0.00268 0.00103
Cl11 -0.00077 -0.00096 -0.00053
Cl12 0.00029 -0.00072 -0.00091
Cl13 -0.00064 0.00043 0.00152
Cl14 -0.00127 -0.00274 0.00048
Cl15 0.00110 -0.00189 -0.00268
Cl16 0.00044 0.00068 -0.00173
Cl17 -0.00028 -0.00064 0.00193
Cl18 0.00189 0.00202 0.00030
Cl19 0.00036 0.00011 -0.00089
Cl20 0.00014 -0.00035 -0.00019
Cl21 -0.00036 -0.00070 -0.00029
Cl22 -0.00001 0.00135 -0.00135
Cl23 -0.00031 0.00095 -0.00003
Cl24 0.00015 -0.00241 -0.00011
Co1 0.00226 -0.00423 0.00003
Co2 -0.03551 -0.04558 0.01070
Co3 0.00237 -0.00131 0.00079
Co4 -0.00076 0.00367 -0.00042
Rb1 0.00115 -0.00012 0.00076
Rb2 0.00072 0.00073 0.00062
Rb3 0.00052 0.00078 -0.00007
Rb4 -0.00044 0.00030 -0.00040
Cs1 0.00028 0.00151 -0.00037
Cs2 -0.00270 -0.00102 0.00465
Cs3 -0.00041 -0.00063 0.00014
Cs4 0.00005 -0.00155 0.00125
Tl1 -0.00353 0.00077 0.00032
Tl2 0.00075 -0.00163 -0.00162
Tl3 -0.00049 -0.00137 -0.00012
Tl4 -0.00322 0.00141 0.00128

Cl2 moved by 0.00284 0.00774 -0.01253
Cl1 0.00259 0.00506 -0.00273
Cl2 -0.04639 -0.06674 0.01904
Cl3 -0.00083 0.00268 0.00254
Cl4 0.00020 0.00049 0.00058
Cl5 -0.00106 -0.00127 0.00071
Cl6 0.00305 0.00780 -0.00305
Cl7 -0.00057 0.00121 -0.00012
Cl8 0.00424 0.00044 0.00384
Cl9 -0.00062 -0.00146 -0.00068
Cl10 0.00058 0.00353 -0.00028
Cl11 0.00037 -0.00006 -0.00034
Cl12 0.00013 -0.00176 -0.00084
Cl13 -0.00030 0.00036 0.00094
Cl14 -0.00238 -0.00137 -0.00110
Cl15 0.00097 -0.00150 -0.00233
Cl16 0.00098 0.00124 -0.00412
Cl17 -0.00101 0.00055 0.00232
Cl18 0.00216 0.00119 0.00025
Cl19 0.00012 0.00142 -0.00043
Cl20 0.00027 0.00220 -0.00226
Cl21 0.00002 -0.00017 0.00003
Cl22 -0.00035 -0.00006 -0.00053
Cl23 0.00093 -0.00048 -0.00132
Cl24 -0.00015 -0.00003 0.00017
Co1 0.00073 -0.00214 -0.00067
Co2 0.03574 0.05517 -0.01362
Co3 -0.00056 -0.00596 0.00130
Co4 -0.00042 0.00216 0.00105
Rb1 0.00089 0.00019 0.00013
Rb2 -0.00073 -0.00035 0.00091
Rb3 0.00064 -0.00150 0.00004
Rb4 0.00032 0.00179 -0.00228
Cs1 0.00020 0.00160 -0.00059
Cs2 0.00152 -0.00092 -0.00318
Cs3 -0.00014 0.00184 0.00003
Cs4 -0.00194 -0.00103 -0.00021
Tl1 -0.00020 -0.00143 0.00398
Tl2 0.00012 -0.00127 0.00178
Tl3 -0.00030 -0.00118 0.00082
Tl4 0.00116 -0.00024 0.00023

Cl3 moved by 0.01500 -0.00002 0.00001
Cl1 0.00009 -0.00145 -0.00580
Cl2 -0.00329 -0.00345 -0.00046
Cl3 -0.05568 0.03038 0.01411
Cl4 0.00005 0.00034 0.00003
Cl5 -0.00034 -0.00203 0.00506
Cl6 0.00031 0.00186 -0.00055
Cl7 -0.00118 0.00198 0.00016
Cl8 0.00874 -0.00481 0.00127
Cl9 0.00326 -0.00185 -0.00649
Cl10 0.00039 0.00245 0.00029
Cl11 0.00059 0.00076 -0.00004
Cl12 0.00041 -0.00075 -0.00051
Cl13 -0.00016 0.00048 0.00138
Cl14 -0.00184 -0.00183 -0.00026
Cl15 0.00189 -0.00216 -0.00203
Cl16 0.00083 0.00097 -0.00287
Cl17 0.00306 -0.00218 0.00775
Cl18 0.00207 0.00144 0.00011
Cl19 0.00278 0.00000 -0.00096
Cl20 -0.00028 0.00111 -0.00103
Cl21 0.00005 -0.00024 -0.00026
Cl22 0.00605 0.00549 0.00055
Cl23 0.00062 -0.00008 -0.00167
Cl24 0.00161 -0.00869 -0.00183
Co1 0.00174 -0.00304 0.00033
Co2 0.01560 -0.01101 -0.01101
Co3 -0.00029 -0.00328 0.00123
Co4 -0.00051 0.00297 -0.00026
Rb1 -0.00074 -0.00035 -0.00003
Rb2 -0.00210 -0.00028 0.00097
Rb3 0.00208 -0.00071 -0.00049
Rb4 -0.00003 0.00270 -0.00174
Cs1 0.00135 0.00154 0.00048
Cs2 0.00036 -0.00196 0.00087
Cs3 -0.00071 0.00191 -0.00018
Cs4 -0.00107 -0.00184 0.00039
Tl1 0.00006 -0.00126 0.00161
Tl2 -0.00040 0.00018 0.00222
Tl3 -0.00052 -0.00107 -0.00146
Tl4 0.01516 -0.00227 0.00111

Cl3 moved by -0.01500 0.00002 -0.00001
Cl1 0.00001 0.00180 0.01120
Cl2 0.00276 0.00160 -0.00031
Cl3 0.05946 -0.03287 -0.01491
Cl4 0.00037 0.00106 -0.00005
Cl5 -0.00107 0.00036 -0.00211
Cl6 -0.00024 0.00241 -0.00061
Cl7 -0.00005 0.00119 0.00051
Cl8 -0.00706 0.00497 0.00106
Cl9 -0.00443 -0.00017 0.00527
Cl10 0.00073 0.00376 0.00045
Cl11 -0.00098 -0.00177 -0.00083
Cl12 0.00001 -0.00174 -0.00125
Cl13 -0.00079 0.00030 0.00109
Cl14 -0.00180 -0.00230 -0.00036
Cl15 0.00018 -0.00124 -0.00299
Cl16 0.00059 0.00095 -0.00299
Cl17 -0.00441 0.00214 -0.00366
Cl18 0.00198 0.00177 0.00043
Cl19 -0.00228 0.00153 -0.00036
Cl20 0.00071 0.00074 -0.00143
Cl21 -0.00040 -0.00064 -0.00001
Cl22 -0.00658 -0.00434 -0.00247
Cl23 -0.00002 0.00055 0.00034
Cl24 -0.00162 0.00642 0.00192
Co1 0.00125 -0.00333 -0.00098
Co2 -0.01667 0.01735 0.00714
Co3 0.00208 -0.00402 0.00085
Co4 -0.00067 0.00287 0.00090
Rb1 0.00278 0.00042 0.00091
Rb2 0.00210 0.00066 0.00059
Rb3 -0.00094 0.00000 0.00046
Rb4 -0.00016 -0.00058 -0.00101
Cs1 -0.00090 0.00157 -0.00145
Cs2 -0.00142 -0.00004 0.00037
Cs3 0.00017 -0.00074 0.00035
Cs4 -0.00081 -0.00072 0.00064
Tl1 -0.00381 0.00059 0.00270
Tl2 0.00129 -0.00310 -0.00208
Tl3 -0.00026 -0.00148 0.00219
Tl4 -0.01911 0.00406 0.00048

Cl3 moved by -0.00459 0.01428 -0.00002
Cl1 -0.00138 -0.00014 0.01057
Cl2 0.00197 0.01067 0.00199
Cl3 0.04791 -0.07323 -0.03173
Cl4 0.00018 0.00151 -0.00011
Cl5 -0.00173 0.00048 -0.00302
Cl6 0.00013 0.00309 -0.00072
Cl7 -0.00007 0.00150 0.00005
Cl8 -0.00624 0.00281 0.00103
Cl9 -0.00315 -0.00161 0.00305
Cl10 0.00067 0.00358 0.00029
Cl11 0.00093 0.00024 -0.00020
Cl12 0.00020 -0.00170 -0.00106
Cl13 -0.00060 0.00062 0.00092
Cl14 -0.00160 -0.00193 -0.00011
Cl15 0.00034 -0.00126 -0.00293
Cl16 0.00089 0.00099 -0.00255
Cl17 -0.00412 0.00059 -0.00243
Cl18 0.00184 0.00182 0.00077
Cl19 -0.00132 0.00098 -0.00055
Cl20 0.00057 0.00067 -0.00152
Cl21 -0.00003 -0.00041 -0.00034
Cl22 -0.00113 -0.00227 -0.00158
Cl23 -0.00011 0.00049 0.00016
Cl24 -0.00466 0.00909 0.00268
Co1 0.00160 -0.00354 -0.00069
Co2 -0.02417 0.04261 0.02071
Co3 0.00032 -0.00398 0.00046
Co4 -0.00077 0.00257 0.00094
Rb1 0.00210 0.00067 0.00096
Rb2 0.00150 0.00098 0.00047
Rb3 0.00029 0.00384 -0.00308
Rb4 0.00022 -0.00103 -0.00078
Cs1 0.00005 0.00363 0.00232
Cs2 -0.00170 -0.00099 0.00172
Cs3 0.00030 -0.00123 0.00032
Cs4 -0.00137 -0.00171 0.00058
Tl1 -0.00378 0.00069 0.00139
Tl2 0.00123 -0.00271 -0.00204
Tl3 -0.00065 -0.00156 0.00274
Tl4 -0.00469 0.00518 0.00129

Cl3 moved by 0.00459 -0.01428 0.00002
Cl1 0.00152 0.00051 -0.00519
Cl2 -0.00256 -0.01282 -0.00284
Cl3 -0.04745 0.07290 0.03264
Cl4 0.00023 -0.00011 0.00008
Cl5 0.00035 -0.00217 0.00604
Cl6 -0.00006 0.00117 -0.00044
Cl7 -0.00117 0.00168 0.00062
Cl8 0.00795 -0.00259 0.00131
Cl9 0.00206 -0.00044 -0.00441
Cl10 0.00045 0.00263 0.00045
Cl11 -0.00131 -0.00125 -0.00067
Cl12 0.00022 -0.00079 -0.00070
Cl13 -0.00033 0.00017 0.00154
Cl14 -0.00206 -0.00218 -0.00051
Cl15 0.00175 -0.00214 -0.00208
Cl16 0.00053 0.00092 -0.00331
Cl17 0.00281 -0.00069 0.00660
Cl18 0.00222 0.00139 -0.00022
Cl19 0.00180 0.00054 -0.00077
Cl20 -0.00015 0.00117 -0.00094
Cl21 -0.00031 -0.00047 0.00007
Cl22 0.00079 0.00358 -0.00029
Cl23 0.00073 -0.00001 -0.00150
Cl24 0.00450 -0.01120 -0.00253
Co1 0.00138 -0.00283 0.00006
Co2 0.02475 -0.03802 -0.02614
Co3 0.00148 -0.00330 0.00163
Co4 -0.00042 0.00327 -0.00031
Rb1 -0.00007 -0.00060 -0.00007
Rb2 -0.00150 -0.00060 0.00108
Rb3 0.00091 -0.00442 0.00287
Rb4 -0.00042 0.00315 -0.00197
Cs1 0.00044 -0.00051 -0.00321
Cs2 0.00066 -0.00102 -0.00048
Cs3 -0.00084 0.00242 -0.00015
Cs4 -0.00051 -0.00086 0.00045
Tl1 0.00005 -0.00136 0.00292
Tl2 -0.00035 -0.00020 0.00219
Tl3 -0.00013 -0.00098 -0.00203
Tl4 0.00206 -0.00394 0.00023

Cl3 moved by -0.00284 -0.00774 0.01253
Cl1 -0.00270 0.00331 0.01000
Cl2 0.00007 -0.00322 -0.00278
Cl3 0.00763 0.00227 -0.02748
Cl4 0.00027 0.00032 0.00004
Cl5 0.00100 -0.00297 0.00619
Cl6 -0.00004 0.00189 -0.00060
Cl7 -0.00089 0.00126 0.00102
Cl8 0.00066 0.00103 0.00001
Cl9 -0.00383 0.00037 0.00202
Cl10 0.00029 0.00232 0.00065
Cl11 -0.00077 -0.00107 -0.00093
Cl12 0.00032 -0.00096 -0.00047
Cl13 -0.00057 0.00022 0.00129
Cl14 -0.00166 -0.00186 -0.00005
Cl15 0.00154 -0.00200 -0.00224
Cl16 0.00081 0.00115 -0.00283
Cl17 0.00235 -0.00079 0.00318
Cl18 0.00183 0.00171 0.00046
Cl19 -0.00008 0.00094 -0.00077
Cl20 0.00049 0.00076 -0.00079
Cl21 -0.00048 -0.00070 0.00010
Cl22 -0.00193 0.00016 -0.00200
Cl23 0.00023 0.00043 -0.00026
Cl24 0.00067 -0.00142 -0.00093
Co1 0.00150 -0.00308 -0.00080
Co2 -0.00500 0.00577 0.00503
Co3 0.00135 -0.00371 0.00117
Co4 -0.00094 0.00317 0.00007
Rb1 0.00119 0.00005 0.00053
Rb2 0.00044 0.00003 0.00078
Rb3 -0.00048 -0.00497 0.00551
Rb4 -0.00026 0.00126 -0.00122
Cs1 0.00083 0.00319 0.00381
Cs2 0.00015 0.00045 -0.00016
Cs3 -0.00042 0.00093 0.00009
Cs4 -0.00073 -0.00093 0.00054
Tl1 -0.00282 -0.00106 0.00137
Tl2 0.00090 -0.00247 -0.00107
Tl3 0.00003 -0.00056 -0.00190
Tl4 -0.00093 -0.00121 0.00343

Cl3 moved by 0.00284 0.00774 -0.01253
Cl1 0.00292 -0.00304 -0.00474
Cl2 -0.00062 0.00130 0.00200
Cl3 -0.00585 -0.00576 0.02616
Cl4 0.00014 0.00110 -0.00005
Cl5 -0.00234 0.00123 -0.00313
Cl6 0.00012 0.00238 -0.00057
Cl7 -0.00034 0.00192 -0.00036
Cl8 0.00094 -0.00079 0.00237
Cl9 0.00267 -0.00237 -0.00336
Cl10 0.00082 0.00388 0.00009
Cl11 0.00039 0.00005 0.00005
Cl12 0.00010 -0.00153 -0.00128
Cl13 -0.00037 0.00056 0.00116
Cl14 -0.00199 -0.00224 -0.00056
Cl15 0.00054 -0.00140 -0.00278
Cl16 0.00062 0.00077 -0.00302
Cl17 -0.00367 0.00070 0.00105
Cl18 0.00222 0.00150 0.00010
Cl19 0.00056 0.00060 -0.00055
Cl20 -0.00008 0.00109 -0.00167
Cl21 0.00014 -0.00018 -0.00037
Cl22 0.00158 0.00115 0.00012
Cl23 0.00039 0.00004 -0.00109
Cl24 -0.00068 -0.00102 0.00098
Co1 0.00149 -0.00329 0.00016
Co2 0.00336 0.00186 -0.00799
Co3 0.00043 -0.00358 0.00091
Co4 -0.00024 0.00266 0.00057
Rb1 0.00084 0.00002 0.00036
Rb2 -0.00044 0.00036 0.00076
Rb3 0.00173 0.00467 -0.00594
Rb4 0.00006 0.00088 -0.00152
Cs1 -0.00032 -0.00001 -0.00469
Cs2 -0.00119 -0.00244 0.00141
Cs3 -0.00012 0.00025 0.00007
Cs4 -0.00115 -0.00164 0.00048
Tl1 -0.00091 0.00039 0.00294
Tl2 -0.00002 -0.00044 0.00123
Tl3 -0.00082 -0.00198 0.00260
Tl4 -0.00094 0.00235 -0.00192

Cl4 moved by 0.01500 -0.00002 0.00001
Cl1 0.00008 -0.00009 0.00277
Cl2 0.00086 -0.00182 -0.00064
Cl3 0.00082 -0.00148 -0.00068
Cl4 -0.03313 -0.00346 0.00902
Cl5 -0.00047 -0.00099 0.00124
Cl6 0.00079 0.00200 -0.00069
Cl7 0.00003 -0.00055 -0.00486
Cl8 0.00026 -0.00007 0.00110
Cl9 -0.00053 -0.00071 -0.00085
Cl10 0.00072 0.00281 0.00012
Cl11 0.00133 -0.00174 0.00107
Cl12 0.00083 -0.00141 -0.00104
Cl13 -0.00077 0.00043 0.00182
Cl14 -0.00176 -0.00185 -0.00034
Cl15 0.00124 -0.00142 -0.00209
Cl16 0.00091 0.00077 -0.00259
Cl17 -0.00069 0.00053 0.00206
Cl18 0.00160 0.00448 -0.00204
Cl19 0.00055 0.00076 -0.00075
Cl20 0.00015 0.00088 -0.00114
Cl21 0.00088 -0.00044 -0.00015
Cl22 0.00009 0.00144 -0.00078
Cl23 0.00122 -0.00207 0.00429
Cl24 0.00062 0.00066 -0.00104
Co1 0.00905 -0.00063 -0.00656
Co2 -0.00041 0.00470 -0.00159
Co3 -0.00015 -0.00355 0.00085
Co4 -0.00039 0.00271 -0.00017
Rb1 0.00091 -0.00011 0.00021
Rb2 -0.00002 -0.00010 0.00065
Rb3 0.00189 -0.00201 -0.00061
Rb4 0.00130 0.00045 -0.00356
Cs1 0.00027 0.00152 -0.00018
Cs2 -0.00073 -0.00097 0.00078
Cs3 0.00812 0.00252 0.00111
Cs4 0.00929 0.00176 0.00160
Tl1 -0.00209 -0.00040 0.00202
Tl2 0.00096 -0.00091 0.00011
Tl3 -0.00205 -0.00068 0.00080
Tl4 -0.00161 -0.00097 0.00075

Cl4 moved by -0.01500 0.00002 -0.00001
Cl1 0.00008 0.00044 0.00259
Cl2 -0.00141 -0.00012 -0.00013
Cl3 0.00114 -0.00132 -0.00066
Cl4 0.03369 0.00504 -0.00956
Cl5 -0.00093 -0.00069 0.00172
Cl6 -0.00071 0.00225 -0.00046
Cl7 -0.00133 0.00374 0.00553
Cl8 0.00137 0.00031 0.00126
Cl9 -0.00056 -0.00131 -0.00053
Cl10 0.00040 0.00339 0.00062
Cl11 -0.00171 0.00070 -0.00192
Cl12 -0.00042 -0.00109 -0.00073
Cl13 -0.00017 0.00035 0.00064
Cl14 -0.00189 -0.00226 -0.00027
Cl15 0.00084 -0.00198 -0.00294
Cl16 0.00052 0.00115 -0.00326
Cl17 -0.00059 -0.00063 0.00218
Cl18 0.00243 -0.00130 0.00260
Cl19 -0.00009 0.00078 -0.00057
Cl20 0.00026 0.00098 -0.00132
Cl21 -0.00124 -0.00045 -0.00013
Cl22 -0.00046 -0.00013 -0.00109
Cl23 -0.00057 0.00255 -0.00566
Cl24 -0.00063 -0.00311 0.00111
Co1 -0.00621 -0.00590 0.00636
Co2 -0.00110 0.00266 -0.00163
Co3 0.00195 -0.00374 0.00123
Co4 -0.00079 0.00313 0.00080
Rb1 0.00112 0.00018 0.00067
Rb2 0.00001 0.00049 0.00090
Rb3 -0.00075 0.00128 0.00059
Rb4 -0.00148 0.00169 0.00085
Cs1 0.00021 0.00159 -0.00078
Cs2 -0.00031 -0.00102 0.00044
Cs3 -0.00926 -0.00150 -0.00102
Cs4 -0.01053 -0.00413 -0.00048
Tl1 -0.00164 -0.00027 0.00230
Tl2 -0.00009 -0.00199 0.00004
Tl3 0.00130 -0.00187 -0.00007
Tl4 -0.00044 0.00212 0.00074

Cl4 moved by -0.00459 0.01428 -0.00002
Cl1 -0.00018 0.00110 0.00261
Cl2 -0.00125 -0.00061 -0.00014
Cl3 0.00068 -0.00069 -0.00075
Cl4 0.00617 -0.03043 0.02724
Cl5 -0.00088 -0.00084 0.00171
Cl6 -0.00021 0.00191 -0.00063
Cl7 -0.00228 0.00110 0.00470
Cl8 0.00031 0.00263 0.00207
Cl9 -0.00042 -0.00075 -0.00125
Cl10 0.00048 0.00340 0.00068
Cl11 -0.00253 0.00056 -0.00233
Cl12 0.00003 -0.00169 -0.00082
Cl13 -0.00033 0.00025 0.00134
Cl14 -0.00157 -0.00175 -0.00045
Cl15 0.00098 -0.00176 -0.00238
Cl16 0.00031 0.00120 -0.00353
Cl17 -0.00026 0.00037 0.00208
Cl18 0.00465 0.00408 -0.00306
Cl19 0.00027 0.00102 -0.00065
Cl20 0.00051 0.00118 -0.00099
Cl21 -0.00065 -0.00059 0.00039
Cl22 -0.00009 0.00093 -0.00093
Cl23 -0.00236 0.00035 -0.00578
Cl24 0.00129 0.00075 -0.00151
Co1 0.00203 0.01315 -0.02627
Co2 0.00056 0.00203 -0.00151
Co3 0.00206 -0.00374 0.00157
Co4 -0.00097 0.00285 0.00008
Rb1 0.00101 0.00005 0.00053
Rb2 -0.00010 -0.00064 0.00073
Rb3 -0.00136 0.00619 0.00162
Rb4 -0.00130 0.00249 0.00142
Cs1 0.00010 0.00151 0.00013
Cs2 -0.00048 -0.00104 0.00032
Cs3 -0.00101 0.00116 -0.00023
Cs4 -0.00107 -0.00062 0.00020
Tl1 -0.00191 -0.00083 0.00219
Tl2 0.00071 -0.00232 0.00096
Tl3 0.00043 -0.00108 -0.00054
Tl4 -0.00139 -0.00090 0.00118

Cl4 moved by 0.00459 -0.01428 0.00002
Cl1 0.00034 -0.00077 0.00274
Cl2 0.00068 -0.00135 -0.00063
Cl3 0.00126 -0.00213 -0.00059
Cl4 -0.00607 0.03272 -0.02690
Cl5 -0.00052 -0.00084 0.00125
Cl6 0.00029 0.00236 -0.00053
Cl7 0.00101 0.00212 -0.00402
Cl8 0.00132 -0.00232 0.00032
Cl9 -0.00068 -0.00128 -0.00013
Cl10 0.00063 0.00281 0.00006
Cl11 0.00219 -0.00161 0.00150
Cl12 0.00039 -0.00080 -0.00093
Cl13 -0.00061 0.00053 0.00111
Cl14 -0.00209 -0.00236 -0.00017
Cl15 0.00110 -0.00163 -0.00264
Cl16 0.00111 0.00072 -0.00232
Cl17 -0.00103 -0.00047 0.00216
Cl18 -0.00057 -0.00088 0.00359
Cl19 0.00020 0.00051 -0.00066
Cl20 -0.00010 0.00067 -0.00147
Cl21 0.00032 -0.00028 -0.00066
Cl22 -0.00028 0.00037 -0.00095
Cl23 0.00297 0.00010 0.00441
Cl24 -0.00132 -0.00321 0.00160
Co1 0.00112 -0.01981 0.02530
Co2 -0.00205 0.00535 -0.00172
Co3 -0.00029 -0.00356 0.00051
Co4 -0.00021 0.00297 0.00056
Rb1 0.00102 0.00002 0.00035
Rb2 0.00009 0.00102 0.00082
Rb3 0.00266 -0.00747 -0.00178
Rb4 0.00110 -0.00038 -0.00413
Cs1 0.00038 0.00160 -0.00109
Cs2 -0.00055 -0.00095 0.00091
Cs3 0.00052 0.00002 0.00041
Cs4 -0.00086 -0.00196 0.00082
Tl1 -0.00182 0.00017 0.00213
Tl2 0.00017 -0.00058 -0.00081
Tl3 -0.00121 -0.00147 0.00125
Tl4 -0.00065 0.00205 0.00031

Cl4 moved by -0.00284 -0.00774 0.01253
Cl1 0.00030 -0.00031 0.00208
Cl2 -0.00062 -0.00031 -0.00077
Cl3 0.00123 -0.00185 -0.00061
Cl4 0.01644 0.04434 -0.11091
Cl5 -0.00122 -0.00047 0.00256
Cl6 -0.00010 0.00223 -0.00025
Cl7 -0.00684 0.00732 0.00816
Cl8 0.00098 0.00020 0.00060
Cl9 -0.00073 -0.00189 0.00138
Cl10 0.00008 0.00363 0.00091
Cl11 0.00300 -0.00211 0.00154
Cl12 -0.00026 -0.00091 -0.00110
Cl13 0.00013 0.00071 0.00210
Cl14 -0.00218 -0.00278 0.00028
Cl15 0.00086 -0.00145 -0.00258
Cl16 0.00136 0.00051 -0.00172
Cl17 -0.00088 -0.00065 0.00137
Cl18 -0.00135 -0.00517 0.00477
Cl19 0.00015 0.00043 -0.00068
Cl20 0.00037 0.00089 -0.00120
Cl21 -0.00062 -0.00014 -0.00121
Cl22 -0.00020 0.00062 -0.00088
Cl23 0.00623 -0.00264 0.00618
Cl24 -0.00280 -0.00697 0.00236
Co1 -0.00713 -0.03663 0.08265
Co2 -0.00123 0.00355 -0.00077
Co3 -0.00048 -0.00327 -0.00011
Co4 -0.00051 0.00323 -0.00060
Rb1 0.00084 -0.00032 -0.00036
Rb2 0.00006 0.00118 0.00136
Rb3 0.00047 -0.00157 0.00108
Rb4 -0.00150 0.00173 0.00219
Cs1 0.00058 0.00210 -0.00202
Cs2 -0.00060 -0.00152 -0.00024
Cs3 -0.00103 -0.00012 0.00143
Cs4 -0.00432 -0.00298 0.00157
Tl1 -0.00177 0.00031 0.00240
Tl2 -0.00008 0.00028 -0.00179
Tl3 0.00338 -0.00310 0.00046
Tl4 -0.00006 0.00391 0.00038

Cl4 moved by 0.00284 0.00774 -0.01253
Cl1 -0.00015 0.00066 0.00329
Cl2 0.00007 -0.00167 -0.00001
Cl3 0.00073 -0.00097 -0.00073
Cl4 -0.01645 -0.04527 0.11758
Cl5 -0.00018 -0.00120 0.00040
Cl6 0.00018 0.00205 -0.00091
Cl7 0.00563 -0.00419 -0.00754
Cl8 0.00065 0.00004 0.00176
Cl9 -0.00037 -0.00015 -0.00274
Cl10 0.00103 0.00258 -0.00016
Cl11 -0.00333 0.00106 -0.00239
Cl12 0.00068 -0.00158 -0.00065
Cl13 -0.00106 0.00007 0.00035
Cl14 -0.00146 -0.00134 -0.00089
Cl15 0.00122 -0.00195 -0.00243
Cl16 0.00007 0.00140 -0.00414
Cl17 -0.00041 0.00056 0.00286
Cl18 0.00545 0.00846 -0.00428
Cl19 0.00032 0.00110 -0.00064
Cl20 0.00005 0.00097 -0.00126
Cl21 0.00027 -0.00073 0.00095
Cl22 -0.00018 0.00068 -0.00100
Cl23 -0.00567 0.00311 -0.00756
Cl24 0.00271 0.00439 -0.00223
Co1 0.01062 0.03266 -0.09020
Co2 -0.00027 0.00384 -0.00245
Co3 0.00226 -0.00403 0.00219
Co4 -0.00068 0.00260 0.00124
Rb1 0.00119 0.00039 0.00125
Rb2 -0.00007 -0.00080 0.00019
Rb3 0.00069 0.00082 -0.00112
Rb4 0.00121 0.00050 -0.00471
Cs1 -0.00011 0.00102 0.00106
Cs2 -0.00044 -0.00047 0.00147
Cs3 0.00050 0.00130 -0.00126
Cs4 0.00245 0.00040 -0.00052
Tl1 -0.00196 -0.00098 0.00192
Tl2 0.00096 -0.00319 0.00195
Tl3 -0.00417 0.00056 0.00023
Tl4 -0.00198 -0.00272 0.00114

Cl5 moved by 0.01500 -0.00002 0.00001
Cl1 0.00013 0.00025 0.00265
Cl2 -0.00035 -0.00089 0.00008
Cl3 0.00134 -0.00237 0.00081
Cl4 0.00044 0.00059 -0.00065
Cl5 -0.02932 -0.00582 0.00225
Cl6 0.00015 0.00266 -0.00045
Cl7 0.00287 0.00030 -0.00328
Cl8 0.00114 0.00019 -0.00137
Cl9 0.00021 -0.00107 -0.00045
Cl10 -0.00089 0.00636 -0.00144
Cl11 -0.00031 -0.00054 -0.00043
Cl12 -0.00081 0.00075 0.00192
Cl13 0.00076 0.00017 0.00083
Cl14 -0.00206 -0.00273 -0.00033
Cl15 0.00522 -0.00419 0.00053
Cl16 0.00081 0.00135 -0.00290
Cl17 -0.00053 -0.00013 0.00246
Cl18 0.00192 0.00124 0.00019
Cl19 0.00043 0.00100 -0.00082
Cl20 0.00093 0.00100 -0.00134
Cl21 -0.00070 -0.00064 -0.00017
Cl22 0.00004 0.00044 -0.00079
Cl23 0.00102 0.00026 -0.00045
Cl24 0.00004 -0.00130 0.00011
Co1 0.00050 -0.00160 0.00029
Co2 -0.00009 0.00375 -0.00176
Co3 0.00078 -0.00414 0.00125
Co4 -0.00173 0.00466 0.00090
Rb1 0.00987 0.00233 0.00057
Rb2 0.00014 0.00028 0.00091
Rb3 0.00051 -0.00057 0.00023
Rb4 0.00086 0.00021 -0.00165
Cs1 0.00131 -0.00030 -0.00062
Cs2 0.00581 0.00140 0.00094
Cs3 -0.00044 0.00036 -0.00044
Cs4 -0.00092 -0.00129 0.00041
Tl1 -0.00198 -0.00051 0.00205
Tl2 0.00013 -0.00169 0.00007
Tl3 0.00435 -0.00067 -0.00031
Tl4 -0.00159 0.00091 0.00020

Cl5 moved by -0.01500 0.00002 -0.00001
Cl1 0.00003 0.00010 0.00271
Cl2 -0.00019 -0.00108 -0.00086
Cl3 0.00061 -0.00043 -0.00217
Cl4 -0.00003 0.00082 0.00063
Cl5 0.02771 0.00400 0.00113
Cl6 -0.00007 0.00160 -0.00071
Cl7 -0.00414 0.00288 0.00401
Cl8 0.00049 0.00006 0.00371
Cl9 -0.00129 -0.00094 -0.00094
Cl10 0.00205 -0.00006 0.00216
Cl11 -0.00008 -0.00049 -0.00045
Cl12 0.00120 -0.00330 -0.00373
Cl13 -0.00170 0.00061 0.00162
Cl14 -0.00160 -0.00139 -0.00028
Cl15 -0.00310 0.00076 -0.00548
Cl16 0.00062 0.00057 -0.00295
Cl17 -0.00075 0.00004 0.00178
Cl18 0.00213 0.00197 0.00036
Cl19 0.00004 0.00054 -0.00050
Cl20 -0.00052 0.00085 -0.00111
Cl21 0.00035 -0.00025 -0.00006
Cl22 -0.00041 0.00086 -0.00109
Cl23 -0.00040 0.00022 -0.00090
Cl24 -0.00005 -0.00113 -0.00005
Co1 0.00248 -0.00477 -0.00092
Co2 -0.00140 0.00363 -0.00144
Co3 0.00101 -0.00316 0.00083
Co4 0.00055 0.00119 -0.00027
Rb1 -0.00725 -0.00206 0.00028
Rb2 -0.00014 0.00011 0.00064
Rb3 0.00064 -0.00015 -0.00025
Rb4 -0.00106 0.00193 -0.00111
Cs1 -0.00082 0.00341 -0.00035
Cs2 -0.00727 -0.00358 0.00023
Cs3 -0.00009 0.00082 0.00061
Cs4 -0.00096 -0.00128 0.00063
Tl1 -0.00174 -0.00016 0.00227
Tl2 0.00074 -0.00124 0.00009
Tl3 -0.00512 -0.00176 0.00062
Tl4 -0.00046 0.00023 0.00131

Cl5 moved by -0.00459 0.01428 -0.00002
Cl1 0.00034 0.00044 0.00209
Cl2 -0.00020 -0.00133 -0.00022
Cl3 -0.00029 -0.00013 -0.00322
Cl4 0.00000 0.00070 0.00053
Cl5 0.00341 -0.03390 0.01897
Cl6 0.00040 0.00249 -0.00047
Cl7 -0.00191 0.00090 0.00179
Cl8 0.00095 -0.00046 0.00129
Cl9 -0.00091 -0.00080 -0.00087
Cl10 0.00435 0.01364 -0.00512
Cl11 0.00010 -0.00013 -0.00074
Cl12 0.00163 -0.00086 0.00344
Cl13 -0.00101 0.00036 0.00157
Cl14 -0.00190 -0.00066 -0.00017
Cl15 -0.00253 -0.00093 -0.00479
Cl16 0.00134 0.00134 -0.00285
Cl17 -0.00079 0.00011 0.00170
Cl18 0.00170 0.00176 0.00052
Cl19 0.00033 0.00083 -0.00077
Cl20 0.00016 0.00123 -0.00136
Cl21 -0.00022 -0.00153 0.00057
Cl22 -0.00026 0.00050 -0.00104
Cl23 0.00030 0.00042 -0.00078
Cl24 -0.00011 -0.00059 -0.00008
Co1 0.00201 -0.00328 -0.00065
Co2 -0.00076 0.00421 -0.00048
Co3 0.00041 -0.00422 0.00125
Co4 0.00000 0.00166 0.00016
Rb1 0.00042 0.00056 0.00024
Rb2 0.00023 -0.00020 0.00144
Rb3 0.00045 -0.00028 0.00041
Rb4 -0.00105 0.00588 -0.00053
Cs1 -0.00194 0.00816 0.00039
Cs2 0.00017 0.00017 0.00047
Cs3 -0.00038 0.00079 0.00020
Cs4 -0.00085 -0.00126 0.00016
Tl1 -0.00200 -0.00088 0.00215
Tl2 0.00022 -0.00277 -0.00002
Tl3 -0.00145 0.00791 -0.01667
Tl4 -0.00036 0.00016 0.00149

Cl5 moved by 0.00459 -0.01428 0.00002
Cl1 -0.00019 -0.00010 0.00326
Cl2 -0.00035 -0.00064 -0.00056
Cl3 0.00221 -0.00265 0.00183
Cl4 0.00042 0.00071 -0.00056
Cl5 -0.00461 0.03202 -0.01604
Cl6 -0.00033 0.00179 -0.00068
Cl7 0.00072 0.00225 -0.00114
Cl8 0.00067 0.00070 0.00108
Cl9 -0.00019 -0.00123 -0.00051
Cl10 -0.00331 -0.00755 0.00600
Cl11 -0.00048 -0.00089 -0.00014
Cl12 -0.00122 -0.00171 -0.00520
Cl13 0.00008 0.00042 0.00089
Cl14 -0.00175 -0.00343 -0.00044
Cl15 0.00463 -0.00245 -0.00020
Cl16 0.00009 0.00058 -0.00300
Cl17 -0.00049 -0.00020 0.00253
Cl18 0.00235 0.00145 0.00004
Cl19 0.00015 0.00070 -0.00055
Cl20 0.00026 0.00063 -0.00110
Cl21 -0.00012 0.00065 -0.00081
Cl22 -0.00011 0.00080 -0.00083
Cl23 0.00031 0.00005 -0.00057
Cl24 0.00010 -0.00185 0.00013
Co1 0.00098 -0.00306 0.00003
Co2 -0.00073 0.00317 -0.00272
Co3 0.00136 -0.00308 0.00083
Co4 -0.00120 0.00416 0.00047
Rb1 0.00155 -0.00050 0.00064
Rb2 -0.00024 0.00059 0.00011
Rb3 0.00071 -0.00045 -0.00043
Rb4 0.00093 -0.00409 -0.00239
Cs1 0.00227 -0.00456 -0.00130
Cs2 -0.00117 -0.00213 0.00075
Cs3 -0.00015 0.00039 -0.00003
Cs4 -0.00103 -0.00131 0.00087
Tl1 -0.00173 0.00021 0.00216
Tl2 0.00066 -0.00014 0.00018
Tl3 0.00061 -0.01023 0.01736
Tl4 -0.00168 0.00100 0.00001

Cl5 moved by -0.00284 -0.00774 0.01253
Cl1 0.00005 -0.00030 0.00452
Cl2 0.00079 0.00017 0.00099
Cl3 0.00446 -0.00470 0.00359
Cl4 0.00004 0.00089 0.00104
Cl5 0.00778 0.03477 -0.09300
Cl6 -0.00015 0.00199 -0.00079
Cl7 -0.00540 0.00377 0.00300
Cl8 -0.00240 0.00036 0.00846
Cl9 -0.00040 -0.00158 -0.00133
Cl10 -0.00391 -0.01496 0.00450
Cl11 -0.00043 -0.00094 -0.00026
Cl12 0.00313 0.00730 0.00471
Cl13 -0.00078 0.00096 0.00033
Cl14 -0.00161 -0.00298 -0.00062
Cl15 0.00588 -0.00326 -0.00164
Cl16 0.00002 0.00044 -0.00363
Cl17 -0.00038 -0.00024 0.00328
Cl18 0.00215 0.00209 0.00035
Cl19 0.00000 0.00041 -0.00052
Cl20 0.00012 0.00080 -0.00149
Cl21 0.00006 0.00110 -0.00452
Cl22 -0.00011 0.00071 -0.00068
Cl23 -0.00003 0.00020 -0.00063
Cl24 0.00027 -0.00168 0.00008
Co1 0.00197 -0.00491 -0.00157
Co2 -0.00182 0.00365 -0.00613
Co3 0.00123 -0.00295 0.00139
Co4 -0.00083 0.00371 0.00205
Rb1 -0.00002 -0.00038 0.00169
Rb2 -0.00017 0.00085 -0.00077
Rb3 0.00085 0.00019 -0.00126
Rb4 0.00007 -0.00205 -0.00096
Cs1 0.00063 0.00134 0.00083
Cs2 -0.00410 -0.00332 0.00160
Cs3 -0.00060 0.00063 -0.00099
Cs4 -0.00065 -0.00156 -0.00046
Tl1 -0.00214 -0.00077 0.00186
Tl2 0.00098 0.00016 0.00032
Tl3 -0.00160 -0.02146 0.07641
Tl4 -0.00295 0.00155 0.00025

Cl5 moved by 0.00284 0.00774 -0.01253
Cl1 0.00011 0.00065 0.00084
Cl2 -0.00135 -0.00216 -0.00176
Cl3 -0.00262 0.00199 -0.00504
Cl4 0.00037 0.00052 -0.00105
Cl5 -0.00927 -0.03533 0.09118
Cl6 0.00023 0.00229 -0.00038
Cl7 0.00406 -0.00055 -0.00229
Cl8 0.00414 -0.00015 -0.00627
Cl9 -0.00069 -0.00045 -0.00005
Cl10 0.00488 0.02061 -0.00370
Cl11 0.00004 -0.00008 -0.00062
Cl12 -0.00265 -0.00960 -0.00640
Cl13 -0.00016 -0.00017 0.00212
Cl14 -0.00203 -0.00113 0.00000
Cl15 -0.00372 -0.00015 -0.00337
Cl16 0.00140 0.00148 -0.00223
Cl17 -0.00091 0.00015 0.00095
Cl18 0.00190 0.00111 0.00020
Cl19 0.00047 0.00113 -0.00080
Cl20 0.00030 0.00106 -0.00097
Cl21 -0.00040 -0.00192 0.00405
Cl22 -0.00026 0.00058 -0.00119
Cl23 0.00064 0.00027 -0.00071
Cl24 -0.00027 -0.00074 -0.00002
Co1 0.00101 -0.00146 0.00093
Co2 0.00034 0.00373 0.00293
Co3 0.00055 -0.00435 0.00071
Co4 -0.00035 0.00211 -0.00139
Rb1 0.00211 0.00048 -0.00079
Rb2 0.00015 -0.00047 0.00231
Rb3 0.00030 -0.00091 0.00123
Rb4 -0.00026 0.00417 -0.00180
Cs1 -0.00016 0.00180 -0.00178
Cs2 0.00303 0.00132 -0.00039
Cs3 0.00006 0.00056 0.00115
Cs4 -0.00122 -0.00101 0.00148
Tl1 -0.00159 0.00009 0.00246
Tl2 -0.00010 -0.00304 -0.00015
Tl3 0.00095 0.01799 -0.07060
Tl4 0.00093 -0.00040 0.00124

Cl6 moved by 0.01500 -0.00002 0.00001
Cl1 -0.00012 0.00051 0.00271
Cl2 0.00061 0.00195 -0.00204
Cl3 0.00125 -0.00121 -0.00059
Cl4 0.00096 0.00069 -0.00002
Cl5 -0.00059 -0.00042 0.00153
Cl6 -0.05324 -0.04765 0.00915
Cl7 -0.00056 0.00164 0.00046
Cl8 0.00133 0.00035 0.00127
Cl9 -0.00080 -0.00118 -0.00079
Cl10 0.00108 0.00432 0.00139
Cl11 0.00752 0.00334 0.00164
Cl12 0.00006 -0.00109 -0.00084
Cl13 0.00032 -0.00012 0.00077
Cl14 -0.00150 -0.00211 -0.00048
Cl15 0.00114 -0.00199 -0.00295
Cl16 0.00026 0.00373 -0.00646
Cl17 -0.00079 -0.00049 0.00188
Cl18 0.00258 0.00143 0.00065
Cl19 -0.00273 0.00249 0.00008
Cl20 0.00020 0.00063 -0.00183
Cl21 -0.00030 -0.00041 0.00094
Cl22 -0.00051 0.00081 -0.00100
Cl23 0.00013 -0.00011 -0.00068
Cl24 0.00283 -0.00494 -0.00092
Co1 0.00112 -0.00317 -0.00048
Co2 -0.00168 0.00259 -0.00169
Co3 0.04146 0.04058 -0.00358
Co4 -0.00122 0.00330 0.00118
Rb1 0.00108 -0.00042 0.00056
Rb2 -0.00014 0.00007 0.00049
Rb3 0.00009 -0.00061 -0.00052
Rb4 -0.00238 0.00023 -0.00144
Cs1 -0.00070 0.00104 -0.00013
Cs2 0.00023 -0.00326 -0.00033
Cs3 0.00142 0.00066 -0.00166
Cs4 0.00116 -0.00127 0.00124
Tl1 -0.00184 -0.00011 0.00310
Tl2 0.00161 0.00006 -0.00115
Tl3 -0.00067 -0.00227 -0.00079
Tl4 0.00133 0.00241 0.00131

Cl6 moved by -0.01500 0.00002 -0.00001
Cl1 0.00027 -0.00015 0.00265
Cl2 -0.00117 -0.00389 0.00123
Cl3 0.00070 -0.00160 -0.00075
Cl4 -0.00054 0.00072 -0.00001
Cl5 -0.00081 -0.00125 0.00142
Cl6 0.05429 0.05432 -0.01033
Cl7 -0.00067 0.00153 0.00020
Cl8 0.00029 -0.00010 0.00109
Cl9 -0.00030 -0.00085 -0.00059
Cl10 0.00005 0.00190 -0.00063
Cl11 -0.00799 -0.00444 -0.00253
Cl12 0.00036 -0.00140 -0.00092
Cl13 -0.00126 0.00091 0.00168
Cl14 -0.00215 -0.00200 -0.00013
Cl15 0.00094 -0.00141 -0.00207
Cl16 0.00120 -0.00180 0.00057
Cl17 -0.00050 0.00039 0.00235
Cl18 0.00148 0.00179 -0.00010
Cl19 0.00319 -0.00087 -0.00135
Cl20 0.00022 0.00123 -0.00063
Cl21 -0.00005 -0.00047 -0.00119
Cl22 0.00013 0.00050 -0.00087
Cl23 0.00048 0.00057 -0.00067
Cl24 -0.00275 0.00241 0.00095
Co1 0.00187 -0.00320 -0.00015
Co2 0.00018 0.00478 -0.00153
Co3 -0.04068 -0.05027 0.00591
Co4 0.00003 0.00253 -0.00054
Rb1 0.00095 0.00048 0.00033
Rb2 0.00013 0.00031 0.00105
Rb3 0.00107 -0.00011 0.00050
Rb4 0.00221 0.00191 -0.00131
Cs1 0.00117 0.00207 -0.00083
Cs2 -0.00123 0.00122 0.00154
Cs3 -0.00195 0.00052 0.00177
Cs4 -0.00313 -0.00124 -0.00031
Tl1 -0.00189 -0.00056 0.00123
Tl2 -0.00071 -0.00296 0.00130
Tl3 -0.00012 -0.00028 0.00149
Tl4 -0.00333 -0.00124 0.00019

Cl6 moved by -0.00459 0.01428 -0.00002
Cl1 0.00038 0.00034 0.00188
Cl2 0.00213 0.00314 -0.00279
Cl3 0.00063 -0.00059 -0.00049
Cl4 -0.00014 0.00044 -0.00009
Cl5 -0.00023 -0.00046 0.00172
Cl6 -0.03118 -0.07453 -0.00116
Cl7 -0.00058 0.00199 0.00093
Cl8 0.00134 0.00068 0.00122
Cl9 -0.00108 0.00027 -0.00114
Cl10 0.00097 0.00339 0.00108
Cl11 0.00221 -0.00166 0.00010
Cl12 0.00039 -0.00111 -0.00114
Cl13 -0.00139 0.00050 0.00184
Cl14 -0.00201 -0.00256 -0.00020
Cl15 0.00094 -0.00149 -0.00222
Cl16 0.00307 0.00297 -0.00756
Cl17 -0.00093 0.00005 0.00266
Cl18 0.00152 0.00214 -0.00038
Cl19 -0.00077 0.01044 0.00295
Cl20 -0.00030 0.00047 -0.00026
Cl21 -0.00008 -0.00075 0.00056
Cl22 -0.00057 0.00229 -0.00098
Cl23 0.00009 0.00080 -0.00114
Cl24 -0.00267 0.00029 0.00060
Co1 0.00213 -0.00377 -0.00001
Co2 -0.00189 0.00171 -0.00153
Co3 0.03157 0.04514 -0.00330
Co4 0.00019 0.00344 -0.00072
Rb1 0.00103 -0.00131 0.00077
Rb2 -0.00014 -0.00011 0.00018
Rb3 0.00057 -0.00036 -0.00059
Rb4 -0.00126 0.00159 -0.00141
Cs1 -0.00016 0.00103 -0.00017
Cs2 -0.00169 0.00893 0.00396
Cs3 -0.00141 0.00196 0.00243
Cs4 -0.00140 -0.00003 0.00014
Tl1 -0.00196 0.00019 0.00292
Tl2 0.00133 -0.00141 0.00168
Tl3 -0.00080 -0.00158 -0.00077
Tl4 0.00213 -0.00248 0.00043

Cl6 moved by 0.00459 -0.01428 0.00002
Cl1 -0.00022 0.00002 0.00348
Cl2 -0.00263 -0.00504 0.00196
Cl3 0.00132 -0.00221 -0.00084
Cl4 0.00055 0.00096 0.00008
Cl5 -0.00117 -0.00122 0.00124
Cl6 0.03313 0.07965 -0.00031
Cl7 -0.00065 0.00119 -0.00025
Cl8 0.00028 -0.00044 0.00114
Cl9 -0.00002 -0.00227 -0.00025
Cl10 0.00015 0.00281 -0.00034
Cl11 -0.00253 0.00067 -0.00096
Cl12 0.00004 -0.00138 -0.00061
Cl13 0.00044 0.00029 0.00062
Cl14 -0.00164 -0.00156 -0.00042
Cl15 0.00114 -0.00190 -0.00278
Cl16 -0.00167 -0.00103 0.00171
Cl17 -0.00036 -0.00014 0.00158
Cl18 0.00253 0.00107 0.00093
Cl19 0.00120 -0.00907 -0.00432
Cl20 0.00072 0.00138 -0.00219
Cl21 -0.00026 -0.00013 -0.00082
Cl22 0.00020 -0.00098 -0.00090
Cl23 0.00052 -0.00033 -0.00021
Cl24 0.00274 -0.00273 -0.00055
Co1 0.00086 -0.00260 -0.00063
Co2 0.00039 0.00565 -0.00170
Co3 -0.03165 -0.05387 0.00560
Co4 -0.00137 0.00240 0.00135
Rb1 0.00100 0.00137 0.00011
Rb2 0.00014 0.00049 0.00137
Rb3 0.00059 -0.00036 0.00056
Rb4 0.00107 0.00056 -0.00134
Cs1 0.00063 0.00207 -0.00079
Cs2 0.00061 -0.01033 -0.00250
Cs3 0.00087 -0.00075 -0.00228
Cs4 -0.00054 -0.00250 0.00083
Tl1 -0.00176 -0.00086 0.00140
Tl2 -0.00044 -0.00152 -0.00150
Tl3 0.00000 -0.00095 0.00146
Tl4 -0.00419 0.00360 0.00108

Cl6 moved by -0.00284 -0.00774 0.01253
Cl1 -0.00019 -0.00007 0.00387
Cl2 -0.00309 -0.00657 0.00218
Cl3 0.00109 -0.00202 -0.00087
Cl4 0.00003 0.00077 0.00030
Cl5 -0.00088 -0.00107 0.00122
Cl6 0.04550 0.06524 -0.01897
Cl7 -0.00059 0.00143 0.00019
Cl8 0.00026 -0.00034 0.00110
Cl9 -0.00022 -0.00159 -0.00095
Cl10 0.00065 0.00367 0.00032
Cl11 -0.00324 -0.00073 -0.00305
Cl12 0.00018 -0.00166 -0.00024
Cl13 -0.00046 0.00064 0.00071
Cl14 -0.00191 -0.00172 -0.00026
Cl15 0.00102 -0.00130 -0.00201
Cl16 -0.00215 -0.00443 0.00300
Cl17 -0.00058 0.00043 0.00215
Cl18 0.00264 0.00087 0.00122
Cl19 0.00176 -0.00273 -0.00381
Cl20 -0.00042 0.00164 -0.00058
Cl21 0.00010 -0.00009 0.00029
Cl22 -0.00005 -0.00051 -0.00106
Cl23 0.00026 -0.00103 0.00035
Cl24 0.00015 -0.00029 -0.00041
Co1 0.00122 -0.00248 -0.00111
Co2 0.00067 0.00601 -0.00198
Co3 -0.03554 -0.05272 0.01083
Co4 0.00015 0.00193 0.00065
Rb1 0.00098 0.00115 0.00042
Rb2 0.00003 0.00021 0.00088
Rb3 0.00073 -0.00053 0.00024
Rb4 0.00127 0.00104 -0.00068
Cs1 0.00095 0.00213 -0.00062
Cs2 -0.00061 -0.00235 0.00064
Cs3 -0.00243 0.00052 0.00432
Cs4 -0.00093 -0.00215 0.00165
Tl1 -0.00148 -0.00057 0.00052
Tl2 -0.00123 -0.00051 -0.00182
Tl3 -0.00050 -0.00147 0.00011
Tl4 -0.00315 0.00122 0.00128

Cl6 moved by 0.00284 0.00774 -0.01253
Cl1 0.00035 0.00043 0.00148
Cl2 0.00263 0.00476 -0.00305
Cl3 0.00086 -0.00078 -0.00046
Cl4 0.00039 0.00063 -0.00031
Cl5 -0.00052 -0.00061 0.00173
Cl6 -0.04393 -0.05911 0.01857
Cl7 -0.00064 0.00174 0.00047
Cl8 0.00137 0.00059 0.00127
Cl9 -0.00087 -0.00043 -0.00044
Cl10 0.00046 0.00253 0.00042
Cl11 0.00292 -0.00026 0.00217
Cl12 0.00024 -0.00084 -0.00152
Cl13 -0.00047 0.00014 0.00174
Cl14 -0.00174 -0.00240 -0.00035
Cl15 0.00105 -0.00211 -0.00301
Cl16 0.00351 0.00625 -0.00879
Cl17 -0.00071 -0.00052 0.00210
Cl18 0.00141 0.00234 -0.00067
Cl19 -0.00130 0.00432 0.00248
Cl20 0.00083 0.00022 -0.00187
Cl21 -0.00044 -0.00080 -0.00056
Cl22 -0.00033 0.00182 -0.00081
Cl23 0.00035 0.00150 -0.00170
Cl24 -0.00017 -0.00213 0.00048
Co1 0.00175 -0.00388 0.00048
Co2 -0.00218 0.00134 -0.00125
Co3 0.03571 0.04347 -0.00914
Co4 -0.00134 0.00391 0.00000
Rb1 0.00105 -0.00108 0.00048
Rb2 -0.00004 0.00017 0.00066
Rb3 0.00042 -0.00019 -0.00027
Rb4 -0.00146 0.00110 -0.00208
Cs1 -0.00047 0.00097 -0.00033
Cs2 -0.00042 0.00033 0.00059
Cs3 0.00203 0.00061 -0.00442
Cs4 -0.00102 -0.00037 -0.00070
Tl1 -0.00224 -0.00012 0.00380
Tl2 0.00211 -0.00241 0.00200
Tl3 -0.00028 -0.00106 0.00060
Tl4 0.00113 -0.00010 0.00021

Cl7 moved by 0.01500 -0.00002 0.00001
Cl1 0.00006 -0.00015 0.00254
Cl2 -0.00022 -0.00112 -0.00052
Cl3 0.00041 -0.00100 -0.00089
Cl4 0.00092 -0.00081 -0.00827
Cl5 0.00284 -0.00110 -0.00363
Cl6 0.00009 0.00219 -0.00051
Cl7 -0.05494 0.03103 0.01532
Cl8 0.00114 -0.00018 0.00019
Cl9 -0.00022 -0.00199 0.00209
Cl10 0.00203 -0.00249 -0.00148
Cl11 -0.00065 -0.00036 -0.00023
Cl12 0.00674 0.00365 0.00076
Cl13 -0.00027 0.00035 0.00106
Cl14 -0.00156 -0.00237 -0.00022
Cl15 0.00384 -0.00245 -0.00279
Cl16 0.00108 0.00105 -0.00267
Cl17 -0.00044 0.00015 0.00212
Cl18 -0.00052 -0.00121 0.00028
Cl19 0.00114 0.00032 -0.00005
Cl20 0.00094 0.00239 -0.00104
Cl21 0.00398 -0.00334 0.00498
Cl22 -0.00001 0.00102 -0.00069
Cl23 0.00710 -0.00547 0.00027
Cl24 -0.00009 -0.00147 0.00006
Co1 0.01774 -0.01697 -0.00944
Co2 -0.00056 0.00385 -0.00090
Co3 0.00096 -0.00367 0.00048
Co4 -0.00178 0.00326 0.00052
Rb1 -0.00058 -0.00032 0.00010
Rb2 -0.00039 0.00151 0.00063
Rb3 0.00218 -0.00093 -0.00033
Rb4 -0.00071 0.00195 0.00012
Cs1 0.00110 0.00052 -0.00020
Cs2 0.00064 -0.00080 0.00197
Cs3 -0.00262 0.00005 0.00012
Cs4 0.00033 -0.00199 -0.00022
Tl1 -0.00221 -0.00100 0.00225
Tl2 0.00054 0.00098 -0.00092
Tl3 0.01315 -0.00369 0.00005
Tl4 -0.00123 0.00058 -0.00091

Cl7 moved by -0.01500 0.00002 -0.00001
Cl1 0.00010 0.00050 0.00282
Cl2 -0.00033 -0.00085 -0.00026
Cl3 0.00153 -0.00180 -0.00045
Cl4 -0.00044 0.00222 0.00822
Cl5 -0.00417 -0.00058 0.00643
Cl6 -0.00002 0.00208 -0.00065
Cl7 0.05214 -0.02835 -0.01516
Cl8 0.00049 0.00042 0.00216
Cl9 -0.00086 -0.00004 -0.00347
Cl10 -0.00090 0.00856 0.00218
Cl11 0.00026 -0.00065 -0.00064
Cl12 -0.00615 -0.00599 -0.00247
Cl13 -0.00066 0.00043 0.00139
Cl14 -0.00209 -0.00175 -0.00039
Cl15 -0.00178 -0.00095 -0.00223
Cl16 0.00035 0.00088 -0.00319
Cl17 -0.00084 -0.00025 0.00212
Cl18 0.00456 0.00430 0.00026
Cl19 -0.00066 0.00121 -0.00126
Cl20 -0.00052 -0.00054 -0.00141
Cl21 -0.00425 0.00239 -0.00509
Cl22 -0.00036 0.00028 -0.00118
Cl23 -0.00654 0.00602 -0.00161
Cl24 0.00008 -0.00097 0.00000
Co1 -0.01521 0.01170 0.00945
Co2 -0.00093 0.00352 -0.00232
Co3 0.00082 -0.00362 0.00161
Co4 0.00058 0.00259 0.00012
Rb1 0.00260 0.00039 0.00080
Rb2 0.00038 -0.00111 0.00092
Rb3 -0.00101 0.00020 0.00031
Rb4 0.00050 0.00019 -0.00285
Cs1 -0.00060 0.00259 -0.00077
Cs2 -0.00165 -0.00118 -0.00072
Cs3 0.00206 0.00113 0.00004
Cs4 -0.00219 -0.00058 0.00125
Tl1 -0.00152 0.00031 0.00206
Tl2 0.00033 -0.00387 0.00108
Tl3 -0.01232 0.00060 0.00051
Tl4 -0.00082 0.00057 0.00239

Cl7 moved by -0.00459 0.01428 -0.00002
Cl1 -0.00004 0.00086 0.00283
Cl2 -0.00055 -0.00080 0.00011
Cl3 0.00153 -0.00149 -0.00087
Cl4 -0.00204 -0.00002 0.00787
Cl5 -0.00301 -0.00181 0.00452
Cl6 0.00007 0.00252 -0.00051
Cl7 0.04486 -0.06862 -0.03322
Cl8 0.00036 0.00043 0.00203
Cl9 -0.00141 0.00007 -0.00438
Cl10 -0.00288 0.01008 0.00278
Cl11 0.00016 -0.00061 -0.00082
Cl12 -0.00047 -0.00414 -0.00163
Cl13 -0.00028 0.00045 0.00168
Cl14 -0.00166 -0.00108 -0.00054
Cl15 -0.00069 -0.00147 -0.00239
Cl16 0.00036 0.00116 -0.00331
Cl17 -0.00055 -0.00002 0.00186
Cl18 0.00350 0.01295 0.00227
Cl19 -0.00054 0.00122 -0.00120
Cl20 0.00137 0.00213 -0.00112
Cl21 -0.00423 0.00085 -0.00431
Cl22 -0.00014 0.00029 -0.00102
Cl23 -0.00621 0.00410 -0.00159
Cl24 0.00008 -0.00109 -0.00018
Co1 -0.02441 0.03872 0.02328
Co2 -0.00051 0.00337 -0.00208
Co3 0.00075 -0.00397 0.00169
Co4 -0.00109 0.00251 -0.00017
Rb1 0.00200 0.00064 0.00082
Rb2 0.00044 -0.00166 0.00084
Rb3 0.00004 0.00285 -0.00208
Rb4 0.00058 0.00034 -0.00296
Cs1 -0.00096 0.00154 0.00060
Cs2 -0.00062 0.00112 0.00388
Cs3 0.00143 0.00150 -0.00005
Cs4 -0.00247 -0.00072 -0.00032
Tl1 -0.00205 -0.00100 0.00236
Tl2 0.00106 -0.00440 0.00145
Tl3 -0.00058 0.00267 0.00088
Tl4 -0.00119 0.00051 0.00303

Cl7 moved by 0.00459 -0.01428 0.00002
Cl1 0.00020 -0.00052 0.00253
Cl2 0.00000 -0.00116 -0.00088
Cl3 0.00043 -0.00131 -0.00047
Cl4 0.00247 0.00139 -0.00791
Cl5 0.00160 0.00017 -0.00159
Cl6 0.00000 0.00174 -0.00065
Cl7 -0.04437 0.06911 0.03168
Cl8 0.00126 -0.00020 0.00034
Cl9 0.00030 -0.00208 0.00296
Cl10 0.00411 -0.00408 -0.00211
Cl11 -0.00054 -0.00040 -0.00005
Cl12 0.00086 0.00164 -0.00014
Cl13 -0.00065 0.00034 0.00078
Cl14 -0.00199 -0.00302 -0.00008
Cl15 0.00277 -0.00192 -0.00262
Cl16 0.00106 0.00076 -0.00254
Cl17 -0.00074 -0.00008 0.00238
Cl18 0.00058 -0.00957 -0.00166
Cl19 0.00100 0.00031 -0.00011
Cl20 -0.00097 -0.00029 -0.00134
Cl21 0.00393 -0.00173 0.00413
Cl22 -0.00023 0.00101 -0.00085
Cl23 0.00675 -0.00359 0.00026
Cl24 -0.00008 -0.00134 0.00024
Co1 0.02522 -0.04219 -0.02176
Co2 -0.00098 0.00400 -0.00115
Co3 0.00104 -0.00332 0.00039
Co4 -0.00011 0.00331 0.00080
Rb1 0.00003 -0.00056 0.00007
Rb2 -0.00045 0.00204 0.00070
Rb3 0.00109 -0.00368 0.00220
Rb4 -0.00078 0.00179 0.00021
Cs1 0.00144 0.00158 -0.00156
Cs2 -0.00043 -0.00311 -0.00271
Cs3 -0.00197 -0.00031 0.00022
Cs4 0.00060 -0.00185 0.00136
Tl1 -0.00168 0.00033 0.00196
Tl2 -0.00017 0.00149 -0.00128
Tl3 0.00027 -0.00530 -0.00022
Tl4 -0.00086 0.00063 -0.00153

Cl7 moved by -0.00284 -0.00774 0.01253
Cl1 0.00011 -0.00018 0.00262
Cl2 -0.00049 -0.00087 -0.00014
Cl3 0.00074 -0.00180 -0.00001
Cl4 -0.00319 0.00410 0.00706
Cl5 -0.00371 0.00009 0.00373
Cl6 0.00011 0.00245 -0.00042
Cl7 0.00702 0.00432 -0.02600
Cl8 0.00074 0.00028 0.00159
Cl9 0.00073 -0.00275 0.00307
Cl10 0.00085 0.00326 -0.00035
Cl11 0.00014 -0.00067 0.00008
Cl12 -0.00165 -0.00172 -0.00204
Cl13 -0.00031 0.00061 0.00123
Cl14 -0.00195 -0.00224 -0.00034
Cl15 0.00065 -0.00152 -0.00266
Cl16 0.00066 0.00082 -0.00291
Cl17 -0.00091 -0.00035 0.00228
Cl18 0.00245 -0.00042 -0.00192
Cl19 0.00067 0.00049 -0.00037
Cl20 -0.00043 0.00013 -0.00165
Cl21 0.00297 -0.00143 0.00067
Cl22 -0.00008 0.00085 -0.00055
Cl23 0.00041 0.00113 -0.00185
Cl24 -0.00033 -0.00199 0.00034
Co1 -0.00214 -0.00277 0.00573
Co2 -0.00075 0.00377 -0.00204
Co3 0.00047 -0.00350 0.00083
Co4 -0.00013 0.00281 0.00054
Rb1 0.00118 0.00008 0.00047
Rb2 -0.00011 0.00055 0.00080
Rb3 -0.00039 -0.00387 0.00484
Rb4 0.00020 0.00061 -0.00200
Cs1 0.00090 0.00304 -0.00126
Cs2 0.00028 0.00107 0.00595
Cs3 0.00033 0.00046 0.00008
Cs4 -0.00175 -0.00211 0.00007
Tl1 -0.00165 0.00013 0.00214
Tl2 0.00013 -0.00126 0.00037
Tl3 -0.00120 -0.00295 0.00334
Tl4 -0.00059 0.00135 -0.00135

Cl7 moved by 0.00284 0.00774 -0.01253
Cl1 0.00006 0.00051 0.00274
Cl2 -0.00006 -0.00110 -0.00064
Cl3 0.00122 -0.00102 -0.00132
Cl4 0.00354 -0.00262 -0.00699
Cl5 0.00237 -0.00179 -0.00082
Cl6 -0.00003 0.00181 -0.00074
Cl7 -0.00814 -0.00046 0.02663
Cl8 0.00089 -0.00003 0.00077
Cl9 -0.00188 0.00078 -0.00454
Cl10 0.00027 0.00294 0.00109
Cl11 -0.00052 -0.00035 -0.00095
Cl12 0.00206 -0.00077 0.00030
Cl13 -0.00062 0.00018 0.00123
Cl14 -0.00171 -0.00187 -0.00027
Cl15 0.00142 -0.00187 -0.00235
Cl16 0.00076 0.00110 -0.00294
Cl17 -0.00038 0.00025 0.00195
Cl18 0.00160 0.00358 0.00248
Cl19 -0.00021 0.00105 -0.00095
Cl20 0.00084 0.00171 -0.00081
Cl21 -0.00328 0.00054 -0.00094
Cl22 -0.00029 0.00044 -0.00132
Cl23 0.00022 -0.00066 0.00050
Cl24 0.00033 -0.00044 -0.00028
Co1 0.00529 -0.00389 -0.00661
Co2 -0.00075 0.00361 -0.00118
Co3 0.00132 -0.00379 0.00125
Co4 -0.00105 0.00301 0.00010
Rb1 0.00085 -0.00001 0.00041
Rb2 0.00010 -0.00016 0.00075
Rb3 0.00147 0.00281 -0.00449
Rb4 -0.00040 0.00153 -0.00075
Cs1 -0.00042 0.00007 0.00029
Cs2 -0.00135 -0.00315 -0.00482
Cs3 -0.00087 0.00072 0.00009
Cs4 -0.00013 -0.00046 0.00097
Tl1 -0.00208 -0.00080 0.00218
Tl2 0.00074 -0.00164 -0.00022
Tl3 0.00027 0.00040 -0.00263
Tl4 -0.00145 -0.00020 0.00285

Cl8 moved by 0.01500 -0.00002 0.00001
Cl1 0.00181 -0.00224 0.00985
Cl2 0.00778 0.00423 0.00053
Cl3 0.00886 -0.00630 -0.00209
Cl4 -0.00035 0.00000 -0.00037
Cl5 -0.00037 -0.00060 -0.00220
Cl6 0.00057 0.00285 -0.00068
Cl7 -0.00030 0.00122 0.00009
Cl8 -0.11784 0.01258 -0.03369
Cl9 0.00024 -0.00064 -0.00059
Cl10 0.00038 0.00327 0.00027
Cl11 -0.00043 -0.00069 -0.00050
Cl12 0.00017 -0.00139 -0.00109
Cl13 0.00100 -0.00166 0.00436
Cl14 -0.00162 -0.00248 -0.00020
Cl15 0.00053 -0.00151 -0.00206
Cl16 0.00068 0.00130 -0.00245
Cl17 0.00014 0.00017 0.00210
Cl18 0.00184 0.00094 -0.00121
Cl19 0.00103 0.00239 -0.00021
Cl20 0.00098 0.00050 -0.00056
Cl21 -0.00030 -0.00026 -0.00030
Cl22 0.00500 0.00300 -0.00042
Cl23 0.00003 0.00059 -0.00045
Cl24 0.00041 -0.00194 -0.00012
Co1 0.00230 -0.00239 0.00028
Co2 0.09480 -0.00866 0.02953
Co3 0.00118 -0.00462 0.00048
Co4 -0.00066 0.00338 -0.00148
Rb1 0.00145 -0.00027 -0.00008
Rb2 0.00130 0.00035 0.00076
Rb3 0.00062 0.00063 -0.00024
Rb4 0.00228 0.00243 -0.00191
Cs1 0.00037 0.00187 0.00008
Cs2 -0.00159 -0.00103 0.00120
Cs3 -0.00026 -0.00037 -0.00027
Cs4 -0.00291 -0.00011 0.00098
Tl1 -0.00349 -0.00006 0.00129
Tl2 0.00101 -0.00220 -0.00069
Tl3 0.00010 -0.00174 0.00155
Tl4 -0.00673 -0.00054 0.00048

Cl8 moved by -0.01500 0.00002 -0.00001
Cl1 -0.00161 0.00259 -0.00448
Cl2 -0.00842 -0.00625 -0.00133
Cl3 -0.00695 0.00353 0.00074
Cl4 0.00076 0.00142 0.00036
Cl5 -0.00102 -0.00108 0.00516
Cl6 -0.00048 0.00141 -0.00048
Cl7 -0.00094 0.00196 0.00058
Cl8 0.12617 -0.01358 0.03885
Cl9 -0.00133 -0.00138 -0.00077
Cl10 0.00074 0.00294 0.00047
Cl11 0.00004 -0.00032 -0.00037
Cl12 0.00025 -0.00111 -0.00067
Cl13 -0.00193 0.00241 -0.00185
Cl14 -0.00205 -0.00163 -0.00042
Cl15 0.00155 -0.00188 -0.00295
Cl16 0.00075 0.00062 -0.00341
Cl17 -0.00142 -0.00025 0.00212
Cl18 0.00221 0.00227 0.00175
Cl19 -0.00058 -0.00084 -0.00110
Cl20 -0.00056 0.00133 -0.00190
Cl21 -0.00005 -0.00062 0.00003
Cl22 -0.00521 -0.00165 -0.00145
Cl23 0.00059 -0.00010 -0.00089
Cl24 -0.00041 -0.00049 0.00018
Co1 0.00069 -0.00398 -0.00093
Co2 -0.10312 0.01723 -0.03561
Co3 0.00062 -0.00268 0.00161
Co4 -0.00051 0.00246 0.00211
Rb1 0.00062 0.00036 0.00101
Rb2 -0.00128 0.00007 0.00073
Rb3 0.00054 -0.00135 0.00021
Rb4 -0.00247 -0.00034 -0.00082
Cs1 0.00011 0.00125 -0.00104
Cs2 0.00055 -0.00095 0.00002
Cs3 -0.00028 0.00155 0.00044
Cs4 0.00103 -0.00244 0.00005
Tl1 -0.00025 -0.00061 0.00303
Tl2 -0.00013 -0.00072 0.00084
Tl3 -0.00088 -0.00080 -0.00082
Tl4 0.00470 0.00164 0.00101

Cl8 moved by -0.00459 0.01428 -0.00002
Cl1 -0.00267 -0.00027 -0.00314
Cl2 0.00130 -0.00249 -0.00008
Cl3 -0.00613 0.00130 0.00048
Cl4 0.00019 0.00330 0.00163
Cl5 -0.00073 -0.00147 0.00254
Cl6 0.00009 0.00254 -0.00064
Cl7 -0.00100 0.00193 0.00066
Cl8 0.05105 -0.01998 0.02098
Cl9 -0.00080 -0.00122 -0.00038
Cl10 0.00060 0.00299 0.00001
Cl11 -0.00032 0.00003 -0.00047
Cl12 0.00020 -0.00115 -0.00076
Cl13 -0.00225 0.00190 -0.00169
Cl14 -0.00180 -0.00168 -0.00082
Cl15 0.00132 -0.00183 -0.00281
Cl16 0.00075 0.00099 -0.00289
Cl17 -0.00084 0.00006 0.00190
Cl18 0.00175 0.00141 0.00158
Cl19 0.00139 0.00172 -0.00034
Cl20 -0.00029 0.00128 -0.00179
Cl21 -0.00013 -0.00008 -0.00039
Cl22 -0.00166 -0.00103 -0.00118
Cl23 0.00067 -0.00006 -0.00022
Cl24 0.00012 0.00018 0.00029
Co1 0.00138 -0.00349 -0.00239
Co2 -0.04473 0.01619 -0.01649
Co3 0.00109 -0.00449 0.00084
Co4 -0.00068 0.00238 0.00196
Rb1 0.00142 0.00157 0.00177
Rb2 0.00042 0.00264 -0.00102
Rb3 0.00087 -0.00156 0.00036
Rb4 -0.00057 0.00165 -0.00121
Cs1 0.00037 0.00131 -0.00114
Cs2 -0.00026 -0.00070 0.00060
Cs3 -0.00065 0.00017 0.00005
Cs4 0.00049 -0.00205 0.00018
Tl1 -0.00094 -0.00020 0.00252
Tl2 -0.00002 -0.00096 0.00042
Tl3 -0.00042 -0.00147 0.00043
Tl4 0.00141 0.00063 0.00067

Cl8 moved by 0.00459 -0.01428 0.00002
Cl1 0.00284 0.00058 0.00849
Cl2 -0.00179 0.00057 -0.00070
Cl3 0.00802 -0.00411 -0.00182
Cl4 0.00022 -0.00197 -0.00168
Cl5 -0.00066 -0.00020 0.00038
Cl6 -0.00002 0.00173 -0.00052
Cl7 -0.00023 0.00125 0.00000
Cl8 -0.04855 0.02086 -0.01824
Cl9 -0.00029 -0.00081 -0.00099
Cl10 0.00051 0.00322 0.00073
Cl11 -0.00006 -0.00106 -0.00040
Cl12 0.00022 -0.00135 -0.00100
Cl13 0.00135 -0.00115 0.00421
Cl14 -0.00184 -0.00244 0.00021
Cl15 0.00075 -0.00157 -0.00220
Cl16 0.00068 0.00093 -0.00296
Cl17 -0.00045 -0.00015 0.00233
Cl18 0.00230 0.00181 -0.00104
Cl19 -0.00090 -0.00017 -0.00098
Cl20 0.00071 0.00058 -0.00066
Cl21 -0.00021 -0.00080 0.00012
Cl22 0.00128 0.00234 -0.00069
Cl23 -0.00006 0.00053 -0.00113
Cl24 -0.00013 -0.00262 -0.00023
Co1 0.00161 -0.00288 0.00178
Co2 0.04230 -0.00925 0.01289
Co3 0.00069 -0.00281 0.00124
Co4 -0.00051 0.00346 -0.00134
Rb1 0.00062 -0.00152 -0.00088
Rb2 -0.00038 -0.00223 0.00250
Rb3 0.00029 0.00085 -0.00038
Rb4 0.00034 0.00037 -0.00147
Cs1 0.00011 0.00181 0.00018
Cs2 -0.00078 -0.00129 0.00063
Cs3 0.00011 0.00101 0.00011
Cs4 -0.00238 -0.00052 0.00085
Tl1 -0.00280 -0.00047 0.00179
Tl2 0.00090 -0.00196 -0.00027
Tl3 -0.00036 -0.00107 0.00029
Tl4 -0.00345 0.00051 0.00083

Cl8 moved by -0.00284 -0.00774 0.01253
Cl1 0.00594 -0.00141 0.00964
Cl2 -0.00242 -0.00103 -0.00259
Cl3 0.00212 -0.00124 -0.00202
Cl4 0.00034 0.00028 -0.00090
Cl5 -0.00296 -0.00116 0.00880
Cl6 -0.00011 0.00171 -0.00055
Cl7 -0.00136 0.00201 0.00076
Cl8 -0.01326 0.01402 -0.02773
Cl9 -0.00044 -0.00077 -0.00084
Cl10 0.00025 0.00171 0.00089
Cl11 -0.00009 -0.00079 -0.00047
Cl12 0.00053 -0.00023 -0.00012
Cl13 0.00136 -0.00115 0.00341
Cl14 -0.00199 -0.00257 0.00050
Cl15 0.00128 -0.00195 -0.00216
Cl16 0.00086 0.00115 -0.00278
Cl17 -0.00086 -0.00023 0.00193
Cl18 0.00172 0.00278 0.00139
Cl19 -0.00034 0.00000 -0.00119
Cl20 0.00078 0.00046 -0.00063
Cl21 -0.00016 -0.00095 0.00013
Cl22 -0.00080 0.00094 -0.00133
Cl23 0.00044 0.00066 -0.00059
Cl24 -0.00022 -0.00189 -0.00013
Co1 0.00125 -0.00479 -0.00005
Co2 0.01372 -0.00248 0.00975
Co3 0.00064 -0.00301 0.00119
Co4 -0.00067 0.00384 -0.00095
Rb1 0.00117 -0.00013 0.00240
Rb2 -0.00134 -0.00264 0.00449
Rb3 0.00031 0.00053 -0.00009
Rb4 -0.00067 0.00017 -0.00015
Cs1 0.00044 0.00116 -0.00052
Cs2 -0.00027 -0.00105 0.00064
Cs3 -0.00020 0.00092 0.00011
Cs4 -0.00108 -0.00136 0.00089
Tl1 -0.00295 -0.00061 0.00171
Tl2 0.00055 -0.00184 -0.00110
Tl3 -0.00064 0.00002 -0.00299
Tl4 -0.00089 0.00091 0.00122

Cl8 moved by 0.00284 0.00774 -0.01253
Cl1 -0.00587 0.00176 -0.00434
Cl2 0.00191 -0.00090 0.00180
Cl3 -0.00010 -0.00161 0.00067
Cl4 0.00007 0.00113 0.00089
Cl5 0.00149 -0.00050 -0.00569
Cl6 0.00018 0.00256 -0.00061
Cl7 0.00011 0.00117 -0.00009
Cl8 0.01445 -0.01371 0.02988
Cl9 -0.00065 -0.00125 -0.00055
Cl10 0.00086 0.00449 -0.00015
Cl11 -0.00030 -0.00023 -0.00041
Cl12 -0.00010 -0.00225 -0.00163
Cl13 -0.00226 0.00190 -0.00092
Cl14 -0.00166 -0.00155 -0.00111
Cl15 0.00080 -0.00145 -0.00285
Cl16 0.00056 0.00077 -0.00308
Cl17 -0.00042 0.00014 0.00232
Cl18 0.00234 0.00043 -0.00085
Cl19 0.00081 0.00153 -0.00012
Cl20 -0.00036 0.00139 -0.00183
Cl21 -0.00018 0.00008 -0.00040
Cl22 0.00043 0.00037 -0.00054
Cl23 0.00017 -0.00019 -0.00076
Cl24 0.00022 -0.00055 0.00018
Co1 0.00175 -0.00158 -0.00060
Co2 -0.01491 0.00969 -0.01269
Co3 0.00114 -0.00428 0.00090
Co4 -0.00052 0.00199 0.00158
Rb1 0.00089 0.00023 -0.00147
Rb2 0.00154 0.00330 -0.00328
Rb3 0.00086 -0.00124 0.00006
Rb4 0.00040 0.00175 -0.00247
Cs1 0.00004 0.00195 -0.00043
Cs2 -0.00077 -0.00094 0.00060
Cs3 -0.00034 0.00026 0.00005
Cs4 -0.00080 -0.00122 0.00013
Tl1 -0.00079 -0.00006 0.00260
Tl2 0.00033 -0.00107 0.00126
Tl3 -0.00016 -0.00256 0.00368
Tl4 -0.00119 0.00025 0.00027

Cl9 moved by 0.01500 -0.00002 0.00001
Cl1 0.00050 -0.00001 0.00151
Cl2 -0.00038 -0.00131 -0.00052
Cl3 0.00484 -0.00291 -0.00465
Cl4 0.00022 0.00084 -0.00013
Cl5 0.00004 -0.00098 0.00173
Cl6 -0.00021 0.00150 -0.00064
Cl7 -0.00029 0.00079 0.00149
Cl8 0.00160 0.00011 0.00147
Cl9 -0.02855 -0.00614 0.00139
Cl10 0.00054 0.00277 0.00042
Cl11 0.00061 -0.00045 -0.00057
Cl12 0.00040 -0.00147 -0.00069
Cl13 -0.00051 0.00078 0.00116
Cl14 -0.00173 -0.00158 -0.00016
Cl15 0.00121 -0.00151 -0.00268
Cl16 0.00155 0.00068 -0.00340
Cl17 -0.00113 -0.00028 0.00212
Cl18 0.00180 0.00187 0.00057
Cl19 0.00399 -0.00163 0.00238
Cl20 0.00012 0.00087 -0.00120
Cl21 -0.00007 -0.00058 0.00016
Cl22 -0.00109 0.00263 0.00168
Cl23 0.00084 0.00025 -0.00376
Cl24 -0.00090 0.00230 -0.00211
Co1 0.00213 -0.00327 -0.00048
Co2 -0.00180 0.00522 -0.00074
Co3 -0.00023 -0.00207 0.00164
Co4 -0.00067 0.00247 0.00056
Rb1 0.00896 0.00226 0.00108
Rb2 -0.00009 0.00001 0.00039
Rb3 0.00046 -0.00052 0.00028
Rb4 -0.00023 0.00085 -0.00147
Cs1 0.00662 0.00397 -0.00004
Cs2 0.00049 -0.00279 0.00049
Cs3 -0.00006 0.00069 0.00024
Cs4 -0.00097 -0.00142 0.00040
Tl1 -0.00196 -0.00028 0.00218
Tl2 0.00140 -0.00211 0.00038
Tl3 -0.00091 -0.00070 -0.00017
Tl4 0.00347 0.00118 -0.00031

Cl9 moved by -0.01500 0.00002 -0.00001
Cl1 -0.00034 0.00035 0.00385
Cl2 -0.00017 -0.00066 -0.00026
Cl3 -0.00285 0.00009 0.00324
Cl4 0.00019 0.00056 0.00012
Cl5 -0.00145 -0.00070 0.00123
Cl6 0.00029 0.00277 -0.00052
Cl7 -0.00094 0.00238 -0.00081
Cl8 0.00003 0.00014 0.00089
Cl9 0.02768 0.00424 -0.00314
Cl10 0.00058 0.00343 0.00032
Cl11 -0.00100 -0.00056 -0.00031
Cl12 0.00002 -0.00102 -0.00106
Cl13 -0.00042 0.00001 0.00129
Cl14 -0.00192 -0.00253 -0.00045
Cl15 0.00087 -0.00189 -0.00233
Cl16 -0.00012 0.00125 -0.00245
Cl17 -0.00015 0.00019 0.00209
Cl18 0.00225 0.00134 -0.00001
Cl19 -0.00355 0.00319 -0.00377
Cl20 0.00030 0.00099 -0.00126
Cl21 -0.00027 -0.00030 -0.00043
Cl22 0.00076 -0.00127 -0.00351
Cl23 -0.00024 0.00022 0.00245
Cl24 0.00085 -0.00481 0.00218
Co1 0.00085 -0.00310 -0.00018
Co2 0.00031 0.00216 -0.00248
Co3 0.00201 -0.00524 0.00046
Co4 -0.00052 0.00337 0.00009
Rb1 -0.00749 -0.00240 -0.00020
Rb2 0.00008 0.00037 0.00116
Rb3 0.00070 -0.00020 -0.00031
Rb4 0.00003 0.00129 -0.00128
Cs1 -0.00574 -0.00069 -0.00085
Cs2 -0.00154 0.00080 0.00075
Cs3 -0.00049 0.00050 -0.00008
Cs4 -0.00090 -0.00115 0.00062
Tl1 -0.00177 -0.00039 0.00212
Tl2 -0.00052 -0.00082 -0.00022
Tl3 0.00013 -0.00183 0.00086
Tl4 -0.00555 -0.00011 0.00219

Cl9 moved by -0.00459 0.01428 -0.00002
Cl1 -0.00094 0.00041 0.00545
Cl2 -0.00064 -0.00092 0.00005
Cl3 -0.00102 -0.00177 0.00141
Cl4 0.00049 0.00102 -0.00067
Cl5 -0.00099 -0.00060 0.00085
Cl6 -0.00005 0.00354 -0.00051
Cl7 -0.00164 0.00260 -0.00175
Cl8 0.00092 0.00004 0.00139
Cl9 0.00300 -0.03140 0.01300
Cl10 0.00063 0.00450 0.00037
Cl11 -0.00029 -0.00034 -0.00046
Cl12 0.00009 -0.00141 -0.00103
Cl13 0.00006 0.00085 0.00107
Cl14 -0.00153 -0.00178 -0.00031
Cl15 0.00123 -0.00167 -0.00269
Cl16 0.00003 0.00075 -0.00288
Cl17 -0.00070 -0.00087 0.00276
Cl18 0.00236 0.00103 0.00045
Cl19 -0.00310 0.00145 -0.00304
Cl20 0.00028 0.00139 -0.00159
Cl21 -0.00027 -0.00024 -0.00035
Cl22 0.00149 0.00164 0.00378
Cl23 0.00038 -0.00082 -0.00025
Cl24 0.00378 0.00718 -0.00493
Co1 0.00130 -0.00259 0.00087
Co2 -0.00026 0.00384 -0.00280
Co3 0.00136 -0.00476 0.00096
Co4 -0.00091 0.00232 0.00079
Rb1 0.00047 0.00056 0.00035
Rb2 -0.00039 0.00037 0.00061
Rb3 0.00047 -0.00033 0.00037
Rb4 -0.00010 0.00010 -0.00152
Cs1 0.00115 0.00269 -0.00052
Cs2 -0.00250 0.00505 0.00148
Cs3 -0.00003 0.00025 0.00066
Cs4 -0.00107 -0.00182 0.00034
Tl1 -0.00138 -0.00042 0.00176
Tl2 -0.00004 0.00409 0.00010
Tl3 0.00007 -0.00221 0.00117
Tl4 -0.00173 0.00827 -0.01474

Cl9 moved by 0.00459 -0.01428 0.00002
Cl1 0.00109 -0.00006 -0.00004
Cl2 0.00009 -0.00104 -0.00083
Cl3 0.00292 -0.00100 -0.00272
Cl4 -0.00007 0.00039 0.00066
Cl5 -0.00040 -0.00107 0.00209
Cl6 0.00012 0.00071 -0.00066
Cl7 0.00042 0.00056 0.00245
Cl8 0.00070 0.00021 0.00097
Cl9 -0.00425 0.02966 -0.01445
Cl10 0.00050 0.00172 0.00038
Cl11 -0.00010 -0.00068 -0.00042
Cl12 0.00033 -0.00108 -0.00073
Cl13 -0.00101 -0.00007 0.00138
Cl14 -0.00212 -0.00234 -0.00030
Cl15 0.00084 -0.00173 -0.00232
Cl16 0.00138 0.00116 -0.00298
Cl17 -0.00058 0.00077 0.00145
Cl18 0.00170 0.00218 0.00010
Cl19 0.00357 0.00007 0.00170
Cl20 0.00013 0.00046 -0.00087
Cl21 -0.00007 -0.00064 0.00009
Cl22 -0.00185 -0.00025 -0.00565
Cl23 0.00023 0.00130 -0.00111
Cl24 -0.00372 -0.00957 0.00488
Co1 0.00168 -0.00379 -0.00153
Co2 -0.00123 0.00352 -0.00045
Co3 0.00043 -0.00252 0.00113
Co4 -0.00027 0.00352 -0.00014
Rb1 0.00160 -0.00048 0.00055
Rb2 0.00037 0.00001 0.00092
Rb3 0.00069 -0.00039 -0.00040
Rb4 -0.00010 0.00204 -0.00122
Cs1 -0.00070 0.00039 -0.00043
Cs2 0.00161 -0.00754 -0.00029
Cs3 -0.00051 0.00094 -0.00050
Cs4 -0.00080 -0.00075 0.00069
Tl1 -0.00234 -0.00025 0.00255
Tl2 0.00084 -0.00671 0.00022
Tl3 -0.00087 -0.00034 -0.00047
Tl4 -0.00027 -0.00733 0.01630

Cl9 moved by -0.00284 -0.00774 0.01253
Cl1 -0.00020 0.00038 0.00406
Cl2 -0.00020 -0.00052 -0.00040
Cl3 -0.00417 0.00101 0.00221
Cl4 -0.00008 -0.00005 0.00209
Cl5 -0.00060 -0.00101 0.00107
Cl6 0.00009 0.00117 -0.00113
Cl7 0.00219 -0.00119 0.00391
Cl8 0.00055 0.00047 0.00102
Cl9 0.00946 0.02954 -0.08711
Cl10 0.00089 0.00309 0.00052
Cl11 -0.00033 -0.00075 -0.00079
Cl12 0.00032 -0.00124 -0.00057
Cl13 -0.00081 -0.00008 0.00063
Cl14 -0.00187 -0.00218 -0.00040
Cl15 0.00085 -0.00198 -0.00230
Cl16 0.00016 0.00135 -0.00372
Cl17 -0.00055 0.00094 -0.00126
Cl18 0.00283 0.00264 0.00153
Cl19 0.00558 -0.00114 0.00042
Cl20 0.00001 0.00044 -0.00094
Cl21 0.00009 -0.00079 0.00102
Cl22 0.00292 0.00923 0.00413
Cl23 -0.00344 0.00124 0.00757
Cl24 -0.00515 -0.01786 0.00463
Co1 0.00054 -0.00318 -0.00478
Co2 -0.00015 0.00191 -0.00313
Co3 0.00074 -0.00266 0.00312
Co4 -0.00037 0.00357 0.00050
Rb1 -0.00002 -0.00041 0.00167
Rb2 -0.00039 0.00013 -0.00032
Rb3 0.00104 0.00008 -0.00145
Rb4 -0.00006 0.00248 -0.00077
Cs1 -0.00297 -0.00057 0.00057
Cs2 0.00001 -0.00159 0.00181
Cs3 -0.00055 0.00138 -0.00153
Cs4 -0.00107 -0.00183 0.00012
Tl1 -0.00153 -0.00041 0.00128
Tl2 0.00144 -0.00602 -0.00062
Tl3 -0.00209 -0.00059 -0.00039
Tl4 -0.00310 -0.01502 0.06773

Cl9 moved by 0.00284 0.00774 -0.01253
Cl1 0.00037 -0.00003 0.00126
Cl2 -0.00035 -0.00144 -0.00038
Cl3 0.00624 -0.00386 -0.00360
Cl4 0.00050 0.00146 -0.00212
Cl5 -0.00080 -0.00066 0.00188
Cl6 -0.00002 0.00309 -0.00002
Cl7 -0.00333 0.00429 -0.00316
Cl8 0.00107 -0.00022 0.00134
Cl9 -0.01055 -0.03242 0.09028
Cl10 0.00022 0.00310 0.00022
Cl11 -0.00005 -0.00027 -0.00007
Cl12 0.00010 -0.00125 -0.00119
Cl13 -0.00013 0.00086 0.00183
Cl14 -0.00178 -0.00194 -0.00021
Cl15 0.00123 -0.00142 -0.00272
Cl16 0.00128 0.00057 -0.00213
Cl17 -0.00073 -0.00107 0.00569
Cl18 0.00123 0.00059 -0.00098
Cl19 -0.00521 0.00270 -0.00174
Cl20 0.00040 0.00141 -0.00151
Cl21 -0.00043 -0.00010 -0.00129
Cl22 -0.00336 -0.00811 -0.00606
Cl23 0.00391 -0.00072 -0.00870
Cl24 0.00532 0.01595 -0.00467
Co1 0.00244 -0.00319 0.00412
Co2 -0.00134 0.00546 -0.00007
Co3 0.00104 -0.00463 -0.00106
Co4 -0.00082 0.00227 0.00013
Rb1 0.00201 0.00047 -0.00080
Rb2 0.00038 0.00025 0.00188
Rb3 0.00012 -0.00079 0.00143
Rb4 -0.00014 -0.00036 -0.00199
Cs1 0.00346 0.00368 -0.00151
Cs2 -0.00103 -0.00043 -0.00060
Cs3 0.00002 -0.00019 0.00170
Cs4 -0.00081 -0.00074 0.00090
Tl1 -0.00220 -0.00027 0.00304
Tl2 -0.00058 0.00309 0.00083
Tl3 0.00129 -0.00194 0.00112
Tl4 0.00101 0.01684 -0.07107

Cl10 moved by 0.01500 -0.00002 0.00001
Cl1 0.00079 0.00127 0.00121
Cl2 -0.00042 -0.00089 -0.00038
Cl3 0.00081 -0.00135 -0.00098
Cl4 0.00037 0.00068 -0.00056
Cl5 -0.00218 0.00266 -0.00189
Cl6 0.00055 0.00273 0.00002
Cl7 0.00086 -0.00160 -0.00096
Cl8 0.00063 0.00011 0.00077
Cl9 -0.00057 -0.00095 -0.00026
Cl10 -0.02108 -0.01804 -0.00486
Cl11 -0.00016 -0.00049 -0.00010
Cl12 -0.00047 -0.00231 -0.00115
Cl13 0.00017 0.00043 0.00083
Cl14 0.00180 -0.00440 -0.00020
Cl15 0.00655 -0.00031 -0.00221
Cl16 0.00114 0.00110 -0.00279
Cl17 -0.00048 -0.00012 0.00229
Cl18 0.00168 0.00121 0.00006
Cl19 0.00044 0.00083 -0.00043
Cl20 0.00375 0.00106 -0.00097
Cl21 -0.00148 0.00069 0.00380
Cl22 0.00002 0.00046 -0.00063
Cl23 0.00076 0.00083 -0.00092
Cl24 -0.00007 -0.00128 0.00015
Co1 0.00093 -0.00243 0.00057
Co2 -0.00042 0.00365 -0.00054
Co3 0.00034 -0.00414 0.00062
Co4 -0.00362 0.00414 0.00076
Rb1 0.00050 -0.00045 0.00069
Rb2 0.00091 0.00050 0.00112
Rb3 0.00024 -0.00003 0.00135
Rb4 0.00148 0.00146 -0.00302
Cs1 0.00047 0.00153 -0.00056
Cs2 0.00038 -0.00116 0.00065
Cs3 -0.00057 0.00017 -0.00042
Cs4 -0.00097 -0.00155 0.00045
Tl1 -0.00268 -0.00052 0.00208
Tl2 0.00035 -0.00269 0.00024
Tl3 0.01030 0.01836 0.00604
Tl4 -0.00106 0.00083 0.00013

Cl10 moved by -0.01500 0.00002 -0.00001
Cl1 -0.00063 -0.00093 0.00417
Cl2 -0.00012 -0.00108 -0.00040
Cl3 0.00115 -0.00146 -0.00035
Cl4 0.00005 0.00073 0.00054
Cl5 0.00075 -0.00439 0.00489
Cl6 -0.00048 0.00153 -0.00118
Cl7 -0.00208 0.00481 0.00163
Cl8 0.00099 0.00014 0.00160
Cl9 -0.00053 -0.00107 -0.00113
Cl10 0.02245 0.02409 0.00562
Cl11 -0.00023 -0.00053 -0.00078
Cl12 0.00089 -0.00017 -0.00060
Cl13 -0.00111 0.00036 0.00162
Cl14 -0.00538 0.00021 -0.00041
Cl15 -0.00438 -0.00303 -0.00279
Cl16 0.00028 0.00082 -0.00307
Cl17 -0.00080 0.00003 0.00195
Cl18 0.00237 0.00200 0.00049
Cl19 0.00003 0.00071 -0.00089
Cl20 -0.00344 0.00079 -0.00148
Cl21 0.00111 -0.00160 -0.00412
Cl22 -0.00039 0.00085 -0.00125
Cl23 -0.00015 -0.00037 -0.00042
Cl24 0.00006 -0.00116 -0.00009
Co1 0.00206 -0.00393 -0.00121
Co2 -0.00108 0.00373 -0.00270
Co3 0.00145 -0.00315 0.00147
Co4 0.00244 0.00170 -0.00010
Rb1 0.00154 0.00052 0.00020
Rb2 -0.00090 -0.00014 0.00046
Rb3 0.00091 -0.00069 -0.00138
Rb4 -0.00167 0.00067 0.00020
Cs1 0.00000 0.00158 -0.00039
Cs2 -0.00148 -0.00079 0.00052
Cs3 0.00004 0.00101 0.00059
Cs4 -0.00091 -0.00102 0.00058
Tl1 -0.00105 -0.00014 0.00223
Tl2 0.00053 -0.00020 -0.00008
Tl3 -0.01131 -0.02072 -0.00529
Tl4 -0.00098 0.00032 0.00137

Cl10 moved by -0.00459 0.01428 -0.00002
Cl1 0.00124 0.00139 0.00008
Cl2 -0.00019 -0.00092 -0.00080
Cl3 0.00040 -0.00115 -0.00143
Cl4 -0.00012 0.00092 0.00082
Cl5 0.00287 0.00974 -0.01004
Cl6 0.00103 0.00262 0.00055
Cl7 -0.00638 0.00803 0.00308
Cl8 0.00103 0.00006 -0.00028
Cl9 -0.00085 0.00025 -0.00011
Cl10 -0.01356 -0.07014 -0.01140
Cl11 -0.00020 -0.00038 0.00058
Cl12 -0.00068 -0.00461 -0.00155
Cl13 -0.00076 -0.00017 0.00148
Cl14 -0.00655 -0.00076 -0.00031
Cl15 0.00367 -0.00306 -0.00271
Cl16 0.00201 0.00140 -0.00231
Cl17 -0.00075 -0.00024 0.00189
Cl18 0.00194 0.00310 -0.00011
Cl19 0.00073 0.00059 -0.00018
Cl20 0.00049 0.00011 -0.00122
Cl21 0.00190 0.00001 0.00961
Cl22 -0.00029 0.00082 -0.00123
Cl23 -0.00006 0.00271 -0.00184
Cl24 0.00002 -0.00066 0.00042
Co1 0.00302 -0.00644 -0.00159
Co2 -0.00039 0.00339 0.00105
Co3 0.00005 -0.00425 -0.00031
Co4 0.00015 0.00568 0.00006
Rb1 -0.00018 -0.00054 0.00044
Rb2 0.00039 0.00058 0.00274
Rb3 0.00117 0.00073 -0.00006
Rb4 0.00035 0.00271 -0.00258
Cs1 0.00063 -0.00025 -0.00090
Cs2 -0.00158 0.00175 -0.00046
Cs3 -0.00087 0.00022 -0.00037
Cs4 -0.00097 -0.00199 0.00014
Tl1 -0.00181 -0.00057 0.00268
Tl2 -0.00098 -0.00550 0.00063
Tl3 0.01505 0.05481 0.01490
Tl4 -0.00100 -0.00001 0.00063

Cl10 moved by 0.00459 -0.01428 0.00002
Cl1 -0.00110 -0.00105 0.00531
Cl2 -0.00036 -0.00106 0.00003
Cl3 0.00154 -0.00166 0.00009
Cl4 0.00053 0.00049 -0.00083
Cl5 -0.00419 -0.01125 0.01271
Cl6 -0.00095 0.00166 -0.00171
Cl7 0.00501 -0.00471 -0.00235
Cl8 0.00060 0.00018 0.00264
Cl9 -0.00023 -0.00229 -0.00129
Cl10 0.01335 0.07320 0.01125
Cl11 -0.00019 -0.00064 -0.00146
Cl12 0.00106 0.00198 -0.00023
Cl13 -0.00018 0.00096 0.00098
Cl14 0.00301 -0.00336 -0.00031
Cl15 -0.00162 -0.00035 -0.00231
Cl16 -0.00061 0.00052 -0.00355
Cl17 -0.00053 0.00014 0.00234
Cl18 0.00212 0.00011 0.00067
Cl19 -0.00025 0.00095 -0.00114
Cl20 -0.00004 0.00176 -0.00124
Cl21 -0.00223 -0.00094 -0.00977
Cl22 -0.00008 0.00048 -0.00064
Cl23 0.00066 -0.00228 0.00052
Cl24 -0.00003 -0.00177 -0.00037
Co1 -0.00004 0.00007 0.00092
Co2 -0.00110 0.00399 -0.00427
Co3 0.00173 -0.00306 0.00241
Co4 -0.00134 0.00013 0.00058
Rb1 0.00221 0.00062 0.00044
Rb2 -0.00038 -0.00023 -0.00116
Rb3 -0.00002 -0.00144 0.00006
Rb4 -0.00054 -0.00058 -0.00019
Cs1 -0.00016 0.00336 -0.00006
Cs2 0.00045 -0.00367 0.00160
Cs3 0.00033 0.00097 0.00054
Cs4 -0.00091 -0.00057 0.00089
Tl1 -0.00192 -0.00011 0.00163
Tl2 0.00188 0.00258 -0.00049
Tl3 -0.01444 -0.05426 -0.01311
Tl4 -0.00104 0.00115 0.00089

Cl10 moved by -0.00284 -0.00774 0.01253
Cl1 -0.00178 -0.00231 0.00554
Cl2 -0.00027 -0.00130 0.00034
Cl3 0.00127 -0.00165 0.00007
Cl4 0.00012 0.00080 0.00035
Cl5 -0.00356 -0.01300 0.00923
Cl6 0.00016 0.00256 -0.00071
Cl7 0.00045 0.00090 -0.00073
Cl8 0.00068 -0.00018 0.00242
Cl9 -0.00033 -0.00172 -0.00101
Cl10 0.01114 0.03789 -0.01266
Cl11 -0.00029 -0.00050 -0.00035
Cl12 0.00063 0.00014 -0.00143
Cl13 -0.00069 0.00070 0.00099
Cl14 -0.00094 -0.00183 -0.00106
Cl15 -0.00096 -0.00154 -0.00333
Cl16 0.00013 0.00073 -0.00322
Cl17 -0.00050 -0.00003 0.00244
Cl18 0.00207 0.00103 0.00035
Cl19 0.00025 0.00077 -0.00049
Cl20 -0.00114 0.00130 -0.00164
Cl21 0.00147 0.00371 0.00285
Cl22 0.00001 0.00036 -0.00055
Cl23 0.00027 -0.00072 -0.00029
Cl24 0.00014 -0.00104 0.00007
Co1 0.00129 -0.00219 -0.00042
Co2 -0.00091 0.00429 -0.00412
Co3 0.00096 -0.00381 0.00119
Co4 0.00012 0.00141 0.00100
Rb1 0.00199 0.00065 0.00042
Rb2 -0.00062 0.00068 0.00024
Rb3 0.00175 -0.00111 -0.00124
Rb4 -0.00133 -0.00017 0.00137
Cs1 -0.00002 0.00264 -0.00015
Cs2 -0.00028 -0.00246 0.00190
Cs3 -0.00048 0.00042 0.00011
Cs4 -0.00086 -0.00150 0.00027
Tl1 -0.00144 -0.00013 0.00213
Tl2 0.00092 0.00011 0.00047
Tl3 -0.00789 -0.02473 -0.00071
Tl4 -0.00153 0.00082 0.00038

Cl10 moved by 0.00284 0.00774 -0.01253
Cl1 0.00188 0.00258 -0.00010
Cl2 -0.00028 -0.00067 -0.00112
Cl3 0.00067 -0.00115 -0.00140
Cl4 0.00030 0.00061 -0.00037
Cl5 0.00224 0.01162 -0.00641
Cl6 -0.00008 0.00172 -0.00044
Cl7 -0.00164 0.00223 0.00138
Cl8 0.00095 0.00043 -0.00005
Cl9 -0.00076 -0.00032 -0.00038
Cl10 -0.01020 -0.03210 0.01339
Cl11 -0.00009 -0.00052 -0.00053
Cl12 -0.00021 -0.00262 -0.00031
Cl13 -0.00025 0.00008 0.00147
Cl14 -0.00273 -0.00226 0.00044
Cl15 0.00301 -0.00186 -0.00167
Cl16 0.00128 0.00119 -0.00264
Cl17 -0.00079 -0.00007 0.00180
Cl18 0.00199 0.00217 0.00020
Cl19 0.00022 0.00077 -0.00083
Cl20 0.00155 0.00057 -0.00082
Cl21 -0.00179 -0.00453 -0.00319
Cl22 -0.00038 0.00094 -0.00133
Cl23 0.00034 0.00117 -0.00105
Cl24 -0.00015 -0.00139 -0.00001
Co1 0.00168 -0.00415 -0.00021
Co2 -0.00058 0.00309 0.00087
Co3 0.00083 -0.00349 0.00091
Co4 -0.00129 0.00440 -0.00036
Rb1 0.00004 -0.00057 0.00047
Rb2 0.00065 -0.00034 0.00138
Rb3 -0.00059 0.00037 0.00121
Rb4 0.00124 0.00228 -0.00433
Cs1 0.00050 0.00046 -0.00081
Cs2 -0.00083 0.00052 -0.00073
Cs3 -0.00005 0.00077 0.00006
Cs4 -0.00102 -0.00106 0.00076
Tl1 -0.00227 -0.00054 0.00219
Tl2 -0.00003 -0.00300 -0.00032
Tl3 0.00716 0.02236 0.00177
Tl4 -0.00051 0.00032 0.00112

Cl11 moved by 0.01500 -0.00002 0.00001
Cl1 0.00002 0.00051 0.00315
Cl2 0.00018 -0.00029 -0.00054
Cl3 0.00177 0.00001 -0.00030
Cl4 0.00172 -0.00127 0.00287
Cl5 -0.00081 -0.00057 0.00134
Cl6 0.00783 0.00715 0.00059
Cl7 -0.00107 0.00181 0.00076
Cl8 0.00058 -0.00009 0.00112
Cl9 0.00026 -0.00086 -0.00057
Cl10 0.00060 0.00312 0.00027
Cl11 -0.12415 0.01252 -0.03878
Cl12 -0.00005 -0.00108 -0.00107
Cl13 -0.00106 -0.00050 0.00074
Cl14 -0.00203 -0.00246 -0.00129
Cl15 0.00131 -0.00198 -0.00272
Cl16 0.00238 -0.00120 0.00393
Cl17 0.00017 0.00029 0.00205
Cl18 0.00221 0.00117 0.00026
Cl19 0.00868 -0.00463 -0.00219
Cl20 -0.00004 0.00128 -0.00101
Cl21 -0.00002 -0.00024 -0.00296
Cl22 0.00028 -0.00016 -0.00108
Cl23 0.00106 -0.00020 0.00002
Cl24 0.00425 0.00086 0.00046
Co1 0.00144 -0.00262 -0.00201
Co2 -0.00045 0.00275 -0.00210
Co3 0.10251 -0.01672 0.03628
Co4 0.00009 0.00353 0.00103
Rb1 0.00112 0.00104 0.00018
Rb2 0.00014 0.00051 0.00133
Rb3 0.00088 -0.00078 -0.00072
Rb4 -0.00197 0.00204 -0.00099
Cs1 0.00174 0.00218 -0.00092
Cs2 -0.00044 -0.00195 0.00026
Cs3 -0.00130 0.00049 0.00077
Cs4 0.00148 0.00081 -0.00046
Tl1 -0.00127 -0.00101 0.00145
Tl2 -0.00116 -0.00121 -0.00086
Tl3 -0.00001 -0.00193 0.00128
Tl4 -0.00686 -0.00032 0.00045

Cl11 moved by -0.01500 0.00002 -0.00001
Cl1 0.00013 -0.00016 0.00221
Cl2 -0.00073 -0.00168 -0.00024
Cl3 0.00019 -0.00284 -0.00103
Cl4 -0.00132 0.00271 -0.00295
Cl5 -0.00059 -0.00110 0.00162
Cl6 -0.00767 -0.00283 -0.00171
Cl7 -0.00016 0.00136 -0.00010
Cl8 0.00105 0.00034 0.00124
Cl9 -0.00135 -0.00117 -0.00080
Cl10 0.00052 0.00310 0.00048
Cl11 0.11713 -0.01232 0.03502
Cl12 0.00047 -0.00141 -0.00068
Cl13 0.00013 0.00127 0.00171
Cl14 -0.00162 -0.00165 0.00068
Cl15 0.00076 -0.00141 -0.00229
Cl16 -0.00098 0.00311 -0.00980
Cl17 -0.00146 -0.00039 0.00217
Cl18 0.00185 0.00204 0.00029
Cl19 -0.00815 0.00612 0.00089
Cl20 0.00045 0.00058 -0.00146
Cl21 -0.00033 -0.00065 0.00269
Cl22 -0.00065 0.00145 -0.00079
Cl23 -0.00045 0.00068 -0.00136
Cl24 -0.00438 -0.00334 -0.00041
Co1 0.00153 -0.00375 0.00138
Co2 -0.00104 0.00462 -0.00112
Co3 -0.09402 0.00827 -0.03124
Co4 -0.00128 0.00230 -0.00038
Rb1 0.00092 -0.00097 0.00071
Rb2 -0.00014 -0.00013 0.00021
Rb3 0.00024 0.00004 0.00065
Rb4 0.00178 0.00007 -0.00177
Cs1 -0.00129 0.00089 0.00001
Cs2 -0.00059 -0.00003 0.00097
Cs3 0.00077 0.00070 -0.00059
Cs4 -0.00337 -0.00334 0.00147
Tl1 -0.00245 0.00034 0.00287
Tl2 0.00205 -0.00170 0.00102
Tl3 -0.00078 -0.00061 -0.00060
Tl4 0.00481 0.00152 0.00105

Cl11 moved by -0.00459 0.01428 -0.00002
Cl1 0.00013 0.00021 0.00270
Cl2 -0.00015 -0.00059 -0.00041
Cl3 0.00193 -0.00070 -0.00045
Cl4 -0.00144 0.00204 -0.00256
Cl5 -0.00069 -0.00055 0.00125
Cl6 0.00133 0.00061 -0.00035
Cl7 -0.00033 0.00145 0.00001
Cl8 0.00070 0.00068 0.00115
Cl9 -0.00074 -0.00087 -0.00087
Cl10 0.00056 0.00324 0.00050
Cl11 0.04812 -0.02287 0.02060
Cl12 0.00024 -0.00143 -0.00134
Cl13 -0.00053 0.00319 0.00294
Cl14 -0.00199 -0.00238 0.00058
Cl15 0.00063 -0.00139 -0.00216
Cl16 -0.00172 0.00045 -0.00823
Cl17 -0.00095 -0.00021 0.00248
Cl18 0.00197 0.00198 -0.00035
Cl19 -0.00752 0.00383 0.00060
Cl20 0.00054 0.00066 -0.00080
Cl21 -0.00027 -0.00104 0.00110
Cl22 -0.00009 0.00226 -0.00062
Cl23 -0.00015 0.00058 -0.00123
Cl24 -0.00134 -0.00280 -0.00021
Co1 0.00145 -0.00369 0.00120
Co2 -0.00061 0.00286 -0.00176
Co3 -0.04165 0.00886 -0.01389
Co4 -0.00068 0.00272 -0.00180
Rb1 0.00127 -0.00117 0.00083
Rb2 0.00011 -0.00011 0.00016
Rb3 0.00093 0.00111 0.00116
Rb4 0.00121 0.00038 -0.00163
Cs1 0.00100 0.00410 -0.00263
Cs2 -0.00093 -0.00139 0.00054
Cs3 -0.00006 0.00094 0.00004
Cs4 -0.00063 0.00103 -0.00045
Tl1 -0.00232 0.00009 0.00249
Tl2 0.00131 -0.00129 0.00046
Tl3 -0.00037 -0.00126 0.00028
Tl4 0.00169 0.00048 0.00066

Cl11 moved by 0.00459 -0.01428 0.00002
Cl1 0.00003 0.00014 0.00267
Cl2 -0.00039 -0.00139 -0.00037
Cl3 0.00001 -0.00212 -0.00089
Cl4 0.00182 -0.00060 0.00248
Cl5 -0.00071 -0.00113 0.00170
Cl6 -0.00131 0.00362 -0.00081
Cl7 -0.00089 0.00172 0.00065
Cl8 0.00091 -0.00043 0.00121
Cl9 -0.00035 -0.00115 -0.00051
Cl10 0.00055 0.00297 0.00024
Cl11 -0.04938 0.02117 -0.02181
Cl12 0.00018 -0.00107 -0.00042
Cl13 -0.00041 -0.00233 -0.00045
Cl14 -0.00165 -0.00174 -0.00119
Cl15 0.00144 -0.00201 -0.00285
Cl16 0.00313 0.00151 0.00237
Cl17 -0.00033 0.00011 0.00175
Cl18 0.00208 0.00124 0.00089
Cl19 0.00808 -0.00231 -0.00191
Cl20 -0.00012 0.00120 -0.00166
Cl21 -0.00009 0.00016 -0.00134
Cl22 -0.00028 -0.00096 -0.00125
Cl23 0.00076 -0.00010 -0.00012
Cl24 0.00134 0.00036 0.00027
Co1 0.00154 -0.00268 -0.00182
Co2 -0.00087 0.00452 -0.00146
Co3 0.04432 -0.01571 0.01637
Co4 -0.00051 0.00312 0.00242
Rb1 0.00076 0.00124 0.00005
Rb2 -0.00012 0.00048 0.00139
Rb3 0.00022 -0.00181 -0.00119
Rb4 -0.00139 0.00175 -0.00113
Cs1 -0.00057 -0.00101 0.00173
Cs2 -0.00012 -0.00059 0.00068
Cs3 -0.00048 0.00024 0.00012
Cs4 -0.00119 -0.00344 0.00138
Tl1 -0.00141 -0.00076 0.00184
Tl2 -0.00043 -0.00163 -0.00029
Tl3 -0.00042 -0.00127 0.00041
Tl4 -0.00375 0.00067 0.00084

Cl11 moved by -0.00284 -0.00774 0.01253
Cl1 0.00022 0.00037 0.00286
Cl2 -0.00046 -0.00140 -0.00038
Cl3 0.00051 -0.00198 -0.00114
Cl4 0.00177 -0.00057 0.00177
Cl5 -0.00066 -0.00135 0.00167
Cl6 -0.00172 0.00218 -0.00270
Cl7 -0.00044 0.00129 0.00073
Cl8 0.00090 -0.00015 0.00115
Cl9 -0.00084 -0.00119 -0.00105
Cl10 0.00083 0.00401 0.00110
Cl11 -0.01430 0.01562 -0.02959
Cl12 0.00001 -0.00241 -0.00018
Cl13 -0.00034 0.00009 0.00036
Cl14 -0.00192 -0.00120 0.00031
Cl15 0.00039 -0.00142 -0.00217
Cl16 0.00614 -0.00041 0.00353
Cl17 -0.00055 0.00016 0.00205
Cl18 0.00193 0.00115 0.00124
Cl19 0.00139 0.00095 -0.00211
Cl20 0.00033 0.00134 -0.00113
Cl21 -0.00191 -0.00073 0.00581
Cl22 -0.00045 -0.00024 -0.00117
Cl23 0.00084 -0.00021 -0.00010
Cl24 -0.00039 -0.00092 -0.00030
Co1 0.00140 -0.00234 -0.00152
Co2 -0.00094 0.00432 -0.00151
Co3 0.01617 -0.00955 0.01286
Co4 -0.00075 0.00147 0.00058
Rb1 0.00074 0.00090 0.00038
Rb2 0.00017 -0.00014 0.00073
Rb3 0.00062 -0.00064 0.00154
Rb4 -0.00023 0.00105 -0.00104
Cs1 -0.00206 -0.00235 0.00455
Cs2 -0.00042 -0.00067 0.00073
Cs3 0.00002 0.00052 0.00008
Cs4 -0.00222 -0.00396 0.00277
Tl1 -0.00175 -0.00073 0.00102
Tl2 -0.00059 -0.00183 -0.00037
Tl3 -0.00054 -0.00001 -0.00267
Tl4 -0.00091 0.00098 0.00132

Cl11 moved by 0.00284 0.00774 -0.01253
Cl1 -0.00006 -0.00002 0.00251
Cl2 -0.00008 -0.00057 -0.00040
Cl3 0.00145 -0.00083 -0.00020
Cl4 -0.00139 0.00200 -0.00181
Cl5 -0.00074 -0.00033 0.00128
Cl6 0.00174 0.00205 0.00154
Cl7 -0.00080 0.00188 -0.00006
Cl8 0.00073 0.00040 0.00121
Cl9 -0.00026 -0.00083 -0.00034
Cl10 0.00028 0.00218 -0.00037
Cl11 0.01430 -0.01678 0.02895
Cl12 0.00041 -0.00008 -0.00158
Cl13 -0.00060 0.00068 0.00209
Cl14 -0.00173 -0.00291 -0.00092
Cl15 0.00170 -0.00198 -0.00286
Cl16 -0.00463 0.00233 -0.00935
Cl17 -0.00074 -0.00026 0.00220
Cl18 0.00212 0.00206 -0.00068
Cl19 -0.00099 0.00063 0.00080
Cl20 0.00009 0.00052 -0.00133
Cl21 0.00162 -0.00017 -0.00621
Cl22 0.00008 0.00156 -0.00070
Cl23 -0.00023 0.00069 -0.00125
Cl24 0.00038 -0.00152 0.00036
Co1 0.00159 -0.00402 0.00089
Co2 -0.00055 0.00305 -0.00171
Co3 -0.01464 0.00243 -0.01107
Co4 -0.00045 0.00437 0.00007
Rb1 0.00129 -0.00084 0.00052
Rb2 -0.00017 0.00051 0.00080
Rb3 0.00050 -0.00011 -0.00161
Rb4 0.00003 0.00109 -0.00171
Cs1 0.00231 0.00517 -0.00515
Cs2 -0.00061 -0.00131 0.00050
Cs3 -0.00056 0.00067 0.00008
Cs4 0.00044 0.00168 -0.00191
Tl1 -0.00198 0.00005 0.00330
Tl2 0.00148 -0.00108 0.00054
Tl3 -0.00024 -0.00253 0.00339
Tl4 -0.00110 0.00015 0.00018

Cl12 moved by 0.01500 -0.00002 0.00001
Cl1 0.00048 0.00032 0.00286
Cl2 0.00009 -0.00050 0.00009
Cl3 0.00118 -0.00135 -0.00046
Cl4 0.00084 0.00072 -0.00042
Cl5 -0.00169 0.00036 0.00546
Cl6 -0.00012 0.00227 -0.00057
Cl7 0.00576 0.00294 0.00042
Cl8 0.00077 0.00010 0.00154
Cl9 -0.00036 -0.00108 -0.00057
Cl10 -0.00012 0.00197 0.00001
Cl11 -0.00046 -0.00057 -0.00077
Cl12 -0.02504 -0.01949 -0.00671
Cl13 -0.00028 0.00035 0.00050
Cl14 -0.00219 -0.00256 -0.00050
Cl15 0.00334 -0.00662 -0.00423
Cl16 0.00134 0.00204 -0.00427
Cl17 -0.00066 -0.00003 0.00256
Cl18 0.00406 0.00021 0.00019
Cl19 0.00004 0.00083 -0.00100
Cl20 0.00072 0.00143 -0.00144
Cl21 -0.00124 0.00270 -0.00312
Cl22 -0.00025 0.00052 -0.00085
Cl23 0.00419 0.00040 -0.00036
Cl24 0.00028 -0.00143 0.00040
Co1 -0.00136 -0.00168 0.00022
Co2 -0.00122 0.00329 -0.00209
Co3 0.00128 -0.00367 0.00207
Co4 -0.00123 0.00397 0.00139
Rb1 0.00067 0.00035 0.00195
Rb2 0.00022 0.00012 0.00067
Rb3 0.00005 -0.00082 0.00023
Rb4 -0.00012 0.00077 -0.00145
Cs1 0.00235 0.00064 0.00196
Cs2 -0.00085 -0.00142 0.00017
Cs3 0.00102 0.00006 0.00058
Cs4 0.00112 -0.00118 -0.00266
Tl1 -0.00189 -0.00157 0.00225
Tl2 -0.00022 -0.00166 0.00005
Tl3 0.01057 0.01844 0.00574
Tl4 -0.00110 0.00084 0.00014

Cl12 moved by -0.01500 0.00002 -0.00001
Cl1 -0.00032 0.00003 0.00251
Cl2 -0.00064 -0.00146 -0.00086
Cl3 0.00078 -0.00146 -0.00087
Cl4 -0.00042 0.00069 0.00040
Cl5 0.00032 -0.00201 -0.00245
Cl6 0.00019 0.00200 -0.00059
Cl7 -0.00713 0.00018 0.00023
Cl8 0.00085 0.00015 0.00083
Cl9 -0.00073 -0.00094 -0.00082
Cl10 0.00124 0.00423 0.00072
Cl11 0.00007 -0.00045 -0.00011
Cl12 0.02520 0.01722 0.00496
Cl13 -0.00066 0.00044 0.00196
Cl14 -0.00147 -0.00155 -0.00012
Cl15 -0.00127 0.00317 -0.00080
Cl16 0.00008 -0.00010 -0.00161
Cl17 -0.00062 -0.00006 0.00168
Cl18 -0.00004 0.00304 0.00037
Cl19 0.00043 0.00071 -0.00031
Cl20 -0.00031 0.00043 -0.00102
Cl21 0.00093 -0.00353 0.00282
Cl22 -0.00012 0.00078 -0.00103
Cl23 -0.00347 0.00009 -0.00099
Cl24 -0.00028 -0.00101 -0.00034
Co1 0.00434 -0.00469 -0.00087
Co2 -0.00027 0.00408 -0.00114
Co3 0.00051 -0.00362 0.00002
Co4 0.00005 0.00186 -0.00074
Rb1 0.00137 -0.00027 -0.00106
Rb2 -0.00022 0.00026 0.00088
Rb3 0.00110 0.00010 -0.00026
Rb4 -0.00008 0.00135 -0.00131
Cs1 -0.00189 0.00252 -0.00299
Cs2 -0.00019 -0.00057 0.00106
Cs3 -0.00149 0.00108 -0.00035
Cs4 -0.00300 -0.00137 0.00376
Tl1 -0.00184 0.00088 0.00207
Tl2 0.00110 -0.00126 0.00011
Tl3 -0.01115 -0.02119 -0.00510
Tl4 -0.00095 0.00031 0.00136

Cl12 moved by -0.00459 0.01428 -0.00002
Cl1 0.00118 0.00062 0.00321
Cl2 0.00052 -0.00064 0.00057
Cl3 0.00138 -0.00173 -0.00049
Cl4 -0.00014 0.00021 0.00016
Cl5 0.00152 -0.00013 0.01092
Cl6 0.00024 0.00228 -0.00090
Cl7 0.00202 -0.00024 -0.00007
Cl8 0.00069 0.00019 0.00223
Cl9 -0.00082 -0.00123 -0.00092
Cl10 -0.00024 -0.00011 -0.00040
Cl11 0.00005 -0.00062 -0.00171
Cl12 -0.00902 -0.07128 -0.00989
Cl13 -0.00085 0.00065 0.00236
Cl14 -0.00183 -0.00041 -0.00063
Cl15 -0.00678 0.00703 0.00072
Cl16 0.00191 0.00229 -0.00530
Cl17 -0.00101 0.00103 0.00240
Cl18 -0.00122 0.00236 0.00054
Cl19 -0.00034 0.00093 -0.00153
Cl20 -0.00032 0.00327 -0.00229
Cl21 0.00311 0.00862 -0.00993
Cl22 -0.00019 0.00115 -0.00062
Cl23 0.00082 -0.00056 -0.00065
Cl24 -0.00031 -0.00110 -0.00045
Co1 0.00206 -0.00065 -0.00043
Co2 -0.00157 0.00336 -0.00288
Co3 0.00100 -0.00378 0.00342
Co4 0.00078 -0.00076 -0.00119
Rb1 0.00143 0.00136 0.00051
Rb2 0.00037 -0.00146 0.00044
Rb3 -0.00052 -0.00078 0.00013
Rb4 -0.00009 0.00029 -0.00180
Cs1 -0.00069 0.00307 -0.00092
Cs2 -0.00110 -0.00131 0.00018
Cs3 -0.00167 0.00353 -0.00131
Cs4 -0.00076 -0.00001 0.00001
Tl1 -0.00295 -0.00455 0.00255
Tl2 0.00033 -0.00179 0.00041
Tl3 0.01377 0.05071 0.01256
Tl4 -0.00075 0.00017 0.00097

Cl12 moved by 0.00459 -0.01428 0.00002
Cl1 -0.00100 -0.00027 0.00215
Cl2 -0.00106 -0.00134 -0.00135
Cl3 0.00057 -0.00108 -0.00085
Cl4 0.00055 0.00120 -0.00018
Cl5 -0.00293 -0.00150 -0.00807
Cl6 -0.00016 0.00199 -0.00026
Cl7 -0.00321 0.00343 0.00074
Cl8 0.00093 0.00006 0.00014
Cl9 -0.00027 -0.00080 -0.00046
Cl10 0.00139 0.00645 0.00117
Cl11 -0.00043 -0.00039 0.00083
Cl12 0.01068 0.07196 0.00906
Cl13 -0.00009 0.00014 0.00007
Cl14 -0.00183 -0.00370 0.00001
Cl15 0.00907 -0.01066 -0.00581
Cl16 -0.00047 -0.00036 -0.00058
Cl17 -0.00028 -0.00111 0.00185
Cl18 0.00519 0.00085 0.00002
Cl19 0.00082 0.00061 0.00022
Cl20 0.00075 -0.00139 -0.00019
Cl21 -0.00352 -0.00964 0.00990
Cl22 -0.00018 0.00015 -0.00125
Cl23 -0.00024 0.00102 -0.00070
Cl24 0.00030 -0.00133 0.00051
Co1 0.00094 -0.00569 -0.00020
Co2 0.00008 0.00402 -0.00035
Co3 0.00078 -0.00353 -0.00133
Co4 -0.00196 0.00660 0.00185
Rb1 0.00062 -0.00129 0.00035
Rb2 -0.00038 0.00185 0.00111
Rb3 0.00168 0.00005 -0.00015
Rb4 -0.00010 0.00184 -0.00095
Cs1 0.00111 0.00009 -0.00013
Cs2 0.00006 -0.00068 0.00104
Cs3 0.00122 -0.00241 0.00158
Cs4 -0.00112 -0.00256 0.00101
Tl1 -0.00080 0.00385 0.00178
Tl2 0.00054 -0.00111 -0.00025
Tl3 -0.01596 -0.05628 -0.01285
Tl4 -0.00129 0.00097 0.00051

Cl12 moved by -0.00284 -0.00774 0.01253
Cl1 -0.00044 -0.00008 0.00243
Cl2 -0.00019 -0.00060 -0.00051
Cl3 0.00099 -0.00131 -0.00040
Cl4 0.00005 0.00098 -0.00021
Cl5 0.00080 0.00290 0.00386
Cl6 0.00002 0.00179 0.00010
Cl7 -0.00296 0.00188 -0.00049
Cl8 0.00072 0.00015 0.00124
Cl9 -0.00031 -0.00095 -0.00032
Cl10 0.00101 0.00462 -0.00010
Cl11 -0.00039 -0.00088 0.00075
Cl12 0.00976 0.03438 -0.01820
Cl13 -0.00063 0.00047 0.00171
Cl14 -0.00184 -0.00274 -0.00029
Cl15 0.00263 -0.00273 -0.00383
Cl16 -0.00085 -0.00127 -0.00061
Cl17 -0.00039 -0.00067 0.00190
Cl18 0.00249 0.00191 -0.00032
Cl19 0.00057 0.00055 0.00013
Cl20 0.00022 0.00003 -0.00088
Cl21 -0.00289 -0.01092 0.00680
Cl22 -0.00001 0.00094 -0.00084
Cl23 -0.00115 0.00060 -0.00113
Cl24 0.00037 -0.00155 0.00062
Co1 0.00221 -0.00462 0.00023
Co2 -0.00061 0.00350 -0.00155
Co3 0.00084 -0.00314 -0.00118
Co4 -0.00073 0.00408 0.00019
Rb1 0.00232 -0.00078 -0.00089
Rb2 -0.00027 0.00124 0.00105
Rb3 0.00151 0.00018 -0.00012
Rb4 0.00001 0.00088 -0.00162
Cs1 0.00155 0.00033 0.00193
Cs2 -0.00076 -0.00119 0.00063
Cs3 0.00059 -0.00130 0.00190
Cs4 -0.00364 -0.00185 0.00617
Tl1 -0.00148 0.00139 0.00256
Tl2 0.00080 -0.00122 0.00015
Tl3 -0.00824 -0.02568 -0.00103
Tl4 -0.00169 0.00071 0.00016

Cl12 moved by 0.00284 0.00774 -0.01253
Cl1 0.00061 0.00043 0.00293
Cl2 -0.00036 -0.00137 -0.00027
Cl3 0.00096 -0.00151 -0.00094
Cl4 0.00037 0.00043 0.00019
Cl5 -0.00221 -0.00462 -0.00083
Cl6 0.00006 0.00248 -0.00126
Cl7 0.00176 0.00130 0.00114
Cl8 0.00090 0.00010 0.00113
Cl9 -0.00078 -0.00107 -0.00106
Cl10 0.00010 0.00158 0.00083
Cl11 0.00001 -0.00014 -0.00163
Cl12 -0.00906 -0.03655 0.01651
Cl13 -0.00031 0.00031 0.00076
Cl14 -0.00181 -0.00136 -0.00032
Cl15 -0.00060 -0.00061 -0.00118
Cl16 0.00232 0.00326 -0.00531
Cl17 -0.00090 0.00059 0.00234
Cl18 0.00157 0.00129 0.00087
Cl19 -0.00009 0.00099 -0.00145
Cl20 0.00019 0.00185 -0.00159
Cl21 0.00248 0.00981 -0.00696
Cl22 -0.00036 0.00036 -0.00103
Cl23 0.00177 -0.00014 -0.00021
Cl24 -0.00038 -0.00088 -0.00056
Co1 0.00077 -0.00173 -0.00086
Co2 -0.00088 0.00388 -0.00169
Co3 0.00095 -0.00416 0.00328
Co4 -0.00044 0.00173 0.00044
Rb1 -0.00029 0.00087 0.00177
Rb2 0.00026 -0.00086 0.00050
Rb3 -0.00035 -0.00091 0.00010
Rb4 -0.00021 0.00125 -0.00113
Cs1 -0.00119 0.00288 -0.00305
Cs2 -0.00028 -0.00081 0.00059
Cs3 -0.00104 0.00243 -0.00165
Cs4 0.00162 -0.00067 -0.00487
Tl1 -0.00225 -0.00209 0.00175
Tl2 0.00007 -0.00169 0.00001
Tl3 0.00739 0.02290 0.00136
Tl4 -0.00036 0.00045 0.00134

Cl13 moved by 0.01500 -0.00002 0.00001
Cl1 0.00029 -0.00002 0.00304
Cl2 0.00050 -0.00109 -0.00050
Cl3 0.00129 -0.00145 -0.00074
Cl4 -0.00009 0.00076 0.00067
Cl5 0.00054 -0.00101 0.00128
Cl6 0.00082 0.00142 -0.00083
Cl7 -0.00042 0.00184 0.00072
Cl8 0.00228 -0.00129 0.00280
Cl9 -0.00059 -0.00046 -0.00077
Cl10 0.00120 0.00301 0.00020
Cl11 -0.00079 -0.00076 -0.00057
Cl12 0.00040 -0.00159 -0.00124
Cl13 -0.02985 -0.00150 0.00747
Cl14 -0.00249 0.00062 -0.00278
Cl15 0.00099 -0.00393 -0.00768
Cl16 0.00072 0.00070 -0.00285
Cl17 -0.00065 0.00021 0.00200
Cl18 0.00202 0.00183 0.00022
Cl19 0.00009 0.00069 -0.00068
Cl20 0.00141 -0.00133 0.00387
Cl21 0.00003 -0.00059 -0.00034
Cl22 0.00024 0.00204 -0.00172
Cl23 0.00027 0.00017 -0.00056
Cl24 0.00027 -0.00054 0.00016
Co1 0.00175 -0.00331 -0.00083
Co2 -0.00179 0.00380 -0.00183
Co3 0.00118 -0.00262 0.00112
Co4 0.00696 0.00439 -0.00299
Rb1 0.00231 -0.00096 0.00005
Rb2 0.00004 0.00019 0.00101
Rb3 0.00048 -0.00052 -0.00027
Rb4 0.00859 0.00345 -0.00024
Cs1 0.00021 0.00129 -0.00057
Cs2 0.00624 0.00064 0.00154
Cs3 -0.00049 0.00062 0.00028
Cs4 0.00065 -0.00196 -0.00239
Tl1 -0.00128 0.00025 0.00211
Tl2 0.00020 -0.00152 -0.00008
Tl3 -0.00198 -0.00067 0.00112
Tl4 -0.00155 -0.00078 0.00080

Cl13 moved by -0.01500 0.00002 -0.00001
Cl1 -0.00013 0.00037 0.00231
Cl2 -0.00104 -0.00087 -0.00029
Cl3 0.00066 -0.00136 -0.00060
Cl4 0.00050 0.00065 -0.00069
Cl5 -0.00192 -0.00066 0.00169
Cl6 -0.00074 0.00283 -0.00033
Cl7 -0.00081 0.00133 -0.00005
Cl8 -0.00066 0.00156 -0.00045
Cl9 -0.00050 -0.00155 -0.00061
Cl10 -0.00008 0.00320 0.00055
Cl11 0.00040 -0.00025 -0.00030
Cl12 0.00003 -0.00091 -0.00052
Cl13 0.02895 0.00212 -0.00437
Cl14 -0.00114 -0.00470 0.00216
Cl15 0.00116 0.00052 0.00264
Cl16 0.00070 0.00122 -0.00301
Cl17 -0.00064 -0.00030 0.00223
Cl18 0.00203 0.00139 0.00033
Cl19 0.00038 0.00085 -0.00063
Cl20 -0.00103 0.00317 -0.00629
Cl21 -0.00037 -0.00029 0.00007
Cl22 -0.00061 -0.00072 -0.00016
Cl23 0.00034 0.00029 -0.00078
Cl24 -0.00028 -0.00190 -0.00010
Co1 0.00124 -0.00306 0.00019
Co2 0.00029 0.00357 -0.00139
Co3 0.00062 -0.00466 0.00096
Co4 -0.00807 0.00162 0.00313
Rb1 -0.00027 0.00104 0.00083
Rb2 -0.00005 0.00019 0.00054
Rb3 0.00068 -0.00020 0.00025
Rb4 -0.00943 -0.00151 -0.00265
Cs1 0.00026 0.00181 -0.00039
Cs2 -0.00679 -0.00248 -0.00025
Cs3 -0.00005 0.00057 -0.00010
Cs4 -0.00254 -0.00061 0.00337
Tl1 -0.00245 -0.00093 0.00222
Tl2 0.00068 -0.00139 0.00023
Tl3 0.00115 -0.00186 -0.00044
Tl4 -0.00048 0.00192 0.00070

Cl13 moved by -0.00459 0.01428 -0.00002
Cl1 -0.00034 0.00041 0.00205
Cl2 -0.00054 -0.00118 -0.00045
Cl3 0.00096 -0.00113 -0.00067
Cl4 0.00033 0.00056 0.00008
Cl5 -0.00129 -0.00088 0.00208
Cl6 -0.00069 0.00230 -0.00037
Cl7 -0.00071 0.00155 0.00048
Cl8 -0.00161 0.00148 -0.00095
Cl9 -0.00016 -0.00060 -0.00076
Cl10 0.00040 0.00257 0.00044
Cl11 -0.00085 0.00202 0.00060
Cl12 0.00011 -0.00090 -0.00053
Cl13 0.00690 -0.02830 0.02653
Cl14 0.00045 0.00019 -0.00385
Cl15 -0.00062 -0.00197 0.00264
Cl16 0.00048 0.00184 -0.00296
Cl17 -0.00052 0.00015 0.00160
Cl18 0.00230 0.00190 0.00015
Cl19 -0.00002 0.00143 -0.00071
Cl20 -0.00251 0.00089 -0.00595
Cl21 -0.00037 -0.00048 0.00006
Cl22 0.00077 0.00212 -0.00207
Cl23 0.00058 0.00046 -0.00047
Cl24 0.00010 -0.00090 0.00005
Co1 0.00113 -0.00326 -0.00054
Co2 0.00048 0.00355 -0.00109
Co3 0.00225 -0.00514 0.00112
Co4 -0.00125 0.01829 -0.02468
Rb1 -0.00059 0.00554 0.00173
Rb2 -0.00020 0.00014 0.00138
Rb3 0.00058 -0.00033 0.00008
Rb4 -0.00033 0.00181 -0.00160
Cs1 0.00017 0.00066 -0.00053
Cs2 -0.00109 -0.00029 0.00029
Cs3 -0.00025 0.00056 -0.00021
Cs4 -0.00215 -0.00011 0.00331
Tl1 -0.00151 -0.00122 0.00306
Tl2 0.00038 -0.00190 0.00011
Tl3 0.00054 -0.00101 -0.00065
Tl4 -0.00134 -0.00080 0.00121

Cl13 moved by 0.00459 -0.01428 0.00002
Cl1 0.00050 -0.00006 0.00330
Cl2 -0.00001 -0.00079 -0.00032
Cl3 0.00099 -0.00168 -0.00066
Cl4 0.00009 0.00085 -0.00009
Cl5 -0.00012 -0.00080 0.00088
Cl6 0.00077 0.00197 -0.00079
Cl7 -0.00052 0.00163 0.00019
Cl8 0.00318 -0.00120 0.00327
Cl9 -0.00093 -0.00142 -0.00062
Cl10 0.00072 0.00363 0.00030
Cl11 0.00047 -0.00311 -0.00150
Cl12 0.00031 -0.00159 -0.00122
Cl13 -0.00756 0.02826 -0.02436
Cl14 -0.00413 -0.00428 0.00325
Cl15 0.00273 -0.00147 -0.00767
Cl16 0.00094 0.00010 -0.00289
Cl17 -0.00076 -0.00025 0.00263
Cl18 0.00175 0.00131 0.00040
Cl19 0.00050 0.00011 -0.00060
Cl20 0.00292 0.00099 0.00351
Cl21 0.00003 -0.00040 -0.00033
Cl22 -0.00113 -0.00080 0.00018
Cl23 0.00004 0.00000 -0.00087
Cl24 -0.00010 -0.00153 0.00001
Co1 0.00185 -0.00310 -0.00010
Co2 -0.00196 0.00383 -0.00213
Co3 -0.00047 -0.00216 0.00097
Co4 -0.00008 -0.01215 0.02558
Rb1 0.00251 -0.00499 -0.00073
Rb2 0.00019 0.00024 0.00017
Rb3 0.00058 -0.00039 -0.00010
Rb4 0.00018 0.00034 -0.00115
Cs1 0.00031 0.00245 -0.00043
Cs2 0.00001 -0.00170 0.00093
Cs3 -0.00029 0.00063 0.00037
Cs4 0.00027 -0.00242 -0.00230
Tl1 -0.00222 0.00054 0.00126
Tl2 0.00049 -0.00101 0.00005
Tl3 -0.00134 -0.00152 0.00135
Tl4 -0.00071 0.00193 0.00029

Cl13 moved by -0.00284 -0.00774 0.01253
Cl1 0.00078 -0.00026 0.00391
Cl2 -0.00036 -0.00095 -0.00008
Cl3 0.00100 -0.00177 -0.00069
Cl4 0.00073 0.00101 0.00085
Cl5 -0.00114 -0.00057 0.00036
Cl6 -0.00022 0.00271 -0.00095
Cl7 -0.00077 0.00186 0.00030
Cl8 0.00414 -0.00183 0.00340
Cl9 -0.00079 -0.00158 -0.00133
Cl10 0.00009 0.00354 0.00015
Cl11 -0.00003 -0.00044 -0.00107
Cl12 -0.00041 -0.00051 -0.00011
Cl13 0.01116 0.04123 -0.11895
Cl14 -0.00474 -0.00877 0.00504
Cl15 -0.00490 0.00447 0.00576
Cl16 0.00090 0.00047 -0.00356
Cl17 -0.00077 -0.00073 0.00410
Cl18 0.00179 0.00080 0.00095
Cl19 0.00037 0.00037 -0.00059
Cl20 0.00611 -0.00152 0.00508
Cl21 -0.00071 -0.00007 0.00091
Cl22 -0.00220 -0.00359 0.00069
Cl23 0.00050 0.00020 -0.00061
Cl24 0.00001 -0.00118 0.00012
Co1 0.00148 -0.00290 -0.00123
Co2 -0.00228 0.00415 -0.00272
Co3 0.00052 -0.00380 0.00187
Co4 -0.00631 -0.03043 0.09146
Rb1 0.00085 -0.00081 0.00169
Rb2 0.00040 0.00067 -0.00069
Rb3 0.00037 -0.00076 -0.00082
Rb4 -0.00299 -0.00032 -0.00043
Cs1 0.00031 0.00257 0.00011
Cs2 -0.00101 -0.00175 0.00201
Cs3 -0.00029 0.00001 -0.00081
Cs4 -0.00279 -0.00049 0.00469
Tl1 -0.00260 0.00145 0.00028
Tl2 0.00057 -0.00080 0.00030
Tl3 0.00348 -0.00316 0.00051
Tl4 -0.00023 0.00343 0.00011

Cl13 moved by 0.00284 0.00774 -0.01253
Cl1 -0.00062 0.00062 0.00145
Cl2 -0.00018 -0.00103 -0.00070
Cl3 0.00096 -0.00104 -0.00064
Cl4 -0.00032 0.00039 -0.00086
Cl5 -0.00025 -0.00112 0.00258
Cl6 0.00029 0.00156 -0.00020
Cl7 -0.00046 0.00131 0.00036
Cl8 -0.00259 0.00212 -0.00107
Cl9 -0.00031 -0.00044 -0.00005
Cl10 0.00103 0.00267 0.00059
Cl11 -0.00036 -0.00056 0.00021
Cl12 0.00083 -0.00199 -0.00166
Cl13 -0.01203 -0.03839 0.11471
Cl14 0.00105 0.00458 -0.00558
Cl15 0.00696 -0.00782 -0.01073
Cl16 0.00052 0.00145 -0.00231
Cl17 -0.00051 0.00065 0.00013
Cl18 0.00226 0.00240 -0.00041
Cl19 0.00009 0.00117 -0.00072
Cl20 -0.00566 0.00337 -0.00751
Cl21 0.00037 -0.00082 -0.00118
Cl22 0.00189 0.00499 -0.00261
Cl23 0.00011 0.00027 -0.00073
Cl24 -0.00001 -0.00125 -0.00006
Co1 0.00151 -0.00346 0.00060
Co2 0.00080 0.00323 -0.00051
Co3 0.00128 -0.00351 0.00021
Co4 0.00497 0.03415 -0.08390
Rb1 0.00118 0.00092 -0.00079
Rb2 -0.00041 -0.00029 0.00224
Rb3 0.00079 0.00003 0.00079
Rb4 0.00280 0.00247 -0.00235
Cs1 0.00017 0.00054 -0.00106
Cs2 -0.00002 -0.00023 -0.00078
Cs3 -0.00026 0.00118 0.00097
Cs4 0.00102 -0.00218 -0.00391
Tl1 -0.00113 -0.00213 0.00404
Tl2 0.00032 -0.00211 -0.00013
Tl3 -0.00426 0.00063 0.00021
Tl4 -0.00183 -0.00232 0.00137

Cl14 moved by 0.01500 -0.00002 0.00001
Cl1 0.00265 0.00059 0.00287
Cl2 0.00018 -0.00128 0.00020
Cl3 0.00096 -0.00117 -0.00033
Cl4 0.00027 0.00100 -0.00024
Cl5 -0.00093 -0.00099 0.00158
Cl6 0.00037 0.00203 -0.00066
Cl7 -0.00036 0.00185 0.00041
Cl8 0.00103 0.00021 0.00110
Cl9 -0.00045 -0.00067 -0.00052
Cl10 0.00410 -0.00071 -0.00013
Cl11 -0.00040 -0.00073 -0.00074
Cl12 -0.00015 -0.00137 -0.00105
Cl13 -0.00115 0.00256 -0.00101
Cl14 -0.05464 -0.05253 0.01208
Cl15 -0.00149 -0.00109 -0.00225
Cl16 0.00199 0.00063 -0.00340
Cl17 -0.00085 0.00029 0.00343
Cl18 0.00369 0.00489 -0.00110
Cl19 0.00021 0.00064 -0.00090
Cl20 0.00850 0.00479 0.00078
Cl21 -0.00027 -0.00083 -0.00039
Cl22 -0.00045 0.00080 -0.00075
Cl23 0.00092 0.00065 -0.00078
Cl24 0.00042 -0.00026 0.00068
Co1 0.00055 -0.00438 -0.00038
Co2 -0.00134 0.00362 -0.00243
Co3 0.00056 -0.00342 0.00177
Co4 0.03701 0.04870 -0.00945
Rb1 0.00114 -0.00029 0.00045
Rb2 0.00116 0.00011 -0.00017
Rb3 0.00017 -0.00080 -0.00049
Rb4 -0.00010 0.00219 -0.00296
Cs1 0.00057 -0.00025 -0.00145
Cs2 -0.00135 -0.00146 0.00080
Cs3 -0.00033 0.00061 -0.00004
Cs4 -0.00072 -0.00111 0.00097
Tl1 0.00076 -0.00112 0.00381
Tl2 -0.00236 -0.00244 0.00032
Tl3 0.00127 0.00106 0.00092
Tl4 -0.00114 -0.00030 -0.00055

Cl14 moved by -0.01500 0.00002 -0.00001
Cl1 -0.00248 -0.00024 0.00249
Cl2 -0.00073 -0.00068 -0.00097
Cl3 0.00099 -0.00163 -0.00101
Cl4 0.00014 0.00041 0.00023
Cl5 -0.00047 -0.00068 0.00137
Cl6 -0.00029 0.00222 -0.00050
Cl7 -0.00088 0.00133 0.00026
Cl8 0.00059 0.00003 0.00128
Cl9 -0.00064 -0.00135 -0.00087
Cl10 -0.00308 0.00703 0.00088
Cl11 0.00001 -0.00027 -0.00013
Cl12 0.00057 -0.00113 -0.00071
Cl13 0.00020 -0.00180 0.00351
Cl14 0.05016 0.04640 -0.01264
Cl15 0.00361 -0.00239 -0.00281
Cl16 -0.00057 0.00128 -0.00247
Cl17 -0.00044 -0.00039 0.00080
Cl18 0.00037 -0.00173 0.00168
Cl19 0.00025 0.00089 -0.00041
Cl20 -0.00797 -0.00286 -0.00320
Cl21 -0.00006 -0.00004 0.00012
Cl22 0.00008 0.00050 -0.00112
Cl23 -0.00031 -0.00018 -0.00057
Cl24 -0.00043 -0.00218 -0.00063
Co1 0.00245 -0.00199 -0.00026
Co2 -0.00016 0.00375 -0.00080
Co3 0.00124 -0.00388 0.00032
Co4 -0.03754 -0.04083 0.00968
Rb1 0.00089 0.00037 0.00044
Rb2 -0.00120 0.00027 0.00179
Rb3 0.00099 0.00008 0.00046
Rb4 -0.00011 -0.00005 0.00021
Cs1 -0.00012 0.00342 0.00052
Cs2 0.00032 -0.00052 0.00043
Cs3 -0.00020 0.00059 0.00021
Cs4 -0.00116 -0.00146 0.00005
Tl1 -0.00430 0.00034 0.00068
Tl2 0.00326 -0.00045 -0.00016
Tl3 -0.00210 -0.00362 -0.00022
Tl4 -0.00090 0.00144 0.00206

Cl14 moved by -0.00459 0.01428 -0.00002
Cl1 -0.00251 -0.00068 0.00213
Cl2 -0.00052 -0.00043 -0.00108
Cl3 0.00121 -0.00127 -0.00039
Cl4 0.00038 0.00098 -0.00048
Cl5 -0.00127 0.00038 0.00098
Cl6 -0.00011 0.00164 -0.00051
Cl7 -0.00099 0.00237 0.00057
Cl8 0.00033 0.00034 0.00070
Cl9 -0.00013 -0.00069 -0.00052
Cl10 -0.00277 0.00489 0.00064
Cl11 -0.00051 -0.00088 0.00026
Cl12 -0.00016 0.00028 -0.00080
Cl13 0.00230 0.00275 -0.00324
Cl14 -0.03392 -0.08173 0.00585
Cl15 -0.00039 0.00875 0.00023
Cl16 -0.00004 0.00111 -0.00214
Cl17 -0.00018 -0.00065 0.00308
Cl18 0.00441 0.00546 -0.00155
Cl19 0.00011 0.00091 -0.00039
Cl20 0.00321 -0.00117 -0.00011
Cl21 -0.00053 -0.00029 0.00045
Cl22 0.00005 0.00076 -0.00127
Cl23 0.00068 0.00090 -0.00062
Cl24 0.00027 -0.00117 0.00046
Co1 0.00073 -0.00493 -0.00035
Co2 -0.00001 0.00324 -0.00057
Co3 0.00155 -0.00306 0.00002
Co4 0.02923 0.05473 -0.00979
Rb1 0.00105 -0.00138 0.00089
Rb2 -0.00077 0.00152 0.00238
Rb3 0.00056 -0.00017 -0.00050
Rb4 0.00088 0.00140 0.00006
Cs1 -0.00025 0.01075 0.00335
Cs2 -0.00107 -0.00155 0.00101
Cs3 -0.00045 0.00012 -0.00066
Cs4 -0.00108 -0.00140 0.00125
Tl1 -0.00079 0.00310 0.00119
Tl2 -0.00003 -0.00117 -0.00020
Tl3 0.00303 -0.00441 -0.00014
Tl4 -0.00151 0.00063 -0.00017

Cl14 moved by 0.00459 -0.01428 0.00002
Cl1 0.00271 0.00102 0.00323
Cl2 -0.00003 -0.00152 0.00032
Cl3 0.00075 -0.00153 -0.00096
Cl4 0.00003 0.00042 0.00047
Cl5 -0.00013 -0.00208 0.00199
Cl6 0.00020 0.00261 -0.00066
Cl7 -0.00024 0.00079 0.00010
Cl8 0.00129 -0.00011 0.00167
Cl9 -0.00097 -0.00133 -0.00087
Cl10 0.00381 0.00133 0.00010
Cl11 0.00013 -0.00012 -0.00114
Cl12 0.00058 -0.00277 -0.00095
Cl13 -0.00320 -0.00200 0.00569
Cl14 0.02837 0.07643 -0.00584
Cl15 0.00252 -0.01196 -0.00521
Cl16 0.00148 0.00081 -0.00372
Cl17 -0.00111 0.00056 0.00115
Cl18 -0.00041 -0.00233 0.00215
Cl19 0.00035 0.00061 -0.00093
Cl20 -0.00288 0.00296 -0.00236
Cl21 0.00019 -0.00060 -0.00072
Cl22 -0.00043 0.00055 -0.00060
Cl23 -0.00006 -0.00042 -0.00074
Cl24 -0.00028 -0.00126 -0.00040
Co1 0.00227 -0.00143 -0.00028
Co2 -0.00150 0.00414 -0.00265
Co3 0.00024 -0.00424 0.00207
Co4 -0.02847 -0.04716 0.00994
Rb1 0.00098 0.00146 0.00001
Rb2 0.00076 -0.00116 -0.00081
Rb3 0.00060 -0.00055 0.00048
Rb4 -0.00109 0.00075 -0.00283
Cs1 0.00072 -0.00817 -0.00456
Cs2 0.00004 -0.00044 0.00022
Cs3 -0.00009 0.00107 0.00082
Cs4 -0.00080 -0.00116 -0.00023
Tl1 -0.00287 -0.00383 0.00320
Tl2 0.00090 -0.00176 0.00037
Tl3 -0.00381 0.00189 0.00084
Tl4 -0.00053 0.00051 0.00168

Cl14 moved by -0.00284 -0.00774 0.01253
Cl1 0.00226 0.00095 0.00330
Cl2 -0.00009 -0.00157 0.00038
Cl3 0.00090 -0.00138 -0.00055
Cl4 0.00006 0.00031 0.00083
Cl5 -0.00033 -0.00134 0.00147
Cl6 -0.00015 0.00248 -0.00054
Cl7 -0.00043 0.00088 0.00004
Cl8 0.00108 -0.00045 0.00204
Cl9 -0.00068 -0.00127 -0.00089
Cl10 0.00117 0.00353 -0.00031
Cl11 -0.00077 0.00029 0.00004
Cl12 0.00038 -0.00236 -0.00109
Cl13 -0.00376 -0.00540 0.00692
Cl14 0.04317 0.06558 -0.02431
Cl15 0.00298 -0.00649 -0.00554
Cl16 0.00039 0.00110 -0.00399
Cl17 -0.00028 0.00062 0.00335
Cl18 -0.00117 -0.00406 0.00234
Cl19 0.00010 0.00108 -0.00037
Cl20 -0.00418 0.00139 -0.00467
Cl21 0.00000 -0.00016 -0.00038
Cl22 -0.00035 0.00016 -0.00034
Cl23 -0.00013 -0.00033 -0.00080
Cl24 0.00016 -0.00046 0.00019
Co1 0.00256 -0.00103 -0.00047
Co2 -0.00109 0.00412 -0.00286
Co3 0.00173 -0.00470 0.00145
Co4 -0.03494 -0.04894 0.01684
Rb1 0.00094 0.00134 0.00024
Rb2 -0.00188 -0.00002 0.00411
Rb3 0.00061 -0.00066 0.00024
Rb4 -0.00184 0.00138 -0.00282
Cs1 0.00004 0.00043 -0.00052
Cs2 0.00043 -0.00033 0.00031
Cs3 -0.00018 0.00074 0.00036
Cs4 -0.00067 -0.00101 -0.00077
Tl1 -0.00381 -0.00322 0.00464
Tl2 0.00153 -0.00131 0.00101
Tl3 -0.00288 -0.00022 0.00110
Tl4 -0.00087 0.00030 0.00001

Cl14 moved by 0.00284 0.00774 -0.01253
Cl1 -0.00208 -0.00060 0.00206
Cl2 -0.00046 -0.00041 -0.00115
Cl3 0.00105 -0.00143 -0.00078
Cl4 0.00035 0.00109 -0.00084
Cl5 -0.00107 -0.00034 0.00149
Cl6 0.00022 0.00179 -0.00061
Cl7 -0.00079 0.00228 0.00062
Cl8 0.00053 0.00070 0.00033
Cl9 -0.00041 -0.00075 -0.00049
Cl10 -0.00003 0.00266 0.00105
Cl11 0.00038 -0.00131 -0.00091
Cl12 0.00004 -0.00013 -0.00067
Cl13 0.00288 0.00628 -0.00454
Cl14 -0.04861 -0.07227 0.02328
Cl15 -0.00090 0.00304 0.00055
Cl16 0.00103 0.00082 -0.00187
Cl17 -0.00100 -0.00070 0.00089
Cl18 0.00512 0.00709 -0.00172
Cl19 0.00037 0.00046 -0.00094
Cl20 0.00454 0.00045 0.00222
Cl21 -0.00034 -0.00072 0.00010
Cl22 -0.00002 0.00114 -0.00153
Cl23 0.00074 0.00080 -0.00055
Cl24 -0.00016 -0.00197 -0.00013
Co1 0.00045 -0.00531 -0.00016
Co2 -0.00039 0.00325 -0.00037
Co3 0.00006 -0.00260 0.00063
Co4 0.03570 0.05742 -0.01613
Rb1 0.00109 -0.00127 0.00064
Rb2 0.00173 0.00044 -0.00233
Rb3 0.00055 -0.00006 -0.00027
Rb4 0.00164 0.00078 0.00004
Cs1 0.00043 0.00271 -0.00042
Cs2 -0.00147 -0.00165 0.00091
Cs3 -0.00036 0.00045 -0.00019
Cs4 -0.00121 -0.00156 0.00180
Tl1 0.00013 0.00250 -0.00026
Tl2 -0.00065 -0.00161 -0.00084
Tl3 0.00208 -0.00230 -0.00038
Tl4 -0.00118 0.00084 0.00148

Cl15 moved by 0.01500 -0.00002 0.00001
Cl1 0.00049 0.00027 0.00293
Cl2 -0.00017 -0.00091 -0.00024
Cl3 0.00183 -0.00186 -0.00016
Cl4 0.00041 0.00070 -0.00018
Cl5 0.00342 -0.00323 0.00660
Cl6 0.00014 0.00206 -0.00061
Cl7 0.00220 0.00067 -0.00006
Cl8 0.00030 0.00026 0.00143
Cl9 -0.00038 -0.00075 -0.00072
Cl10 0.00596 0.00758 0.00202
Cl11 0.00008 -0.00085 -0.00136
Cl12 0.00250 -0.00875 -0.00309
Cl13 -0.00058 -0.00141 -0.00697
Cl14 -0.00438 -0.00436 -0.00001
Cl15 -0.05559 0.03095 0.01333
Cl16 0.00073 0.00064 -0.00308
Cl17 -0.00037 -0.00105 0.00515
Cl18 0.00225 0.00130 0.00027
Cl19 -0.00040 0.00118 -0.00090
Cl20 0.00697 -0.00505 -0.00028
Cl21 0.00404 -0.00033 -0.00563
Cl22 -0.00032 0.00025 -0.00087
Cl23 0.00111 0.00197 -0.00047
Cl24 0.00020 -0.00082 0.00032
Co1 0.00027 -0.00290 -0.00009
Co2 -0.00068 0.00372 -0.00224
Co3 0.00105 -0.00350 0.00171
Co4 0.01618 -0.01368 -0.00974
Rb1 0.00249 -0.00052 0.00019
Rb2 0.00073 -0.00080 0.00100
Rb3 -0.00108 -0.00067 -0.00046
Rb4 0.00110 0.00042 -0.00206
Cs1 -0.00017 0.00288 -0.00072
Cs2 -0.00291 -0.00148 0.00086
Cs3 0.00060 0.00060 0.00111
Cs4 -0.00155 -0.00046 0.00199
Tl1 -0.00184 0.00207 0.00116
Tl2 0.00002 -0.00225 0.00023
Tl3 0.01652 -0.00246 0.00062
Tl4 -0.00116 0.00056 -0.00098

Cl15 moved by -0.01500 0.00002 -0.00001
Cl1 -0.00033 0.00008 0.00243
Cl2 -0.00038 -0.00107 -0.00054
Cl3 0.00011 -0.00094 -0.00118
Cl4 0.00001 0.00071 0.00016
Cl5 -0.00489 0.00161 -0.00380
Cl6 -0.00007 0.00221 -0.00055
Cl7 -0.00342 0.00250 0.00073
Cl8 0.00133 -0.00001 0.00093
Cl9 -0.00072 -0.00127 -0.00067
Cl10 -0.00498 -0.00151 -0.00132
Cl11 -0.00047 -0.00017 0.00050
Cl12 -0.00210 0.00644 0.00139
Cl13 -0.00043 0.00219 0.00947
Cl14 0.00074 0.00036 -0.00060
Cl15 0.05976 -0.03390 -0.01789
Cl16 0.00069 0.00128 -0.00278
Cl17 -0.00092 0.00096 -0.00092
Cl18 0.00180 0.00191 0.00028
Cl19 0.00087 0.00036 -0.00041
Cl20 -0.00650 0.00682 -0.00219
Cl21 -0.00447 -0.00056 0.00553
Cl22 -0.00006 0.00105 -0.00100
Cl23 -0.00051 -0.00150 -0.00087
Cl24 -0.00020 -0.00162 -0.00027
Co1 0.00273 -0.00347 -0.00055
Co2 -0.00081 0.00366 -0.00098
Co3 0.00074 -0.00380 0.00037
Co4 -0.01705 0.01847 0.00981
Rb1 -0.00047 0.00060 0.00070
Rb2 -0.00076 0.00118 0.00055
Rb3 0.00225 -0.00004 0.00043
Rb4 -0.00131 0.00172 -0.00069
Cs1 0.00065 0.00021 -0.00023
Cs2 0.00189 -0.00051 0.00038
Cs3 -0.00117 0.00057 -0.00098
Cs4 -0.00032 -0.00212 -0.00098
Tl1 -0.00187 -0.00276 0.00316
Tl2 0.00086 -0.00065 -0.00007
Tl3 -0.01934 0.00042 0.00017
Tl4 -0.00088 0.00058 0.00249

Cl15 moved by -0.00459 0.01428 -0.00002
Cl1 -0.00034 0.00036 0.00229
Cl2 -0.00029 -0.00060 -0.00039
Cl3 0.00028 -0.00096 -0.00109
Cl4 0.00041 0.00072 0.00040
Cl5 -0.00434 -0.00010 -0.00245
Cl6 -0.00026 0.00227 -0.00010
Cl7 -0.00218 0.00186 0.00049
Cl8 0.00114 0.00001 0.00082
Cl9 -0.00042 -0.00100 -0.00090
Cl10 0.00019 0.00078 -0.00024
Cl11 -0.00055 -0.00019 0.00024
Cl12 -0.00523 0.00858 0.00213
Cl13 -0.00257 0.00003 0.00968
Cl14 -0.00044 0.00913 0.00082
Cl15 0.04861 -0.08007 -0.03693
Cl16 0.00061 0.00163 -0.00275
Cl17 -0.00155 0.00112 -0.00201
Cl18 0.00223 0.00255 0.00015
Cl19 0.00081 0.00071 -0.00082
Cl20 -0.00598 0.00472 -0.00216
Cl21 -0.00234 -0.00178 0.00263
Cl22 -0.00003 0.00092 -0.00117
Cl23 0.00152 0.00153 -0.00050
Cl24 0.00001 -0.00165 -0.00011
Co1 0.00101 -0.00354 -0.00085
Co2 -0.00083 0.00328 -0.00094
Co3 0.00116 -0.00395 0.00064
Co4 -0.02641 0.04959 0.02476
Rb1 0.00059 0.00370 -0.00249
Rb2 -0.00104 0.00019 0.00174
Rb3 0.00153 0.00019 0.00039
Rb4 -0.00145 0.00155 -0.00203
Cs1 0.00072 -0.00023 -0.00029
Cs2 0.00112 -0.00014 0.00035
Cs3 -0.00037 0.00277 0.00407
Cs4 -0.00023 -0.00193 -0.00107
Tl1 -0.00105 -0.00316 0.00352
Tl2 0.00026 -0.00210 0.00021
Tl3 -0.00299 0.00263 0.00089
Tl4 -0.00128 0.00056 0.00307

Cl15 moved by 0.00459 -0.01428 0.00002
Cl1 0.00051 -0.00001 0.00307
Cl2 -0.00026 -0.00137 -0.00038
Cl3 0.00168 -0.00184 -0.00025
Cl4 0.00000 0.00068 -0.00042
Cl5 0.00292 -0.00158 0.00534
Cl6 0.00035 0.00199 -0.00106
Cl7 0.00096 0.00131 0.00018
Cl8 0.00048 0.00023 0.00155
Cl9 -0.00068 -0.00102 -0.00048
Cl10 0.00095 0.00544 0.00098
Cl11 0.00016 -0.00082 -0.00111
Cl12 0.00548 -0.01077 -0.00379
Cl13 0.00162 0.00080 -0.00721
Cl14 -0.00325 -0.01342 -0.00149
Cl15 -0.04834 0.07987 0.03430
Cl16 0.00082 0.00029 -0.00311
Cl17 0.00028 -0.00123 0.00631
Cl18 0.00182 0.00065 0.00040
Cl19 -0.00035 0.00082 -0.00050
Cl20 0.00647 -0.00292 -0.00031
Cl21 0.00202 0.00088 -0.00289
Cl22 -0.00034 0.00038 -0.00070
Cl23 -0.00089 -0.00104 -0.00084
Cl24 -0.00001 -0.00079 0.00017
Co1 0.00199 -0.00281 0.00021
Co2 -0.00067 0.00409 -0.00228
Co3 0.00063 -0.00334 0.00145
Co4 0.02750 -0.04715 -0.02646
Rb1 0.00148 -0.00352 0.00322
Rb2 0.00103 0.00018 -0.00020
Rb3 -0.00037 -0.00092 -0.00041
Rb4 0.00126 0.00058 -0.00072
Cs1 -0.00024 0.00333 -0.00066
Cs2 -0.00215 -0.00185 0.00088
Cs3 -0.00015 -0.00159 -0.00384
Cs4 -0.00164 -0.00064 0.00208
Tl1 -0.00268 0.00248 0.00079
Tl2 0.00062 -0.00081 -0.00005
Tl3 0.00176 -0.00514 -0.00016
Tl4 -0.00075 0.00059 -0.00158

Cl15 moved by -0.00284 -0.00774 0.01253
Cl1 0.00008 0.00002 0.00271
Cl2 -0.00019 -0.00064 -0.00022
Cl3 0.00146 -0.00172 -0.00042
Cl4 0.00038 0.00092 -0.00003
Cl5 0.00228 -0.00158 0.00243
Cl6 -0.00019 0.00220 -0.00034
Cl7 -0.00099 0.00178 0.00019
Cl8 0.00119 -0.00001 0.00164
Cl9 -0.00082 -0.00132 -0.00052
Cl10 -0.00093 0.00265 -0.00073
Cl11 -0.00028 -0.00031 -0.00001
Cl12 0.00087 -0.00139 -0.00185
Cl13 -0.00358 0.00434 0.00872
Cl14 -0.00146 -0.00484 -0.00252
Cl15 0.00827 0.00266 -0.03116
Cl16 0.00073 0.00063 -0.00299
Cl17 0.00083 -0.00205 0.00650
Cl18 0.00193 0.00144 0.00029
Cl19 -0.00004 0.00036 -0.00002
Cl20 0.00039 0.00176 -0.00240
Cl21 -0.00389 0.00035 0.00257
Cl22 -0.00054 -0.00014 -0.00062
Cl23 -0.00034 -0.00063 -0.00109
Cl24 0.00011 -0.00101 0.00041
Co1 0.00192 -0.00330 -0.00008
Co2 -0.00123 0.00385 -0.00182
Co3 0.00093 -0.00354 0.00063
Co4 -0.00332 0.00228 0.00536
Rb1 0.00017 -0.00400 0.00605
Rb2 0.00054 0.00149 0.00008
Rb3 0.00076 -0.00032 0.00004
Rb4 -0.00082 0.00037 -0.00176
Cs1 0.00011 0.00191 -0.00044
Cs2 0.00008 -0.00115 0.00057
Cs3 0.00053 0.00331 0.00672
Cs4 -0.00064 -0.00171 -0.00005
Tl1 -0.00221 -0.00012 0.00240
Tl2 0.00067 -0.00098 0.00003
Tl3 -0.00215 -0.00288 0.00316
Tl4 -0.00057 0.00132 -0.00141

Cl15 moved by 0.00284 0.00774 -0.01253
Cl1 0.00008 0.00031 0.00264
Cl2 -0.00036 -0.00132 -0.00055
Cl3 0.00051 -0.00109 -0.00092
Cl4 0.00003 0.00049 0.00001
Cl5 -0.00371 -0.00009 0.00052
Cl6 0.00027 0.00206 -0.00082
Cl7 -0.00023 0.00139 0.00047
Cl8 0.00043 0.00025 0.00073
Cl9 -0.00026 -0.00070 -0.00086
Cl10 0.00206 0.00356 0.00147
Cl11 -0.00011 -0.00070 -0.00086
Cl12 -0.00045 -0.00111 0.00009
Cl13 0.00271 -0.00365 -0.00637
Cl14 -0.00221 0.00078 0.00189
Cl15 -0.00628 -0.00687 0.02622
Cl16 0.00070 0.00130 -0.00286
Cl17 -0.00206 0.00189 -0.00216
Cl18 0.00213 0.00177 0.00026
Cl19 0.00051 0.00117 -0.00130
Cl20 -0.00001 0.00008 -0.00004
Cl21 0.00348 -0.00121 -0.00279
Cl22 0.00017 0.00144 -0.00126
Cl23 0.00096 0.00112 -0.00025
Cl24 -0.00011 -0.00142 -0.00035
Co1 0.00106 -0.00307 -0.00055
Co2 -0.00027 0.00352 -0.00140
Co3 0.00087 -0.00375 0.00145
Co4 0.00195 0.00393 -0.00450
Rb1 0.00193 0.00446 -0.00558
Rb2 -0.00054 -0.00110 0.00147
Rb3 0.00040 -0.00040 -0.00006
Rb4 0.00062 0.00177 -0.00100
Cs1 0.00037 0.00119 -0.00052
Cs2 -0.00112 -0.00084 0.00065
Cs3 -0.00103 -0.00202 -0.00643
Cs4 -0.00124 -0.00086 0.00108
Tl1 -0.00151 -0.00056 0.00192
Tl2 0.00021 -0.00194 0.00013
Tl3 0.00151 0.00038 -0.00247
Tl4 -0.00148 -0.00018 0.00290

Cl16 moved by 0.01500 -0.00002 0.00001
Cl1 -0.00155 0.00032 0.00410
Cl2 -0.00045 -0.00073 -0.00059
Cl3 0.00109 -0.00117 -0.00039
Cl4 0.00040 0.00034 0.00059
Cl5 -0.00060 -0.00015 0.00109
Cl6 -0.00045 0.00445 -0.00262
Cl7 -0.00025 0.00133 0.00020
Cl8 0.00078 0.00015 0.00137
Cl9 0.00028 -0.00146 -0.00146
Cl10 0.00099 0.00463 0.00072
Cl11 0.00151 -0.00251 0.00515
Cl12 0.00084 0.00020 -0.00173
Cl13 -0.00045 0.00016 0.00131
Cl14 -0.00055 -0.00243 -0.00064
Cl15 0.00106 -0.00180 -0.00255
Cl16 -0.02958 -0.00116 0.00087
Cl17 -0.00021 -0.00097 0.00133
Cl18 0.00428 -0.00013 0.00213
Cl19 -0.00021 -0.00055 -0.00433
Cl20 -0.00018 0.00032 -0.00126
Cl21 -0.00011 -0.00018 0.00011
Cl22 0.00000 0.00042 -0.00144
Cl23 0.00219 -0.00225 0.00181
Cl24 0.00037 -0.00152 -0.00043
Co1 0.00099 -0.00202 -0.00073
Co2 -0.00032 0.00367 -0.00215
Co3 0.00824 -0.00130 -0.00499
Co4 -0.00076 0.00373 0.00039
Rb1 0.00219 -0.00118 0.00004
Rb2 -0.00052 -0.00018 0.00041
Rb3 0.00053 -0.00043 -0.00035
Rb4 -0.00046 0.00088 -0.00128
Cs1 0.00437 0.00261 0.00063
Cs2 -0.00044 -0.00111 0.00060
Cs3 -0.00015 0.00070 0.00025
Cs4 -0.00094 -0.00099 0.00036
Tl1 -0.00018 0.00011 0.00124
Tl2 0.01142 0.00234 -0.00013
Tl3 -0.00134 -0.00310 0.00012
Tl4 -0.00185 0.00098 0.00222

Cl16 moved by -0.01500 0.00002 -0.00001
Cl1 0.00170 0.00003 0.00128
Cl2 -0.00011 -0.00125 -0.00019
Cl3 0.00086 -0.00163 -0.00095
Cl4 0.00001 0.00106 -0.00060
Cl5 -0.00079 -0.00153 0.00185
Cl6 0.00049 -0.00022 0.00147
Cl7 -0.00098 0.00184 0.00046
Cl8 0.00085 0.00010 0.00100
Cl9 -0.00139 -0.00058 0.00005
Cl10 0.00013 0.00160 0.00003
Cl11 -0.00185 0.00150 -0.00604
Cl12 -0.00042 -0.00270 -0.00002
Cl13 -0.00048 0.00063 0.00114
Cl14 -0.00310 -0.00166 0.00003
Cl15 0.00102 -0.00159 -0.00246
Cl16 0.03080 0.00319 -0.00732
Cl17 -0.00108 0.00088 0.00291
Cl18 -0.00019 0.00331 -0.00154
Cl19 0.00061 0.00211 0.00304
Cl20 0.00060 0.00152 -0.00121
Cl21 -0.00023 -0.00070 -0.00036
Cl22 -0.00037 0.00089 -0.00043
Cl23 -0.00157 0.00268 -0.00311
Cl24 -0.00039 -0.00092 0.00048
Co1 0.00201 -0.00432 0.00009
Co2 -0.00117 0.00372 -0.00108
Co3 -0.00655 -0.00612 0.00742
Co4 -0.00044 0.00209 0.00026
Rb1 -0.00016 0.00123 0.00086
Rb2 0.00050 0.00055 0.00111
Rb3 0.00063 -0.00029 0.00032
Rb4 0.00026 0.00125 -0.00146
Cs1 -0.00434 0.00038 -0.00163
Cs2 -0.00059 -0.00087 0.00063
Cs3 -0.00039 0.00048 -0.00009
Cs4 -0.00094 -0.00157 0.00065
Tl1 -0.00354 -0.00077 0.00311
Tl2 -0.00979 -0.00503 0.00044
Tl3 0.00054 0.00055 0.00057
Tl4 -0.00014 0.00016 -0.00070

Cl16 moved by -0.00459 0.01428 -0.00002
Cl1 0.00071 0.00008 0.00249
Cl2 0.00009 -0.00077 -0.00040
Cl3 0.00095 -0.00144 -0.00051
Cl4 -0.00004 0.00100 -0.00062
Cl5 -0.00036 -0.00055 0.00140
Cl6 0.00283 0.00427 -0.00370
Cl7 -0.00065 0.00189 0.00037
Cl8 0.00114 0.00025 0.00150
Cl9 -0.00107 -0.00117 -0.00026
Cl10 0.00056 0.00312 0.00033
Cl11 -0.00276 -0.00110 -0.00493
Cl12 0.00103 -0.00005 -0.00193
Cl13 -0.00071 0.00124 0.00107
Cl14 -0.00253 -0.00189 -0.00008
Cl15 0.00073 -0.00110 -0.00260
Cl16 0.00771 -0.02858 0.02361
Cl17 -0.00097 0.00041 0.00267
Cl18 0.00163 0.00145 0.00015
Cl19 -0.00111 0.00049 0.00325
Cl20 -0.00050 0.00354 -0.00006
Cl21 -0.00010 -0.00024 -0.00051
Cl22 -0.00039 0.00093 -0.00041
Cl23 -0.00349 0.00220 -0.00372
Cl24 -0.00014 -0.00160 0.00015
Co1 0.00280 -0.00332 0.00007
Co2 -0.00131 0.00359 -0.00187
Co3 0.00084 0.01221 -0.02371
Co4 0.00065 0.00161 0.00050
Rb1 -0.00007 0.00362 0.00157
Rb2 0.00016 0.00017 0.00058
Rb3 0.00055 -0.00040 0.00010
Rb4 -0.00024 0.00080 -0.00139
Cs1 -0.00049 0.00212 -0.00079
Cs2 -0.00058 -0.00179 0.00053
Cs3 -0.00041 0.00052 0.00066
Cs4 -0.00075 -0.00162 0.00101
Tl1 -0.00354 0.00167 0.00497
Tl2 0.00045 0.00007 0.00028
Tl3 -0.00048 -0.00230 0.00075
Tl4 -0.00018 0.00066 -0.00054

Cl16 moved by 0.00459 -0.01428 0.00002
Cl1 -0.00055 0.00026 0.00286
Cl2 -0.00064 -0.00119 -0.00037
Cl3 0.00100 -0.00137 -0.00083
Cl4 0.00045 0.00040 0.00061
Cl5 -0.00104 -0.00113 0.00156
Cl6 -0.00274 -0.00001 0.00252
Cl7 -0.00058 0.00128 0.00030
Cl8 0.00048 0.00000 0.00086
Cl9 -0.00002 -0.00085 -0.00113
Cl10 0.00055 0.00308 0.00041
Cl11 0.00238 0.00006 0.00404
Cl12 -0.00063 -0.00247 0.00019
Cl13 -0.00022 -0.00047 0.00138
Cl14 -0.00114 -0.00222 -0.00053
Cl15 0.00134 -0.00230 -0.00241
Cl16 -0.00652 0.03116 -0.02919
Cl17 -0.00031 -0.00052 0.00157
Cl18 0.00242 0.00177 0.00039
Cl19 0.00155 0.00108 -0.00455
Cl20 0.00091 -0.00161 -0.00236
Cl21 -0.00024 -0.00065 0.00024
Cl22 0.00002 0.00037 -0.00147
Cl23 0.00419 -0.00178 0.00246
Cl24 0.00014 -0.00083 -0.00009
Co1 0.00017 -0.00306 -0.00071
Co2 -0.00018 0.00378 -0.00135
Co3 0.00109 -0.01976 0.02544
Co4 -0.00183 0.00423 0.00014
Rb1 0.00218 -0.00391 -0.00080
Rb2 -0.00017 0.00022 0.00096
Rb3 0.00061 -0.00032 -0.00013
Rb4 0.00005 0.00134 -0.00136
Cs1 0.00100 0.00098 -0.00016
Cs2 -0.00046 -0.00020 0.00070
Cs3 -0.00013 0.00066 -0.00050
Cs4 -0.00113 -0.00095 0.00001
Tl1 -0.00021 -0.00234 -0.00056
Tl2 0.00036 -0.00301 -0.00012
Tl3 -0.00029 -0.00023 -0.00005
Tl4 -0.00186 0.00048 0.00204

Cl16 moved by -0.00284 -0.00774 0.01253
Cl1 0.00147 0.00038 0.00313
Cl2 -0.00042 -0.00191 0.00043
Cl3 0.00100 -0.00112 -0.00053
Cl4 0.00055 0.00023 0.00112
Cl5 -0.00090 -0.00117 0.00100
Cl6 -0.00423 -0.00482 0.00393
Cl7 -0.00051 0.00125 0.00026
Cl8 0.00105 0.00021 0.00128
Cl9 -0.00095 -0.00085 -0.00159
Cl10 0.00052 0.00314 0.00037
Cl11 0.00631 -0.00228 0.00600
Cl12 -0.00161 -0.00489 0.00062
Cl13 -0.00027 0.00000 0.00066
Cl14 -0.00229 -0.00145 -0.00111
Cl15 0.00107 -0.00187 -0.00246
Cl16 0.01097 0.04108 -0.10223
Cl17 -0.00176 0.00215 0.00459
Cl18 0.00165 0.00187 0.00009
Cl19 -0.00528 0.00587 0.00697
Cl20 0.00047 0.00136 -0.00230
Cl21 -0.00027 -0.00115 0.00139
Cl22 -0.00078 0.00142 -0.00001
Cl23 0.00514 -0.00221 0.00223
Cl24 -0.00023 -0.00061 0.00003
Co1 0.00000 -0.00295 -0.00117
Co2 -0.00092 0.00397 -0.00263
Co3 -0.00511 -0.03304 0.07390
Co4 -0.00086 0.00259 0.00129
Rb1 0.00088 -0.00090 0.00146
Rb2 0.00018 -0.00038 -0.00001
Rb3 0.00012 -0.00090 -0.00094
Rb4 0.00027 0.00158 -0.00119
Cs1 -0.00042 0.00087 0.00077
Cs2 -0.00054 0.00000 0.00110
Cs3 0.00018 0.00097 -0.00139
Cs4 -0.00103 -0.00008 -0.00084
Tl1 -0.00296 -0.00267 0.00450
Tl2 -0.00339 -0.00333 0.00163
Tl3 0.00020 0.00112 -0.00006
Tl4 0.00270 -0.00147 -0.00031

Cl16 moved by 0.00284 0.00774 -0.01253
Cl1 -0.00130 -0.00002 0.00222
Cl2 -0.00012 -0.00006 -0.00121
Cl3 0.00095 -0.00170 -0.00080
Cl4 -0.00013 0.00117 -0.00113
Cl5 -0.00050 -0.00051 0.00195
Cl6 0.00435 0.00918 -0.00515
Cl7 -0.00072 0.00193 0.00040
Cl8 0.00058 0.00004 0.00108
Cl9 -0.00014 -0.00116 0.00022
Cl10 0.00060 0.00306 0.00037
Cl11 -0.00674 0.00126 -0.00690
Cl12 0.00197 0.00230 -0.00233
Cl13 -0.00067 0.00079 0.00180
Cl14 -0.00137 -0.00267 0.00048
Cl15 0.00101 -0.00153 -0.00255
Cl16 -0.00983 -0.04126 0.10255
Cl17 0.00046 -0.00221 -0.00033
Cl18 0.00239 0.00136 0.00044
Cl19 0.00577 -0.00437 -0.00834
Cl20 -0.00004 0.00049 -0.00018
Cl21 -0.00008 0.00026 -0.00165
Cl22 0.00041 -0.00012 -0.00185
Cl23 -0.00443 0.00263 -0.00352
Cl24 0.00022 -0.00182 0.00004
Co1 0.00298 -0.00343 0.00053
Co2 -0.00058 0.00341 -0.00060
Co3 0.00719 0.02792 -0.07811
Co4 -0.00033 0.00325 -0.00065
Rb1 0.00115 0.00096 -0.00058
Rb2 -0.00018 0.00076 0.00156
Rb3 0.00103 0.00017 0.00091
Rb4 -0.00047 0.00056 -0.00156
Cs1 0.00091 0.00223 -0.00172
Cs2 -0.00049 -0.00199 0.00012
Cs3 -0.00072 0.00022 0.00155
Cs4 -0.00084 -0.00249 0.00186
Tl1 -0.00083 0.00202 -0.00005
Tl2 0.00425 0.00039 -0.00142
Tl3 -0.00098 -0.00363 0.00079
Tl4 -0.00475 0.00262 0.00177

Cl17 moved by 0.01500 -0.00002 0.00001
Cl1 0.00061 -0.00008 0.00230
Cl2 -0.00051 -0.00166 -0.00042
Cl3 0.00473 -0.00386 0.00231
Cl4 0.00015 0.00109 -0.00006
Cl5 -0.00059 -0.00096 0.00174
Cl6 -0.00011 0.00179 -0.00075
Cl7 -0.00042 0.00175 0.00016
Cl8 0.00159 0.00017 0.00113
Cl9 -0.00104 -0.00124 -0.00082
Cl10 0.00072 0.00304 0.00054
Cl11 0.00062 -0.00057 -0.00017
Cl12 0.00019 -0.00164 -0.00082
Cl13 -0.00047 0.00051 0.00114
Cl14 -0.00203 -0.00163 0.00033
Cl15 0.00131 -0.00257 -0.00126
Cl16 0.00115 0.00076 -0.00428
Cl17 -0.02466 -0.00260 0.00453
Cl18 0.00214 0.00200 0.00040
Cl19 0.00450 -0.00084 -0.00521
Cl20 0.00077 0.00096 -0.00443
Cl21 0.00068 -0.00069 0.00019
Cl22 -0.00124 0.00430 -0.00334
Cl23 0.00022 0.00016 -0.00066
Cl24 -0.00084 0.00072 0.00251
Co1 0.00141 -0.00359 -0.00008
Co2 -0.00184 0.00524 -0.00109
Co3 -0.00009 -0.00201 0.00209
Co4 0.00014 0.00284 0.00009
Rb1 0.00088 -0.00014 0.00075
Rb2 0.00268 0.00106 0.00061
Rb3 0.00759 0.00150 0.00058
Rb4 -0.00014 0.00092 -0.00148
Cs1 0.00017 0.00139 -0.00083
Cs2 -0.00031 -0.00093 0.00078
Cs3 0.00083 -0.00118 -0.00004
Cs4 -0.00107 -0.00146 0.00041
Tl1 -0.00071 -0.00141 0.00243
Tl2 0.00036 -0.00137 0.00018
Tl3 -0.00094 -0.00071 -0.00033
Tl4 0.00358 0.00093 0.00087

Cl17 moved by -0.01500 0.00002 -0.00001
Cl1 -0.00045 0.00042 0.00306
Cl2 -0.00004 -0.00031 -0.00036
Cl3 -0.00275 0.00102 -0.00358
Cl4 0.00026 0.00032 0.00005
Cl5 -0.00081 -0.00072 0.00121
Cl6 0.00019 0.00248 -0.00041
Cl7 -0.00081 0.00143 0.00050
Cl8 0.00003 0.00007 0.00124
Cl9 -0.00005 -0.00079 -0.00053
Cl10 0.00040 0.00317 0.00020
Cl11 -0.00101 -0.00045 -0.00070
Cl12 0.00023 -0.00085 -0.00094
Cl13 -0.00046 0.00027 0.00131
Cl14 -0.00162 -0.00248 -0.00096
Cl15 0.00076 -0.00082 -0.00377
Cl16 0.00028 0.00117 -0.00157
Cl17 0.02314 0.00236 0.00004
Cl18 0.00191 0.00121 0.00015
Cl19 -0.00408 0.00239 0.00399
Cl20 -0.00034 0.00090 0.00194
Cl21 -0.00102 -0.00018 -0.00047
Cl22 0.00091 -0.00292 0.00146
Cl23 0.00039 0.00031 -0.00069
Cl24 0.00080 -0.00321 -0.00249
Co1 0.00158 -0.00278 -0.00056
Co2 0.00035 0.00215 -0.00214
Co3 0.00188 -0.00530 0.00000
Co4 -0.00133 0.00299 0.00057
Rb1 0.00115 0.00021 0.00014
Rb2 -0.00297 -0.00080 0.00090
Rb3 -0.00593 -0.00203 -0.00060
Rb4 -0.00006 0.00122 -0.00127
Cs1 0.00031 0.00172 -0.00012
Cs2 -0.00072 -0.00106 0.00046
Cs3 -0.00135 0.00237 0.00019
Cs4 -0.00081 -0.00112 0.00061
Tl1 -0.00302 0.00074 0.00188
Tl2 0.00052 -0.00154 -0.00001
Tl3 0.00016 -0.00184 0.00105
Tl4 -0.00562 0.00029 0.00024

Cl17 moved by -0.00459 0.01428 -0.00002
Cl1 -0.00055 -0.00011 0.00267
Cl2 -0.00029 0.00046 -0.00032
Cl3 -0.00222 -0.00067 -0.00288
Cl4 0.00078 0.00118 -0.00019
Cl5 -0.00082 -0.00067 0.00123
Cl6 -0.00033 0.00220 -0.00011
Cl7 -0.00048 0.00163 0.00014
Cl8 0.00077 0.00028 0.00114
Cl9 -0.00062 -0.00183 -0.00009
Cl10 0.00044 0.00291 0.00019
Cl11 -0.00012 -0.00055 -0.00024
Cl12 0.00023 -0.00006 -0.00095
Cl13 -0.00022 0.00063 0.00069
Cl14 -0.00144 -0.00269 0.00001
Cl15 -0.00001 -0.00055 -0.00485
Cl16 -0.00030 0.00120 -0.00015
Cl17 0.00436 -0.03193 0.01618
Cl18 0.00234 0.00195 0.00031
Cl19 -0.00196 0.00035 0.00167
Cl20 0.00023 -0.00020 -0.00059
Cl21 -0.00056 -0.00017 -0.00072
Cl22 0.00348 0.00935 -0.00645
Cl23 0.00037 0.00070 -0.00101
Cl24 0.00169 -0.00022 0.00441
Co1 0.00114 -0.00384 0.00016
Co2 -0.00034 0.00260 -0.00167
Co3 0.00138 -0.00357 -0.00022
Co4 -0.00082 0.00362 0.00146
Rb1 0.00089 0.00008 0.00082
Rb2 0.00064 0.00156 0.00072
Rb3 -0.00008 0.00026 -0.00008
Rb4 -0.00023 0.00057 -0.00154
Cs1 -0.00013 0.00166 -0.00069
Cs2 -0.00026 -0.00133 0.00116
Cs3 -0.00265 0.00762 0.00108
Cs4 -0.00092 -0.00231 0.00038
Tl1 -0.00236 0.00522 0.00189
Tl2 0.00091 -0.00151 -0.00034
Tl3 0.00016 -0.00207 0.00131
Tl4 -0.00206 0.00823 -0.01454

Cl17 moved by 0.00459 -0.01428 0.00002
Cl1 0.00072 0.00046 0.00270
Cl2 -0.00025 -0.00240 -0.00045
Cl3 0.00418 -0.00212 0.00158
Cl4 -0.00036 0.00023 0.00017
Cl5 -0.00059 -0.00100 0.00172
Cl6 0.00041 0.00207 -0.00105
Cl7 -0.00075 0.00155 0.00052
Cl8 0.00085 -0.00003 0.00123
Cl9 -0.00047 -0.00019 -0.00127
Cl10 0.00068 0.00330 0.00055
Cl11 -0.00027 -0.00048 -0.00064
Cl12 0.00018 -0.00245 -0.00081
Cl13 -0.00072 0.00015 0.00176
Cl14 -0.00221 -0.00142 -0.00062
Cl15 0.00207 -0.00283 -0.00021
Cl16 0.00174 0.00071 -0.00576
Cl17 -0.00548 0.03154 -0.01186
Cl18 0.00171 0.00126 0.00024
Cl19 0.00248 0.00115 -0.00301
Cl20 0.00018 0.00205 -0.00186
Cl21 0.00021 -0.00071 0.00046
Cl22 -0.00391 -0.00810 0.00469
Cl23 0.00025 -0.00023 -0.00034
Cl24 -0.00171 -0.00230 -0.00436
Co1 0.00184 -0.00253 -0.00080
Co2 -0.00115 0.00476 -0.00157
Co3 0.00040 -0.00372 0.00233
Co4 -0.00036 0.00222 -0.00079
Rb1 0.00114 -0.00001 0.00008
Rb2 -0.00064 -0.00116 0.00081
Rb3 0.00120 -0.00099 0.00004
Rb4 0.00003 0.00157 -0.00121
Cs1 0.00062 0.00144 -0.00025
Cs2 -0.00077 -0.00066 0.00007
Cs3 0.00196 -0.00590 -0.00086
Cs4 -0.00096 -0.00027 0.00064
Tl1 -0.00127 -0.00621 0.00226
Tl2 -0.00005 -0.00140 0.00051
Tl3 -0.00093 -0.00045 -0.00059
Tl4 -0.00003 -0.00688 0.01597

Cl17 moved by -0.00284 -0.00774 0.01253
Cl1 -0.00048 0.00055 0.00187
Cl2 -0.00029 -0.00193 -0.00089
Cl3 0.00619 -0.00337 0.00015
Cl4 -0.00013 0.00026 -0.00068
Cl5 -0.00040 -0.00116 0.00257
Cl6 0.00009 0.00263 -0.00054
Cl7 -0.00076 0.00128 0.00052
Cl8 0.00054 -0.00017 0.00091
Cl9 -0.00031 0.00011 -0.00416
Cl10 0.00071 0.00308 0.00067
Cl11 -0.00057 -0.00016 -0.00054
Cl12 0.00058 -0.00139 -0.00078
Cl13 -0.00070 -0.00027 0.00321
Cl14 -0.00087 -0.00067 0.00152
Cl15 0.00398 -0.00479 0.00140
Cl16 0.00044 0.00117 -0.00148
Cl17 0.00713 0.03128 -0.08946
Cl18 0.00194 0.00150 0.00008
Cl19 -0.00555 0.00327 0.00276
Cl20 -0.00353 0.00190 0.00640
Cl21 0.00005 -0.00067 -0.00054
Cl22 -0.00542 -0.01725 0.00458
Cl23 0.00008 -0.00021 -0.00044
Cl24 0.00316 0.00720 0.00490
Co1 0.00175 -0.00254 -0.00009
Co2 -0.00086 0.00469 0.00040
Co3 0.00142 -0.00547 -0.00063
Co4 -0.00143 0.00300 -0.00428
Rb1 0.00149 0.00052 -0.00103
Rb2 -0.00249 -0.00176 0.00224
Rb3 0.00013 -0.00067 0.00133
Rb4 -0.00024 0.00040 -0.00177
Cs1 -0.00015 0.00147 -0.00165
Cs2 -0.00079 -0.00018 -0.00100
Cs3 0.00033 -0.00007 0.00133
Cs4 -0.00093 -0.00001 0.00112
Tl1 -0.00052 -0.00503 0.00148
Tl2 0.00074 -0.00159 -0.00076
Tl3 -0.00234 -0.00058 -0.00036
Tl4 -0.00201 -0.01439 0.07163

Cl17 moved by 0.00284 0.00774 -0.01253
Cl1 0.00063 -0.00020 0.00348
Cl2 -0.00026 -0.00004 0.00010
Cl3 -0.00415 0.00054 -0.00148
Cl4 0.00055 0.00115 0.00066
Cl5 -0.00101 -0.00052 0.00038
Cl6 -0.00002 0.00164 -0.00062
Cl7 -0.00047 0.00190 0.00015
Cl8 0.00107 0.00042 0.00145
Cl9 -0.00077 -0.00209 0.00260
Cl10 0.00041 0.00312 0.00007
Cl11 0.00019 -0.00086 -0.00033
Cl12 -0.00015 -0.00109 -0.00098
Cl13 -0.00024 0.00105 -0.00075
Cl14 -0.00279 -0.00347 -0.00213
Cl15 -0.00201 0.00149 -0.00653
Cl16 0.00097 0.00075 -0.00434
Cl17 -0.00845 -0.03056 0.08923
Cl18 0.00211 0.00172 0.00046
Cl19 0.00589 -0.00168 -0.00402
Cl20 0.00409 -0.00009 -0.00906
Cl21 -0.00039 -0.00022 0.00027
Cl22 0.00488 0.01800 -0.00633
Cl23 0.00053 0.00068 -0.00091
Cl24 -0.00310 -0.00948 -0.00479
Co1 0.00124 -0.00383 -0.00054
Co2 -0.00062 0.00267 -0.00361
Co3 0.00036 -0.00182 0.00269
Co4 0.00025 0.00285 0.00495
Rb1 0.00054 -0.00046 0.00192
Rb2 0.00244 0.00213 -0.00071
Rb3 0.00106 -0.00004 -0.00135
Rb4 0.00004 0.00173 -0.00098
Cs1 0.00063 0.00164 0.00069
Cs2 -0.00025 -0.00181 0.00222
Cs3 -0.00088 0.00128 -0.00116
Cs4 -0.00094 -0.00255 -0.00009
Tl1 -0.00319 0.00437 0.00278
Tl2 0.00014 -0.00131 0.00092
Tl3 0.00157 -0.00196 0.00105
Tl4 0.00009 0.01495 -0.06539

Cl18 moved by 0.01500 -0.00002 0.00001
Cl1 0.00156 -0.00030 0.00220
Cl2 0.00012 -0.00106 -0.00050
Cl3 0.00102 -0.00158 -0.00101
Cl4 -0.00019 0.00332 -0.00257
Cl5 -0.00081 -0.00121 0.00137
Cl6 0.00059 0.00178 0.00006
Cl7 -0.00317 0.00234 0.00072
Cl8 0.00063 -0.00022 0.00056
Cl9 -0.00077 -0.00074 0.00039
Cl10 0.00021 0.00290 0.00022
Cl11 -0.00001 -0.00051 -0.00051
Cl12 0.00229 -0.00399 -0.00155
Cl13 -0.00047 0.00068 0.00111
Cl14 -0.00017 0.00102 -0.00180
Cl15 0.00126 -0.00141 -0.00240
Cl16 0.00295 0.00127 -0.00267
Cl17 -0.00053 0.00032 0.00227
Cl18 -0.04793 -0.04619 0.00884
Cl19 0.00020 0.00097 -0.00038
Cl20 0.00079 0.00137 -0.00133
Cl21 -0.00038 -0.00058 -0.00025
Cl22 0.00032 0.00174 -0.00016
Cl23 0.00825 0.00389 0.00186
Cl24 -0.00020 -0.00100 0.00018
Co1 0.03753 0.03949 -0.00555
Co2 -0.00123 0.00397 -0.00077
Co3 0.00035 -0.00363 0.00027
Co4 -0.00146 0.00176 0.00026
Rb1 0.00064 -0.00035 -0.00004
Rb2 0.00066 -0.00158 -0.00006
Rb3 0.00069 -0.00072 0.00002
Rb4 0.00006 0.00123 -0.00089
Cs1 0.00183 0.00139 -0.00214
Cs2 -0.00065 -0.00105 0.00040
Cs3 -0.00116 0.00011 0.00030
Cs4 -0.00007 -0.00071 0.00008
Tl1 -0.00460 -0.00124 0.00246
Tl2 0.00184 -0.00147 0.00072
Tl3 0.00126 0.00048 0.00083
Tl4 -0.00124 -0.00049 -0.00054

Cl18 moved by -0.01500 0.00002 -0.00001
Cl1 -0.00140 0.00066 0.00316
Cl2 -0.00066 -0.00091 -0.00027
Cl3 0.00093 -0.00122 -0.00033
Cl4 0.00064 -0.00189 0.00252
Cl5 -0.00059 -0.00047 0.00158
Cl6 -0.00051 0.00249 -0.00122
Cl7 0.00191 0.00092 -0.00002
Cl8 0.00100 0.00046 0.00181
Cl9 -0.00032 -0.00128 -0.00176
Cl10 0.00090 0.00331 0.00053
Cl11 -0.00038 -0.00051 -0.00037
Cl12 -0.00182 0.00143 -0.00023
Cl13 -0.00046 0.00011 0.00134
Cl14 -0.00348 -0.00509 0.00116
Cl15 0.00081 -0.00199 -0.00261
Cl16 -0.00153 0.00064 -0.00319
Cl17 -0.00076 -0.00042 0.00197
Cl18 0.05276 0.05145 -0.00826
Cl19 0.00027 0.00056 -0.00094
Cl20 -0.00037 0.00049 -0.00113
Cl21 0.00003 -0.00030 -0.00001
Cl22 -0.00069 -0.00043 -0.00171
Cl23 -0.00775 -0.00352 -0.00323
Cl24 0.00020 -0.00144 -0.00013
Co1 -0.03520 -0.04788 0.00513
Co2 -0.00027 0.00341 -0.00246
Co3 0.00144 -0.00366 0.00182
Co4 0.00027 0.00406 0.00038
Rb1 0.00139 0.00043 0.00093
Rb2 -0.00064 0.00192 0.00159
Rb3 0.00047 -0.00001 -0.00004
Rb4 -0.00025 0.00090 -0.00185
Cs1 -0.00132 0.00171 0.00110
Cs2 -0.00039 -0.00095 0.00082
Cs3 0.00062 0.00107 -0.00014
Cs4 -0.00178 -0.00188 0.00098
Tl1 0.00084 0.00055 0.00186
Tl2 -0.00110 -0.00136 -0.00069
Tl3 -0.00200 -0.00301 -0.00012
Tl4 -0.00081 0.00163 0.00202

Cl18 moved by -0.00459 0.01428 -0.00002
Cl1 -0.00111 0.00048 0.00346
Cl2 -0.00051 -0.00157 -0.00028
Cl3 0.00081 -0.00118 -0.00039
Cl4 0.00308 0.00329 -0.00428
Cl5 -0.00101 -0.00068 0.00202
Cl6 -0.00030 0.00272 -0.00136
Cl7 -0.00247 0.01170 0.00377
Cl8 0.00024 -0.00019 0.00232
Cl9 -0.00022 -0.00159 -0.00011
Cl10 0.00029 0.00454 0.00053
Cl11 -0.00067 -0.00026 -0.00088
Cl12 -0.00174 -0.00010 -0.00043
Cl13 -0.00025 0.00067 0.00062
Cl14 0.00085 0.00196 -0.00249
Cl15 0.00069 -0.00092 -0.00226
Cl16 -0.00163 0.00018 -0.00351
Cl17 -0.00030 0.00031 0.00233
Cl18 -0.02817 -0.07607 0.00237
Cl19 0.00037 0.00096 -0.00046
Cl20 0.00061 0.00160 -0.00121
Cl21 -0.00067 0.00067 -0.00050
Cl22 0.00013 0.00073 -0.00042
Cl23 0.00331 -0.00173 0.00047
Cl24 0.00027 -0.00096 -0.00029
Co1 0.02922 0.04744 -0.00612
Co2 0.00017 0.00433 -0.00275
Co3 0.00159 -0.00413 0.00202
Co4 -0.00143 0.00099 0.00044
Rb1 0.00098 0.00016 -0.00007
Rb2 -0.00054 0.00816 0.00383
Rb3 0.00059 -0.00184 0.00036
Rb4 -0.00022 0.00111 -0.00066
Cs1 -0.00075 0.00295 0.00150
Cs2 -0.00067 -0.00139 -0.00004
Cs3 -0.00080 0.00006 0.00040
Cs4 -0.00087 0.00013 0.00049
Tl1 -0.00243 -0.00012 0.00198
Tl2 0.00216 0.00145 -0.00001
Tl3 0.00283 -0.00417 -0.00032
Tl4 -0.00141 0.00034 -0.00007

Cl18 moved by 0.00459 -0.01428 0.00002
Cl1 0.00125 -0.00014 0.00190
Cl2 -0.00005 -0.00039 -0.00049
Cl3 0.00115 -0.00161 -0.00095
Cl4 -0.00270 -0.00185 0.00428
Cl5 -0.00039 -0.00100 0.00094
Cl6 0.00038 0.00155 0.00019
Cl7 0.00120 -0.00870 -0.00315
Cl8 0.00138 0.00042 0.00005
Cl9 -0.00086 -0.00043 -0.00127
Cl10 0.00083 0.00166 0.00020
Cl11 0.00027 -0.00075 0.00001
Cl12 0.00221 -0.00240 -0.00133
Cl13 -0.00068 0.00012 0.00183
Cl14 -0.00445 -0.00598 0.00182
Cl15 0.00140 -0.00246 -0.00275
Cl16 0.00303 0.00174 -0.00234
Cl17 -0.00098 -0.00040 0.00191
Cl18 0.03412 0.08059 -0.00228
Cl19 0.00009 0.00057 -0.00085
Cl20 -0.00020 0.00024 -0.00124
Cl21 0.00033 -0.00154 0.00023
Cl22 -0.00050 0.00057 -0.00145
Cl23 -0.00262 0.00224 -0.00180
Cl24 -0.00027 -0.00147 0.00035
Co1 -0.02820 -0.05563 0.00577
Co2 -0.00167 0.00305 -0.00048
Co3 0.00021 -0.00316 0.00007
Co4 0.00024 0.00482 0.00019
Rb1 0.00105 -0.00009 0.00096
Rb2 0.00053 -0.00725 -0.00206
Rb3 0.00057 0.00112 -0.00039
Rb4 0.00002 0.00102 -0.00208
Cs1 0.00123 0.00019 -0.00247
Cs2 -0.00036 -0.00060 0.00127
Cs3 0.00025 0.00112 -0.00023
Cs4 -0.00096 -0.00274 0.00061
Tl1 -0.00130 -0.00053 0.00233
Tl2 -0.00132 -0.00430 0.00012
Tl3 -0.00362 0.00161 0.00103
Tl4 -0.00064 0.00081 0.00155

Cl18 moved by -0.00284 -0.00774 0.01253
Cl1 -0.00009 0.00031 0.00162
Cl2 -0.00041 -0.00058 -0.00037
Cl3 0.00092 -0.00107 -0.00032
Cl4 -0.00319 -0.00520 0.00514
Cl5 -0.00056 -0.00061 0.00140
Cl6 0.00034 0.00147 0.00033
Cl7 0.00129 -0.00245 -0.00280
Cl8 -0.00005 0.00116 0.00210
Cl9 -0.00040 -0.00056 0.00006
Cl10 0.00065 0.00200 0.00013
Cl11 -0.00002 -0.00119 0.00044
Cl12 0.00047 -0.00070 -0.00137
Cl13 -0.00062 0.00002 0.00218
Cl14 -0.00497 -0.00721 0.00189
Cl15 0.00115 -0.00232 -0.00274
Cl16 0.00270 0.00166 -0.00229
Cl17 -0.00076 -0.00031 0.00183
Cl18 0.04465 0.06683 -0.02077
Cl19 0.00015 0.00081 -0.00053
Cl20 -0.00021 0.00037 -0.00130
Cl21 0.00014 -0.00096 -0.00029
Cl22 -0.00005 0.00135 -0.00087
Cl23 -0.00322 0.00083 -0.00401
Cl24 -0.00018 -0.00177 0.00062
Co1 -0.03109 -0.05294 0.01091
Co2 0.00015 0.00256 -0.00107
Co3 0.00063 -0.00316 -0.00020
Co4 0.00042 0.00501 -0.00009
Rb1 0.00110 -0.00027 0.00059
Rb2 -0.00019 -0.00093 0.00093
Rb3 0.00049 0.00091 -0.00013
Rb4 0.00018 0.00122 -0.00259
Cs1 -0.00217 0.00156 0.00357
Cs2 -0.00049 -0.00088 0.00075
Cs3 0.00058 0.00123 -0.00007
Cs4 -0.00132 -0.00234 0.00126
Tl1 -0.00077 -0.00015 0.00295
Tl2 -0.00176 -0.00383 0.00174
Tl3 -0.00251 -0.00020 0.00107
Tl4 -0.00097 0.00035 0.00026

Cl18 moved by 0.00284 0.00774 -0.01253
Cl1 0.00026 0.00004 0.00374
Cl2 -0.00014 -0.00139 -0.00041
Cl3 0.00103 -0.00175 -0.00102
Cl4 0.00354 0.00651 -0.00510
Cl5 -0.00083 -0.00107 0.00156
Cl6 -0.00026 0.00280 -0.00149
Cl7 -0.00254 0.00567 0.00346
Cl8 0.00167 -0.00091 0.00027
Cl9 -0.00069 -0.00147 -0.00144
Cl10 0.00047 0.00421 0.00062
Cl11 -0.00036 0.00017 -0.00132
Cl12 -0.00006 -0.00178 -0.00038
Cl13 -0.00032 0.00077 0.00027
Cl14 0.00142 0.00326 -0.00258
Cl15 0.00092 -0.00106 -0.00227
Cl16 -0.00130 0.00025 -0.00357
Cl17 -0.00052 0.00021 0.00241
Cl18 -0.03928 -0.06151 0.02190
Cl19 0.00033 0.00072 -0.00079
Cl20 0.00063 0.00149 -0.00116
Cl21 -0.00049 0.00008 0.00001
Cl22 -0.00033 -0.00006 -0.00100
Cl23 0.00389 -0.00033 0.00266
Cl24 0.00017 -0.00067 -0.00057
Co1 0.03252 0.04444 -0.01189
Co2 -0.00165 0.00482 -0.00215
Co3 0.00115 -0.00413 0.00229
Co4 -0.00162 0.00080 0.00072
Rb1 0.00093 0.00034 0.00029
Rb2 0.00019 0.00129 0.00061
Rb3 0.00067 -0.00163 0.00011
Rb4 -0.00038 0.00091 -0.00016
Cs1 0.00279 0.00150 -0.00477
Cs2 -0.00055 -0.00111 0.00048
Cs3 -0.00112 -0.00005 0.00024
Cs4 -0.00048 -0.00030 -0.00013
Tl1 -0.00296 -0.00051 0.00135
Tl2 0.00259 0.00096 -0.00164
Tl3 0.00174 -0.00236 -0.00037
Tl4 -0.00107 0.00081 0.00124

Cl19 moved by 0.01500 -0.00002 0.00001
Cl1 0.00028 0.00022 0.00277
Cl2 -0.00001 -0.00122 -0.00033
Cl3 0.00350 -0.00223 -0.00099
Cl4 0.00053 0.00084 0.00004
Cl5 -0.00050 -0.00068 0.00134
Cl6 -0.00292 0.00007 -0.00066
Cl7 0.00028 0.00107 0.00074
Cl8 0.00162 0.00158 0.00158
Cl9 0.00325 -0.00332 0.00529
Cl10 0.00076 0.00369 0.00079
Cl11 0.00818 -0.00593 -0.00048
Cl12 0.00002 -0.00192 -0.00094
Cl13 -0.00061 0.00008 0.00118
Cl14 -0.00185 -0.00219 -0.00056
Cl15 0.00041 -0.00129 -0.00272
Cl16 0.00034 -0.00058 -0.01061
Cl17 0.00370 -0.00101 -0.00444
Cl18 0.00199 0.00174 0.00024
Cl19 -0.06004 0.03213 0.01247
Cl20 0.00055 0.00064 -0.00221
Cl21 0.00015 -0.00193 0.00384
Cl22 0.00164 -0.00718 -0.00274
Cl23 -0.00019 0.00045 -0.00042
Cl24 0.00595 0.00354 0.00161
Co1 0.00153 -0.00315 -0.00078
Co2 -0.00205 0.00403 -0.00146
Co3 0.01570 -0.01630 -0.00728
Co4 -0.00038 0.00296 0.00110
Rb1 0.00248 -0.00042 0.00018
Rb2 0.00130 0.00000 0.00122
Rb3 -0.00119 -0.00071 -0.00047
Rb4 -0.00019 0.00046 -0.00151
Cs1 -0.00185 0.00111 -0.00025
Cs2 -0.00098 0.00029 0.00034
Cs3 0.00064 -0.00032 0.00030
Cs4 -0.00083 0.00029 0.00010
Tl1 -0.00285 0.00126 0.00416
Tl2 0.00221 -0.00235 -0.00040
Tl3 -0.00037 -0.00097 -0.00149
Tl4 0.01979 -0.00278 0.00142

Cl19 moved by -0.01500 0.00002 -0.00001
Cl1 -0.00011 0.00012 0.00259
Cl2 -0.00055 -0.00075 -0.00045
Cl3 -0.00156 -0.00057 -0.00035
Cl4 -0.00011 0.00057 -0.00006
Cl5 -0.00089 -0.00100 0.00161
Cl6 0.00299 0.00407 -0.00053
Cl7 -0.00151 0.00210 -0.00007
Cl8 0.00001 -0.00135 0.00078
Cl9 -0.00429 0.00124 -0.00652
Cl10 0.00035 0.00252 -0.00005
Cl11 -0.00864 0.00502 -0.00036
Cl12 0.00041 -0.00057 -0.00081
Cl13 -0.00032 0.00071 0.00129
Cl14 -0.00181 -0.00192 -0.00005
Cl15 0.00167 -0.00210 -0.00229
Cl16 0.00114 0.00250 0.00470
Cl17 -0.00489 0.00090 0.00849
Cl18 0.00206 0.00147 0.00031
Cl19 0.05840 -0.03077 -0.01424
Cl20 -0.00013 0.00120 -0.00026
Cl21 -0.00048 0.00105 -0.00410
Cl22 -0.00201 0.00831 0.00083
Cl23 0.00080 0.00003 -0.00092
Cl24 -0.00580 -0.00584 -0.00152
Co1 0.00146 -0.00322 0.00014
Co2 0.00054 0.00335 -0.00177
Co3 -0.01420 0.00989 0.00995
Co4 -0.00081 0.00288 -0.00046
Rb1 -0.00043 0.00048 0.00071
Rb2 -0.00129 0.00038 0.00033
Rb3 0.00234 -0.00001 0.00045
Rb4 0.00000 0.00167 -0.00125
Cs1 0.00231 0.00200 -0.00071
Cs2 -0.00007 -0.00227 0.00088
Cs3 -0.00116 0.00151 -0.00015
Cs4 -0.00105 -0.00284 0.00092
Tl1 -0.00089 -0.00192 0.00018
Tl2 -0.00132 -0.00057 0.00057
Tl3 -0.00042 -0.00157 0.00218
Tl4 -0.01975 0.00328 0.00003

Cl19 moved by -0.00459 0.01428 -0.00002
Cl1 0.00022 0.00018 0.00309
Cl2 -0.00012 -0.00004 -0.00056
Cl3 -0.00053 -0.00116 -0.00055
Cl4 0.00010 0.00091 -0.00025
Cl5 -0.00054 -0.00075 0.00124
Cl6 0.00257 0.01310 0.00218
Cl7 -0.00131 0.00207 -0.00001
Cl8 0.00210 0.00111 0.00143
Cl9 -0.00398 -0.00036 -0.00521
Cl10 0.00055 0.00276 0.00015
Cl11 -0.00793 0.00261 -0.00051
Cl12 0.00033 -0.00086 -0.00098
Cl13 -0.00051 0.00113 0.00117
Cl14 -0.00193 -0.00190 0.00017
Cl15 0.00162 -0.00176 -0.00277
Cl16 -0.00043 0.00071 0.00450
Cl17 -0.00350 -0.00063 0.00600
Cl18 0.00223 0.00182 0.00054
Cl19 0.04891 -0.07421 -0.03456
Cl20 -0.00021 0.00113 -0.00044
Cl21 -0.00123 0.00102 -0.00486
Cl22 -0.00529 0.01103 0.00153
Cl23 0.00068 -0.00002 -0.00097
Cl24 -0.00085 -0.00395 -0.00064
Co1 0.00133 -0.00354 0.00018
Co2 -0.00139 0.00336 -0.00220
Co3 -0.02286 0.03869 0.02707
Co4 -0.00046 0.00264 -0.00012
Rb1 0.00064 0.00370 -0.00211
Rb2 -0.00046 0.00190 0.00256
Rb3 0.00162 0.00024 0.00047
Rb4 -0.00054 0.00069 -0.00125
Cs1 0.00166 0.00235 -0.00078
Cs2 0.00008 -0.00279 0.00088
Cs3 -0.00139 0.00062 0.00119
Cs4 -0.00067 -0.00333 0.00114
Tl1 -0.00100 -0.00151 0.00017
Tl2 -0.00130 -0.00050 -0.00070
Tl3 -0.00081 -0.00173 0.00250
Tl4 -0.00542 0.00528 0.00130

Cl19 moved by 0.00459 -0.01428 0.00002
Cl1 -0.00006 0.00018 0.00228
Cl2 -0.00042 -0.00193 -0.00022
Cl3 0.00247 -0.00164 -0.00078
Cl4 0.00031 0.00049 0.00023
Cl5 -0.00086 -0.00093 0.00171
Cl6 -0.00246 -0.00866 -0.00326
Cl7 0.00008 0.00111 0.00067
Cl8 -0.00048 -0.00087 0.00093
Cl9 0.00292 -0.00165 0.00389
Cl10 0.00057 0.00344 0.00059
Cl11 0.00745 -0.00360 -0.00034
Cl12 0.00009 -0.00163 -0.00077
Cl13 -0.00044 -0.00034 0.00129
Cl14 -0.00171 -0.00222 -0.00078
Cl15 0.00045 -0.00164 -0.00224
Cl16 0.00187 0.00117 -0.01039
Cl17 0.00220 0.00057 -0.00179
Cl18 0.00182 0.00139 0.00001
Cl19 -0.04713 0.07330 0.03092
Cl20 0.00063 0.00072 -0.00201
Cl21 0.00087 -0.00189 0.00453
Cl22 0.00509 -0.01007 -0.00349
Cl23 -0.00007 0.00049 -0.00038
Cl24 0.00083 0.00150 0.00069
Co1 0.00166 -0.00284 -0.00082
Co2 -0.00012 0.00401 -0.00102
Co3 0.02275 -0.04321 -0.02269
Co4 -0.00073 0.00320 0.00075
Rb1 0.00135 -0.00375 0.00316
Rb2 0.00044 -0.00154 -0.00109
Rb3 -0.00047 -0.00096 -0.00050
Rb4 0.00034 0.00144 -0.00150
Cs1 -0.00118 0.00076 -0.00017
Cs2 -0.00112 0.00080 0.00034
Cs3 0.00086 0.00059 -0.00104
Cs4 -0.00121 0.00077 -0.00011
Tl1 -0.00273 0.00084 0.00415
Tl2 0.00218 -0.00241 0.00086
Tl3 0.00002 -0.00081 -0.00180
Tl4 0.00395 -0.00419 0.00018

Cl19 moved by -0.00284 -0.00774 0.01253
Cl1 0.00014 0.00035 0.00276
Cl2 -0.00036 -0.00122 -0.00041
Cl3 0.00064 -0.00122 -0.00077
Cl4 0.00007 0.00052 0.00005
Cl5 -0.00099 -0.00108 0.00168
Cl6 0.00032 0.00030 -0.00295
Cl7 -0.00006 0.00120 0.00058
Cl8 0.00019 -0.00054 0.00070
Cl9 0.00257 -0.00180 0.00056
Cl10 0.00068 0.00356 0.00084
Cl11 -0.00029 0.00044 -0.00170
Cl12 -0.00007 -0.00207 -0.00060
Cl13 -0.00042 0.00004 0.00131
Cl14 -0.00197 -0.00192 -0.00013
Cl15 0.00074 -0.00202 -0.00182
Cl16 -0.00163 0.00411 0.00426
Cl17 -0.00443 0.00143 0.00531
Cl18 0.00216 0.00168 0.00047
Cl19 0.00650 0.00473 -0.02781
Cl20 0.00011 0.00113 -0.00079
Cl21 0.00175 -0.00295 0.00544
Cl22 0.00057 0.00039 -0.00199
Cl23 0.00057 0.00006 -0.00027
Cl24 -0.00165 -0.00171 -0.00100
Co1 0.00118 -0.00288 -0.00055
Co2 -0.00026 0.00363 -0.00149
Co3 -0.00326 -0.00127 0.00802
Co4 -0.00061 0.00299 -0.00020
Rb1 0.00003 -0.00445 0.00590
Rb2 0.00023 0.00118 0.00376
Rb3 0.00079 -0.00035 0.00009
Rb4 0.00009 0.00140 -0.00137
Cs1 0.00069 0.00142 -0.00052
Cs2 -0.00068 -0.00066 0.00061
Cs3 0.00039 0.00203 -0.00064
Cs4 -0.00111 -0.00108 0.00068
Tl1 -0.00134 -0.00139 0.00105
Tl2 -0.00047 -0.00217 -0.00058
Tl3 0.00013 -0.00053 -0.00200
Tl4 -0.00098 -0.00127 0.00353

Cl19 moved by 0.00284 0.00774 -0.01253
Cl1 0.00002 -0.00001 0.00260
Cl2 -0.00019 -0.00074 -0.00036
Cl3 0.00131 -0.00158 -0.00057
Cl4 0.00034 0.00089 -0.00007
Cl5 -0.00041 -0.00060 0.00128
Cl6 -0.00024 0.00391 0.00179
Cl7 -0.00119 0.00198 0.00008
Cl8 0.00142 0.00077 0.00166
Cl9 -0.00362 -0.00022 -0.00194
Cl10 0.00044 0.00264 -0.00011
Cl11 -0.00007 -0.00145 0.00082
Cl12 0.00050 -0.00041 -0.00115
Cl13 -0.00051 0.00074 0.00115
Cl14 -0.00170 -0.00218 -0.00049
Cl15 0.00134 -0.00138 -0.00319
Cl16 0.00301 -0.00212 -0.01002
Cl17 0.00321 -0.00155 -0.00111
Cl18 0.00190 0.00152 0.00008
Cl19 -0.00588 -0.00259 0.02654
Cl20 0.00031 0.00071 -0.00166
Cl21 -0.00217 0.00215 -0.00585
Cl22 -0.00095 0.00093 0.00013
Cl23 0.00004 0.00042 -0.00108
Cl24 0.00163 -0.00073 0.00107
Co1 0.00181 -0.00349 -0.00009
Co2 -0.00124 0.00375 -0.00173
Co3 0.00517 -0.00627 -0.00620
Co4 -0.00058 0.00285 0.00084
Rb1 0.00192 0.00414 -0.00463
Rb2 -0.00025 -0.00086 -0.00227
Rb3 0.00037 -0.00038 -0.00012
Rb4 -0.00028 0.00074 -0.00138
Cs1 -0.00021 0.00168 -0.00043
Cs2 -0.00036 -0.00133 0.00063
Cs3 -0.00092 -0.00084 0.00079
Cs4 -0.00077 -0.00149 0.00034
Tl1 -0.00239 0.00072 0.00326
Tl2 0.00135 -0.00074 0.00075
Tl3 -0.00092 -0.00201 0.00272
Tl4 -0.00123 0.00242 -0.00205

Cl20 moved by 0.01500 -0.00002 0.00001
Cl1 0.00192 -0.00313 0.00651
Cl2 -0.00042 -0.00122 -0.00065
Cl3 0.00048 -0.00118 -0.00030
Cl4 0.00015 0.00100 0.00036
Cl5 0.00003 -0.00065 0.00165
Cl6 0.00003 0.00158 -0.00167
Cl7 0.00011 0.00306 0.00065
Cl8 0.00158 -0.00016 0.00187
Cl9 -0.00064 -0.00096 -0.00092
Cl10 0.00421 0.00456 0.00047
Cl11 -0.00044 -0.00023 -0.00018
Cl12 0.00073 -0.00164 -0.00099
Cl13 0.00077 -0.00205 0.00706
Cl14 0.00634 0.00378 -0.00007
Cl15 0.00777 -0.00605 -0.00345
Cl16 0.00031 0.00010 -0.00325
Cl17 -0.00008 0.00015 -0.00217
Cl18 0.00262 0.00221 0.00029
Cl19 0.00057 0.00043 -0.00091
Cl20 -0.11204 0.01162 -0.03025
Cl21 0.00059 -0.00018 -0.00028
Cl22 -0.00035 0.00086 -0.00123
Cl23 0.00006 -0.00002 -0.00069
Cl24 -0.00009 -0.00141 -0.00016
Co1 0.00182 -0.00403 -0.00075
Co2 -0.00049 0.00418 -0.00331
Co3 0.00163 -0.00289 0.00171
Co4 0.08661 -0.01148 0.02960
Rb1 0.00106 0.00097 0.00020
Rb2 -0.00094 0.00013 0.00134
Rb3 0.00064 -0.00098 -0.00128
Rb4 -0.00127 0.00115 -0.00185
Cs1 0.00023 0.00069 -0.00083
Cs2 0.00082 -0.00046 0.00025
Cs3 -0.00011 0.00090 0.00067
Cs4 -0.00066 -0.00156 0.00018
Tl1 0.00355 0.00503 -0.00042
Tl2 -0.00110 -0.00003 0.00045
Tl3 -0.00547 -0.00225 0.00021
Tl4 -0.00052 0.00018 0.00215

Cl20 moved by -0.01500 0.00002 -0.00001
Cl1 -0.00173 0.00340 -0.00107
Cl2 -0.00015 -0.00073 -0.00013
Cl3 0.00147 -0.00162 -0.00104
Cl4 0.00026 0.00041 -0.00037
Cl5 -0.00142 -0.00102 0.00130
Cl6 0.00004 0.00267 0.00049
Cl7 -0.00135 0.00013 0.00002
Cl8 0.00004 0.00040 0.00050
Cl9 -0.00045 -0.00106 -0.00047
Cl10 -0.00298 0.00169 0.00027
Cl11 0.00005 -0.00078 -0.00069
Cl12 -0.00030 -0.00083 -0.00077
Cl13 -0.00167 0.00284 -0.00459
Cl14 -0.01013 -0.00795 -0.00058
Cl15 -0.00572 0.00269 -0.00158
Cl16 0.00110 0.00183 -0.00260
Cl17 -0.00120 -0.00025 0.00644
Cl18 0.00145 0.00100 0.00027
Cl19 -0.00011 0.00110 -0.00040
Cl20 0.11854 -0.01105 0.03034
Cl21 -0.00093 -0.00069 0.00002
Cl22 -0.00002 0.00045 -0.00065
Cl23 0.00056 0.00050 -0.00066
Cl24 0.00009 -0.00103 0.00021
Co1 0.00117 -0.00234 0.00011
Co2 -0.00100 0.00320 0.00007
Co3 0.00016 -0.00440 0.00036
Co4 -0.09393 0.01867 -0.03161
Rb1 0.00097 -0.00090 0.00069
Rb2 0.00092 0.00025 0.00020
Rb3 0.00054 0.00027 0.00128
Rb4 0.00107 0.00098 -0.00090
Cs1 0.00024 0.00242 -0.00012
Cs2 -0.00184 -0.00150 0.00096
Cs3 -0.00043 0.00029 -0.00050
Cs4 -0.00122 -0.00101 0.00084
Tl1 -0.00724 -0.00579 0.00477
Tl2 0.00198 -0.00285 -0.00029
Tl3 0.00468 -0.00033 0.00049
Tl4 -0.00151 0.00097 -0.00063

Cl20 moved by -0.00459 0.01428 -0.00002
Cl1 -0.00269 0.00216 -0.00067
Cl2 -0.00052 -0.00045 -0.00154
Cl3 0.00130 -0.00168 -0.00106
Cl4 0.00018 0.00085 -0.00003
Cl5 -0.00085 -0.00057 0.00149
Cl6 -0.00025 0.00176 0.00016
Cl7 0.00056 0.00281 0.00068
Cl8 0.00019 0.00043 0.00049
Cl9 -0.00057 -0.00058 -0.00091
Cl10 -0.00042 0.00188 0.00030
Cl11 0.00022 -0.00075 -0.00007
Cl12 0.00053 0.00136 -0.00024
Cl13 -0.00298 0.00038 -0.00429
Cl14 -0.00067 -0.00472 0.00041
Cl15 -0.00671 0.00164 -0.00131
Cl16 0.00026 0.00358 -0.00100
Cl17 -0.00078 -0.00122 0.00386
Cl18 0.00227 0.00224 0.00024
Cl19 -0.00012 0.00100 -0.00033
Cl20 0.04684 -0.02549 0.02148
Cl21 -0.00043 -0.00043 0.00010
Cl22 -0.00004 0.00017 -0.00198
Cl23 0.00011 0.00097 -0.00076
Cl24 0.00005 -0.00110 0.00017
Co1 0.00180 -0.00445 -0.00044
Co2 -0.00053 0.00349 0.00019
Co3 0.00076 -0.00357 -0.00092
Co4 -0.03995 0.01659 -0.01391
Rb1 0.00124 -0.00129 0.00084
Rb2 0.00013 0.00066 0.00069
Rb3 0.00048 0.00084 0.00032
Rb4 0.00057 0.00129 -0.00108
Cs1 -0.00020 0.00121 -0.00076
Cs2 -0.00027 0.00110 -0.00095
Cs3 -0.00009 0.00007 -0.00063
Cs4 -0.00147 -0.00161 0.00123
Tl1 -0.00082 0.00500 -0.00006
Tl2 0.00184 -0.00232 -0.00024
Tl3 0.00209 -0.00222 -0.00011
Tl4 -0.00105 0.00098 0.00064

Cl20 moved by 0.00459 -0.01428 0.00002
Cl1 0.00292 -0.00186 0.00612
Cl2 -0.00002 -0.00153 0.00077
Cl3 0.00065 -0.00113 -0.00028
Cl4 0.00024 0.00055 0.00001
Cl5 -0.00055 -0.00111 0.00146
Cl6 0.00032 0.00252 -0.00132
Cl7 -0.00177 0.00038 -0.00001
Cl8 0.00144 -0.00018 0.00188
Cl9 -0.00052 -0.00145 -0.00047
Cl10 0.00153 0.00433 0.00044
Cl11 -0.00060 -0.00027 -0.00080
Cl12 -0.00011 -0.00386 -0.00152
Cl13 0.00205 0.00036 0.00675
Cl14 -0.00291 0.00067 -0.00103
Cl15 0.00872 -0.00503 -0.00372
Cl16 0.00116 -0.00174 -0.00490
Cl17 -0.00049 0.00113 0.00033
Cl18 0.00178 0.00097 0.00031
Cl19 0.00061 0.00054 -0.00099
Cl20 -0.04530 0.02807 -0.02366
Cl21 0.00008 -0.00046 -0.00036
Cl22 -0.00034 0.00114 0.00012
Cl23 0.00050 -0.00051 -0.00058
Cl24 -0.00005 -0.00134 -0.00012
Co1 0.00118 -0.00191 -0.00020
Co2 -0.00096 0.00389 -0.00343
Co3 0.00102 -0.00374 0.00302
Co4 0.03762 -0.01106 0.01409
Rb1 0.00079 0.00137 0.00005
Rb2 -0.00014 -0.00029 0.00086
Rb3 0.00069 -0.00157 -0.00034
Rb4 -0.00078 0.00085 -0.00167
Cs1 0.00068 0.00189 -0.00019
Cs2 -0.00071 -0.00305 0.00210
Cs3 -0.00045 0.00112 0.00079
Cs4 -0.00040 -0.00095 -0.00022
Tl1 -0.00305 -0.00602 0.00459
Tl2 -0.00097 -0.00059 0.00041
Tl3 -0.00287 -0.00029 0.00082
Tl4 -0.00099 0.00015 0.00088

Cl20 moved by -0.00284 -0.00774 0.01253
Cl1 0.00295 -0.00162 0.00504
Cl2 -0.00010 -0.00159 0.00111
Cl3 0.00115 -0.00153 -0.00023
Cl4 0.00032 0.00075 0.00006
Cl5 -0.00097 -0.00120 0.00104
Cl6 -0.00031 0.00321 0.00035
Cl7 -0.00136 0.00055 -0.00026
Cl8 0.00144 -0.00027 0.00185
Cl9 -0.00047 -0.00157 -0.00039
Cl10 0.00002 0.00333 0.00006
Cl11 -0.00014 -0.00004 -0.00031
Cl12 -0.00033 -0.00352 -0.00148
Cl13 0.00466 -0.00154 0.00767
Cl14 -0.00368 -0.00112 -0.00291
Cl15 0.00367 -0.00252 -0.00418
Cl16 0.00108 0.00084 -0.00432
Cl17 -0.00348 0.00025 0.00972
Cl18 0.00160 0.00103 0.00019
Cl19 -0.00051 0.00119 -0.00023
Cl20 -0.00907 0.02331 -0.03381
Cl21 -0.00009 -0.00052 -0.00027
Cl22 -0.00062 -0.00034 0.00046
Cl23 0.00050 -0.00017 -0.00073
Cl24 0.00030 -0.00030 0.00065
Co1 0.00116 -0.00214 -0.00015
Co2 -0.00117 0.00411 -0.00298
Co3 0.00079 -0.00549 0.00123
Co4 0.01066 -0.00356 0.01092
Rb1 0.00076 0.00116 0.00025
Rb2 0.00030 -0.00006 0.00090
Rb3 0.00063 -0.00069 0.00161
Rb4 -0.00066 0.00071 -0.00172
Cs1 0.00044 0.00185 -0.00012
Cs2 -0.00174 -0.00403 0.00429
Cs3 -0.00018 0.00051 0.00018
Cs4 -0.00048 -0.00085 -0.00077
Tl1 -0.00537 -0.00809 0.00779
Tl2 0.00019 -0.00154 0.00069
Tl3 -0.00056 0.00029 0.00132
Tl4 -0.00132 0.00119 -0.00250

Cl20 moved by 0.00284 0.00774 -0.01253
Cl1 -0.00272 0.00192 0.00036
Cl2 -0.00044 -0.00038 -0.00188
Cl3 0.00081 -0.00127 -0.00111
Cl4 0.00010 0.00065 -0.00008
Cl5 -0.00042 -0.00048 0.00192
Cl6 0.00039 0.00105 -0.00152
Cl7 0.00013 0.00262 0.00093
Cl8 0.00019 0.00051 0.00052
Cl9 -0.00062 -0.00045 -0.00098
Cl10 0.00110 0.00287 0.00069
Cl11 -0.00025 -0.00098 -0.00056
Cl12 0.00074 0.00099 -0.00028
Cl13 -0.00567 0.00231 -0.00525
Cl14 0.00007 -0.00292 0.00229
Cl15 -0.00151 -0.00092 -0.00085
Cl16 0.00035 0.00111 -0.00154
Cl17 0.00210 -0.00031 -0.00532
Cl18 0.00245 0.00218 0.00036
Cl19 0.00096 0.00035 -0.00108
Cl20 0.00937 -0.02098 0.03096
Cl21 -0.00025 -0.00036 0.00000
Cl22 0.00024 0.00164 -0.00233
Cl23 0.00012 0.00063 -0.00062
Cl24 -0.00030 -0.00212 -0.00059
Co1 0.00182 -0.00422 -0.00049
Co2 -0.00033 0.00325 -0.00024
Co3 0.00101 -0.00181 0.00084
Co4 -0.01172 0.00924 -0.01007
Rb1 0.00127 -0.00108 0.00064
Rb2 -0.00031 0.00044 0.00066
Rb3 0.00056 -0.00001 -0.00158
Rb4 0.00046 0.00143 -0.00103
Cs1 0.00004 0.00125 -0.00083
Cs2 0.00090 0.00234 -0.00341
Cs3 -0.00036 0.00068 -0.00001
Cs4 -0.00139 -0.00170 0.00178
Tl1 0.00141 0.00676 -0.00314
Tl2 0.00069 -0.00138 -0.00052
Tl3 -0.00026 -0.00279 -0.00061
Tl4 -0.00073 -0.00005 0.00400

Cl21 moved by 0.01500 -0.00002 0.00001
Cl1 0.00024 0.00063 0.00270
Cl2 -0.00017 -0.00045 -0.00027
Cl3 0.00120 -0.00119 -0.00085
Cl4 0.00128 0.00054 -0.00041
Cl5 -0.00122 -0.00105 0.00148
Cl6 -0.00009 0.00219 -0.00025
Cl7 0.00348 -0.00136 0.00315
Cl8 0.00069 0.00012 0.00116
Cl9 -0.00045 -0.00108 -0.00040
Cl10 -0.00071 0.00490 0.00315
Cl11 -0.00004 -0.00056 -0.00253
Cl12 -0.00089 0.00183 -0.00239
Cl13 -0.00027 0.00025 0.00054
Cl14 -0.00193 -0.00247 -0.00038
Cl15 0.00531 -0.00262 -0.00656
Cl16 0.00078 0.00105 -0.00297
Cl17 0.00020 -0.00019 0.00250
Cl18 0.00182 0.00101 0.00024
Cl19 0.00056 -0.00024 0.00116
Cl20 0.00097 0.00091 -0.00097
Cl21 -0.02857 -0.00501 0.00038
Cl22 -0.00017 0.00048 -0.00086
Cl23 0.00104 0.00032 -0.00077
Cl24 0.00023 -0.00138 0.00018
Co1 0.00034 -0.00160 0.00048
Co2 -0.00086 0.00318 -0.00133
Co3 0.00150 -0.00363 0.00095
Co4 -0.00160 0.00466 0.00099
Rb1 0.00095 -0.00022 0.00076
Rb2 0.00116 -0.00139 0.00064
Rb3 0.00889 0.00132 -0.00008
Rb4 -0.00005 0.00108 -0.00149
Cs1 0.00042 0.00165 -0.00035
Cs2 -0.00071 -0.00121 0.00017
Cs3 0.00596 0.00335 0.00053
Cs4 -0.00015 -0.00200 0.00022
Tl1 -0.00220 -0.00050 0.00214
Tl2 0.00031 -0.00167 -0.00006
Tl3 0.00427 -0.00060 -0.00067
Tl4 -0.00152 0.00094 0.00007

Cl21 moved by -0.01500 0.00002 -0.00001
Cl1 -0.00008 -0.00028 0.00265
Cl2 -0.00038 -0.00152 -0.00051
Cl3 0.00075 -0.00162 -0.00048
Cl4 -0.00085 0.00088 0.00039
Cl5 -0.00017 -0.00062 0.00144
Cl6 0.00016 0.00208 -0.00091
Cl7 -0.00475 0.00457 -0.00255
Cl8 0.00093 0.00013 0.00120
Cl9 -0.00065 -0.00094 -0.00098
Cl10 0.00187 0.00137 -0.00235
Cl11 -0.00035 -0.00046 0.00168
Cl12 0.00127 -0.00440 0.00064
Cl13 -0.00067 0.00053 0.00191
Cl14 -0.00172 -0.00165 -0.00023
Cl15 -0.00319 -0.00078 0.00147
Cl16 0.00065 0.00087 -0.00288
Cl17 -0.00150 0.00008 0.00174
Cl18 0.00223 0.00220 0.00031
Cl19 -0.00008 0.00177 -0.00246
Cl20 -0.00056 0.00095 -0.00148
Cl21 0.02849 0.00421 -0.00109
Cl22 -0.00020 0.00082 -0.00101
Cl23 -0.00042 0.00015 -0.00058
Cl24 -0.00023 -0.00106 -0.00012
Co1 0.00265 -0.00477 -0.00111
Co2 -0.00063 0.00419 -0.00189
Co3 0.00028 -0.00367 0.00111
Co4 0.00042 0.00119 -0.00035
Rb1 0.00108 0.00029 0.00013
Rb2 -0.00118 0.00177 0.00092
Rb3 -0.00833 -0.00221 0.00010
Rb4 -0.00014 0.00106 -0.00128
Cs1 0.00005 0.00146 -0.00062
Cs2 -0.00033 -0.00077 0.00106
Cs3 -0.00612 -0.00197 -0.00029
Cs4 -0.00172 -0.00058 0.00081
Tl1 -0.00153 -0.00016 0.00218
Tl2 0.00056 -0.00125 0.00022
Tl3 -0.00509 -0.00205 0.00179
Tl4 -0.00052 0.00022 0.00141

Cl21 moved by -0.00459 0.01428 -0.00002
Cl1 0.00073 0.00068 0.00275
Cl2 0.00008 -0.00063 -0.00032
Cl3 0.00110 -0.00138 -0.00081
Cl4 -0.00012 0.00060 0.00035
Cl5 -0.00073 -0.00192 0.00243
Cl6 0.00010 0.00182 -0.00046
Cl7 -0.00462 0.00291 -0.00205
Cl8 0.00102 0.00053 0.00090
Cl9 -0.00071 -0.00083 -0.00110
Cl10 0.00204 0.00342 0.00497
Cl11 -0.00004 -0.00103 -0.00041
Cl12 0.00355 0.00794 -0.00537
Cl13 -0.00068 0.00035 0.00178
Cl14 -0.00217 -0.00189 -0.00003
Cl15 -0.00017 -0.00270 -0.00116
Cl16 0.00094 0.00122 -0.00349
Cl17 -0.00114 0.00019 0.00181
Cl18 0.00195 0.00284 0.00031
Cl19 -0.00126 0.00206 -0.00379
Cl20 0.00022 0.00103 -0.00128
Cl21 0.00403 -0.03157 0.01881
Cl22 -0.00021 0.00151 -0.00099
Cl23 0.00022 0.00057 -0.00079
Cl24 -0.00011 -0.00141 -0.00010
Co1 0.00214 -0.00445 -0.00076
Co2 -0.00119 0.00308 -0.00129
Co3 0.00088 -0.00306 0.00210
Co4 -0.00011 0.00294 -0.00008
Rb1 0.00088 0.00011 0.00090
Rb2 -0.00161 0.00512 0.00129
Rb3 -0.00068 0.00011 -0.00019
Rb4 0.00002 0.00108 -0.00173
Cs1 0.00047 0.00110 0.00024
Cs2 -0.00066 -0.00076 0.00072
Cs3 0.00081 0.00198 0.00000
Cs4 -0.00178 0.00363 0.00143
Tl1 -0.00204 -0.00142 0.00206
Tl2 0.00034 -0.00210 0.00003
Tl3 -0.00117 0.00829 -0.01827
Tl4 -0.00034 0.00005 0.00158

Cl21 moved by 0.00459 -0.01428 0.00002
Cl1 -0.00057 -0.00034 0.00260
Cl2 -0.00063 -0.00134 -0.00046
Cl3 0.00085 -0.00143 -0.00052
Cl4 0.00053 0.00081 -0.00037
Cl5 -0.00067 0.00024 0.00049
Cl6 -0.00003 0.00246 -0.00070
Cl7 0.00335 0.00026 0.00267
Cl8 0.00060 -0.00029 0.00147
Cl9 -0.00038 -0.00119 -0.00027
Cl10 -0.00092 0.00287 -0.00423
Cl11 -0.00034 0.00002 -0.00047
Cl12 -0.00307 -0.01033 0.00351
Cl13 -0.00026 0.00043 0.00068
Cl14 -0.00148 -0.00221 -0.00059
Cl15 0.00221 -0.00067 -0.00384
Cl16 0.00048 0.00070 -0.00237
Cl17 -0.00014 -0.00028 0.00242
Cl18 0.00209 0.00036 0.00023
Cl19 0.00176 -0.00055 0.00255
Cl20 0.00020 0.00083 -0.00117
Cl21 -0.00457 0.03097 -0.01905
Cl22 -0.00016 -0.00020 -0.00088
Cl23 0.00040 -0.00010 -0.00056
Cl24 0.00011 -0.00102 0.00016
Co1 0.00085 -0.00190 0.00013
Co2 -0.00029 0.00430 -0.00194
Co3 0.00091 -0.00425 -0.00003
Co4 -0.00108 0.00288 0.00071
Rb1 0.00115 -0.00003 -0.00002
Rb2 0.00175 -0.00522 0.00024
Rb3 0.00190 -0.00084 0.00017
Rb4 -0.00021 0.00105 -0.00103
Cs1 0.00001 0.00201 -0.00120
Cs2 -0.00038 -0.00122 0.00050
Cs3 -0.00137 -0.00082 0.00017
Cs4 -0.00016 -0.00588 -0.00026
Tl1 -0.00169 0.00074 0.00226
Tl2 0.00053 -0.00082 0.00013
Tl3 0.00045 -0.01107 0.01895
Tl4 -0.00172 0.00109 -0.00009

Cl21 moved by -0.00284 -0.00774 0.01253
Cl1 -0.00062 -0.00054 0.00193
Cl2 -0.00045 -0.00118 -0.00050
Cl3 0.00073 -0.00171 -0.00044
Cl4 0.00000 0.00128 -0.00086
Cl5 -0.00054 0.00039 -0.00288
Cl6 0.00094 0.00319 0.00041
Cl7 0.00424 -0.00041 0.00091
Cl8 0.00060 -0.00037 0.00142
Cl9 -0.00024 -0.00120 0.00057
Cl10 0.00349 0.01180 0.00655
Cl11 -0.00274 0.00013 0.00604
Cl12 -0.00363 -0.01657 0.00249
Cl13 -0.00060 0.00059 0.00225
Cl14 -0.00181 -0.00155 -0.00045
Cl15 -0.00442 0.00009 0.00036
Cl16 0.00076 0.00053 -0.00121
Cl17 -0.00040 -0.00055 0.00154
Cl18 0.00204 0.00079 -0.00012
Cl19 0.00431 -0.00268 0.00501
Cl20 -0.00020 0.00104 -0.00136
Cl21 0.00834 0.03430 -0.09200
Cl22 0.00011 0.00018 -0.00083
Cl23 0.00022 0.00013 -0.00100
Cl24 0.00013 -0.00105 0.00037
Co1 0.00132 -0.00233 0.00150
Co2 -0.00037 0.00445 -0.00142
Co3 -0.00017 -0.00418 -0.00309
Co4 -0.00001 0.00107 -0.00079
Rb1 0.00133 0.00063 -0.00094
Rb2 0.00008 0.00029 0.00211
Rb3 -0.00028 -0.00084 0.00115
Rb4 0.00019 0.00090 -0.00232
Cs1 0.00001 0.00226 -0.00207
Cs2 -0.00084 -0.00087 -0.00039
Cs3 -0.00357 -0.00184 0.00098
Cs4 -0.00088 -0.00426 0.00099
Tl1 -0.00145 0.00092 0.00255
Tl2 0.00004 -0.00205 -0.00004
Tl3 -0.00252 -0.02222 0.07352
Tl4 -0.00314 0.00147 0.00007

Cl21 moved by 0.00284 0.00774 -0.01253
Cl1 0.00078 0.00088 0.00344
Cl2 -0.00010 -0.00080 -0.00028
Cl3 0.00122 -0.00110 -0.00089
Cl4 0.00042 0.00013 0.00085
Cl5 -0.00086 -0.00212 0.00604
Cl6 -0.00086 0.00109 -0.00158
Cl7 -0.00556 0.00361 -0.00024
Cl8 0.00102 0.00062 0.00095
Cl9 -0.00085 -0.00083 -0.00195
Cl10 -0.00244 -0.00580 -0.00588
Cl11 0.00226 -0.00111 -0.00677
Cl12 0.00418 0.01456 -0.00429
Cl13 -0.00034 0.00020 0.00020
Cl14 -0.00184 -0.00256 -0.00017
Cl15 0.00663 -0.00352 -0.00543
Cl16 0.00066 0.00140 -0.00465
Cl17 -0.00089 0.00046 0.00270
Cl18 0.00201 0.00242 0.00068
Cl19 -0.00372 0.00412 -0.00617
Cl20 0.00061 0.00082 -0.00110
Cl21 -0.00870 -0.03637 0.09667
Cl22 -0.00048 0.00111 -0.00104
Cl23 0.00039 0.00033 -0.00034
Cl24 -0.00014 -0.00138 -0.00031
Co1 0.00165 -0.00403 -0.00216
Co2 -0.00112 0.00293 -0.00181
Co3 0.00194 -0.00312 0.00516
Co4 -0.00117 0.00477 0.00144
Rb1 0.00071 -0.00055 0.00183
Rb2 -0.00007 0.00003 -0.00058
Rb3 0.00138 0.00010 -0.00118
Rb4 -0.00038 0.00122 -0.00042
Cs1 0.00048 0.00085 0.00112
Cs2 -0.00020 -0.00112 0.00163
Cs3 0.00306 0.00304 -0.00079
Cs4 -0.00100 0.00170 0.00005
Tl1 -0.00228 -0.00161 0.00176
Tl2 0.00084 -0.00085 0.00019
Tl3 0.00165 0.02078 -0.07810
Tl4 0.00107 -0.00032 0.00145

Cl22 moved by 0.01500 -0.00002 0.00001
Cl1 0.00049 0.00012 0.00252
Cl2 0.00195 -0.00247 -0.00059
Cl3 0.00735 -0.00035 -0.00070
Cl4 0.00049 0.00089 0.00016
Cl5 -0.00047 -0.00085 0.00161
Cl6 -0.00028 0.00162 -0.00080
Cl7 -0.00044 0.00169 0.00056
Cl8 0.00584 0.00022 0.00166
Cl9 -0.00149 0.00044 0.00374
Cl10 0.00076 0.00306 0.00062
Cl11 0.00027 -0.00026 -0.00049
Cl12 0.00014 -0.00127 -0.00070
Cl13 -0.00005 0.00151 -0.00041
Cl14 -0.00209 -0.00189 -0.00046
Cl15 0.00091 -0.00158 -0.00288
Cl16 0.00090 0.00081 -0.00369
Cl17 -0.00174 0.00345 -0.00208
Cl18 0.00253 0.00210 0.00086
Cl19 0.00207 -0.00408 -0.00234
Cl20 0.00005 0.00103 -0.00171
Cl21 -0.00015 -0.00046 0.00021
Cl22 -0.02478 -0.02459 -0.00965
Cl23 0.00025 0.00026 -0.00026
Cl24 -0.00091 -0.00274 -0.00037
Co1 0.00101 -0.00364 -0.00082
Co2 -0.00380 0.00518 -0.00118
Co3 0.00024 -0.00278 0.00219
Co4 -0.00018 0.00278 0.00162
Rb1 0.00071 0.00039 0.00197
Rb2 0.00044 0.00043 0.00033
Rb3 0.00010 -0.00087 0.00017
Rb4 -0.00050 0.00097 -0.00136
Cs1 -0.00007 0.00118 -0.00093
Cs2 0.00160 -0.00179 0.00299
Cs3 -0.00002 0.00051 -0.00004
Cs4 -0.00113 -0.00122 0.00059
Tl1 -0.00153 0.00001 0.00281
Tl2 0.00046 -0.00188 -0.00016
Tl3 -0.00053 -0.00123 -0.00019
Tl4 0.01160 0.02528 0.00720

Cl22 moved by -0.01500 0.00002 -0.00001
Cl1 -0.00034 0.00022 0.00283
Cl2 -0.00246 0.00045 -0.00020
Cl3 -0.00527 -0.00241 -0.00063
Cl4 -0.00007 0.00051 -0.00018
Cl5 -0.00093 -0.00083 0.00135
Cl6 0.00036 0.00265 -0.00036
Cl7 -0.00079 0.00148 0.00010
Cl8 -0.00437 0.00001 0.00069
Cl9 0.00037 -0.00249 -0.00516
Cl10 0.00035 0.00315 0.00012
Cl11 -0.00065 -0.00076 -0.00038
Cl12 0.00028 -0.00122 -0.00105
Cl13 -0.00089 -0.00074 0.00289
Cl14 -0.00156 -0.00222 -0.00015
Cl15 0.00117 -0.00182 -0.00213
Cl16 0.00053 0.00111 -0.00216
Cl17 0.00041 -0.00358 0.00634
Cl18 0.00152 0.00111 -0.00032
Cl19 -0.00159 0.00567 0.00104
Cl20 0.00037 0.00082 -0.00074
Cl21 -0.00019 -0.00042 -0.00048
Cl22 0.02468 0.02551 0.00764
Cl23 0.00037 0.00021 -0.00109
Cl24 0.00090 0.00031 0.00043
Co1 0.00198 -0.00272 0.00019
Co2 0.00232 0.00220 -0.00202
Co3 0.00155 -0.00451 -0.00011
Co4 -0.00101 0.00305 -0.00099
Rb1 0.00130 -0.00032 -0.00107
Rb2 -0.00051 -0.00002 0.00116
Rb3 0.00106 0.00014 -0.00019
Rb4 0.00030 0.00117 -0.00139
Cs1 0.00056 0.00193 -0.00003
Cs2 -0.00261 -0.00025 -0.00168
Cs3 -0.00052 0.00068 0.00021
Cs4 -0.00075 -0.00131 0.00045
Tl1 -0.00218 -0.00068 0.00149
Tl2 0.00042 -0.00102 0.00033
Tl3 -0.00025 -0.00131 0.00089
Tl4 -0.01385 -0.02377 -0.00561

Cl22 moved by -0.00459 0.01428 -0.00002
Cl1 -0.00026 -0.00024 0.00303
Cl2 -0.00359 -0.00026 0.00003
Cl3 0.00370 -0.00315 -0.00104
Cl4 0.00087 0.00117 0.00040
Cl5 -0.00097 -0.00105 0.00133
Cl6 0.00029 0.00397 -0.00076
Cl7 -0.00032 0.00131 0.00042
Cl8 0.00148 -0.00088 0.00126
Cl9 0.00159 0.00007 0.00924
Cl10 0.00031 0.00323 -0.00002
Cl11 -0.00110 0.00077 -0.00077
Cl12 0.00011 -0.00078 -0.00035
Cl13 0.00071 0.00192 -0.00168
Cl14 -0.00160 -0.00196 -0.00069
Cl15 0.00069 -0.00159 -0.00329
Cl16 0.00043 0.00121 -0.00173
Cl17 0.00319 0.00876 -0.00995
Cl18 0.00291 0.00187 0.00138
Cl19 -0.00780 0.01058 0.00298
Cl20 0.00045 0.00047 -0.00243
Cl21 -0.00034 0.00037 -0.00032
Cl22 -0.01723 -0.08461 -0.01145
Cl23 0.00020 0.00031 0.00037
Cl24 -0.00122 -0.00501 -0.00073
Co1 0.00057 -0.00348 -0.00157
Co2 -0.00038 0.00629 -0.00184
Co3 0.00198 -0.00711 -0.00106
Co4 -0.00048 0.00262 0.00310
Rb1 0.00116 0.00172 0.00080
Rb2 -0.00082 0.00272 -0.00013
Rb3 -0.00037 -0.00090 0.00010
Rb4 -0.00022 0.00066 -0.00109
Cs1 -0.00025 0.00134 -0.00094
Cs2 -0.00104 0.00035 0.00064
Cs3 0.00008 -0.00115 -0.00022
Cs4 -0.00046 0.00402 0.00195
Tl1 -0.00138 0.00191 0.00097
Tl2 0.00048 -0.00250 -0.00084
Tl3 -0.00017 -0.00182 0.00074
Tl4 0.01882 0.05884 0.01413

Cl22 moved by 0.00459 -0.01428 0.00002
Cl1 0.00042 0.00058 0.00234
Cl2 0.00312 -0.00171 -0.00082
Cl3 -0.00178 0.00032 -0.00030
Cl4 -0.00046 0.00024 -0.00041
Cl5 -0.00043 -0.00063 0.00162
Cl6 -0.00020 0.00029 -0.00039
Cl7 -0.00091 0.00187 0.00024
Cl8 0.00019 0.00113 0.00111
Cl9 -0.00267 -0.00213 -0.01052
Cl10 0.00081 0.00298 0.00076
Cl11 0.00071 -0.00180 -0.00010
Cl12 0.00032 -0.00172 -0.00142
Cl13 -0.00167 -0.00115 0.00416
Cl14 -0.00205 -0.00216 0.00008
Cl15 0.00138 -0.00180 -0.00173
Cl16 0.00100 0.00071 -0.00411
Cl17 -0.00439 -0.00873 0.01393
Cl18 0.00114 0.00135 -0.00084
Cl19 0.00805 -0.00877 -0.00421
Cl20 -0.00003 0.00138 -0.00003
Cl21 0.00000 -0.00126 0.00004
Cl22 0.01548 0.08321 0.00885
Cl23 0.00041 0.00016 -0.00172
Cl24 0.00118 0.00243 0.00076
Co1 0.00243 -0.00290 0.00094
Co2 -0.00113 0.00105 -0.00140
Co3 -0.00019 -0.00019 0.00311
Co4 -0.00070 0.00322 -0.00247
Rb1 0.00085 -0.00165 0.00012
Rb2 0.00074 -0.00229 0.00159
Rb3 0.00153 0.00019 -0.00013
Rb4 0.00003 0.00147 -0.00166
Cs1 0.00073 0.00177 -0.00001
Cs2 0.00006 -0.00239 0.00067
Cs3 -0.00063 0.00234 0.00038
Cs4 -0.00148 -0.00703 -0.00104
Tl1 -0.00234 -0.00258 0.00333
Tl2 0.00040 -0.00041 0.00099
Tl3 -0.00062 -0.00072 -0.00002
Tl4 -0.01926 -0.05470 -0.01172

Cl22 moved by -0.00284 -0.00774 0.01253
Cl1 -0.00030 0.00039 0.00247
Cl2 0.00024 -0.00069 -0.00098
Cl3 -0.00151 -0.00099 -0.00132
Cl4 -0.00013 0.00043 -0.00017
Cl5 -0.00051 -0.00077 0.00176
Cl6 -0.00004 0.00126 -0.00057
Cl7 -0.00064 0.00170 0.00063
Cl8 -0.00093 0.00056 0.00062
Cl9 0.00080 0.00273 0.00091
Cl10 0.00088 0.00288 0.00083
Cl11 0.00001 -0.00106 -0.00035
Cl12 0.00037 -0.00119 -0.00093
Cl13 -0.00194 -0.00208 0.00419
Cl14 -0.00170 -0.00242 0.00044
Cl15 0.00132 -0.00198 -0.00173
Cl16 0.00038 0.00121 -0.00228
Cl17 -0.00428 -0.01142 0.01157
Cl18 0.00202 0.00195 0.00008
Cl19 0.00241 -0.00105 -0.00235
Cl20 -0.00011 0.00014 0.00032
Cl21 -0.00002 -0.00090 -0.00006
Cl22 0.01015 0.04358 -0.01032
Cl23 0.00025 0.00027 -0.00069
Cl24 0.00064 0.00058 -0.00035
Co1 0.00171 -0.00331 -0.00021
Co2 0.00002 0.00224 -0.00120
Co3 0.00078 -0.00231 0.00122
Co4 -0.00088 0.00360 -0.00238
Rb1 0.00225 -0.00093 -0.00060
Rb2 -0.00002 -0.00115 0.00182
Rb3 0.00149 0.00022 -0.00002
Rb4 0.00007 0.00135 -0.00141
Cs1 0.00005 0.00134 -0.00039
Cs2 0.00053 -0.00206 0.00266
Cs3 -0.00054 0.00173 0.00035
Cs4 -0.00105 -0.00328 -0.00002
Tl1 -0.00081 -0.00122 0.00069
Tl2 0.00077 -0.00175 -0.00020
Tl3 -0.00093 -0.00104 -0.00035
Tl4 -0.01084 -0.02659 -0.00169

Cl22 moved by 0.00284 0.00774 -0.01253
Cl1 0.00046 -0.00004 0.00290
Cl2 -0.00080 -0.00126 0.00020
Cl3 0.00343 -0.00182 0.00000
Cl4 0.00054 0.00098 0.00015
Cl5 -0.00089 -0.00090 0.00119
Cl6 0.00011 0.00300 -0.00059
Cl7 -0.00060 0.00149 0.00004
Cl8 0.00255 -0.00031 0.00173
Cl9 -0.00188 -0.00472 -0.00236
Cl10 0.00024 0.00333 -0.00009
Cl11 -0.00039 0.00003 -0.00053
Cl12 0.00005 -0.00130 -0.00083
Cl13 0.00096 0.00279 -0.00167
Cl14 -0.00195 -0.00170 -0.00105
Cl15 0.00075 -0.00141 -0.00328
Cl16 0.00105 0.00071 -0.00359
Cl17 0.00309 0.01164 -0.00752
Cl18 0.00204 0.00126 0.00047
Cl19 -0.00191 0.00253 0.00102
Cl20 0.00053 0.00172 -0.00277
Cl21 -0.00032 0.00002 -0.00021
Cl22 -0.01074 -0.04277 0.00815
Cl23 0.00036 0.00020 -0.00066
Cl24 -0.00064 -0.00301 0.00042
Co1 0.00128 -0.00306 -0.00042
Co2 -0.00150 0.00512 -0.00203
Co3 0.00100 -0.00497 0.00088
Co4 -0.00031 0.00223 0.00301
Rb1 -0.00023 0.00099 0.00151
Rb2 -0.00006 0.00158 -0.00034
Rb3 -0.00034 -0.00094 -0.00001
Rb4 -0.00026 0.00078 -0.00134
Cs1 0.00043 0.00177 -0.00056
Cs2 -0.00146 -0.00002 -0.00128
Cs3 0.00000 -0.00055 -0.00019
Cs4 -0.00083 0.00068 0.00102
Tl1 -0.00290 0.00056 0.00360
Tl2 0.00010 -0.00115 0.00037
Tl3 0.00015 -0.00150 0.00105
Tl4 0.00890 0.02804 0.00361

Cl23 moved by 0.01500 -0.00002 0.00001
Cl1 -0.00034 -0.00065 0.00238
Cl2 -0.00031 -0.00148 -0.00144
Cl3 0.00130 -0.00174 -0.00090
Cl4 0.00108 -0.00180 0.00577
Cl5 0.00001 -0.00062 0.00137
Cl6 -0.00013 0.00186 -0.00084
Cl7 0.00623 -0.00304 -0.00085
Cl8 0.00053 0.00041 0.00146
Cl9 0.00000 -0.00076 -0.00481
Cl10 0.00101 0.00286 0.00029
Cl11 0.00056 -0.00075 0.00023
Cl12 0.00398 0.00053 -0.00065
Cl13 -0.00050 0.00066 0.00161
Cl14 -0.00121 -0.00148 -0.00033
Cl15 0.00185 -0.00018 -0.00216
Cl16 0.00258 -0.00243 0.00107
Cl17 -0.00072 -0.00001 0.00186
Cl18 0.01008 0.00734 0.00137
Cl19 -0.00026 0.00100 -0.00030
Cl20 -0.00004 0.00064 -0.00123
Cl21 0.00056 -0.00030 0.00002
Cl22 -0.00024 0.00052 -0.00109
Cl23 -0.11917 0.01403 -0.03669
Cl24 -0.00019 -0.00111 -0.00022
Co1 0.09685 -0.02005 0.03467
Co2 0.00000 0.00444 -0.00094
Co3 0.00113 -0.00317 -0.00071
Co4 -0.00027 0.00206 -0.00011
Rb1 0.00092 -0.00067 -0.00104
Rb2 0.00006 -0.00070 0.00045
Rb3 0.00060 0.00059 -0.00024
Rb4 0.00021 0.00078 -0.00173
Cs1 -0.00073 0.00146 0.00009
Cs2 -0.00037 -0.00070 0.00115
Cs3 0.00099 0.00085 0.00005
Cs4 -0.00222 -0.00113 -0.00004
Tl1 -0.00339 0.00110 0.00251
Tl2 0.00556 0.00361 -0.00228
Tl3 -0.00540 -0.00214 0.00026
Tl4 -0.00057 0.00018 0.00203

Cl23 moved by -0.01500 0.00002 -0.00001
Cl1 0.00052 0.00098 0.00297
Cl2 -0.00024 -0.00048 0.00068
Cl3 0.00066 -0.00106 -0.00044
Cl4 -0.00070 0.00321 -0.00581
Cl5 -0.00141 -0.00106 0.00157
Cl6 0.00022 0.00240 -0.00032
Cl7 -0.00743 0.00619 0.00153
Cl8 0.00109 -0.00017 0.00091
Cl9 -0.00109 -0.00126 0.00341
Cl10 0.00010 0.00333 0.00045
Cl11 -0.00095 -0.00026 -0.00110
Cl12 -0.00368 -0.00306 -0.00111
Cl13 -0.00043 0.00013 0.00084
Cl14 -0.00245 -0.00263 -0.00029
Cl15 0.00024 -0.00323 -0.00286
Cl16 -0.00117 0.00442 -0.00701
Cl17 -0.00056 -0.00008 0.00239
Cl18 -0.00591 -0.00406 -0.00077
Cl19 0.00072 0.00053 -0.00101
Cl20 0.00046 0.00120 -0.00122
Cl21 -0.00090 -0.00058 -0.00028
Cl22 -0.00013 0.00078 -0.00078
Cl23 0.11375 -0.01221 0.03259
Cl24 0.00018 -0.00132 0.00029
Co1 -0.08773 0.01226 -0.03245
Co2 -0.00150 0.00293 -0.00227
Co3 0.00065 -0.00412 0.00281
Co4 -0.00092 0.00378 0.00075
Rb1 0.00108 0.00074 0.00191
Rb2 -0.00006 0.00108 0.00110
Rb3 0.00056 -0.00131 0.00022
Rb4 -0.00041 0.00136 -0.00102
Cs1 0.00122 0.00164 -0.00104
Cs2 -0.00066 -0.00130 0.00008
Cs3 -0.00155 0.00031 0.00014
Cs4 0.00035 -0.00144 0.00106
Tl1 -0.00033 -0.00180 0.00180
Tl2 -0.00472 -0.00643 0.00240
Tl3 0.00462 -0.00036 0.00046
Tl4 -0.00148 0.00097 -0.00056

Cl23 moved by -0.00459 0.01428 -0.00002
Cl1 -0.00028 0.00274 0.00454
Cl2 -0.00053 -0.00137 0.00036
Cl3 0.00058 -0.00115 -0.00035
Cl4 -0.00227 0.00091 -0.00592
Cl5 -0.00090 -0.00071 0.00159
Cl6 -0.00024 0.00268 -0.00174
Cl7 -0.00815 0.00509 0.00177
Cl8 0.00123 -0.00016 0.00154
Cl9 -0.00070 -0.00214 0.00104
Cl10 0.00100 0.00586 0.00111
Cl11 -0.00085 -0.00023 -0.00113
Cl12 -0.00081 -0.00254 -0.00095
Cl13 -0.00052 0.00053 0.00119
Cl14 -0.00162 -0.00144 -0.00037
Cl15 0.00243 -0.00035 -0.00212
Cl16 -0.00224 0.00327 -0.00675
Cl17 -0.00069 0.00038 0.00195
Cl18 0.00306 -0.00103 0.00088
Cl19 0.00059 0.00050 -0.00104
Cl20 0.00004 0.00168 -0.00134
Cl21 -0.00031 -0.00012 -0.00004
Cl22 -0.00014 0.00077 -0.00080
Cl23 0.04786 -0.02628 0.02319
Cl24 0.00012 -0.00167 -0.00096
Co1 -0.03855 0.01125 -0.01568
Co2 -0.00086 0.00374 -0.00361
Co3 0.00106 -0.00381 0.00290
Co4 -0.00028 0.00167 0.00025
Rb1 0.00086 0.00118 0.00068
Rb2 -0.00043 -0.00004 0.00052
Rb3 0.00086 -0.00172 0.00036
Rb4 -0.00059 0.00092 -0.00069
Cs1 0.00038 0.00209 -0.00060
Cs2 -0.00031 -0.00152 -0.00007
Cs3 -0.00028 0.00235 -0.00099
Cs4 -0.00025 -0.00102 0.00080
Tl1 -0.00043 -0.00132 0.00186
Tl2 0.00140 0.00270 -0.00167
Tl3 0.00182 -0.00259 -0.00028
Tl4 -0.00102 0.00092 0.00060

Cl23 moved by 0.00459 -0.01428 0.00002
Cl1 0.00044 -0.00231 0.00087
Cl2 -0.00001 -0.00061 -0.00114
Cl3 0.00137 -0.00166 -0.00098
Cl4 0.00267 0.00055 0.00591
Cl5 -0.00050 -0.00096 0.00136
Cl6 0.00031 0.00159 0.00057
Cl7 0.00698 -0.00191 -0.00110
Cl8 0.00040 0.00040 0.00083
Cl9 -0.00040 0.00012 -0.00238
Cl10 0.00012 0.00036 -0.00036
Cl11 0.00046 -0.00079 0.00025
Cl12 0.00124 0.00005 -0.00080
Cl13 -0.00042 0.00026 0.00126
Cl14 -0.00202 -0.00267 -0.00025
Cl15 -0.00038 -0.00306 -0.00290
Cl16 0.00359 -0.00129 0.00079
Cl17 -0.00060 -0.00048 0.00229
Cl18 0.00093 0.00418 -0.00033
Cl19 -0.00011 0.00103 -0.00027
Cl20 0.00038 0.00018 -0.00112
Cl21 -0.00003 -0.00076 -0.00021
Cl22 -0.00023 0.00054 -0.00107
Cl23 -0.04840 0.02605 -0.02489
Cl24 -0.00012 -0.00078 0.00100
Co1 0.04272 -0.01730 0.01556
Co2 -0.00063 0.00364 0.00037
Co3 0.00072 -0.00348 -0.00080
Co4 -0.00090 0.00416 0.00040
Rb1 0.00116 -0.00110 0.00019
Rb2 0.00041 0.00043 0.00102
Rb3 0.00030 0.00099 -0.00039
Rb4 0.00039 0.00121 -0.00204
Cs1 0.00010 0.00102 -0.00036
Cs2 -0.00072 -0.00047 0.00131
Cs3 -0.00031 -0.00120 0.00122
Cs4 -0.00162 -0.00155 0.00023
Tl1 -0.00328 0.00065 0.00245
Tl2 -0.00039 -0.00531 0.00165
Tl3 -0.00262 0.00003 0.00099
Tl4 -0.00102 0.00025 0.00088

Cl23 moved by -0.00284 -0.00774 0.01253
Cl1 0.00042 0.00003 0.00135
Cl2 -0.00061 0.00008 0.00054
Cl3 0.00024 -0.00097 -0.00025
Cl4 0.00542 -0.00163 0.00704
Cl5 -0.00065 -0.00101 0.00152
Cl6 0.00024 0.00153 0.00091
Cl7 0.00181 0.00079 -0.00136
Cl8 0.00088 0.00063 0.00130
Cl9 -0.00321 -0.00095 0.00702
Cl10 -0.00005 0.00061 -0.00034
Cl11 0.00046 -0.00087 0.00022
Cl12 -0.00033 -0.00107 -0.00125
Cl13 -0.00034 0.00044 0.00132
Cl14 -0.00224 -0.00257 -0.00040
Cl15 0.00016 -0.00277 -0.00310
Cl16 0.00364 -0.00108 -0.00027
Cl17 -0.00057 -0.00059 0.00237
Cl18 0.00071 0.00264 -0.00224
Cl19 0.00043 0.00063 -0.00024
Cl20 0.00038 0.00054 -0.00127
Cl21 -0.00044 -0.00079 -0.00066
Cl22 0.00016 0.00165 -0.00026
Cl23 -0.01322 0.02130 -0.03323
Cl24 -0.00046 -0.00235 0.00129
Co1 0.01571 -0.01004 0.01142
Co2 -0.00085 0.00181 -0.00141
Co3 0.00054 -0.00324 -0.00034
Co4 -0.00090 0.00392 0.00042
Rb1 0.00091 -0.00042 0.00165
Rb2 0.00015 0.00039 0.00105
Rb3 0.00029 0.00078 -0.00018
Rb4 0.00028 0.00131 -0.00257
Cs1 0.00056 0.00126 -0.00030
Cs2 -0.00044 -0.00109 0.00069
Cs3 -0.00130 -0.00195 0.00325
Cs4 -0.00149 -0.00168 0.00020
Tl1 -0.00213 -0.00036 0.00273
Tl2 -0.00248 -0.00676 0.00455
Tl3 -0.00036 0.00049 0.00134
Tl4 -0.00130 0.00134 -0.00251

Cl23 moved by 0.00284 0.00774 -0.01253
Cl1 -0.00026 0.00030 0.00401
Cl2 0.00006 -0.00204 -0.00131
Cl3 0.00172 -0.00184 -0.00109
Cl4 -0.00492 0.00304 -0.00701
Cl5 -0.00075 -0.00066 0.00144
Cl6 -0.00017 0.00274 -0.00207
Cl7 -0.00311 0.00243 0.00204
Cl8 0.00075 -0.00039 0.00106
Cl9 0.00221 -0.00110 -0.00858
Cl10 0.00117 0.00564 0.00109
Cl11 -0.00086 -0.00015 -0.00109
Cl12 0.00075 -0.00141 -0.00051
Cl13 -0.00060 0.00035 0.00113
Cl14 -0.00141 -0.00154 -0.00021
Cl15 0.00192 -0.00062 -0.00192
Cl16 -0.00229 0.00306 -0.00563
Cl17 -0.00071 0.00049 0.00187
Cl18 0.00329 0.00051 0.00280
Cl19 0.00004 0.00090 -0.00107
Cl20 0.00004 0.00132 -0.00118
Cl21 0.00009 -0.00008 0.00039
Cl22 -0.00054 -0.00037 -0.00162
Cl23 0.01387 -0.02128 0.03230
Cl24 0.00046 -0.00009 -0.00124
Co1 -0.01277 0.00383 -0.01228
Co2 -0.00065 0.00556 -0.00181
Co3 0.00126 -0.00404 0.00242
Co4 -0.00029 0.00190 0.00022
Rb1 0.00109 0.00047 -0.00081
Rb2 -0.00015 0.00000 0.00050
Rb3 0.00087 -0.00151 0.00016
Rb4 -0.00049 0.00081 -0.00017
Cs1 -0.00008 0.00185 -0.00067
Cs2 -0.00059 -0.00091 0.00053
Cs3 0.00059 0.00288 -0.00278
Cs4 -0.00038 -0.00089 0.00084
Tl1 -0.00160 -0.00031 0.00158
Tl2 0.00356 0.00441 -0.00468
Tl3 -0.00040 -0.00307 -0.00064
Tl4 -0.00073 -0.00019 0.00401

Cl24 moved by 0.01500 -0.00002 0.00001
Cl1 0.00026 0.00003 0.00199
Cl2 -0.00057 -0.00147 -0.00057
Cl3 0.00259 -0.00572 -0.00215
Cl4 0.00084 0.00227 -0.00220
Cl5 -0.00065 -0.00094 0.00175
Cl6 0.00280 0.00022 -0.00095
Cl7 -0.00070 0.00164 -0.00005
Cl8 0.00122 0.00039 0.00117
Cl9 -0.00140 0.00264 -0.00489
Cl10 0.00049 0.00311 0.00054
Cl11 0.00418 -0.00052 0.00007
Cl12 0.00049 -0.00148 -0.00050
Cl13 -0.00019 0.00058 0.00142
Cl14 -0.00140 -0.00163 0.00025
Cl15 0.00124 -0.00162 -0.00229
Cl16 0.00110 0.00093 -0.00312
Cl17 -0.00145 0.00149 0.00663
Cl18 0.00182 0.00182 0.00015
Cl19 0.00605 0.00176 -0.00067
Cl20 0.00012 0.00095 -0.00088
Cl21 0.00006 -0.00048 0.00005
Cl22 -0.00109 -0.00090 -0.00134
Cl23 0.00012 0.00030 -0.00122
Cl24 -0.02593 -0.02521 -0.00887
Co1 0.00190 -0.00335 0.00108
Co2 -0.00147 0.00447 -0.00064
Co3 -0.00207 -0.00231 0.00152
Co4 -0.00101 0.00251 -0.00023
Rb1 0.00049 -0.00044 0.00063
Rb2 -0.00030 -0.00021 0.00035
Rb3 0.00030 0.00003 0.00148
Rb4 -0.00009 0.00035 -0.00146
Cs1 0.00135 0.00131 -0.00022
Cs2 -0.00029 -0.00108 0.00051
Cs3 0.00199 -0.00020 0.00251
Cs4 -0.00137 -0.00139 0.00051
Tl1 -0.00181 -0.00082 0.00190
Tl2 0.00081 -0.00102 0.00071
Tl3 -0.00060 -0.00112 -0.00018
Tl4 0.01216 0.02508 0.00717

Cl24 moved by -0.01500 0.00002 -0.00001
Cl1 -0.00010 0.00032 0.00337
Cl2 0.00002 -0.00050 -0.00021
Cl3 -0.00065 0.00287 0.00081
Cl4 -0.00042 -0.00085 0.00216
Cl5 -0.00074 -0.00074 0.00120
Cl6 -0.00278 0.00412 -0.00019
Cl7 -0.00053 0.00153 0.00071
Cl8 0.00040 -0.00014 0.00119
Cl9 0.00035 -0.00464 0.00349
Cl10 0.00062 0.00310 0.00021
Cl11 -0.00445 -0.00049 -0.00094
Cl12 -0.00007 -0.00102 -0.00125
Cl13 -0.00074 0.00020 0.00104
Cl14 -0.00225 -0.00248 -0.00086
Cl15 0.00084 -0.00177 -0.00273
Cl16 0.00033 0.00099 -0.00273
Cl17 0.00020 -0.00156 -0.00237
Cl18 0.00223 0.00139 0.00040
Cl19 -0.00570 -0.00026 -0.00066
Cl20 0.00030 0.00090 -0.00158
Cl21 -0.00040 -0.00040 -0.00032
Cl22 0.00072 0.00220 -0.00054
Cl23 0.00049 0.00017 -0.00013
Cl24 0.02568 0.02317 0.00907
Co1 0.00109 -0.00302 -0.00171
Co2 -0.00002 0.00290 -0.00258
Co3 0.00384 -0.00499 0.00054
Co4 -0.00017 0.00332 0.00086
Rb1 0.00153 0.00051 0.00025
Rb2 0.00029 0.00059 0.00120
Rb3 0.00088 -0.00075 -0.00152
Rb4 -0.00010 0.00176 -0.00130
Cs1 -0.00081 0.00176 -0.00067
Cs2 -0.00075 -0.00092 0.00072
Cs3 -0.00256 0.00143 -0.00243
Cs4 -0.00051 -0.00118 0.00052
Tl1 -0.00192 0.00014 0.00241
Tl2 0.00005 -0.00189 -0.00054
Tl3 -0.00018 -0.00142 0.00088
Tl4 -0.01400 -0.02435 -0.00578

Cl24 moved by -0.00459 0.01428 -0.00002
Cl1 -0.00026 0.00040 0.00391
Cl2 -0.00001 0.00090 -0.00058
Cl3 -0.00660 0.00762 0.00273
Cl4 0.00183 0.00278 -0.00385
Cl5 -0.00079 -0.00020 0.00122
Cl6 -0.00437 0.00312 0.00003
Cl7 -0.00083 0.00162 -0.00046
Cl8 0.00000 0.00123 0.00099
Cl9 0.00309 0.00728 -0.01194
Cl10 0.00052 0.00364 0.00084
Cl11 0.00047 -0.00145 -0.00038
Cl12 -0.00008 -0.00112 -0.00139
Cl13 0.00010 0.00085 0.00168
Cl14 -0.00104 -0.00185 0.00080
Cl15 0.00136 -0.00203 -0.00244
Cl16 0.00031 0.00049 -0.00254
Cl17 0.00146 0.00115 0.01163
Cl18 0.00230 0.00187 -0.00007
Cl19 0.00291 -0.00083 -0.00100
Cl20 0.00005 0.00098 -0.00030
Cl21 -0.00040 -0.00067 -0.00019
Cl22 -0.00135 -0.00300 -0.00167
Cl23 0.00046 -0.00020 -0.00203
Cl24 -0.01449 -0.07853 -0.00724
Co1 0.00162 -0.00363 0.00263
Co2 0.00042 0.00027 -0.00363
Co3 0.00143 -0.00081 0.00079
Co4 -0.00131 0.00271 -0.00098
Rb1 0.00008 -0.00048 0.00057
Rb2 -0.00049 -0.00006 0.00037
Rb3 0.00072 0.00134 0.00034
Rb4 -0.00003 0.00227 -0.00103
Cs1 -0.00107 0.00440 -0.00195
Cs2 -0.00020 -0.00271 0.00033
Cs3 -0.00083 0.00209 0.00014
Cs4 -0.00107 -0.00179 0.00082
Tl1 -0.00172 -0.00136 0.00125
Tl2 0.00108 0.00075 -0.00122
Tl3 -0.00037 -0.00183 0.00071
Tl4 0.01709 0.05478 0.01311

Cl24 moved by 0.00459 -0.01428 0.00002
Cl1 0.00042 -0.00006 0.00144
Cl2 -0.00054 -0.00287 -0.00020
Cl3 0.00876 -0.01068 -0.00414
Cl4 -0.00139 -0.00136 0.00379
Cl5 -0.00061 -0.00147 0.00175
Cl6 0.00434 0.00116 -0.00118
Cl7 -0.00040 0.00156 0.00112
Cl8 0.00163 -0.00097 0.00137
Cl9 -0.00426 -0.00941 0.01079
Cl10 0.00059 0.00257 -0.00009
Cl11 -0.00089 0.00042 -0.00050
Cl12 0.00050 -0.00137 -0.00036
Cl13 -0.00103 -0.00007 0.00078
Cl14 -0.00261 -0.00227 -0.00141
Cl15 0.00072 -0.00137 -0.00257
Cl16 0.00111 0.00143 -0.00332
Cl17 -0.00276 -0.00121 -0.00748
Cl18 0.00176 0.00135 0.00062
Cl19 -0.00241 0.00237 -0.00032
Cl20 0.00036 0.00087 -0.00215
Cl21 0.00005 -0.00021 -0.00007
Cl22 0.00101 0.00443 -0.00018
Cl23 0.00015 0.00067 0.00068
Cl24 0.01591 0.07887 0.00807
Co1 0.00136 -0.00274 -0.00326
Co2 -0.00192 0.00711 0.00043
Co3 0.00037 -0.00646 0.00131
Co4 0.00012 0.00313 0.00162
Rb1 0.00195 0.00054 0.00033
Rb2 0.00047 0.00044 0.00117
Rb3 0.00046 -0.00207 -0.00040
Rb4 -0.00012 0.00014 -0.00166
Cs1 0.00163 -0.00134 0.00109
Cs2 -0.00083 0.00072 0.00090
Cs3 0.00024 -0.00086 -0.00005
Cs4 -0.00081 -0.00078 0.00020
Tl1 -0.00200 0.00068 0.00306
Tl2 -0.00020 -0.00365 0.00139
Tl3 -0.00042 -0.00071 -0.00001
Tl4 -0.02073 -0.05655 -0.01251

Cl24 moved by -0.00284 -0.00774 0.01253
Cl1 -0.00024 0.00043 0.00335
Cl2 -0.00036 -0.00184 -0.00038
Cl3 0.00299 -0.00303 -0.00221
Cl4 -0.00176 -0.00257 0.00386
Cl5 -0.00060 -0.00122 0.00154
Cl6 0.00063 0.00254 -0.00124
Cl7 -0.00045 0.00138 0.00110
Cl8 0.00098 -0.00038 0.00122
Cl9 -0.00408 -0.01186 0.00828
Cl10 0.00070 0.00319 0.00035
Cl11 -0.00173 -0.00009 -0.00095
Cl12 0.00057 -0.00155 -0.00027
Cl13 -0.00076 0.00013 0.00107
Cl14 -0.00186 -0.00177 -0.00047
Cl15 0.00104 -0.00160 -0.00222
Cl16 0.00041 0.00121 -0.00317
Cl17 0.00059 0.00328 0.00348
Cl18 0.00208 0.00115 0.00098
Cl19 -0.00198 0.00112 -0.00132
Cl20 0.00017 0.00097 -0.00122
Cl21 -0.00001 -0.00038 0.00015
Cl22 0.00044 0.00245 -0.00133
Cl23 0.00007 -0.00048 0.00090
Cl24 0.01002 0.04115 -0.01031
Co1 0.00122 -0.00246 -0.00311
Co2 -0.00084 0.00499 -0.00148
Co3 0.00157 -0.00508 0.00152
Co4 -0.00043 0.00282 0.00042
Rb1 0.00189 0.00060 0.00045
Rb2 -0.00020 0.00003 0.00087
Rb3 0.00183 -0.00135 -0.00108
Rb4 -0.00011 0.00066 -0.00128
Cs1 0.00108 -0.00034 0.00126
Cs2 -0.00076 0.00010 0.00086
Cs3 0.00072 -0.00047 0.00195
Cs4 -0.00078 -0.00095 0.00046
Tl1 -0.00153 -0.00065 0.00187
Tl2 0.00134 -0.00243 -0.00128
Tl3 -0.00083 -0.00104 -0.00034
Tl4 -0.01106 -0.02664 -0.00228

Cl24 moved by 0.00284 0.00774 -0.01253
Cl1 0.00040 -0.00008 0.00202
Cl2 -0.00019 -0.00011 -0.00040
Cl3 -0.00106 0.00027 0.00088
Cl4 0.00224 0.00409 -0.00397
Cl5 -0.00080 -0.00045 0.00141
Cl6 -0.00054 0.00171 0.00008
Cl7 -0.00078 0.00180 -0.00044
Cl8 0.00064 0.00063 0.00114
Cl9 0.00289 0.00955 -0.00948
Cl10 0.00042 0.00302 0.00039
Cl11 0.00135 -0.00093 0.00008
Cl12 -0.00016 -0.00094 -0.00149
Cl13 -0.00017 0.00066 0.00139
Cl14 -0.00180 -0.00235 -0.00014
Cl15 0.00104 -0.00181 -0.00280
Cl16 0.00101 0.00071 -0.00269
Cl17 -0.00188 -0.00340 0.00082
Cl18 0.00197 0.00207 -0.00044
Cl19 0.00247 0.00043 -0.00001
Cl20 0.00024 0.00089 -0.00123
Cl21 -0.00034 -0.00051 -0.00042
Cl22 -0.00081 -0.00115 -0.00056
Cl23 0.00054 0.00095 -0.00225
Cl24 -0.00985 -0.04314 0.01069
Co1 0.00177 -0.00391 0.00248
Co2 -0.00064 0.00236 -0.00176
Co3 0.00020 -0.00221 0.00057
Co4 -0.00076 0.00302 0.00021
Rb1 0.00014 -0.00053 0.00045
Rb2 0.00019 0.00035 0.00067
Rb3 -0.00066 0.00064 0.00103
Rb4 -0.00008 0.00149 -0.00146
Cs1 -0.00051 0.00339 -0.00214
Cs2 -0.00028 -0.00208 0.00037
Cs3 -0.00137 0.00175 -0.00193
Cs4 -0.00110 -0.00162 0.00056
Tl1 -0.00220 -0.00003 0.00244
Tl2 -0.00047 -0.00049 0.00148
Tl3 0.00004 -0.00149 0.00105
Tl4 0.00890 0.02749 0.00336

Co1 moved by 0.01500 -0.00002 0.00001
Cl1 0.00009 0.00138 0.00308
Cl2 -0.00094 -0.00034 0.00077
Cl3 0.00123 -0.00121 -0.00049
Cl4 0.00792 0.00370 -0.00730
Cl5 -0.00169 -0.00062 0.00196
Cl6 -0.00033 0.00267 -0.00064
Cl7 0.01600 -0.01965 -0.01349
Cl8 0.00161 0.00025 0.00115
Cl9 0.00009 -0.00101 -0.00168
Cl10 0.00000 0.00453 0.00089
Cl11 -0.00024 -0.00055 -0.00060
Cl12 -0.00265 -0.00157 -0.00086
Cl13 -0.00021 0.00010 0.00110
Cl14 -0.00278 -0.00315 0.00004
Cl15 -0.00018 -0.00260 -0.00282
Cl16 0.00020 0.00217 -0.00409
Cl17 -0.00073 -0.00044 0.00217
Cl18 0.03870 0.04433 -0.00377
Cl19 0.00026 0.00061 -0.00113
Cl20 0.00053 0.00134 -0.00129
Cl21 -0.00132 -0.00013 -0.00040
Cl22 -0.00067 -0.00049 -0.00149
Cl23 0.08952 -0.01206 0.02793
Cl24 0.00040 -0.00095 -0.00004
Co1 -0.15291 -0.01239 -0.00683
Co2 -0.00121 0.00237 -0.00288
Co3 0.00094 -0.00401 0.00224
Co4 -0.00063 0.00420 0.00049
Rb1 0.00234 0.00122 0.00281
Rb2 -0.00026 0.00183 0.00168
Rb3 -0.00034 -0.00117 0.00132
Rb4 -0.00007 0.00079 -0.00216
Cs1 0.00152 0.00232 -0.00290
Cs2 -0.00096 -0.00144 -0.00087
Cs3 0.00285 0.00318 -0.00255
Cs4 0.00183 -0.00173 0.00474
Tl1 0.00005 -0.00106 0.00214
Tl2 -0.00452 -0.00813 0.00244
Tl3 0.00726 -0.00354 -0.00047
Tl4 -0.00071 0.00125 0.00179

Co1 moved by -0.01500 0.00002 -0.00001
Cl1 0.00007 -0.00104 0.00228
Cl2 0.00038 -0.00163 -0.00156
Cl3 0.00074 -0.00160 -0.00085
Cl4 -0.00734 -0.00205 0.00665
Cl5 0.00030 -0.00106 0.00099
Cl6 0.00042 0.00159 -0.00052
Cl7 -0.01693 0.02194 0.01361
Cl8 0.00000 -0.00001 0.00121
Cl9 -0.00119 -0.00102 0.00031
Cl10 0.00113 0.00166 -0.00016
Cl11 -0.00014 -0.00045 -0.00027
Cl12 0.00305 -0.00091 -0.00089
Cl13 -0.00072 0.00069 0.00137
Cl14 -0.00088 -0.00095 -0.00067
Cl15 0.00228 -0.00079 -0.00218
Cl16 0.00122 -0.00026 -0.00178
Cl17 -0.00056 0.00035 0.00207
Cl18 -0.03403 -0.03922 0.00411
Cl19 0.00020 0.00093 -0.00019
Cl20 -0.00012 0.00049 -0.00117
Cl21 0.00099 -0.00074 0.00014
Cl22 0.00030 0.00178 -0.00039
Cl23 -0.09507 0.01396 -0.03210
Cl24 -0.00041 -0.00149 0.00010
Co1 0.16102 0.00338 0.01035
Co2 -0.00027 0.00501 -0.00033
Co3 0.00084 -0.00329 -0.00016
Co4 -0.00056 0.00164 0.00014
Rb1 -0.00032 -0.00115 -0.00193
Rb2 0.00025 -0.00145 -0.00014
Rb3 0.00150 0.00047 -0.00134
Rb4 -0.00012 0.00134 -0.00059
Cs1 -0.00105 0.00080 0.00194
Cs2 -0.00007 -0.00055 0.00210
Cs3 -0.00342 -0.00202 0.00275
Cs4 -0.00369 -0.00084 -0.00367
Tl1 -0.00378 0.00039 0.00217
Tl2 0.00542 0.00523 -0.00228
Tl3 -0.00811 0.00097 0.00116
Tl4 -0.00133 -0.00010 -0.00029

Co1 moved by -0.00459 0.01428 -0.00002
Cl1 0.00096 -0.00132 0.00176
Cl2 0.00027 -0.00045 -0.00141
Cl3 0.00105 -0.00178 -0.00076
Cl4 0.00036 0.01725 -0.02606
Cl5 0.00112 -0.00053 -0.00007
Cl6 0.00017 0.00139 -0.00011
Cl7 -0.01821 0.04256 0.02323
Cl8 0.00132 0.00001 -0.00052
Cl9 -0.00083 -0.00044 -0.00004
Cl10 0.00144 -0.00037 -0.00038
Cl11 0.00036 -0.00082 0.00049
Cl12 0.00252 0.00184 -0.00035
Cl13 -0.00067 0.00037 0.00150
Cl14 -0.00267 -0.00384 0.00045
Cl15 0.00169 -0.00170 -0.00265
Cl16 0.00196 0.00081 -0.00192
Cl17 -0.00100 -0.00071 0.00227
Cl18 0.03350 0.05460 -0.00457
Cl19 0.00026 0.00048 -0.00037
Cl20 -0.00069 -0.00074 -0.00115
Cl21 0.00168 -0.00132 0.00077
Cl22 -0.00048 0.00057 -0.00128
Cl23 -0.04385 0.01338 -0.01572
Cl24 -0.00029 -0.00180 0.00053
Co1 0.04047 -0.13430 0.02944
Co2 -0.00206 0.00413 0.00043
Co3 0.00035 -0.00300 -0.00049
Co4 0.00059 0.00432 0.00022
Rb1 0.00038 -0.00098 -0.00043
Rb2 -0.00005 0.00348 0.00151
Rb3 0.00072 0.00383 -0.00239
Rb4 0.00013 0.00097 -0.00191
Cs1 0.00089 0.00001 -0.00194
Cs2 0.00020 -0.00005 0.00326
Cs3 0.00047 -0.00041 0.00070
Cs4 -0.00199 -0.00386 0.00023
Tl1 -0.00147 0.00091 0.00203
Tl2 -0.00252 0.00435 -0.00548
Tl3 -0.01524 0.00157 0.00116
Tl4 -0.00085 0.00159 0.00004

Co1 moved by 0.00459 -0.01428 0.00002
Cl1 -0.00079 0.00167 0.00360
Cl2 -0.00082 -0.00150 0.00063
Cl3 0.00092 -0.00103 -0.00057
Cl4 -0.00009 -0.01555 0.02623
Cl5 -0.00252 -0.00114 0.00301
Cl6 -0.00009 0.00287 -0.00104
Cl7 0.01914 -0.04231 -0.02473
Cl8 0.00030 0.00022 0.00286
Cl9 -0.00027 -0.00158 -0.00134
Cl10 -0.00033 0.00655 0.00112
Cl11 -0.00074 -0.00019 -0.00136
Cl12 -0.00210 -0.00433 -0.00140
Cl13 -0.00027 0.00042 0.00097
Cl14 -0.00098 -0.00027 -0.00107
Cl15 0.00039 -0.00170 -0.00236
Cl16 -0.00054 0.00111 -0.00395
Cl17 -0.00028 0.00062 0.00197
Cl18 -0.02753 -0.04963 0.00487
Cl19 0.00020 0.00106 -0.00095
Cl20 0.00112 0.00258 -0.00131
Cl21 -0.00204 0.00044 -0.00103
Cl22 0.00011 0.00073 -0.00059
Cl23 0.04340 -0.01323 0.01393
Cl24 0.00028 -0.00064 -0.00047
Co1 -0.04033 0.12915 -0.02733
Co2 0.00054 0.00325 -0.00363
Co3 0.00144 -0.00429 0.00258
Co4 -0.00179 0.00152 0.00040
Rb1 0.00165 0.00106 0.00132
Rb2 0.00005 -0.00310 0.00003
Rb3 0.00044 -0.00459 0.00239
Rb4 -0.00032 0.00116 -0.00084
Cs1 -0.00041 0.00310 0.00099
Cs2 -0.00123 -0.00194 -0.00204
Cs3 -0.00099 0.00160 -0.00054
Cs4 0.00009 0.00130 0.00078
Tl1 -0.00227 -0.00159 0.00229
Tl2 0.00338 -0.00723 0.00558
Tl3 0.01445 -0.00412 -0.00046
Tl4 -0.00120 -0.00044 0.00147

Co1 moved by -0.00284 -0.00774 0.01253
Cl1 -0.00038 0.00073 0.00412
Cl2 0.00037 -0.00229 -0.00023
Cl3 0.00141 -0.00142 -0.00113
Cl4 -0.00837 -0.03475 0.09026
Cl5 -0.00082 -0.00122 0.00092
Cl6 -0.00003 0.00256 -0.00150
Cl7 -0.00434 0.00335 0.00730
Cl8 0.00075 -0.00155 0.00147
Cl9 -0.00074 -0.00031 -0.00452
Cl10 0.00103 0.00360 0.00012
Cl11 -0.00189 0.00056 -0.00187
Cl12 0.00043 -0.00276 -0.00049
Cl13 -0.00087 0.00019 -0.00008
Cl14 -0.00108 -0.00073 -0.00105
Cl15 0.00132 -0.00177 -0.00228
Cl16 -0.00012 0.00085 -0.00386
Cl17 -0.00022 0.00094 0.00260
Cl18 -0.03116 -0.04715 0.01068
Cl19 -0.00018 0.00129 -0.00077
Cl20 0.00022 0.00143 -0.00130
Cl21 -0.00011 -0.00024 0.00135
Cl22 -0.00027 -0.00013 -0.00131
Cl23 0.01926 -0.00714 0.01217
Cl24 0.00118 0.00196 -0.00092
Co1 0.02788 0.09374 -0.12567
Co2 -0.00100 0.00542 -0.00282
Co3 0.00223 -0.00457 0.00237
Co4 -0.00110 0.00176 0.00135
Rb1 0.00152 0.00058 0.00117
Rb2 0.00022 -0.00210 -0.00040
Rb3 0.00183 -0.00491 -0.00091
Rb4 -0.00152 0.00207 0.00253
Cs1 -0.00146 0.00105 0.00233
Cs2 -0.00062 -0.00030 0.00132
Cs3 -0.00480 -0.00053 -0.00074
Cs4 0.00310 0.00118 -0.00003
Tl1 -0.00263 -0.00126 0.00189
Tl2 0.00449 -0.00557 0.00382
Tl3 -0.00158 -0.00033 0.00026
Tl4 -0.00196 -0.00224 0.00386

Co1 moved by 0.00284 0.00774 -0.01253
Cl1 0.00054 -0.00038 0.00124
Cl2 -0.00092 0.00032 -0.00055
Cl3 0.00055 -0.00138 -0.00020
Cl4 0.00828 0.03372 -0.08333
Cl5 -0.00057 -0.00046 0.00203
Cl6 0.00011 0.00170 0.00034
Cl7 0.00290 0.00014 -0.00637
Cl8 0.00087 0.00178 0.00089
Cl9 -0.00035 -0.00171 0.00320
Cl10 0.00009 0.00259 0.00062
Cl11 0.00150 -0.00157 0.00099
Cl12 -0.00001 0.00026 -0.00126
Cl13 -0.00007 0.00060 0.00253
Cl14 -0.00257 -0.00337 0.00042
Cl15 0.00076 -0.00163 -0.00272
Cl16 0.00155 0.00108 -0.00202
Cl17 -0.00107 -0.00103 0.00165
Cl18 0.03675 0.05242 -0.00980
Cl19 0.00065 0.00024 -0.00055
Cl20 0.00020 0.00040 -0.00116
Cl21 -0.00024 -0.00064 -0.00161
Cl22 -0.00009 0.00145 -0.00056
Cl23 -0.01840 0.00741 -0.01317
Cl24 -0.00118 -0.00440 0.00097
Co1 -0.02590 -0.09986 0.11716
Co2 -0.00050 0.00194 -0.00041
Co3 -0.00043 -0.00272 -0.00027
Co4 -0.00010 0.00408 -0.00072
Rb1 0.00051 -0.00051 -0.00027
Rb2 -0.00022 0.00248 0.00194
Rb3 -0.00066 0.00416 0.00088
Rb4 0.00133 0.00007 -0.00527
Cs1 0.00195 0.00207 -0.00328
Cs2 -0.00041 -0.00169 -0.00008
Cs3 0.00423 0.00171 0.00090
Cs4 -0.00498 -0.00374 0.00104
Tl1 -0.00110 0.00058 0.00242
Tl2 -0.00365 0.00270 -0.00366
Tl3 0.00073 -0.00220 0.00044
Tl4 -0.00009 0.00339 -0.00240

Co2 moved by 0.01500 -0.00002 0.00001
Cl1 0.00778 0.00285 -0.00237
Cl2 0.03788 0.04294 -0.00628
Cl3 0.01697 -0.02152 -0.01442
Cl4 0.00056 0.00219 0.00042
Cl5 -0.00003 -0.00064 0.00044
Cl6 -0.00089 0.00063 -0.00001
Cl7 -0.00044 0.00190 0.00057
Cl8 0.10319 -0.01436 0.03366
Cl9 -0.00161 -0.00084 -0.00012
Cl10 0.00089 0.00359 0.00054
Cl11 0.00010 -0.00027 -0.00046
Cl12 -0.00027 -0.00227 -0.00145
Cl13 -0.00151 0.00135 -0.00027
Cl14 -0.00242 -0.00147 -0.00050
Cl15 0.00111 -0.00177 -0.00310
Cl16 0.00113 0.00050 -0.00333
Cl17 -0.00174 0.00002 0.00177
Cl18 0.00155 0.00243 0.00176
Cl19 -0.00107 -0.00032 -0.00104
Cl20 0.00046 0.00122 -0.00148
Cl21 -0.00029 -0.00095 -0.00003
Cl22 -0.00325 0.00005 -0.00109
Cl23 0.00105 0.00036 -0.00055
Cl24 -0.00073 -0.00021 0.00036
Co1 0.00103 -0.00471 -0.00167
Co2 -0.17043 -0.00819 -0.01020
Co3 0.00106 -0.00216 0.00136
Co4 -0.00057 0.00234 0.00174
Rb1 0.00273 0.00145 0.00345
Rb2 0.00320 0.00291 -0.00229
Rb3 -0.00037 -0.00124 0.00118
Rb4 -0.00284 -0.00174 -0.00052
Cs1 -0.00019 0.00121 -0.00193
Cs2 0.00092 -0.00047 -0.00187
Cs3 -0.00054 0.00226 0.00114
Cs4 0.00165 -0.00166 0.00046
Tl1 -0.00131 -0.00175 0.00580
Tl2 0.00038 -0.00162 -0.00111
Tl3 -0.00007 -0.00097 0.00136
Tl4 0.00692 -0.00107 0.00009

Co2 moved by -0.01500 0.00002 -0.00001
Cl1 -0.00775 -0.00272 0.00827
Cl2 -0.03923 -0.04700 0.00579
Cl3 -0.01529 0.01954 0.01361
Cl4 -0.00014 -0.00078 -0.00044
Cl5 -0.00135 -0.00104 0.00250
Cl6 0.00097 0.00361 -0.00114
Cl7 -0.00081 0.00128 0.00009
Cl8 -0.09473 0.01340 -0.02847
Cl9 0.00051 -0.00119 -0.00127
Cl10 0.00023 0.00262 0.00020
Cl11 -0.00049 -0.00073 -0.00041
Cl12 0.00069 -0.00022 -0.00030
Cl13 0.00057 -0.00055 0.00273
Cl14 -0.00125 -0.00264 -0.00012
Cl15 0.00099 -0.00163 -0.00190
Cl16 0.00029 0.00142 -0.00254
Cl17 0.00045 -0.00012 0.00246
Cl18 0.00251 0.00079 -0.00119
Cl19 0.00152 0.00184 -0.00029
Cl20 -0.00006 0.00059 -0.00098
Cl21 -0.00005 0.00007 -0.00024
Cl22 0.00288 0.00124 -0.00079
Cl23 -0.00044 0.00013 -0.00079
Cl24 0.00072 -0.00220 -0.00030
Co1 0.00195 -0.00168 0.00102
Co2 0.16323 0.01820 0.00279
Co3 0.00073 -0.00512 0.00074
Co4 -0.00062 0.00351 -0.00111
Rb1 -0.00068 -0.00137 -0.00255
Rb2 -0.00317 -0.00250 0.00380
Rb3 0.00153 0.00050 -0.00120
Rb4 0.00263 0.00386 -0.00223
Cs1 0.00066 0.00189 0.00098
Cs2 -0.00195 -0.00152 0.00310
Cs3 -0.00001 -0.00107 -0.00097
Cs4 -0.00353 -0.00091 0.00057
Tl1 -0.00240 0.00108 -0.00151
Tl2 0.00049 -0.00128 0.00129
Tl3 -0.00072 -0.00157 -0.00066
Tl4 -0.00890 0.00225 0.00143

Co2 moved by -0.00459 0.01428 -0.00002
Cl1 0.00067 0.01659 -0.02016
Cl2 0.02892 0.04887 -0.00650
Cl3 -0.01848 0.04226 0.02613
Cl4 0.00107 -0.00109 -0.00091
Cl5 -0.00085 -0.00036 0.00210
Cl6 -0.00072 0.00028 0.00025
Cl7 -0.00053 0.00123 0.00023
Cl8 -0.04139 0.01334 -0.01249
Cl9 0.00123 -0.00044 -0.00216
Cl10 0.00042 0.00265 0.00080
Cl11 -0.00118 -0.00169 -0.00060
Cl12 -0.00002 -0.00139 -0.00128
Cl13 -0.00004 0.00000 0.00218
Cl14 -0.00171 -0.00270 -0.00006
Cl15 0.00105 -0.00207 -0.00237
Cl16 0.00056 0.00099 -0.00256
Cl17 0.00117 -0.00067 0.00333
Cl18 0.00244 0.00207 -0.00096
Cl19 0.00095 0.00088 -0.00068
Cl20 0.00060 0.00077 -0.00059
Cl21 -0.00062 -0.00104 0.00012
Cl22 0.00218 0.00391 -0.00031
Cl23 0.00079 0.00049 -0.00250
Cl24 0.00096 -0.00469 -0.00037
Co1 0.00039 -0.00269 0.00180
Co2 0.03912 -0.12426 0.01984
Co3 0.00225 -0.00243 0.00099
Co4 -0.00089 0.00375 -0.00096
Rb1 0.00025 -0.00101 -0.00069
Rb2 0.00029 -0.00099 0.00172
Rb3 0.00072 0.00376 -0.00215
Rb4 -0.00135 0.00468 -0.00466
Cs1 0.00093 0.00229 0.00197
Cs2 0.00014 -0.00254 -0.00093
Cs3 -0.00034 0.00414 0.00086
Cs4 0.00007 -0.00048 0.00065
Tl1 -0.00360 -0.00235 0.00126
Tl2 0.00079 -0.00291 -0.00085
Tl3 -0.00035 -0.00022 -0.00026
Tl4 -0.01588 0.00308 0.00077

Co2 moved by 0.00459 -0.01428 0.00002
Cl1 -0.00038 -0.01646 0.02526
Cl2 -0.03132 -0.05237 0.00601
Cl3 0.01836 -0.04226 -0.02525
Cl4 -0.00066 0.00251 0.00090
Cl5 -0.00055 -0.00132 0.00086
Cl6 0.00080 0.00398 -0.00140
Cl7 -0.00072 0.00195 0.00044
Cl8 0.04383 -0.01268 0.01517
Cl9 -0.00232 -0.00158 0.00080
Cl10 0.00070 0.00357 -0.00006
Cl11 0.00079 0.00068 -0.00028
Cl12 0.00044 -0.00111 -0.00047
Cl13 -0.00090 0.00078 0.00028
Cl14 -0.00195 -0.00141 -0.00056
Cl15 0.00104 -0.00133 -0.00264
Cl16 0.00086 0.00092 -0.00331
Cl17 -0.00244 0.00058 0.00090
Cl18 0.00161 0.00113 0.00151
Cl19 -0.00048 0.00066 -0.00064
Cl20 -0.00018 0.00108 -0.00188
Cl21 0.00027 0.00016 -0.00039
Cl22 -0.00254 -0.00261 -0.00156
Cl23 -0.00018 -0.00001 0.00118
Cl24 -0.00097 0.00229 0.00043
Co1 0.00261 -0.00369 -0.00246
Co2 -0.03763 0.13013 -0.02568
Co3 -0.00045 -0.00486 0.00110
Co4 -0.00030 0.00210 0.00158
Rb1 0.00178 0.00108 0.00157
Rb2 -0.00031 0.00136 -0.00017
Rb3 0.00044 -0.00445 0.00210
Rb4 0.00117 -0.00257 0.00195
Cs1 -0.00046 0.00082 -0.00292
Cs2 -0.00118 0.00055 0.00216
Cs3 -0.00021 -0.00296 -0.00069
Cs4 -0.00194 -0.00208 0.00037
Tl1 -0.00011 0.00166 0.00306
Tl2 0.00008 0.00001 0.00102
Tl3 -0.00043 -0.00232 0.00095
Tl4 0.01384 -0.00192 0.00074

Co2 moved by -0.00284 -0.00774 0.01253
Cl1 -0.00905 -0.03195 0.07254
Cl2 -0.03647 -0.05294 0.01138
Cl3 -0.00225 0.00095 0.00623
Cl4 -0.00037 0.00125 0.00123
Cl5 -0.00099 -0.00023 -0.00251
Cl6 0.00071 0.00371 -0.00157
Cl7 -0.00015 0.00145 -0.00013
Cl8 0.01566 -0.00604 0.01228
Cl9 -0.00041 -0.00218 -0.00194
Cl10 0.00142 0.00581 -0.00059
Cl11 -0.00017 -0.00021 -0.00050
Cl12 0.00011 -0.00205 -0.00124
Cl13 -0.00051 0.00066 0.00036
Cl14 -0.00237 -0.00122 -0.00135
Cl15 0.00050 -0.00105 -0.00243
Cl16 0.00020 0.00073 -0.00434
Cl17 -0.00079 0.00037 0.00374
Cl18 0.00268 0.00029 0.00065
Cl19 0.00043 0.00062 -0.00066
Cl20 -0.00150 0.00201 -0.00248
Cl21 0.00035 0.00043 0.00016
Cl22 -0.00002 -0.00099 -0.00078
Cl23 0.00033 -0.00149 -0.00036
Cl24 0.00054 -0.00119 -0.00049
Co1 0.00120 -0.00148 -0.00155
Co2 0.03324 0.09552 -0.10747
Co3 0.00031 -0.00480 0.00224
Co4 0.00052 0.00159 0.00136
Rb1 0.00160 0.00055 0.00117
Rb2 -0.00366 -0.00046 -0.00014
Rb3 0.00170 -0.00417 -0.00111
Rb4 0.00192 -0.00185 0.00126
Cs1 0.00010 0.00246 0.00035
Cs2 -0.00239 -0.00145 0.00359
Cs3 -0.00005 -0.00185 -0.00115
Cs4 -0.00238 -0.00201 0.00013
Tl1 0.00517 0.00122 0.00350
Tl2 -0.00140 0.00192 0.00592
Tl3 -0.00096 -0.00393 0.00360
Tl4 -0.00280 0.00201 0.00112

Co2 moved by 0.00284 0.00774 -0.01253
Cl1 0.00967 0.03462 -0.07348
Cl2 0.03421 0.04884 -0.01242
Cl3 0.00441 -0.00404 -0.00785
Cl4 0.00079 0.00015 -0.00126
Cl5 -0.00042 -0.00145 0.00539
Cl6 -0.00063 0.00054 0.00042
Cl7 -0.00110 0.00172 0.00079
Cl8 -0.01452 0.00648 -0.01028
Cl9 -0.00069 0.00015 0.00057
Cl10 -0.00030 0.00041 0.00133
Cl11 -0.00021 -0.00079 -0.00037
Cl12 0.00031 -0.00046 -0.00053
Cl13 -0.00042 0.00012 0.00212
Cl14 -0.00130 -0.00288 0.00073
Cl15 0.00159 -0.00234 -0.00257
Cl16 0.00122 0.00119 -0.00152
Cl17 -0.00049 -0.00046 0.00048
Cl18 0.00138 0.00292 -0.00009
Cl19 0.00003 0.00092 -0.00066
Cl20 0.00192 -0.00019 0.00002
Cl21 -0.00069 -0.00131 -0.00043
Cl22 -0.00035 0.00229 -0.00110
Cl23 0.00028 0.00199 -0.00098
Cl24 -0.00055 -0.00123 0.00054
Co1 0.00179 -0.00489 0.00093
Co2 -0.03324 -0.08821 0.11148
Co3 0.00148 -0.00249 -0.00015
Co4 -0.00171 0.00426 -0.00074
Rb1 0.00043 -0.00048 -0.00029
Rb2 0.00368 0.00085 0.00169
Rb3 -0.00055 0.00347 0.00109
Rb4 -0.00210 0.00394 -0.00400
Cs1 0.00037 0.00066 -0.00131
Cs2 0.00134 -0.00055 -0.00236
Cs3 -0.00049 0.00304 0.00133
Cs4 0.00050 -0.00056 0.00090
Tl1 -0.00892 -0.00190 0.00082
Tl2 0.00227 -0.00482 -0.00577
Tl3 0.00018 0.00138 -0.00285
Tl4 0.00081 -0.00088 0.00038

Co3 moved by 0.01500 -0.00002 0.00001
Cl1 0.00047 -0.00029 0.00228
Cl2 -0.00111 -0.00247 0.00025
Cl3 -0.00020 -0.00238 -0.00100
Cl4 -0.00084 0.00160 -0.00133
Cl5 -0.00081 -0.00137 0.00153
Cl6 0.04160 0.04962 -0.00531
Cl7 -0.00056 0.00146 -0.00024
Cl8 0.00109 0.00041 0.00113
Cl9 -0.00167 -0.00088 -0.00104
Cl10 0.00000 0.00204 -0.00033
Cl11 0.09470 -0.01348 0.03052
Cl12 0.00059 -0.00100 -0.00071
Cl13 -0.00019 0.00192 0.00179
Cl14 -0.00218 -0.00147 0.00096
Cl15 0.00121 -0.00136 -0.00223
Cl16 0.00816 0.00327 -0.00742
Cl17 -0.00162 0.00015 0.00265
Cl18 0.00149 0.00214 0.00018
Cl19 0.01525 -0.01874 -0.01437
Cl20 0.00093 0.00101 -0.00113
Cl21 0.00044 -0.00026 -0.00114
Cl22 -0.00084 0.00157 -0.00065
Cl23 0.00055 0.00051 -0.00088
Cl24 -0.00296 -0.00161 -0.00006
Co1 0.00154 -0.00375 0.00094
Co2 -0.00059 0.00515 -0.00136
Co3 -0.16302 -0.02071 -0.00759
Co4 -0.00097 0.00163 -0.00115
Rb1 0.00009 -0.00079 0.00151
Rb2 -0.00037 -0.00022 -0.00063
Rb3 0.00230 0.00101 0.00287
Rb4 0.00237 0.00079 -0.00142
Cs1 0.00331 0.00423 -0.00349
Cs2 -0.00096 0.00074 0.00158
Cs3 0.00107 0.00113 -0.00256
Cs4 -0.00345 -0.00414 0.00150
Tl1 -0.00199 -0.00043 0.00116
Tl2 0.00109 -0.00287 0.00387
Tl3 -0.00011 -0.00077 0.00138
Tl4 0.00616 -0.00139 -0.00003

Co3 moved by -0.01500 0.00002 -0.00001
Cl1 -0.00031 0.00064 0.00308
Cl2 0.00056 0.00052 -0.00103
Cl3 0.00217 -0.00041 -0.00034
Cl4 0.00126 -0.00020 0.00131
Cl5 -0.00058 -0.00030 0.00143
Cl6 -0.04054 -0.04309 0.00392
Cl7 -0.00070 0.00172 0.00090
Cl8 0.00053 -0.00019 0.00122
Cl9 0.00058 -0.00114 -0.00033
Cl10 0.00111 0.00417 0.00107
Cl11 -0.10182 0.01363 -0.03432
Cl12 -0.00018 -0.00149 -0.00105
Cl13 -0.00075 -0.00113 0.00068
Cl14 -0.00149 -0.00264 -0.00160
Cl15 0.00089 -0.00204 -0.00277
Cl16 -0.00662 -0.00114 0.00098
Cl17 0.00035 -0.00024 0.00159
Cl18 0.00257 0.00106 0.00037
Cl19 -0.01463 0.01960 0.01260
Cl20 -0.00053 0.00082 -0.00133
Cl21 -0.00079 -0.00062 0.00088
Cl22 0.00047 -0.00029 -0.00123
Cl23 0.00007 -0.00001 -0.00045
Cl24 0.00295 -0.00081 0.00013
Co1 0.00144 -0.00264 -0.00158
Co2 -0.00091 0.00222 -0.00186
Co3 0.17038 0.01049 0.01388
Co4 -0.00020 0.00423 0.00179
Rb1 0.00194 0.00088 -0.00063
Rb2 0.00037 0.00060 0.00218
Rb3 -0.00116 -0.00174 -0.00291
Rb4 -0.00258 0.00135 -0.00133
Cs1 -0.00286 -0.00115 0.00257
Cs2 -0.00008 -0.00274 -0.00036
Cs3 -0.00161 0.00006 0.00272
Cs4 0.00158 0.00158 -0.00048
Tl1 -0.00173 -0.00025 0.00314
Tl2 -0.00023 -0.00004 -0.00368
Tl3 -0.00068 -0.00177 -0.00067
Tl4 -0.00827 0.00250 0.00150

Co3 moved by -0.00459 0.01428 -0.00002
Cl1 -0.00004 0.00022 0.00298
Cl2 -0.00104 -0.00277 0.00044
Cl3 0.00170 -0.00132 -0.00070
Cl4 0.00062 0.00037 0.00081
Cl5 -0.00113 -0.00140 0.00171
Cl6 0.03167 0.05202 -0.00506
Cl7 -0.00067 0.00129 0.00046
Cl8 -0.00020 -0.00111 0.00101
Cl9 0.00130 -0.00168 0.00050
Cl10 0.00025 0.00269 -0.00016
Cl11 -0.04255 0.01190 -0.01482
Cl12 0.00007 -0.00146 -0.00044
Cl13 0.00042 -0.00126 0.00038
Cl14 -0.00151 -0.00157 -0.00144
Cl15 0.00114 -0.00206 -0.00260
Cl16 0.00072 0.01712 -0.02545
Cl17 0.00122 0.00047 0.00058
Cl18 0.00222 0.00095 0.00057
Cl19 -0.01585 0.04217 0.02516
Cl20 0.00070 0.00120 -0.00301
Cl21 -0.00034 0.00011 -0.00005
Cl22 0.00084 -0.00284 -0.00130
Cl23 0.00069 0.00014 -0.00005
Cl24 0.00218 0.00214 0.00071
Co1 0.00113 -0.00248 -0.00151
Co2 0.00061 0.00490 -0.00165
Co3 0.03555 -0.12821 0.02239
Co4 -0.00167 0.00334 0.00244
Rb1 0.00124 0.00410 -0.00168
Rb2 0.00068 0.00111 0.00321
Rb3 -0.00020 -0.00136 -0.00113
Rb4 0.00098 0.00186 -0.00134
Cs1 0.00057 0.00049 0.00036
Cs2 -0.00067 0.00251 0.00131
Cs3 0.00029 -0.00100 -0.00147
Cs4 -0.00207 0.00234 -0.00283
Tl1 -0.00143 -0.00180 0.00137
Tl2 -0.00135 -0.00364 -0.00061
Tl3 -0.00031 -0.00034 0.00023
Tl4 -0.01579 0.00286 0.00067

Co3 moved by 0.00459 -0.01428 0.00002
Cl1 0.00020 0.00013 0.00239
Cl2 0.00048 0.00082 -0.00122
Cl3 0.00026 -0.00148 -0.00063
Cl4 -0.00020 0.00104 -0.00084
Cl5 -0.00027 -0.00028 0.00124
Cl6 -0.02978 -0.04640 0.00371
Cl7 -0.00058 0.00188 0.00020
Cl8 0.00183 0.00135 0.00135
Cl9 -0.00240 -0.00034 -0.00187
Cl10 0.00086 0.00352 0.00090
Cl11 0.04139 -0.01333 0.01363
Cl12 0.00035 -0.00104 -0.00132
Cl13 -0.00134 0.00203 0.00207
Cl14 -0.00215 -0.00253 0.00081
Cl15 0.00096 -0.00134 -0.00241
Cl16 0.00057 -0.01497 0.01982
Cl17 -0.00251 -0.00056 0.00364
Cl18 0.00185 0.00225 -0.00001
Cl19 0.01821 -0.04345 -0.02879
Cl20 -0.00029 0.00063 0.00053
Cl21 -0.00001 -0.00099 -0.00022
Cl22 -0.00121 0.00412 -0.00058
Cl23 -0.00008 0.00034 -0.00129
Cl24 -0.00219 -0.00457 -0.00065
Co1 0.00186 -0.00390 0.00087
Co2 -0.00212 0.00247 -0.00157
Co3 -0.03656 0.12260 -0.01765
Co4 0.00048 0.00251 -0.00179
Rb1 0.00080 -0.00406 0.00259
Rb2 -0.00068 -0.00073 -0.00168
Rb3 0.00136 0.00065 0.00111
Rb4 -0.00118 0.00027 -0.00141
Cs1 -0.00008 0.00263 -0.00132
Cs2 -0.00035 -0.00449 -0.00009
Cs3 -0.00083 0.00219 0.00164
Cs4 0.00018 -0.00488 0.00381
Tl1 -0.00230 0.00111 0.00295
Tl2 0.00221 0.00074 0.00076
Tl3 -0.00048 -0.00220 0.00048
Tl4 0.01374 -0.00172 0.00081

Co3 moved by -0.00284 -0.00774 0.01253
Cl1 -0.00044 -0.00006 0.00131
Cl2 0.00034 0.00054 -0.00134
Cl3 0.00117 -0.00155 -0.00064
Cl4 0.00020 0.00098 -0.00093
Cl5 -0.00025 -0.00010 0.00186
Cl6 -0.03441 -0.04530 0.00951
Cl7 -0.00109 0.00221 0.00040
Cl8 0.00079 0.00034 0.00112
Cl9 -0.00066 -0.00061 0.00106
Cl10 0.00057 0.00241 0.00017
Cl11 0.01601 -0.00683 0.01170
Cl12 0.00101 0.00114 -0.00175
Cl13 -0.00098 0.00084 0.00240
Cl14 -0.00129 -0.00323 -0.00005
Cl15 0.00150 -0.00179 -0.00294
Cl16 -0.00738 -0.03283 0.07447
Cl17 -0.00043 -0.00123 0.00077
Cl18 0.00148 0.00240 -0.00084
Cl19 -0.00313 0.00402 0.00719
Cl20 0.00024 -0.00083 -0.00094
Cl21 -0.00036 0.00011 -0.00337
Cl22 0.00045 0.00068 -0.00140
Cl23 -0.00145 0.00136 -0.00193
Cl24 0.00027 -0.00299 0.00020
Co1 0.00267 -0.00440 0.00080
Co2 -0.00129 0.00254 -0.00040
Co3 0.03104 0.08468 -0.11294
Co4 -0.00095 0.00453 -0.00088
Rb1 0.00196 -0.00374 -0.00065
Rb2 -0.00011 0.00094 0.00154
Rb3 0.00113 0.00015 0.00079
Rb4 -0.00150 0.00031 -0.00163
Cs1 -0.00332 0.00075 -0.00132
Cs2 -0.00020 -0.00337 -0.00056
Cs3 -0.00212 0.00009 0.00315
Cs4 0.00089 -0.00425 0.00321
Tl1 -0.00385 0.00301 0.00764
Tl2 0.00750 0.00060 0.00137
Tl3 -0.00097 -0.00374 0.00297
Tl4 -0.00306 0.00222 0.00089

Co3 moved by 0.00284 0.00774 -0.01253
Cl1 0.00060 0.00041 0.00404
Cl2 -0.00090 -0.00249 0.00056
Cl3 0.00080 -0.00125 -0.00069
Cl4 0.00022 0.00043 0.00089
Cl5 -0.00114 -0.00157 0.00110
Cl6 0.03608 0.05142 -0.01029
Cl7 -0.00015 0.00097 0.00026
Cl8 0.00083 -0.00012 0.00123
Cl9 -0.00043 -0.00141 -0.00243
Cl10 0.00055 0.00381 0.00059
Cl11 -0.01595 0.00562 -0.01220
Cl12 -0.00059 -0.00364 0.00000
Cl13 0.00004 -0.00004 0.00007
Cl14 -0.00239 -0.00088 -0.00058
Cl15 0.00059 -0.00160 -0.00206
Cl16 0.00849 0.03253 -0.07400
Cl17 -0.00085 0.00114 0.00346
Cl18 0.00258 0.00080 0.00140
Cl19 0.00341 -0.00221 -0.00821
Cl20 0.00017 0.00264 -0.00152
Cl21 0.00002 -0.00099 0.00315
Cl22 -0.00082 0.00061 -0.00048
Cl23 0.00206 -0.00086 0.00059
Cl24 -0.00028 0.00056 -0.00014
Co1 0.00032 -0.00198 -0.00143
Co2 -0.00021 0.00483 -0.00281
Co3 -0.03076 -0.09171 0.10766
Co4 -0.00023 0.00131 0.00149
Rb1 0.00008 0.00379 0.00153
Rb2 0.00011 -0.00056 0.00001
Rb3 0.00003 -0.00087 -0.00080
Rb4 0.00131 0.00182 -0.00112
Cs1 0.00377 0.00236 0.00037
Cs2 -0.00084 0.00137 0.00178
Cs3 0.00160 0.00110 -0.00299
Cs4 -0.00279 0.00172 -0.00220
Tl1 0.00013 -0.00369 -0.00331
Tl2 -0.00661 -0.00350 -0.00121
Tl3 0.00019 0.00121 -0.00229
Tl4 0.00096 -0.00106 0.00060

Co4 moved by 0.01500 -0.00002 0.00001
Cl1 -0.00039 0.00138 0.00162
Cl2 -0.00061 -0.00054 -0.00039
Cl3 0.00106 -0.00156 -0.00118
Cl4 0.00041 0.00037 -0.00007
Cl5 -0.00184 -0.00058 0.00110
Cl6 -0.00059 0.00276 0.00055
Cl7 -0.00180 0.00069 0.00006
Cl8 0.00073 0.00001 0.00101
Cl9 -0.00062 -0.00137 -0.00066
Cl10 -0.00246 0.00290 0.00041
Cl11 0.00050 -0.00038 -0.00038
Cl12 -0.00043 0.00000 -0.00043
Cl13 0.00700 0.00203 -0.00225
Cl14 0.03514 0.03921 -0.00776
Cl15 0.01756 -0.02429 -0.01586
Cl16 0.00055 0.00222 -0.00250
Cl17 0.00010 -0.00006 0.00126
Cl18 0.00116 0.00045 0.00059
Cl19 0.00045 0.00098 -0.00049
Cl20 0.09358 -0.01148 0.02677
Cl21 -0.00119 -0.00026 0.00044
Cl22 0.00024 0.00091 -0.00103
Cl23 0.00063 0.00067 -0.00070
Cl24 -0.00042 -0.00211 -0.00042
Co1 0.00146 -0.00194 -0.00016
Co2 -0.00072 0.00339 -0.00045
Co3 0.00050 -0.00491 -0.00026
Co4 -0.15751 -0.00147 -0.00622
Rb1 0.00020 -0.00089 0.00170
Rb2 0.00126 0.00078 -0.00145
Rb3 0.00188 0.00084 0.00245
Rb4 0.00188 0.00069 0.00204
Cs1 -0.00001 0.00303 0.00041
Cs2 0.00252 0.00167 -0.00222
Cs3 -0.00071 0.00014 -0.00145
Cs4 -0.00098 -0.00149 -0.00016
Tl1 -0.00726 -0.00715 0.00489
Tl2 0.00241 -0.00207 0.00007
Tl3 0.00704 -0.00367 -0.00050
Tl4 -0.00071 0.00110 0.00161

Co4 moved by -0.01500 0.00002 -0.00001
Cl1 0.00055 -0.00103 0.00375
Cl2 0.00005 -0.00142 -0.00038
Cl3 0.00091 -0.00124 -0.00016
Cl4 0.00001 0.00103 0.00005
Cl5 0.00044 -0.00111 0.00185
Cl6 0.00067 0.00151 -0.00170
Cl7 0.00056 0.00248 0.00059
Cl8 0.00088 0.00022 0.00135
Cl9 -0.00047 -0.00065 -0.00072
Cl10 0.00360 0.00329 0.00032
Cl11 -0.00088 -0.00063 -0.00049
Cl12 0.00084 -0.00247 -0.00132
Cl13 -0.00803 -0.00148 0.00540
Cl14 -0.03941 -0.04522 0.00753
Cl15 -0.01566 0.02171 0.01131
Cl16 0.00087 -0.00029 -0.00336
Cl17 -0.00137 -0.00004 0.00297
Cl18 0.00289 0.00275 -0.00003
Cl19 0.00001 0.00056 -0.00083
Cl20 -0.08697 0.01196 -0.02660
Cl21 0.00084 -0.00063 -0.00071
Cl22 -0.00060 0.00040 -0.00085
Cl23 -0.00002 -0.00019 -0.00064
Cl24 0.00042 -0.00032 0.00048
Co1 0.00153 -0.00442 -0.00047
Co2 -0.00077 0.00399 -0.00277
Co3 0.00127 -0.00239 0.00234
Co4 0.15100 0.00995 0.00274
Rb1 0.00183 0.00094 -0.00082
Rb2 -0.00126 -0.00041 0.00300
Rb3 -0.00072 -0.00156 -0.00246
Rb4 -0.00208 0.00144 -0.00484
Cs1 0.00048 0.00009 -0.00136
Cs2 -0.00353 -0.00363 0.00341
Cs3 0.00016 0.00104 0.00161
Cs4 -0.00091 -0.00107 0.00120
Tl1 0.00350 0.00647 -0.00057
Tl2 -0.00153 -0.00084 0.00009
Tl3 -0.00777 0.00118 0.00123
Tl4 -0.00134 0.00004 -0.00012

Co4 moved by -0.00459 0.01428 -0.00002
Cl1 0.00139 0.00002 0.00370
Cl2 -0.00012 -0.00175 0.00009
Cl3 0.00100 -0.00169 -0.00041
Cl4 -0.00005 0.00068 0.00023
Cl5 0.00131 -0.00164 0.00243
Cl6 0.00060 0.00257 -0.00157
Cl7 0.00006 0.00156 0.00018
Cl8 0.00128 -0.00025 0.00214
Cl9 -0.00096 -0.00164 -0.00051
Cl10 0.00265 0.00631 0.00087
Cl11 0.00018 -0.00055 -0.00197
Cl12 0.00141 -0.00497 -0.00152
Cl13 -0.00135 0.01534 -0.02454
Cl14 0.02851 0.04885 -0.00870
Cl15 -0.02047 0.05052 0.02527
Cl16 0.00153 -0.00049 -0.00392
Cl17 -0.00094 0.00063 0.00288
Cl18 0.00119 -0.00032 0.00093
Cl19 0.00019 0.00044 -0.00079
Cl20 -0.04126 0.01387 -0.01407
Cl21 0.00179 0.00006 -0.00168
Cl22 -0.00045 0.00023 -0.00037
Cl23 -0.00062 -0.00141 -0.00064
Cl24 -0.00026 -0.00128 -0.00024
Co1 0.00274 -0.00177 -0.00030
Co2 -0.00131 0.00442 -0.00322
Co3 -0.00021 -0.00324 0.00300
Co4 0.04254 -0.13578 0.02649
Rb1 0.00119 0.00411 -0.00204
Rb2 0.00080 -0.00113 -0.00085
Rb3 -0.00005 -0.00144 -0.00095
Rb4 -0.00107 -0.00095 -0.00172
Cs1 0.00019 0.00495 0.00029
Cs2 0.00017 -0.00207 0.00124
Cs3 0.00043 0.00151 0.00288
Cs4 -0.00078 -0.00114 0.00007
Tl1 -0.00533 0.00563 -0.00352
Tl2 0.00088 -0.00025 0.00006
Tl3 -0.01600 0.00067 0.00085
Tl4 -0.00081 0.00138 -0.00007

Co4 moved by 0.00459 -0.01428 0.00002
Cl1 -0.00123 0.00032 0.00167
Cl2 -0.00043 -0.00021 -0.00087
Cl3 0.00097 -0.00112 -0.00093
Cl4 0.00046 0.00073 -0.00026
Cl5 -0.00269 -0.00004 0.00051
Cl6 -0.00052 0.00168 0.00041
Cl7 -0.00131 0.00161 0.00048
Cl8 0.00035 0.00048 0.00022
Cl9 -0.00014 -0.00038 -0.00087
Cl10 -0.00153 -0.00011 -0.00012
Cl11 -0.00057 -0.00045 0.00112
Cl12 -0.00099 0.00251 -0.00023
Cl13 0.00055 -0.01487 0.02690
Cl14 -0.03405 -0.05461 0.00854
Cl15 0.02027 -0.05046 -0.02794
Cl16 -0.00012 0.00241 -0.00194
Cl17 -0.00035 -0.00072 0.00137
Cl18 0.00287 0.00352 -0.00037
Cl19 0.00026 0.00110 -0.00053
Cl20 0.04269 -0.01172 0.01201
Cl21 -0.00213 -0.00095 0.00143
Cl22 0.00008 0.00107 -0.00151
Cl23 0.00122 0.00189 -0.00071
Cl24 0.00026 -0.00115 0.00030
Co1 0.00027 -0.00460 -0.00033
Co2 -0.00019 0.00295 0.00000
Co3 0.00202 -0.00405 -0.00093
Co4 -0.04072 0.13981 -0.02902
Rb1 0.00084 -0.00400 0.00290
Rb2 -0.00080 0.00151 0.00239
Rb3 0.00121 0.00071 0.00092
Rb4 0.00089 0.00308 -0.00102
Cs1 0.00027 -0.00184 -0.00124
Cs2 -0.00122 0.00007 -0.00001
Cs3 -0.00097 -0.00032 -0.00270
Cs4 -0.00111 -0.00142 0.00096
Tl1 0.00162 -0.00633 0.00789
Tl2 0.00001 -0.00265 0.00010
Tl3 0.01521 -0.00319 -0.00013
Tl4 -0.00124 -0.00024 0.00156

Co4 moved by -0.00284 -0.00774 0.01253
Cl1 -0.00088 0.00002 0.00174
Cl2 -0.00038 -0.00050 -0.00128
Cl3 0.00045 -0.00081 -0.00074
Cl4 -0.00012 0.00050 -0.00134
Cl5 -0.00089 -0.00048 0.00293
Cl6 0.00067 0.00100 -0.00037
Cl7 -0.00040 0.00156 0.00054
Cl8 -0.00091 0.00132 -0.00029
Cl9 -0.00010 -0.00007 -0.00028
Cl10 0.00086 0.00132 0.00078
Cl11 -0.00005 -0.00219 -0.00026
Cl12 0.00067 -0.00070 -0.00126
Cl13 -0.00519 -0.03016 0.08602
Cl14 -0.04102 -0.05766 0.01480
Cl15 -0.00187 -0.00127 0.00309
Cl16 0.00037 0.00147 -0.00146
Cl17 -0.00094 0.00051 -0.00212
Cl18 0.00273 0.00315 -0.00054
Cl19 0.00084 0.00070 -0.00113
Cl20 0.01624 -0.00580 0.00997
Cl21 -0.00032 -0.00095 -0.00058
Cl22 0.00090 0.00359 -0.00193
Cl23 0.00033 0.00080 -0.00077
Cl24 -0.00017 -0.00216 -0.00046
Co1 0.00099 -0.00443 0.00066
Co2 0.00074 0.00267 -0.00029
Co3 0.00041 -0.00196 -0.00012
Co4 0.02900 0.10312 -0.12108
Rb1 0.00206 -0.00446 -0.00030
Rb2 -0.00171 -0.00026 0.00352
Rb3 0.00115 0.00023 0.00065
Rb4 0.00387 0.00312 -0.00151
Cs1 0.00047 -0.00079 -0.00177
Cs2 -0.00500 -0.00210 0.00002
Cs3 -0.00044 0.00133 0.00064
Cs4 -0.00238 -0.00062 0.00439
Tl1 0.00307 -0.00461 0.00600
Tl2 -0.00050 -0.00241 -0.00020
Tl3 -0.00067 -0.00006 0.00001
Tl4 -0.00187 -0.00195 0.00432

Co4 moved by 0.00284 0.00774 -0.01253
Cl1 0.00104 0.00032 0.00364
Cl2 -0.00017 -0.00146 0.00050
Cl3 0.00151 -0.00200 -0.00060
Cl4 0.00054 0.00091 0.00132
Cl5 -0.00051 -0.00120 0.00002
Cl6 -0.00060 0.00326 -0.00079
Cl7 -0.00084 0.00162 0.00012
Cl8 0.00253 -0.00109 0.00265
Cl9 -0.00099 -0.00195 -0.00111
Cl10 0.00026 0.00489 -0.00004
Cl11 -0.00034 0.00119 -0.00062
Cl12 -0.00026 -0.00178 -0.00050
Cl13 0.00443 0.03312 -0.09050
Cl14 0.03542 0.05096 -0.01547
Cl15 0.00419 -0.00254 -0.00839
Cl16 0.00105 0.00044 -0.00441
Cl17 -0.00036 -0.00060 0.00628
Cl18 0.00132 0.00004 0.00110
Cl19 -0.00037 0.00083 -0.00019
Cl20 -0.01616 0.00785 -0.01275
Cl21 -0.00003 0.00006 0.00032
Cl22 -0.00127 -0.00228 0.00006
Cl23 0.00029 -0.00031 -0.00057
Cl24 0.00016 -0.00029 0.00051
Co1 0.00200 -0.00194 -0.00130
Co2 -0.00224 0.00470 -0.00294
Co3 0.00138 -0.00532 0.00222
Co4 -0.02838 -0.09662 0.12932
Rb1 -0.00004 0.00455 0.00120
Rb2 0.00168 0.00063 -0.00197
Rb3 0.00001 -0.00095 -0.00069
Rb4 -0.00408 -0.00100 -0.00123
Cs1 0.00001 0.00391 0.00082
Cs2 0.00400 0.00011 0.00121
Cs3 -0.00010 -0.00014 -0.00049
Cs4 0.00050 -0.00195 -0.00337
Tl1 -0.00676 0.00390 -0.00168
Tl2 0.00138 -0.00049 0.00037
Tl3 -0.00006 -0.00249 0.00070
Tl4 -0.00017 0.00309 -0.00278

Rb1 moved by 0.01500 -0.00002 0.00001
Cl1 0.00000 0.00013 0.00210
Cl2 -0.00078 -0.00118 -0.00047
Cl3 -0.00078 -0.00083 -0.00050
Cl4 0.00010 0.00067 -0.00027
Cl5 0.00755 0.00121 0.00348
Cl6 0.00011 0.00218 -0.00059
Cl7 -0.00220 0.00211 0.00050
Cl8 0.00121 0.00067 0.00177
Cl9 0.00797 0.00116 0.00124
Cl10 0.00004 0.00169 0.00054
Cl11 -0.00010 -0.00021 -0.00056
Cl12 -0.00015 -0.00093 0.00080
Cl13 0.00082 -0.00083 0.00057
Cl14 -0.00170 -0.00198 -0.00032
Cl15 0.00252 -0.00169 -0.00322
Cl16 0.00189 0.00016 -0.00332
Cl17 -0.00078 -0.00022 0.00255
Cl18 0.00166 0.00145 0.00019
Cl19 0.00169 0.00085 -0.00138
Cl20 0.00026 0.00119 -0.00137
Cl21 -0.00024 -0.00060 0.00012
Cl22 -0.00046 0.00072 0.00052
Cl23 0.00024 0.00005 -0.00091
Cl24 -0.00052 -0.00237 0.00025
Co1 0.00282 -0.00342 0.00045
Co2 0.00096 0.00343 -0.00068
Co3 -0.00003 -0.00373 0.00192
Co4 -0.00141 0.00284 0.00134
Rb1 -0.02546 -0.00603 0.00165
Rb2 -0.00048 0.00022 0.00064
Rb3 0.00087 -0.00040 -0.00005
Rb4 -0.00003 0.00240 -0.00093
Cs1 0.00235 0.00030 -0.00052
Cs2 0.00186 -0.00229 0.00068
Cs3 -0.00065 0.00067 -0.00013
Cs4 -0.00087 -0.00170 0.00006
Tl1 -0.00174 -0.00074 0.00175
Tl2 0.00020 0.00032 0.00076
Tl3 0.00159 0.00136 -0.00460
Tl4 0.00165 0.00337 -0.00405

Rb1 moved by -0.01500 0.00002 -0.00001
Cl1 0.00016 0.00022 0.00326
Cl2 0.00023 -0.00079 -0.00031
Cl3 0.00273 -0.00198 -0.00083
Cl4 0.00031 0.00074 0.00025
Cl5 -0.00956 -0.00311 -0.00052
Cl6 -0.00003 0.00210 -0.00057
Cl7 0.00098 0.00106 0.00016
Cl8 0.00038 -0.00044 0.00056
Cl9 -0.00848 -0.00295 -0.00260
Cl10 0.00108 0.00453 0.00019
Cl11 -0.00030 -0.00082 -0.00031
Cl12 0.00055 -0.00156 -0.00256
Cl13 -0.00177 0.00161 0.00189
Cl14 -0.00195 -0.00214 -0.00029
Cl15 -0.00045 -0.00169 -0.00181
Cl16 -0.00046 0.00177 -0.00254
Cl17 -0.00051 0.00013 0.00169
Cl18 0.00240 0.00176 0.00036
Cl19 -0.00122 0.00067 0.00008
Cl20 0.00017 0.00067 -0.00109
Cl21 -0.00011 -0.00028 -0.00039
Cl22 0.00012 0.00058 -0.00240
Cl23 0.00040 0.00043 -0.00042
Cl24 0.00052 -0.00007 -0.00019
Co1 0.00016 -0.00294 -0.00108
Co2 -0.00244 0.00394 -0.00255
Co3 0.00182 -0.00359 0.00018
Co4 0.00022 0.00300 -0.00072
Rb1 0.02751 0.00612 -0.00075
Rb2 0.00047 0.00017 0.00091
Rb3 0.00029 -0.00032 0.00002
Rb4 -0.00016 -0.00027 -0.00182
Cs1 -0.00188 0.00283 -0.00043
Cs2 -0.00288 0.00028 0.00054
Cs3 0.00011 0.00051 0.00029
Cs4 -0.00101 -0.00086 0.00097
Tl1 -0.00199 0.00007 0.00255
Tl2 0.00066 -0.00323 -0.00059
Tl3 -0.00237 -0.00392 0.00535
Tl4 -0.00370 -0.00220 0.00550

Rb1 moved by -0.00459 0.01428 -0.00002
Cl1 0.00002 0.00014 0.00221
Cl2 -0.00036 -0.00102 -0.00065
Cl3 0.00115 -0.00106 -0.00046
Cl4 0.00010 0.00068 -0.00038
Cl5 -0.00121 -0.00030 0.00160
Cl6 -0.00042 0.00064 -0.00031
Cl7 -0.00047 0.00192 0.00056
Cl8 0.00038 0.00140 0.00162
Cl9 -0.00087 -0.00041 -0.00052
Cl10 0.00026 0.00281 0.00046
Cl11 0.00074 -0.00150 0.00026
Cl12 0.00061 0.00009 -0.00138
Cl13 -0.00176 0.00547 0.00324
Cl14 -0.00218 -0.00360 0.00017
Cl15 0.00005 0.00169 -0.00504
Cl16 -0.00083 0.00480 -0.00197
Cl17 -0.00077 0.00000 0.00251
Cl18 0.00177 0.00166 -0.00013
Cl19 -0.00062 0.00439 -0.00327
Cl20 0.00108 -0.00019 -0.00035
Cl21 -0.00039 -0.00040 0.00040
Cl22 0.00024 0.00242 -0.00130
Cl23 -0.00034 0.00122 -0.00069
Cl24 -0.00029 -0.00152 0.00010
Co1 0.00221 -0.00376 -0.00009
Co2 0.00008 0.00315 -0.00138
Co3 0.00039 0.00021 -0.00134
Co4 -0.00121 0.00670 -0.00297
Rb1 0.00329 -0.02435 0.00552
Rb2 0.00008 0.00002 0.00036
Rb3 0.00046 -0.00035 -0.00041
Rb4 0.00115 0.00218 -0.00085
Cs1 -0.00145 0.00197 -0.00017
Cs2 -0.00247 -0.00063 0.00078
Cs3 -0.00019 0.00051 -0.00043
Cs4 -0.00130 -0.00074 0.00133
Tl1 -0.00240 0.00079 0.00313
Tl2 0.00218 -0.00042 0.00105
Tl3 0.00199 -0.00302 -0.00076
Tl4 0.00127 -0.00162 -0.00042

Rb1 moved by 0.00459 -0.01428 0.00002
Cl1 0.00014 0.00021 0.00314
Cl2 -0.00019 -0.00095 -0.00013
Cl3 0.00080 -0.00175 -0.00088
Cl4 0.00032 0.00072 0.00037
Cl5 -0.00014 -0.00138 0.00137
Cl6 0.00048 0.00362 -0.00084
Cl7 -0.00077 0.00126 0.00011
Cl8 0.00123 -0.00115 0.00075
Cl9 -0.00027 -0.00162 -0.00087
Cl10 0.00086 0.00339 0.00028
Cl11 -0.00111 0.00048 -0.00113
Cl12 -0.00020 -0.00257 -0.00037
Cl13 0.00093 -0.00519 -0.00089
Cl14 -0.00147 -0.00051 -0.00079
Cl15 0.00201 -0.00520 0.00016
Cl16 0.00218 -0.00249 -0.00377
Cl17 -0.00052 -0.00009 0.00173
Cl18 0.00228 0.00155 0.00067
Cl19 0.00112 -0.00273 0.00182
Cl20 -0.00067 0.00205 -0.00211
Cl21 0.00005 -0.00048 -0.00067
Cl22 -0.00060 -0.00113 -0.00058
Cl23 0.00095 -0.00074 -0.00066
Cl24 0.00029 -0.00091 -0.00004
Co1 0.00077 -0.00260 -0.00056
Co2 -0.00155 0.00422 -0.00183
Co3 0.00140 -0.00747 0.00340
Co4 0.00002 -0.00090 0.00365
Rb1 -0.00131 0.02451 -0.00464
Rb2 -0.00009 0.00036 0.00119
Rb3 0.00070 -0.00038 0.00038
Rb4 -0.00136 -0.00005 -0.00190
Cs1 0.00191 0.00114 -0.00078
Cs2 0.00146 -0.00136 0.00045
Cs3 -0.00034 0.00068 0.00059
Cs4 -0.00058 -0.00183 -0.00032
Tl1 -0.00133 -0.00146 0.00119
Tl2 -0.00129 -0.00250 -0.00088
Tl3 -0.00277 0.00050 0.00144
Tl4 -0.00332 0.00274 0.00194

Rb1 moved by -0.00284 -0.00774 0.01253
Cl1 -0.00015 0.00024 0.00214
Cl2 -0.00051 -0.00154 -0.00041
Cl3 0.00111 -0.00147 -0.00065
Cl4 0.00011 0.00074 -0.00055
Cl5 -0.00336 -0.00204 0.00189
Cl6 0.00036 0.00325 -0.00053
Cl7 -0.00042 0.00145 0.00026
Cl8 0.00042 0.00023 0.00316
Cl9 -0.00276 -0.00198 -0.00005
Cl10 0.00112 0.00383 0.00033
Cl11 -0.00095 0.00019 -0.00072
Cl12 0.00137 -0.00160 -0.00195
Cl13 -0.00052 -0.00110 0.00211
Cl14 -0.00168 -0.00086 -0.00052
Cl15 0.00079 -0.00633 0.00355
Cl16 0.00077 0.00021 -0.00176
Cl17 -0.00027 0.00039 0.00059
Cl18 0.00190 0.00105 0.00022
Cl19 0.00000 -0.00338 0.00453
Cl20 -0.00049 0.00172 -0.00172
Cl21 0.00024 0.00008 -0.00154
Cl22 0.00096 0.00037 -0.00161
Cl23 -0.00054 -0.00040 0.00028
Cl24 0.00050 -0.00049 0.00004
Co1 0.00260 -0.00291 0.00037
Co2 0.00071 0.00388 -0.00088
Co3 0.00238 -0.00729 0.00016
Co4 0.00109 -0.00096 0.00010
Rb1 0.01021 0.02024 -0.01582
Rb2 0.00003 -0.00009 0.00241
Rb3 0.00051 -0.00071 0.00058
Rb4 -0.00054 0.00047 -0.00226
Cs1 0.00014 0.00193 -0.00133
Cs2 -0.00049 -0.00064 -0.00028
Cs3 -0.00022 0.00031 0.00170
Cs4 -0.00092 -0.00088 0.00082
Tl1 -0.00168 -0.00042 0.00249
Tl2 0.00009 -0.00161 -0.00112
Tl3 -0.00556 -0.00278 0.00298
Tl4 -0.00634 -0.00113 0.00297

Rb1 moved by 0.00284 0.00774 -0.01253
Cl1 0.00031 0.00011 0.00321
Cl2 -0.00004 -0.00043 -0.00037
Cl3 0.00084 -0.00134 -0.00069
Cl4 0.00030 0.00066 0.00054
Cl5 0.00191 0.00035 0.00107
Cl6 -0.00028 0.00102 -0.00063
Cl7 -0.00081 0.00172 0.00041
Cl8 0.00117 -0.00002 -0.00086
Cl9 0.00170 -0.00004 -0.00133
Cl10 0.00001 0.00237 0.00042
Cl11 0.00057 -0.00121 -0.00015
Cl12 -0.00095 -0.00089 0.00020
Cl13 -0.00041 0.00186 0.00034
Cl14 -0.00197 -0.00325 -0.00009
Cl15 0.00122 0.00255 -0.00813
Cl16 0.00066 0.00171 -0.00410
Cl17 -0.00102 -0.00049 0.00365
Cl18 0.00216 0.00216 0.00033
Cl19 0.00055 0.00531 -0.00624
Cl20 0.00090 0.00014 -0.00073
Cl21 -0.00058 -0.00096 0.00126
Cl22 -0.00132 0.00093 -0.00030
Cl23 0.00117 0.00089 -0.00158
Cl24 -0.00051 -0.00195 0.00001
Co1 0.00038 -0.00346 -0.00101
Co2 -0.00220 0.00349 -0.00234
Co3 -0.00061 0.00002 0.00195
Co4 -0.00226 0.00677 0.00052
Rb1 -0.00817 -0.02012 0.01671
Rb2 -0.00004 0.00047 -0.00088
Rb3 0.00065 -0.00002 -0.00061
Rb4 0.00034 0.00166 -0.00049
Cs1 0.00035 0.00117 0.00037
Cs2 -0.00056 -0.00134 0.00151
Cs3 -0.00032 0.00088 -0.00153
Cs4 -0.00096 -0.00169 0.00020
Tl1 -0.00204 -0.00025 0.00182
Tl2 0.00078 -0.00131 0.00128
Tl3 0.00472 0.00023 -0.00227
Tl4 0.00436 0.00228 -0.00147

Rb2 moved by 0.01500 -0.00002 0.00001
Cl1 0.00215 -0.00001 0.00309
Cl2 -0.00117 -0.00169 -0.00017
Cl3 -0.00112 -0.00050 -0.00007
Cl4 0.00019 0.00060 0.00001
Cl5 -0.00056 -0.00054 0.00150
Cl6 -0.00010 0.00195 -0.00069
Cl7 -0.00100 0.00193 0.00033
Cl8 0.00209 0.00093 0.00029
Cl9 -0.00063 -0.00143 -0.00144
Cl10 0.00145 0.00381 0.00023
Cl11 -0.00006 -0.00034 -0.00010
Cl12 0.00043 -0.00077 -0.00086
Cl13 -0.00043 0.00021 0.00161
Cl14 -0.00062 -0.00248 -0.00251
Cl15 0.00179 -0.00255 -0.00222
Cl16 0.00020 0.00097 -0.00281
Cl17 0.00233 0.00160 0.00080
Cl18 0.00267 0.00126 -0.00002
Cl19 0.00153 0.00071 -0.00012
Cl20 -0.00072 0.00077 -0.00117
Cl21 0.00100 -0.00182 -0.00064
Cl22 0.00032 -0.00004 -0.00118
Cl23 0.00036 -0.00019 -0.00074
Cl24 -0.00029 -0.00182 -0.00064
Co1 0.00124 -0.00331 -0.00020
Co2 0.00243 0.00501 -0.00444
Co3 0.00053 -0.00305 0.00119
Co4 0.00066 0.00416 -0.00065
Rb1 0.00054 -0.00002 0.00035
Rb2 -0.01895 -0.00077 0.00182
Rb3 0.00259 -0.00140 -0.00027
Rb4 -0.00030 0.00162 -0.00156
Cs1 0.00033 0.00108 -0.00063
Cs2 -0.00002 -0.00118 0.00091
Cs3 -0.00037 0.00154 0.00015
Cs4 -0.00100 -0.00196 0.00041
Tl1 0.00216 -0.00126 0.00164
Tl2 0.00065 0.00005 0.00209
Tl3 -0.00188 -0.00293 0.00085
Tl4 0.00158 0.00190 0.00583

Rb2 moved by -0.01500 0.00002 -0.00001
Cl1 -0.00237 0.00027 0.00222
Cl2 0.00063 -0.00027 -0.00062
Cl3 0.00308 -0.00231 -0.00128
Cl4 0.00022 0.00080 -0.00002
Cl5 -0.00084 -0.00114 0.00146
Cl6 0.00018 0.00233 -0.00047
Cl7 -0.00023 0.00124 0.00034
Cl8 -0.00050 -0.00072 0.00212
Cl9 -0.00047 -0.00059 0.00005
Cl10 -0.00036 0.00241 0.00048
Cl11 -0.00033 -0.00068 -0.00078
Cl12 -0.00001 -0.00171 -0.00090
Cl13 -0.00051 0.00058 0.00085
Cl14 -0.00299 -0.00163 0.00180
Cl15 0.00030 -0.00085 -0.00279
Cl16 0.00122 0.00095 -0.00303
Cl17 -0.00332 -0.00156 0.00346
Cl18 0.00137 0.00199 0.00058
Cl19 -0.00106 0.00082 -0.00121
Cl20 0.00114 0.00109 -0.00128
Cl21 -0.00133 0.00096 0.00036
Cl22 -0.00063 0.00131 -0.00063
Cl23 0.00025 0.00066 -0.00061
Cl24 0.00029 -0.00062 0.00069
Co1 0.00176 -0.00304 -0.00044
Co2 -0.00393 0.00234 0.00126
Co3 0.00127 -0.00425 0.00088
Co4 -0.00186 0.00167 0.00128
Rb1 0.00149 0.00010 0.00054
Rb2 0.01897 0.00114 -0.00028
Rb3 -0.00144 0.00070 0.00024
Rb4 0.00010 0.00052 -0.00119
Cs1 0.00015 0.00203 -0.00032
Cs2 -0.00102 -0.00080 0.00033
Cs3 -0.00018 -0.00035 0.00001
Cs4 -0.00088 -0.00062 0.00061
Tl1 -0.00587 0.00058 0.00265
Tl2 0.00024 -0.00297 -0.00194
Tl3 0.00109 0.00038 -0.00013
Tl4 -0.00363 -0.00074 -0.00429

Rb2 moved by -0.00459 0.01428 -0.00002
Cl1 -0.00017 0.00118 0.00253
Cl2 -0.00049 -0.00140 -0.00034
Cl3 0.00117 -0.00103 -0.00074
Cl4 -0.00007 -0.00018 0.00047
Cl5 -0.00066 -0.00130 0.00202
Cl6 -0.00003 0.00186 -0.00076
Cl7 0.00075 0.00003 0.00013
Cl8 0.00053 0.00233 -0.00033
Cl9 -0.00069 -0.00075 -0.00049
Cl10 0.00057 0.00341 0.00136
Cl11 0.00007 -0.00076 -0.00097
Cl12 0.00007 -0.00307 -0.00074
Cl13 -0.00048 0.00040 0.00163
Cl14 -0.00226 -0.00061 0.00087
Cl15 -0.00014 -0.00173 -0.00152
Cl16 0.00052 0.00082 -0.00377
Cl17 -0.00062 0.00111 0.00153
Cl18 0.00017 0.00861 0.00303
Cl19 -0.00033 0.00246 0.00135
Cl20 0.00044 0.00143 -0.00126
Cl21 -0.00210 0.00493 0.00275
Cl22 -0.00008 0.00341 -0.00073
Cl23 -0.00055 -0.00014 -0.00094
Cl24 -0.00029 -0.00140 -0.00027
Co1 0.00313 0.00064 -0.00027
Co2 0.00087 0.00294 -0.00112
Co3 0.00062 -0.00304 0.00225
Co4 -0.00041 0.00139 -0.00047
Rb1 0.00119 -0.00011 0.00005
Rb2 0.00494 -0.02373 -0.00516
Rb3 -0.00114 0.00003 0.00019
Rb4 0.00023 0.00124 -0.00191
Cs1 -0.00022 0.00180 0.00023
Cs2 -0.00089 -0.00065 0.00014
Cs3 0.00069 0.00169 0.00035
Cs4 -0.00163 0.00050 0.00022
Tl1 -0.00349 -0.00066 0.00272
Tl2 0.00187 -0.00215 0.00128
Tl3 -0.00098 0.00330 -0.00436
Tl4 -0.00011 -0.00280 0.00103

Rb2 moved by 0.00459 -0.01428 0.00002
Cl1 0.00033 -0.00084 0.00283
Cl2 -0.00006 -0.00058 -0.00044
Cl3 0.00078 -0.00178 -0.00059
Cl4 0.00049 0.00160 -0.00050
Cl5 -0.00074 -0.00038 0.00094
Cl6 0.00010 0.00241 -0.00040
Cl7 -0.00198 0.00314 0.00054
Cl8 0.00105 -0.00212 0.00276
Cl9 -0.00040 -0.00127 -0.00089
Cl10 0.00052 0.00283 -0.00064
Cl11 -0.00045 -0.00026 0.00009
Cl12 0.00034 0.00057 -0.00101
Cl13 -0.00046 0.00039 0.00082
Cl14 -0.00139 -0.00349 -0.00150
Cl15 0.00220 -0.00166 -0.00349
Cl16 0.00090 0.00110 -0.00209
Cl17 -0.00067 -0.00121 0.00272
Cl18 0.00389 -0.00595 -0.00272
Cl19 0.00081 -0.00090 -0.00260
Cl20 -0.00002 0.00042 -0.00119
Cl21 0.00162 -0.00531 -0.00296
Cl22 -0.00023 -0.00215 -0.00108
Cl23 0.00117 0.00061 -0.00041
Cl24 0.00029 -0.00102 0.00033
Co1 -0.00015 -0.00703 -0.00038
Co2 -0.00234 0.00445 -0.00212
Co3 0.00118 -0.00426 -0.00017
Co4 -0.00078 0.00442 0.00111
Rb1 0.00085 0.00018 0.00083
Rb2 -0.00482 0.02417 0.00681
Rb3 0.00228 -0.00076 -0.00022
Rb4 -0.00043 0.00089 -0.00084
Cs1 0.00070 0.00132 -0.00119
Cs2 -0.00014 -0.00134 0.00109
Cs3 -0.00123 -0.00050 -0.00018
Cs4 -0.00024 -0.00308 0.00081
Tl1 -0.00023 0.00000 0.00159
Tl2 -0.00100 -0.00075 -0.00112
Tl3 0.00019 -0.00581 0.00501
Tl4 -0.00195 0.00395 0.00044

Rb2 moved by -0.00284 -0.00774 0.01253
Cl1 0.00021 -0.00033 0.00422
Cl2 0.00049 -0.00017 -0.00036
Cl3 0.00178 -0.00215 -0.00093
Cl4 0.00026 0.00115 0.00024
Cl5 -0.00065 -0.00008 0.00005
Cl6 -0.00011 0.00176 -0.00076
Cl7 -0.00134 0.00233 0.00046
Cl8 0.00040 -0.00305 0.00545
Cl9 -0.00076 -0.00124 -0.00186
Cl10 0.00048 0.00452 0.00043
Cl11 0.00008 -0.00082 -0.00044
Cl12 0.00012 -0.00075 -0.00091
Cl13 -0.00028 0.00105 -0.00018
Cl14 -0.00276 -0.00157 0.00342
Cl15 0.00159 -0.00048 -0.00324
Cl16 0.00070 0.00077 -0.00352
Cl17 -0.00177 -0.00132 0.00433
Cl18 0.00211 0.00016 0.00028
Cl19 0.00047 0.00164 0.00228
Cl20 0.00089 0.00080 -0.00095
Cl21 0.00029 -0.00227 0.00008
Cl22 -0.00072 -0.00151 -0.00043
Cl23 0.00048 0.00028 -0.00048
Cl24 -0.00009 -0.00136 0.00016
Co1 0.00146 -0.00431 -0.00084
Co2 -0.00531 0.00363 -0.00237
Co3 0.00000 -0.00243 0.00192
Co4 -0.00299 0.00127 0.00216
Rb1 0.00098 -0.00026 0.00207
Rb2 0.00500 0.00862 -0.01386
Rb3 0.00077 0.00000 -0.00066
Rb4 -0.00023 0.00036 -0.00007
Cs1 0.00033 0.00218 -0.00004
Cs2 -0.00023 -0.00148 0.00146
Cs3 -0.00070 -0.00013 -0.00058
Cs4 -0.00057 -0.00244 0.00039
Tl1 -0.00347 0.00046 0.00113
Tl2 0.00124 -0.00014 0.00000
Tl3 0.00057 -0.00620 0.00204
Tl4 0.00126 0.00352 -0.00007

Rb2 moved by 0.00284 0.00774 -0.01253
Cl1 -0.00005 0.00067 0.00115
Cl2 -0.00103 -0.00180 -0.00042
Cl3 0.00018 -0.00067 -0.00040
Cl4 0.00015 0.00026 -0.00026
Cl5 -0.00074 -0.00160 0.00291
Cl6 0.00018 0.00252 -0.00040
Cl7 0.00012 0.00084 0.00021
Cl8 0.00103 0.00303 -0.00274
Cl9 -0.00033 -0.00078 0.00047
Cl10 0.00060 0.00172 0.00022
Cl11 -0.00047 -0.00020 -0.00043
Cl12 0.00031 -0.00175 -0.00085
Cl13 -0.00066 -0.00027 0.00263
Cl14 -0.00075 -0.00258 -0.00429
Cl15 0.00048 -0.00294 -0.00178
Cl16 0.00072 0.00115 -0.00233
Cl17 0.00051 0.00122 -0.00007
Cl18 0.00194 0.00307 0.00027
Cl19 0.00002 -0.00003 -0.00351
Cl20 -0.00048 0.00107 -0.00151
Cl21 -0.00066 0.00144 -0.00034
Cl22 0.00040 0.00276 -0.00138
Cl23 0.00013 0.00019 -0.00087
Cl24 0.00009 -0.00107 -0.00010
Co1 0.00154 -0.00204 0.00020
Co2 0.00377 0.00375 -0.00088
Co3 0.00179 -0.00488 0.00016
Co4 0.00183 0.00455 -0.00153
Rb1 0.00106 0.00034 -0.00117
Rb2 -0.00497 -0.00807 0.01524
Rb3 0.00040 -0.00073 0.00063
Rb4 0.00003 0.00177 -0.00268
Cs1 0.00015 0.00093 -0.00091
Cs2 -0.00080 -0.00051 -0.00023
Cs3 0.00016 0.00131 0.00075
Cs4 -0.00130 -0.00013 0.00063
Tl1 -0.00026 -0.00113 0.00320
Tl2 -0.00036 -0.00277 0.00017
Tl3 -0.00137 0.00370 -0.00131
Tl4 -0.00331 -0.00235 0.00154

Rb3 moved by 0.01500 -0.00002 0.00001
Cl1 0.00146 -0.00073 0.00224
Cl2 -0.00019 -0.00092 -0.00040
Cl3 0.00248 -0.00125 -0.00155
Cl4 0.00154 -0.00098 -0.00088
Cl5 -0.00076 -0.00100 0.00169
Cl6 -0.00046 0.00197 -0.00061
Cl7 0.00098 0.00154 -0.00043
Cl8 0.00085 0.00044 0.00106
Cl9 -0.00067 -0.00117 -0.00026
Cl10 0.00023 0.00362 0.00202
Cl11 0.00014 -0.00002 0.00003
Cl12 -0.00031 -0.00257 -0.00070
Cl13 -0.00057 0.00037 0.00093
Cl14 -0.00224 -0.00221 -0.00046
Cl15 -0.00062 -0.00124 -0.00238
Cl16 0.00066 0.00091 -0.00351
Cl17 0.00586 0.00136 0.00401
Cl18 0.00214 0.00165 0.00022
Cl19 -0.00153 0.00130 -0.00048
Cl20 0.00024 0.00083 -0.00125
Cl21 0.00875 0.00107 0.00169
Cl22 -0.00067 -0.00050 -0.00066
Cl23 0.00033 0.00053 -0.00084
Cl24 -0.00031 -0.00118 0.00148
Co1 0.00058 -0.00334 0.00089
Co2 -0.00170 0.00353 -0.00059
Co3 0.00262 -0.00390 0.00194
Co4 0.00071 0.00267 0.00114
Rb1 0.00131 0.00001 0.00041
Rb2 0.00201 -0.00097 0.00074
Rb3 -0.02475 -0.00476 0.00164
Rb4 -0.00001 0.00066 -0.00183
Cs1 -0.00021 0.00162 -0.00062
Cs2 -0.00089 -0.00093 0.00044
Cs3 0.00208 -0.00062 0.00017
Cs4 -0.00083 0.00012 0.00091
Tl1 -0.00223 0.00148 0.00284
Tl2 0.00055 -0.00194 -0.00038
Tl3 0.00171 0.00122 -0.00466
Tl4 0.00170 0.00334 -0.00401

Rb3 moved by -0.01500 0.00002 -0.00001
Cl1 -0.00131 0.00107 0.00312
Cl2 -0.00036 -0.00106 -0.00038
Cl3 -0.00053 -0.00155 0.00020
Cl4 -0.00110 0.00240 0.00086
Cl5 -0.00063 -0.00068 0.00127
Cl6 0.00053 0.00230 -0.00055
Cl7 -0.00221 0.00163 0.00111
Cl8 0.00077 -0.00019 0.00131
Cl9 -0.00043 -0.00085 -0.00112
Cl10 0.00090 0.00259 -0.00127
Cl11 -0.00050 -0.00098 -0.00086
Cl12 0.00073 0.00007 -0.00105
Cl13 -0.00037 0.00042 0.00152
Cl14 -0.00141 -0.00190 -0.00016
Cl15 0.00270 -0.00216 -0.00263
Cl16 0.00076 0.00100 -0.00234
Cl17 -0.00765 -0.00165 0.00020
Cl18 0.00192 0.00156 0.00033
Cl19 0.00200 0.00024 -0.00084
Cl20 0.00015 0.00102 -0.00123
Cl21 -0.00847 -0.00177 -0.00198
Cl22 0.00029 0.00181 -0.00121
Cl23 0.00028 -0.00006 -0.00051
Cl24 0.00027 -0.00126 -0.00142
Co1 0.00242 -0.00304 -0.00151
Co2 0.00020 0.00386 -0.00265
Co3 -0.00084 -0.00339 0.00016
Co4 -0.00189 0.00316 -0.00051
Rb1 0.00072 0.00006 0.00048
Rb2 -0.00201 0.00134 0.00080
Rb3 0.02579 0.00403 -0.00165
Rb4 -0.00018 0.00148 -0.00093
Cs1 0.00068 0.00149 -0.00034
Cs2 -0.00014 -0.00106 0.00079
Cs3 -0.00263 0.00183 0.00000
Cs4 -0.00105 -0.00268 0.00012
Tl1 -0.00149 -0.00215 0.00147
Tl2 0.00032 -0.00097 0.00054
Tl3 -0.00250 -0.00373 0.00532
Tl4 -0.00373 -0.00222 0.00555

Rb3 moved by -0.00459 0.01428 -0.00002
Cl1 -0.00167 0.00383 0.00360
Cl2 -0.00069 -0.00251 -0.00011
Cl3 0.00016 0.00250 -0.00341
Cl4 -0.00183 0.00784 0.00251
Cl5 -0.00088 -0.00077 0.00201
Cl6 -0.00005 0.00211 -0.00086
Cl7 -0.00162 0.00475 -0.00150
Cl8 0.00173 -0.00087 0.00188
Cl9 -0.00066 -0.00098 -0.00037
Cl10 0.00098 0.00413 -0.00017
Cl11 -0.00067 0.00067 -0.00014
Cl12 -0.00007 -0.00140 -0.00076
Cl13 -0.00059 0.00038 0.00082
Cl14 -0.00212 -0.00195 -0.00066
Cl15 0.00125 -0.00138 -0.00229
Cl16 0.00067 0.00091 -0.00341
Cl17 -0.00101 0.00066 0.00228
Cl18 0.00165 0.00000 0.00068
Cl19 0.00045 0.00110 -0.00046
Cl20 -0.00040 0.00197 -0.00112
Cl21 -0.00114 0.00015 -0.00023
Cl22 -0.00052 0.00030 -0.00090
Cl23 0.00121 -0.00092 0.00024
Cl24 0.00045 0.00060 -0.00033
Co1 0.00100 0.00084 -0.00360
Co2 -0.00128 0.00756 -0.00408
Co3 0.00166 -0.00415 0.00128
Co4 0.00015 0.00228 0.00056
Rb1 0.00089 0.00005 0.00006
Rb2 -0.00161 0.00062 0.00102
Rb3 0.00414 -0.02668 0.00403
Rb4 -0.00046 0.00163 -0.00054
Cs1 0.00035 0.00146 -0.00093
Cs2 -0.00043 -0.00110 0.00014
Cs3 -0.00227 0.00091 0.00022
Cs4 0.00036 -0.00007 0.00098
Tl1 -0.00003 0.00070 0.00314
Tl2 -0.00006 -0.00028 0.00116
Tl3 0.00172 -0.00319 -0.00038
Tl4 0.00125 -0.00170 -0.00036

Rb3 moved by 0.00459 -0.01428 0.00002
Cl1 0.00193 -0.00389 0.00164
Cl2 0.00015 0.00054 -0.00067
Cl3 0.00175 -0.00544 0.00223
Cl4 0.00210 -0.00585 -0.00239
Cl5 -0.00052 -0.00091 0.00095
Cl6 0.00013 0.00216 -0.00030
Cl7 0.00041 -0.00147 0.00206
Cl8 -0.00012 0.00112 0.00047
Cl9 -0.00043 -0.00104 -0.00101
Cl10 0.00014 0.00207 0.00091
Cl11 0.00030 -0.00170 -0.00073
Cl12 0.00049 -0.00109 -0.00100
Cl13 -0.00035 0.00041 0.00163
Cl14 -0.00153 -0.00216 0.00005
Cl15 0.00083 -0.00202 -0.00273
Cl16 0.00076 0.00101 -0.00244
Cl17 -0.00024 -0.00075 0.00197
Cl18 0.00240 0.00321 -0.00013
Cl19 0.00003 0.00044 -0.00085
Cl20 0.00081 -0.00012 -0.00134
Cl21 0.00076 -0.00102 -0.00005
Cl22 0.00015 0.00099 -0.00097
Cl23 -0.00059 0.00138 -0.00157
Cl24 -0.00047 -0.00302 0.00040
Co1 0.00199 -0.00717 0.00293
Co2 -0.00022 -0.00022 0.00088
Co3 0.00011 -0.00314 0.00080
Co4 -0.00132 0.00355 0.00008
Rb1 0.00114 0.00002 0.00083
Rb2 0.00162 -0.00024 0.00053
Rb3 -0.00291 0.02582 -0.00411
Rb4 0.00027 0.00051 -0.00220
Cs1 0.00012 0.00165 -0.00004
Cs2 -0.00060 -0.00089 0.00109
Cs3 0.00171 0.00027 -0.00005
Cs4 -0.00223 -0.00250 0.00005
Tl1 -0.00372 -0.00137 0.00116
Tl2 0.00093 -0.00263 -0.00101
Tl3 -0.00251 0.00063 0.00111
Tl4 -0.00329 0.00286 0.00183

Rb3 moved by -0.00284 -0.00774 0.01253
Cl1 0.00015 -0.00065 0.00383
Cl2 0.00001 0.00014 -0.00038
Cl3 0.00042 -0.00656 0.00532
Cl4 0.00030 -0.00107 0.00078
Cl5 -0.00038 -0.00039 0.00018
Cl6 -0.00016 0.00157 -0.00065
Cl7 -0.00087 -0.00187 0.00478
Cl8 0.00010 0.00082 0.00089
Cl9 -0.00019 -0.00055 -0.00214
Cl10 0.00159 0.00268 -0.00070
Cl11 -0.00060 -0.00046 0.00125
Cl12 0.00075 -0.00050 -0.00095
Cl13 -0.00059 0.00042 0.00070
Cl14 -0.00192 -0.00262 -0.00024
Cl15 0.00114 -0.00180 -0.00256
Cl16 0.00048 0.00101 -0.00344
Cl17 -0.00236 -0.00086 0.00287
Cl18 0.00222 0.00280 0.00017
Cl19 0.00037 0.00070 -0.00062
Cl20 -0.00056 0.00033 0.00001
Cl21 -0.00276 -0.00143 0.00030
Cl22 0.00032 0.00140 -0.00093
Cl23 -0.00038 0.00102 -0.00116
Cl24 0.00110 -0.00149 -0.00059
Co1 0.00319 -0.00703 -0.00068
Co2 0.00088 0.00008 -0.00248
Co3 0.00227 -0.00348 0.00181
Co4 0.00060 0.00319 0.00094
Rb1 0.00095 -0.00032 0.00103
Rb2 -0.00006 0.00048 0.00003
Rb3 0.00905 0.01946 -0.01567
Rb4 -0.00005 0.00142 -0.00113
Cs1 0.00026 0.00119 0.00127
Cs2 -0.00049 -0.00128 0.00222
Cs3 -0.00023 0.00093 -0.00081
Cs4 -0.00142 -0.00194 -0.00038
Tl1 -0.00218 -0.00039 0.00085
Tl2 0.00060 -0.00148 0.00038
Tl3 -0.00513 -0.00236 0.00296
Tl4 -0.00641 -0.00108 0.00296

Rb3 moved by 0.00284 0.00774 -0.01253
Cl1 0.00001 0.00100 0.00154
Cl2 -0.00056 -0.00210 -0.00040
Cl3 0.00144 0.00333 -0.00625
Cl4 0.00012 0.00249 -0.00080
Cl5 -0.00102 -0.00129 0.00278
Cl6 0.00024 0.00271 -0.00051
Cl7 -0.00029 0.00539 -0.00449
Cl8 0.00151 -0.00056 0.00148
Cl9 -0.00090 -0.00147 0.00076
Cl10 -0.00048 0.00353 0.00143
Cl11 0.00025 -0.00053 -0.00207
Cl12 -0.00033 -0.00199 -0.00081
Cl13 -0.00035 0.00037 0.00175
Cl14 -0.00173 -0.00150 -0.00037
Cl15 0.00093 -0.00160 -0.00245
Cl16 0.00095 0.00091 -0.00241
Cl17 0.00104 0.00076 0.00137
Cl18 0.00183 0.00041 0.00037
Cl19 0.00011 0.00083 -0.00069
Cl20 0.00095 0.00151 -0.00251
Cl21 0.00247 0.00056 -0.00057
Cl22 -0.00069 -0.00010 -0.00094
Cl23 0.00099 -0.00055 -0.00019
Cl24 -0.00112 -0.00095 0.00068
Co1 -0.00022 0.00069 0.00007
Co2 -0.00236 0.00727 -0.00077
Co3 -0.00049 -0.00381 0.00027
Co4 -0.00178 0.00264 -0.00030
Rb1 0.00108 0.00039 -0.00015
Rb2 0.00005 -0.00009 0.00152
Rb3 -0.00788 -0.02014 0.01556
Rb4 -0.00015 0.00071 -0.00163
Cs1 0.00022 0.00192 -0.00221
Cs2 -0.00055 -0.00071 -0.00100
Cs3 -0.00030 0.00025 0.00098
Cs4 -0.00046 -0.00063 0.00141
Tl1 -0.00155 -0.00028 0.00347
Tl2 0.00027 -0.00143 -0.00022
Tl3 0.00440 -0.00017 -0.00225
Tl4 0.00431 0.00222 -0.00147

Rb4 moved by 0.01500 -0.00002 0.00001
Cl1 0.00011 0.00038 0.00267
Cl2 0.00176 -0.00046 -0.00011
Cl3 0.00104 -0.00105 -0.00062
Cl4 0.00159 -0.00012 -0.00184
Cl5 0.00027 -0.00157 0.00145
Cl6 -0.00228 0.00017 -0.00068
Cl7 -0.00122 0.00211 0.00087
Cl8 0.00319 0.00042 0.00126
Cl9 -0.00068 -0.00106 -0.00070
Cl10 0.00213 0.00408 -0.00017
Cl11 -0.00207 0.00026 -0.00055
Cl12 0.00019 -0.00125 -0.00075
Cl13 0.00887 0.00313 0.00149
Cl14 -0.00181 -0.00101 -0.00175
Cl15 0.00225 -0.00274 -0.00375
Cl16 0.00035 0.00070 -0.00274
Cl17 -0.00068 -0.00020 0.00185
Cl18 0.00218 0.00153 0.00059
Cl19 0.00014 0.00028 -0.00076
Cl20 -0.00097 0.00126 -0.00197
Cl21 -0.00013 -0.00030 0.00030
Cl22 -0.00059 0.00039 -0.00099
Cl23 0.00061 -0.00018 -0.00040
Cl24 0.00000 -0.00117 0.00004
Co1 0.00151 -0.00295 -0.00186
Co2 -0.00347 0.00148 -0.00118
Co3 0.00337 -0.00173 0.00112
Co4 0.00139 0.00253 0.00532
Rb1 0.00108 0.00138 0.00076
Rb2 -0.00021 0.00047 0.00075
Rb3 0.00066 -0.00072 -0.00016
Rb4 -0.01902 -0.00009 -0.00046
Cs1 0.00018 0.00085 -0.00052
Cs2 0.00260 -0.00217 -0.00026
Cs3 -0.00026 0.00165 0.00197
Cs4 0.00109 -0.00138 -0.00051
Tl1 -0.00125 -0.00087 0.00276
Tl2 0.00048 -0.00060 -0.00062
Tl3 -0.00191 -0.00260 -0.00098
Tl4 -0.00052 0.00116 0.00113

Rb4 moved by -0.01500 0.00002 -0.00001
Cl1 0.00005 -0.00003 0.00269
Cl2 -0.00242 -0.00145 -0.00077
Cl3 0.00091 -0.00177 -0.00071
Cl4 -0.00118 0.00152 0.00177
Cl5 -0.00166 -0.00011 0.00152
Cl6 0.00231 0.00409 -0.00048
Cl7 -0.00001 0.00107 -0.00021
Cl8 -0.00156 -0.00015 0.00110
Cl9 -0.00042 -0.00097 -0.00068
Cl10 -0.00103 0.00213 0.00097
Cl11 0.00168 -0.00126 -0.00032
Cl12 0.00023 -0.00124 -0.00100
Cl13 -0.00915 -0.00214 0.00109
Cl14 -0.00182 -0.00309 0.00114
Cl15 -0.00016 -0.00066 -0.00128
Cl16 0.00107 0.00123 -0.00313
Cl17 -0.00060 0.00010 0.00239
Cl18 0.00187 0.00168 -0.00005
Cl19 0.00033 0.00127 -0.00055
Cl20 0.00138 0.00060 -0.00050
Cl21 -0.00021 -0.00058 -0.00056
Cl22 0.00021 0.00091 -0.00088
Cl23 -0.00001 0.00065 -0.00095
Cl24 -0.00001 -0.00127 0.00001
Co1 0.00147 -0.00343 0.00123
Co2 0.00199 0.00589 -0.00204
Co3 -0.00158 -0.00559 0.00097
Co4 -0.00257 0.00330 -0.00462
Rb1 0.00095 -0.00130 0.00013
Rb2 0.00020 -0.00009 0.00079
Rb3 0.00049 0.00000 0.00013
Rb4 0.01828 0.00193 -0.00236
Cs1 0.00029 0.00226 -0.00043
Cs2 -0.00365 0.00021 0.00150
Cs3 -0.00027 -0.00047 -0.00181
Cs4 -0.00295 -0.00118 0.00151
Tl1 -0.00248 0.00019 0.00156
Tl2 0.00041 -0.00232 0.00079
Tl3 0.00111 0.00006 0.00166
Tl4 -0.00151 0.00002 0.00037

Rb4 moved by -0.00459 0.01428 -0.00002
Cl1 0.00037 -0.00013 0.00388
Cl2 -0.00089 0.00012 -0.00061
Cl3 0.00252 -0.00311 -0.00109
Cl4 -0.00080 0.00221 0.00184
Cl5 -0.00185 0.00429 0.00074
Cl6 -0.00006 0.00299 -0.00061
Cl7 0.00041 0.00097 -0.00045
Cl8 0.00142 0.00116 0.00118
Cl9 -0.00072 -0.00204 0.00024
Cl10 0.00046 0.00458 0.00033
Cl11 0.00131 -0.00112 -0.00045
Cl12 -0.00006 -0.00212 -0.00173
Cl13 -0.00089 0.00107 0.00103
Cl14 -0.00076 -0.00172 0.00114
Cl15 0.00005 -0.00109 -0.00288
Cl16 0.00064 0.00071 -0.00265
Cl17 -0.00077 -0.00054 0.00108
Cl18 0.00213 0.00172 0.00044
Cl19 -0.00031 0.00036 -0.00073
Cl20 0.00065 0.00107 -0.00124
Cl21 -0.00018 -0.00047 -0.00043
Cl22 -0.00016 0.00030 -0.00088
Cl23 -0.00007 0.00013 -0.00068
Cl24 -0.00070 -0.00053 -0.00011
Co1 0.00123 -0.00344 0.00113
Co2 -0.00258 0.00714 -0.00396
Co3 -0.00012 -0.00353 0.00053
Co4 -0.00157 0.00091 -0.00027
Rb1 0.00227 0.00115 0.00091
Rb2 0.00058 0.00045 0.00030
Rb3 0.00016 0.00018 0.00061
Rb4 0.00475 -0.01474 -0.00638
Cs1 -0.00032 0.00323 -0.00093
Cs2 -0.00269 -0.00082 0.00121
Cs3 0.00070 -0.00010 0.00105
Cs4 -0.00171 -0.00191 0.00088
Tl1 -0.00264 0.00019 0.00155
Tl2 0.00106 -0.00132 -0.00096
Tl3 -0.00060 -0.00171 0.00538
Tl4 -0.00029 0.00548 0.00159

Rb4 moved by 0.00459 -0.01428 0.00002
Cl1 -0.00021 0.00048 0.00149
Cl2 0.00028 -0.00204 -0.00024
Cl3 -0.00056 0.00030 -0.00024
Cl4 0.00122 -0.00079 -0.00192
Cl5 0.00037 -0.00561 0.00235
Cl6 0.00013 0.00127 -0.00055
Cl7 -0.00163 0.00220 0.00111
Cl8 0.00024 -0.00079 0.00111
Cl9 -0.00037 0.00002 -0.00162
Cl10 0.00067 0.00164 0.00042
Cl11 -0.00172 0.00010 -0.00043
Cl12 0.00048 -0.00038 -0.00003
Cl13 -0.00008 -0.00029 0.00142
Cl14 -0.00289 -0.00241 -0.00174
Cl15 0.00202 -0.00230 -0.00213
Cl16 0.00078 0.00121 -0.00320
Cl17 -0.00052 0.00045 0.00317
Cl18 0.00192 0.00149 0.00011
Cl19 0.00078 0.00118 -0.00058
Cl20 -0.00023 0.00078 -0.00121
Cl21 -0.00017 -0.00041 0.00017
Cl22 -0.00021 0.00101 -0.00099
Cl23 0.00068 0.00034 -0.00067
Cl24 0.00064 -0.00220 0.00011
Co1 0.00176 -0.00294 -0.00176
Co2 0.00108 0.00025 0.00070
Co3 0.00192 -0.00376 0.00155
Co4 0.00037 0.00494 0.00088
Rb1 -0.00023 -0.00108 -0.00001
Rb2 -0.00059 -0.00007 0.00124
Rb3 0.00100 -0.00090 -0.00064
Rb4 -0.00473 0.01664 0.00375
Cs1 0.00080 -0.00013 -0.00002
Cs2 0.00164 -0.00118 0.00003
Cs3 -0.00124 0.00129 -0.00088
Cs4 -0.00017 -0.00066 0.00015
Tl1 -0.00109 -0.00087 0.00276
Tl2 -0.00019 -0.00159 0.00113
Tl3 -0.00019 -0.00086 -0.00465
Tl4 -0.00176 -0.00436 -0.00010

Rb4 moved by -0.00284 -0.00774 0.01253
Cl1 -0.00019 0.00067 0.00094
Cl2 -0.00022 -0.00156 0.00071
Cl3 -0.00018 -0.00019 -0.00011
Cl4 -0.00153 0.00198 0.00366
Cl5 -0.00066 -0.00253 0.00276
Cl6 0.00085 0.00232 0.00013
Cl7 0.00029 0.00074 -0.00039
Cl8 -0.00077 -0.00044 0.00211
Cl9 -0.00049 -0.00059 -0.00069
Cl10 -0.00135 0.00048 0.00233
Cl11 -0.00002 -0.00057 -0.00005
Cl12 0.00030 -0.00117 -0.00096
Cl13 -0.00246 -0.00080 0.00253
Cl14 -0.00373 -0.00178 -0.00177
Cl15 0.00057 -0.00242 -0.00284
Cl16 0.00095 0.00120 -0.00293
Cl17 -0.00065 0.00010 0.00225
Cl18 0.00231 0.00232 -0.00059
Cl19 0.00046 0.00124 -0.00055
Cl20 -0.00001 0.00086 -0.00131
Cl21 -0.00027 -0.00081 -0.00130
Cl22 -0.00004 0.00120 -0.00082
Cl23 0.00010 0.00094 -0.00173
Cl24 0.00029 -0.00146 0.00030
Co1 0.00098 -0.00382 0.00278
Co2 0.00191 -0.00005 0.00063
Co3 0.00053 -0.00437 0.00104
Co4 0.00211 0.00478 -0.00025
Rb1 0.00068 -0.00047 -0.00036
Rb2 -0.00040 -0.00057 0.00198
Rb3 0.00040 0.00008 0.00024
Rb4 0.00478 0.00567 -0.01458
Cs1 0.00048 0.00066 -0.00047
Cs2 -0.00103 -0.00028 -0.00022
Cs3 0.00084 0.00209 0.00062
Cs4 -0.00202 -0.00087 0.00070
Tl1 -0.00094 -0.00087 0.00310
Tl2 -0.00044 -0.00309 0.00141
Tl3 -0.00030 0.00327 0.00136
Tl4 -0.00112 -0.00192 0.00035

Rb4 moved by 0.00284 0.00774 -0.01253
Cl1 0.00035 -0.00032 0.00442
Cl2 -0.00039 -0.00035 -0.00156
Cl3 0.00214 -0.00263 -0.00123
Cl4 0.00205 -0.00067 -0.00393
Cl5 -0.00073 0.00083 0.00021
Cl6 -0.00078 0.00194 -0.00129
Cl7 -0.00152 0.00243 0.00106
Cl8 0.00247 0.00090 0.00013
Cl9 -0.00061 -0.00143 -0.00068
Cl10 0.00236 0.00573 -0.00138
Cl11 -0.00036 -0.00046 -0.00082
Cl12 0.00012 -0.00132 -0.00079
Cl13 0.00150 0.00157 -0.00006
Cl14 0.00008 -0.00235 0.00118
Cl15 0.00150 -0.00098 -0.00217
Cl16 0.00048 0.00072 -0.00292
Cl17 -0.00064 -0.00020 0.00198
Cl18 0.00174 0.00089 0.00114
Cl19 0.00001 0.00029 -0.00076
Cl20 0.00042 0.00099 -0.00114
Cl21 -0.00007 -0.00007 0.00103
Cl22 -0.00033 0.00011 -0.00105
Cl23 0.00051 -0.00046 0.00038
Cl24 -0.00030 -0.00103 -0.00027
Co1 0.00202 -0.00256 -0.00342
Co2 -0.00344 0.00746 -0.00387
Co3 0.00126 -0.00291 0.00104
Co4 -0.00328 0.00108 0.00086
Rb1 0.00135 0.00054 0.00125
Rb2 0.00040 0.00095 -0.00043
Rb3 0.00076 -0.00080 -0.00026
Rb4 -0.00495 -0.00365 0.01207
Cs1 0.00000 0.00244 -0.00049
Cs2 0.00000 -0.00171 0.00145
Cs3 -0.00138 -0.00091 -0.00045
Cs4 0.00015 -0.00170 0.00033
Tl1 -0.00279 0.00020 0.00122
Tl2 0.00130 0.00016 -0.00125
Tl3 -0.00047 -0.00579 -0.00066
Tl4 -0.00092 0.00308 0.00115

Cs1 moved by 0.01500 -0.00002 0.00001
Cl1 -0.00049 0.00020 0.00289
Cl2 -0.00039 -0.00117 -0.00048
Cl3 0.00210 -0.00124 0.00039
Cl4 0.00024 0.00057 0.00032
Cl5 0.00036 -0.00273 0.00104
Cl6 -0.00090 0.00142 -0.00038
Cl7 0.00023 0.00060 0.00070
Cl8 0.00094 0.00030 0.00156
Cl9 0.00543 0.00186 -0.00133
Cl10 0.00079 0.00359 0.00042
Cl11 0.00135 0.00082 -0.00191
Cl12 0.00235 -0.00153 0.00112
Cl13 -0.00049 0.00031 0.00125
Cl14 -0.00147 -0.00248 -0.00072
Cl15 0.00063 -0.00133 -0.00253
Cl16 0.00529 0.00164 -0.00233
Cl17 -0.00072 -0.00047 0.00138
Cl18 0.00359 0.00107 -0.00261
Cl19 -0.00184 0.00159 -0.00008
Cl20 0.00021 0.00047 -0.00128
Cl21 0.00001 -0.00014 -0.00019
Cl22 -0.00050 0.00004 -0.00161
Cl23 -0.00067 0.00007 -0.00062
Cl24 0.00104 -0.00227 0.00052
Co1 0.00278 -0.00209 -0.00138
Co2 -0.00117 0.00429 -0.00150
Co3 0.00398 -0.00230 -0.00170
Co4 -0.00085 0.00279 0.00047
Rb1 0.00314 -0.00106 0.00013
Rb2 0.00009 -0.00026 0.00062
Rb3 0.00014 -0.00038 -0.00010
Rb4 -0.00015 0.00046 -0.00147
Cs1 -0.02601 0.00034 -0.00226
Cs2 -0.00057 0.00002 0.00071
Cs3 0.00024 0.00043 0.00040
Cs4 -0.00117 -0.00076 0.00033
Tl1 -0.00162 0.00125 0.00413
Tl2 0.00445 -0.00240 -0.00053
Tl3 -0.00208 -0.00326 0.00073
Tl4 0.00172 0.00175 0.00589

Cs1 moved by -0.01500 0.00002 -0.00001
Cl1 0.00065 0.00015 0.00246
Cl2 -0.00016 -0.00080 -0.00030
Cl3 -0.00015 -0.00156 -0.00170
Cl4 0.00018 0.00084 -0.00034
Cl5 -0.00177 0.00103 0.00193
Cl6 0.00097 0.00285 -0.00077
Cl7 -0.00147 0.00258 -0.00003
Cl8 0.00068 -0.00005 0.00080
Cl9 -0.00694 -0.00407 -0.00011
Cl10 0.00032 0.00261 0.00032
Cl11 -0.00169 -0.00180 0.00099
Cl12 -0.00190 -0.00100 -0.00280
Cl13 -0.00044 0.00048 0.00120
Cl14 -0.00216 -0.00167 0.00009
Cl15 0.00145 -0.00207 -0.00249
Cl16 -0.00341 0.00040 -0.00347
Cl17 -0.00057 0.00037 0.00286
Cl18 0.00043 0.00215 0.00326
Cl19 0.00231 -0.00005 -0.00123
Cl20 0.00021 0.00139 -0.00118
Cl21 -0.00036 -0.00074 -0.00008
Cl22 0.00013 0.00127 -0.00026
Cl23 0.00128 0.00041 -0.00074
Cl24 -0.00111 -0.00012 -0.00054
Co1 0.00021 -0.00428 0.00076
Co2 -0.00033 0.00309 -0.00171
Co3 -0.00218 -0.00496 0.00373
Co4 -0.00035 0.00303 0.00018
Rb1 -0.00110 0.00111 0.00076
Rb2 -0.00009 0.00064 0.00092
Rb3 0.00103 -0.00034 0.00008
Rb4 -0.00004 0.00167 -0.00127
Cs1 0.02652 0.00281 0.00131
Cs2 -0.00046 -0.00201 0.00052
Cs3 -0.00078 0.00076 -0.00024
Cs4 -0.00071 -0.00181 0.00069
Tl1 -0.00212 -0.00191 0.00020
Tl2 -0.00360 -0.00050 0.00071
Tl3 0.00129 0.00073 -0.00004
Tl4 -0.00376 -0.00061 -0.00445

Cs1 moved by -0.00459 0.01428 -0.00002
Cl1 -0.00014 0.00002 0.00177
Cl2 -0.00038 -0.00124 -0.00064
Cl3 0.00061 0.00061 0.00208
Cl4 0.00016 0.00069 0.00046
Cl5 -0.00272 0.00527 0.00448
Cl6 -0.00017 0.00168 -0.00051
Cl7 -0.00186 0.00155 0.00147
Cl8 0.00107 -0.00009 0.00059
Cl9 -0.00021 -0.00005 -0.00127
Cl10 0.00046 0.00114 0.00047
Cl11 -0.00002 0.00186 -0.00247
Cl12 -0.00131 0.00001 -0.00234
Cl13 -0.00072 -0.00056 0.00171
Cl14 -0.00367 0.00724 0.00375
Cl15 0.00243 -0.00318 -0.00265
Cl16 0.00043 0.00168 -0.00308
Cl17 -0.00078 0.00014 0.00225
Cl18 0.00139 0.00309 0.00199
Cl19 0.00045 0.00117 -0.00068
Cl20 -0.00062 0.00046 -0.00143
Cl21 -0.00014 -0.00096 0.00044
Cl22 -0.00045 0.00051 -0.00126
Cl23 0.00052 0.00080 -0.00074
Cl24 -0.00057 0.00194 -0.00061
Co1 0.00183 -0.00482 -0.00122
Co2 -0.00094 0.00414 -0.00031
Co3 0.00250 -0.00431 0.00139
Co4 0.00089 0.00681 0.00030
Rb1 -0.00083 0.00040 0.00071
Rb2 -0.00049 0.00042 0.00149
Rb3 0.00078 -0.00043 -0.00044
Rb4 -0.00075 0.00272 -0.00161
Cs1 0.00700 -0.02701 -0.00563
Cs2 0.00050 0.00016 0.00088
Cs3 -0.00065 0.00094 -0.00045
Cs4 -0.00061 -0.00114 -0.00008
Tl1 -0.00022 -0.00094 0.00345
Tl2 -0.00135 -0.00176 0.00072
Tl3 -0.00114 0.00385 -0.00398
Tl4 -0.00031 -0.00280 0.00099

Cs1 moved by 0.00459 -0.01428 0.00002
Cl1 0.00030 0.00032 0.00359
Cl2 -0.00017 -0.00073 -0.00014
Cl3 0.00133 -0.00343 -0.00348
Cl4 0.00025 0.00072 -0.00048
Cl5 0.00146 -0.00746 -0.00162
Cl6 0.00025 0.00260 -0.00065
Cl7 0.00064 0.00162 -0.00081
Cl8 0.00055 0.00033 0.00178
Cl9 -0.00086 -0.00196 -0.00012
Cl10 0.00066 0.00507 0.00027
Cl11 -0.00032 -0.00285 0.00154
Cl12 0.00179 -0.00256 0.00069
Cl13 -0.00023 0.00134 0.00074
Cl14 0.00002 -0.01079 -0.00410
Cl15 -0.00036 -0.00021 -0.00237
Cl16 0.00098 0.00024 -0.00278
Cl17 -0.00051 -0.00024 0.00199
Cl18 0.00266 0.00010 -0.00143
Cl19 0.00002 0.00036 -0.00064
Cl20 0.00103 0.00140 -0.00103
Cl21 -0.00020 0.00008 -0.00071
Cl22 0.00008 0.00079 -0.00062
Cl23 0.00009 -0.00033 -0.00061
Cl24 0.00050 -0.00433 0.00059
Co1 0.00117 -0.00153 0.00058
Co2 -0.00056 0.00325 -0.00292
Co3 -0.00073 -0.00300 0.00070
Co4 -0.00207 -0.00096 0.00035
Rb1 0.00288 -0.00032 0.00017
Rb2 0.00048 -0.00004 0.00006
Rb3 0.00038 -0.00029 0.00042
Rb4 0.00055 -0.00058 -0.00115
Cs1 -0.00669 0.03009 0.00451
Cs2 -0.00155 -0.00216 0.00034
Cs3 0.00011 0.00025 0.00061
Cs4 -0.00127 -0.00143 0.00110
Tl1 -0.00350 0.00025 0.00087
Tl2 0.00221 -0.00116 -0.00056
Tl3 0.00036 -0.00642 0.00475
Tl4 -0.00172 0.00394 0.00054

Cs1 moved by -0.00284 -0.00774 0.01253
Cl1 0.00011 -0.00001 0.00208
Cl2 -0.00039 -0.00137 -0.00052
Cl3 0.00156 0.00009 0.00350
Cl4 0.00048 0.00137 -0.00148
Cl5 -0.00005 -0.00293 0.00170
Cl6 0.00077 0.00301 -0.00054
Cl7 0.00000 0.00298 -0.00050
Cl8 0.00109 -0.00026 0.00116
Cl9 -0.00259 -0.00251 0.00099
Cl10 0.00045 0.00360 0.00037
Cl11 -0.00111 -0.00414 0.00449
Cl12 0.00243 -0.00158 0.00250
Cl13 -0.00040 0.00087 0.00148
Cl14 -0.00177 -0.00361 -0.00055
Cl15 0.00022 -0.00092 -0.00237
Cl16 0.00025 0.00038 -0.00158
Cl17 -0.00084 -0.00029 0.00090
Cl18 0.00038 0.00232 0.00520
Cl19 0.00104 0.00006 -0.00098
Cl20 0.00036 0.00100 -0.00103
Cl21 -0.00014 0.00040 -0.00158
Cl22 -0.00031 0.00042 -0.00085
Cl23 0.00102 0.00004 -0.00034
Cl24 0.00005 -0.00377 0.00109
Co1 -0.00118 -0.00462 0.00171
Co2 -0.00171 0.00499 -0.00072
Co3 -0.00359 -0.00384 0.00037
Co4 -0.00057 0.00175 -0.00028
Rb1 0.00123 0.00048 -0.00029
Rb2 0.00010 0.00081 0.00121
Rb3 0.00051 -0.00074 0.00169
Rb4 0.00023 -0.00002 -0.00146
Cs1 0.00433 0.01247 -0.02114
Cs2 -0.00096 -0.00171 -0.00010
Cs3 0.00003 0.00010 0.00100
Cs4 -0.00103 -0.00202 0.00201
Tl1 -0.00114 0.00093 0.00201
Tl2 -0.00107 -0.00068 -0.00104
Tl3 0.00075 -0.00660 0.00166
Tl4 0.00142 0.00355 0.00025

Cs1 moved by 0.00284 0.00774 -0.01253
Cl1 0.00005 0.00036 0.00328
Cl2 -0.00016 -0.00060 -0.00026
Cl3 0.00037 -0.00299 -0.00493
Cl4 -0.00005 0.00003 0.00146
Cl5 -0.00133 0.00122 0.00126
Cl6 -0.00071 0.00126 -0.00062
Cl7 -0.00123 0.00020 0.00117
Cl8 0.00053 0.00050 0.00120
Cl9 0.00149 0.00050 -0.00240
Cl10 0.00066 0.00260 0.00037
Cl11 0.00093 0.00341 -0.00573
Cl12 -0.00187 -0.00101 -0.00406
Cl13 -0.00053 -0.00009 0.00097
Cl14 -0.00188 -0.00053 -0.00007
Cl15 0.00185 -0.00247 -0.00264
Cl16 0.00117 0.00155 -0.00429
Cl17 -0.00045 0.00019 0.00334
Cl18 0.00353 0.00094 -0.00438
Cl19 -0.00058 0.00149 -0.00033
Cl20 0.00006 0.00086 -0.00143
Cl21 -0.00021 -0.00128 0.00132
Cl22 -0.00007 0.00088 -0.00103
Cl23 -0.00040 0.00043 -0.00100
Cl24 -0.00014 0.00140 -0.00111
Co1 0.00414 -0.00175 -0.00233
Co2 0.00021 0.00239 -0.00251
Co3 0.00542 -0.00346 0.00174
Co4 -0.00062 0.00406 0.00093
Rb1 0.00080 -0.00041 0.00118
Rb2 -0.00011 -0.00043 0.00033
Rb3 0.00064 0.00001 -0.00173
Rb4 -0.00043 0.00216 -0.00128
Cs1 -0.00398 -0.00948 0.02030
Cs2 -0.00007 -0.00027 0.00132
Cs3 -0.00057 0.00108 -0.00084
Cs4 -0.00085 -0.00054 -0.00099
Tl1 -0.00260 -0.00160 0.00229
Tl2 0.00195 -0.00223 0.00119
Tl3 -0.00151 0.00402 -0.00097
Tl4 -0.00346 -0.00242 0.00127

Cs2 moved by 0.01500 -0.00002 0.00001
Cl1 0.00022 0.00007 0.00315
Cl2 0.00161 -0.00175 -0.00300
Cl3 0.00187 -0.00236 -0.00026
Cl4 0.00000 0.00067 -0.00017
Cl5 0.00607 0.00207 0.00046
Cl6 0.00076 0.00118 -0.00112
Cl7 0.00053 0.00185 0.00172
Cl8 -0.00026 0.00005 0.00120
Cl9 0.00048 -0.00283 -0.00097
Cl10 0.00153 0.00231 0.00047
Cl11 -0.00012 -0.00091 -0.00056
Cl12 -0.00012 -0.00197 -0.00168
Cl13 0.00579 0.00183 0.00302
Cl14 -0.00266 -0.00290 0.00011
Cl15 -0.00136 -0.00075 -0.00176
Cl16 0.00079 0.00092 -0.00296
Cl17 -0.00044 0.00028 0.00204
Cl18 0.00189 0.00140 0.00016
Cl19 -0.00022 0.00126 -0.00065
Cl20 0.00152 0.00157 -0.00208
Cl21 -0.00036 -0.00065 -0.00069
Cl22 0.00190 0.00077 0.00077
Cl23 0.00045 0.00050 -0.00038
Cl24 0.00023 -0.00081 0.00004
Co1 0.00105 -0.00258 -0.00018
Co2 0.00069 0.00484 -0.00281
Co3 0.00046 -0.00395 0.00113
Co4 0.00242 0.00459 -0.00331
Rb1 0.00338 -0.00125 0.00022
Rb2 0.00050 -0.00004 0.00109
Rb3 0.00020 -0.00039 -0.00008
Rb4 0.00303 -0.00021 -0.00207
Cs1 0.00019 0.00261 -0.00037
Cs2 -0.02902 -0.00212 -0.00136
Cs3 -0.00016 0.00012 -0.00014
Cs4 -0.00101 -0.00029 0.00251
Tl1 -0.00206 0.00063 0.00167
Tl2 0.00032 -0.00219 -0.00008
Tl3 0.00279 -0.00010 0.00582
Tl4 -0.00290 -0.00147 0.00112

Cs2 moved by -0.01500 0.00002 -0.00001
Cl1 -0.00006 0.00028 0.00221
Cl2 -0.00213 -0.00022 0.00213
Cl3 0.00009 -0.00045 -0.00108
Cl4 0.00041 0.00073 0.00016
Cl5 -0.00702 -0.00355 0.00255
Cl6 -0.00071 0.00313 -0.00002
Cl7 -0.00177 0.00131 -0.00108
Cl8 0.00188 0.00019 0.00117
Cl9 -0.00156 0.00083 -0.00042
Cl10 -0.00033 0.00385 0.00034
Cl11 -0.00027 -0.00011 -0.00032
Cl12 0.00054 -0.00053 -0.00008
Cl13 -0.00724 -0.00121 -0.00063
Cl14 -0.00099 -0.00121 -0.00073
Cl15 0.00344 -0.00265 -0.00327
Cl16 0.00063 0.00099 -0.00289
Cl17 -0.00084 -0.00038 0.00220
Cl18 0.00216 0.00182 0.00039
Cl19 0.00069 0.00028 -0.00067
Cl20 -0.00113 0.00026 -0.00034
Cl21 0.00002 -0.00023 0.00042
Cl22 -0.00231 0.00057 -0.00271
Cl23 0.00016 -0.00003 -0.00096
Cl24 -0.00023 -0.00162 0.00002
Co1 0.00194 -0.00380 -0.00047
Co2 -0.00219 0.00253 -0.00043
Co3 0.00134 -0.00333 0.00095
Co4 -0.00363 0.00120 0.00399
Rb1 -0.00136 0.00135 0.00067
Rb2 -0.00050 0.00042 0.00046
Rb3 0.00095 -0.00033 0.00006
Rb4 -0.00321 0.00232 -0.00069
Cs1 0.00029 0.00050 -0.00059
Cs2 0.02800 0.00013 0.00262
Cs3 -0.00038 0.00107 0.00031
Cs4 -0.00085 -0.00229 -0.00149
Tl1 -0.00167 -0.00130 0.00265
Tl2 0.00056 -0.00072 0.00024
Tl3 -0.00358 -0.00243 -0.00505
Tl4 0.00085 0.00261 0.00040

Cs2 moved by -0.00459 0.01428 -0.00002
Cl1 0.00012 0.00015 0.00298
Cl2 -0.00087 0.00066 0.00118
Cl3 -0.00022 -0.00138 0.00048
Cl4 0.00029 0.00068 -0.00057
Cl5 -0.00034 0.00020 0.00088
Cl6 -0.00228 0.01106 0.00299
Cl7 -0.00078 0.00369 0.00371
Cl8 0.00110 0.00043 0.00128
Cl9 -0.00264 0.00556 0.00193
Cl10 0.00014 0.00597 0.00029
Cl11 -0.00113 -0.00108 -0.00066
Cl12 -0.00009 -0.00146 -0.00121
Cl13 -0.00096 0.00111 0.00087
Cl14 -0.00202 -0.00250 -0.00022
Cl15 0.00131 -0.00128 -0.00258
Cl16 0.00057 0.00014 -0.00233
Cl17 -0.00064 -0.00046 0.00289
Cl18 0.00202 0.00126 0.00017
Cl19 0.00159 -0.00079 -0.00086
Cl20 0.00028 0.00294 -0.00306
Cl21 -0.00032 -0.00021 0.00023
Cl22 -0.00159 0.00179 -0.00214
Cl23 0.00055 -0.00028 -0.00107
Cl24 -0.00015 -0.00309 0.00017
Co1 0.00122 -0.00257 0.00083
Co2 -0.00069 0.00194 -0.00250
Co3 0.00269 0.00046 0.00118
Co4 0.00101 0.00215 0.00059
Rb1 -0.00095 0.00040 0.00062
Rb2 -0.00034 0.00055 0.00026
Rb3 0.00076 -0.00044 -0.00036
Rb4 -0.00218 0.00128 -0.00072
Cs1 0.00123 0.00270 -0.00020
Cs2 0.00717 -0.03005 -0.00533
Cs3 -0.00073 0.00088 0.00083
Cs4 0.00004 -0.00202 0.00164
Tl1 -0.00148 0.00021 0.00134
Tl2 -0.00026 0.00055 0.00003
Tl3 0.00031 -0.00467 0.00027
Tl4 -0.00174 0.00553 -0.00384

Cs2 moved by 0.00459 -0.01428 0.00002
Cl1 0.00004 0.00020 0.00237
Cl2 0.00032 -0.00262 -0.00198
Cl3 0.00216 -0.00141 -0.00181
Cl4 0.00012 0.00073 0.00056
Cl5 -0.00108 -0.00190 0.00209
Cl6 0.00241 -0.00743 -0.00439
Cl7 -0.00044 -0.00050 -0.00298
Cl8 0.00053 -0.00018 0.00109
Cl9 0.00140 -0.00705 -0.00323
Cl10 0.00105 0.00018 0.00052
Cl11 0.00075 0.00006 -0.00021
Cl12 0.00051 -0.00102 -0.00054
Cl13 0.00005 -0.00033 0.00159
Cl14 -0.00163 -0.00162 -0.00040
Cl15 0.00076 -0.00211 -0.00243
Cl16 0.00085 0.00178 -0.00354
Cl17 -0.00064 0.00037 0.00135
Cl18 0.00203 0.00195 0.00037
Cl19 -0.00112 0.00232 -0.00045
Cl20 0.00009 -0.00113 0.00068
Cl21 -0.00002 -0.00067 -0.00050
Cl22 0.00117 -0.00042 0.00018
Cl23 0.00007 0.00075 -0.00028
Cl24 0.00014 0.00064 -0.00011
Co1 0.00178 -0.00381 -0.00146
Co2 -0.00081 0.00541 -0.00072
Co3 -0.00091 -0.00779 0.00090
Co4 -0.00218 0.00370 0.00004
Rb1 0.00296 -0.00034 0.00028
Rb2 0.00033 -0.00016 0.00128
Rb3 0.00040 -0.00028 0.00032
Rb4 0.00200 0.00087 -0.00204
Cs1 -0.00074 0.00041 -0.00075
Cs2 -0.00811 0.02818 0.00671
Cs3 0.00020 0.00031 -0.00068
Cs4 -0.00192 -0.00054 -0.00061
Tl1 -0.00224 -0.00088 0.00298
Tl2 0.00114 -0.00346 0.00014
Tl3 -0.00112 0.00215 0.00041
Tl4 -0.00031 -0.00436 0.00527

Cs2 moved by -0.00284 -0.00774 0.01253
Cl1 0.00013 0.00077 0.00129
Cl2 -0.00212 -0.00006 0.00406
Cl3 0.00152 -0.00004 -0.00154
Cl4 0.00037 0.00051 -0.00060
Cl5 -0.00292 -0.00243 0.00324
Cl6 0.00027 0.00006 -0.00094
Cl7 0.00021 0.00367 0.00573
Cl8 0.00153 0.00013 0.00134
Cl9 0.00006 -0.00301 -0.00035
Cl10 0.00056 0.00090 0.00122
Cl11 -0.00001 -0.00022 -0.00032
Cl12 0.00012 -0.00136 -0.00078
Cl13 -0.00177 -0.00058 0.00232
Cl14 -0.00126 -0.00112 -0.00052
Cl15 0.00195 -0.00243 -0.00283
Cl16 0.00075 0.00134 -0.00280
Cl17 -0.00057 0.00058 0.00047
Cl18 0.00190 0.00124 0.00007
Cl19 -0.00056 0.00160 -0.00051
Cl20 -0.00070 -0.00199 0.00316
Cl21 -0.00040 -0.00051 -0.00124
Cl22 0.00170 0.00068 0.00178
Cl23 0.00057 -0.00004 -0.00066
Cl24 -0.00009 -0.00063 0.00000
Co1 0.00057 -0.00182 0.00061
Co2 -0.00336 0.00219 0.00053
Co3 0.00089 -0.00489 0.00049
Co4 -0.00491 0.00253 0.00020
Rb1 0.00129 0.00045 -0.00035
Rb2 0.00024 -0.00026 0.00163
Rb3 0.00047 -0.00077 0.00149
Rb4 -0.00082 0.00169 -0.00231
Cs1 -0.00020 0.00082 -0.00119
Cs2 0.00389 0.00941 -0.02046
Cs3 -0.00022 0.00122 0.00057
Cs4 0.00016 0.00017 0.00109
Tl1 -0.00213 -0.00207 0.00409
Tl2 0.00073 -0.00253 -0.00009
Tl3 0.00194 0.00152 -0.00027
Tl4 0.00021 -0.00472 0.00239

Cs2 moved by 0.00284 0.00774 -0.01253
Cl1 0.00002 -0.00042 0.00407
Cl2 0.00171 -0.00196 -0.00510
Cl3 0.00044 -0.00277 0.00019
Cl4 0.00004 0.00089 0.00059
Cl5 0.00153 0.00075 -0.00026
Cl6 -0.00020 0.00423 -0.00023
Cl7 -0.00140 -0.00039 -0.00494
Cl8 0.00009 0.00012 0.00101
Cl9 -0.00118 0.00103 -0.00103
Cl10 0.00062 0.00526 -0.00042
Cl11 -0.00038 -0.00081 -0.00055
Cl12 0.00030 -0.00112 -0.00097
Cl13 0.00083 0.00136 0.00015
Cl14 -0.00238 -0.00299 -0.00009
Cl15 0.00014 -0.00098 -0.00218
Cl16 0.00068 0.00058 -0.00305
Cl17 -0.00071 -0.00067 0.00377
Cl18 0.00215 0.00198 0.00047
Cl19 0.00104 -0.00007 -0.00081
Cl20 0.00094 0.00355 -0.00527
Cl21 0.00005 -0.00037 0.00097
Cl22 -0.00219 0.00071 -0.00383
Cl23 0.00004 0.00051 -0.00068
Cl24 0.00009 -0.00181 0.00005
Co1 0.00242 -0.00456 -0.00125
Co2 0.00189 0.00518 -0.00377
Co3 0.00091 -0.00239 0.00159
Co4 0.00367 0.00331 0.00041
Rb1 0.00075 -0.00039 0.00124
Rb2 -0.00025 0.00064 -0.00008
Rb3 0.00069 0.00005 -0.00150
Rb4 0.00061 0.00045 -0.00043
Cs1 0.00067 0.00229 0.00024
Cs2 -0.00482 -0.01129 0.02158
Cs3 -0.00032 -0.00003 -0.00040
Cs4 -0.00204 -0.00275 -0.00005
Tl1 -0.00160 0.00139 0.00022
Tl2 0.00015 -0.00038 0.00024
Tl3 -0.00274 -0.00404 0.00096
Tl4 -0.00228 0.00591 -0.00088

Cs3 moved by 0.01500 -0.00002 0.00001
Cl1 0.00011 0.00010 0.00268
Cl2 0.00026 -0.00162 -0.00082
Cl3 0.00054 -0.00094 -0.00066
Cl4 0.00921 0.00279 0.00232
Cl5 -0.00088 -0.00102 0.00093
Cl6 0.00171 0.00148 -0.00322
Cl7 -0.00296 0.00262 0.00116
Cl8 0.00083 -0.00027 0.00103
Cl9 -0.00033 -0.00069 -0.00079
Cl10 0.00025 0.00238 -0.00040
Cl11 -0.00123 -0.00062 -0.00040
Cl12 0.00142 -0.00234 -0.00035
Cl13 -0.00069 0.00034 0.00112
Cl14 -0.00189 -0.00227 -0.00034
Cl15 0.00193 -0.00151 -0.00124
Cl16 0.00083 0.00085 -0.00243
Cl17 0.00044 -0.00213 0.00182
Cl18 0.00113 0.00077 0.00057
Cl19 0.00113 -0.00012 -0.00022
Cl20 0.00037 0.00117 -0.00094
Cl21 0.00567 0.00255 -0.00086
Cl22 0.00006 0.00110 -0.00092
Cl23 0.00159 0.00067 -0.00127
Cl24 0.00229 -0.00106 0.00195
Co1 0.00464 -0.00139 -0.00394
Co2 -0.00102 0.00353 -0.00151
Co3 0.00224 -0.00263 -0.00024
Co4 -0.00104 0.00352 0.00039
Rb1 0.00064 -0.00001 0.00039
Rb2 -0.00010 0.00117 0.00084
Rb3 0.00294 -0.00170 -0.00027
Rb4 -0.00010 0.00210 0.00059
Cs1 0.00075 0.00132 -0.00015
Cs2 -0.00041 -0.00145 0.00042
Cs3 -0.03061 -0.00073 -0.00323
Cs4 0.00252 -0.00276 -0.00025
Tl1 -0.00195 -0.00094 0.00199
Tl2 0.00029 -0.00048 -0.00039
Tl3 0.00241 -0.00017 0.00558
Tl4 -0.00304 -0.00158 0.00104

Cs3 moved by -0.01500 0.00002 -0.00001
Cl1 0.00005 0.00025 0.00268
Cl2 -0.00079 -0.00040 0.00002
Cl3 0.00142 -0.00186 -0.00067
Cl4 -0.00817 -0.00120 -0.00225
Cl5 -0.00052 -0.00066 0.00203
Cl6 -0.00165 0.00279 0.00215
Cl7 0.00172 0.00056 -0.00048
Cl8 0.00080 0.00052 0.00134
Cl9 -0.00076 -0.00133 -0.00060
Cl10 0.00086 0.00384 0.00115
Cl11 0.00084 -0.00040 -0.00049
Cl12 -0.00108 -0.00010 -0.00149
Cl13 -0.00025 0.00044 0.00132
Cl14 -0.00176 -0.00185 -0.00027
Cl15 0.00016 -0.00187 -0.00373
Cl16 0.00059 0.00107 -0.00342
Cl17 -0.00174 0.00202 0.00243
Cl18 0.00291 0.00244 -0.00002
Cl19 -0.00067 0.00166 -0.00109
Cl20 0.00005 0.00069 -0.00152
Cl21 -0.00642 -0.00363 0.00052
Cl22 -0.00044 0.00019 -0.00095
Cl23 -0.00094 -0.00017 -0.00011
Cl24 -0.00225 -0.00141 -0.00181
Co1 -0.00163 -0.00494 0.00326
Co2 -0.00049 0.00383 -0.00172
Co3 -0.00044 -0.00466 0.00234
Co4 -0.00016 0.00232 0.00026
Rb1 0.00139 0.00008 0.00050
Rb2 0.00009 -0.00079 0.00070
Rb3 -0.00177 0.00096 0.00024
Rb4 -0.00011 0.00004 -0.00333
Cs1 -0.00027 0.00179 -0.00080
Cs2 -0.00063 -0.00054 0.00081
Cs3 0.02989 0.00189 0.00335
Cs4 -0.00443 0.00022 0.00129
Tl1 -0.00178 0.00027 0.00233
Tl2 0.00058 -0.00243 0.00055
Tl3 -0.00319 -0.00238 -0.00494
Tl4 0.00099 0.00274 0.00043

Cs3 moved by -0.00459 0.01428 -0.00002
Cl1 -0.00002 -0.00060 0.00327
Cl2 -0.00196 0.00875 0.00382
Cl3 0.00237 -0.00296 -0.00087
Cl4 -0.00056 0.00128 -0.00036
Cl5 -0.00086 -0.00065 0.00172
Cl6 -0.00041 0.00371 0.00106
Cl7 -0.00041 0.00201 0.00027
Cl8 -0.00011 -0.00046 0.00096
Cl9 -0.00052 -0.00143 0.00005
Cl10 0.00025 0.00282 0.00000
Cl11 0.00002 -0.00016 -0.00036
Cl12 -0.00069 0.00194 -0.00159
Cl13 -0.00037 0.00038 0.00058
Cl14 -0.00179 -0.00247 -0.00042
Cl15 0.00077 0.00043 0.00146
Cl16 0.00078 0.00095 -0.00265
Cl17 -0.00259 0.00653 0.00485
Cl18 0.00184 0.00119 0.00039
Cl19 -0.00091 0.00077 0.00049
Cl20 0.00045 0.00043 -0.00161
Cl21 0.00052 0.00084 -0.00076
Cl22 -0.00035 -0.00125 -0.00076
Cl23 0.00020 0.00198 -0.00208
Cl24 -0.00144 -0.00007 -0.00119
Co1 0.00300 -0.00394 -0.00005
Co2 0.00093 0.00781 -0.00155
Co3 0.00099 -0.00538 0.00009
Co4 -0.00089 0.00352 0.00151
Rb1 0.00121 -0.00001 0.00012
Rb2 0.00092 0.00127 0.00098
Rb3 -0.00130 -0.00001 0.00015
Rb4 0.00090 0.00038 -0.00027
Cs1 -0.00007 0.00192 -0.00099
Cs2 -0.00100 -0.00072 0.00137
Cs3 0.00767 -0.02942 -0.00712
Cs4 -0.00341 -0.00102 0.00122
Tl1 -0.00266 0.00161 0.00214
Tl2 0.00079 -0.00094 -0.00070
Tl3 0.00057 -0.00460 0.00071
Tl4 -0.00184 0.00558 -0.00390

Cs3 moved by 0.00459 -0.01428 0.00002
Cl1 0.00018 0.00095 0.00210
Cl2 0.00140 -0.01010 -0.00434
Cl3 -0.00042 0.00016 -0.00047
Cl4 0.00094 0.00013 0.00034
Cl5 -0.00054 -0.00102 0.00123
Cl6 0.00049 0.00055 -0.00221
Cl7 -0.00082 0.00116 0.00040
Cl8 0.00172 0.00071 0.00140
Cl9 -0.00057 -0.00059 -0.00144
Cl10 0.00086 0.00338 0.00073
Cl11 -0.00041 -0.00087 -0.00051
Cl12 0.00104 -0.00438 -0.00025
Cl13 -0.00056 0.00040 0.00187
Cl14 -0.00185 -0.00165 -0.00019
Cl15 0.00129 -0.00383 -0.00654
Cl16 0.00064 0.00096 -0.00321
Cl17 0.00145 -0.00718 -0.00071
Cl18 0.00222 0.00203 0.00016
Cl19 0.00139 0.00075 -0.00180
Cl20 -0.00003 0.00143 -0.00084
Cl21 -0.00084 -0.00170 0.00049
Cl22 -0.00002 0.00257 -0.00112
Cl23 0.00045 -0.00147 0.00067
Cl24 0.00150 -0.00242 0.00133
Co1 -0.00003 -0.00244 -0.00057
Co2 -0.00241 -0.00041 -0.00166
Co3 0.00080 -0.00190 0.00199
Co4 -0.00031 0.00233 -0.00088
Rb1 0.00082 0.00008 0.00078
Rb2 -0.00094 -0.00089 0.00056
Rb3 0.00248 -0.00071 -0.00018
Rb4 -0.00110 0.00175 -0.00248
Cs1 0.00055 0.00118 0.00003
Cs2 -0.00003 -0.00127 -0.00014
Cs3 -0.00833 0.03053 0.00714
Cs4 0.00151 -0.00156 -0.00019
Tl1 -0.00107 -0.00228 0.00217
Tl2 0.00008 -0.00197 0.00086
Tl3 -0.00134 0.00205 0.00002
Tl4 -0.00019 -0.00446 0.00546

Cs3 moved by -0.00284 -0.00774 0.01253
Cl1 0.00011 0.00052 0.00278
Cl2 -0.00017 -0.00314 -0.00084
Cl3 0.00015 -0.00059 -0.00052
Cl4 -0.00159 -0.00031 0.00091
Cl5 -0.00098 -0.00092 0.00035
Cl6 -0.00183 0.00315 0.00468
Cl7 0.00013 0.00089 0.00001
Cl8 0.00101 0.00047 0.00125
Cl9 -0.00050 -0.00035 -0.00231
Cl10 0.00041 0.00298 0.00044
Cl11 0.00063 -0.00051 -0.00027
Cl12 0.00058 -0.00368 0.00040
Cl13 -0.00028 0.00021 0.00063
Cl14 -0.00192 -0.00244 -0.00040
Cl15 0.00171 0.00078 0.00389
Cl16 0.00078 0.00155 -0.00436
Cl17 -0.00002 -0.00222 0.00245
Cl18 0.00263 0.00246 0.00020
Cl19 0.00072 0.00212 -0.00146
Cl20 0.00050 0.00065 -0.00120
Cl21 -0.00235 -0.00219 0.00142
Cl22 -0.00029 0.00123 -0.00098
Cl23 -0.00004 -0.00171 0.00253
Cl24 0.00211 -0.00121 0.00300
Co1 -0.00263 -0.00358 -0.00060
Co2 -0.00068 0.00247 -0.00212
Co3 -0.00186 -0.00514 0.00331
Co4 -0.00155 0.00442 0.00118
Rb1 0.00086 -0.00043 0.00190
Rb2 -0.00042 -0.00049 0.00013
Rb3 0.00084 0.00007 -0.00080
Rb4 0.00094 0.00244 -0.00094
Cs1 0.00049 0.00106 0.00043
Cs2 -0.00048 -0.00038 0.00108
Cs3 0.00339 0.01012 -0.02180
Cs4 -0.00158 -0.00061 -0.00056
Tl1 -0.00155 -0.00134 0.00198
Tl2 0.00020 -0.00308 0.00196
Tl3 0.00223 0.00167 -0.00015
Tl4 0.00031 -0.00493 0.00239

Cs3 moved by 0.00284 0.00774 -0.01253
Cl1 0.00005 -0.00017 0.00257
Cl2 -0.00037 0.00114 0.00006
Cl3 0.00179 -0.00222 -0.00081
Cl4 0.00200 0.00172 -0.00094
Cl5 -0.00041 -0.00076 0.00261
Cl6 0.00176 0.00117 -0.00554
Cl7 -0.00137 0.00230 0.00065
Cl8 0.00062 -0.00021 0.00112
Cl9 -0.00059 -0.00167 0.00093
Cl10 0.00070 0.00322 0.00030
Cl11 -0.00100 -0.00051 -0.00060
Cl12 -0.00024 0.00124 -0.00224
Cl13 -0.00065 0.00057 0.00182
Cl14 -0.00173 -0.00167 -0.00021
Cl15 0.00033 -0.00430 -0.00907
Cl16 0.00065 0.00037 -0.00151
Cl17 -0.00125 0.00209 0.00179
Cl18 0.00142 0.00074 0.00035
Cl19 -0.00026 -0.00058 0.00016
Cl20 -0.00009 0.00121 -0.00125
Cl21 0.00200 0.00132 -0.00172
Cl22 -0.00008 0.00008 -0.00089
Cl23 0.00081 0.00243 -0.00417
Cl24 -0.00199 -0.00131 -0.00277
Co1 0.00567 -0.00279 -0.00001
Co2 -0.00082 0.00489 -0.00109
Co3 0.00361 -0.00216 -0.00120
Co4 0.00036 0.00142 -0.00054
Rb1 0.00116 0.00050 -0.00102
Rb2 0.00041 0.00088 0.00141
Rb3 0.00031 -0.00078 0.00078
Rb4 -0.00113 -0.00030 -0.00182
Cs1 -0.00001 0.00205 -0.00138
Cs2 -0.00055 -0.00161 0.00014
Cs3 -0.00399 -0.00899 0.02205
Cs4 -0.00029 -0.00197 0.00158
Tl1 -0.00218 0.00068 0.00234
Tl2 0.00068 0.00018 -0.00180
Tl3 -0.00300 -0.00422 0.00087
Tl4 -0.00232 0.00603 -0.00091

Cs4 moved by 0.01500 -0.00002 0.00001
Cl1 -0.00034 -0.00007 0.00282
Cl2 -0.00164 -0.00241 -0.00040
Cl3 0.00085 -0.00190 -0.00076
Cl4 0.00979 0.00367 0.00005
Cl5 -0.00068 -0.00073 0.00189
Cl6 0.00223 0.00235 0.00015
Cl7 0.00063 0.00038 -0.00110
Cl8 -0.00116 0.00099 0.00111
Cl9 -0.00058 -0.00116 -0.00095
Cl10 0.00052 0.00306 0.00043
Cl11 0.00224 0.00055 -0.00081
Cl12 0.00228 -0.00040 -0.00307
Cl13 0.00113 -0.00036 -0.00112
Cl14 -0.00161 -0.00213 0.00002
Cl15 0.00042 -0.00115 -0.00195
Cl16 0.00071 0.00116 -0.00292
Cl17 -0.00078 -0.00006 0.00208
Cl18 0.00286 0.00193 0.00015
Cl19 0.00035 0.00109 -0.00064
Cl20 0.00049 0.00045 -0.00091
Cl21 0.00061 -0.00104 -0.00026
Cl22 -0.00038 0.00111 -0.00083
Cl23 -0.00097 0.00054 -0.00144
Cl24 -0.00043 -0.00149 -0.00005
Co1 0.00424 -0.00338 0.00498
Co2 0.00185 0.00559 -0.00159
Co3 -0.00163 -0.00564 0.00144
Co4 -0.00063 0.00308 -0.00132
Rb1 0.00109 -0.00032 0.00026
Rb2 -0.00006 -0.00056 0.00073
Rb3 0.00070 0.00103 0.00030
Rb4 0.00192 0.00091 -0.00231
Cs1 0.00001 0.00183 -0.00047
Cs2 -0.00060 0.00002 0.00254
Cs3 0.00322 -0.00089 -0.00082
Cs4 -0.02336 -0.00318 0.00237
Tl1 -0.00181 0.00062 0.00139
Tl2 0.00103 -0.00197 0.00072
Tl3 -0.00193 -0.00265 -0.00090
Tl4 -0.00058 0.00117 0.00118

Cs4 moved by -0.01500 0.00002 -0.00001
Cl1 0.00050 0.00042 0.00255
Cl2 0.00118 0.00046 -0.00037
Cl3 0.00111 -0.00091 -0.00058
Cl4 -0.01004 -0.00248 -0.00016
Cl5 -0.00072 -0.00095 0.00106
Cl6 -0.00206 0.00187 -0.00122
Cl7 -0.00188 0.00280 0.00177
Cl8 0.00278 -0.00076 0.00126
Cl9 -0.00051 -0.00085 -0.00043
Cl10 0.00059 0.00315 0.00031
Cl11 -0.00262 -0.00159 -0.00006
Cl12 -0.00185 -0.00210 0.00124
Cl13 -0.00206 0.00115 0.00364
Cl14 -0.00204 -0.00198 -0.00063
Cl15 0.00165 -0.00224 -0.00306
Cl16 0.00071 0.00076 -0.00293
Cl17 -0.00051 -0.00002 0.00215
Cl18 0.00115 0.00129 0.00036
Cl19 0.00013 0.00045 -0.00068
Cl20 -0.00007 0.00140 -0.00154
Cl21 -0.00096 0.00016 -0.00002
Cl22 0.00001 0.00017 -0.00105
Cl23 0.00159 -0.00008 0.00010
Cl24 0.00043 -0.00094 0.00010
Co1 -0.00128 -0.00298 -0.00570
Co2 -0.00333 0.00181 -0.00164
Co3 0.00339 -0.00165 0.00063
Co4 -0.00056 0.00276 0.00195
Rb1 0.00094 0.00039 0.00063
Rb2 0.00006 0.00094 0.00082
Rb3 0.00047 -0.00176 -0.00032
Rb4 -0.00212 0.00123 -0.00042
Cs1 0.00047 0.00128 -0.00049
Cs2 -0.00045 -0.00200 -0.00131
Cs3 -0.00373 0.00204 0.00096
Cs4 0.02202 0.00091 -0.00124
Tl1 -0.00193 -0.00128 0.00293
Tl2 -0.00015 -0.00094 -0.00057
Tl3 0.00115 0.00011 0.00163
Tl4 -0.00148 -0.00005 0.00032

Cs4 moved by -0.00459 0.01428 -0.00002
Cl1 -0.00002 -0.00014 0.00297
Cl2 -0.00030 0.00000 -0.00045
Cl3 0.00048 -0.00185 -0.00073
Cl4 -0.00001 0.00134 -0.00036
Cl5 -0.00071 -0.00085 0.00105
Cl6 -0.00060 0.00327 -0.00101
Cl7 -0.00167 0.00230 -0.00011
Cl8 0.00253 -0.00055 0.00112
Cl9 -0.00066 -0.00154 -0.00161
Cl10 0.00032 0.00233 -0.00044
Cl11 0.00101 0.00195 -0.00126
Cl12 -0.00033 -0.00021 -0.00007
Cl13 -0.00160 0.00156 0.00337
Cl14 -0.00173 -0.00210 -0.00009
Cl15 0.00201 -0.00226 -0.00322
Cl16 0.00099 0.00066 -0.00164
Cl17 -0.00077 -0.00111 0.00287
Cl18 0.00230 0.00315 0.00024
Cl19 0.00169 -0.00090 -0.00107
Cl20 -0.00014 0.00065 -0.00116
Cl21 -0.00105 0.00412 -0.00090
Cl22 -0.00004 0.00628 0.00026
Cl23 0.00085 0.00046 -0.00066
Cl24 0.00003 -0.00167 0.00008
Co1 0.00022 -0.00584 -0.00091
Co2 -0.00191 0.00379 -0.00211
Co3 -0.00105 -0.00031 -0.00140
Co4 -0.00078 0.00295 0.00157
Rb1 0.00059 0.00056 0.00114
Rb2 -0.00062 0.00201 0.00030
Rb3 0.00187 0.00086 0.00046
Rb4 -0.00081 0.00046 -0.00104
Cs1 0.00081 0.00177 -0.00102
Cs2 0.00045 -0.00174 0.00164
Cs3 -0.00274 0.00086 0.00069
Cs4 0.00396 -0.02348 -0.00369
Tl1 -0.00111 0.00001 0.00101
Tl2 -0.00033 -0.00092 -0.00065
Tl3 -0.00065 -0.00145 0.00522
Tl4 -0.00051 0.00560 0.00162

Cs4 moved by 0.00459 -0.01428 0.00002
Cl1 0.00018 0.00049 0.00239
Cl2 -0.00025 -0.00196 -0.00032
Cl3 0.00147 -0.00096 -0.00061
Cl4 0.00046 0.00008 0.00034
Cl5 -0.00069 -0.00083 0.00190
Cl6 0.00073 0.00096 -0.00008
Cl7 0.00044 0.00086 0.00077
Cl8 -0.00089 0.00080 0.00124
Cl9 -0.00043 -0.00048 0.00023
Cl10 0.00080 0.00388 0.00119
Cl11 -0.00146 -0.00314 0.00050
Cl12 0.00074 -0.00230 -0.00169
Cl13 0.00066 -0.00080 -0.00088
Cl14 -0.00192 -0.00201 -0.00052
Cl15 0.00005 -0.00114 -0.00179
Cl16 0.00044 0.00127 -0.00422
Cl17 -0.00052 0.00102 0.00136
Cl18 0.00171 0.00011 0.00024
Cl19 -0.00122 0.00244 -0.00025
Cl20 0.00055 0.00120 -0.00130
Cl21 0.00077 -0.00533 0.00052
Cl22 -0.00025 -0.00451 -0.00202
Cl23 -0.00024 0.00002 -0.00069
Cl24 -0.00004 -0.00077 -0.00002
Co1 0.00278 -0.00054 0.00030
Co2 0.00040 0.00358 -0.00112
Co3 0.00285 -0.00701 0.00352
Co4 -0.00040 0.00289 -0.00095
Rb1 0.00144 -0.00049 -0.00024
Rb2 0.00061 -0.00162 0.00124
Rb3 -0.00072 -0.00158 -0.00049
Rb4 0.00062 0.00167 -0.00171
Cs1 -0.00034 0.00133 0.00007
Cs2 -0.00149 -0.00026 -0.00041
Cs3 0.00222 0.00033 -0.00054
Cs4 -0.00601 0.02094 0.00456
Tl1 -0.00261 -0.00069 0.00330
Tl2 0.00121 -0.00199 0.00081
Tl3 -0.00013 -0.00106 -0.00454
Tl4 -0.00153 -0.00443 -0.00011

Cs4 moved by -0.00284 -0.00774 0.01253
Cl1 0.00035 0.00044 0.00273
Cl2 0.00020 -0.00109 0.00032
Cl3 0.00119 -0.00096 -0.00059
Cl4 -0.00232 -0.00072 0.00138
Cl5 -0.00079 -0.00122 0.00036
Cl6 0.00032 0.00130 0.00073
Cl7 -0.00111 0.00069 -0.00009
Cl8 0.00097 0.00002 0.00161
Cl9 -0.00056 -0.00085 -0.00062
Cl10 0.00065 0.00319 0.00031
Cl11 -0.00259 -0.00348 0.00176
Cl12 -0.00285 -0.00343 0.00342
Cl13 -0.00289 0.00176 0.00586
Cl14 -0.00157 -0.00123 -0.00126
Cl15 0.00197 -0.00257 -0.00321
Cl16 0.00044 0.00146 -0.00476
Cl17 -0.00061 0.00039 0.00221
Cl18 0.00115 0.00053 0.00076
Cl19 -0.00094 0.00200 -0.00008
Cl20 0.00002 0.00178 -0.00238
Cl21 -0.00020 -0.00212 0.00111
Cl22 -0.00011 -0.00109 -0.00127
Cl23 0.00000 0.00011 -0.00077
Cl24 0.00013 -0.00060 0.00014
Co1 0.00471 -0.00080 -0.00106
Co2 -0.00109 0.00306 -0.00168
Co3 0.00369 -0.00741 0.00350
Co4 -0.00105 0.00228 0.00362
Rb1 0.00084 0.00048 0.00073
Rb2 0.00027 -0.00081 0.00072
Rb3 0.00017 -0.00100 -0.00088
Rb4 -0.00128 0.00151 -0.00119
Cs1 -0.00014 0.00077 0.00092
Cs2 0.00065 0.00058 0.00126
Cs3 -0.00081 0.00138 -0.00089
Cs4 0.00599 0.00843 -0.01901
Tl1 -0.00280 -0.00211 0.00359
Tl2 0.00136 -0.00200 0.00114
Tl3 -0.00038 0.00324 0.00123
Tl4 -0.00098 -0.00193 0.00031

Cs4 moved by 0.00284 0.00774 -0.01253
Cl1 -0.00020 -0.00009 0.00262
Cl2 -0.00073 -0.00087 -0.00110
Cl3 0.00077 -0.00185 -0.00075
Cl4 0.00274 0.00214 -0.00142
Cl5 -0.00061 -0.00046 0.00260
Cl6 -0.00018 0.00291 -0.00181
Cl7 -0.00012 0.00249 0.00075
Cl8 0.00064 0.00024 0.00076
Cl9 -0.00053 -0.00117 -0.00076
Cl10 0.00047 0.00301 0.00043
Cl11 0.00210 0.00216 -0.00246
Cl12 0.00341 0.00090 -0.00545
Cl13 0.00183 -0.00089 -0.00313
Cl14 -0.00208 -0.00288 0.00064
Cl15 0.00011 -0.00083 -0.00181
Cl16 0.00098 0.00047 -0.00110
Cl17 -0.00067 -0.00049 0.00201
Cl18 0.00284 0.00275 -0.00032
Cl19 0.00140 -0.00045 -0.00123
Cl20 0.00039 0.00006 -0.00008
Cl21 -0.00014 0.00125 -0.00139
Cl22 -0.00025 0.00244 -0.00057
Cl23 0.00061 0.00037 -0.00058
Cl24 -0.00013 -0.00183 -0.00008
Co1 -0.00173 -0.00560 0.00046
Co2 -0.00040 0.00430 -0.00154
Co3 -0.00186 0.00008 -0.00139
Co4 -0.00014 0.00357 -0.00297
Rb1 0.00119 -0.00041 0.00016
Rb2 -0.00028 0.00120 0.00082
Rb3 0.00099 0.00028 0.00085
Rb4 0.00107 0.00063 -0.00156
Cs1 0.00062 0.00233 -0.00188
Cs2 -0.00169 -0.00256 -0.00004
Cs3 0.00026 -0.00019 0.00106
Cs4 -0.00779 -0.01080 0.01985
Tl1 -0.00092 0.00145 0.00072
Tl2 -0.00048 -0.00091 -0.00098
Tl3 -0.00041 -0.00581 -0.00051
Tl4 -0.00107 0.00305 0.00118

Tl1 moved by 0.01500 -0.00002 0.00001
Cl1 0.00942 0.00340 0.00242
Cl2 0.00076 0.00029 -0.00137
Cl3 0.00292 -0.00280 -0.00224
Cl4 -0.00002 0.00058 -0.00003
Cl5 -0.00082 -0.00102 0.00101
Cl6 0.00006 0.00204 -0.00018
Cl7 -0.00097 0.00129 0.00033
Cl8 -0.00081 0.00058 -0.00021
Cl9 -0.00064 -0.00054 -0.00002
Cl10 -0.00026 0.00289 0.00055
Cl11 0.00039 -0.00080 -0.00034
Cl12 0.00018 -0.00240 -0.00113
Cl13 0.00011 0.00096 0.00083
Cl14 0.00060 -0.00012 -0.00097
Cl15 0.00105 -0.00084 -0.00239
Cl16 0.00240 -0.00026 -0.00461
Cl17 0.00051 -0.00024 0.00387
Cl18 -0.00069 0.00015 0.00006
Cl19 -0.00074 0.00136 0.00012
Cl20 0.00559 0.00387 -0.00227
Cl21 -0.00051 -0.00073 0.00011
Cl22 0.00013 0.00126 0.00077
Cl23 -0.00122 0.00125 -0.00071
Cl24 0.00005 -0.00105 0.00055
Co1 0.00341 -0.00217 -0.00016
Co2 -0.00022 0.00202 0.00598
Co3 0.00077 -0.00324 -0.00110
Co4 -0.00593 -0.00247 0.00167
Rb1 0.00114 -0.00048 0.00037
Rb2 0.00401 -0.00022 -0.00049
Rb3 0.00021 0.00147 0.00065
Rb4 0.00051 0.00045 -0.00051
Cs1 0.00050 0.00336 0.00157
Cs2 -0.00071 -0.00066 0.00047
Cs3 -0.00036 -0.00027 -0.00009
Cs4 -0.00087 -0.00048 -0.00010
Tl1 -0.02254 -0.00352 0.00219
Tl2 0.00422 -0.00270 -0.00265
Tl3 0.00078 -0.00035 0.00073
Tl4 -0.00244 0.00012 -0.00266

Tl1 moved by -0.01500 0.00002 -0.00001
Cl1 -0.00851 -0.00285 0.00308
Cl2 -0.00127 -0.00226 0.00060
Cl3 -0.00095 -0.00002 0.00089
Cl4 0.00043 0.00083 0.00000
Cl5 -0.00058 -0.00066 0.00194
Cl6 0.00001 0.00223 -0.00098
Cl7 -0.00027 0.00189 0.00034
Cl8 0.00242 -0.00033 0.00255
Cl9 -0.00045 -0.00148 -0.00136
Cl10 0.00138 0.00331 0.00019
Cl11 -0.00079 -0.00022 -0.00053
Cl12 0.00023 -0.00013 -0.00063
Cl13 -0.00106 -0.00018 0.00163
Cl14 -0.00447 -0.00392 0.00023
Cl15 0.00103 -0.00257 -0.00262
Cl16 -0.00096 0.00216 -0.00134
Cl17 -0.00180 0.00016 0.00039
Cl18 0.00475 0.00309 0.00049
Cl19 0.00122 0.00017 -0.00144
Cl20 -0.00520 -0.00194 -0.00022
Cl21 0.00016 -0.00016 -0.00038
Cl22 -0.00052 0.00004 -0.00263
Cl23 0.00184 -0.00076 -0.00063
Cl24 -0.00006 -0.00138 -0.00048
Co1 -0.00042 -0.00423 -0.00048
Co2 -0.00130 0.00532 -0.00909
Co3 0.00102 -0.00407 0.00321
Co4 0.00482 0.00831 -0.00102
Rb1 0.00089 0.00056 0.00052
Rb2 -0.00402 0.00062 0.00205
Rb3 0.00094 -0.00218 -0.00068
Rb4 -0.00071 0.00168 -0.00224
Cs1 -0.00001 -0.00026 -0.00253
Cs2 -0.00033 -0.00133 0.00076
Cs3 -0.00019 0.00145 0.00026
Cs4 -0.00099 -0.00209 0.00112
Tl1 0.01820 0.00252 0.00215
Tl2 -0.00333 -0.00023 0.00275
Tl3 -0.00155 -0.00215 -0.00001
Tl4 0.00039 0.00103 0.00413

Tl1 moved by -0.00459 0.01428 -0.00002
Cl1 0.00126 0.00193 0.00321
Cl2 0.00072 -0.00112 0.00163
Cl3 -0.00050 -0.00023 -0.00075
Cl4 0.00021 0.00022 0.00039
Cl5 -0.00083 -0.00138 0.00073
Cl6 0.00024 0.00276 -0.00054
Cl7 -0.00113 0.00082 0.00019
Cl8 0.00157 0.00020 0.00149
Cl9 -0.00047 -0.00122 -0.00099
Cl10 0.00063 0.00288 0.00033
Cl11 -0.00101 -0.00020 -0.00092
Cl12 -0.00095 -0.00548 -0.00191
Cl13 -0.00009 -0.00048 0.00309
Cl14 -0.00335 0.00064 -0.00159
Cl15 0.00334 -0.00405 -0.00305
Cl16 0.00064 0.00345 -0.00374
Cl17 -0.00207 0.00558 -0.00061
Cl18 0.00200 0.00198 0.00031
Cl19 0.00205 -0.00010 -0.00219
Cl20 0.00381 0.00743 -0.00391
Cl21 -0.00023 -0.00148 0.00049
Cl22 0.00004 0.00283 -0.00093
Cl23 0.00214 -0.00062 -0.00071
Cl24 -0.00048 -0.00244 -0.00131
Co1 0.00023 -0.00246 -0.00094
Co2 -0.00227 0.00177 -0.00398
Co3 0.00085 -0.00526 0.00459
Co4 -0.00544 0.00849 -0.00404
Rb1 0.00059 0.00120 0.00090
Rb2 -0.00212 -0.00030 0.00150
Rb3 0.00243 0.00067 0.00110
Rb4 -0.00079 0.00162 -0.00214
Cs1 0.00167 0.00090 0.00061
Cs2 0.00047 -0.00026 -0.00059
Cs3 -0.00082 0.00262 -0.00005
Cs4 -0.00005 -0.00089 -0.00073
Tl1 0.00151 -0.02007 0.00491
Tl2 -0.00204 -0.00244 0.00098
Tl3 -0.00042 0.00375 0.00138
Tl4 -0.00136 -0.00126 0.00781

Tl1 moved by 0.00459 -0.01428 0.00002
Cl1 -0.00108 -0.00159 0.00216
Cl2 -0.00127 -0.00088 -0.00240
Cl3 0.00244 -0.00257 -0.00058
Cl4 0.00020 0.00118 -0.00041
Cl5 -0.00057 -0.00029 0.00223
Cl6 -0.00017 0.00151 -0.00062
Cl7 -0.00010 0.00236 0.00048
Cl8 0.00005 0.00004 0.00088
Cl9 -0.00063 -0.00080 -0.00038
Cl10 0.00049 0.00333 0.00041
Cl11 0.00063 -0.00082 0.00005
Cl12 0.00138 0.00298 0.00016
Cl13 -0.00084 0.00126 -0.00063
Cl14 -0.00041 -0.00468 0.00088
Cl15 -0.00125 0.00065 -0.00196
Cl16 0.00082 -0.00156 -0.00223
Cl17 0.00067 -0.00532 0.00497
Cl18 0.00204 0.00121 0.00024
Cl19 -0.00157 0.00164 0.00086
Cl20 -0.00322 -0.00514 0.00119
Cl21 -0.00011 0.00061 -0.00077
Cl22 -0.00042 -0.00150 -0.00092
Cl23 -0.00156 0.00108 -0.00064
Cl24 0.00047 0.00000 0.00136
Co1 0.00278 -0.00389 0.00030
Co2 0.00077 0.00564 0.00071
Co3 0.00094 -0.00205 -0.00249
Co4 0.00421 -0.00261 0.00461
Rb1 0.00144 -0.00112 -0.00002
Rb2 0.00209 0.00066 0.00005
Rb3 -0.00125 -0.00140 -0.00112
Rb4 0.00059 0.00051 -0.00061
Cs1 -0.00119 0.00222 -0.00156
Cs2 -0.00150 -0.00173 0.00181
Cs3 0.00028 -0.00143 0.00023
Cs4 -0.00183 -0.00167 0.00176
Tl1 -0.00517 0.01857 -0.00026
Tl2 0.00291 -0.00045 -0.00081
Tl3 -0.00039 -0.00633 -0.00069
Tl4 -0.00069 0.00235 -0.00625

Tl1 moved by -0.00284 -0.00774 0.01253
Cl1 -0.00423 -0.00188 0.00398
Cl2 -0.00208 -0.00034 -0.00252
Cl3 0.00063 -0.00236 -0.00146
Cl4 0.00017 0.00100 -0.00001
Cl5 -0.00068 -0.00052 0.00170
Cl6 0.00070 0.00275 -0.00164
Cl7 -0.00013 0.00231 0.00054
Cl8 0.00025 0.00000 0.00096
Cl9 -0.00053 -0.00141 -0.00185
Cl10 0.00075 0.00374 0.00056
Cl11 -0.00055 -0.00048 -0.00143
Cl12 0.00093 0.00181 0.00042
Cl13 -0.00092 0.00143 -0.00105
Cl14 -0.00068 -0.00459 0.00299
Cl15 -0.00104 0.00019 -0.00163
Cl16 -0.00057 0.00216 0.00138
Cl17 -0.00008 -0.00303 0.00238
Cl18 0.00326 0.00185 0.00115
Cl19 0.00127 -0.00019 -0.00158
Cl20 -0.00566 -0.00589 0.00362
Cl21 -0.00004 0.00013 -0.00023
Cl22 0.00012 -0.00162 -0.00340
Cl23 0.00015 0.00017 -0.00010
Cl24 0.00002 -0.00147 -0.00029
Co1 0.00149 -0.00405 -0.00038
Co2 0.00295 0.00554 -0.00089
Co3 0.00014 -0.00389 0.00458
Co4 0.00616 -0.00242 0.00389
Rb1 0.00087 0.00034 0.00094
Rb2 -0.00071 0.00096 -0.00008
Rb3 0.00028 -0.00053 -0.00138
Rb4 0.00056 0.00062 -0.00044
Cs1 0.00102 0.00294 -0.00052
Cs2 -0.00139 -0.00236 0.00264
Cs3 -0.00008 -0.00026 -0.00003
Cs4 -0.00209 -0.00300 0.00195
Tl1 0.00350 0.01313 -0.01431
Tl2 -0.00171 -0.00046 -0.00081
Tl3 -0.00047 -0.00491 -0.00055
Tl4 -0.00157 0.00459 0.00292

Tl1 moved by 0.00284 0.00774 -0.01253
Cl1 0.00440 0.00221 0.00142
Cl2 0.00150 -0.00165 0.00174
Cl3 0.00131 -0.00045 0.00013
Cl4 0.00025 0.00041 0.00000
Cl5 -0.00072 -0.00116 0.00125
Cl6 -0.00063 0.00153 0.00048
Cl7 -0.00110 0.00086 0.00013
Cl8 0.00137 0.00024 0.00141
Cl9 -0.00056 -0.00062 0.00046
Cl10 0.00037 0.00247 0.00018
Cl11 0.00016 -0.00054 0.00055
Cl12 -0.00051 -0.00431 -0.00217
Cl13 -0.00001 -0.00065 0.00351
Cl14 -0.00308 0.00056 -0.00370
Cl15 0.00313 -0.00360 -0.00339
Cl16 0.00209 -0.00034 -0.00749
Cl17 -0.00121 0.00292 0.00190
Cl18 0.00080 0.00135 -0.00060
Cl19 -0.00079 0.00172 0.00027
Cl20 0.00634 0.00847 -0.00644
Cl21 -0.00030 -0.00101 -0.00003
Cl22 -0.00050 0.00288 0.00152
Cl23 0.00047 0.00029 -0.00125
Cl24 -0.00002 -0.00095 0.00036
Co1 0.00149 -0.00231 -0.00026
Co2 -0.00441 0.00188 -0.00238
Co3 0.00166 -0.00343 -0.00250
Co4 -0.00745 0.00830 -0.00328
Rb1 0.00116 -0.00026 -0.00005
Rb2 0.00070 -0.00058 0.00162
Rb3 0.00088 -0.00021 0.00136
Rb4 -0.00076 0.00151 -0.00230
Cs1 -0.00054 0.00018 -0.00041
Cs2 0.00036 0.00038 -0.00141
Cs3 -0.00045 0.00144 0.00019
Cs4 0.00020 0.00042 -0.00092
Tl1 -0.00743 -0.01450 0.01932
Tl2 0.00259 -0.00245 0.00099
Tl3 -0.00032 0.00237 0.00126
Tl4 -0.00046 -0.00338 -0.00145

Tl2 moved by 0.01500 -0.00002 0.00001
Cl1 0.00197 -0.00117 0.00040
Cl2 -0.00024 -0.00104 -0.00004
Cl3 0.00013 -0.00084 0.00004
Cl4 0.00073 0.00116 -0.00024
Cl5 -0.00100 -0.00116 0.00185
Cl6 0.00117 0.00343 -0.00152
Cl7 -0.00052 0.00228 0.00042
Cl8 0.00139 -0.00018 0.00126
Cl9 0.00041 -0.00117 0.00063
Cl10 0.00047 0.00160 -0.00002
Cl11 -0.00179 -0.00012 -0.00179
Cl12 -0.00045 -0.00156 -0.00079
Cl13 -0.00071 0.00025 0.00124
Cl14 -0.00464 -0.00346 -0.00050
Cl15 0.00062 -0.00203 -0.00253
Cl16 0.01090 0.00430 -0.00304
Cl17 -0.00072 0.00043 0.00275
Cl18 0.00357 0.00388 -0.00052
Cl19 0.00199 -0.00049 -0.00212
Cl20 -0.00133 0.00190 -0.00127
Cl21 -0.00029 -0.00058 -0.00072
Cl22 -0.00017 0.00070 -0.00050
Cl23 0.00545 0.00279 -0.00150
Cl24 0.00038 -0.00042 0.00168
Co1 -0.00350 -0.00789 0.00052
Co2 -0.00080 0.00405 -0.00362
Co3 0.00156 -0.00528 0.00856
Co4 0.00138 0.00402 0.00031
Rb1 0.00079 0.00178 0.00106
Rb2 0.00019 0.00177 0.00276
Rb3 0.00070 -0.00085 -0.00009
Rb4 -0.00007 0.00173 -0.00199
Cs1 0.00427 0.00096 -0.00174
Cs2 -0.00063 -0.00177 0.00045
Cs3 -0.00042 0.00092 -0.00003
Cs4 -0.00034 -0.00190 0.00137
Tl1 0.00190 -0.00171 -0.00039
Tl2 -0.02070 -0.00451 0.00082
Tl3 0.00083 0.00020 0.00097
Tl4 -0.00249 -0.00001 -0.00212

Tl2 moved by -0.01500 0.00002 -0.00001
Cl1 -0.00183 0.00153 0.00505
Cl2 -0.00032 -0.00094 -0.00074
Cl3 0.00182 -0.00196 -0.00137
Cl4 -0.00031 0.00025 0.00022
Cl5 -0.00040 -0.00050 0.00110
Cl6 -0.00114 0.00083 0.00035
Cl7 -0.00072 0.00091 0.00025
Cl8 0.00024 0.00042 0.00110
Cl9 -0.00150 -0.00086 -0.00204
Cl10 0.00066 0.00465 0.00078
Cl11 0.00142 -0.00091 0.00093
Cl12 0.00087 -0.00092 -0.00097
Cl13 -0.00023 0.00053 0.00122
Cl14 0.00098 -0.00068 -0.00011
Cl15 0.00146 -0.00138 -0.00249
Cl16 -0.01031 -0.00261 -0.00298
Cl17 -0.00056 -0.00053 0.00149
Cl18 0.00063 -0.00071 0.00117
Cl19 -0.00154 0.00204 0.00082
Cl20 0.00175 -0.00006 -0.00119
Cl21 -0.00005 -0.00030 0.00046
Cl22 -0.00021 0.00060 -0.00138
Cl23 -0.00483 -0.00239 0.00019
Cl24 -0.00038 -0.00201 -0.00163
Co1 0.00643 0.00152 -0.00118
Co2 -0.00069 0.00334 0.00037
Co3 0.00025 -0.00198 -0.00658
Co4 -0.00256 0.00185 0.00033
Rb1 0.00125 -0.00172 -0.00017
Rb2 -0.00021 -0.00138 -0.00120
Rb3 0.00047 0.00012 0.00006
Rb4 -0.00014 0.00040 -0.00076
Cs1 -0.00378 0.00212 0.00076
Cs2 -0.00040 -0.00022 0.00077
Cs3 -0.00012 0.00027 0.00020
Cs4 -0.00153 -0.00067 -0.00034
Tl1 -0.00564 0.00106 0.00476
Tl2 0.02234 0.00191 -0.00063
Tl3 -0.00163 -0.00278 -0.00027
Tl4 0.00045 0.00116 0.00366

Tl2 moved by -0.00459 0.01428 -0.00002
Cl1 -0.00013 0.00298 0.00260
Cl2 -0.00009 -0.00041 -0.00031
Cl3 0.00279 -0.00233 -0.00215
Cl4 0.00056 -0.00013 0.00172
Cl5 -0.00083 -0.00212 0.00228
Cl6 0.00112 0.00228 0.00144
Cl7 0.00166 -0.00083 -0.00032
Cl8 -0.00007 0.00049 0.00073
Cl9 -0.00141 0.00407 -0.00327
Cl10 -0.00060 -0.00082 -0.00074
Cl11 0.00053 -0.00038 -0.00025
Cl12 0.00022 -0.00155 -0.00093
Cl13 -0.00045 -0.00003 0.00167
Cl14 -0.00191 -0.00163 -0.00030
Cl15 0.00040 -0.00248 -0.00268
Cl16 0.00096 0.00257 -0.00260
Cl17 -0.00053 -0.00022 0.00177
Cl18 0.00157 0.00372 -0.00040
Cl19 -0.00114 0.00183 -0.00080
Cl20 0.00203 0.00019 -0.00127
Cl21 -0.00033 -0.00111 -0.00112
Cl22 -0.00060 -0.00054 -0.00222
Cl23 0.00344 0.00479 -0.00217
Cl24 0.00030 0.00086 -0.00006
Co1 -0.00332 0.00199 -0.00439
Co2 -0.00089 0.00208 0.00185
Co3 -0.00066 -0.00578 -0.00084
Co4 -0.00179 0.00358 -0.00028
Rb1 0.00277 0.00109 0.00144
Rb2 0.00136 -0.00054 0.00184
Rb3 0.00008 0.00081 0.00051
Rb4 0.00071 0.00126 -0.00261
Cs1 -0.00189 0.00115 0.00021
Cs2 -0.00118 0.00103 0.00038
Cs3 0.00071 0.00131 -0.00103
Cs4 -0.00161 -0.00072 -0.00025
Tl1 -0.00419 -0.00129 0.00296
Tl2 0.00394 -0.01870 0.00016
Tl3 -0.00007 0.00468 0.00179
Tl4 -0.00148 -0.00111 0.00760

Tl2 moved by 0.00459 -0.01428 0.00002
Cl1 0.00025 -0.00260 0.00289
Cl2 -0.00046 -0.00156 -0.00047
Cl3 -0.00085 -0.00048 0.00082
Cl4 -0.00015 0.00155 -0.00174
Cl5 -0.00058 0.00044 0.00067
Cl6 -0.00104 0.00203 -0.00260
Cl7 -0.00289 0.00400 0.00098
Cl8 0.00169 -0.00024 0.00164
Cl9 0.00039 -0.00643 0.00177
Cl10 0.00172 0.00708 0.00148
Cl11 -0.00092 -0.00063 -0.00064
Cl12 0.00020 -0.00095 -0.00083
Cl13 -0.00048 0.00082 0.00079
Cl14 -0.00173 -0.00246 -0.00031
Cl15 0.00167 -0.00091 -0.00234
Cl16 0.00044 -0.00065 -0.00327
Cl17 -0.00075 0.00013 0.00246
Cl18 0.00257 -0.00058 0.00104
Cl19 0.00163 -0.00031 -0.00052
Cl20 -0.00159 0.00166 -0.00119
Cl21 -0.00001 0.00022 0.00084
Cl22 0.00023 0.00185 0.00036
Cl23 -0.00298 -0.00470 0.00104
Cl24 -0.00030 -0.00333 0.00009
Co1 0.00634 -0.00839 0.00382
Co2 -0.00060 0.00531 -0.00509
Co3 0.00245 -0.00155 0.00299
Co4 0.00059 0.00223 0.00092
Rb1 -0.00075 -0.00101 -0.00056
Rb2 -0.00137 0.00091 -0.00030
Rb3 0.00108 -0.00154 -0.00053
Rb4 -0.00091 0.00087 -0.00014
Cs1 0.00238 0.00198 -0.00117
Cs2 0.00014 -0.00302 0.00084
Cs3 -0.00125 -0.00013 0.00120
Cs4 -0.00027 -0.00185 0.00128
Tl1 0.00047 0.00060 0.00134
Tl2 -0.00309 0.01647 -0.00029
Tl3 -0.00070 -0.00717 -0.00107
Tl4 -0.00056 0.00231 -0.00617

Tl2 moved by -0.00284 -0.00774 0.01253
Cl1 -0.00133 0.00174 0.00745
Cl2 0.00041 -0.00030 -0.00147
Cl3 0.00208 -0.00238 -0.00165
Cl4 -0.00014 0.00179 -0.00225
Cl5 -0.00053 -0.00012 0.00108
Cl6 -0.00197 0.00268 -0.00283
Cl7 -0.00273 0.00359 0.00134
Cl8 0.00044 0.00013 0.00013
Cl9 -0.00014 -0.00377 -0.00047
Cl10 0.00135 0.00633 0.00187
Cl11 -0.00080 -0.00064 -0.00065
Cl12 0.00042 -0.00069 -0.00064
Cl13 -0.00052 0.00065 0.00116
Cl14 -0.00058 -0.00197 0.00061
Cl15 0.00166 -0.00100 -0.00233
Cl16 -0.00345 -0.00104 -0.00159
Cl17 -0.00059 -0.00047 0.00105
Cl18 0.00240 -0.00029 0.00292
Cl19 -0.00004 -0.00017 -0.00132
Cl20 0.00008 0.00080 -0.00063
Cl21 -0.00016 -0.00011 0.00042
Cl22 -0.00017 0.00040 -0.00126
Cl23 -0.00535 -0.00566 0.00354
Cl24 0.00023 -0.00359 -0.00239
Co1 0.00789 -0.00856 0.00320
Co2 -0.00166 0.00332 0.00213
Co3 0.00464 -0.00153 0.00168
Co4 -0.00065 0.00214 0.00035
Rb1 0.00071 -0.00012 -0.00076
Rb2 0.00087 0.00162 0.00076
Rb3 0.00043 0.00000 0.00045
Rb4 -0.00113 -0.00037 0.00003
Cs1 -0.00055 0.00238 -0.00139
Cs2 -0.00025 -0.00190 0.00055
Cs3 -0.00115 -0.00072 0.00202
Cs4 -0.00025 -0.00184 0.00151
Tl1 -0.00419 0.00073 0.00125
Tl2 0.00691 0.00990 -0.01583
Tl3 -0.00070 -0.00555 -0.00083
Tl4 -0.00146 0.00457 0.00280

Tl2 moved by 0.00284 0.00774 -0.01253
Cl1 0.00139 -0.00128 -0.00182
Cl2 -0.00095 -0.00169 0.00069
Cl3 -0.00013 -0.00043 0.00031
Cl4 0.00055 -0.00038 0.00222
Cl5 -0.00087 -0.00156 0.00187
Cl6 0.00207 0.00161 0.00166
Cl7 0.00148 -0.00041 -0.00067
Cl8 0.00118 0.00011 0.00223
Cl9 -0.00094 0.00176 -0.00096
Cl10 -0.00023 -0.00011 -0.00113
Cl11 0.00041 -0.00037 -0.00024
Cl12 0.00001 -0.00181 -0.00111
Cl13 -0.00042 0.00013 0.00129
Cl14 -0.00307 -0.00214 -0.00123
Cl15 0.00042 -0.00239 -0.00268
Cl16 0.00486 0.00297 -0.00431
Cl17 -0.00069 0.00038 0.00320
Cl18 0.00174 0.00342 -0.00227
Cl19 0.00052 0.00172 0.00001
Cl20 0.00033 0.00107 -0.00182
Cl21 -0.00018 -0.00077 -0.00069
Cl22 -0.00020 0.00089 -0.00062
Cl23 0.00571 0.00550 -0.00457
Cl24 -0.00022 0.00121 0.00245
Co1 -0.00481 0.00215 -0.00380
Co2 0.00016 0.00409 -0.00535
Co3 -0.00289 -0.00582 0.00046
Co4 -0.00053 0.00368 0.00029
Rb1 0.00132 0.00021 0.00164
Rb2 -0.00088 -0.00124 0.00077
Rb3 0.00074 -0.00072 -0.00048
Rb4 0.00095 0.00252 -0.00278
Cs1 0.00103 0.00073 0.00044
Cs2 -0.00079 -0.00008 0.00068
Cs3 0.00060 0.00190 -0.00185
Cs4 -0.00163 -0.00073 -0.00049
Tl1 0.00047 -0.00140 0.00305
Tl2 -0.00583 -0.01223 0.01534
Tl3 -0.00008 0.00301 0.00153
Tl4 -0.00059 -0.00349 -0.00127

Tl3 moved by 0.01500 -0.00002 0.00001
Cl1 -0.00089 -0.00025 0.00296
Cl2 -0.00052 -0.00144 -0.00084
Cl3 0.00083 -0.00171 -0.00039
Cl4 -0.00146 0.00102 0.00431
Cl5 0.00403 -0.00048 0.00160
Cl6 -0.00024 0.00163 -0.00108
Cl7 0.01129 0.00545 0.00463
Cl8 0.00131 0.00025 0.00107
Cl9 -0.00106 -0.00070 -0.00262
Cl10 0.01148 0.02193 0.00550
Cl11 0.00018 -0.00036 -0.00043
Cl12 0.01097 0.01792 0.00407
Cl13 -0.00205 0.00089 0.00584
Cl14 -0.00013 0.00211 -0.00033
Cl15 0.02000 0.00136 0.00138
Cl16 -0.00023 0.00056 -0.00268
Cl17 -0.00119 0.00036 -0.00012
Cl18 0.00365 0.00549 0.00051
Cl19 0.00027 0.00034 -0.00029
Cl20 -0.00487 0.00193 -0.00197
Cl21 0.00452 0.00025 -0.00130
Cl22 -0.00032 0.00084 -0.00150
Cl23 -0.00469 0.00092 -0.00134
Cl24 -0.00021 -0.00126 -0.00057
Co1 0.00913 -0.01624 -0.00803
Co2 -0.00042 0.00383 -0.00211
Co3 0.00118 -0.00347 0.00052
Co4 0.00684 -0.01118 -0.00707
Rb1 0.00298 0.00319 -0.00334
Rb2 -0.00150 -0.00090 0.00093
Rb3 0.00270 0.00251 -0.00343
Rb4 -0.00162 0.00038 -0.00204
Cs1 -0.00143 0.00020 -0.00033
Cs2 0.00268 0.00078 0.00520
Cs3 0.00252 0.00251 0.00505
Cs4 -0.00246 -0.00206 -0.00031
Tl1 -0.00069 0.00000 0.00257
Tl2 0.00167 -0.00071 0.00043
Tl3 -0.07125 -0.03610 -0.00907
Tl4 -0.00098 0.00020 0.00462

Tl3 moved by -0.01500 0.00002 -0.00001
Cl1 0.00104 0.00060 0.00239
Cl2 -0.00003 -0.00054 0.00006
Cl3 0.00110 -0.00109 -0.00095
Cl4 0.00189 0.00037 -0.00439
Cl5 -0.00544 -0.00131 0.00180
Cl6 0.00031 0.00265 -0.00007
Cl7 -0.01418 -0.00183 -0.00389
Cl8 0.00033 -0.00001 0.00128
Cl9 -0.00002 -0.00135 0.00127
Cl10 -0.01014 -0.01589 -0.00481
Cl11 -0.00058 -0.00066 -0.00042
Cl12 -0.01075 -0.02019 -0.00575
Cl13 0.00109 -0.00010 -0.00333
Cl14 -0.00350 -0.00617 -0.00028
Cl15 -0.01586 -0.00518 -0.00643
Cl16 0.00165 0.00136 -0.00317
Cl17 -0.00010 -0.00043 0.00432
Cl18 0.00039 -0.00234 0.00003
Cl19 0.00023 0.00119 -0.00102
Cl20 0.00527 -0.00002 -0.00050
Cl21 -0.00484 -0.00100 0.00058
Cl22 -0.00004 0.00046 -0.00037
Cl23 0.00533 -0.00051 0.00001
Cl24 0.00021 -0.00118 0.00062
Co1 -0.00623 0.01003 0.00748
Co2 -0.00107 0.00354 -0.00109
Co3 0.00060 -0.00383 0.00154
Co4 -0.00795 0.01686 0.00762
Rb1 -0.00097 -0.00308 0.00418
Rb2 0.00147 0.00131 0.00062
Rb3 -0.00152 -0.00327 0.00345
Rb4 0.00140 0.00178 -0.00069
Cs1 0.00194 0.00288 -0.00063
Cs2 -0.00370 -0.00279 -0.00403
Cs3 -0.00308 -0.00131 -0.00483
Cs4 0.00062 -0.00053 0.00131
Tl1 -0.00303 -0.00071 0.00176
Tl2 -0.00079 -0.00215 -0.00028
Tl3 0.07003 0.03348 0.00974
Tl4 -0.00106 0.00095 -0.00312

Tl3 moved by -0.00459 0.01428 -0.00002
Cl1 -0.00124 -0.00129 0.00414
Cl2 -0.00085 -0.00130 -0.00079
Cl3 0.00120 -0.00154 -0.00004
Cl4 0.00129 0.00098 -0.00307
Cl5 -0.00158 0.00815 -0.01517
Cl6 -0.00082 0.00167 -0.00125
Cl7 -0.00677 0.00383 -0.00126
Cl8 0.00021 -0.00026 0.00236
Cl9 0.00015 -0.00188 0.00033
Cl10 0.01522 0.05637 0.01306
Cl11 -0.00095 -0.00075 0.00075
Cl12 0.01648 0.05392 0.01150
Cl13 0.00058 0.00067 -0.00194
Cl14 -0.00013 -0.00575 -0.00011
Cl15 -0.00562 0.00074 -0.00376
Cl16 -0.00074 -0.00051 -0.00167
Cl17 0.00006 -0.00081 0.00331
Cl18 0.00319 -0.00195 0.00035
Cl19 0.00052 0.00052 -0.00008
Cl20 0.00085 -0.00063 -0.00023
Cl21 -0.00092 0.00940 -0.01815
Cl22 -0.00010 0.00005 -0.00082
Cl23 0.00099 -0.00156 0.00039
Cl24 0.00021 -0.00171 0.00018
Co1 -0.00302 0.00299 0.00397
Co2 -0.00055 0.00478 -0.00370
Co3 0.00128 -0.00262 -0.00086
Co4 -0.00514 0.00841 0.00416
Rb1 0.00292 -0.00188 -0.00014
Rb2 -0.00111 0.00458 -0.00274
Rb3 0.00231 -0.00240 -0.00038
Rb4 -0.00091 0.00045 0.00318
Cs1 -0.00113 0.00649 -0.00423
Cs2 -0.00039 -0.00459 0.00073
Cs3 -0.00010 -0.00298 0.00031
Cs4 -0.00178 -0.00167 0.00524
Tl1 -0.00136 0.00486 0.00137
Tl2 0.00148 0.00471 -0.00064
Tl3 -0.01202 -0.13915 0.00749
Tl4 -0.00171 0.00164 -0.00176

Tl3 moved by 0.00459 -0.01428 0.00002
Cl1 0.00140 0.00164 0.00120
Cl2 0.00030 -0.00068 0.00000
Cl3 0.00073 -0.00126 -0.00130
Cl4 -0.00087 0.00043 0.00304
Cl5 0.00023 -0.01008 0.01820
Cl6 0.00090 0.00260 0.00010
Cl7 0.00509 -0.00060 0.00197
Cl8 0.00142 0.00050 -0.00002
Cl9 -0.00124 -0.00015 -0.00170
Cl10 -0.01546 -0.05309 -0.01336
Cl11 0.00055 -0.00027 -0.00160
Cl12 -0.01470 -0.05353 -0.01230
Cl13 -0.00152 0.00011 0.00440
Cl14 -0.00355 0.00165 -0.00050
Cl15 0.00808 -0.00414 -0.00128
Cl16 0.00216 0.00243 -0.00417
Cl17 -0.00135 0.00071 0.00092
Cl18 0.00088 0.00515 0.00019
Cl19 -0.00004 0.00100 -0.00122
Cl20 -0.00043 0.00248 -0.00223
Cl21 0.00051 -0.01002 0.01786
Cl22 -0.00027 0.00125 -0.00105
Cl23 -0.00038 0.00203 -0.00173
Cl24 -0.00021 -0.00072 -0.00012
Co1 0.00597 -0.00936 -0.00460
Co2 -0.00093 0.00260 0.00051
Co3 0.00050 -0.00468 0.00291
Co4 0.00400 -0.00255 -0.00353
Rb1 -0.00091 0.00194 0.00102
Rb2 0.00110 -0.00421 0.00433
Rb3 -0.00113 0.00168 0.00037
Rb4 0.00071 0.00170 -0.00595
Cs1 0.00161 -0.00337 0.00323
Cs2 -0.00062 0.00261 0.00050
Cs3 -0.00046 0.00416 -0.00015
Cs4 -0.00009 -0.00091 -0.00420
Tl1 -0.00236 -0.00555 0.00295
Tl2 -0.00061 -0.00761 0.00080
Tl3 0.01131 0.13659 -0.00675
Tl4 -0.00033 -0.00050 0.00326

Tl3 moved by -0.00284 -0.00774 0.01253
Cl1 0.00109 0.00162 0.00155
Cl2 -0.00088 -0.00192 -0.00149
Cl3 -0.00062 0.00038 -0.00270
Cl4 0.00058 -0.00024 -0.00010
Cl5 -0.00243 -0.02046 0.07217
Cl6 -0.00036 0.00128 -0.00129
Cl7 -0.00204 -0.00049 0.00289
Cl8 0.00196 0.00067 -0.00229
Cl9 -0.00117 -0.00008 -0.00105
Cl10 -0.00687 -0.01953 -0.00043
Cl11 0.00086 -0.00025 -0.00382
Cl12 -0.00755 -0.02447 -0.00127
Cl13 0.00017 -0.00060 0.00119
Cl14 -0.00288 -0.00180 0.00028
Cl15 -0.00151 -0.00367 -0.00004
Cl16 0.00164 0.00219 -0.00399
Cl17 -0.00140 0.00088 0.00183
Cl18 0.00122 0.00168 0.00067
Cl19 -0.00145 0.00244 -0.00295
Cl20 0.00155 0.00098 -0.00085
Cl21 -0.00251 -0.02307 0.07784
Cl22 -0.00063 0.00109 -0.00148
Cl23 0.00163 0.00037 -0.00040
Cl24 -0.00048 -0.00076 -0.00054
Co1 0.00053 -0.00139 0.00016
Co2 -0.00013 0.00278 0.00296
Co3 0.00143 -0.00410 0.00518
Co4 -0.00147 0.00515 0.00048
Rb1 -0.00485 -0.00234 0.00236
Rb2 0.00154 -0.00580 0.00194
Rb3 -0.00529 -0.00228 0.00184
Rb4 -0.00022 0.00569 -0.00034
Cs1 0.00190 -0.00435 0.00058
Cs2 0.00282 0.00172 0.00020
Cs3 0.00303 0.00358 -0.00027
Cs4 -0.00099 0.00315 0.00130
Tl1 -0.00225 -0.00229 0.00223
Tl2 -0.00004 -0.00362 0.00016
Tl3 0.02335 0.08952 -0.15482
Tl4 0.00274 -0.00166 0.00232

Tl3 moved by 0.00284 0.00774 -0.01253
Cl1 -0.00092 -0.00126 0.00383
Cl2 0.00034 -0.00005 0.00072
Cl3 0.00258 -0.00319 0.00138
Cl4 -0.00016 0.00164 0.00011
Cl5 0.00087 0.01971 -0.07422
Cl6 0.00042 0.00298 0.00012
Cl7 0.00095 0.00366 -0.00223
Cl8 -0.00033 -0.00041 0.00467
Cl9 0.00008 -0.00195 -0.00034
Cl10 0.00797 0.02564 0.00082
Cl11 -0.00125 -0.00078 0.00293
Cl12 0.00801 0.02214 -0.00011
Cl13 -0.00111 0.00139 0.00124
Cl14 -0.00077 -0.00232 -0.00089
Cl15 0.00342 0.00026 -0.00496
Cl16 -0.00023 -0.00028 -0.00189
Cl17 0.00011 -0.00096 0.00242
Cl18 0.00284 0.00154 -0.00012
Cl19 0.00192 -0.00090 0.00162
Cl20 -0.00113 0.00087 -0.00161
Cl21 0.00225 0.02111 -0.07292
Cl22 0.00026 0.00021 -0.00039
Cl23 -0.00102 0.00010 -0.00094
Cl24 0.00048 -0.00168 0.00059
Co1 0.00247 -0.00501 -0.00084
Co2 -0.00137 0.00458 -0.00620
Co3 0.00036 -0.00319 -0.00308
Co4 0.00027 0.00072 0.00020
Rb1 0.00694 0.00243 -0.00147
Rb2 -0.00153 0.00614 -0.00040
Rb3 0.00640 0.00155 -0.00186
Rb4 0.00003 -0.00358 -0.00240
Cs1 -0.00143 0.00750 -0.00153
Cs2 -0.00386 -0.00372 0.00105
Cs3 -0.00356 -0.00237 0.00040
Cs4 -0.00089 -0.00570 -0.00029
Tl1 -0.00149 0.00160 0.00208
Tl2 0.00093 0.00073 0.00000
Tl3 -0.02407 -0.09195 0.15532
Tl4 -0.00479 0.00281 -0.00082

Tl4 moved by 0.01500 -0.00002 0.00001
Cl1 -0.00092 0.00073 0.00729
Cl2 0.00174 0.00309 -0.00005
Cl3 0.01909 0.00027 0.00443
Cl4 -0.00037 0.00013 0.00065
Cl5 -0.00127 -0.00032 -0.00068
Cl6 0.00235 0.00618 -0.00010
Cl7 -0.00082 0.00135 0.00066
Cl8 -0.00492 0.00086 0.00051
Cl9 0.00398 -0.00030 -0.00184
Cl10 0.00052 0.00311 -0.00025
Cl11 -0.00601 0.00045 -0.00104
Cl12 0.00013 -0.00099 -0.00153
Cl13 -0.00101 -0.00011 0.00175
Cl14 -0.00195 -0.00262 -0.00050
Cl15 0.00088 -0.00202 -0.00221
Cl16 -0.00014 0.00157 0.00169
Cl17 0.00396 0.00029 0.00245
Cl18 0.00181 0.00113 -0.00001
Cl19 0.01895 0.00249 0.00487
Cl20 0.00071 0.00105 -0.00140
Cl21 -0.00066 0.00011 -0.00240
Cl22 0.01264 0.02450 0.00497
Cl23 0.00076 0.00039 -0.00081
Cl24 0.01298 0.02301 0.00597
Co1 0.00180 -0.00290 -0.00120
Co2 0.00719 -0.00946 -0.01011
Co3 0.00806 -0.01678 -0.00783
Co4 -0.00028 0.00324 -0.00041
Rb1 0.00370 0.00329 -0.00330
Rb2 0.00261 0.00199 0.00519
Rb3 0.00329 0.00291 -0.00383
Rb4 0.00040 0.00198 -0.00081
Cs1 0.00297 0.00320 0.00410
Cs2 -0.00241 -0.00235 0.00084
Cs3 -0.00227 -0.00094 0.00027
Cs4 -0.00049 -0.00059 0.00108
Tl1 -0.00330 -0.00112 0.00069
Tl2 -0.00101 -0.00242 -0.00138
Tl3 -0.00035 -0.00198 0.00443
Tl4 -0.08237 -0.04243 -0.01017

Tl4 moved by -0.01500 0.00002 -0.00001
Cl1 0.00107 -0.00037 -0.00186
Cl2 -0.00227 -0.00501 -0.00073
Cl3 -0.01519 -0.00365 -0.00578
Cl4 0.00080 0.00128 -0.00067
Cl5 -0.00014 -0.00134 0.00359
Cl6 -0.00230 -0.00196 -0.00106
Cl7 -0.00040 0.00182 0.00001
Cl8 0.00651 -0.00057 0.00185
Cl9 -0.00504 -0.00162 0.00003
Cl10 0.00060 0.00311 0.00100
Cl11 0.00565 -0.00151 0.00016
Cl12 0.00028 -0.00151 -0.00023
Cl13 0.00006 0.00089 0.00070
Cl14 -0.00170 -0.00151 -0.00012
Cl15 0.00117 -0.00137 -0.00282
Cl16 0.00157 0.00034 -0.00761
Cl17 -0.00524 -0.00049 0.00222
Cl18 0.00224 0.00209 0.00056
Cl19 -0.02059 -0.00037 -0.00619
Cl20 -0.00028 0.00080 -0.00108
Cl21 0.00033 -0.00101 0.00218
Cl22 -0.01281 -0.02358 -0.00694
Cl23 -0.00016 0.00009 -0.00051
Cl24 -0.01318 -0.02503 -0.00581
Co1 0.00118 -0.00347 0.00054
Co2 -0.00861 0.01670 0.00679
Co3 -0.00635 0.00963 0.01002
Co4 -0.00091 0.00260 0.00107
Rb1 -0.00165 -0.00325 0.00424
Rb2 -0.00260 -0.00164 -0.00370
Rb3 -0.00214 -0.00359 0.00375
Rb4 -0.00059 0.00013 -0.00194
Cs1 -0.00251 -0.00007 -0.00500
Cs2 0.00134 0.00038 0.00039
Cs3 0.00176 0.00210 -0.00010
Cs4 -0.00139 -0.00195 -0.00006
Tl1 -0.00047 0.00048 0.00366
Tl2 0.00193 -0.00053 0.00151
Tl3 -0.00043 -0.00056 -0.00373
Tl4 0.08045 0.04353 0.01169

Tl4 moved by -0.00459 0.01428 -0.00002
Cl1 0.00079 0.00020 -0.00089
Cl2 0.00052 -0.00473 -0.00077
Cl3 -0.00700 0.00156 -0.00274
Cl4 -0.00109 -0.00107 0.00203
Cl5 -0.00021 -0.00131 0.00311
Cl6 0.00107 -0.00160 -0.00112
Cl7 -0.00054 0.00160 0.00108
Cl8 0.00153 -0.00037 0.00136
Cl9 -0.00131 0.00690 -0.01363
Cl10 0.00081 0.00260 0.00059
Cl11 0.00072 -0.00119 -0.00021
Cl12 0.00049 -0.00164 -0.00066
Cl13 -0.00159 -0.00123 0.00295
Cl14 -0.00261 -0.00209 -0.00087
Cl15 0.00106 -0.00161 -0.00176
Cl16 0.00136 0.00099 -0.00647
Cl17 -0.00171 0.00738 -0.00980
Cl18 0.00109 0.00120 -0.00047
Cl19 -0.00895 0.00415 -0.00274
Cl20 -0.00031 0.00118 -0.00038
Cl21 0.00032 -0.00103 0.00142
Cl22 0.01855 0.05614 0.01070
Cl23 -0.00022 0.00041 0.00031
Cl24 0.02034 0.05604 0.01223
Co1 0.00204 -0.00206 -0.00238
Co2 -0.00473 0.00969 0.00349
Co3 -0.00319 0.00209 0.00628
Co4 -0.00018 0.00379 -0.00160
Rb1 0.00286 -0.00229 -0.00055
Rb2 0.00046 -0.00333 0.00120
Rb3 0.00239 -0.00279 -0.00102
Rb4 0.00030 0.00588 -0.00112
Cs1 0.00050 -0.00196 -0.00008
Cs2 -0.00188 0.00374 -0.00326
Cs3 -0.00170 0.00543 -0.00401
Cs4 -0.00050 0.00370 0.00084
Tl1 -0.00188 -0.00202 0.00585
Tl2 0.00034 -0.00308 0.00381
Tl3 -0.00077 -0.00010 -0.00293
Tl4 -0.01719 -0.13917 0.00226

Tl4 moved by 0.00459 -0.01428 0.00002
Cl1 -0.00064 0.00014 0.00626
Cl2 -0.00109 0.00277 0.00000
Cl3 0.00949 -0.00442 0.00137
Cl4 0.00150 0.00247 -0.00204
Cl5 -0.00120 -0.00037 -0.00017
Cl6 -0.00097 0.00586 -0.00005
Cl7 -0.00068 0.00157 -0.00041
Cl8 0.00010 0.00062 0.00101
Cl9 0.00018 -0.00870 0.01207
Cl10 0.00030 0.00361 0.00015
Cl11 -0.00110 0.00017 -0.00066
Cl12 -0.00007 -0.00085 -0.00109
Cl13 0.00066 0.00202 -0.00051
Cl14 -0.00104 -0.00203 0.00025
Cl15 0.00100 -0.00177 -0.00326
Cl16 0.00006 0.00093 0.00060
Cl17 0.00046 -0.00770 0.01424
Cl18 0.00297 0.00202 0.00103
Cl19 0.00890 -0.00259 0.00145
Cl20 0.00074 0.00067 -0.00210
Cl21 -0.00066 0.00015 -0.00167
Cl22 -0.02046 -0.05769 -0.01345
Cl23 0.00082 0.00007 -0.00163
Cl24 -0.01880 -0.05571 -0.01131
Co1 0.00094 -0.00431 0.00171
Co2 0.00327 -0.00231 -0.00672
Co3 0.00493 -0.00939 -0.00418
Co4 -0.00100 0.00204 0.00227
Rb1 -0.00081 0.00237 0.00145
Rb2 -0.00044 0.00372 0.00034
Rb3 -0.00125 0.00206 0.00099
Rb4 -0.00049 -0.00374 -0.00162
Cs1 -0.00004 0.00506 -0.00088
Cs2 0.00084 -0.00574 0.00454
Cs3 0.00116 -0.00422 0.00413
Cs4 -0.00139 -0.00628 0.00017
Tl1 -0.00187 0.00138 -0.00153
Tl2 0.00055 0.00013 -0.00366
Tl3 -0.00002 -0.00244 0.00364
Tl4 0.01514 0.14041 -0.00075

Tl4 moved by -0.00284 -0.00774 0.01253
Cl1 0.00132 -0.00068 0.00176
Cl2 -0.00102 -0.00053 0.00024
Cl3 -0.00047 -0.00316 0.00170
Cl4 0.00112 0.00224 -0.00150
Cl5 -0.00123 -0.00027 0.00106
Cl6 -0.00087 0.00259 0.00011
Cl7 -0.00196 0.00322 -0.00164
Cl8 0.00224 -0.00001 0.00167
Cl9 -0.00283 -0.01970 0.06952
Cl10 -0.00009 0.00309 -0.00019
Cl11 0.00113 -0.00064 0.00007
Cl12 -0.00042 -0.00108 -0.00145
Cl13 0.00038 0.00187 -0.00025
Cl14 -0.00244 -0.00301 -0.00163
Cl15 -0.00037 -0.00005 -0.00453
Cl16 0.00189 -0.00002 -0.00387
Cl17 -0.00156 -0.01723 0.06662
Cl18 0.00154 0.00094 -0.00060
Cl19 -0.00127 -0.00090 0.00186
Cl20 0.00148 0.00102 -0.00445
Cl21 -0.00082 0.00023 -0.00064
Cl22 -0.00997 -0.02582 -0.00319
Cl23 0.00150 0.00031 -0.00403
Cl24 -0.00981 -0.02696 -0.00179
Co1 0.00195 -0.00424 0.00422
Co2 -0.00195 0.00494 -0.00121
Co3 -0.00010 -0.00235 0.00119
Co4 -0.00021 0.00185 0.00504
Rb1 -0.00495 -0.00219 0.00221
Rb2 0.00305 0.00307 0.00013
Rb3 -0.00534 -0.00244 0.00180
Rb4 -0.00017 -0.00104 -0.00152
Cs1 0.00343 0.00447 -0.00088
Cs2 0.00119 -0.00700 0.00194
Cs3 0.00147 -0.00548 0.00145
Cs4 -0.00098 -0.00335 0.00032
Tl1 -0.00419 0.00612 0.00547
Tl2 -0.00139 0.00504 0.00331
Tl3 0.00302 -0.00281 0.00227
Tl4 0.02771 0.08997 -0.14057

Tl4 moved by 0.00284 0.00774 -0.01253
Cl1 -0.00116 0.00103 0.00357
Cl2 0.00047 -0.00146 -0.00102
Cl3 0.00224 0.00037 -0.00304
Cl4 -0.00071 -0.00084 0.00147
Cl5 -0.00017 -0.00141 0.00191
Cl6 0.00095 0.00170 -0.00126
Cl7 0.00072 -0.00004 0.00230
Cl8 -0.00061 0.00025 0.00070
Cl9 0.00179 0.01702 -0.06616
Cl10 0.00120 0.00312 0.00093
Cl11 -0.00152 -0.00037 -0.00094
Cl12 0.00084 -0.00141 -0.00031
Cl13 -0.00131 -0.00108 0.00272
Cl14 -0.00120 -0.00110 0.00103
Cl15 0.00245 -0.00334 -0.00048
Cl16 -0.00046 0.00193 -0.00195
Cl17 0.00014 0.01771 -0.06703
Cl18 0.00251 0.00227 0.00114
Cl19 0.00194 0.00242 -0.00317
Cl20 -0.00106 0.00085 0.00200
Cl21 0.00048 -0.00111 0.00036
Cl22 0.00952 0.02688 0.00087
Cl23 -0.00090 0.00015 0.00267
Cl24 0.00989 0.02476 0.00229
Co1 0.00104 -0.00212 -0.00484
Co2 0.00045 0.00247 -0.00196
Co3 0.00190 -0.00498 0.00085
Co4 -0.00098 0.00398 -0.00441
Rb1 0.00692 0.00225 -0.00132
Rb2 -0.00306 -0.00271 0.00144
Rb3 0.00655 0.00174 -0.00182
Rb4 -0.00003 0.00315 -0.00124
Cs1 -0.00295 -0.00135 -0.00011
Cs2 -0.00221 0.00497 -0.00072
Cs3 -0.00202 0.00671 -0.00128
Cs4 -0.00090 0.00080 0.00072
Tl1 0.00047 -0.00682 -0.00116
Tl2 0.00227 -0.00792 -0.00315
Tl3 -0.00381 0.00027 -0.00156
Tl4 -0.02968 -0.08873 0.14196
```

### The modes' shifts

Each relaxed mode's eigenvector was applied to the two cells' dynamical matrices, which gives its frequency in each to first order and keeps the modes paired. The bulk modulus from the two cells is 0.3721/0.02400 = 15.5 GPa. For the highest mode the slope is (339.29 − 335.14)/0.3721 = 11.16 cm⁻¹ per GPa, and its Grüneisen parameter, the modulus times the slope over the frequency, is 15.5 × 11.16/337.3 = 0.51. An error bar is half the difference between the slopes from squeezing and from stretching, so it holds both the noise and the curvature.

| cm⁻¹ | Symmetry | Squeezed | Stretched | Slope (cm⁻¹ per GPa) | Grüneisen parameter | Kinetic energy and motion |
| --- | --- | --- | --- | --- | --- | --- |
| 24.18 | A | 25.00 | 23.66 | 3.59 ± 0.68 | 2.30 | Tl 41%, Cl 27%, Cs 15% |
| 26.71 | A | 27.27 | 26.15 | 3.02 ± 0.12 | 1.75 | Tl 65%, Cl 15% |
| 28.65 | A | 29.16 | 28.08 | 2.90 ± 0.27 | 1.57 | Tl 51%, Cl 18%, Rb 17% |
| 29.84 | A | 30.59 | 29.09 | 4.03 ± 0.11 | 2.10 | Tl 66%, Cl 18% |
| 31.23 | A | 31.43 | 30.98 | 1.21 ± 0.16 | 0.60 | Tl 59%, Rb 16% |
| 32.13 | A | 32.64 | 31.47 | 3.16 ± 0.50 | 1.53 | Tl 44%, Cl 24%, Rb 23% |
| 34.43 | A | 34.70 | 34.21 | 1.32 ± 0.10 | 0.59 | Tl 55%, Cl 19%, Cs 16% |
| 34.77 | A | 35.55 | 34.04 | 4.07 ± 0.04 | 1.81 | Tl 49%, Cl 25%, Cs 16% |
| 35.78 | A | 36.67 | 34.84 | 4.91 ± 0.30 | 2.13 | Tl 45%, Rb 27% |
| 37.18 | A | 37.34 | 37.01 | 0.87 ± 0.06 | 0.36 | Cs 28%, Cl 27%, Tl 20% |
| 38.72 | A | 39.21 | 38.15 | 2.83 ± 0.29 | 1.14 | Cs 34%, Cl 27%, Rb 18% |
| 40.53 | A | 41.23 | 39.84 | 3.75 ± 0.09 | 1.43 | Cs 34%, Tl 25%, Rb 21% |
| 40.99 | A | 41.74 | 40.23 | 4.05 ± 0.17 | 1.53 | Tl 34%, Cl 26%, Rb 21% |
| 42.68 | A | 43.37 | 41.89 | 3.97 ± 0.37 | 1.44 | Cs 45%, Cl 27% |
| 43.60 | A | 44.20 | 42.96 | 3.33 ± 0.22 | 1.19 | Rb 40%, Cl 25%, Cs 22% |
| 43.95 | A | 44.74 | 43.22 | 4.08 ± 0.01 | 1.44 | Tl 35%, Rb 24%, Cs 21% |
| 45.67 | A | 46.25 | 44.97 | 3.45 ± 0.41 | 1.17 | Cs 36%, Cl 28%, Rb 18% |
| 46.39 | A | 47.25 | 45.60 | 4.44 ± 0.06 | 1.49 | Rb 38%, Tl 24%, Cl 20% |
| 47.41 | A | 47.66 | 46.96 | 1.88 ± 0.58 | 0.62 | Cl 31%, Cs 29%, Rb 25% |
| 48.94 | A | 49.43 | 48.40 | 2.76 ± 0.26 | 0.87 | Cl 33%, Cs 28%, Rb 25% |
| 51.49 | A | 51.65 | 51.14 | 1.36 ± 0.57 | 0.41 | Cl 48%, Cs 23% |
| 51.97 | A | 52.37 | 51.47 | 2.41 ± 0.33 | 0.72 | Cl 32%, Cs 27%, Rb 21% |
| 53.29 | A | 53.94 | 52.62 | 3.54 ± 0.20 | 1.03 | Rb 34%, Cl 23%, Cs 22% |
| 54.00 | A | 54.88 | 53.12 | 4.72 ± 0.17 | 1.35 | Cs 31%, Rb 29%, Cl 23% |
| 54.71 | A | 55.63 | 53.76 | 5.01 ± 0.27 | 1.42 | Cs 43%, Cl 23%, Rb 18% |
| 56.13 | A | 57.10 | 54.98 | 5.68 ± 0.69 | 1.57 | Cl 42%, Cs 27% |
| 56.67 | A | 58.00 | 55.40 | 6.99 ± 0.04 | 1.91 | Cl 32%, Cs 25%, Rb 18% |
| 59.63 | A | 60.45 | 58.73 | 4.62 ± 0.40 | 1.20 | Rb 32%, Cl 29%, Cs 26% |
| 60.74 | A | 61.83 | 59.61 | 5.96 ± 0.29 | 1.52 | Cs 53%, Cl 20% |
| 62.98 | A | 64.17 | 61.88 | 6.15 ± 0.06 | 1.51 | Cl 39%, Cs 25%, Rb 20% |
| 63.55 | A | 64.85 | 62.28 | 6.91 ± 0.16 | 1.69 | Rb 29%, Cl 24%, Cs 24% |
| 64.43 | A | 65.74 | 63.11 | 7.07 ± 0.24 | 1.70 | Rb 31%, Cl 30%, Cs 25% |
| 65.22 | A | 66.52 | 63.96 | 6.86 ± 0.10 | 1.63 | Cs 33%, Cl 24%, Tl 21% |
| 66.65 | A | 67.67 | 65.49 | 5.83 ± 0.56 | 1.36 | Cl 45%, Cs 25%, Rb 18% |
| 67.11 | A | 68.46 | 65.80 | 7.16 ± 0.10 | 1.65 | Cl 37%, Rb 18%, Co 17% |
| 68.98 | A | 70.06 | 67.81 | 6.06 ± 0.42 | 1.36 | Cl 49%, Rb 26% |
| 69.46 | A | 71.13 | 67.76 | 9.05 ± 0.38 | 2.02 | Cl 38%, Cs 28%, Rb 25% |
| 71.99 | A | 73.17 | 70.74 | 6.53 ± 0.39 | 1.41 | Cl 45%, Rb 33%, Cs 16% |
| 72.71 | A | 74.20 | 71.21 | 8.03 ± 0.26 | 1.71 | Cl 35%, Cs 26%, Rb 24% |
| 73.83 | A | 74.91 | 72.55 | 6.34 ± 0.75 | 1.33 | Cl 68% |
| 74.42 | A | 75.50 | 73.30 | 5.91 ± 0.32 | 1.23 | Cl 47%, Cs 21%, Rb 21% |
| 76.37 | A | 77.52 | 75.08 | 6.55 ± 0.57 | 1.33 | Cl 47%, Cs 18% |
| 77.49 | A | 79.11 | 75.93 | 8.56 ± 0.08 | 1.71 | Cl 58%, Co 19%, Rb 15% |
| 81.40 | A | 83.17 | 79.60 | 9.58 ± 0.38 | 1.83 | Cl 66%, Rb 19% |
| 82.37 | A | 83.50 | 81.15 | 6.32 ± 0.48 | 1.19 | Cl 45%, Rb 34% |
| 83.50 | A | 84.54 | 82.30 | 6.02 ± 0.63 | 1.12 | Cl 65%, Co 15% |
| 84.30 | A | 85.79 | 82.60 | 8.59 ± 0.85 | 1.58 | Cl 71% |
| 85.70 | A | 87.17 | 84.11 | 8.22 ± 0.61 | 1.49 | Cl 59%, Co 17% |
| 86.85 | A | 88.09 | 85.55 | 6.83 ± 0.39 | 1.22 | Cl 71% |
| 86.94 | A | 88.67 | 85.16 | 9.44 ± 0.45 | 1.68 | Cl 64% |
| 88.38 | A | 89.57 | 87.04 | 6.80 ± 0.59 | 1.19 | Cl 65% |
| 90.46 | A | 92.54 | 88.38 | 11.18 ± 0.37 | 1.92 | Cl 53%, Co 17%, Rb 16% |
| 92.39 | A | 94.42 | 90.20 | 11.34 ± 0.81 | 1.90 | Cl 69% |
| 94.13 | A | 95.89 | 92.22 | 9.87 ± 0.71 | 1.63 | Cl 79% |
| 94.43 | A | 96.23 | 92.49 | 10.03 ± 0.69 | 1.65 | Cl 56%, Rb 18%, Co 16% |
| 96.02 | A | 97.33 | 94.36 | 7.98 ± 1.18 | 1.29 | Cl 69% |
| 96.72 | A | 98.18 | 94.99 | 8.57 ± 1.01 | 1.37 | Cl 72% |
| 97.04 | A | 98.53 | 95.45 | 8.27 ± 0.54 | 1.32 | Cl 72% |
| 99.31 | A | 100.96 | 97.20 | 10.08 ± 1.57 | 1.57 | Cl 71%, Rb 18% |
| 101.16 | A | 102.84 | 99.37 | 9.34 ± 0.61 | 1.43 | Cl 77% |
| 101.96 | A | 103.54 | 100.33 | 8.62 ± 0.43 | 1.31 | Cl 75% |
| 103.97 | A | 106.06 | 101.85 | 11.31 ± 0.46 | 1.69 | Cl 80% |
| 105.65 | A | 107.53 | 103.68 | 10.36 ± 0.53 | 1.52 | Cl 78% |
| 108.11 | A | 109.67 | 106.43 | 8.70 ± 0.62 | 1.25 | Cl 90% |
| 111.02 | A | 112.39 | 109.62 | 7.44 ± 0.30 | 1.04 | Cl 84% |
| 112.23 | A | 114.04 | 110.44 | 9.66 ± 0.24 | 1.34 | Cl 80% |
| 115.84 | A | 117.08 | 114.59 | 6.70 ± 0.22 | 0.90 | Cl 86% |
| 118.23 | A | 119.86 | 116.59 | 8.80 ± 0.28 | 1.15 | Cl 85% |
| 119.33 | A | 121.09 | 117.53 | 9.57 ± 0.39 | 1.24 | Cl 86% |
| 120.00 | A | 122.07 | 117.93 | 11.13 ± 0.37 | 1.44 | Cl 83% |
| 121.88 | A | 123.91 | 119.90 | 10.78 ± 0.21 | 1.37 | Cl 82% |
| 125.73 | A | 127.64 | 123.86 | 10.17 ± 0.23 | 1.25 | Cl 86%; bends CoCl₄ groups |
| 127.37 | A | 128.86 | 125.88 | 8.01 ± 0.23 | 0.97 | Cl 90% |
| 128.02 | A | 129.63 | 126.40 | 8.66 ± 0.29 | 1.05 | Cl 92%; bends CoCl₄ groups |
| 129.78 | A | 131.37 | 128.22 | 8.46 ± 0.16 | 1.01 | Cl 86%; bends CoCl₄ groups |
| 130.49 | A | 132.14 | 128.88 | 8.76 ± 0.18 | 1.04 | Cl 92%; bends CoCl₄ groups |
| 132.56 | A | 133.91 | 131.23 | 7.21 ± 0.18 | 0.84 | Cl 86%; bends CoCl₄ groups |
| 135.66 | A | 137.19 | 134.08 | 8.35 ± 0.41 | 0.95 | Cl 86%; bends CoCl₄ groups |
| 137.37 | A | 138.63 | 136.13 | 6.69 ± 0.16 | 0.76 | Cl 77%; bends CoCl₄ groups |
| 138.25 | A | 140.01 | 136.55 | 9.31 ± 0.17 | 1.04 | Cl 86% |
| 139.52 | A | 141.16 | 137.93 | 8.68 ± 0.14 | 0.96 | Cl 89% |
| 141.30 | A | 143.02 | 139.61 | 9.16 ± 0.18 | 1.01 | Cl 85% |
| 141.48 | A | 143.58 | 139.44 | 11.13 ± 0.18 | 1.22 | Cl 86% |
| 146.23 | A | 147.48 | 144.99 | 6.67 ± 0.20 | 0.71 | Cl 83%; bends CoCl₄ groups |
| 147.29 | A | 148.83 | 145.78 | 8.18 ± 0.17 | 0.86 | Cl 88% |
| 148.46 | A | 149.85 | 147.06 | 7.49 ± 0.26 | 0.78 | Cl 86%; bends CoCl₄ groups |
| 150.01 | A | 151.33 | 148.69 | 7.09 ± 0.19 | 0.73 | Cl 86%; bends CoCl₄ groups |
| 150.55 | A | 151.79 | 149.35 | 6.54 ± 0.10 | 0.67 | Cl 88%; bends CoCl₄ groups |
| 152.81 | A | 154.82 | 150.86 | 10.66 ± 0.20 | 1.08 | Cl 94% |
| 154.64 | A | 156.17 | 153.15 | 8.12 ± 0.14 | 0.81 | Cl 90%; bends CoCl₄ groups |
| 156.07 | A | 157.55 | 154.59 | 7.94 ± 0.27 | 0.79 | Cl 90% |
| 159.40 | A | 160.74 | 158.02 | 7.31 ± 0.32 | 0.71 | Cl 90%; bends CoCl₄ groups |
| 162.23 | A | 163.67 | 160.70 | 7.98 ± 0.51 | 0.76 | Cl 87% |
| 187.95 | A | 189.52 | 186.40 | 8.37 ± 0.19 | 0.69 | Cl 99%; stretches Tl–Cl |
| 193.45 | A | 195.39 | 191.54 | 10.32 ± 0.27 | 0.83 | Cl 99%; stretches Tl–Cl |
| 242.96 | A | 243.97 | 241.92 | 5.51 ± 0.26 | 0.35 | Cl 89%; stretches Tl–Cl |
| 245.35 | A | 246.85 | 243.87 | 8.01 ± 0.21 | 0.51 | Cl 88%; stretches Tl–Cl |
| 247.77 | A | 248.99 | 246.53 | 6.61 ± 0.23 | 0.41 | Cl 84%; stretches Tl–Cl |
| 254.42 | A | 255.28 | 253.56 | 4.61 ± 0.14 | 0.28 | Cl 83%, Tl 16%; stretches Tl–Cl |
| 261.80 | A | 263.81 | 259.78 | 10.83 ± 0.33 | 0.64 | Cl 79%; stretches Tl–Cl |
| 263.50 | A | 264.49 | 262.51 | 5.32 ± 0.18 | 0.31 | Cl 83%, Tl 17%; stretches Tl–Cl |
| 267.00 | A | 268.24 | 265.73 | 6.75 ± 0.30 | 0.39 | Cl 82%, Co 18%; stretches Co–Cl |
| 270.88 | A | 272.72 | 269.05 | 9.88 ± 0.29 | 0.57 | Cl 79%, Co 17%; stretches Co–Cl out of phase |
| 279.11 | A | 280.68 | 277.49 | 8.56 ± 0.38 | 0.48 | Cl 96%; stretches Co–Cl |
| 280.34 | A | 282.05 | 278.61 | 9.25 ± 0.34 | 0.51 | Cl 88%; stretches Co–Cl |
| 281.50 | A | 283.05 | 279.92 | 8.39 ± 0.35 | 0.46 | Cl 90%; stretches Co–Cl |
| 284.37 | A | 286.21 | 282.54 | 9.84 ± 0.29 | 0.54 | Cl 75%, Co 25%; stretches Co–Cl out of phase |
| 288.34 | A | 289.65 | 286.96 | 7.21 ± 0.43 | 0.39 | Cl 83%, Co 16%; stretches Co–Cl |
| 293.67 | A | 295.20 | 292.08 | 8.38 ± 0.45 | 0.44 | Cl 79%, Co 21%; stretches Co–Cl |
| 308.44 | A | 309.63 | 307.16 | 6.64 ± 0.45 | 0.33 | Cl 59%, Co 41%; stretches Co–Cl out of phase |
| 313.13 | A | 314.84 | 311.36 | 9.36 ± 0.45 | 0.46 | Cl 61%, Co 39%; stretches Co–Cl out of phase |
| 319.30 | A | 320.92 | 317.55 | 9.06 ± 0.66 | 0.44 | Cl 56%, Co 44%; stretches Co–Cl out of phase |
| 322.45 | A | 324.99 | 319.83 | 13.85 ± 0.62 | 0.67 | Cl 58%, Co 42%; stretches Co–Cl out of phase |
| 326.62 | A | 329.23 | 323.97 | 14.11 ± 0.57 | 0.67 | Cl 58%, Co 41%; stretches Co–Cl out of phase |
| 330.63 | A | 332.08 | 328.98 | 8.33 ± 0.81 | 0.39 | Cl 58%, Co 42%; stretches Co–Cl out of phase |
| 333.51 | A | 335.86 | 331.08 | 12.85 ± 0.65 | 0.60 | Cl 57%, Co 43%; stretches Co–Cl out of phase |
| 337.28 | A | 339.29 | 335.14 | 11.16 ± 0.68 | 0.51 | Cl 57%, Co 43%; stretches Co–Cl out of phase |

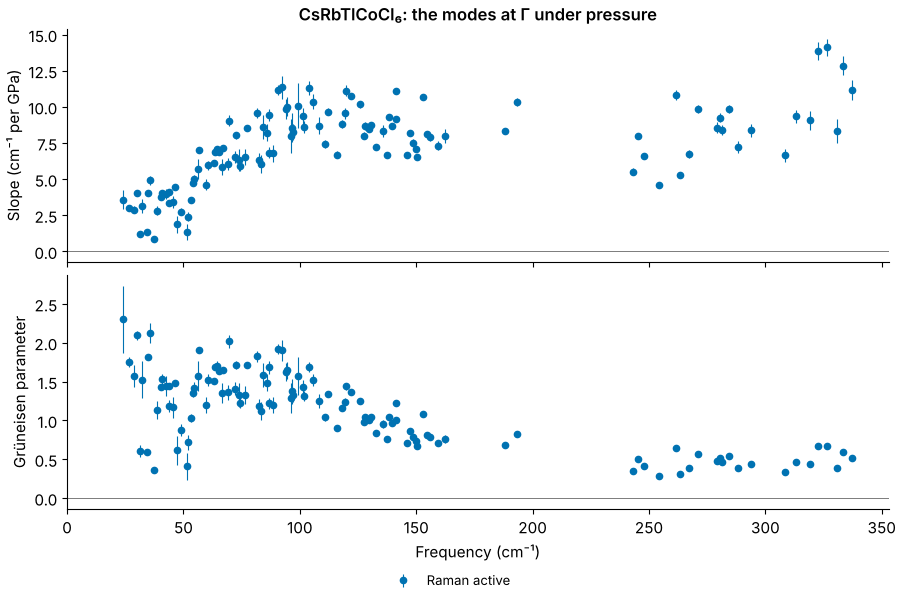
The slope with pressure (top) and the Grüneisen parameter (bottom) of each mode at Γ of ordering F1-258 (P1). An error bar is half the difference between the slopes from squeezing and from stretching.

The error bars are numerical, and rounded up. They leave out the functional's own error, which is usually the larger, and all effects of temperature.

```
Our DFT code, r²SCAN+rVV10+U with spin, the forces in the squeezed cell: 40 atoms (P1 at rest), 3×3×3 k-points, 500 eV, 23 s (median of 241 runs) on one NVIDIA GB200 GPU
Our DFT code, r²SCAN+rVV10+U with spin, the forces in the stretched cell: 40 atoms (P1 at rest), 3×3×3 k-points, 500 eV, 22 s (median of 241 runs) on one NVIDIA GB200 GPU
```

## Photoelasticity: polymorph F1 of CsRbTlCoCl6

### Ordering F1-64 (P1)

It stands for 39% of the polymorph at 300 K. Its modes are its own, so what follows isn't averaged with other orderings.

The modes are from r²SCAN+rVV10 with a Hubbard U of 4.25 eV on Co, and the response to a field from HSE06, in our DFT code. The log of the vibrations tells of the spins and the U.

A strain changes the refractive indices. The photoelastic tensor p is the slope of the inverse of ε∞ against the strain.

The relaxed cell was strained in each of the six ways, in both senses, with the atoms held at their fractional places. The stress in GPa, positive in tension, and the forces in eV/Å are from r²SCAN+rVV10 with a Hubbard U of 4.25 eV on Co on a mesh of 3×3×3 k-points. ε∞ is from HSE06 on a mesh of 2×2×2. Shears are engineering strains, and tensors are listed as xx, yy, zz, yz, xz and xy. Our DFT code returned:

```
strain xx +1%
stress 0.5092 0.1799 0.1738 -0.0102 0.0427 0.0059
ε∞ 2.892717 2.946251 2.981334 -0.023704 0.000581 0.004496
Cl1 0.00203 -0.00795 0.00901
Cl2 0.04684 0.04520 0.00238
Cl3 -0.04029 -0.02219 -0.01513
Cl4 0.00732 0.00697 -0.00784
Cl5 0.00632 -0.00558 0.02722
Cl6 -0.05029 -0.04180 -0.00785
Cl7 0.04098 0.01973 0.01304
Cl8 -0.14153 0.02132 -0.03313
Cl9 -0.00143 0.00614 -0.02717
Cl10 0.01110 0.01534 0.00443
Cl11 0.13457 -0.02010 0.03534
Cl12 -0.00897 -0.01303 -0.00273
Cl13 0.00068 -0.00753 0.00459
Cl14 0.04939 0.05034 0.00577
Cl15 -0.02908 -0.02184 -0.02151
Cl16 -0.00162 0.00750 -0.01085
Cl17 0.00507 -0.00659 0.02622
Cl18 -0.04918 -0.04815 -0.00280
Cl19 0.03067 0.02195 0.02203
Cl20 -0.13907 0.01948 -0.04286
Cl21 -0.00829 0.00564 -0.02511
Cl22 0.00860 0.01300 0.00054
Cl23 0.13847 -0.01737 0.03430
Cl24 -0.01069 -0.01778 -0.00346
Co1 -0.07340 0.02540 -0.04562
Co2 0.07310 -0.02556 0.04877
Co3 -0.06188 0.02772 -0.04917
Co4 0.06719 -0.02956 0.05089
Tl1 -0.00164 0.00134 -0.00149
Tl2 -0.03011 -0.01550 0.00841
Tl3 -0.00772 0.00124 -0.00012
Tl4 0.00586 0.00389 0.00172
Rb1 0.01310 0.00397 0.00072
Rb2 0.00051 0.00040 0.00001
Rb3 -0.00957 -0.00436 0.00093
Rb4 0.02313 0.01087 -0.00142
Cs1 -0.00923 -0.00200 0.00384
Cs2 0.03023 0.01057 0.00251
Cs3 -0.02341 -0.01189 -0.00170
Cs4 0.00222 0.00080 -0.00272

strain xx -1%
stress -0.5605 -0.1993 -0.1889 0.0095 -0.0499 -0.0037
ε∞ 2.933768 2.981015 3.008258 -0.023067 0.002107 0.001993
Cl1 -0.00166 0.00903 -0.00729
Cl2 -0.04839 -0.04658 -0.00333
Cl3 0.04940 0.02132 0.01486
Cl4 -0.00562 -0.00735 0.00770
Cl5 -0.00784 0.00501 -0.02751
Cl6 0.05310 0.04421 0.00927
Cl7 -0.04962 -0.01823 -0.01332
Cl8 0.15407 -0.02377 0.03792
Cl9 0.00300 -0.00717 0.02942
Cl10 -0.01132 -0.01513 -0.00599
Cl11 -0.14466 0.02216 -0.04002
Cl12 0.01020 0.01340 0.00297
Cl13 0.00017 0.00704 -0.00425
Cl14 -0.05135 -0.05164 -0.00602
Cl15 0.03683 0.02085 0.02028
Cl16 0.00253 -0.00915 0.00913
Cl17 -0.00616 0.00624 -0.02652
Cl18 0.05175 0.05012 0.00559
Cl19 -0.03779 -0.02204 -0.02184
Cl20 0.14947 -0.02207 0.04756
Cl21 0.00899 -0.00485 0.02634
Cl22 -0.00903 -0.01380 -0.00142
Cl23 -0.15163 0.01877 -0.04052
Cl24 0.00962 0.01675 0.00326
Co1 0.08473 -0.03020 0.05101
Co2 -0.08726 0.02882 -0.05472
Co3 0.07115 -0.03176 0.05446
Co4 -0.07796 0.03390 -0.05714
Tl1 0.00170 0.00007 0.00153
Tl2 0.03077 0.01626 -0.00819
Tl3 0.00853 -0.00029 0.00207
Tl4 -0.00694 -0.00050 -0.00167
Rb1 -0.01458 -0.00317 -0.00082
Rb2 0.00023 0.00038 -0.00026
Rb3 0.01062 0.00475 0.00006
Rb4 -0.02528 -0.01326 -0.00010
Cs1 0.01123 0.00263 -0.00382
Cs2 -0.03479 -0.01328 -0.00425
Cs3 0.02766 0.01290 0.00238
Cs4 -0.00386 -0.00036 0.00317

strain yy +1%
stress 0.1817 0.5431 0.2151 0.0167 -0.0117 0.0609
ε∞ 2.898775 2.946863 2.982745 -0.025385 0.001393 0.001999
Cl1 -0.01289 0.00407 0.02611
Cl2 0.05803 0.08022 -0.02218
Cl3 0.01899 -0.04933 -0.02621
Cl4 0.01392 -0.00335 -0.01743
Cl5 -0.00596 -0.01488 0.04478
Cl6 -0.05987 -0.08641 0.01265
Cl7 -0.01889 0.05103 0.02899
Cl8 -0.01419 0.00164 0.00124
Cl9 0.00305 0.01618 -0.04030
Cl10 0.01969 0.09262 0.01404
Cl11 0.02365 0.00304 -0.00115
Cl12 -0.02189 -0.09566 -0.01327
Cl13 -0.01324 0.00108 0.02092
Cl14 0.06224 0.08399 -0.00922
Cl15 0.01801 -0.04261 -0.03014
Cl16 0.01556 -0.00160 -0.03190
Cl17 -0.00809 -0.01531 0.04178
Cl18 -0.06026 -0.07781 0.02445
Cl19 -0.01879 0.04108 0.02756
Cl20 -0.01661 0.00024 0.00020
Cl21 0.01074 0.01071 -0.04628
Cl22 0.02510 0.10059 0.01681
Cl23 0.01445 0.00106 -0.00216
Cl24 -0.02145 -0.09372 -0.01564
Co1 0.07253 0.02744 -0.02962
Co2 -0.06980 -0.02597 0.02295
Co3 0.05839 0.03213 -0.01432
Co4 -0.06843 -0.03008 0.01310
Tl1 -0.00219 0.00142 -0.00134
Tl2 0.00440 -0.01235 0.00773
Tl3 0.00381 0.00720 0.00301
Tl4 -0.00325 -0.00221 -0.00166
Rb1 0.00452 0.00786 0.00540
Rb2 0.00210 -0.00184 0.00036
Rb3 -0.00447 -0.00535 -0.00548
Rb4 -0.00886 -0.00143 -0.00036
Cs1 -0.00806 -0.00335 -0.00627
Cs2 -0.01329 -0.00657 -0.00390
Cs3 0.01352 0.00377 0.00244
Cs4 0.00778 0.00245 0.00432

strain yy -1%
stress -0.1974 -0.5965 -0.2346 -0.0257 0.0134 -0.0651
ε∞ 2.927510 2.980750 3.006911 -0.021262 0.001137 0.004530
Cl1 0.01469 -0.00599 -0.02573
Cl2 -0.06265 -0.08343 0.02406
Cl3 -0.02025 0.05296 0.02806
Cl4 -0.01226 0.00551 0.01843
Cl5 0.00653 0.01394 -0.04616
Cl6 0.06574 0.09164 -0.01371
Cl7 0.02052 -0.05443 -0.03176
Cl8 0.01370 -0.00039 -0.00167
Cl9 -0.00273 -0.01687 0.04323
Cl10 -0.02186 -0.09939 -0.01740
Cl11 -0.02283 -0.00554 0.00202
Cl12 0.02533 0.10361 0.01551
Cl13 0.01517 -0.00469 -0.02181
Cl14 -0.06752 -0.08631 0.01075
Cl15 -0.01911 0.04534 0.03093
Cl16 -0.01667 0.00332 0.03177
Cl17 0.00896 0.01445 -0.04304
Cl18 0.06595 0.08103 -0.02469
Cl19 0.02071 -0.04466 -0.02914
Cl20 0.01472 0.00066 -0.00137
Cl21 -0.01262 -0.00888 0.04904
Cl22 -0.02863 -0.10982 -0.01983
Cl23 -0.01440 -0.00304 0.00135
Cl24 0.02280 0.10005 0.01723
Co1 -0.08146 -0.02997 0.03307
Co2 0.07573 0.02713 -0.02635
Co3 -0.06715 -0.03533 0.01617
Co4 0.07653 0.03271 -0.01550
Tl1 0.00224 -0.00009 0.00146
Tl2 -0.00674 0.01265 -0.00861
Tl3 -0.00452 -0.00706 -0.00142
Tl4 0.00368 0.00644 0.00198
Rb1 -0.00507 -0.00721 -0.00636
Rb2 -0.00155 0.00280 -0.00062
Rb3 0.00520 0.00535 0.00722
Rb4 0.01002 0.00037 -0.00049
Cs1 0.00996 0.00367 0.00776
Cs2 0.01314 0.00537 0.00345
Cs3 -0.01301 -0.00434 -0.00281
Cs4 -0.01031 -0.00153 -0.00506

strain zz +1%
stress 0.1752 0.2136 0.5604 -0.0427 -0.0188 0.0052
ε∞ 2.902979 2.951854 2.977238 -0.021326 0.001413 0.003574
Cl1 -0.01309 -0.04082 0.12114
Cl2 0.00090 0.00516 0.00373
Cl3 0.00302 -0.00244 -0.00913
Cl4 0.01983 0.03578 -0.12200
Cl5 0.00009 -0.02085 0.11111
Cl6 0.00560 -0.00673 -0.00294
Cl7 -0.00124 0.00566 0.01361
Cl8 -0.02274 0.01158 -0.00570
Cl9 -0.00055 0.01971 -0.11443
Cl10 0.02189 0.04886 0.02154
Cl11 0.02605 -0.00445 0.00230
Cl12 -0.01797 -0.05216 -0.02287
Cl13 -0.01460 -0.04225 0.11347
Cl14 -0.00352 0.00469 0.00414
Cl15 0.00389 -0.00257 -0.00997
Cl16 0.02093 0.04565 -0.11174
Cl17 -0.00098 -0.02155 0.11265
Cl18 -0.00115 -0.00370 -0.00779
Cl19 -0.00728 0.00183 0.00850
Cl20 -0.02679 0.00839 -0.01170
Cl21 0.00034 0.02572 -0.10537
Cl22 0.02422 0.04856 0.01413
Cl23 0.02313 -0.01028 0.01173
Cl24 -0.02628 -0.04623 -0.01649
Co1 -0.00826 -0.03757 0.08691
Co2 0.01127 0.03788 -0.09055
Co3 -0.01433 -0.04553 0.08050
Co4 0.01333 0.04695 -0.08259
Tl1 -0.00320 -0.00207 -0.00380
Tl2 -0.01711 -0.01474 0.02403
Tl3 0.00141 0.00155 -0.00648
Tl4 -0.00038 -0.00124 0.00548
Rb1 -0.00827 -0.00855 -0.00598
Rb2 0.00172 0.00041 -0.00014
Rb3 0.00480 0.00731 0.00610
Rb4 0.00541 0.00628 -0.01445
Cs1 0.00488 0.00368 0.00843
Cs2 0.00216 0.00560 -0.01465
Cs3 -0.00112 -0.00513 0.01431
Cs4 -0.00597 -0.00241 -0.00505

strain zz -1%
stress -0.1876 -0.2363 -0.6206 0.0483 0.0234 -0.0034
ε∞ 2.923348 2.975356 3.012724 -0.025431 0.001161 0.002822
Cl1 0.01514 0.04707 -0.13033
Cl2 -0.00043 -0.00471 -0.00525
Cl3 -0.00272 0.00112 0.00748
Cl4 -0.01830 -0.04079 0.13412
Cl5 0.00000 0.02334 -0.12264
Cl6 -0.00554 0.00783 0.00448
Cl7 0.00131 -0.00415 -0.01290
Cl8 0.02215 -0.01263 0.00425
Cl9 0.00116 -0.02365 0.12830
Cl10 -0.02371 -0.05026 -0.02367
Cl11 -0.02512 0.00398 -0.00087
Cl12 0.02044 0.05458 0.02394
Cl13 0.01687 0.04723 -0.12274
Cl14 0.00384 -0.00365 -0.00507
Cl15 -0.00389 0.00120 0.00728
Cl16 -0.02271 -0.05287 0.11855
Cl17 0.00106 0.02405 -0.12475
Cl18 0.00167 0.00358 0.01174
Cl19 0.00812 -0.00149 -0.00671
Cl20 0.02507 -0.00918 0.01007
Cl21 -0.00112 -0.02807 0.11795
Cl22 -0.02686 -0.05130 -0.01505
Cl23 -0.02302 0.01050 -0.01216
Cl24 0.02733 0.04655 0.01651
Co1 0.00765 0.04142 -0.09974
Co2 -0.01405 -0.04365 0.10251
Co3 0.01448 0.05095 -0.09085
Co4 -0.01383 -0.05218 0.09312
Tl1 0.00329 0.00378 0.00419
Tl2 0.01497 0.01396 -0.02646
Tl3 -0.00177 -0.00089 0.00863
Tl4 0.00038 0.00521 -0.00565
Rb1 0.01014 0.01054 0.00671
Rb2 -0.00093 0.00030 -0.00003
Rb3 -0.00611 -0.00808 -0.00607
Rb4 -0.00476 -0.00683 0.01459
Cs1 -0.00554 -0.00368 -0.00884
Cs2 -0.00292 -0.00638 0.01504
Cs3 0.00239 0.00398 -0.01565
Cs4 0.00589 0.00328 0.00594

strain yz +2%
stress -0.0249 0.0284 -0.1065 0.3126 -0.0172 -0.0336
ε∞ 2.911932 2.959116 2.997394 -0.023999 0.002685 0.003570
Cl1 -0.00124 0.04232 -0.08581
Cl2 -0.02478 -0.04218 0.01297
Cl3 0.02658 -0.05485 -0.00646
Cl4 -0.00300 -0.03075 0.06819
Cl5 0.01256 0.04750 -0.03183
Cl6 0.00941 0.02926 -0.01510
Cl7 -0.02422 0.06251 0.01134
Cl8 0.00859 -0.00212 0.02675
Cl9 -0.01355 -0.04179 0.03430
Cl10 0.00162 0.01434 0.03290
Cl11 -0.02357 -0.00117 -0.01959
Cl12 -0.00670 -0.01286 -0.04019
Cl13 0.00719 0.03908 -0.08534
Cl14 -0.00951 -0.02150 0.01086
Cl15 0.02928 -0.05408 -0.01178
Cl16 -0.00316 -0.05605 0.09996
Cl17 0.00950 0.04192 -0.03582
Cl18 0.02915 0.04262 -0.00717
Cl19 -0.03280 0.05202 0.00965
Cl20 0.01787 -0.00093 0.02225
Cl21 -0.00932 -0.04684 0.03254
Cl22 0.01100 0.01943 0.03513
Cl23 -0.00975 -0.00091 -0.02372
Cl24 -0.00215 -0.01324 -0.02810
Co1 0.02664 -0.06098 -0.07114
Co2 -0.03434 0.04947 0.07675
Co3 0.06159 -0.03158 -0.09131
Co4 -0.04935 0.03068 0.08254
Tl1 -0.00067 -0.00166 -0.00296
Tl2 -0.00095 0.02014 -0.00885
Tl3 0.00026 -0.00240 0.00594
Tl4 -0.00018 -0.00026 -0.00457
Rb1 -0.00381 0.00655 -0.00626
Rb2 0.00083 -0.00057 0.00087
Rb3 0.00497 -0.00601 0.00568
Rb4 0.00097 -0.01241 0.00369
Cs1 0.00751 -0.00560 -0.00228
Cs2 -0.00844 -0.01650 0.00566
Cs3 0.00533 0.01780 -0.00382
Cs4 -0.00936 0.00161 0.00415

strain yz -2%
stress 0.0147 -0.0557 0.0753 -0.3096 0.0180 0.0361
ε∞ 2.914408 2.968325 2.992681 -0.023043 0.000062 0.003004
Cl1 0.00314 -0.04030 0.08063
Cl2 0.02401 0.04477 -0.01242
Cl3 -0.02929 0.05621 0.00709
Cl4 0.00434 0.03010 -0.06272
Cl5 -0.01240 -0.04689 0.03110
Cl6 -0.00870 -0.03005 0.01417
Cl7 0.02755 -0.06416 -0.01334
Cl8 -0.01018 0.00336 -0.02716
Cl9 0.01424 0.03983 -0.03150
Cl10 -0.00298 -0.01711 -0.03599
Cl11 0.02455 -0.00159 0.02068
Cl12 0.00863 0.01584 0.04188
Cl13 -0.00495 -0.03816 0.07882
Cl14 0.00920 0.02425 -0.00945
Cl15 -0.03214 0.05616 0.01101
Cl16 0.00177 0.05199 -0.09290
Cl17 -0.00955 -0.04080 0.03441
Cl18 -0.02711 -0.04521 0.00867
Cl19 0.03633 -0.05451 -0.00943
Cl20 -0.02008 0.00199 -0.02328
Cl21 0.00841 0.04598 -0.03063
Cl22 -0.01242 -0.02236 -0.03769
Cl23 0.01075 -0.00107 0.02249
Cl24 0.00228 0.01429 0.02963
Co1 -0.03075 0.06488 0.06832
Co2 0.03494 -0.05486 -0.07248
Co3 -0.06387 0.03828 0.08454
Co4 0.05177 -0.03713 -0.07812
Tl1 0.00063 0.00315 0.00326
Tl2 -0.00123 -0.01805 0.00698
Tl3 -0.00065 0.00396 -0.00347
Tl4 0.00027 0.00341 0.00438
Rb1 0.00397 -0.00694 0.00832
Rb2 -0.00018 0.00106 -0.00112
Rb3 -0.00463 0.00774 -0.00668
Rb4 -0.00012 0.00991 -0.00447
Cs1 -0.00629 0.00833 0.00048
Cs2 0.00730 0.01309 -0.00577
Cs3 -0.00379 -0.01599 0.00360
Cs4 0.00724 -0.00340 -0.00187

strain xz +2%
stress 0.0851 -0.0324 -0.0524 -0.0168 0.2663 -0.0160
ε∞ 2.911195 2.965661 2.997980 -0.022332 0.002578 0.003498
Cl1 0.01375 0.00137 -0.02514
Cl2 0.00463 -0.02475 0.00584
Cl3 -0.01816 0.03090 0.03252
Cl4 -0.00167 -0.00444 0.01873
Cl5 0.02004 0.01180 -0.00040
Cl6 -0.01145 0.01065 0.00722
Cl7 0.01586 -0.02811 -0.02892
Cl8 -0.07365 0.00979 -0.04012
Cl9 -0.02211 -0.01271 0.00078
Cl10 0.00647 0.00752 0.02518
Cl11 0.07306 -0.02103 0.04643
Cl12 -0.00562 -0.01377 -0.01444
Cl13 0.01117 0.00972 -0.02933
Cl14 0.01210 -0.00951 -0.00104
Cl15 -0.02314 0.03360 0.03419
Cl16 -0.01820 -0.00760 0.04021
Cl17 0.02171 0.00726 0.00430
Cl18 -0.00690 0.03056 -0.00689
Cl19 0.02745 -0.03762 -0.04062
Cl20 -0.08774 0.01936 -0.04898
Cl21 -0.01958 -0.00812 -0.00292
Cl22 0.00175 0.01679 0.03006
Cl23 0.07589 -0.00939 0.03909
Cl24 -0.00474 -0.00946 -0.03408
Co1 -0.09600 0.02714 -0.00481
Co2 0.09328 -0.03853 0.01479
Co3 -0.08658 0.06452 -0.02454
Co4 0.09071 -0.05504 0.02013
Tl1 -0.00156 -0.00097 -0.00508
Tl2 -0.00401 -0.00293 -0.00950
Tl3 0.00133 0.00374 0.00310
Tl4 -0.00061 0.00000 -0.00205
Rb1 0.00944 -0.00158 -0.01763
Rb2 0.00041 0.00180 0.00235
Rb3 -0.00817 0.00345 0.01261
Rb4 0.00593 -0.00014 -0.00094
Cs1 -0.00027 0.00592 0.01007
Cs2 0.01249 -0.00803 -0.00338
Cs3 -0.01019 0.00472 0.00227
Cs4 0.00288 -0.00688 -0.00902

strain xz -2%
stress -0.0999 0.0176 0.0317 0.0186 -0.2685 0.0223
ε∞ 2.915320 2.961895 2.992734 -0.024615 -0.000112 0.002891
Cl1 -0.01332 -0.00105 0.02554
Cl2 -0.00460 0.02560 -0.00920
Cl3 0.02082 -0.02949 -0.03222
Cl4 0.00399 0.00471 -0.01833
Cl5 -0.02057 -0.01239 0.00374
Cl6 0.01189 -0.00997 -0.00429
Cl7 -0.01830 0.02735 0.02820
Cl8 0.07834 -0.01156 0.03900
Cl9 0.02289 0.01199 -0.00193
Cl10 -0.00708 -0.00694 -0.02563
Cl11 -0.07768 0.02187 -0.04538
Cl12 0.00619 0.01430 0.01420
Cl13 -0.01061 -0.01113 0.02856
Cl14 -0.01213 0.01114 -0.00080
Cl15 0.02494 -0.03205 -0.03464
Cl16 0.01831 0.00664 -0.03991
Cl17 -0.02154 -0.00793 -0.00197
Cl18 0.00836 -0.03123 0.01257
Cl19 -0.02830 0.03482 0.03989
Cl20 0.09204 -0.02129 0.04823
Cl21 0.01908 0.00897 0.00121
Cl22 -0.00258 -0.01752 -0.02935
Cl23 -0.08073 0.01040 -0.04015
Cl24 0.00457 0.00777 0.03246
Co1 0.09861 -0.02872 0.00649
Co2 -0.09856 0.03862 -0.01643
Co3 0.08870 -0.06478 0.02583
Co4 -0.09422 0.05501 -0.02244
Tl1 0.00152 0.00252 0.00548
Tl2 0.00169 0.00337 0.00851
Tl3 -0.00172 -0.00281 -0.00142
Tl4 0.00067 0.00353 0.00224
Rb1 -0.00695 0.00192 0.01548
Rb2 0.00040 -0.00113 -0.00268
Rb3 0.00597 -0.00258 -0.00979
Rb4 -0.00444 -0.00132 -0.00089
Cs1 -0.00089 -0.00444 -0.00851
Cs2 -0.01328 0.00636 0.00108
Cs3 0.01066 -0.00462 -0.00032
Cs4 -0.00215 0.00604 0.00757

strain xy +2%
stress -0.0024 0.1085 0.0022 -0.0368 -0.0181 0.3320
ε∞ 2.918092 2.963571 3.000222 -0.022920 0.000667 0.002571
Cl1 -0.01312 -0.02130 0.00544
Cl2 0.09124 0.10997 -0.02212
Cl3 -0.02337 0.05515 0.03444
Cl4 0.00804 0.01926 -0.01329
Cl5 -0.00260 -0.01755 0.02611
Cl6 -0.09016 -0.11072 0.00697
Cl7 0.02033 -0.05369 -0.03369
Cl8 0.04777 -0.01310 0.01432
Cl9 0.00687 0.01103 -0.02687
Cl10 0.01768 0.04026 0.00613
Cl11 -0.04763 0.02020 -0.02195
Cl12 -0.01700 -0.04618 -0.01130
Cl13 -0.01462 -0.02199 0.01456
Cl14 0.10113 0.11813 -0.00832
Cl15 -0.02454 0.05193 0.03953
Cl16 0.01766 0.01970 -0.01012
Cl17 -0.00434 -0.01796 0.02181
Cl18 -0.09821 -0.11635 0.02916
Cl19 0.02799 -0.05871 -0.04262
Cl20 0.04292 -0.01285 0.02286
Cl21 0.00223 0.02211 -0.01973
Cl22 0.02199 0.05220 0.01449
Cl23 -0.03905 0.01167 -0.01546
Cl24 -0.02224 -0.04131 -0.00739
Co1 0.07704 0.15721 0.04250
Co2 -0.07607 -0.15063 -0.04693
Co3 0.07131 0.14140 0.06793
Co4 -0.08146 -0.14995 -0.06211
Tl1 0.00004 -0.00088 -0.00113
Tl2 -0.01797 0.01155 -0.00376
Tl3 0.00129 0.01043 -0.00004
Tl4 0.00054 -0.00674 0.00068
Rb1 0.00823 0.02050 0.00305
Rb2 -0.00126 0.00378 0.00132
Rb3 -0.00807 -0.02078 -0.00116
Rb4 0.01900 -0.01589 0.00159
Cs1 -0.00470 -0.02803 0.00035
Cs2 0.02045 -0.02184 -0.00628
Cs3 -0.01793 0.02059 0.00270
Cs4 0.00059 0.02939 -0.00169

strain xy -2%
stress -0.0216 -0.1436 -0.0150 0.0330 0.0201 -0.3325
ε∞ 2.908595 2.964080 2.989797 -0.023875 0.001890 0.003718
Cl1 0.01401 0.02150 -0.00389
Cl2 -0.10100 -0.12078 0.02441
Cl3 0.02209 -0.05092 -0.03157
Cl4 -0.00488 -0.01866 0.01322
Cl5 0.00202 0.01716 -0.02583
Cl6 0.10074 0.12331 -0.00849
Cl7 -0.01936 0.05071 0.03044
Cl8 -0.04664 0.01367 -0.01460
Cl9 -0.00595 -0.01252 0.02830
Cl10 -0.01829 -0.04232 -0.00840
Cl11 0.04604 -0.02190 0.02188
Cl12 0.01894 0.04898 0.01227
Cl13 0.01516 0.02064 -0.01397
Cl14 -0.11198 -0.12968 0.01004
Cl15 0.02358 -0.04830 -0.03754
Cl16 -0.01764 -0.02083 0.00843
Cl17 0.00427 0.01760 -0.02156
Cl18 0.10921 0.12823 -0.02968
Cl19 -0.02587 0.05352 0.03939
Cl20 -0.04384 0.01373 -0.02332
Cl21 -0.00266 -0.02138 0.02042
Cl22 -0.02368 -0.05694 -0.01659
Cl23 0.03848 -0.01316 0.01413
Cl24 0.02174 0.04337 0.00815
Co1 -0.09004 -0.16616 -0.03549
Co2 0.08585 0.15663 0.03945
Co3 -0.08336 -0.14863 -0.06142
Co4 0.09472 0.15834 0.05599
Tl1 -0.00004 0.00227 0.00128
Tl2 0.01591 -0.01133 0.00333
Tl3 -0.00205 -0.00985 0.00173
Tl4 0.00022 0.01081 -0.00032
Rb1 -0.00733 -0.01875 -0.00246
Rb2 0.00209 -0.00268 -0.00158
Rb3 0.00765 0.02048 0.00149
Rb4 -0.01893 0.01489 -0.00223
Cs1 0.00443 0.02752 -0.00091
Cs2 -0.02302 0.02157 0.00597
Cs3 0.02059 -0.02192 -0.00320
Cs4 -0.00118 -0.02821 0.00272
```

For the strain xx, ε∞ xx has the slope (2.892717 − 2.933768)/0.02 = -2.0525. The slope of the inverse is −ε∞⁻¹ (slope) ε∞⁻¹. Here and for the indices, ε∞ is the unstrained one of the permittivity's run, from a mesh of 2×2×2, whose xx, yy, zz, yz, xz and xy are 2.9129, 2.9634, 2.9947, -0.0234, 0.0013, 0.0032. With the light's pairs xx, yy, zz, yz, xz and xy as rows and the strains as columns, and averaged over the symmetry, p with the atoms held is:

```
 0.242   0.169   0.120   0.007   0.012  -0.028
 0.198   0.193   0.133   0.026  -0.011   0.001
 0.150   0.135   0.198  -0.013  -0.015  -0.029
 0.006   0.026  -0.021   0.003  -0.007  -0.003
 0.008  -0.002  -0.002  -0.008  -0.008   0.004
-0.015   0.014  -0.005  -0.002  -0.002   0.003
```

The strain's forces shift the atoms by the inverse of the force constants times those forces, and the Raman tensors turn the shifts into a further change of ε∞, 4π/V times their product. That adds:

```
 0.025   0.100   0.132  -0.006  -0.006   0.023
 0.092   0.108   0.088  -0.012   0.010   0.017
 0.071   0.096   0.118  -0.009   0.017   0.014
 0.003   0.010   0.011   0.009  -0.002  -0.001
 0.002  -0.006  -0.007  -0.004   0.016  -0.010
 0.035   0.015  -0.006  -0.003   0.007   0.006
```

So the whole tensor is:

```
 0.267   0.269   0.252   0.001   0.006  -0.005
 0.290   0.301   0.221   0.014  -0.001   0.018
 0.221   0.231   0.316  -0.022   0.002  -0.015
 0.009   0.036  -0.009   0.012  -0.008  -0.004
 0.010  -0.007  -0.008  -0.011   0.008  -0.006
 0.020   0.029  -0.011  -0.004   0.005   0.010
```

The strain xx was repeated from a mesh of 3×3×2, which returned these values of ε∞ for its two senses:

```
2.895831 2.949778 2.982901 -0.023102 0.000470 0.004298
2.937419 2.984667 3.009828 -0.022407 0.001997 0.001741
```

Its largest entry is p₃₃ = 0.316. The tests of the frequencies move the ions' part by up to 0.0001, and an error of 2% in every Raman tensor, half of the largest change that the finer mesh made in a tensor's square, by up to 0.0022. That repeat moves its column by up to 0.0032. In quadrature, and rounded up, that is ±0.004. The cutoff and the size of the strains weren't tested.

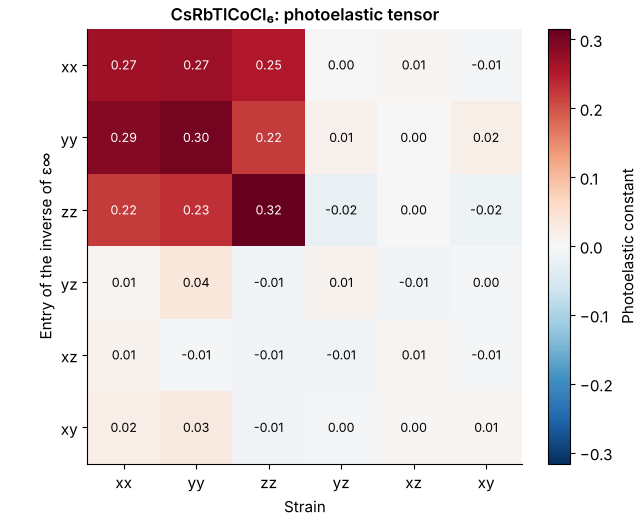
The photoelastic constants of ordering F1-64 (P1), with the atoms free: the change of each entry of the inverse of ε∞ for each strain.

The same stresses and forces give the elastic constants in GPa, with the atoms free:

```
22.9  13.6  13.3  -0.1   0.3   0.1
13.6  30.4  13.1   0.8   0.9   4.0
13.3  13.1  29.1  -0.3  -0.5  -0.9
-0.1   0.8  -0.3   9.5  -1.3   0.4
 0.3   0.9  -0.5  -1.3   8.4  -1.4
 0.1   4.0  -0.9   0.4  -1.4   6.2
```

Their inverse gives the strains for a pressure of 1 GPa as -2.5236, -1.6512, -1.5050, 0.0935, 0.3663, 0.9654%. Through p, ε∞ then changes by 0.12737, 0.13557 and 0.12821 along x, y and z, and over 2n that is 0.03731, 0.03938 and 0.03704 in the index for each GPa.

Sound bends light in proportion to n⁶p²/ρv³. The density ρ is 3866 kg/m³, and the speed v of a compression along each axis, taken as √(C/ρ) with that axis's own constant, is 2432, 2804 and 2743 m/s. With the light's polarisation as rows and the sound's direction as columns, the figures in 10⁻¹⁵ s³/kg are:

```
31.71  21.00  19.73
39.46  27.71  15.95
23.57  16.86  33.55
```

That leaves out the coupling to shear waves along an axis of low symmetry.

The error bars are numerical, and rounded up. They leave out the functional's own error, which is usually the larger, and all effects of temperature.

### Ordering F1-258 (P1)

It stands for 26% of the polymorph at 300 K. Its modes are its own, so what follows isn't averaged with other orderings.

The modes are from r²SCAN+rVV10 with a Hubbard U of 4.25 eV on Co, and the response to a field from HSE06, in our DFT code. The log of the vibrations tells of the spins and the U.

A strain changes the refractive indices. The photoelastic tensor p is the slope of the inverse of ε∞ against the strain.

The relaxed cell was strained in each of the six ways, in both senses, with the atoms held at their fractional places. The stress in GPa, positive in tension, and the forces in eV/Å are from r²SCAN+rVV10 with a Hubbard U of 4.25 eV on Co on a mesh of 3×3×3 k-points. ε∞ is from HSE06 on a mesh of 2×2×2. Shears are engineering strains, and tensors are listed as xx, yy, zz, yz, xz and xy. Our DFT code returned:

```
strain xx +1%
stress 0.5111 0.1758 0.1731 -0.0102 0.0505 0.0168
ε∞ 2.873974 2.945665 2.969165 -0.017096 -0.006760 -0.012334
Cl1 -0.00966 -0.00777 0.00660
Cl2 0.04126 0.04742 0.00109
Cl3 -0.03835 -0.01885 -0.01668
Cl4 -0.00273 0.00386 -0.00934
Cl5 0.00371 -0.00724 0.02457
Cl6 -0.04593 -0.05035 -0.00399
Cl7 0.03287 0.02264 0.01560
Cl8 -0.14674 0.01990 -0.04028
Cl9 -0.00423 0.00520 -0.02558
Cl10 0.01074 0.01535 0.00213
Cl11 0.14594 -0.02073 0.04310
Cl12 -0.01011 -0.01952 -0.00304
Cl13 0.00335 -0.00223 0.00761
Cl14 0.04542 0.04364 0.00421
Cl15 -0.04261 -0.02207 -0.01546
Cl16 0.00606 0.00681 -0.00563
Cl17 0.00758 -0.00364 0.02923
Cl18 -0.04429 -0.04352 -0.00651
Cl19 0.04423 0.01571 0.01290
Cl20 -0.13942 0.01504 -0.03531
Cl21 -0.00311 0.01000 -0.02326
Cl22 0.01114 0.02367 0.00587
Cl23 0.14001 -0.01539 0.03782
Cl24 -0.01323 -0.02316 -0.00558
Co1 -0.06926 0.02361 -0.05051
Co2 0.08185 -0.02128 0.05044
Co3 -0.07882 0.02496 -0.05045
Co4 0.06945 -0.02218 0.05088
Rb1 0.00018 -0.00023 0.00004
Rb2 -0.00365 -0.00130 0.00551
Rb3 0.00461 -0.00018 0.00003
Rb4 0.02183 0.01319 -0.00126
Cs1 0.00176 0.00120 -0.00523
Cs2 -0.00076 -0.00254 0.00334
Cs3 0.00647 0.00275 -0.00262
Cs4 -0.02479 -0.01442 -0.00136
Tl1 0.02624 0.01711 -0.00929
Tl2 -0.03108 -0.01656 0.00913
Tl3 0.00790 -0.00006 0.00114
Tl4 -0.00381 0.00116 0.00012

strain xx -1%
stress -0.5695 -0.1885 -0.1828 0.0094 -0.0592 -0.0192
ε∞ 2.914491 2.978830 2.996149 -0.016737 -0.002498 -0.015391
Cl1 0.01142 0.00897 -0.00241
Cl2 -0.04504 -0.05251 -0.00259
Cl3 0.04723 0.01584 0.01644
Cl4 0.00259 -0.00288 0.01012
Cl5 -0.00568 0.00576 -0.02272
Cl6 0.04955 0.05762 0.00418
Cl7 -0.04039 -0.01980 -0.01585
Cl8 0.16250 -0.02255 0.04866
Cl9 0.00366 -0.00767 0.02520
Cl10 -0.01019 -0.01231 -0.00242
Cl11 -0.16043 0.02262 -0.05039
Cl12 0.01109 0.01964 0.00158
Cl13 -0.00304 0.00360 -0.00619
Cl14 -0.05072 -0.05072 -0.00496
Cl15 0.05214 0.01922 0.01165
Cl16 -0.00628 -0.00554 0.00089
Cl17 -0.00987 0.00377 -0.02630
Cl18 0.04979 0.04868 0.00816
Cl19 -0.05126 -0.01383 -0.01540
Cl20 0.15389 -0.01700 0.03894
Cl21 0.00380 -0.01090 0.02429
Cl22 -0.01142 -0.02392 -0.00834
Cl23 -0.15238 0.01976 -0.04525
Cl24 0.01334 0.02302 0.00649
Co1 0.08312 -0.03331 0.05547
Co2 -0.09613 0.03202 -0.05950
Co3 0.09297 -0.03616 0.05878
Co4 -0.08188 0.03186 -0.05610
Rb1 0.00196 0.00008 0.00081
Rb2 0.00474 0.00161 -0.00404
Rb3 -0.00396 -0.00037 0.00011
Rb4 -0.02579 -0.01380 -0.00143
Cs1 -0.00201 0.00179 0.00439
Cs2 0.00017 0.00111 -0.00206
Cs3 -0.00859 -0.00202 0.00247
Cs4 0.02725 0.01457 0.00230
Tl1 -0.03284 -0.01929 0.01295
Tl2 0.03453 0.01565 -0.00892
Tl3 -0.01009 -0.00246 -0.00033
Tl4 0.00224 -0.00015 0.00133

strain yy +1%
stress 0.1720 0.5524 0.2193 0.0120 -0.0209 0.0506
ε∞ 2.880751 2.944799 2.970625 -0.018680 -0.003732 -0.015306
Cl1 -0.00821 -0.00698 0.01942
Cl2 0.06157 0.07627 -0.01371
Cl3 0.01722 -0.04167 -0.03187
Cl4 0.01005 0.00105 -0.02462
Cl5 -0.00719 -0.01759 0.04632
Cl6 -0.06472 -0.07288 0.00845
Cl7 -0.01676 0.04441 0.02907
Cl8 -0.01388 0.00289 -0.00057
Cl9 0.00599 0.01078 -0.04269
Cl10 0.02925 0.10769 0.01693
Cl11 0.01504 0.00077 0.00033
Cl12 -0.02598 -0.10644 -0.02064
Cl13 -0.00914 0.00017 0.02442
Cl14 0.06039 0.07470 -0.01745
Cl15 0.01753 -0.05241 -0.03324
Cl16 0.00900 0.00755 -0.01864
Cl17 -0.00590 -0.01044 0.04477
Cl18 -0.05910 -0.08306 0.01035
Cl19 -0.01433 0.04036 0.03249
Cl20 -0.01954 -0.00531 -0.00009
Cl21 0.00613 0.02071 -0.04224
Cl22 0.03057 0.09408 0.01245
Cl23 0.01985 0.00565 -0.00157
Cl24 -0.03284 -0.10157 -0.01677
Co1 0.06356 0.03472 -0.02211
Co2 -0.07209 -0.03116 0.02142
Co3 0.07233 0.02828 -0.02089
Co4 -0.06640 -0.02829 0.03276
Rb1 0.00349 -0.00240 0.00050
Rb2 0.00058 -0.00803 -0.00283
Rb3 -0.00327 0.00332 0.00208
Rb4 -0.00778 0.00032 -0.00073
Cs1 0.00272 0.00949 0.00403
Cs2 -0.00300 -0.00908 -0.00266
Cs3 0.00321 0.00775 0.00417
Cs4 0.00593 0.00556 0.00401
Tl1 -0.00536 0.02245 -0.00727
Tl2 0.00315 -0.01649 0.00753
Tl3 -0.00073 -0.00308 -0.00076
Tl4 -0.00131 -0.00209 -0.00014

strain yy -1%
stress -0.1924 -0.6017 -0.2338 -0.0206 0.0232 -0.0567
ε∞ 2.907464 2.980172 2.994800 -0.015007 -0.005721 -0.012380
Cl1 0.00926 0.00622 -0.01640
Cl2 -0.07049 -0.08273 0.01437
Cl3 -0.01738 0.04245 0.03407
Cl4 -0.01105 0.00225 0.02621
Cl5 0.00671 0.01562 -0.04602
Cl6 0.07320 0.08044 -0.01008
Cl7 0.01788 -0.04538 -0.03172
Cl8 0.01645 -0.00223 0.00326
Cl9 -0.00813 -0.01217 0.04338
Cl10 -0.03182 -0.11282 -0.01947
Cl11 -0.01667 -0.00248 -0.00167
Cl12 0.03010 0.11488 0.02151
Cl13 0.01000 -0.00087 -0.02386
Cl14 -0.06972 -0.08373 0.01987
Cl15 -0.01816 0.05427 0.03218
Cl16 -0.00881 -0.00457 0.01501
Cl17 0.00553 0.00959 -0.04281
Cl18 0.06876 0.09084 -0.01109
Cl19 0.01665 -0.04239 -0.03763
Cl20 0.02203 0.00772 -0.00198
Cl21 -0.00717 -0.02122 0.04454
Cl22 -0.03438 -0.10043 -0.01630
Cl23 -0.02071 -0.00558 0.00010
Cl24 0.03646 0.10835 0.01946
Co1 -0.06863 -0.04467 0.02404
Co2 0.07815 0.04163 -0.02715
Co3 -0.07782 -0.03829 0.02586
Co4 0.07354 0.03690 -0.03611
Rb1 -0.00170 0.00263 0.00048
Rb2 0.00039 0.00904 0.00521
Rb3 0.00480 -0.00442 -0.00230
Rb4 0.00656 0.00039 -0.00135
Cs1 -0.00325 -0.00721 -0.00604
Cs2 0.00252 0.00836 0.00490
Cs3 -0.00481 -0.00748 -0.00538
Cs4 -0.00609 -0.00750 -0.00426
Tl1 0.00124 -0.02489 0.01175
Tl2 -0.00258 0.01524 -0.00818
Tl3 -0.00009 0.00080 0.00197
Tl4 -0.00077 0.00344 0.00164

strain zz +1%
stress 0.1690 0.2182 0.5433 -0.0431 -0.0204 0.0023
ε∞ 2.883095 2.950867 2.965625 -0.015061 -0.003421 -0.012997
Cl1 -0.01291 -0.04333 0.11452
Cl2 -0.00453 -0.00010 0.00692
Cl3 0.00498 -0.00526 -0.01311
Cl4 0.00805 0.04371 -0.12735
Cl5 0.00233 -0.02112 0.10721
Cl6 0.00414 0.00108 -0.00926
Cl7 -0.00805 0.00403 0.00952
Cl8 -0.02630 0.01232 -0.00935
Cl9 -0.00457 0.02266 -0.10298
Cl10 0.01996 0.05510 0.01738
Cl11 0.02837 -0.01267 0.01212
Cl12 -0.02594 -0.04676 -0.01333
Cl13 -0.00288 -0.04038 0.13347
Cl14 0.00166 -0.00014 0.00520
Cl15 0.00588 -0.00597 -0.01223
Cl16 0.01280 0.04356 -0.11862
Cl17 0.00387 -0.02417 0.10253
Cl18 0.00464 -0.00244 -0.00323
Cl19 -0.00035 0.01193 0.01806
Cl20 -0.02774 0.00620 -0.00714
Cl21 -0.00095 0.01978 -0.10815
Cl22 0.02249 0.04804 0.02279
Cl23 0.03180 -0.00511 0.00704
Cl24 -0.02126 -0.04753 -0.02239
Co1 -0.01333 -0.04929 0.08349
Co2 0.01295 0.05112 -0.07591
Co3 -0.01192 -0.05311 0.07644
Co4 0.00838 0.04708 -0.09019
Rb1 -0.00114 -0.00227 -0.00239
Rb2 0.00435 0.00211 0.00842
Rb3 0.00217 -0.00138 0.00203
Rb4 0.00369 0.00693 -0.01487
Cs1 -0.00463 -0.00185 -0.00796
Cs2 0.00475 0.00405 0.01111
Cs3 -0.00650 -0.00667 -0.01240
Cs4 -0.00534 -0.00492 0.00932
Tl1 0.01081 0.01786 -0.01878
Tl2 -0.01557 -0.01765 0.02063
Tl3 -0.00107 -0.00391 0.00145
Tl4 -0.00309 -0.00155 0.00000

strain zz -1%
stress -0.1871 -0.2350 -0.5950 0.0486 0.0244 -0.0032
ε∞ 2.905200 2.973538 2.999982 -0.018734 -0.006005 -0.014850
Cl1 0.01402 0.04979 -0.12111
Cl2 0.00180 -0.00328 -0.00976
Cl3 -0.00432 0.00239 0.01176
Cl4 -0.00892 -0.04847 0.13936
Cl5 -0.00402 0.02230 -0.11666
Cl6 -0.00208 0.00388 0.01089
Cl7 0.00833 -0.00084 -0.00860
Cl8 0.02891 -0.01336 0.01118
Cl9 0.00368 -0.02785 0.11377
Cl10 -0.02099 -0.05405 -0.01770
Cl11 -0.02996 0.01302 -0.01287
Cl12 0.02905 0.04808 0.01139
Cl13 0.00310 0.04736 -0.14444
Cl14 -0.00533 -0.00532 -0.00667
Cl15 -0.00530 0.00274 0.00706
Cl16 -0.01259 -0.04774 0.12534
Cl17 -0.00554 0.02716 -0.11052
Cl18 -0.00111 0.00617 0.00543
Cl19 0.00183 -0.01092 -0.01998
Cl20 0.03031 -0.00621 0.00471
Cl21 0.00078 -0.02315 0.12056
Cl22 -0.02439 -0.04971 -0.02620
Cl23 -0.03294 0.00737 -0.00814
Cl24 0.02268 0.04882 0.02415
Co1 0.01695 0.04866 -0.09618
Co2 -0.01519 -0.04929 0.08363
Co3 0.01425 0.05140 -0.08535
Co4 -0.00961 -0.04643 0.10353
Rb1 0.00340 0.00243 0.00374
Rb2 -0.00469 -0.00199 -0.00744
Rb3 -0.00105 0.00075 -0.00235
Rb4 -0.00529 -0.00610 0.01343
Cs1 0.00567 0.00521 0.00761
Cs2 -0.00679 -0.00614 -0.01052
Cs3 0.00678 0.00838 0.01313
Cs4 0.00556 0.00355 -0.00917
Tl1 -0.01527 -0.01870 0.02395
Tl2 0.01668 0.01543 -0.02223
Tl3 0.00032 0.00192 -0.00022
Tl4 0.00129 0.00279 0.00150

strain yz +2%
stress -0.0277 0.0210 -0.1046 0.3184 -0.0207 -0.0550
ε∞ 2.892915 2.958301 2.984241 -0.017520 -0.001302 -0.012633
Cl1 0.00493 0.03656 -0.08320
Cl2 -0.01441 -0.02559 0.00528
Cl3 0.02775 -0.06420 -0.01042
Cl4 -0.00211 -0.04351 0.08955
Cl5 0.01019 0.04549 -0.02815
Cl6 0.01127 0.01778 -0.00517
Cl7 -0.03231 0.06076 0.00777
Cl8 0.01520 -0.00737 0.03183
Cl9 -0.01304 -0.04225 0.02805
Cl10 0.01169 0.01536 0.04177
Cl11 -0.01294 0.00294 -0.03126
Cl12 -0.00721 -0.02140 -0.03036
Cl13 0.00106 0.04042 -0.08423
Cl14 -0.02195 -0.04078 0.00742
Cl15 0.03225 -0.06593 -0.01148
Cl16 -0.00732 -0.03410 0.08060
Cl17 0.01222 0.04252 -0.02578
Cl18 0.01090 0.02451 -0.01009
Cl19 -0.02621 0.07112 0.02194
Cl20 0.01992 0.00256 0.01955
Cl21 -0.01077 -0.04212 0.03336
Cl22 0.00403 0.01072 0.03191
Cl23 -0.01911 -0.00027 -0.02146
Cl24 -0.00924 -0.01734 -0.03115
Co1 0.05805 -0.04749 -0.09090
Co2 -0.04409 0.05099 0.08278
Co3 0.04817 -0.04989 -0.08604
Co4 -0.04532 0.07055 0.08627
Rb1 0.00063 -0.00010 -0.00558
Rb2 0.00817 -0.00182 -0.00523
Rb3 -0.00061 0.00359 0.00050
Rb4 0.00025 -0.01006 0.00267
Cs1 -0.01492 0.00367 0.00104
Cs2 0.01621 -0.00098 -0.00029
Cs3 -0.01422 0.00302 -0.00367
Cs4 0.00535 0.01894 -0.00254
Tl1 0.00016 -0.02409 0.01427
Tl2 -0.00146 0.02097 -0.00990
Tl3 -0.00168 -0.00146 -0.00765
Tl4 0.00053 -0.00171 -0.00196

strain yz -2%
stress 0.0117 -0.0434 0.0785 -0.3138 0.0221 0.0550
ε∞ 2.895461 2.966408 2.981475 -0.016475 -0.007935 -0.015057
Cl1 -0.00389 -0.03402 0.08088
Cl2 0.01067 0.02446 -0.00629
Cl3 -0.03085 0.06468 0.01225
Cl4 0.00119 0.04321 -0.08202
Cl5 -0.01149 -0.04549 0.02880
Cl6 -0.00824 -0.01486 0.00463
Cl7 0.03565 -0.06092 -0.00967
Cl8 -0.01353 0.00768 -0.02865
Cl9 0.01173 0.03800 -0.02777
Cl10 -0.01181 -0.01483 -0.04329
Cl11 0.01216 -0.00450 0.02942
Cl12 0.00910 0.02275 0.03060
Cl13 -0.00012 -0.03813 0.07903
Cl14 0.01710 0.03720 -0.00704
Cl15 -0.03498 0.06643 0.00951
Cl16 0.00742 0.03411 -0.07905
Cl17 -0.01324 -0.04037 0.02896
Cl18 -0.00688 -0.02271 0.01005
Cl19 0.03160 -0.07389 -0.02741
Cl20 -0.01807 -0.00029 -0.02102
Cl21 0.01065 0.04002 -0.03021
Cl22 -0.00555 -0.01180 -0.03531
Cl23 0.01869 0.00033 0.01940
Cl24 0.01017 0.01804 0.03312
Co1 -0.05744 0.04779 0.08580
Co2 0.04533 -0.05091 -0.08197
Co3 -0.04922 0.05052 0.08563
Co4 0.04748 -0.07017 -0.08223
Rb1 0.00142 -0.00037 0.00655
Rb2 -0.00734 0.00401 0.00416
Rb3 0.00189 -0.00360 -0.00078
Rb4 -0.00164 0.00865 -0.00395
Cs1 0.01437 -0.00275 0.00029
Cs2 -0.01663 0.00117 -0.00103
Cs3 0.01279 -0.00382 0.00608
Cs4 -0.00495 -0.01789 0.00231
Tl1 -0.00453 0.01958 -0.00850
Tl2 0.00250 -0.01974 0.00801
Tl3 0.00101 -0.00039 0.00781
Tl4 -0.00253 0.00280 0.00290

strain xz +2%
stress 0.0993 -0.0484 -0.0528 -0.0209 0.2615 -0.0152
ε∞ 2.890704 2.964936 2.988109 -0.014788 -0.003749 -0.012870
Cl1 0.00663 0.00662 -0.01565
Cl2 0.00436 -0.01682 -0.00092
Cl3 -0.01754 0.03017 0.03415
Cl4 -0.01645 -0.00352 0.01824
Cl5 0.01664 0.00659 0.01596
Cl6 -0.00818 0.01463 -0.00025
Cl7 0.01733 -0.03531 -0.03683
Cl8 -0.09017 0.01350 -0.04669
Cl9 -0.02010 -0.01284 -0.01501
Cl10 0.00345 0.01854 0.02102
Cl11 0.09499 -0.01158 0.04847
Cl12 -0.00279 -0.01480 -0.03698
Cl13 0.01066 0.00245 -0.00684
Cl14 0.00545 -0.02407 0.01193
Cl15 -0.01394 0.03508 0.03015
Cl16 -0.00381 -0.00651 0.01279
Cl17 0.02165 0.01279 0.01603
Cl18 -0.01002 0.01050 0.00055
Cl19 0.01387 -0.02685 -0.03001
Cl20 -0.07719 0.01390 -0.05019
Cl21 -0.01778 -0.00919 -0.00563
Cl22 0.01391 0.01303 0.02282
Cl23 0.08652 -0.01342 0.05477
Cl24 -0.01269 -0.01780 -0.02116
Co1 -0.09092 0.05440 -0.02209
Co2 0.10461 -0.04077 0.01557
Co3 -0.10350 0.04265 -0.01498
Co4 0.09419 -0.04008 0.01100
Rb1 0.00015 -0.00199 -0.00310
Rb2 0.00220 0.00552 0.01005
Rb3 0.00012 0.00012 0.00121
Rb4 0.00366 0.00104 0.00023
Cs1 -0.00102 -0.01102 -0.00910
Cs2 -0.00196 0.01424 0.00876
Cs3 0.00145 -0.01147 -0.00958
Cs4 -0.00829 0.00509 -0.00226
Tl1 -0.00633 0.00058 0.00879
Tl2 0.00217 -0.00282 -0.00898
Tl3 -0.00066 -0.00107 -0.00564
Tl4 -0.00064 0.00048 -0.00056

strain xz -2%
stress -0.1197 0.0397 0.0365 0.0220 -0.2646 0.0188
ε∞ 2.897699 2.959866 2.978417 -0.019156 -0.005607 -0.014993
Cl1 -0.00635 -0.00593 0.01998
Cl2 -0.00762 0.01372 -0.00249
Cl3 0.02000 -0.03022 -0.03366
Cl4 0.01725 0.00483 -0.01816
Cl5 -0.01779 -0.00860 -0.01141
Cl6 0.01098 -0.01020 0.00181
Cl7 -0.01934 0.03589 0.03576
Cl8 0.09874 -0.01573 0.04956
Cl9 0.01885 0.01045 0.01177
Cl10 -0.00266 -0.01539 -0.01982
Cl11 -0.10287 0.01332 -0.05056
Cl12 0.00396 0.01387 0.03393
Cl13 -0.01155 -0.00135 0.00959
Cl14 -0.00986 0.01891 -0.01444
Cl15 0.01717 -0.03554 -0.03330
Cl16 0.00459 0.00804 -0.01810
Cl17 -0.02290 -0.01247 -0.00990
Cl18 0.01394 -0.00701 0.00209
Cl19 -0.01428 0.02566 0.02716
Cl20 0.08512 -0.01518 0.04850
Cl21 0.01710 0.00903 0.00420
Cl22 -0.01421 -0.01231 -0.02545
Cl23 -0.09371 0.01711 -0.05702
Cl24 0.01254 0.01692 0.02227
Co1 0.09838 -0.06122 0.02385
Co2 -0.11069 0.04766 -0.02076
Co3 0.11088 -0.04972 0.01997
Co4 -0.09925 0.04734 -0.01279
Rb1 0.00185 0.00203 0.00489
Rb2 -0.00300 -0.00397 -0.00768
Rb3 0.00118 -0.00086 -0.00208
Rb4 -0.00505 -0.00049 -0.00164
Cs1 0.00236 0.01281 0.00673
Cs2 -0.00017 -0.01481 -0.00577
Cs3 -0.00136 0.01155 0.00802
Cs4 0.00851 -0.00641 0.00260
Tl1 0.00247 -0.00191 -0.00345
Tl2 -0.00149 0.00106 0.00734
Tl3 0.00000 -0.00141 0.00656
Tl4 -0.00168 0.00055 0.00189

strain xy +2%
stress 0.0220 0.0945 0.0015 -0.0561 -0.0165 0.3092
ε∞ 2.899435 2.961986 2.990991 -0.015418 -0.004961 -0.013451
Cl1 -0.00275 -0.01410 0.01518
Cl2 0.09791 0.12018 -0.01381
Cl3 -0.02141 0.04708 0.03873
Cl4 0.00491 0.01711 -0.00719
Cl5 -0.00420 -0.01769 0.02452
Cl6 -0.10557 -0.12535 0.01092
Cl7 0.02823 -0.05281 -0.04185
Cl8 0.04614 -0.01084 0.01871
Cl9 0.00349 0.01384 -0.02703
Cl10 0.02395 0.05537 0.01566
Cl11 -0.04613 0.01308 -0.01612
Cl12 -0.02929 -0.04675 -0.01279
Cl13 -0.00371 -0.01252 0.00559
Cl14 0.09623 0.11151 -0.01797
Cl15 -0.02715 0.05510 0.03848
Cl16 0.00181 0.01543 -0.01738
Cl17 -0.00145 -0.01248 0.02841
Cl18 -0.09357 -0.11060 0.00798
Cl19 0.01916 -0.04244 -0.03705
Cl20 0.03817 -0.01626 0.01405
Cl21 0.00972 0.01569 -0.02302
Cl22 0.03078 0.05467 0.00753
Cl23 -0.03987 0.01667 -0.01699
Cl24 -0.03122 -0.05884 -0.01383
Co1 0.06610 0.14129 0.05913
Co2 -0.07110 -0.15326 -0.05604
Co3 0.07727 0.15195 0.05850
Co4 -0.06126 -0.14972 -0.04654
Rb1 -0.00018 0.00137 -0.00073
Rb2 -0.00142 -0.01504 0.00258
Rb3 0.00131 -0.00424 0.00004
Rb4 0.02040 -0.01420 -0.00043
Cs1 -0.00068 0.01978 -0.00912
Cs2 -0.00340 -0.01791 0.01087
Cs3 0.00515 0.01853 -0.00683
Cs4 -0.02310 0.01129 0.00531
Tl1 0.01378 -0.01278 0.00301
Tl2 -0.01619 0.01208 -0.00169
Tl3 -0.00161 -0.00518 -0.00117
Tl4 0.00076 0.00099 0.00236

strain xy -2%
stress -0.0497 -0.1200 -0.0094 0.0538 0.0174 -0.3148
ε∞ 2.889285 2.962683 2.974812 -0.018480 -0.004402 -0.014530
Cl1 0.00305 0.01401 -0.01098
Cl2 -0.11008 -0.13642 0.01465
Cl3 0.02183 -0.04573 -0.03575
Cl4 -0.00486 -0.01510 0.00763
Cl5 0.00276 0.01592 -0.02244
Cl6 0.11790 0.14376 -0.01260
Cl7 -0.02768 0.05094 0.03805
Cl8 -0.04224 0.01079 -0.01582
Cl9 -0.00434 -0.01638 0.02670
Cl10 -0.02440 -0.05587 -0.01690
Cl11 0.04328 -0.01371 0.01453
Cl12 0.03096 0.05060 0.01260
Cl13 0.00366 0.01291 -0.00405
Cl14 -0.10821 -0.12917 0.02065
Cl15 0.02682 -0.05306 -0.03894
Cl16 -0.00094 -0.01319 0.01254
Cl17 -0.00029 0.01310 -0.02530
Cl18 0.10602 0.12684 -0.00891
Cl19 -0.01760 0.04047 0.03167
Cl20 -0.03351 0.01707 -0.01546
Cl21 -0.01058 -0.01645 0.02384
Cl22 -0.03274 -0.05994 -0.01137
Cl23 0.03697 -0.01522 0.01480
Cl24 0.03310 0.06383 0.01606
Co1 -0.07367 -0.15521 -0.05356
Co2 0.08123 0.16875 0.04652
Co3 -0.08733 -0.16866 -0.05055
Co4 0.07042 0.16300 0.03962
Rb1 0.00211 -0.00139 0.00174
Rb2 0.00171 0.01476 -0.00193
Rb3 0.00022 0.00371 -0.00011
Rb4 -0.02205 0.01376 -0.00165
Cs1 0.00111 -0.01608 0.00894
Cs2 0.00209 0.01575 -0.01025
Cs3 -0.00543 -0.01654 0.00741
Cs4 0.02335 -0.01134 -0.00495
Tl1 -0.01757 0.01023 0.00099
Tl2 0.01672 -0.01286 0.00146
Tl3 0.00135 0.00239 0.00216
Tl4 -0.00316 -0.00027 -0.00104
```

For the strain xx, ε∞ xx has the slope (2.873974 − 2.914491)/0.02 = -2.0258. The slope of the inverse is −ε∞⁻¹ (slope) ε∞⁻¹. Here and for the indices, ε∞ is the unstrained one of the permittivity's run, from a mesh of 2×2×2, whose xx, yy, zz, yz, xz and xy are 2.8939, 2.9621, 2.9825, -0.0169, -0.0047, -0.0139. With the light's pairs xx, yy, zz, yz, xz and xy as rows and the strains as columns, and averaged over the symmetry, p with the atoms held is:

```
 0.242   0.160   0.132   0.007   0.021  -0.030
 0.189   0.202   0.129   0.023  -0.015   0.002
 0.152   0.136   0.193  -0.008  -0.027  -0.046
 0.004   0.023  -0.019   0.003  -0.013  -0.009
 0.025  -0.011  -0.015  -0.019  -0.005   0.001
-0.016   0.019  -0.010  -0.007  -0.006  -0.003
```

The strain's forces shift the atoms by the inverse of the force constants times those forces, and the Raman tensors turn the shifts into a further change of ε∞, 4π/V times their product. That adds:

```
 0.051   0.093   0.128  -0.005   0.005   0.042
 0.104   0.151   0.095  -0.011   0.005   0.031
 0.074   0.117   0.123  -0.013   0.015   0.010
 0.002   0.012   0.017   0.012   0.004   0.005
-0.002  -0.001  -0.004   0.000   0.008  -0.010
 0.051   0.029  -0.002   0.000   0.005   0.012
```

So the whole tensor is:

```
 0.293   0.253   0.260   0.003   0.026   0.012
 0.293   0.353   0.223   0.012  -0.010   0.033
 0.226   0.253   0.315  -0.020  -0.013  -0.036
 0.006   0.035  -0.002   0.015  -0.009  -0.004
 0.023  -0.012  -0.019  -0.019   0.003  -0.008
 0.035   0.048  -0.011  -0.007  -0.001   0.009
```

The strain xx was repeated from a mesh of 3×3×2, which returned these values of ε∞ for its two senses:

```
2.877137 2.950371 2.970738 -0.016377 -0.006805 -0.012269
2.918231 2.983597 2.997721 -0.015968 -0.002507 -0.015345
```

Its largest entry is p₂₂ = 0.353. The tests of the frequencies move the ions' part by up to 0.0006, and an error of 2% in every Raman tensor, half of the largest change that the finer mesh made in a tensor's square, by up to 0.0029. That repeat moves its column by up to 0.0034. In quadrature, and rounded up, that is ±0.005. The cutoff and the size of the strains weren't tested.

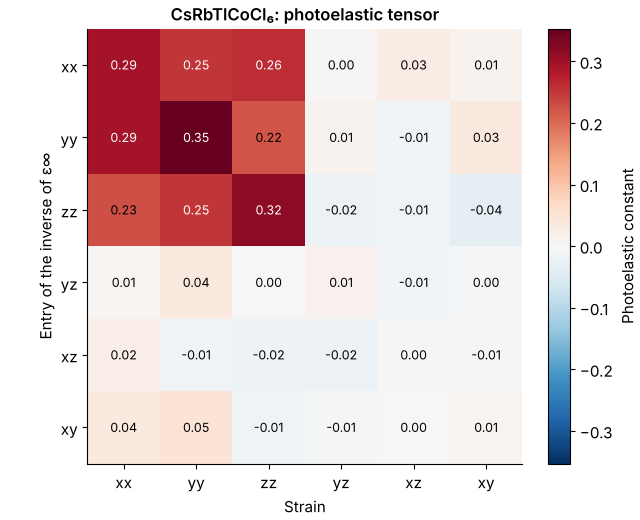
The photoelastic constants of ordering F1-258 (P1), with the atoms free: the change of each entry of the inverse of ε∞ for each strain.

The same stresses and forces give the elastic constants in GPa, with the atoms free:

```
22.5  10.3  10.2  -0.6   1.2  -0.3
10.3  32.0  12.9   0.4  -1.0   1.4
10.2  12.9  24.2  -0.7  -1.8  -1.4
-0.6   0.4  -0.7   9.5  -1.0  -0.9
 1.2  -1.0  -1.8  -1.0   8.3  -1.6
-0.3   1.4  -1.4  -0.9  -1.6   2.7
```

Their inverse gives the strains for a pressure of 1 GPa as -2.7854, -1.1669, -2.4947, -0.5345, -0.6848, -1.6359%. Through p, ε∞ then changes by 0.15051, 0.16132 and 0.14535 along x, y and z, and over 2n that is 0.04424, 0.04687 and 0.04208 in the index for each GPa.

Sound bends light in proportion to n⁶p²/ρv³. The density ρ is 3841 kg/m³, and the speed v of a compression along each axis, taken as √(C/ρ) with that axis's own constant, is 2418, 2888 and 2512 m/s. With the light's polarisation as rows and the sound's direction as columns, the figures in 10⁻¹⁵ s³/kg are:

```
38.36  16.72  26.94
41.13  35.02  21.32
25.01  18.33  43.37
```

That leaves out the coupling to shear waves along an axis of low symmetry.

The error bars are numerical, and rounded up. They leave out the functional's own error, which is usually the larger, and all effects of temperature.

```
Our DFT code, r²SCAN+rVV10+U with spin, the stress and forces of a strained cell: 40 atoms (P1 at rest), 3×3×3 k-points, 500 eV, 41 s (median of 12 runs) on one NVIDIA GB200 GPU
Our DFT code, HSE06 with spin, ε∞ of a strained cell: 40 atoms (P1 at rest), 2×2×2 k-points, 500 eV, 5.4 min (median of 12 runs) on one NVIDIA GB200 GPU
Our DFT code, HSE06 with spin, ε∞ of a strained cell, from a finer mesh: 40 atoms (P1 at rest), 3×3×2 k-points, 500 eV, 9.7 min (median of 2 runs) on one NVIDIA GB200 GPU
```
